# Simulated properties of Cs5K5Rb6Tl5Au6Cl18F9, polymorph F1 (part 2 of 4)

The nominal charges in Cs5K5Rb6Tl5Au6Cl18F9 are Cs +1, K +1, Rb +1, Tl +1, Au +1, Cl -1 and F -1. A structure search gave the polymorphs and their orderings their names. “The learned potential” is the interatomic potential of that search. PET-MAD and PET-OMat are open learned potentials, and are named wherever they're used. Our DFT code, like VASP, is a plane-wave DFT code. These logs supplement a report on the compound, whose other calculations supply the inputs that aren't derived here.

F1-176, an ordering of polymorph F1, as relaxed in r²SCAN+rVV10 with no U, in fractional coordinates:
P1; a 11.528, b 12.563, c 12.951, α 115.9, β 110.6, γ 90.2
Cs 0.487 0.979 0.603
Cs 0.762 0.303 0.116
Cs 0.002 0.242 0.408
Cs 0.046 0.515 0.009
Cs 0.701 0.467 0.498
Rb 0.814 0.740 0.433
Rb 0.144 0.885 0.174
Rb 0.175 0.583 0.670
K 0.344 0.910 0.925
Rb 0.197 0.152 0.736
K 0.447 0.277 0.164
K 0.400 0.636 0.333
Rb 0.650 0.053 0.280
K 0.376 0.282 0.450
K 0.427 0.598 0.583
Rb 0.655 0.894 0.873
Tl 0.658 0.422 0.806
Tl 0.552 0.688 0.965
Tl 0.149 0.444 0.294
Tl 0.125 0.786 0.412
Tl 0.056 0.085 0.019
Au 0.859 0.065 0.674
Au 0.458 0.451 0.973
Au 0.846 0.789 0.152
Au 0.960 0.773 0.790
Au 0.408 0.759 0.139
Au 0.822 0.281 0.639
Cl 0.649 0.752 0.590
Cl 0.798 0.116 0.838
Cl 0.223 0.062 0.465
Cl 0.362 0.385 0.762
Cl 0.233 0.691 0.958
Cl 0.837 0.609 0.153
Cl 0.871 0.971 0.153
Cl 0.946 0.518 0.414
Cl 0.560 0.509 0.181
Cl 0.069 0.855 0.715
Cl 0.469 0.106 0.895
Cl 0.914 0.015 0.506
Cl 0.176 0.274 0.003
Cl 0.859 0.684 0.864
Cl 0.564 0.842 0.333
Cl 0.614 0.187 0.549
Cl 0.336 0.073 0.185
Cl 0.023 0.379 0.712
F 0.022 0.244 0.192
F 0.557 0.459 0.643
F 0.564 0.896 0.043
F 0.222 0.421 0.479
F 0.680 0.260 0.277
F 0.417 0.720 0.795
F 0.197 0.712 0.244
F 0.410 0.436 0.360
F 0.324 0.749 0.511
Cs has 5 to 7 Cl/F at 2.81–3.85 Å (uncounted ones from 3.55); Rb has 5 to 7 Cl/F at 2.62–3.62 Å; K has 6 Cl/F at 2.49–3.38 Å; Tl has 2 to 4 Cl/F at 2.27–3.34 Å; Au has 2 Cl at 2.27–2.30 Å.
By those neighbours, the Cs polyhedra share corners and edges with one another and form a three-dimensional network; the Rb polyhedra share corners and edges with one another and form a three-dimensional network; the K polyhedra share corners, edges and faces with one another and form chains; the Tl polyhedra share corners with one another and form isolated groups; no two Au share an anion. All the bonds between cations and anions together form a three-dimensional network.

F1-1, one ordering of polymorph F1, as relaxed in r²SCAN+rVV10 with no U, in fractional coordinates:
P1; a 11.611, b 12.469, c 12.934, α 115.9, β 110.0, γ 90.1
Cs 0.499 0.985 0.603
Cs 0.757 0.296 0.123
Cs 0.013 0.239 0.424
Cs 0.192 0.145 0.740
Cs 0.671 0.895 0.874
K 0.344 0.905 0.919
K 0.438 0.280 0.161
K 0.398 0.635 0.328
K 0.632 0.052 0.267
K 0.425 0.602 0.581
Rb 0.815 0.733 0.423
Rb 0.134 0.878 0.163
Rb 0.173 0.584 0.676
Rb 0.054 0.522 0.016
Rb 0.373 0.280 0.446
Rb 0.681 0.459 0.485
Tl 0.669 0.428 0.803
Tl 0.555 0.688 0.969
Tl 0.125 0.454 0.300
Tl 0.131 0.790 0.412
Tl 0.052 0.094 0.024
Au 0.856 0.070 0.671
Au 0.460 0.444 0.959
Au 0.848 0.774 0.158
Au 0.967 0.772 0.797
Au 0.411 0.762 0.141
Au 0.830 0.292 0.642
Cl 0.650 0.741 0.577
Cl 0.804 0.135 0.842
Cl 0.226 0.047 0.456
Cl 0.368 0.377 0.748
Cl 0.238 0.683 0.963
Cl 0.848 0.585 0.146
Cl 0.867 0.964 0.175
Cl 0.931 0.505 0.426
Cl 0.555 0.507 0.168
Cl 0.066 0.856 0.717
Cl 0.474 0.107 0.898
Cl 0.903 0.011 0.497
Cl 0.168 0.292 0.021
Cl 0.878 0.683 0.879
Cl 0.571 0.849 0.330
Cl 0.626 0.192 0.536
Cl 0.325 0.065 0.169
Cl 0.031 0.391 0.731
F 0.018 0.247 0.204
F 0.569 0.472 0.645
F 0.560 0.897 0.045
F 0.217 0.431 0.483
F 0.658 0.255 0.276
F 0.417 0.712 0.796
F 0.193 0.707 0.238
F 0.418 0.443 0.362
F 0.331 0.761 0.512
Cs has 7 Cl/F at 2.81–3.74 Å; Rb has 6 or 7 Cl/F at 2.62–3.76 Å; K has 6 Cl/F at 2.48–3.38 Å; Tl has 2 to 4 Cl/F at 2.27–3.32 Å (uncounted ones from 3.24); Au has 2 Cl at 2.27–2.30 Å.
By those neighbours, the Cs polyhedra share corners, edges and faces with one another and form chains; the Rb polyhedra share corners, edges and faces with one another and form a three-dimensional network; the K polyhedra share corners, edges and faces with one another and form sheets; the Tl polyhedra share corners with one another and form isolated groups; no two Au share an anion. All the bonds between cations and anions together form a three-dimensional network.

A calculation below may use another cell or other axes, or relax the structure again.

## The vibrations under pressure: polymorph F1 of Cs5K5Rb6Tl5Au6Cl18F9

### Ordering F1-176 (P1)

It stands for 93% of the polymorph at 300 K. Its modes are its own, so what follows isn't averaged with other orderings.

The modes are from r²SCAN+rVV10, in our DFT code.

Pressure shortens bonds and usually raises their frequencies, and a mode that falls instead may point to a coming distortion. The elastic constants and the atoms' shifts under strain, from strained cells, gave the cell and the atoms for a small pressure of each sign. Each of those cells then had its force constants calculated as the relaxed one had, by displacements of 0.015 Å in r²SCAN+rVV10, in our DFT code.

### The squeezed cell

Its vectors, as rows in Å, are:

```
11.4700  -0.0199  -0.0080
-0.0608  12.5042   0.0152
-4.5208  -5.6236  10.6633
```

It returned this stress in GPa, positive in tension:

```
-0.1866  -0.0001  -0.0002
-0.0001  -0.1876   0.0006
-0.0002   0.0006  -0.1873
```

So its pressure is +0.1876 GPa from the relaxed cell's -0.0005, at a volume -1.20% from it. The largest force left on an atom is 4.3 meV/Å. Its displaced cells returned these forces in eV/Å, with the shifts in Å:

```
at rest
Rb1 -0.00088 -0.00036 -0.00009
Rb2 0.00137 -0.00012 0.00047
Rb3 0.00064 -0.00013 -0.00025
Rb4 0.00030 0.00019 -0.00022
Rb5 0.00031 0.00139 -0.00226
Rb6 0.00074 0.00059 -0.00052
Cs1 -0.00031 -0.00010 0.00069
Cs2 -0.00018 -0.00112 0.00064
Cs3 0.00075 0.00058 0.00048
Cs4 0.00075 -0.00006 -0.00038
Cs5 -0.00018 -0.00053 -0.00054
Cl1 0.00036 0.00067 0.00062
Cl2 0.00031 0.00020 -0.00007
Cl3 -0.00053 -0.00078 -0.00025
Cl4 0.00023 -0.00011 0.00124
Cl5 0.00056 -0.00069 0.00175
Cl6 0.00071 0.00109 -0.00009
Cl7 0.00002 -0.00029 -0.00037
Cl8 0.00002 -0.00034 -0.00015
Cl9 -0.00110 -0.00099 -0.00010
Cl10 0.00010 -0.00084 0.00053
Cl11 -0.00027 0.00020 -0.00018
Cl12 0.00099 -0.00111 0.00047
Cl13 0.00031 0.00036 0.00024
Cl14 -0.00023 0.00008 -0.00007
Cl15 -0.00083 -0.00059 -0.00156
Cl16 -0.00113 0.00301 0.00290
Cl17 -0.00144 0.00009 -0.00071
Cl18 -0.00137 0.00060 -0.00041
Au1 -0.00046 -0.00007 0.00055
Au2 0.00073 0.00003 -0.00013
Au3 0.00037 0.00006 0.00050
Au4 -0.00023 -0.00046 -0.00051
Au5 0.00037 0.00119 -0.00030
Au6 -0.00079 -0.00002 0.00043
F1 -0.00029 0.00062 -0.00011
F2 0.00069 -0.00162 0.00104
F3 -0.00015 -0.00112 0.00042
F4 -0.00011 0.00058 -0.00012
F5 -0.00004 0.00045 -0.00048
F6 -0.00012 0.00067 -0.00033
F7 -0.00084 -0.00011 0.00001
F8 0.00036 0.00066 0.00126
F9 -0.00024 -0.00106 0.00037
Tl1 0.00007 -0.00092 -0.00349
Tl2 -0.00118 0.00081 -0.00118
Tl3 0.00033 -0.00193 -0.00007
Tl4 0.00031 0.00085 -0.00135
Tl5 0.00017 0.00097 0.00106
K1 -0.00023 -0.00041 0.00029
K2 0.00031 0.00056 0.00073
K3 -0.00006 -0.00146 -0.00019
K4 0.00107 0.00062 -0.00057
K5 -0.00003 0.00025 0.00032

Rb1 moved by 0.01500 -0.00003 -0.00001
Rb1 -0.04186 0.00666 0.00345
Rb2 0.00205 0.00011 0.00014
Rb3 0.00122 -0.00080 0.00070
Rb4 0.00041 0.00061 0.00022
Rb5 -0.00019 0.00078 -0.00215
Rb6 0.00097 0.00064 -0.00137
Cs1 0.00131 -0.00071 0.00043
Cs2 -0.00081 -0.00142 0.00000
Cs3 0.00069 0.00021 0.00057
Cs4 0.00123 -0.00010 -0.00090
Cs5 -0.00097 0.00141 -0.00048
Cl1 0.01091 0.00332 -0.00519
Cl2 0.00052 0.00040 0.00022
Cl3 -0.00122 -0.00182 -0.00058
Cl4 0.00020 0.00007 0.00069
Cl5 0.00005 -0.00061 0.00091
Cl6 0.00275 0.00037 -0.00283
Cl7 0.00010 -0.00076 -0.00018
Cl8 0.00553 -0.00890 -0.00061
Cl9 0.00004 -0.00018 -0.00002
Cl10 0.00250 -0.00048 0.00199
Cl11 -0.00045 0.00013 -0.00016
Cl12 0.00266 0.00266 0.00112
Cl13 0.00002 0.00024 0.00037
Cl14 0.00006 0.00002 0.00033
Cl15 0.00714 -0.00708 0.00095
Cl16 -0.00100 0.00311 0.00313
Cl17 -0.00180 0.00028 -0.00082
Cl18 -0.00119 0.00068 -0.00044
Au1 -0.00115 -0.00070 0.00043
Au2 0.00099 -0.00043 0.00091
Au3 0.00064 0.00125 0.00011
Au4 -0.00159 -0.00094 -0.00061
Au5 0.00165 0.00116 0.00147
Au6 -0.00104 -0.00015 0.00042
F1 -0.00026 0.00080 0.00016
F2 0.00054 -0.00203 0.00132
F3 0.00000 -0.00099 0.00033
F4 -0.00065 0.00084 -0.00043
F5 0.00062 0.00052 -0.00069
F6 -0.00067 0.00064 -0.00042
F7 -0.00358 0.00008 0.00222
F8 -0.00080 0.00018 0.00094
F9 -0.00353 0.00041 -0.00083
Tl1 -0.00014 -0.00073 -0.00393
Tl2 -0.00155 0.00082 -0.00105
Tl3 0.00167 -0.00247 -0.00033
Tl4 0.01142 0.00135 -0.00255
Tl5 0.00023 0.00110 0.00093
K1 0.00010 -0.00063 0.00073
K2 0.00049 0.00092 0.00090
K3 0.00328 -0.00107 0.00053
K4 0.00145 0.00070 -0.00048
K5 0.00104 0.00055 0.00040

Rb1 moved by -0.01500 0.00003 0.00001
Rb1 0.04056 -0.00728 -0.00371
Rb2 0.00070 -0.00035 0.00080
Rb3 0.00006 0.00054 -0.00121
Rb4 0.00018 -0.00023 -0.00065
Rb5 0.00081 0.00201 -0.00236
Rb6 0.00051 0.00054 0.00033
Cs1 -0.00193 0.00052 0.00096
Cs2 0.00046 -0.00081 0.00128
Cs3 0.00082 0.00094 0.00040
Cs4 0.00027 -0.00002 0.00014
Cs5 0.00063 -0.00248 -0.00061
Cl1 -0.01072 -0.00215 0.00683
Cl2 0.00010 -0.00001 -0.00037
Cl3 0.00017 0.00025 0.00008
Cl4 0.00025 -0.00029 0.00178
Cl5 0.00107 -0.00077 0.00259
Cl6 -0.00130 0.00181 0.00256
Cl7 -0.00006 0.00018 -0.00057
Cl8 -0.00541 0.00794 0.00028
Cl9 -0.00227 -0.00181 -0.00024
Cl10 -0.00226 -0.00121 -0.00084
Cl11 -0.00009 0.00027 -0.00020
Cl12 -0.00071 -0.00487 -0.00018
Cl13 0.00059 0.00048 0.00012
Cl14 -0.00051 0.00014 -0.00047
Cl15 -0.00913 0.00623 -0.00426
Cl16 -0.00127 0.00291 0.00268
Cl17 -0.00107 -0.00010 -0.00060
Cl18 -0.00156 0.00052 -0.00038
Au1 0.00025 0.00054 0.00064
Au2 0.00047 0.00048 -0.00117
Au3 0.00010 -0.00113 0.00089
Au4 0.00114 0.00002 -0.00042
Au5 -0.00093 0.00123 -0.00208
Au6 -0.00053 0.00010 0.00045
F1 -0.00031 0.00044 -0.00039
F2 0.00084 -0.00121 0.00076
F3 -0.00030 -0.00126 0.00052
F4 0.00044 0.00033 0.00019
F5 -0.00071 0.00037 -0.00027
F6 0.00042 0.00071 -0.00024
F7 0.00190 -0.00031 -0.00219
F8 0.00152 0.00115 0.00158
F9 0.00305 -0.00253 0.00156
Tl1 0.00029 -0.00112 -0.00304
Tl2 -0.00080 0.00080 -0.00131
Tl3 -0.00101 -0.00139 0.00019
Tl4 -0.01047 0.00043 -0.00018
Tl5 0.00011 0.00085 0.00119
K1 -0.00056 -0.00019 -0.00015
K2 0.00012 0.00020 0.00056
K3 -0.00344 -0.00186 -0.00093
K4 0.00068 0.00055 -0.00065
K5 -0.00110 -0.00006 0.00025

Rb1 moved by -0.00007 0.01500 0.00002
Rb1 0.00598 -0.04352 -0.00137
Rb2 0.00133 0.00001 0.00030
Rb3 -0.00004 0.00029 -0.00143
Rb4 0.00094 0.00033 0.00043
Rb5 0.00010 0.00301 -0.00284
Rb6 0.00080 0.00050 -0.00081
Cs1 -0.00087 -0.00041 0.00100
Cs2 -0.00048 -0.00029 0.00226
Cs3 0.00078 0.00214 0.00036
Cs4 0.00074 -0.00021 -0.00022
Cs5 0.00207 0.00299 -0.00154
Cl1 0.00356 0.00262 -0.00124
Cl2 0.00087 0.00034 -0.00111
Cl3 -0.00068 -0.00082 -0.00017
Cl4 0.00029 -0.00006 0.00091
Cl5 0.00088 -0.00076 0.00258
Cl6 0.00052 0.00215 0.00027
Cl7 -0.00019 -0.00048 -0.00007
Cl8 -0.00799 0.01447 0.00064
Cl9 -0.00055 0.00047 -0.00022
Cl10 0.00016 0.00009 0.00062
Cl11 -0.00031 0.00011 -0.00055
Cl12 0.00525 0.01235 0.00291
Cl13 0.00022 0.00026 -0.00041
Cl14 -0.00044 -0.00019 0.00047
Cl15 -0.00722 0.00441 -0.00340
Cl16 -0.00066 0.00248 0.00290
Cl17 -0.00136 -0.00030 -0.00067
Cl18 -0.00173 -0.00015 -0.00046
Au1 -0.00215 0.00145 0.00399
Au2 0.00066 -0.00027 0.00090
Au3 0.00090 -0.00010 -0.00050
Au4 -0.00044 -0.00019 -0.00088
Au5 -0.00027 0.00126 -0.00186
Au6 -0.00079 0.00077 0.00058
F1 -0.00014 0.00005 -0.00049
F2 0.00031 -0.00226 0.00175
F3 -0.00023 -0.00113 0.00092
F4 0.00032 0.00010 -0.00006
F5 -0.00018 -0.00101 -0.00113
F6 0.00011 0.00057 0.00020
F7 -0.00085 0.00014 0.00018
F8 0.00009 0.00049 0.00120
F9 -0.00094 -0.00029 -0.00003
Tl1 -0.00024 -0.00053 -0.00356
Tl2 -0.00120 0.00073 -0.00201
Tl3 -0.00109 -0.00151 0.00067
Tl4 0.00200 -0.00055 -0.00120
Tl5 0.00031 0.00096 0.00150
K1 -0.00036 -0.00029 0.00005
K2 0.00059 0.00103 0.00118
K3 0.00046 -0.00255 -0.00003
K4 0.00101 0.00121 -0.00058
K5 0.00016 0.00013 0.00001

Rb1 moved by 0.00007 -0.01500 -0.00002
Rb1 -0.00822 0.04265 0.00108
Rb2 0.00142 -0.00025 0.00064
Rb3 0.00132 -0.00055 0.00093
Rb4 -0.00034 0.00005 -0.00087
Rb5 0.00050 -0.00021 -0.00169
Rb6 0.00068 0.00067 -0.00024
Cs1 0.00025 0.00020 0.00037
Cs2 0.00014 -0.00195 -0.00100
Cs3 0.00073 -0.00099 0.00060
Cs4 0.00076 0.00010 -0.00054
Cs5 -0.00248 -0.00409 0.00048
Cl1 -0.00285 -0.00124 0.00249
Cl2 -0.00025 0.00006 0.00096
Cl3 -0.00038 -0.00074 -0.00033
Cl4 0.00016 -0.00015 0.00156
Cl5 0.00023 -0.00062 0.00092
Cl6 0.00088 0.00004 -0.00041
Cl7 0.00022 -0.00010 -0.00067
Cl8 0.00859 -0.01592 -0.00102
Cl9 -0.00168 -0.00245 -0.00003
Cl10 0.00003 -0.00178 0.00043
Cl11 -0.00023 0.00029 0.00020
Cl12 -0.00304 -0.01381 -0.00175
Cl13 0.00039 0.00046 0.00089
Cl14 -0.00001 0.00035 -0.00060
Cl15 0.00534 -0.00549 0.00018
Cl16 -0.00160 0.00354 0.00290
Cl17 -0.00151 0.00049 -0.00075
Cl18 -0.00102 0.00134 -0.00037
Au1 0.00121 -0.00154 -0.00282
Au2 0.00080 0.00032 -0.00115
Au3 -0.00015 0.00022 0.00150
Au4 -0.00001 -0.00073 -0.00014
Au5 0.00100 0.00113 0.00126
Au6 -0.00079 -0.00081 0.00029
F1 -0.00043 0.00120 0.00026
F2 0.00108 -0.00099 0.00033
F3 -0.00007 -0.00111 -0.00007
F4 -0.00054 0.00107 -0.00018
F5 0.00009 0.00192 0.00017
F6 -0.00036 0.00078 -0.00086
F7 -0.00083 -0.00036 -0.00017
F8 0.00063 0.00082 0.00132
F9 0.00045 -0.00183 0.00076
Tl1 0.00039 -0.00132 -0.00341
Tl2 -0.00116 0.00089 -0.00035
Tl3 0.00175 -0.00235 -0.00081
Tl4 -0.00140 0.00225 -0.00150
Tl5 0.00003 0.00098 0.00061
K1 -0.00010 -0.00053 0.00053
K2 0.00002 0.00009 0.00028
K3 -0.00057 -0.00037 -0.00035
K4 0.00112 0.00004 -0.00056
K5 -0.00021 0.00037 0.00064

Rb1 moved by -0.00527 -0.00655 0.01242
Rb1 0.01368 0.01510 -0.02018
Rb2 0.00099 -0.00054 0.00087
Rb3 0.00129 -0.00071 -0.00009
Rb4 0.00051 0.00050 -0.00043
Rb5 0.00065 0.00047 -0.00235
Rb6 0.00015 0.00040 0.00065
Cs1 -0.00115 0.00059 0.00036
Cs2 -0.00024 -0.00041 0.00068
Cs3 0.00082 0.00010 0.00029
Cs4 0.00028 0.00013 0.00023
Cs5 -0.00103 -0.00363 -0.00112
Cl1 -0.01073 -0.00279 0.00789
Cl2 0.00033 -0.00019 -0.00036
Cl3 -0.00021 -0.00036 -0.00001
Cl4 0.00016 -0.00014 0.00094
Cl5 0.00021 -0.00038 0.00118
Cl6 -0.00247 0.00209 0.00613
Cl7 0.00024 0.00075 -0.00072
Cl8 0.00121 -0.00318 0.00027
Cl9 -0.00105 -0.00103 0.00054
Cl10 0.00140 -0.00123 0.00311
Cl11 -0.00027 -0.00003 -0.00037
Cl12 -0.00069 -0.00562 0.00016
Cl13 0.00010 -0.00007 0.00019
Cl14 0.00052 0.00109 -0.00125
Cl15 0.00216 -0.00279 -0.00053
Cl16 -0.00095 0.00303 0.00292
Cl17 -0.00160 0.00035 -0.00090
Cl18 -0.00152 0.00067 -0.00052
Au1 -0.00006 0.00153 0.00051
Au2 0.00077 0.00000 0.00038
Au3 -0.00030 -0.00230 0.00177
Au4 -0.00041 -0.00169 0.00078
Au5 0.00069 0.00090 0.00039
Au6 -0.00077 0.00016 0.00024
F1 0.00006 0.00041 -0.00056
F2 0.00110 -0.00078 0.00022
F3 -0.00036 -0.00058 0.00007
F4 -0.00009 0.00071 0.00017
F5 -0.00034 0.00094 0.00033
F6 -0.00038 0.00145 -0.00128
F7 -0.00020 -0.00030 -0.00041
F8 0.00092 0.00079 0.00180
F9 0.00194 -0.00230 0.00147
Tl1 -0.00015 -0.00134 -0.00238
Tl2 -0.00055 -0.00022 0.00003
Tl3 0.00040 -0.00164 -0.00033
Tl4 -0.00492 0.00148 -0.00243
Tl5 0.00004 0.00131 0.00181
K1 0.00030 -0.00064 0.00077
K2 0.00039 0.00072 0.00048
K3 -0.00089 -0.00098 -0.00129
K4 0.00085 0.00036 -0.00056
K5 -0.00083 -0.00011 0.00040

Rb1 moved by 0.00527 0.00655 -0.01242
Rb1 -0.01514 -0.01571 0.01994
Rb2 0.00176 0.00030 0.00008
Rb3 -0.00001 0.00046 -0.00042
Rb4 0.00008 -0.00012 -0.00001
Rb5 -0.00004 0.00232 -0.00216
Rb6 0.00133 0.00078 -0.00169
Cs1 0.00053 -0.00079 0.00101
Cs2 -0.00011 -0.00182 0.00060
Cs3 0.00069 0.00106 0.00068
Cs4 0.00123 -0.00025 -0.00099
Cs5 0.00067 0.00254 0.00002
Cl1 0.01082 0.00399 -0.00631
Cl2 0.00029 0.00059 0.00022
Cl3 -0.00084 -0.00120 -0.00049
Cl4 0.00029 -0.00008 0.00153
Cl5 0.00090 -0.00099 0.00231
Cl6 0.00411 0.00005 -0.00673
Cl7 -0.00020 -0.00135 -0.00003
Cl8 -0.00120 0.00257 -0.00060
Cl9 -0.00116 -0.00094 -0.00076
Cl10 -0.00113 -0.00047 -0.00193
Cl11 -0.00026 0.00043 0.00001
Cl12 0.00265 0.00342 0.00082
Cl13 0.00051 0.00079 0.00029
Cl14 -0.00098 -0.00092 0.00112
Cl15 -0.00384 0.00160 -0.00256
Cl16 -0.00131 0.00300 0.00289
Cl17 -0.00128 -0.00016 -0.00053
Cl18 -0.00123 0.00053 -0.00031
Au1 -0.00085 -0.00167 0.00057
Au2 0.00069 0.00005 -0.00063
Au3 0.00107 0.00247 -0.00082
Au4 -0.00003 0.00076 -0.00176
Au5 0.00004 0.00148 -0.00098
Au6 -0.00081 -0.00020 0.00062
F1 -0.00063 0.00082 0.00033
F2 0.00029 -0.00247 0.00186
F3 0.00006 -0.00167 0.00078
F4 -0.00013 0.00046 -0.00040
F5 0.00025 -0.00005 -0.00129
F6 0.00014 -0.00011 0.00064
F7 -0.00148 0.00008 0.00041
F8 -0.00019 0.00052 0.00072
F9 -0.00242 0.00018 -0.00074
Tl1 0.00030 -0.00051 -0.00460
Tl2 -0.00182 0.00185 -0.00240
Tl3 0.00025 -0.00221 0.00019
Tl4 0.00559 0.00023 -0.00024
Tl5 0.00030 0.00064 0.00031
K1 -0.00076 -0.00018 -0.00018
K2 0.00022 0.00040 0.00099
K3 0.00077 -0.00194 0.00091
K4 0.00128 0.00088 -0.00057
K5 0.00077 0.00061 0.00025

Rb2 moved by 0.01500 -0.00003 -0.00001
Rb1 -0.00020 -0.00040 -0.00028
Rb2 -0.04178 -0.00062 0.00698
Rb3 0.00060 -0.00010 -0.00094
Rb4 0.00027 0.00017 -0.00052
Rb5 0.00197 0.00158 -0.00229
Rb6 0.00134 0.00037 0.00010
Cs1 -0.00054 -0.00033 0.00145
Cs2 0.00015 -0.00117 0.00076
Cs3 0.00105 -0.00051 -0.00045
Cs4 -0.00059 0.00025 -0.00010
Cs5 0.00002 -0.00045 -0.00032
Cl1 0.00030 0.00086 0.00027
Cl2 0.00039 0.00011 0.00005
Cl3 0.00079 -0.00121 -0.00183
Cl4 0.00005 -0.00010 0.00130
Cl5 0.00446 -0.00309 -0.00358
Cl6 0.00036 0.00016 -0.00037
Cl7 0.01064 -0.00578 0.00016
Cl8 -0.00003 -0.00043 -0.00003
Cl9 -0.00150 -0.00072 -0.00013
Cl10 0.00033 -0.00084 0.00071
Cl11 -0.00052 0.00011 -0.00008
Cl12 0.00061 -0.00116 0.00083
Cl13 0.00080 0.00067 0.00039
Cl14 0.00035 0.00020 -0.00085
Cl15 -0.00198 -0.00015 -0.00207
Cl16 -0.00146 0.00292 0.00257
Cl17 0.00909 0.00971 0.00042
Cl18 -0.00136 0.00064 -0.00029
Au1 -0.00024 -0.00005 0.00040
Au2 0.00076 -0.00010 -0.00014
Au3 0.00852 0.00480 0.00097
Au4 -0.00070 -0.00100 -0.00026
Au5 0.00804 -0.00274 -0.00006
Au6 -0.00057 -0.00001 0.00051
F1 0.00016 0.00115 -0.00046
F2 0.00053 -0.00166 0.00082
F3 -0.00174 -0.00124 0.00037
F4 0.00020 0.00060 0.00008
F5 -0.00066 0.00040 -0.00054
F6 -0.00045 0.00094 -0.00033
F7 0.00173 -0.00254 0.00053
F8 0.00057 0.00040 0.00108
F9 0.00106 -0.00137 0.00060
Tl1 0.00033 -0.00087 -0.00320
Tl2 0.00065 0.00070 -0.00105
Tl3 -0.00012 -0.00188 -0.00016
Tl4 -0.00151 0.00279 -0.00273
Tl5 -0.00201 0.00034 0.00112
K1 0.00090 0.00024 -0.00102
K2 0.00069 0.00119 0.00071
K3 -0.00028 -0.00230 0.00029
K4 0.00062 0.00119 0.00025
K5 -0.00004 0.00035 0.00034

Rb2 moved by -0.01500 0.00003 0.00001
Rb1 -0.00156 -0.00032 0.00011
Rb2 0.04481 -0.00004 -0.00566
Rb3 0.00068 -0.00015 0.00044
Rb4 0.00033 0.00021 0.00007
Rb5 -0.00135 0.00122 -0.00222
Rb6 0.00014 0.00080 -0.00115
Cs1 -0.00009 0.00013 -0.00008
Cs2 -0.00050 -0.00107 0.00052
Cs3 0.00046 0.00167 0.00142
Cs4 0.00210 -0.00034 -0.00065
Cs5 -0.00038 -0.00061 -0.00076
Cl1 0.00042 0.00048 0.00096
Cl2 0.00023 0.00029 -0.00020
Cl3 -0.00184 -0.00036 0.00129
Cl4 0.00040 -0.00011 0.00118
Cl5 -0.00323 0.00161 0.00686
Cl6 0.00105 0.00203 0.00019
Cl7 -0.01125 0.00551 -0.00095
Cl8 0.00005 -0.00025 -0.00028
Cl9 -0.00071 -0.00124 -0.00007
Cl10 -0.00012 -0.00085 0.00036
Cl11 -0.00001 0.00029 -0.00027
Cl12 0.00137 -0.00107 0.00011
Cl13 -0.00019 0.00004 0.00010
Cl14 -0.00082 -0.00004 0.00070
Cl15 0.00032 -0.00102 -0.00104
Cl16 -0.00081 0.00310 0.00323
Cl17 -0.01163 -0.00905 -0.00182
Cl18 -0.00139 0.00056 -0.00054
Au1 -0.00067 -0.00010 0.00070
Au2 0.00070 0.00015 -0.00012
Au3 -0.00815 -0.00483 0.00000
Au4 0.00026 0.00007 -0.00075
Au5 -0.00701 0.00495 -0.00059
Au6 -0.00100 -0.00003 0.00036
F1 -0.00074 0.00009 0.00023
F2 0.00086 -0.00159 0.00126
F3 0.00144 -0.00101 0.00048
F4 -0.00042 0.00056 -0.00032
F5 0.00058 0.00049 -0.00042
F6 0.00021 0.00041 -0.00032
F7 -0.00346 0.00234 -0.00052
F8 0.00015 0.00092 0.00144
F9 -0.00155 -0.00075 0.00013
Tl1 -0.00018 -0.00098 -0.00378
Tl2 -0.00300 0.00092 -0.00132
Tl3 0.00079 -0.00197 0.00002
Tl4 0.00219 -0.00107 0.00000
Tl5 0.00236 0.00158 0.00102
K1 -0.00136 -0.00106 0.00159
K2 -0.00008 -0.00007 0.00076
K3 0.00015 -0.00062 -0.00067
K4 0.00151 0.00005 -0.00139
K5 -0.00001 0.00014 0.00030

Rb2 moved by -0.00007 0.01500 0.00002
Rb1 -0.00066 -0.00023 -0.00042
Rb2 0.00089 -0.04820 0.00280
Rb3 0.00071 -0.00003 0.00006
Rb4 0.00032 0.00023 -0.00031
Rb5 0.00073 0.00071 -0.00211
Rb6 0.00045 0.00026 -0.00090
Cs1 -0.00055 -0.00072 -0.00008
Cs2 -0.00036 -0.00055 0.00066
Cs3 -0.00022 0.00145 0.00158
Cs4 0.00114 0.00447 0.00324
Cs5 -0.00019 -0.00027 -0.00033
Cl1 0.00054 0.00065 0.00095
Cl2 0.00105 -0.00047 0.00081
Cl3 -0.00073 0.00166 0.00194
Cl4 0.00018 -0.00024 0.00100
Cl5 -0.00157 0.00135 0.00492
Cl6 0.00015 0.00133 -0.00016
Cl7 -0.00405 0.00234 -0.00062
Cl8 -0.00012 -0.00094 -0.00019
Cl9 -0.00109 -0.00132 -0.00022
Cl10 -0.00020 -0.00076 0.00122
Cl11 -0.00046 0.00007 0.00011
Cl12 0.00087 -0.00087 0.00063
Cl13 -0.00041 -0.00243 0.00016
Cl14 -0.00024 0.00101 -0.00036
Cl15 -0.00031 -0.00032 -0.00124
Cl16 -0.00134 0.00294 0.00254
Cl17 0.00801 0.01020 0.00047
Cl18 -0.00134 0.00047 -0.00096
Au1 -0.00027 0.00004 0.00030
Au2 0.00079 0.00009 0.00000
Au3 0.00277 -0.00118 0.00055
Au4 -0.00050 -0.00068 -0.00040
Au5 -0.00375 0.00149 -0.00051
Au6 -0.00051 0.00015 0.00045
F1 0.00014 -0.00176 -0.00118
F2 0.00061 -0.00171 0.00053
F3 -0.00011 -0.00005 0.00065
F4 0.00000 -0.00031 -0.00007
F5 -0.00026 0.00015 -0.00064
F6 -0.00024 0.00117 -0.00045
F7 -0.00521 0.01841 -0.00389
F8 0.00048 -0.00034 0.00103
F9 0.00061 -0.00183 0.00140
Tl1 0.00006 -0.00085 -0.00292
Tl2 -0.00142 0.00013 -0.00064
Tl3 0.00061 -0.00011 0.00028
Tl4 0.00412 0.00324 -0.00792
Tl5 -0.00072 0.00888 -0.00256
K1 0.00072 -0.00112 -0.00076
K2 0.00087 0.00161 0.00080
K3 -0.00134 0.00017 -0.00081
K4 0.00148 0.00196 0.00119
K5 -0.00013 0.00069 0.00037

Rb2 moved by 0.00007 -0.01500 -0.00002
Rb1 -0.00111 -0.00049 0.00025
Rb2 0.00120 0.04901 -0.00224
Rb3 0.00057 -0.00022 -0.00056
Rb4 0.00027 0.00014 -0.00013
Rb5 -0.00011 0.00208 -0.00240
Rb6 0.00103 0.00092 -0.00014
Cs1 -0.00007 0.00053 0.00145
Cs2 0.00000 -0.00169 0.00061
Cs3 0.00172 -0.00030 -0.00061
Cs4 0.00035 -0.00465 -0.00408
Cs5 -0.00018 -0.00079 -0.00075
Cl1 0.00019 0.00069 0.00028
Cl2 -0.00042 0.00086 -0.00096
Cl3 -0.00032 -0.00327 -0.00246
Cl4 0.00028 0.00003 0.00148
Cl5 0.00272 -0.00272 -0.00146
Cl6 0.00127 0.00084 -0.00002
Cl7 0.00399 -0.00292 -0.00013
Cl8 0.00016 0.00026 -0.00012
Cl9 -0.00112 -0.00065 0.00002
Cl10 0.00040 -0.00093 -0.00015
Cl11 -0.00008 0.00033 -0.00046
Cl12 0.00111 -0.00136 0.00031
Cl13 0.00102 0.00316 0.00033
Cl14 -0.00022 -0.00085 0.00022
Cl15 -0.00135 -0.00086 -0.00187
Cl16 -0.00093 0.00308 0.00327
Cl17 -0.01040 -0.00963 -0.00187
Cl18 -0.00141 0.00073 0.00014
Au1 -0.00064 -0.00018 0.00079
Au2 0.00068 -0.00004 -0.00026
Au3 -0.00202 0.00134 0.00046
Au4 0.00005 -0.00025 -0.00062
Au5 0.00452 0.00091 -0.00010
Au6 -0.00107 -0.00019 0.00042
F1 -0.00070 0.00299 0.00096
F2 0.00077 -0.00154 0.00155
F3 -0.00020 -0.00220 0.00020
F4 -0.00022 0.00148 -0.00017
F5 0.00018 0.00075 -0.00032
F6 -0.00001 0.00018 -0.00021
F7 0.00377 -0.02014 0.00440
F8 0.00023 0.00166 0.00148
F9 -0.00110 -0.00028 -0.00068
Tl1 0.00008 -0.00099 -0.00405
Tl2 -0.00093 0.00149 -0.00171
Tl3 0.00005 -0.00374 -0.00041
Tl4 -0.00356 -0.00155 0.00532
Tl5 0.00104 -0.00677 0.00456
K1 -0.00118 0.00029 0.00135
K2 -0.00025 -0.00050 0.00067
K3 0.00123 -0.00311 0.00044
K4 0.00066 -0.00071 -0.00231
K5 0.00008 -0.00020 0.00028

Rb2 moved by -0.00527 -0.00655 0.01242
Rb1 -0.00150 -0.00054 0.00033
Rb2 0.02177 0.02354 -0.02688
Rb3 0.00027 -0.00003 0.00064
Rb4 -0.00023 0.00008 0.00098
Rb5 -0.00039 0.00158 -0.00255
Rb6 0.00109 0.00044 -0.00047
Cs1 0.00098 -0.00045 0.00200
Cs2 -0.00018 -0.00131 0.00046
Cs3 0.00022 0.00165 0.00036
Cs4 0.00121 -0.00032 -0.00250
Cs5 -0.00020 -0.00045 -0.00029
Cl1 -0.00029 0.00103 0.00015
Cl2 -0.00031 0.00072 -0.00096
Cl3 -0.00215 0.00124 0.01209
Cl4 0.00028 -0.00022 0.00088
Cl5 -0.00305 0.00143 0.00728
Cl6 0.00116 0.00122 0.00048
Cl7 -0.00145 0.00026 -0.00009
Cl8 0.00039 0.00009 -0.00036
Cl9 -0.00096 -0.00098 0.00002
Cl10 0.00065 -0.00027 -0.00038
Cl11 -0.00003 0.00047 -0.00069
Cl12 0.00157 -0.00113 -0.00003
Cl13 0.00108 0.00210 0.00020
Cl14 -0.00097 -0.00043 -0.00008
Cl15 -0.00086 -0.00078 -0.00078
Cl16 -0.00135 0.00287 0.00288
Cl17 -0.00831 -0.00670 -0.00064
Cl18 -0.00143 0.00039 -0.00056
Au1 -0.00071 -0.00023 0.00107
Au2 0.00068 0.00002 -0.00005
Au3 -0.00300 -0.00076 -0.00050
Au4 -0.00018 -0.00106 0.00014
Au5 -0.00201 0.00292 -0.00231
Au6 -0.00068 0.00000 0.00053
F1 -0.00092 0.00181 0.00172
F2 0.00051 -0.00177 0.00093
F3 0.00055 -0.00150 0.00048
F4 -0.00016 0.00045 -0.00039
F5 0.00042 0.00050 -0.00036
F6 0.00028 0.00041 -0.00051
F7 0.00114 -0.01255 0.00482
F8 0.00004 0.00110 0.00148
F9 -0.00187 0.00013 -0.00065
Tl1 0.00024 -0.00064 -0.00348
Tl2 -0.00195 0.00129 -0.00156
Tl3 0.00031 -0.00288 -0.00055
Tl4 -0.00232 -0.00476 0.00420
Tl5 0.00154 -0.00562 0.00221
K1 -0.00197 -0.00096 0.00146
K2 -0.00011 -0.00007 0.00062
K3 0.00120 -0.00244 -0.00028
K4 0.00176 0.00125 -0.00117
K5 0.00020 -0.00011 0.00061

Rb2 moved by 0.00527 0.00655 -0.01242
Rb1 -0.00027 -0.00017 -0.00051
Rb2 -0.01939 -0.02344 0.02722
Rb3 0.00101 -0.00023 -0.00114
Rb4 0.00083 0.00030 -0.00142
Rb5 0.00101 0.00121 -0.00197
Rb6 0.00039 0.00074 -0.00057
Cs1 -0.00159 0.00026 -0.00062
Cs2 -0.00017 -0.00093 0.00082
Cs3 0.00129 -0.00050 0.00059
Cs4 0.00029 0.00023 0.00174
Cs5 -0.00016 -0.00062 -0.00080
Cl1 0.00102 0.00032 0.00109
Cl2 0.00093 -0.00033 0.00081
Cl3 0.00104 -0.00263 -0.01197
Cl4 0.00018 0.00000 0.00160
Cl5 0.00433 -0.00294 -0.00395
Cl6 0.00026 0.00096 -0.00065
Cl7 0.00153 -0.00085 -0.00066
Cl8 -0.00036 -0.00077 0.00005
Cl9 -0.00125 -0.00099 -0.00022
Cl10 -0.00045 -0.00142 0.00145
Cl11 -0.00051 -0.00007 0.00034
Cl12 0.00040 -0.00110 0.00097
Cl13 -0.00047 -0.00138 0.00029
Cl14 0.00052 0.00060 -0.00008
Cl15 -0.00080 -0.00040 -0.00233
Cl16 -0.00092 0.00315 0.00292
Cl17 0.00561 0.00707 -0.00071
Cl18 -0.00132 0.00081 -0.00027
Au1 -0.00020 0.00008 0.00002
Au2 0.00078 0.00004 -0.00021
Au3 0.00371 0.00090 0.00148
Au4 -0.00029 0.00013 -0.00118
Au5 0.00272 -0.00055 0.00171
Au6 -0.00090 -0.00004 0.00034
F1 0.00035 -0.00056 -0.00196
F2 0.00088 -0.00148 0.00115
F3 -0.00086 -0.00075 0.00036
F4 -0.00007 0.00072 0.00015
F5 -0.00051 0.00040 -0.00060
F6 -0.00053 0.00095 -0.00015
F7 -0.00270 0.01172 -0.00472
F8 0.00067 0.00022 0.00105
F9 0.00137 -0.00224 0.00137
Tl1 -0.00009 -0.00121 -0.00349
Tl2 -0.00041 0.00033 -0.00079
Tl3 0.00035 -0.00097 0.00041
Tl4 0.00291 0.00635 -0.00681
Tl5 -0.00123 0.00769 -0.00012
K1 0.00154 0.00014 -0.00088
K2 0.00072 0.00119 0.00084
K3 -0.00132 -0.00048 -0.00011
K4 0.00037 0.00000 0.00003
K5 -0.00025 0.00059 0.00004

Rb3 moved by 0.01500 -0.00003 -0.00001
Rb1 -0.00030 -0.00104 0.00059
Rb2 0.00134 -0.00005 0.00005
Rb3 -0.03698 0.00286 0.00376
Rb4 -0.00042 0.00001 -0.00034
Rb5 0.00039 0.00155 -0.00186
Rb6 0.00209 0.00110 -0.00015
Cs1 0.00006 0.00031 0.00067
Cs2 0.00001 -0.00114 0.00116
Cs3 -0.00077 0.00132 0.00138
Cs4 0.00091 0.00024 -0.00122
Cs5 0.00206 -0.00043 -0.00006
Cl1 -0.00110 0.00041 0.00045
Cl2 0.00004 0.00019 0.00003
Cl3 -0.00028 -0.00058 -0.00006
Cl4 0.00083 -0.00077 0.00058
Cl5 0.00124 -0.00030 -0.00231
Cl6 0.00047 0.00143 -0.00027
Cl7 -0.00017 -0.00045 -0.00044
Cl8 0.00505 -0.00186 0.00620
Cl9 -0.00123 -0.00088 -0.00076
Cl10 0.00111 -0.00219 0.00071
Cl11 -0.00029 0.00003 -0.00030
Cl12 0.00108 -0.00114 0.00025
Cl13 0.00060 0.00071 0.00052
Cl14 -0.00129 -0.00023 0.00045
Cl15 -0.00082 -0.00064 -0.00150
Cl16 -0.00185 0.00296 0.00284
Cl17 -0.00119 0.00014 -0.00052
Cl18 -0.00045 0.00205 -0.00078
Au1 -0.00033 -0.00018 0.00052
Au2 0.00071 0.00002 0.00101
Au3 0.00040 0.00005 0.00038
Au4 0.00322 -0.00170 -0.00164
Au5 0.00016 0.00124 -0.00077
Au6 0.00030 0.00044 0.00099
F1 -0.00006 0.00148 0.00063
F2 -0.00143 -0.00025 0.00053
F3 -0.00020 -0.00169 -0.00057
F4 0.00875 -0.00547 -0.00819
F5 -0.00032 0.00024 -0.00094
F6 0.00880 0.00543 0.00211
F7 -0.00061 -0.00031 0.00025
F8 -0.00038 0.00081 0.00246
F9 -0.00005 -0.00364 0.00204
Tl1 0.00142 -0.00164 -0.00303
Tl2 0.00091 -0.00091 0.00352
Tl3 -0.00108 -0.00100 -0.00340
Tl4 -0.00111 0.00143 -0.00180
Tl5 0.00020 0.00036 0.00032
K1 -0.00196 0.00087 0.00147
K2 0.00043 0.00042 0.00075
K3 0.00027 -0.00110 -0.00069
K4 0.00215 -0.00071 -0.00153
K5 0.00968 0.00220 -0.00354

Rb3 moved by -0.01500 0.00003 0.00001
Rb1 -0.00146 0.00032 -0.00077
Rb2 0.00141 -0.00019 0.00089
Rb3 0.03745 -0.00329 -0.00407
Rb4 0.00101 0.00037 -0.00010
Rb5 0.00022 0.00124 -0.00265
Rb6 -0.00061 0.00008 -0.00088
Cs1 -0.00068 -0.00051 0.00070
Cs2 -0.00036 -0.00110 0.00012
Cs3 0.00229 -0.00015 -0.00040
Cs4 0.00060 -0.00035 0.00045
Cs5 -0.00243 -0.00064 -0.00104
Cl1 0.00182 0.00093 0.00079
Cl2 0.00058 0.00020 -0.00018
Cl3 -0.00077 -0.00098 -0.00043
Cl4 -0.00035 0.00051 0.00191
Cl5 -0.00007 -0.00107 0.00578
Cl6 0.00095 0.00076 0.00009
Cl7 0.00021 -0.00014 -0.00031
Cl8 -0.00506 0.00123 -0.00672
Cl9 -0.00098 -0.00109 0.00056
Cl10 -0.00091 0.00056 0.00037
Cl11 -0.00025 0.00037 -0.00005
Cl12 0.00089 -0.00108 0.00069
Cl13 0.00001 0.00000 -0.00004
Cl14 0.00084 0.00039 -0.00059
Cl15 -0.00083 -0.00054 -0.00161
Cl16 -0.00042 0.00306 0.00297
Cl17 -0.00168 0.00004 -0.00091
Cl18 -0.00236 -0.00096 -0.00003
Au1 -0.00058 0.00003 0.00057
Au2 0.00075 0.00003 -0.00127
Au3 0.00034 0.00007 0.00063
Au4 -0.00378 0.00085 0.00067
Au5 0.00056 0.00114 0.00016
Au6 -0.00187 -0.00049 -0.00011
F1 -0.00051 -0.00024 -0.00086
F2 0.00280 -0.00298 0.00155
F3 -0.00010 -0.00056 0.00142
F4 -0.00882 0.00643 0.00752
F5 0.00023 0.00066 -0.00002
F6 -0.00843 -0.00376 -0.00234
F7 -0.00108 0.00008 -0.00023
F8 0.00110 0.00051 0.00008
F9 -0.00042 0.00151 -0.00130
Tl1 -0.00128 -0.00022 -0.00393
Tl2 -0.00325 0.00252 -0.00584
Tl3 0.00173 -0.00285 0.00327
Tl4 0.00172 0.00028 -0.00090
Tl5 0.00014 0.00159 0.00179
K1 0.00149 -0.00171 -0.00090
K2 0.00018 0.00069 0.00072
K3 -0.00039 -0.00182 0.00030
K4 -0.00002 0.00195 0.00038
K5 -0.00952 -0.00165 0.00408

Rb3 moved by -0.00007 0.01500 0.00002
Rb1 -0.00156 0.00006 -0.00086
Rb2 0.00140 -0.00003 0.00065
Rb3 0.00389 -0.02036 -0.00887
Rb4 0.00038 0.00164 -0.00032
Rb5 0.00044 0.00158 -0.00185
Rb6 0.00101 0.00077 -0.00015
Cs1 -0.00001 0.00073 0.00070
Cs2 -0.00024 -0.00112 0.00064
Cs3 0.00180 0.00256 0.00395
Cs4 0.00104 -0.00026 -0.00118
Cs5 -0.00008 -0.00120 -0.00059
Cl1 0.00049 0.00066 0.00094
Cl2 0.00032 -0.00013 0.00003
Cl3 -0.00044 -0.00201 -0.00057
Cl4 -0.00011 0.00174 0.00249
Cl5 0.00099 -0.00105 -0.00083
Cl6 0.00075 0.00128 0.00026
Cl7 0.00003 -0.00059 -0.00074
Cl8 -0.00204 0.00115 -0.00309
Cl9 -0.00107 -0.00100 0.00069
Cl10 -0.00035 0.00348 0.00057
Cl11 -0.00050 -0.00067 -0.00038
Cl12 0.00108 -0.00180 0.00044
Cl13 0.00008 -0.00033 0.00038
Cl14 0.00037 0.00099 -0.00039
Cl15 -0.00085 -0.00070 -0.00149
Cl16 -0.00154 0.00257 0.00272
Cl17 -0.00141 0.00002 -0.00134
Cl18 -0.00023 0.00347 -0.00122
Au1 -0.00062 0.00018 0.00036
Au2 0.00075 0.00005 -0.00192
Au3 0.00044 0.00008 0.00056
Au4 -0.00331 -0.00088 0.00084
Au5 0.00048 0.00138 -0.00043
Au6 0.00041 0.00096 0.00114
F1 0.00032 0.00073 -0.00117
F2 0.00119 -0.00099 0.00098
F3 -0.00075 -0.00033 -0.00011
F4 -0.00509 0.00643 0.00544
F5 -0.00025 0.00064 -0.00072
F6 0.00258 0.00529 0.00065
F7 -0.00144 0.00008 0.00100
F8 0.00043 0.00110 0.00125
F9 -0.00148 -0.00255 0.00215
Tl1 -0.00058 -0.00122 -0.00388
Tl2 -0.00077 -0.00137 -0.00044
Tl3 0.00055 -0.00376 0.00116
Tl4 0.00035 0.00218 -0.00314
Tl5 -0.00010 0.00175 0.00180
K1 0.00068 0.00130 0.00403
K2 0.00035 0.00077 0.00088
K3 0.00029 -0.00166 -0.00067
K4 0.00003 0.00103 0.00026
K5 0.00193 -0.00262 -0.00068

Rb3 moved by 0.00007 -0.01500 -0.00002
Rb1 -0.00021 -0.00078 0.00068
Rb2 0.00135 -0.00021 0.00028
Rb3 -0.00255 0.02019 0.00837
Rb4 0.00021 -0.00127 -0.00012
Rb5 0.00017 0.00121 -0.00267
Rb6 0.00047 0.00040 -0.00089
Cs1 -0.00060 -0.00093 0.00068
Cs2 -0.00011 -0.00111 0.00064
Cs3 -0.00030 -0.00141 -0.00302
Cs4 0.00047 0.00015 0.00042
Cs5 -0.00028 0.00014 -0.00050
Cl1 0.00024 0.00069 0.00029
Cl2 0.00030 0.00052 -0.00018
Cl3 -0.00062 0.00044 0.00008
Cl4 0.00065 -0.00211 0.00003
Cl5 0.00014 -0.00029 0.00425
Cl6 0.00067 0.00090 -0.00044
Cl7 0.00001 0.00001 0.00000
Cl8 0.00208 -0.00187 0.00281
Cl9 -0.00114 -0.00097 -0.00090
Cl10 0.00041 -0.00487 0.00055
Cl11 -0.00004 0.00107 0.00002
Cl12 0.00090 -0.00043 0.00050
Cl13 0.00053 0.00105 0.00010
Cl14 -0.00082 -0.00082 0.00026
Cl15 -0.00081 -0.00048 -0.00162
Cl16 -0.00072 0.00345 0.00308
Cl17 -0.00147 0.00017 -0.00009
Cl18 -0.00268 -0.00246 0.00042
Au1 -0.00030 -0.00033 0.00073
Au2 0.00072 0.00000 0.00167
Au3 0.00030 0.00004 0.00045
Au4 0.00282 -0.00004 -0.00184
Au5 0.00025 0.00100 -0.00018
Au6 -0.00199 -0.00103 -0.00027
F1 -0.00089 0.00050 0.00094
F2 0.00020 -0.00227 0.00111
F3 0.00044 -0.00192 0.00096
F4 0.00500 -0.00524 -0.00587
F5 0.00017 0.00026 -0.00024
F6 -0.00271 -0.00395 -0.00123
F7 -0.00026 -0.00030 -0.00097
F8 0.00029 0.00022 0.00127
F9 0.00098 0.00044 -0.00141
Tl1 0.00073 -0.00062 -0.00310
Tl2 -0.00160 0.00301 -0.00194
Tl3 0.00010 -0.00010 -0.00127
Tl4 0.00028 -0.00047 0.00042
Tl5 0.00044 0.00020 0.00032
K1 -0.00113 -0.00213 -0.00340
K2 0.00026 0.00034 0.00059
K3 -0.00041 -0.00127 0.00028
K4 0.00210 0.00023 -0.00140
K5 -0.00204 0.00308 0.00133

Rb3 moved by -0.00527 -0.00655 0.01242
Rb1 0.00000 -0.00128 0.00000
Rb2 0.00080 0.00007 0.00132
Rb3 0.01562 0.00089 -0.04913
Rb4 0.00037 -0.00043 -0.00040
Rb5 0.00056 0.00183 -0.00215
Rb6 0.00067 0.00080 -0.00082
Cs1 -0.00078 -0.00072 0.00054
Cs2 0.00034 -0.00106 0.00158
Cs3 0.00212 0.00315 0.00055
Cs4 0.00002 -0.00097 0.00095
Cs5 -0.00012 -0.00018 -0.00118
Cl1 0.00104 0.00104 0.00099
Cl2 0.00041 0.00028 -0.00020
Cl3 -0.00029 -0.00051 -0.00009
Cl4 0.00006 -0.00060 0.00141
Cl5 -0.00332 -0.00208 0.01901
Cl6 0.00052 0.00148 -0.00060
Cl7 -0.00001 -0.00053 -0.00060
Cl8 0.00472 -0.00234 0.00956
Cl9 -0.00124 -0.00064 -0.00077
Cl10 0.00004 -0.00195 0.00128
Cl11 -0.00043 0.00023 -0.00015
Cl12 0.00073 -0.00082 0.00076
Cl13 0.00060 0.00037 -0.00061
Cl14 0.00019 -0.00019 -0.00008
Cl15 -0.00119 -0.00038 -0.00258
Cl16 -0.00053 0.00321 0.00319
Cl17 -0.00122 -0.00053 -0.00115
Cl18 -0.00248 -0.00190 0.00071
Au1 -0.00042 -0.00012 0.00053
Au2 0.00081 -0.00036 0.00078
Au3 0.00025 -0.00007 0.00045
Au4 -0.00133 0.00086 -0.00068
Au5 0.00106 0.00093 0.00196
Au6 -0.00200 -0.00069 0.00003
F1 -0.00049 -0.00088 -0.00165
F2 0.00134 -0.00276 0.00228
F3 -0.00049 -0.00161 0.00031
F4 -0.00788 0.00609 0.01057
F5 -0.00049 0.00000 -0.00065
F6 -0.00261 -0.00110 0.00143
F7 0.00011 0.00045 -0.00148
F8 0.00182 0.00050 0.00064
F9 0.00096 0.00186 -0.00089
Tl1 0.00026 -0.00058 -0.00401
Tl2 0.00042 0.00117 -0.00043
Tl3 -0.00138 -0.00238 0.00606
Tl4 0.00060 -0.00119 0.00032
Tl5 -0.00022 0.00166 0.00190
K1 0.00052 0.00154 0.00033
K2 0.00011 0.00066 0.00112
K3 -0.00097 -0.00223 0.00057
K4 -0.00017 0.00213 -0.00056
K5 -0.00699 -0.00006 -0.00027

Rb3 moved by 0.00527 0.00655 -0.01242
Rb1 -0.00176 0.00055 -0.00017
Rb2 0.00194 -0.00031 -0.00038
Rb3 -0.01425 -0.00053 0.04855
Rb4 0.00023 0.00080 -0.00004
Rb5 0.00005 0.00096 -0.00236
Rb6 0.00081 0.00037 -0.00022
Cs1 0.00017 0.00052 0.00083
Cs2 -0.00070 -0.00118 -0.00031
Cs3 -0.00061 -0.00199 0.00044
Cs4 0.00148 0.00086 -0.00171
Cs5 -0.00024 -0.00088 0.00010
Cl1 -0.00032 0.00031 0.00024
Cl2 0.00021 0.00012 0.00005
Cl3 -0.00077 -0.00106 -0.00041
Cl4 0.00041 0.00036 0.00108
Cl5 0.00429 0.00067 -0.01455
Cl6 0.00090 0.00071 0.00042
Cl7 0.00004 -0.00006 -0.00015
Cl8 -0.00496 0.00170 -0.01023
Cl9 -0.00097 -0.00133 0.00057
Cl10 0.00015 0.00027 -0.00020
Cl11 -0.00011 0.00018 -0.00020
Cl12 0.00125 -0.00141 0.00018
Cl13 0.00001 0.00036 0.00110
Cl14 -0.00064 0.00035 -0.00005
Cl15 -0.00046 -0.00079 -0.00054
Cl16 -0.00173 0.00282 0.00262
Cl17 -0.00166 0.00072 -0.00027
Cl18 -0.00036 0.00297 -0.00154
Au1 -0.00049 -0.00002 0.00057
Au2 0.00066 0.00041 -0.00104
Au3 0.00049 0.00020 0.00056
Au4 0.00087 -0.00177 -0.00035
Au5 -0.00035 0.00144 -0.00254
Au6 0.00042 0.00064 0.00084
F1 -0.00007 0.00215 0.00144
F2 0.00005 -0.00049 -0.00019
F3 0.00019 -0.00064 0.00055
F4 0.00804 -0.00534 -0.01136
F5 0.00041 0.00089 -0.00032
F6 0.00236 0.00241 -0.00205
F7 -0.00180 -0.00067 0.00150
F8 -0.00111 0.00082 0.00187
F9 -0.00145 -0.00399 0.00162
Tl1 -0.00011 -0.00126 -0.00296
Tl2 -0.00278 0.00048 -0.00196
Tl3 0.00206 -0.00149 -0.00626
Tl4 0.00002 0.00291 -0.00303
Tl5 0.00056 0.00028 0.00021
K1 -0.00098 -0.00237 0.00022
K2 0.00050 0.00045 0.00034
K3 0.00085 -0.00069 -0.00095
K4 0.00230 -0.00088 -0.00057
K5 0.00700 0.00054 0.00096

Rb4 moved by 0.01500 -0.00003 -0.00001
Rb1 -0.00076 0.00028 0.00056
Rb2 0.00134 -0.00009 -0.00017
Rb3 -0.00007 -0.00004 -0.00042
Rb4 -0.02692 -0.00154 0.00090
Rb5 0.00051 0.00117 -0.00150
Rb6 0.00170 0.00026 -0.00054
Cs1 0.00313 -0.00144 -0.00061
Cs2 0.00069 -0.00110 0.00107
Cs3 -0.00003 0.00038 0.00098
Cs4 0.00118 -0.00094 -0.00141
Cs5 0.00009 -0.00071 -0.00026
Cl1 -0.00037 0.00081 0.00059
Cl2 -0.00100 -0.00010 0.00054
Cl3 0.00262 0.00011 -0.00349
Cl4 0.00298 0.00460 0.00084
Cl5 0.00087 -0.00069 0.00186
Cl6 0.00060 0.00112 -0.00007
Cl7 -0.00002 -0.00044 -0.00043
Cl8 0.00006 -0.00029 -0.00037
Cl9 -0.00114 -0.00099 -0.00088
Cl10 0.00028 -0.00142 0.00062
Cl11 0.00504 -0.00244 0.00277
Cl12 0.00494 -0.00031 0.00549
Cl13 0.00366 -0.00024 -0.00549
Cl14 -0.00064 0.00001 0.00009
Cl15 -0.00112 -0.00065 -0.00169
Cl16 -0.00239 0.00304 0.00275
Cl17 -0.00107 -0.00013 -0.00050
Cl18 -0.00079 -0.00016 -0.00066
Au1 0.00415 0.00089 0.00050
Au2 0.00103 0.00042 0.00163
Au3 0.00033 0.00013 0.00055
Au4 0.00028 -0.00029 -0.00065
Au5 0.00028 0.00123 -0.00023
Au6 0.00043 -0.00026 0.00097
F1 -0.00062 0.00100 0.00037
F2 0.00022 -0.00166 0.00121
F3 -0.00008 -0.00113 -0.00006
F4 0.00015 0.00019 0.00036
F5 -0.00011 0.00060 -0.00105
F6 0.00002 0.00085 -0.00019
F7 -0.00075 0.00019 0.00043
F8 0.00050 0.00061 0.00137
F9 0.00004 -0.00055 0.00101
Tl1 0.00159 -0.00086 -0.00385
Tl2 -0.00129 0.00122 -0.00082
Tl3 0.00038 -0.00196 -0.00076
Tl4 -0.00048 0.00021 -0.00198
Tl5 0.00080 0.00212 -0.00016
K1 -0.00114 -0.00118 0.00050
K2 -0.00056 0.00061 0.00146
K3 -0.00014 -0.00167 -0.00034
K4 0.00154 0.00111 -0.00099
K5 0.00010 0.00018 0.00010

Rb4 moved by -0.01500 0.00003 0.00001
Rb1 -0.00099 -0.00100 -0.00074
Rb2 0.00140 -0.00015 0.00111
Rb3 0.00135 -0.00021 -0.00008
Rb4 0.02755 0.00194 -0.00133
Rb5 0.00010 0.00162 -0.00302
Rb6 -0.00022 0.00091 -0.00049
Cs1 -0.00373 0.00121 0.00196
Cs2 -0.00104 -0.00114 0.00021
Cs3 0.00154 0.00077 -0.00001
Cs4 0.00032 0.00084 0.00065
Cs5 -0.00045 -0.00035 -0.00083
Cl1 0.00109 0.00055 0.00064
Cl2 0.00163 0.00050 -0.00070
Cl3 -0.00364 -0.00166 0.00286
Cl4 -0.00246 -0.00465 0.00166
Cl5 0.00025 -0.00069 0.00164
Cl6 0.00082 0.00106 -0.00011
Cl7 0.00006 -0.00015 -0.00031
Cl8 -0.00003 -0.00039 0.00006
Cl9 -0.00107 -0.00098 0.00068
Cl10 -0.00009 -0.00027 0.00045
Cl11 -0.00531 0.00265 -0.00290
Cl12 -0.00312 -0.00196 -0.00480
Cl13 -0.00308 0.00095 0.00615
Cl14 0.00019 0.00016 -0.00022
Cl15 -0.00055 -0.00052 -0.00142
Cl16 0.00012 0.00297 0.00306
Cl17 -0.00180 0.00031 -0.00093
Cl18 -0.00200 0.00143 -0.00017
Au1 -0.00525 -0.00108 0.00055
Au2 0.00044 -0.00036 -0.00188
Au3 0.00042 -0.00001 0.00045
Au4 -0.00072 -0.00063 -0.00038
Au5 0.00045 0.00115 -0.00038
Au6 -0.00200 0.00023 -0.00010
F1 0.00004 0.00024 -0.00060
F2 0.00117 -0.00159 0.00087
F3 -0.00022 -0.00112 0.00091
F4 -0.00037 0.00098 -0.00060
F5 0.00002 0.00030 0.00009
F6 -0.00026 0.00050 -0.00046
F7 -0.00093 -0.00042 -0.00041
F8 0.00022 0.00071 0.00115
F9 -0.00052 -0.00156 -0.00028
Tl1 -0.00144 -0.00098 -0.00312
Tl2 -0.00106 0.00040 -0.00154
Tl3 0.00028 -0.00189 0.00061
Tl4 0.00109 0.00151 -0.00072
Tl5 -0.00045 -0.00017 0.00228
K1 0.00068 0.00036 0.00008
K2 0.00116 0.00050 0.00000
K3 0.00001 -0.00125 -0.00004
K4 0.00059 0.00014 -0.00015
K5 -0.00016 0.00031 0.00054

Rb4 moved by -0.00007 0.01500 0.00002
Rb1 -0.00046 -0.00022 0.00054
Rb2 0.00135 -0.00007 0.00036
Rb3 0.00046 0.00132 -0.00030
Rb4 -0.00151 -0.01768 0.00134
Rb5 0.00025 0.00138 -0.00253
Rb6 0.00052 0.00111 -0.00068
Cs1 -0.00153 -0.00060 0.00150
Cs2 -0.00024 -0.00143 0.00026
Cs3 0.00062 0.00137 -0.00132
Cs4 0.00018 0.00027 0.00074
Cs5 -0.00023 -0.00017 -0.00060
Cl1 0.00030 0.00043 0.00035
Cl2 0.00031 0.00049 -0.00017
Cl3 -0.00006 0.00080 -0.00105
Cl4 0.00464 0.00853 0.00053
Cl5 0.00064 -0.00115 0.00167
Cl6 0.00054 0.00097 -0.00054
Cl7 -0.00003 -0.00033 -0.00021
Cl8 -0.00004 -0.00086 -0.00020
Cl9 -0.00121 -0.00077 -0.00099
Cl10 -0.00150 -0.00197 0.00095
Cl11 -0.00240 0.00317 -0.00178
Cl12 0.00173 -0.00040 0.00147
Cl13 0.00005 0.00130 0.00063
Cl14 -0.00079 -0.00075 0.00026
Cl15 -0.00084 -0.00057 -0.00181
Cl16 -0.00085 0.00368 0.00311
Cl17 -0.00145 -0.00010 -0.00016
Cl18 -0.00137 0.00362 -0.00008
Au1 0.00068 -0.00045 0.00087
Au2 0.00133 0.00016 0.00240
Au3 0.00034 0.00016 0.00052
Au4 0.00110 0.00039 -0.00142
Au5 0.00040 0.00119 -0.00017
Au6 -0.00205 -0.00146 -0.00015
F1 -0.00073 0.00076 0.00074
F2 0.00040 -0.00208 0.00132
F3 0.00028 -0.00239 0.00045
F4 -0.00024 -0.00017 0.00046
F5 0.00014 0.00040 -0.00002
F6 0.00020 -0.00033 -0.00010
F7 -0.00001 -0.00011 -0.00104
F8 0.00043 0.00058 0.00143
F9 0.00010 -0.00155 -0.00012
Tl1 0.00103 -0.00074 -0.00335
Tl2 -0.00144 0.00215 -0.00095
Tl3 0.00034 -0.00163 -0.00048
Tl4 -0.00052 0.00094 0.00025
Tl5 0.00077 0.00069 0.00000
K1 -0.00083 0.00172 -0.00098
K2 0.00027 0.00006 -0.00008
K3 -0.00037 -0.00132 0.00013
K4 0.00138 0.00080 -0.00126
K5 -0.00006 0.00089 0.00025

Rb4 moved by 0.00007 -0.01500 -0.00002
Rb1 -0.00131 -0.00050 -0.00071
Rb2 0.00139 -0.00017 0.00059
Rb3 0.00081 -0.00158 -0.00020
Rb4 0.00176 0.01750 -0.00189
Rb5 0.00036 0.00141 -0.00198
Rb6 0.00096 0.00008 -0.00037
Cs1 0.00091 0.00041 -0.00012
Cs2 -0.00012 -0.00081 0.00102
Cs3 0.00089 -0.00022 0.00227
Cs4 0.00133 -0.00039 -0.00150
Cs5 -0.00013 -0.00089 -0.00048
Cl1 0.00043 0.00091 0.00088
Cl2 0.00031 -0.00010 0.00002
Cl3 -0.00102 -0.00238 0.00059
Cl4 -0.00387 -0.00830 0.00199
Cl5 0.00047 -0.00023 0.00183
Cl6 0.00088 0.00121 0.00036
Cl7 0.00006 -0.00026 -0.00054
Cl8 0.00007 0.00018 -0.00010
Cl9 -0.00099 -0.00119 0.00078
Cl10 0.00169 0.00022 0.00012
Cl11 0.00197 -0.00280 0.00151
Cl12 0.00025 -0.00181 -0.00050
Cl13 0.00060 -0.00059 -0.00022
Cl14 0.00035 0.00092 -0.00039
Cl15 -0.00082 -0.00060 -0.00131
Cl16 -0.00141 0.00234 0.00270
Cl17 -0.00143 0.00028 -0.00127
Cl18 -0.00149 -0.00223 -0.00076
Au1 -0.00158 0.00032 0.00022
Au2 0.00015 -0.00009 -0.00263
Au3 0.00040 -0.00004 0.00049
Au4 -0.00156 -0.00132 0.00040
Au5 0.00034 0.00118 -0.00043
Au6 0.00047 0.00140 0.00101
F1 0.00016 0.00048 -0.00096
F2 0.00098 -0.00117 0.00077
F3 -0.00059 0.00014 0.00039
F4 0.00002 0.00133 -0.00069
F5 -0.00022 0.00050 -0.00093
F6 -0.00045 0.00168 -0.00055
F7 -0.00168 -0.00011 0.00106
F8 0.00029 0.00074 0.00109
F9 -0.00059 -0.00056 0.00086
Tl1 -0.00088 -0.00111 -0.00362
Tl2 -0.00092 -0.00053 -0.00141
Tl3 0.00032 -0.00222 0.00033
Tl4 0.00115 0.00078 -0.00296
Tl5 -0.00043 0.00127 0.00211
K1 0.00038 -0.00256 0.00158
K2 0.00034 0.00106 0.00154
K3 0.00025 -0.00160 -0.00051
K4 0.00076 0.00045 0.00011
K5 0.00001 -0.00040 0.00039

Rb4 moved by -0.00527 -0.00655 0.01242
Rb1 -0.00075 -0.00011 -0.00036
Rb2 0.00115 -0.00023 0.00180
Rb3 0.00086 -0.00087 -0.00043
Rb4 0.01154 0.00978 -0.02969
Rb5 0.00055 0.00119 -0.00184
Rb6 0.00082 0.00024 -0.00062
Cs1 -0.00211 0.00132 -0.00003
Cs2 -0.00007 -0.00099 0.00112
Cs3 0.00144 -0.00150 0.00238
Cs4 0.00018 0.00117 -0.00008
Cs5 -0.00014 -0.00072 -0.00043
Cl1 0.00068 0.00047 0.00082
Cl2 0.00063 0.00006 0.00065
Cl3 -0.00434 -0.00306 0.00662
Cl4 -0.00225 -0.00491 0.00254
Cl5 0.00048 -0.00056 0.00165
Cl6 0.00065 0.00094 -0.00031
Cl7 0.00003 -0.00011 -0.00086
Cl8 0.00008 -0.00021 -0.00027
Cl9 -0.00128 -0.00138 0.00015
Cl10 0.00070 -0.00016 0.00099
Cl11 0.00069 -0.00158 0.00256
Cl12 0.00225 -0.00117 0.00359
Cl13 -0.00459 0.00117 0.01218
Cl14 0.00014 0.00050 -0.00026
Cl15 -0.00081 -0.00065 -0.00175
Cl16 -0.00086 0.00292 0.00301
Cl17 -0.00138 0.00088 -0.00180
Cl18 -0.00162 -0.00028 0.00027
Au1 -0.00108 0.00006 -0.00110
Au2 0.00089 0.00076 -0.00149
Au3 0.00040 0.00010 0.00053
Au4 -0.00085 -0.00088 -0.00004
Au5 0.00039 0.00118 -0.00013
Au6 -0.00058 0.00040 0.00046
F1 0.00046 0.00046 -0.00167
F2 0.00097 -0.00140 0.00113
F3 -0.00046 -0.00048 0.00018
F4 0.00004 0.00176 -0.00078
F5 -0.00055 0.00077 -0.00105
F6 -0.00028 0.00120 -0.00021
F7 -0.00042 -0.00054 -0.00084
F8 0.00046 0.00072 0.00053
F9 0.00018 -0.00165 0.00057
Tl1 -0.00049 -0.00104 -0.00396
Tl2 -0.00112 0.00032 -0.00120
Tl3 -0.00020 -0.00212 0.00145
Tl4 -0.00006 0.00278 -0.00070
Tl5 -0.00207 -0.00118 0.00259
K1 0.00045 -0.00231 0.00083
K2 0.00123 0.00034 0.00272
K3 -0.00018 -0.00101 0.00016
K4 0.00030 -0.00045 0.00006
K5 -0.00010 0.00010 0.00037

Rb4 moved by 0.00527 0.00655 -0.01242
Rb1 -0.00102 -0.00061 0.00019
Rb2 0.00160 -0.00002 -0.00086
Rb3 0.00041 0.00062 -0.00007
Rb4 -0.01097 -0.00959 0.02903
Rb5 0.00006 0.00160 -0.00267
Rb6 0.00065 0.00094 -0.00043
Cs1 0.00150 -0.00153 0.00142
Cs2 -0.00028 -0.00125 0.00015
Cs3 0.00005 0.00267 -0.00142
Cs4 0.00132 -0.00127 -0.00068
Cs5 -0.00022 -0.00034 -0.00065
Cl1 0.00005 0.00087 0.00041
Cl2 0.00000 0.00033 -0.00080
Cl3 0.00360 0.00157 -0.00771
Cl4 0.00278 0.00483 -0.00002
Cl5 0.00063 -0.00081 0.00185
Cl6 0.00077 0.00125 0.00013
Cl7 0.00001 -0.00047 0.00012
Cl8 -0.00005 -0.00047 -0.00004
Cl9 -0.00093 -0.00059 -0.00035
Cl10 -0.00051 -0.00155 0.00009
Cl11 -0.00116 0.00196 -0.00288
Cl12 -0.00031 -0.00108 -0.00268
Cl13 0.00483 -0.00040 -0.01095
Cl14 -0.00059 -0.00034 0.00013
Cl15 -0.00085 -0.00052 -0.00137
Cl16 -0.00142 0.00310 0.00279
Cl17 -0.00150 -0.00069 0.00037
Cl18 -0.00114 0.00149 -0.00110
Au1 0.00018 -0.00020 0.00218
Au2 0.00057 -0.00072 0.00122
Au3 0.00034 0.00002 0.00048
Au4 0.00040 -0.00005 -0.00098
Au5 0.00035 0.00119 -0.00047
Au6 -0.00099 -0.00044 0.00041
F1 -0.00103 0.00077 0.00144
F2 0.00041 -0.00185 0.00095
F3 0.00015 -0.00176 0.00067
F4 -0.00027 -0.00060 0.00054
F5 0.00047 0.00013 0.00009
F6 0.00003 0.00015 -0.00044
F7 -0.00127 0.00032 0.00086
F8 0.00026 0.00059 0.00199
F9 -0.00066 -0.00046 0.00015
Tl1 0.00063 -0.00081 -0.00301
Tl2 -0.00124 0.00130 -0.00116
Tl3 0.00086 -0.00173 -0.00159
Tl4 0.00068 -0.00108 -0.00199
Tl5 0.00238 0.00311 -0.00046
K1 -0.00090 0.00147 -0.00025
K2 -0.00061 0.00077 -0.00124
K3 0.00006 -0.00191 -0.00054
K4 0.00184 0.00171 -0.00119
K5 0.00004 0.00039 0.00028

Rb5 moved by 0.01500 -0.00003 -0.00001
Rb1 -0.00138 -0.00056 0.00001
Rb2 0.00303 0.00031 0.00055
Rb3 0.00073 0.00001 0.00016
Rb4 0.00050 0.00013 0.00013
Rb5 -0.02410 -0.00586 0.00249
Rb6 0.00062 0.00066 -0.00175
Cs1 0.00002 0.00034 0.00021
Cs2 -0.00011 -0.00009 0.00001
Cs3 0.00444 0.00295 0.00232
Cs4 0.00118 -0.00008 -0.00046
Cs5 -0.00097 -0.00073 -0.00052
Cl1 0.00043 0.00057 0.00089
Cl2 0.00029 0.00027 -0.00031
Cl3 -0.00162 -0.00072 -0.00022
Cl4 0.00025 -0.00006 0.00125
Cl5 0.00036 -0.00090 0.00131
Cl6 0.00075 0.00187 0.00012
Cl7 0.00520 0.00038 -0.00245
Cl8 -0.00006 -0.00074 -0.00030
Cl9 -0.00077 -0.00111 -0.00014
Cl10 -0.00002 -0.00080 0.00033
Cl11 0.00021 0.00028 -0.00022
Cl12 0.00327 -0.00204 0.00093
Cl13 0.00000 0.00049 0.00004
Cl14 -0.00054 0.00005 0.00034
Cl15 0.00129 0.00498 -0.00284
Cl16 0.00297 0.00300 -0.00120
Cl17 0.00171 -0.00071 -0.00046
Cl18 -0.00094 0.00059 -0.00073
Au1 -0.00134 0.00003 0.00110
Au2 0.00070 0.00008 -0.00011
Au3 0.00059 -0.00215 0.00007
Au4 -0.00011 -0.00028 -0.00049
Au5 0.00131 0.00246 0.00053
Au6 -0.00219 -0.00006 0.00023
F1 -0.00132 0.00028 0.00059
F2 0.00075 -0.00139 0.00151
F3 0.00120 -0.00069 0.00030
F4 -0.00105 0.00028 -0.00022
F5 0.00258 0.00321 -0.00083
F6 0.00013 0.00046 -0.00022
F7 -0.00151 -0.00026 0.00022
F8 -0.00001 0.00134 0.00149
F9 -0.00073 -0.00098 0.00024
Tl1 0.00002 -0.00106 -0.00422
Tl2 -0.00215 0.00037 -0.00156
Tl3 0.00103 -0.00182 -0.00015
Tl4 0.00104 0.00071 -0.00126
Tl5 0.00194 0.00048 0.00146
K1 -0.00047 -0.00033 0.00232
K2 -0.00009 -0.00168 0.00136
K3 0.00021 -0.00121 -0.00037
K4 0.00265 -0.00035 -0.00168
K5 0.00008 0.00011 0.00020

Rb5 moved by -0.01500 0.00003 0.00001
Rb1 -0.00038 -0.00016 -0.00018
Rb2 -0.00029 -0.00055 0.00038
Rb3 0.00055 -0.00026 -0.00066
Rb4 0.00009 0.00024 -0.00057
Rb5 0.02471 0.00876 -0.00710
Rb6 0.00085 0.00051 0.00071
Cs1 -0.00063 -0.00054 0.00117
Cs2 -0.00025 -0.00215 0.00127
Cs3 -0.00288 -0.00174 -0.00132
Cs4 0.00033 -0.00003 -0.00031
Cs5 0.00061 -0.00034 -0.00058
Cl1 0.00029 0.00077 0.00035
Cl2 0.00034 0.00012 0.00016
Cl3 0.00056 -0.00084 -0.00028
Cl4 0.00021 -0.00016 0.00122
Cl5 0.00075 -0.00047 0.00219
Cl6 0.00067 0.00032 -0.00029
Cl7 -0.00479 -0.00100 0.00152
Cl8 0.00010 0.00006 -0.00001
Cl9 -0.00144 -0.00086 -0.00006
Cl10 0.00022 -0.00089 0.00074
Cl11 -0.00075 0.00012 -0.00014
Cl12 -0.00125 -0.00024 0.00008
Cl13 0.00061 0.00022 0.00045
Cl14 0.00008 0.00012 -0.00046
Cl15 -0.00292 -0.00623 -0.00026
Cl16 -0.00528 0.00302 0.00717
Cl17 -0.00500 0.00100 -0.00110
Cl18 -0.00181 0.00060 -0.00010
Au1 0.00043 -0.00017 -0.00001
Au2 0.00076 -0.00003 -0.00015
Au3 0.00017 0.00224 0.00092
Au4 -0.00034 -0.00065 -0.00053
Au5 -0.00058 -0.00011 -0.00115
Au6 0.00061 0.00001 0.00063
F1 0.00074 0.00096 -0.00080
F2 0.00063 -0.00186 0.00057
F3 -0.00150 -0.00155 0.00071
F4 0.00082 0.00088 -0.00002
F5 -0.00271 -0.00240 -0.00012
F6 -0.00038 0.00089 -0.00044
F7 -0.00018 0.00003 -0.00020
F8 0.00073 -0.00002 0.00103
F9 0.00025 -0.00114 0.00049
Tl1 0.00013 -0.00078 -0.00275
Tl2 -0.00021 0.00128 -0.00078
Tl3 -0.00037 -0.00202 0.00001
Tl4 -0.00042 0.00100 -0.00143
Tl5 -0.00161 0.00146 0.00065
K1 0.00003 -0.00050 -0.00174
K2 0.00072 0.00280 0.00011
K3 -0.00033 -0.00171 -0.00001
K4 -0.00053 0.00161 0.00056
K5 -0.00013 0.00038 0.00045

Rb5 moved by -0.00007 0.01500 0.00002
Rb1 -0.00149 0.00124 -0.00061
Rb2 0.00154 -0.00080 0.00041
Rb3 0.00079 0.00006 0.00044
Rb4 0.00007 0.00017 -0.00057
Rb5 -0.00699 -0.05238 -0.00795
Rb6 0.00075 -0.00015 -0.00071
Cs1 0.00019 -0.00019 -0.00015
Cs2 0.00194 0.00144 -0.00136
Cs3 0.00372 0.00015 0.00164
Cs4 0.00087 0.00050 -0.00009
Cs5 -0.00129 0.00250 0.00277
Cl1 0.00042 -0.00020 0.00077
Cl2 0.00004 0.00020 0.00050
Cl3 -0.00060 -0.00017 -0.00023
Cl4 0.00020 -0.00029 0.00099
Cl5 0.00005 -0.00060 0.00086
Cl6 0.00099 0.00051 -0.00023
Cl7 -0.00023 0.00094 -0.00015
Cl8 -0.00050 -0.00140 -0.00049
Cl9 -0.00090 -0.00209 0.00006
Cl10 0.00013 -0.00088 0.00064
Cl11 -0.00017 -0.00001 0.00142
Cl12 -0.00005 0.00014 0.00054
Cl13 0.00070 0.00016 0.00063
Cl14 -0.00012 0.00017 -0.00042
Cl15 0.00382 0.01146 -0.00479
Cl16 -0.00128 0.00331 0.00295
Cl17 -0.00156 0.00222 -0.00056
Cl18 -0.00139 0.00073 -0.00081
Au1 0.00032 0.00008 -0.00022
Au2 0.00075 0.00013 -0.00021
Au3 -0.00046 0.00036 0.00097
Au4 -0.00021 -0.00056 -0.00052
Au5 0.00231 0.00225 0.00194
Au6 -0.00052 -0.00041 0.00069
F1 -0.00103 0.00059 0.00019
F2 0.00108 -0.00140 0.00021
F3 -0.00007 0.00107 0.00654
F4 -0.00028 0.00009 -0.00035
F5 0.00321 0.02658 -0.00158
F6 -0.00040 0.00117 -0.00113
F7 -0.00153 -0.00043 0.00019
F8 0.00135 -0.00043 0.00089
F9 -0.00017 -0.00138 0.00053
Tl1 -0.00019 -0.00082 -0.00285
Tl2 -0.00145 0.00239 0.00145
Tl3 0.00044 -0.00144 -0.00012
Tl4 0.00023 0.00115 -0.00167
Tl5 -0.00005 0.00078 0.00045
K1 -0.00015 -0.00177 -0.00006
K2 -0.00299 0.00439 -0.00133
K3 0.00026 -0.00021 -0.00041
K4 0.00017 0.00048 0.00012
K5 -0.00024 0.00062 0.00076

Rb5 moved by 0.00007 -0.01500 -0.00002
Rb1 -0.00027 -0.00197 0.00044
Rb2 0.00121 0.00057 0.00054
Rb3 0.00048 -0.00031 -0.00094
Rb4 0.00052 0.00020 0.00013
Rb5 0.00759 0.05375 0.00337
Rb6 0.00072 0.00132 -0.00031
Cs1 -0.00081 -0.00001 0.00152
Cs2 -0.00226 -0.00364 0.00261
Cs3 -0.00219 0.00098 -0.00067
Cs4 0.00064 -0.00061 -0.00068
Cs5 0.00090 -0.00352 -0.00380
Cl1 0.00031 0.00154 0.00046
Cl2 0.00058 0.00019 -0.00065
Cl3 -0.00046 -0.00139 -0.00026
Cl4 0.00025 0.00007 0.00149
Cl5 0.00106 -0.00077 0.00265
Cl6 0.00042 0.00167 0.00006
Cl7 0.00026 -0.00152 -0.00059
Cl8 0.00053 0.00071 0.00018
Cl9 -0.00131 0.00011 -0.00026
Cl10 0.00008 -0.00081 0.00043
Cl11 -0.00037 0.00042 -0.00175
Cl12 0.00206 -0.00240 0.00045
Cl13 -0.00008 0.00057 -0.00014
Cl14 -0.00033 -0.00001 0.00029
Cl15 -0.00583 -0.01335 0.00183
Cl16 -0.00095 0.00271 0.00282
Cl17 -0.00134 -0.00202 -0.00087
Cl18 -0.00136 0.00047 -0.00002
Au1 -0.00123 -0.00022 0.00130
Au2 0.00071 -0.00008 -0.00005
Au3 0.00122 -0.00023 0.00002
Au4 -0.00024 -0.00036 -0.00050
Au5 -0.00160 0.00010 -0.00257
Au6 -0.00107 0.00035 0.00016
F1 0.00045 0.00066 -0.00041
F2 0.00031 -0.00184 0.00187
F3 -0.00022 -0.00327 -0.00573
F4 0.00005 0.00108 0.00011
F5 -0.00295 -0.02362 0.00058
F6 0.00016 0.00017 0.00047
F7 -0.00016 0.00020 -0.00017
F8 -0.00062 0.00174 0.00162
F9 -0.00031 -0.00074 0.00020
Tl1 0.00034 -0.00103 -0.00413
Tl2 -0.00091 -0.00072 -0.00381
Tl3 0.00022 -0.00241 -0.00002
Tl4 0.00040 0.00057 -0.00103
Tl5 0.00040 0.00115 0.00167
K1 -0.00029 0.00094 0.00067
K2 0.00354 -0.00324 0.00276
K3 -0.00038 -0.00270 0.00003
K4 0.00196 0.00075 -0.00126
K5 0.00018 -0.00013 -0.00012

Rb5 moved by -0.00527 -0.00655 0.01242
Rb1 -0.00035 -0.00147 -0.00020
Rb2 0.00069 0.00015 0.00023
Rb3 0.00087 0.00008 -0.00027
Rb4 0.00095 -0.00001 0.00037
Rb5 0.01616 0.02271 -0.04392
Rb6 -0.00074 0.00055 0.00212
Cs1 -0.00123 -0.00093 0.00160
Cs2 -0.00164 -0.00329 0.00158
Cs3 -0.00013 0.00076 -0.00140
Cs4 0.00060 0.00000 0.00011
Cs5 0.00037 -0.00033 -0.00176
Cl1 0.00057 0.00110 0.00011
Cl2 0.00083 0.00067 -0.00113
Cl3 -0.00015 -0.00090 0.00002
Cl4 0.00021 -0.00029 0.00082
Cl5 0.00060 -0.00099 0.00228
Cl6 0.00069 0.00058 -0.00014
Cl7 -0.00307 -0.00131 0.00156
Cl8 0.00009 0.00007 0.00022
Cl9 -0.00131 -0.00049 0.00010
Cl10 -0.00015 -0.00057 0.00027
Cl11 -0.00050 0.00133 -0.00199
Cl12 0.00165 -0.00183 0.00109
Cl13 0.00006 0.00069 -0.00009
Cl14 0.00000 -0.00012 -0.00032
Cl15 -0.00432 -0.01015 0.00133
Cl16 -0.00722 0.00301 0.00980
Cl17 -0.00195 -0.00072 0.00086
Cl18 -0.00223 0.00018 -0.00068
Au1 -0.00094 -0.00056 0.00164
Au2 0.00084 0.00001 0.00007
Au3 0.00048 0.00174 0.00053
Au4 -0.00030 -0.00059 -0.00051
Au5 -0.00043 0.00138 -0.00232
Au6 0.00121 0.00094 0.00246
F1 0.00040 0.00086 -0.00011
F2 0.00094 -0.00242 0.00078
F3 -0.00110 -0.00102 0.02059
F4 0.00018 0.00051 -0.00003
F5 -0.00255 -0.01225 0.00238
F6 -0.00021 0.00008 -0.00116
F7 -0.00059 -0.00016 0.00015
F8 0.00017 0.00074 0.00167
F9 -0.00004 -0.00081 0.00024
Tl1 -0.00081 -0.00011 -0.00196
Tl2 -0.00100 0.00576 0.00039
Tl3 0.00009 -0.00212 -0.00024
Tl4 0.00025 0.00069 -0.00151
Tl5 -0.00004 0.00070 0.00162
K1 0.00206 -0.00013 0.00251
K2 0.00252 -0.00158 0.00071
K3 -0.00031 -0.00203 -0.00024
K4 0.00003 0.00152 -0.00083
K5 -0.00017 0.00038 0.00055

Rb5 moved by 0.00527 0.00655 -0.01242
Rb1 -0.00141 0.00074 0.00002
Rb2 0.00206 -0.00039 0.00071
Rb3 0.00041 -0.00034 -0.00023
Rb4 -0.00036 0.00038 -0.00081
Rb5 -0.01533 -0.01961 0.03993
Rb6 0.00224 0.00062 -0.00319
Cs1 0.00060 0.00072 -0.00022
Cs2 0.00129 0.00107 -0.00029
Cs3 0.00162 0.00038 0.00236
Cs4 0.00091 -0.00011 -0.00088
Cs5 -0.00073 -0.00075 0.00066
Cl1 0.00015 0.00025 0.00113
Cl2 -0.00021 -0.00027 0.00098
Cl3 -0.00091 -0.00067 -0.00051
Cl4 0.00024 0.00008 0.00165
Cl5 0.00052 -0.00039 0.00122
Cl6 0.00073 0.00160 -0.00003
Cl7 0.00327 0.00069 -0.00237
Cl8 -0.00006 -0.00074 -0.00053
Cl9 -0.00089 -0.00148 -0.00031
Cl10 0.00036 -0.00112 0.00080
Cl11 -0.00003 -0.00095 0.00166
Cl12 0.00037 -0.00044 -0.00010
Cl13 0.00055 0.00003 0.00057
Cl14 -0.00045 0.00029 0.00019
Cl15 0.00252 0.00862 -0.00444
Cl16 0.00466 0.00306 -0.00354
Cl17 -0.00093 0.00089 -0.00229
Cl18 -0.00052 0.00101 -0.00015
Au1 0.00003 0.00041 -0.00055
Au2 0.00062 0.00004 -0.00033
Au3 0.00026 -0.00161 0.00048
Au4 -0.00015 -0.00033 -0.00050
Au5 0.00117 0.00101 0.00170
Au6 -0.00277 -0.00097 -0.00155
F1 -0.00098 0.00038 -0.00012
F2 0.00044 -0.00084 0.00130
F3 0.00076 -0.00164 -0.02083
F4 -0.00040 0.00066 -0.00021
F5 0.00250 0.01365 -0.00324
F6 -0.00003 0.00128 0.00050
F7 -0.00110 -0.00006 -0.00013
F8 0.00054 0.00059 0.00085
F9 -0.00044 -0.00130 0.00050
Tl1 0.00096 -0.00173 -0.00501
Tl2 -0.00136 -0.00415 -0.00274
Tl3 0.00058 -0.00174 0.00010
Tl4 0.00037 0.00102 -0.00119
Tl5 0.00039 0.00124 0.00051
K1 -0.00254 -0.00070 -0.00193
K2 -0.00192 0.00268 0.00078
K3 0.00018 -0.00090 -0.00015
K4 0.00210 -0.00027 -0.00032
K5 0.00011 0.00011 0.00009

Rb6 moved by 0.01500 -0.00003 -0.00001
Rb1 -0.00065 -0.00030 -0.00067
Rb2 0.00197 -0.00040 0.00100
Rb3 0.00199 0.00015 0.00038
Rb4 0.00126 -0.00003 0.00017
Rb5 0.00019 0.00141 -0.00409
Rb6 -0.02421 -0.00354 0.00692
Cs1 -0.00202 -0.00084 0.00193
Cs2 -0.00138 -0.00122 0.00050
Cs3 0.00078 0.00071 0.00071
Cs4 0.00102 -0.00016 -0.00008
Cs5 -0.00021 -0.00107 -0.00133
Cl1 0.00245 0.00044 -0.00232
Cl2 0.00125 0.00187 -0.00016
Cl3 -0.00071 -0.00072 -0.00054
Cl4 0.00022 -0.00027 0.00095
Cl5 -0.00023 -0.00088 0.00159
Cl6 0.00100 0.00121 0.00009
Cl7 0.00212 -0.00068 0.00377
Cl8 -0.00020 -0.00027 -0.00003
Cl9 -0.00105 -0.00108 0.00037
Cl10 -0.00121 -0.00126 0.00060
Cl11 0.00268 -0.00095 -0.00055
Cl12 0.00075 -0.00128 0.00076
Cl13 -0.00079 -0.00070 0.00027
Cl14 0.00122 -0.00116 -0.00028
Cl15 -0.00073 -0.00077 -0.00112
Cl16 -0.00081 0.00295 0.00308
Cl17 -0.00283 0.00041 -0.00067
Cl18 -0.00160 0.00061 -0.00040
Au1 0.00017 0.00011 -0.00020
Au2 0.00081 0.00004 -0.00029
Au3 0.00004 -0.00075 0.00058
Au4 0.00163 0.00002 -0.00090
Au5 0.00044 0.00136 -0.00039
Au6 -0.00087 0.00014 0.00030
F1 -0.00007 -0.00011 -0.00094
F2 0.00136 -0.00171 0.00104
F3 0.00771 -0.00156 -0.00532
F4 -0.00030 0.00051 -0.00060
F5 0.00015 0.00091 0.00036
F6 0.00125 -0.00251 0.00021
F7 -0.00109 -0.00015 -0.00013
F8 0.00043 0.00075 0.00123
F9 -0.00058 -0.00077 -0.00125
Tl1 -0.00086 -0.00092 -0.00323
Tl2 -0.00155 0.01083 -0.00416
Tl3 0.00057 -0.00170 0.00042
Tl4 0.00096 0.00059 -0.00095
Tl5 0.00205 0.00230 0.00246
K1 0.00703 -0.00039 -0.00074
K2 0.00091 0.00017 0.00002
K3 -0.00031 -0.00131 -0.00039
K4 0.00102 0.00066 -0.00047
K5 -0.00118 0.00134 0.00247

Rb6 moved by -0.01500 0.00003 0.00001
Rb1 -0.00111 -0.00042 0.00050
Rb2 0.00077 0.00016 -0.00005
Rb3 -0.00072 -0.00041 -0.00089
Rb4 -0.00066 0.00041 -0.00061
Rb5 0.00042 0.00138 -0.00041
Rb6 0.02626 0.00503 -0.00838
Cs1 0.00142 0.00062 -0.00053
Cs2 0.00103 -0.00103 0.00077
Cs3 0.00073 0.00045 0.00025
Cs4 0.00048 0.00005 -0.00068
Cs5 -0.00016 0.00001 0.00024
Cl1 -0.00171 0.00089 0.00346
Cl2 -0.00058 -0.00138 -0.00001
Cl3 -0.00035 -0.00084 0.00004
Cl4 0.00023 0.00006 0.00152
Cl5 0.00134 -0.00049 0.00191
Cl6 0.00042 0.00098 -0.00027
Cl7 -0.00209 0.00006 -0.00443
Cl8 0.00024 -0.00041 -0.00028
Cl9 -0.00115 -0.00089 -0.00058
Cl10 0.00142 -0.00043 0.00047
Cl11 -0.00337 0.00153 0.00022
Cl12 0.00123 -0.00095 0.00018
Cl13 0.00139 0.00140 0.00022
Cl14 -0.00158 0.00122 0.00014
Cl15 -0.00093 -0.00040 -0.00199
Cl16 -0.00145 0.00307 0.00273
Cl17 -0.00005 -0.00022 -0.00077
Cl18 -0.00115 0.00059 -0.00043
Au1 -0.00109 -0.00025 0.00130
Au2 0.00065 0.00001 0.00003
Au3 0.00070 0.00088 0.00043
Au4 -0.00204 -0.00096 -0.00013
Au5 0.00030 0.00101 -0.00020
Au6 -0.00071 -0.00018 0.00057
F1 -0.00049 0.00135 0.00071
F2 0.00003 -0.00155 0.00104
F3 -0.00835 -0.00090 0.00660
F4 0.00008 0.00065 0.00036
F5 -0.00024 -0.00002 -0.00133
F6 -0.00173 0.00372 -0.00092
F7 -0.00060 -0.00008 0.00015
F8 0.00028 0.00057 0.00128
F9 0.00009 -0.00135 0.00198
Tl1 0.00100 -0.00092 -0.00374
Tl2 -0.00076 -0.00928 0.00183
Tl3 0.00009 -0.00215 -0.00056
Tl4 -0.00034 0.00112 -0.00176
Tl5 -0.00171 -0.00033 -0.00033
K1 -0.00760 -0.00043 0.00134
K2 -0.00029 0.00095 0.00145
K3 0.00019 -0.00161 0.00001
K4 0.00111 0.00059 -0.00066
K5 0.00115 -0.00084 -0.00182

Rb6 moved by -0.00007 0.01500 0.00002
Rb1 -0.00084 -0.00044 -0.00033
Rb2 0.00115 -0.00045 0.00002
Rb3 0.00115 0.00006 0.00032
Rb4 -0.00004 0.00070 -0.00051
Rb5 0.00038 0.00066 -0.00265
Rb6 -0.00331 -0.02500 0.00706
Cs1 -0.00116 0.00162 -0.00352
Cs2 0.00000 0.00063 0.00274
Cs3 0.00085 0.00052 0.00064
Cs4 0.00067 0.00066 -0.00036
Cs5 -0.00057 -0.00020 0.00023
Cl1 -0.00021 0.00192 0.00189
Cl2 0.00101 0.00398 0.00035
Cl3 -0.00016 -0.00107 0.00025
Cl4 0.00004 -0.00070 0.00089
Cl5 0.00025 -0.00073 0.00184
Cl6 0.00095 0.00058 0.00015
Cl7 -0.00063 0.00050 -0.00208
Cl8 -0.00005 -0.00050 -0.00065
Cl9 -0.00101 -0.00148 0.00009
Cl10 0.00036 -0.00007 0.00043
Cl11 -0.00202 0.00354 0.00001
Cl12 0.00066 -0.00123 0.00118
Cl13 0.00036 -0.00005 -0.00006
Cl14 -0.00126 0.00269 -0.00012
Cl15 -0.00091 -0.00059 -0.00081
Cl16 -0.00112 0.00250 0.00285
Cl17 -0.00167 0.00057 -0.00096
Cl18 -0.00152 0.00021 -0.00055
Au1 0.00056 0.00004 -0.00103
Au2 0.00071 0.00008 -0.00018
Au3 0.00027 0.00047 -0.00020
Au4 -0.00124 -0.00165 0.00012
Au5 0.00005 0.00127 -0.00040
Au6 -0.00060 0.00026 0.00045
F1 -0.00085 0.00054 -0.00064
F2 0.00096 -0.00305 0.00080
F3 0.00348 0.00170 -0.00312
F4 -0.00030 0.00042 -0.00067
F5 0.00029 0.00060 -0.00150
F6 -0.00050 0.00155 0.00036
F7 -0.00104 -0.00026 0.00036
F8 0.00046 0.00047 0.00066
F9 0.00010 -0.00013 0.00060
Tl1 -0.00029 0.00056 -0.00352
Tl2 0.00305 0.01037 -0.00528
Tl3 0.00055 -0.00174 0.00049
Tl4 0.00001 0.00081 -0.00179
Tl5 0.00136 0.00041 0.00181
K1 0.00000 -0.00267 0.00018
K2 -0.00015 0.00089 0.00146
K3 0.00000 -0.00148 -0.00029
K4 0.00105 0.00096 -0.00029
K5 0.00075 0.00078 0.00327

Rb6 moved by 0.00007 -0.01500 -0.00002
Rb1 -0.00093 -0.00028 0.00016
Rb2 0.00159 0.00021 0.00092
Rb3 0.00013 -0.00031 -0.00082
Rb4 0.00063 -0.00033 0.00007
Rb5 0.00024 0.00213 -0.00188
Rb6 0.00506 0.02602 -0.00818
Cs1 0.00053 -0.00181 0.00483
Cs2 -0.00035 -0.00285 -0.00144
Cs3 0.00066 0.00063 0.00033
Cs4 0.00084 -0.00077 -0.00041
Cs5 0.00021 -0.00086 -0.00131
Cl1 0.00092 -0.00055 -0.00061
Cl2 -0.00024 -0.00336 -0.00053
Cl3 -0.00090 -0.00049 -0.00075
Cl4 0.00042 0.00049 0.00159
Cl5 0.00087 -0.00064 0.00166
Cl6 0.00047 0.00160 -0.00033
Cl7 0.00066 -0.00108 0.00132
Cl8 0.00008 -0.00018 0.00033
Cl9 -0.00120 -0.00049 -0.00029
Cl10 -0.00016 -0.00162 0.00064
Cl11 0.00128 -0.00292 -0.00034
Cl12 0.00131 -0.00101 -0.00024
Cl13 0.00025 0.00077 0.00054
Cl14 0.00095 -0.00266 -0.00002
Cl15 -0.00075 -0.00058 -0.00230
Cl16 -0.00115 0.00352 0.00296
Cl17 -0.00121 -0.00038 -0.00046
Cl18 -0.00123 0.00098 -0.00027
Au1 -0.00147 -0.00017 0.00211
Au2 0.00075 -0.00003 -0.00008
Au3 0.00048 -0.00034 0.00122
Au4 0.00079 0.00073 -0.00114
Au5 0.00069 0.00111 -0.00021
Au6 -0.00098 -0.00031 0.00042
F1 0.00027 0.00071 0.00042
F2 0.00043 -0.00019 0.00129
F3 -0.00387 -0.00395 0.00404
F4 0.00008 0.00075 0.00043
F5 -0.00037 0.00031 0.00054
F6 0.00012 -0.00030 -0.00105
F7 -0.00065 0.00004 -0.00034
F8 0.00026 0.00084 0.00186
F9 -0.00058 -0.00198 0.00012
Tl1 0.00044 -0.00241 -0.00345
Tl2 -0.00553 -0.00890 0.00301
Tl3 0.00011 -0.00211 -0.00063
Tl4 0.00061 0.00089 -0.00091
Tl5 -0.00101 0.00152 0.00031
K1 -0.00042 0.00184 0.00040
K2 0.00075 0.00022 0.00001
K3 -0.00012 -0.00144 -0.00009
K4 0.00108 0.00029 -0.00085
K5 -0.00081 -0.00027 -0.00264

Rb6 moved by -0.00527 -0.00655 0.01242
Rb1 -0.00169 -0.00059 0.00097
Rb2 0.00178 -0.00019 0.00058
Rb3 0.00024 0.00000 -0.00073
Rb4 0.00008 -0.00009 -0.00040
Rb5 -0.00071 0.00154 0.00071
Rb6 0.01809 0.01991 -0.03681
Cs1 0.00185 -0.00434 0.00447
Cs2 0.00034 -0.00053 0.00016
Cs3 0.00094 0.00097 0.00112
Cs4 0.00080 -0.00038 -0.00062
Cs5 -0.00063 0.00041 0.00020
Cl1 -0.00234 0.00068 0.00858
Cl2 -0.00008 -0.00173 0.00049
Cl3 -0.00120 -0.00019 -0.00088
Cl4 0.00038 0.00034 0.00184
Cl5 0.00115 -0.00060 0.00200
Cl6 0.00049 0.00192 -0.00028
Cl7 0.00263 -0.00108 0.00719
Cl8 0.00019 -0.00048 -0.00037
Cl9 -0.00101 -0.00072 -0.00070
Cl10 0.00066 -0.00094 0.00075
Cl11 -0.00085 -0.00069 0.00161
Cl12 0.00137 -0.00077 -0.00032
Cl13 0.00062 0.00049 0.00038
Cl14 -0.00024 -0.00105 0.00094
Cl15 -0.00067 -0.00020 -0.00271
Cl16 -0.00102 0.00345 0.00278
Cl17 -0.00058 -0.00032 -0.00081
Cl18 -0.00109 0.00077 -0.00037
Au1 -0.00138 -0.00043 0.00175
Au2 0.00072 0.00001 -0.00012
Au3 0.00032 -0.00184 0.00071
Au4 -0.00104 0.00022 -0.00097
Au5 0.00049 0.00097 -0.00012
Au6 -0.00096 -0.00028 0.00046
F1 -0.00082 0.00028 0.00016
F2 0.00045 -0.00219 0.00159
F3 -0.00953 -0.00172 0.01159
F4 -0.00041 0.00030 -0.00011
F5 0.00026 -0.00065 -0.00147
F6 -0.00083 0.00033 0.00253
F7 -0.00075 0.00027 -0.00060
F8 0.00017 0.00025 0.00074
F9 -0.00223 -0.00109 -0.00109
Tl1 0.00073 -0.00127 -0.00442
Tl2 -0.00466 -0.01172 -0.00108
Tl3 0.00059 -0.00172 0.00006
Tl4 0.00130 0.00040 -0.00040
Tl5 -0.00044 0.00138 -0.00030
K1 -0.00427 0.00056 -0.00090
K2 -0.00007 0.00092 0.00092
K3 0.00018 -0.00159 0.00107
K4 0.00119 0.00075 -0.00047
K5 0.00150 0.00230 0.00066

Rb6 moved by 0.00527 0.00655 -0.01242
Rb1 -0.00007 -0.00014 -0.00114
Rb2 0.00097 -0.00005 0.00036
Rb3 0.00104 -0.00025 0.00023
Rb4 0.00051 0.00046 -0.00003
Rb5 0.00131 0.00126 -0.00519
Rb6 -0.01607 -0.01819 0.03527
Cs1 -0.00252 0.00422 -0.00315
Cs2 -0.00069 -0.00171 0.00111
Cs3 0.00057 0.00019 -0.00016
Cs4 0.00071 0.00027 -0.00015
Cs5 0.00026 -0.00148 -0.00128
Cl1 0.00330 0.00060 -0.00793
Cl2 0.00079 0.00226 -0.00065
Cl3 0.00014 -0.00138 0.00039
Cl4 0.00008 -0.00055 0.00064
Cl5 -0.00003 -0.00078 0.00150
Cl6 0.00093 0.00027 0.00010
Cl7 -0.00244 0.00043 -0.00762
Cl8 -0.00016 -0.00020 0.00007
Cl9 -0.00120 -0.00125 0.00049
Cl10 -0.00046 -0.00075 0.00032
Cl11 0.00031 0.00109 -0.00196
Cl12 0.00060 -0.00146 0.00125
Cl13 -0.00001 0.00023 0.00011
Cl14 -0.00021 0.00122 -0.00108
Cl15 -0.00099 -0.00097 -0.00040
Cl16 -0.00125 0.00257 0.00302
Cl17 -0.00229 0.00050 -0.00062
Cl18 -0.00166 0.00042 -0.00046
Au1 0.00047 0.00029 -0.00066
Au2 0.00075 0.00004 -0.00014
Au3 0.00043 0.00195 0.00031
Au4 0.00059 -0.00115 -0.00004
Au5 0.00025 0.00141 -0.00049
Au6 -0.00061 0.00024 0.00041
F1 0.00025 0.00097 -0.00038
F2 0.00093 -0.00107 0.00049
F3 0.00838 -0.00088 -0.00992
F4 0.00018 0.00087 -0.00013
F5 -0.00035 0.00154 0.00051
F6 0.00054 0.00097 -0.00316
F7 -0.00093 -0.00050 0.00061
F8 0.00055 0.00107 0.00178
F9 0.00176 -0.00102 0.00182
Tl1 -0.00059 -0.00057 -0.00255
Tl2 0.00223 0.01314 -0.00131
Tl3 0.00007 -0.00213 -0.00020
Tl4 -0.00068 0.00131 -0.00230
Tl5 0.00077 0.00056 0.00241
K1 0.00380 -0.00137 0.00145
K2 0.00068 0.00020 0.00054
K3 -0.00031 -0.00134 -0.00146
K4 0.00094 0.00050 -0.00067
K5 -0.00156 -0.00181 0.00002

Cs1 moved by 0.01500 -0.00003 -0.00001
Rb1 0.00074 -0.00091 -0.00071
Rb2 0.00115 -0.00036 0.00181
Rb3 0.00101 0.00017 -0.00051
Rb4 0.00372 -0.00100 -0.00157
Rb5 0.00063 0.00190 -0.00296
Rb6 -0.00099 -0.00026 0.00093
Cs1 -0.03325 0.00252 -0.00296
Cs2 -0.00055 -0.00112 0.00088
Cs3 0.00145 0.00023 0.00051
Cs4 0.00078 0.00013 0.00031
Cs5 0.00003 -0.00077 -0.00092
Cl1 0.00540 -0.00543 0.00038
Cl2 0.00307 0.00068 0.00297
Cl3 0.00665 -0.00636 0.00403
Cl4 0.00042 0.00037 0.00177
Cl5 0.00083 -0.00076 0.00215
Cl6 0.00031 0.00097 -0.00066
Cl7 -0.00017 -0.00017 -0.00056
Cl8 -0.00058 -0.00059 -0.00010
Cl9 -0.00110 -0.00083 0.00031
Cl10 -0.00087 -0.00107 0.00073
Cl11 0.00246 0.00027 -0.00306
Cl12 -0.00026 -0.00127 0.00101
Cl13 -0.00024 0.00021 0.00019
Cl14 -0.00034 0.00017 -0.00031
Cl15 0.00208 -0.00079 -0.00355
Cl16 0.00169 0.00878 0.00143
Cl17 -0.00133 0.00011 -0.00082
Cl18 -0.00208 0.00038 -0.00054
Au1 0.00194 0.00023 -0.00002
Au2 0.00072 0.00008 -0.00056
Au3 0.00034 0.00001 0.00050
Au4 0.00020 -0.00036 -0.00046
Au5 -0.00049 0.00119 -0.00141
Au6 0.00016 0.00058 0.00059
F1 -0.00041 0.00020 -0.00071
F2 0.00121 -0.00191 0.00115
F3 -0.00002 -0.00134 0.00071
F4 -0.00010 0.00064 -0.00005
F5 -0.00017 0.00030 -0.00006
F6 0.00027 -0.00008 0.00024
F7 -0.00001 -0.00051 -0.00181
F8 0.00085 0.00076 0.00145
F9 0.00272 0.00260 0.00064
Tl1 -0.00069 -0.00047 -0.00294
Tl2 -0.00115 0.00088 -0.00160
Tl3 0.00042 -0.00141 0.00023
Tl4 0.00531 0.00221 0.00291
Tl5 0.00083 0.00083 0.00202
K1 0.00022 0.00036 -0.00048
K2 0.00041 0.00048 0.00024
K3 -0.00213 -0.00156 -0.00030
K4 0.00014 0.00009 -0.00063
K5 -0.00118 0.00100 0.00016

Cs1 moved by -0.01500 0.00003 0.00001
Rb1 -0.00250 0.00018 0.00053
Rb2 0.00160 0.00012 -0.00086
Rb3 0.00027 -0.00042 0.00001
Rb4 -0.00314 0.00139 0.00115
Rb5 -0.00002 0.00089 -0.00156
Rb6 0.00244 0.00146 -0.00199
Cs1 0.03265 -0.00277 0.00455
Cs2 0.00019 -0.00112 0.00039
Cs3 0.00006 0.00093 0.00045
Cs4 0.00072 -0.00024 -0.00107
Cs5 -0.00040 -0.00030 -0.00016
Cl1 -0.00454 0.00653 0.00084
Cl2 -0.00231 -0.00026 -0.00295
Cl3 -0.00799 0.00510 -0.00476
Cl4 0.00003 -0.00058 0.00071
Cl5 0.00028 -0.00062 0.00135
Cl6 0.00112 0.00122 0.00048
Cl7 0.00021 -0.00042 -0.00019
Cl8 0.00061 -0.00009 -0.00021
Cl9 -0.00111 -0.00114 -0.00051
Cl10 0.00108 -0.00062 0.00033
Cl11 -0.00302 0.00013 0.00283
Cl12 0.00224 -0.00097 -0.00007
Cl13 0.00085 0.00051 0.00029
Cl14 -0.00011 0.00000 0.00018
Cl15 -0.00368 -0.00039 0.00032
Cl16 -0.00391 -0.00261 0.00435
Cl17 -0.00154 0.00007 -0.00060
Cl18 -0.00066 0.00081 -0.00029
Au1 -0.00277 -0.00036 0.00113
Au2 0.00074 -0.00003 0.00030
Au3 0.00041 0.00012 0.00051
Au4 -0.00066 -0.00057 -0.00056
Au5 0.00123 0.00119 0.00079
Au6 -0.00175 -0.00062 0.00027
F1 -0.00016 0.00104 0.00048
F2 0.00017 -0.00134 0.00093
F3 -0.00028 -0.00091 0.00014
F4 -0.00012 0.00053 -0.00019
F5 0.00009 0.00060 -0.00090
F6 -0.00052 0.00143 -0.00089
F7 -0.00170 0.00028 0.00183
F8 -0.00013 0.00056 0.00107
F9 -0.00328 -0.00492 0.00000
Tl1 0.00084 -0.00138 -0.00403
Tl2 -0.00120 0.00075 -0.00076
Tl3 0.00025 -0.00244 -0.00036
Tl4 -0.00472 -0.00053 -0.00567
Tl5 -0.00049 0.00112 0.00010
K1 -0.00067 -0.00119 0.00107
K2 0.00021 0.00063 0.00123
K3 0.00200 -0.00134 -0.00006
K4 0.00199 0.00115 -0.00051
K5 0.00112 -0.00050 0.00049

Cs1 moved by -0.00007 0.01500 0.00002
Rb1 -0.00150 -0.00066 0.00033
Rb2 0.00115 -0.00075 -0.00039
Rb3 0.00105 0.00070 -0.00038
Rb4 -0.00104 -0.00033 0.00067
Rb5 0.00074 0.00130 -0.00312
Rb6 0.00003 0.00230 -0.00507
Cs1 0.00233 -0.03967 0.00241
Cs2 -0.00010 -0.00110 0.00100
Cs3 0.00059 0.00128 0.00011
Cs4 0.00081 0.00014 0.00030
Cs5 -0.00047 0.00089 -0.00027
Cl1 -0.00467 0.00956 0.00113
Cl2 0.00076 0.00114 0.00031
Cl3 -0.00574 0.00520 -0.00336
Cl4 0.00048 -0.00083 0.00032
Cl5 0.00052 -0.00082 0.00178
Cl6 0.00060 0.00089 -0.00063
Cl7 0.00016 -0.00026 0.00006
Cl8 -0.00007 -0.00072 -0.00027
Cl9 -0.00098 -0.00098 -0.00077
Cl10 -0.00001 -0.00063 0.00071
Cl11 -0.00031 0.00151 -0.00025
Cl12 0.00080 -0.00056 0.00072
Cl13 0.00048 0.00036 -0.00022
Cl14 -0.00020 -0.00057 0.00028
Cl15 -0.00103 -0.00011 -0.00143
Cl16 0.00340 0.01224 -0.00016
Cl17 -0.00148 -0.00011 0.00008
Cl18 -0.00196 0.00027 -0.00074
Au1 0.00001 -0.00042 0.00065
Au2 0.00093 -0.00021 0.00063
Au3 0.00037 0.00005 0.00047
Au4 -0.00058 -0.00021 -0.00090
Au5 0.00044 0.00129 -0.00024
Au6 0.00109 0.00032 0.00127
F1 -0.00059 -0.00009 -0.00029
F2 0.00099 -0.00343 0.00147
F3 -0.00041 -0.00158 0.00108
F4 -0.00018 -0.00050 -0.00011
F5 -0.00004 0.00007 -0.00049
F6 -0.00061 -0.00098 0.00115
F7 -0.00130 0.00060 -0.00139
F8 0.00038 -0.00069 0.00082
F9 -0.00015 0.00742 0.00029
Tl1 -0.00002 0.00094 -0.00239
Tl2 -0.00133 0.00192 -0.00176
Tl3 0.00076 -0.00092 0.00029
Tl4 0.00539 -0.00215 0.00176
Tl5 0.00009 0.00088 0.00108
K1 0.00028 -0.00052 -0.00062
K2 0.00025 0.00088 0.00087
K3 -0.00088 0.00063 0.00403
K4 0.00069 0.00301 -0.00122
K5 0.00010 0.00403 0.00037

Cs1 moved by 0.00007 -0.01500 -0.00002
Rb1 -0.00026 -0.00005 -0.00050
Rb2 0.00160 0.00051 0.00134
Rb3 0.00022 -0.00096 -0.00012
Rb4 0.00164 0.00069 -0.00111
Rb5 -0.00013 0.00149 -0.00140
Rb6 0.00146 -0.00113 0.00408
Cs1 -0.00313 0.03990 -0.00053
Cs2 -0.00025 -0.00114 0.00027
Cs3 0.00092 -0.00013 0.00085
Cs4 0.00069 -0.00026 -0.00107
Cs5 0.00012 -0.00196 -0.00082
Cl1 0.00576 -0.00867 0.00007
Cl2 -0.00012 -0.00076 -0.00046
Cl3 0.00446 -0.00665 0.00271
Cl4 -0.00002 0.00061 0.00215
Cl5 0.00059 -0.00055 0.00171
Cl6 0.00082 0.00130 0.00045
Cl7 -0.00012 -0.00033 -0.00081
Cl8 0.00010 0.00004 -0.00004
Cl9 -0.00123 -0.00099 0.00057
Cl10 0.00021 -0.00107 0.00036
Cl11 -0.00022 -0.00111 -0.00011
Cl12 0.00117 -0.00167 0.00021
Cl13 0.00013 0.00036 0.00071
Cl14 -0.00025 0.00073 -0.00042
Cl15 -0.00065 -0.00106 -0.00166
Cl16 -0.00534 -0.00579 0.00587
Cl17 -0.00139 0.00030 -0.00150
Cl18 -0.00079 0.00093 -0.00009
Au1 -0.00094 0.00028 0.00045
Au2 0.00053 0.00026 -0.00088
Au3 0.00037 0.00008 0.00054
Au4 0.00013 -0.00071 -0.00012
Au5 0.00030 0.00109 -0.00036
Au6 -0.00266 -0.00035 -0.00041
F1 0.00002 0.00133 0.00008
F2 0.00039 0.00018 0.00061
F3 0.00011 -0.00068 -0.00024
F4 -0.00003 0.00167 -0.00012
F5 -0.00004 0.00083 -0.00046
F6 0.00037 0.00234 -0.00183
F7 -0.00039 -0.00083 0.00141
F8 0.00034 0.00202 0.00171
F9 -0.00063 -0.01005 0.00023
Tl1 0.00017 -0.00278 -0.00457
Tl2 -0.00102 -0.00031 -0.00059
Tl3 -0.00011 -0.00293 -0.00044
Tl4 -0.00480 0.00390 -0.00448
Tl5 0.00024 0.00107 0.00103
K1 -0.00074 -0.00030 0.00120
K2 0.00036 0.00023 0.00059
K3 0.00077 -0.00356 -0.00447
K4 0.00144 -0.00175 0.00007
K5 -0.00016 -0.00359 0.00028

Cs1 moved by -0.00527 -0.00655 0.01242
Rb1 -0.00140 0.00023 -0.00033
Rb2 0.00218 -0.00039 0.00162
Rb3 0.00032 -0.00059 -0.00025
Rb4 -0.00139 0.00150 -0.00096
Rb5 -0.00040 0.00056 -0.00127
Rb6 0.00270 -0.00335 0.00341
Cs1 0.00697 0.01745 -0.02167
Cs2 0.00026 -0.00076 0.00160
Cs3 0.00085 0.00018 0.00073
Cs4 0.00088 0.00018 -0.00036
Cs5 -0.00020 -0.00097 -0.00053
Cl1 0.00048 -0.00044 0.00149
Cl2 0.00075 -0.00008 0.00205
Cl3 0.00301 -0.00449 0.00264
Cl4 0.00016 -0.00037 0.00145
Cl5 0.00037 -0.00052 0.00101
Cl6 0.00076 0.00112 0.00003
Cl7 -0.00012 -0.00007 -0.00081
Cl8 0.00005 -0.00038 -0.00026
Cl9 -0.00094 -0.00143 -0.00041
Cl10 0.00057 -0.00069 0.00055
Cl11 -0.00379 -0.00054 0.00746
Cl12 0.00130 -0.00130 0.00085
Cl13 0.00064 0.00019 0.00010
Cl14 -0.00035 0.00045 -0.00020
Cl15 -0.00419 -0.00048 0.00142
Cl16 -0.00469 -0.00471 0.00510
Cl17 -0.00144 0.00085 -0.00179
Cl18 -0.00083 0.00070 -0.00023
Au1 -0.00061 0.00021 -0.00054
Au2 0.00068 0.00024 -0.00006
Au3 0.00034 -0.00005 0.00053
Au4 -0.00026 -0.00064 -0.00030
Au5 0.00124 0.00107 0.00118
Au6 -0.00224 -0.00028 -0.00005
F1 -0.00040 0.00078 -0.00037
F2 0.00053 -0.00092 0.00134
F3 0.00029 0.00004 -0.00069
F4 -0.00016 0.00105 0.00000
F5 0.00007 0.00091 -0.00112
F6 0.00010 0.00264 -0.00124
F7 -0.00226 -0.00103 -0.00023
F8 0.00035 0.00077 0.00129
F9 -0.00056 -0.00362 0.00231
Tl1 0.00038 -0.00124 -0.00451
Tl2 -0.00129 -0.00030 -0.00017
Tl3 0.00036 -0.00209 -0.00004
Tl4 -0.00001 0.00251 -0.00354
Tl5 0.00041 0.00074 0.00141
K1 -0.00133 -0.00168 0.00147
K2 -0.00014 0.00062 0.00165
K3 0.00038 0.00069 -0.00016
K4 0.00145 -0.00081 -0.00040
K5 0.00020 -0.00142 -0.00026

Cs1 moved by 0.00527 0.00655 -0.01242
Rb1 -0.00036 -0.00095 0.00016
Rb2 0.00056 0.00015 -0.00068
Rb3 0.00096 0.00033 -0.00026
Rb4 0.00198 -0.00112 0.00051
Rb5 0.00102 0.00223 -0.00325
Rb6 -0.00117 0.00445 -0.00439
Cs1 -0.00768 -0.01795 0.02270
Cs2 -0.00060 -0.00147 -0.00032
Cs3 0.00066 0.00097 0.00023
Cs4 0.00063 -0.00029 -0.00041
Cs5 -0.00017 -0.00009 -0.00055
Cl1 0.00023 0.00182 -0.00026
Cl2 -0.00011 0.00048 -0.00219
Cl3 -0.00415 0.00296 -0.00313
Cl4 0.00029 0.00015 0.00103
Cl5 0.00074 -0.00085 0.00249
Cl6 0.00066 0.00107 -0.00021
Cl7 0.00016 -0.00051 0.00006
Cl8 -0.00002 -0.00031 -0.00005
Cl9 -0.00127 -0.00054 0.00020
Cl10 -0.00036 -0.00100 0.00052
Cl11 0.00301 0.00096 -0.00731
Cl12 0.00068 -0.00092 0.00009
Cl13 -0.00002 0.00053 0.00039
Cl14 -0.00010 -0.00029 0.00007
Cl15 0.00272 -0.00072 -0.00478
Cl16 0.00260 0.01100 0.00072
Cl17 -0.00143 -0.00067 0.00037
Cl18 -0.00192 0.00049 -0.00060
Au1 -0.00031 -0.00035 0.00163
Au2 0.00078 -0.00019 -0.00020
Au3 0.00041 0.00017 0.00048
Au4 -0.00019 -0.00028 -0.00072
Au5 -0.00050 0.00131 -0.00179
Au6 0.00066 0.00025 0.00092
F1 -0.00018 0.00046 0.00014
F2 0.00086 -0.00233 0.00075
F3 -0.00060 -0.00228 0.00153
F4 -0.00007 0.00012 -0.00023
F5 -0.00015 -0.00002 0.00016
F6 -0.00034 -0.00127 0.00059
F7 0.00058 0.00082 0.00024
F8 0.00037 0.00054 0.00122
F9 0.00004 0.00148 -0.00162
Tl1 -0.00024 -0.00061 -0.00246
Tl2 -0.00106 0.00191 -0.00218
Tl3 0.00031 -0.00176 -0.00010
Tl4 0.00068 -0.00080 0.00087
Tl5 -0.00008 0.00121 0.00071
K1 0.00086 0.00085 -0.00088
K2 0.00075 0.00049 -0.00018
K3 -0.00051 -0.00361 -0.00019
K4 0.00068 0.00207 -0.00074
K5 -0.00025 0.00192 0.00090

Cs2 moved by 0.01500 -0.00003 -0.00001
Rb1 -0.00151 -0.00068 -0.00060
Rb2 0.00170 -0.00030 0.00051
Rb3 0.00082 -0.00019 0.00042
Rb4 0.00116 0.00013 0.00024
Rb5 0.00038 0.00349 -0.00288
Rb6 -0.00047 0.00075 -0.00032
Cs1 -0.00068 -0.00003 0.00109
Cs2 -0.03702 -0.00090 0.00489
Cs3 -0.00055 -0.00115 0.00285
Cs4 0.00166 0.00102 -0.00084
Cs5 0.00056 -0.00116 -0.00316
Cl1 0.00042 0.00096 0.00092
Cl2 0.00203 -0.00060 -0.00320
Cl3 -0.00081 -0.00076 -0.00057
Cl4 0.00033 0.00025 0.00045
Cl5 0.00019 -0.00065 0.00160
Cl6 0.00104 0.00129 0.00002
Cl7 0.00032 0.00006 -0.00031
Cl8 0.00180 0.00016 0.00143
Cl9 0.00365 -0.00437 -0.00247
Cl10 -0.00021 -0.00083 0.00072
Cl11 0.00328 0.00152 0.00160
Cl12 0.00091 -0.00120 0.00068
Cl13 -0.00175 0.00003 0.00049
Cl14 -0.00006 0.00016 0.00008
Cl15 -0.00090 -0.00052 -0.00138
Cl16 -0.00101 0.00285 0.00321
Cl17 -0.00304 -0.00014 -0.00106
Cl18 -0.00134 0.00055 -0.00042
Au1 0.00014 -0.00002 -0.00007
Au2 0.00144 -0.00067 0.00163
Au3 0.00064 0.00012 0.00038
Au4 -0.00027 -0.00049 -0.00053
Au5 0.00059 0.00108 -0.00023
Au6 -0.00095 0.00011 0.00032
F1 0.00464 -0.00267 0.00215
F2 0.00050 -0.00190 0.00138
F3 -0.00004 -0.00188 0.00026
F4 -0.00031 0.00139 -0.00179
F5 0.00759 0.00492 -0.00534
F6 -0.00028 0.00050 -0.00069
F7 -0.00125 -0.00053 -0.00010
F8 -0.00226 0.00123 0.00161
F9 -0.00067 -0.00146 -0.00011
Tl1 -0.00061 -0.00069 -0.00370
Tl2 -0.00116 0.00067 -0.00121
Tl3 0.00535 0.00021 0.00412
Tl4 0.00043 0.00130 -0.00107
Tl5 0.00426 -0.00149 -0.00155
K1 0.00057 0.00020 0.00057
K2 0.00750 0.00114 0.00003
K3 0.00111 -0.00140 -0.00049
K4 0.00176 0.00038 -0.00035
K5 0.00040 0.00025 0.00078

Cs2 moved by -0.01500 0.00003 0.00001
Rb1 -0.00024 -0.00005 0.00043
Rb2 0.00104 0.00005 0.00043
Rb3 0.00046 -0.00006 -0.00092
Rb4 -0.00057 0.00024 -0.00069
Rb5 0.00023 -0.00071 -0.00163
Rb6 0.00194 0.00043 -0.00071
Cs1 0.00006 -0.00017 0.00029
Cs2 0.03676 -0.00088 -0.00403
Cs3 0.00203 0.00230 -0.00187
Cs4 -0.00015 -0.00112 0.00007
Cs5 -0.00092 0.00010 0.00209
Cl1 0.00031 0.00039 0.00032
Cl2 -0.00137 0.00097 0.00294
Cl3 -0.00025 -0.00080 0.00007
Cl4 0.00012 -0.00046 0.00203
Cl5 0.00092 -0.00072 0.00190
Cl6 0.00038 0.00091 -0.00020
Cl7 -0.00028 -0.00064 -0.00043
Cl8 -0.00177 -0.00085 -0.00173
Cl9 -0.00609 0.00263 0.00235
Cl10 0.00041 -0.00086 0.00036
Cl11 -0.00397 -0.00122 -0.00213
Cl12 0.00107 -0.00102 0.00026
Cl13 0.00235 0.00069 0.00001
Cl14 -0.00038 0.00000 -0.00022
Cl15 -0.00076 -0.00065 -0.00173
Cl16 -0.00126 0.00317 0.00259
Cl17 0.00016 0.00033 -0.00037
Cl18 -0.00141 0.00065 -0.00041
Au1 -0.00106 -0.00014 0.00116
Au2 0.00000 0.00074 -0.00189
Au3 0.00011 -0.00001 0.00063
Au4 -0.00018 -0.00043 -0.00049
Au5 0.00015 0.00129 -0.00038
Au6 -0.00063 -0.00016 0.00055
F1 -0.00470 0.00362 -0.00219
F2 0.00088 -0.00134 0.00069
F3 -0.00026 -0.00036 0.00060
F4 0.00009 -0.00022 0.00154
F5 -0.00790 -0.00432 0.00473
F6 0.00003 0.00085 0.00004
F7 -0.00044 0.00030 0.00011
F8 0.00297 0.00009 0.00089
F9 0.00019 -0.00066 0.00084
Tl1 0.00076 -0.00116 -0.00325
Tl2 -0.00119 0.00095 -0.00115
Tl3 -0.00461 -0.00401 -0.00417
Tl4 0.00018 0.00041 -0.00162
Tl5 -0.00388 0.00339 0.00362
K1 -0.00102 -0.00102 0.00001
K2 -0.00699 -0.00004 0.00145
K3 -0.00123 -0.00151 0.00011
K4 0.00038 0.00086 -0.00078
K5 -0.00046 0.00024 -0.00012

Cs2 moved by -0.00007 0.01500 0.00002
Rb1 -0.00118 0.00047 0.00109
Rb2 0.00133 0.00045 0.00052
Rb3 0.00062 -0.00013 -0.00019
Rb4 0.00031 -0.00012 -0.00022
Rb5 0.00133 0.00392 -0.00310
Rb6 0.00066 0.00233 0.00106
Cs1 -0.00030 -0.00008 0.00113
Cs2 0.00010 -0.02339 0.00097
Cs3 -0.00081 0.00158 -0.00279
Cs4 0.00157 0.00022 -0.00080
Cs5 0.00021 -0.00156 -0.00147
Cl1 0.00055 0.00065 0.00016
Cl2 -0.00064 0.00067 0.00161
Cl3 -0.00039 -0.00122 -0.00014
Cl4 0.00040 -0.00020 0.00176
Cl5 0.00063 -0.00099 0.00179
Cl6 0.00118 0.00273 0.00008
Cl7 0.00015 -0.00304 -0.00036
Cl8 0.00037 0.00137 0.00264
Cl9 -0.00531 0.00258 0.00191
Cl10 0.00011 -0.00100 0.00025
Cl11 0.00117 0.00207 0.00101
Cl12 0.00099 -0.00138 0.00044
Cl13 0.00038 0.00135 0.00033
Cl14 -0.00032 -0.00034 0.00002
Cl15 -0.00082 -0.00098 -0.00173
Cl16 -0.00129 0.00320 0.00341
Cl17 -0.00164 -0.00023 -0.00057
Cl18 -0.00145 0.00069 -0.00001
Au1 -0.00055 0.00013 0.00082
Au2 0.00014 0.00057 -0.00150
Au3 0.00062 0.00282 0.00063
Au4 -0.00016 -0.00040 -0.00057
Au5 0.00037 0.00138 -0.00028
Au6 -0.00091 -0.00010 0.00049
F1 -0.00243 0.00391 -0.00105
F2 0.00079 -0.00251 0.00231
F3 -0.00046 -0.00336 -0.00023
F4 0.00015 0.00137 -0.00017
F5 0.00480 0.00754 -0.00532
F6 -0.00013 -0.00004 -0.00017
F7 -0.00094 -0.00034 -0.00018
F8 -0.00009 0.00116 0.00128
F9 -0.00053 -0.00100 0.00009
Tl1 0.00010 0.00007 -0.00557
Tl2 -0.00138 0.00264 -0.00113
Tl3 0.00069 -0.00402 -0.00038
Tl4 0.00079 0.00103 -0.00094
Tl5 -0.00167 0.00127 0.00219
K1 0.00011 0.00017 0.00061
K2 0.00208 -0.00132 0.00074
K3 -0.00034 -0.00137 0.00016
K4 0.00106 0.00044 -0.00102
K5 0.00004 0.00039 0.00037

Cs2 moved by 0.00007 -0.01500 -0.00002
Rb1 -0.00058 -0.00118 -0.00124
Rb2 0.00142 -0.00069 0.00042
Rb3 0.00066 -0.00012 -0.00031
Rb4 0.00028 0.00049 -0.00022
Rb5 -0.00073 -0.00115 -0.00141
Rb6 0.00082 -0.00115 -0.00212
Cs1 -0.00031 -0.00012 0.00025
Cs2 -0.00017 0.02088 -0.00004
Cs3 0.00233 -0.00042 0.00378
Cs4 -0.00005 -0.00034 0.00003
Cs5 -0.00057 0.00050 0.00038
Cl1 0.00018 0.00070 0.00107
Cl2 0.00128 -0.00026 -0.00178
Cl3 -0.00067 -0.00035 -0.00036
Cl4 0.00006 -0.00001 0.00073
Cl5 0.00048 -0.00039 0.00171
Cl6 0.00028 -0.00029 -0.00023
Cl7 -0.00011 0.00246 -0.00039
Cl8 -0.00033 -0.00206 -0.00294
Cl9 0.00294 -0.00445 -0.00206
Cl10 0.00009 -0.00069 0.00082
Cl11 -0.00175 -0.00167 -0.00140
Cl12 0.00098 -0.00085 0.00049
Cl13 0.00023 -0.00063 0.00016
Cl14 -0.00013 0.00050 -0.00015
Cl15 -0.00084 -0.00019 -0.00138
Cl16 -0.00097 0.00283 0.00239
Cl17 -0.00124 0.00041 -0.00085
Cl18 -0.00130 0.00051 -0.00081
Au1 -0.00038 -0.00028 0.00028
Au2 0.00130 -0.00050 0.00122
Au3 0.00012 -0.00269 0.00038
Au4 -0.00029 -0.00052 -0.00045
Au5 0.00037 0.00100 -0.00033
Au6 -0.00067 0.00006 0.00038
F1 0.00201 -0.00268 0.00087
F2 0.00059 -0.00074 -0.00022
F3 0.00017 0.00112 0.00109
F4 -0.00037 -0.00021 -0.00006
F5 -0.00514 -0.00676 0.00463
F6 -0.00011 0.00139 -0.00048
F7 -0.00075 0.00011 0.00019
F8 0.00081 0.00016 0.00125
F9 0.00004 -0.00111 0.00064
Tl1 0.00005 -0.00190 -0.00143
Tl2 -0.00098 -0.00101 -0.00123
Tl3 -0.00005 0.00015 0.00022
Tl4 -0.00016 0.00067 -0.00176
Tl5 0.00200 0.00070 -0.00007
K1 -0.00057 -0.00099 -0.00003
K2 -0.00144 0.00244 0.00073
K3 0.00021 -0.00155 -0.00054
K4 0.00107 0.00081 -0.00012
K5 -0.00010 0.00010 0.00027

Cs2 moved by -0.00527 -0.00655 0.01242
Rb1 -0.00105 0.00074 0.00011
Rb2 0.00138 -0.00029 0.00031
Rb3 0.00101 -0.00010 0.00062
Rb4 0.00034 0.00003 0.00009
Rb5 -0.00070 -0.00213 -0.00182
Rb6 0.00109 0.00151 -0.00089
Cs1 0.00002 0.00017 0.00156
Cs2 0.01681 0.00940 -0.03234
Cs3 0.00370 -0.00225 0.00340
Cs4 -0.00025 -0.00092 -0.00041
Cs5 -0.00270 0.00050 0.00351
Cl1 0.00057 -0.00009 0.00009
Cl2 -0.00165 0.00133 0.00440
Cl3 -0.00091 -0.00028 -0.00055
Cl4 -0.00015 0.00008 0.00124
Cl5 0.00058 -0.00052 0.00171
Cl6 0.00046 0.00080 -0.00003
Cl7 -0.00016 0.00096 -0.00009
Cl8 -0.00006 0.00048 0.00612
Cl9 -0.00244 -0.00025 0.00137
Cl10 0.00019 -0.00111 0.00032
Cl11 -0.00088 -0.00022 0.00098
Cl12 0.00136 -0.00083 -0.00034
Cl13 0.00105 0.00017 0.00083
Cl14 -0.00008 0.00028 -0.00025
Cl15 -0.00067 -0.00042 -0.00158
Cl16 -0.00105 0.00325 0.00205
Cl17 -0.00041 0.00040 -0.00015
Cl18 -0.00106 0.00092 -0.00096
Au1 -0.00145 -0.00027 0.00210
Au2 0.00106 -0.00025 -0.00066
Au3 0.00009 -0.00117 0.00088
Au4 -0.00026 -0.00048 -0.00046
Au5 0.00030 0.00112 -0.00038
Au6 -0.00078 -0.00029 0.00035
F1 0.00079 -0.00045 0.00239
F2 0.00072 0.00001 -0.00140
F3 -0.00016 -0.00005 0.00141
F4 -0.00094 0.00003 0.00007
F5 -0.00985 -0.00864 0.01132
F6 -0.00032 0.00068 -0.00056
F7 -0.00082 0.00001 0.00042
F8 0.00128 0.00025 0.00096
F9 -0.00028 -0.00133 0.00026
Tl1 0.00060 -0.00289 -0.00066
Tl2 -0.00109 0.00001 -0.00130
Tl3 0.00131 -0.00147 -0.00168
Tl4 0.00048 0.00110 -0.00157
Tl5 -0.00115 0.00201 -0.00005
K1 -0.00029 -0.00030 -0.00008
K2 -0.00428 0.00122 -0.00098
K3 -0.00025 -0.00114 -0.00020
K4 0.00103 0.00042 -0.00015
K5 -0.00008 0.00032 0.00065

Cs2 moved by 0.00527 0.00655 -0.01242
Rb1 -0.00071 -0.00146 -0.00029
Rb2 0.00137 0.00004 0.00063
Rb3 0.00027 -0.00015 -0.00112
Rb4 0.00025 0.00035 -0.00052
Rb5 0.00130 0.00486 -0.00269
Rb6 0.00039 -0.00032 -0.00014
Cs1 -0.00064 -0.00037 -0.00019
Cs2 -0.01650 -0.01094 0.03280
Cs3 -0.00213 0.00338 -0.00242
Cs4 0.00176 0.00081 -0.00035
Cs5 0.00230 -0.00154 -0.00453
Cl1 0.00016 0.00143 0.00114
Cl2 0.00244 -0.00102 -0.00482
Cl3 -0.00015 -0.00127 0.00006
Cl4 0.00061 -0.00029 0.00123
Cl5 0.00053 -0.00086 0.00179
Cl6 0.00096 0.00143 -0.00014
Cl7 0.00019 -0.00154 -0.00065
Cl8 0.00015 -0.00107 -0.00622
Cl9 0.00024 -0.00172 -0.00159
Cl10 0.00001 -0.00058 0.00075
Cl11 0.00035 0.00062 -0.00133
Cl12 0.00062 -0.00139 0.00127
Cl13 -0.00044 0.00055 -0.00035
Cl14 -0.00037 -0.00012 0.00011
Cl15 -0.00099 -0.00075 -0.00153
Cl16 -0.00121 0.00277 0.00376
Cl17 -0.00245 -0.00021 -0.00127
Cl18 -0.00169 0.00028 0.00013
Au1 0.00053 0.00011 -0.00101
Au2 0.00040 0.00030 0.00041
Au3 0.00065 0.00128 0.00013
Au4 -0.00019 -0.00044 -0.00056
Au5 0.00043 0.00126 -0.00023
Au6 -0.00080 0.00025 0.00052
F1 -0.00134 0.00170 -0.00262
F2 0.00067 -0.00326 0.00349
F3 -0.00014 -0.00219 -0.00055
F4 0.00072 0.00113 -0.00029
F5 0.00891 0.00881 -0.01143
F6 0.00008 0.00067 -0.00009
F7 -0.00087 -0.00023 -0.00041
F8 -0.00055 0.00106 0.00156
F9 -0.00019 -0.00078 0.00048
Tl1 -0.00046 0.00108 -0.00633
Tl2 -0.00126 0.00161 -0.00105
Tl3 -0.00069 -0.00239 0.00150
Tl4 0.00014 0.00061 -0.00114
Tl5 0.00147 -0.00005 0.00220
K1 -0.00017 -0.00052 0.00066
K2 0.00485 -0.00008 0.00241
K3 0.00013 -0.00179 -0.00019
K4 0.00109 0.00083 -0.00099
K5 0.00002 0.00017 -0.00001

Cs3 moved by 0.01500 -0.00003 -0.00001
Rb1 -0.00094 -0.00034 -0.00002
Rb2 0.00166 -0.00110 -0.00057
Rb3 -0.00090 0.00091 0.00129
Rb4 -0.00049 0.00005 0.00021
Rb5 0.00393 0.00433 -0.00022
Rb6 0.00077 0.00068 -0.00024
Cs1 0.00039 -0.00027 0.00101
Cs2 -0.00145 -0.00270 0.00278
Cs3 -0.02420 -0.00755 0.00788
Cs4 0.00068 0.00007 -0.00117
Cs5 0.00239 -0.00233 -0.00185
Cl1 -0.00004 0.00093 0.00070
Cl2 0.00029 -0.00010 0.00034
Cl3 0.00363 -0.00347 0.00029
Cl4 -0.00009 0.00001 0.00006
Cl5 0.00048 -0.00062 0.00171
Cl6 0.00078 0.00107 0.00001
Cl7 -0.00004 0.00024 0.00043
Cl8 0.00205 -0.00122 -0.00031
Cl9 -0.00129 -0.00080 -0.00054
Cl10 0.00023 -0.00091 0.00075
Cl11 -0.00054 0.00027 -0.00060
Cl12 0.00140 -0.00086 0.00062
Cl13 -0.00001 0.00013 0.00068
Cl14 -0.00014 0.00025 0.00004
Cl15 -0.00116 -0.00086 -0.00166
Cl16 -0.00218 0.00282 0.00308
Cl17 -0.00283 0.00029 -0.00021
Cl18 -0.00088 0.00045 -0.00425
Au1 -0.00006 0.00001 0.00013
Au2 0.00068 -0.00007 0.00062
Au3 0.00063 0.00026 0.00054
Au4 -0.00032 -0.00053 -0.00049
Au5 0.00051 0.00119 -0.00011
Au6 0.00092 0.00075 -0.00014
F1 0.00335 0.00307 -0.00422
F2 -0.00045 -0.00153 0.00045
F3 -0.00023 -0.00172 -0.00048
F4 0.00692 0.00309 0.00256
F5 -0.00276 0.00216 -0.00240
F6 -0.00029 0.00061 -0.00085
F7 -0.00090 -0.00019 0.00021
F8 -0.00127 0.00026 0.00139
F9 -0.00035 -0.00152 0.00020
Tl1 0.00100 -0.00135 -0.00347
Tl2 -0.00108 0.00111 -0.00073
Tl3 0.00182 0.00404 -0.00299
Tl4 -0.00029 0.00052 -0.00139
Tl5 0.00101 0.00050 -0.00155
K1 0.00004 -0.00040 0.00040
K2 0.00158 0.00026 0.00106
K3 0.00050 -0.00122 -0.00019
K4 0.00663 0.00047 0.00023
K5 0.00093 0.00088 0.00094

Cs3 moved by -0.01500 0.00003 0.00001
Rb1 -0.00082 -0.00038 -0.00015
Rb2 0.00108 0.00085 0.00151
Rb3 0.00216 -0.00117 -0.00180
Rb4 0.00108 0.00033 -0.00066
Rb5 -0.00338 -0.00160 -0.00434
Rb6 0.00071 0.00050 -0.00080
Cs1 -0.00101 0.00006 0.00036
Cs2 0.00113 0.00047 -0.00150
Cs3 0.02525 0.00844 -0.00699
Cs4 0.00082 -0.00018 0.00040
Cs5 -0.00278 0.00129 0.00078
Cl1 0.00077 0.00041 0.00053
Cl2 0.00034 0.00049 -0.00049
Cl3 -0.00453 0.00169 -0.00074
Cl4 0.00055 -0.00023 0.00242
Cl5 0.00063 -0.00075 0.00180
Cl6 0.00063 0.00111 -0.00019
Cl7 0.00009 -0.00080 -0.00113
Cl8 -0.00201 0.00053 0.00000
Cl9 -0.00092 -0.00118 0.00034
Cl10 -0.00003 -0.00078 0.00032
Cl11 0.00000 0.00013 0.00025
Cl12 0.00057 -0.00138 0.00033
Cl13 0.00062 0.00059 -0.00019
Cl14 -0.00031 -0.00009 -0.00018
Cl15 -0.00050 -0.00031 -0.00145
Cl16 -0.00009 0.00320 0.00272
Cl17 -0.00005 -0.00010 -0.00120
Cl18 -0.00185 0.00075 0.00345
Au1 -0.00085 -0.00015 0.00095
Au2 0.00078 0.00012 -0.00087
Au3 0.00011 -0.00012 0.00046
Au4 -0.00013 -0.00039 -0.00053
Au5 0.00022 0.00119 -0.00050
Au6 -0.00254 -0.00081 0.00105
F1 -0.00389 -0.00173 0.00382
F2 0.00184 -0.00172 0.00162
F3 -0.00008 -0.00052 0.00134
F4 -0.00675 -0.00155 -0.00263
F5 0.00259 -0.00125 0.00142
F6 0.00005 0.00074 0.00019
F7 -0.00078 -0.00004 -0.00019
F8 0.00199 0.00105 0.00113
F9 -0.00013 -0.00060 0.00053
Tl1 -0.00085 -0.00050 -0.00349
Tl2 -0.00127 0.00051 -0.00162
Tl3 -0.00117 -0.00785 0.00281
Tl4 0.00091 0.00119 -0.00131
Tl5 -0.00068 0.00145 0.00366
K1 -0.00050 -0.00043 0.00018
K2 -0.00097 0.00086 0.00040
K3 -0.00062 -0.00170 -0.00019
K4 -0.00443 0.00078 -0.00136
K5 -0.00098 -0.00038 -0.00029

Cs3 moved by -0.00007 0.01500 0.00002
Rb1 -0.00125 0.00121 0.00001
Rb2 0.00029 0.00075 0.00176
Rb3 0.00139 0.00186 0.00424
Rb4 0.00010 0.00098 -0.00239
Rb5 0.00263 0.00099 -0.00126
Rb6 0.00087 0.00053 -0.00002
Cs1 -0.00066 0.00060 0.00043
Cs2 -0.00190 -0.00013 -0.00299
Cs3 -0.00737 -0.03628 -0.00215
Cs4 0.00071 0.00040 -0.00079
Cs5 -0.00199 -0.00049 0.00040
Cl1 0.00045 0.00002 0.00032
Cl2 -0.00013 0.00015 0.00084
Cl3 -0.00291 0.00184 -0.00067
Cl4 0.00022 0.00014 0.00140
Cl5 0.00054 -0.00069 0.00126
Cl6 0.00069 -0.00011 -0.00014
Cl7 0.00080 0.00395 0.00640
Cl8 -0.00127 0.00739 0.00006
Cl9 -0.00096 -0.00134 0.00026
Cl10 0.00016 -0.00141 0.00048
Cl11 -0.00002 0.00028 0.00044
Cl12 0.00070 0.00029 0.00121
Cl13 0.00002 0.00066 0.00129
Cl14 0.00000 0.00016 -0.00047
Cl15 -0.00098 -0.00086 -0.00176
Cl16 -0.00133 0.00331 0.00306
Cl17 -0.00141 0.00068 -0.00098
Cl18 -0.00142 0.00081 0.00032
Au1 0.00053 -0.00004 -0.00085
Au2 0.00073 0.00020 -0.00039
Au3 0.00047 0.00180 0.00088
Au4 -0.00026 -0.00066 -0.00051
Au5 0.00053 0.00121 -0.00005
Au6 -0.00042 -0.00030 0.00001
F1 0.00171 0.00498 -0.00368
F2 0.00060 -0.00098 0.00038
F3 -0.00062 -0.00141 -0.00024
F4 0.00294 0.00472 0.00181
F5 0.00128 0.00271 0.00005
F6 -0.00078 0.00062 -0.00135
F7 -0.00072 -0.00105 -0.00006
F8 -0.00076 0.00080 0.00124
F9 0.00006 -0.00220 0.00037
Tl1 0.00031 -0.00129 -0.00343
Tl2 -0.00081 0.00089 -0.00044
Tl3 0.00553 0.00332 -0.00373
Tl4 0.00001 0.00305 -0.00135
Tl5 0.00087 -0.00044 -0.00058
K1 -0.00006 -0.00033 0.00059
K2 0.00020 0.00029 0.00031
K3 0.00024 -0.00066 -0.00016
K4 0.00174 -0.00173 -0.00049
K5 0.00074 0.00083 0.00105

Cs3 moved by 0.00007 -0.01500 -0.00002
Rb1 -0.00052 -0.00192 -0.00018
Rb2 0.00247 -0.00099 -0.00083
Rb3 -0.00011 -0.00211 -0.00469
Rb4 0.00049 -0.00060 0.00197
Rb5 -0.00202 0.00183 -0.00326
Rb6 0.00061 0.00064 -0.00102
Cs1 0.00005 -0.00081 0.00094
Cs2 0.00153 -0.00212 0.00424
Cs3 0.00849 0.03697 0.00342
Cs4 0.00079 -0.00052 0.00001
Cs5 0.00162 -0.00059 -0.00149
Cl1 0.00028 0.00133 0.00091
Cl2 0.00075 0.00024 -0.00100
Cl3 0.00205 -0.00360 0.00022
Cl4 0.00023 -0.00036 0.00109
Cl5 0.00057 -0.00068 0.00224
Cl6 0.00073 0.00229 -0.00003
Cl7 -0.00079 -0.00466 -0.00740
Cl8 0.00119 -0.00745 -0.00036
Cl9 -0.00125 -0.00063 -0.00046
Cl10 0.00004 -0.00028 0.00059
Cl11 -0.00051 0.00012 -0.00080
Cl12 0.00122 -0.00266 -0.00024
Cl13 0.00059 0.00006 -0.00080
Cl14 -0.00045 0.00000 0.00034
Cl15 -0.00068 -0.00031 -0.00135
Cl16 -0.00094 0.00270 0.00274
Cl17 -0.00147 -0.00050 -0.00044
Cl18 -0.00133 0.00037 -0.00119
Au1 -0.00145 -0.00011 0.00195
Au2 0.00074 -0.00015 0.00013
Au3 0.00027 -0.00167 0.00012
Au4 -0.00019 -0.00027 -0.00050
Au5 0.00021 0.00117 -0.00055
Au6 -0.00115 0.00027 0.00086
F1 -0.00218 -0.00371 0.00329
F2 0.00079 -0.00226 0.00170
F3 0.00032 -0.00084 0.00109
F4 -0.00289 -0.00335 -0.00196
F5 -0.00141 -0.00177 -0.00104
F6 0.00054 0.00073 0.00069
F7 -0.00097 0.00082 0.00008
F8 0.00147 0.00053 0.00127
F9 -0.00054 0.00009 0.00036
Tl1 -0.00016 -0.00056 -0.00355
Tl2 -0.00155 0.00073 -0.00192
Tl3 -0.00479 -0.00714 0.00354
Tl4 0.00062 -0.00134 -0.00135
Tl5 -0.00054 0.00239 0.00271
K1 -0.00040 -0.00049 0.00000
K2 0.00041 0.00082 0.00116
K3 -0.00036 -0.00226 -0.00023
K4 0.00038 0.00297 -0.00065
K5 -0.00079 -0.00034 -0.00040

Cs3 moved by -0.00527 -0.00655 0.01242
Rb1 -0.00063 -0.00116 -0.00037
Rb2 0.00097 0.00074 0.00031
Rb3 0.00160 0.00152 -0.00087
Rb4 0.00107 -0.00160 0.00188
Rb5 -0.00048 0.00151 -0.00416
Rb6 0.00086 0.00070 -0.00005
Cs1 -0.00038 -0.00066 0.00078
Cs2 0.00295 -0.00370 0.00376
Cs3 0.01895 0.01690 -0.03688
Cs4 0.00050 -0.00033 0.00098
Cs5 -0.00071 0.00041 -0.00122
Cl1 0.00051 0.00084 0.00062
Cl2 0.00073 0.00070 -0.00150
Cl3 -0.00033 -0.00133 0.00092
Cl4 -0.00028 -0.00014 0.00018
Cl5 0.00054 -0.00084 0.00158
Cl6 0.00069 0.00107 -0.00028
Cl7 0.00056 0.00288 0.00485
Cl8 -0.00031 -0.00328 0.00105
Cl9 -0.00128 -0.00064 -0.00045
Cl10 0.00023 -0.00062 0.00016
Cl11 -0.00066 0.00032 -0.00087
Cl12 0.00095 -0.00176 0.00057
Cl13 0.00104 0.00125 -0.00088
Cl14 -0.00019 -0.00031 -0.00027
Cl15 -0.00073 -0.00044 -0.00136
Cl16 -0.00013 0.00324 0.00300
Cl17 -0.00057 -0.00042 -0.00059
Cl18 -0.00405 0.00120 0.01120
Au1 -0.00129 -0.00030 0.00185
Au2 0.00066 -0.00018 0.00065
Au3 0.00037 0.00085 0.00064
Au4 -0.00021 -0.00045 -0.00057
Au5 0.00037 0.00120 -0.00036
Au6 -0.00376 -0.00134 0.00064
F1 -0.00449 -0.00426 0.00980
F2 0.00104 -0.00209 0.00147
F3 -0.00037 -0.00152 0.00050
F4 -0.00288 -0.00193 0.00123
F5 -0.00115 -0.00066 0.00129
F6 -0.00025 0.00056 -0.00026
F7 -0.00087 0.00026 0.00000
F8 0.00172 0.00058 0.00169
F9 -0.00023 -0.00032 0.00067
Tl1 -0.00047 -0.00043 -0.00288
Tl2 -0.00107 0.00115 -0.00103
Tl3 -0.00459 -0.00914 -0.00026
Tl4 0.00065 -0.00027 -0.00166
Tl5 -0.00264 0.00206 0.00594
K1 -0.00039 -0.00023 0.00045
K2 0.00014 0.00053 0.00082
K3 -0.00056 -0.00201 -0.00028
K4 -0.00065 0.00178 -0.00207
K5 -0.00046 0.00014 -0.00036

Cs3 moved by 0.00527 0.00655 -0.01242
Rb1 -0.00113 0.00043 0.00020
Rb2 0.00177 -0.00099 0.00064
Rb3 -0.00032 -0.00179 0.00033
Rb4 -0.00046 0.00196 -0.00230
Rb5 0.00112 0.00130 -0.00036
Rb6 0.00062 0.00047 -0.00099
Cs1 -0.00024 0.00046 0.00059
Cs2 -0.00337 0.00149 -0.00250
Cs3 -0.01773 -0.01632 0.03823
Cs4 0.00100 0.00023 -0.00174
Cs5 0.00036 -0.00147 0.00012
Cl1 0.00021 0.00051 0.00062
Cl2 -0.00010 -0.00031 0.00136
Cl3 -0.00072 -0.00025 -0.00142
Cl4 0.00073 -0.00008 0.00230
Cl5 0.00057 -0.00054 0.00192
Cl6 0.00073 0.00111 0.00010
Cl7 -0.00056 -0.00357 -0.00564
Cl8 0.00033 0.00266 -0.00134
Cl9 -0.00092 -0.00133 0.00025
Cl10 -0.00003 -0.00107 0.00091
Cl11 0.00012 0.00009 0.00052
Cl12 0.00099 -0.00056 0.00040
Cl13 -0.00043 -0.00054 0.00137
Cl14 -0.00026 0.00048 0.00013
Cl15 -0.00093 -0.00074 -0.00175
Cl16 -0.00212 0.00279 0.00281
Cl17 -0.00232 0.00061 -0.00084
Cl18 0.00111 0.00004 -0.01142
Au1 0.00038 0.00015 -0.00076
Au2 0.00080 0.00024 -0.00090
Au3 0.00038 -0.00071 0.00035
Au4 -0.00024 -0.00047 -0.00045
Au5 0.00036 0.00118 -0.00024
Au6 0.00210 0.00128 0.00027
F1 0.00445 0.00600 -0.01100
F2 0.00035 -0.00116 0.00062
F3 0.00006 -0.00073 0.00034
F4 0.00273 0.00317 -0.00143
F5 0.00103 0.00158 -0.00227
F6 0.00001 0.00079 -0.00039
F7 -0.00081 -0.00049 0.00002
F8 -0.00101 0.00074 0.00082
F9 -0.00025 -0.00179 0.00005
Tl1 0.00061 -0.00141 -0.00409
Tl2 -0.00128 0.00047 -0.00133
Tl3 0.00532 0.00540 0.00018
Tl4 -0.00003 0.00199 -0.00104
Tl5 0.00302 -0.00013 -0.00389
K1 -0.00006 -0.00060 0.00014
K2 0.00048 0.00058 0.00065
K3 0.00044 -0.00091 -0.00011
K4 0.00276 -0.00054 0.00094
K5 0.00041 0.00035 0.00101

Cs4 moved by 0.01500 -0.00003 -0.00001
Rb1 -0.00040 -0.00037 -0.00045
Rb2 0.00003 0.00024 0.00065
Rb3 0.00079 0.00016 -0.00091
Rb4 0.00073 -0.00039 -0.00103
Rb5 0.00073 0.00151 -0.00220
Rb6 0.00101 0.00050 -0.00040
Cs1 -0.00028 -0.00004 0.00088
Cs2 0.00073 -0.00031 0.00025
Cs3 0.00068 0.00054 0.00013
Cs4 -0.02590 0.00162 0.00523
Cs5 -0.00021 -0.00058 -0.00028
Cl1 0.00018 0.00078 0.00028
Cl2 0.00055 -0.00030 -0.00034
Cl3 -0.00043 -0.00063 -0.00016
Cl4 -0.00092 -0.00016 0.00141
Cl5 0.00493 0.00461 -0.00011
Cl6 0.01089 0.00121 -0.00542
Cl7 0.00013 0.00056 -0.00039
Cl8 0.00029 -0.00058 0.00018
Cl9 -0.00189 -0.00088 -0.00031
Cl10 0.00041 -0.00069 0.00062
Cl11 -0.00070 0.00027 -0.00022
Cl12 0.00099 -0.00105 0.00065
Cl13 0.00439 -0.00530 -0.00023
Cl14 0.00137 -0.00081 0.00045
Cl15 -0.00135 -0.00063 -0.00208
Cl16 -0.00076 0.00294 0.00245
Cl17 -0.00135 -0.00006 -0.00088
Cl18 0.00092 0.00099 -0.00626
Au1 -0.00056 -0.00009 0.00067
Au2 0.00055 -0.00005 -0.00001
Au3 0.00066 -0.00212 0.00033
Au4 -0.00096 -0.00097 -0.00035
Au5 0.00123 0.00130 0.00104
Au6 -0.00162 -0.00038 0.00067
F1 0.00019 0.00052 -0.00008
F2 0.00046 -0.00065 -0.00020
F3 -0.00072 -0.00116 0.00046
F4 -0.00025 0.00052 0.00016
F5 -0.00046 0.00032 -0.00033
F6 -0.00049 0.00087 -0.00050
F7 0.00249 0.00213 0.00439
F8 0.00068 0.00091 0.00086
F9 0.00040 -0.00135 0.00023
Tl1 0.00309 -0.00180 -0.00043
Tl2 -0.00014 0.00047 -0.00091
Tl3 -0.00076 -0.00170 -0.00022
Tl4 -0.00119 0.00085 -0.00164
Tl5 -0.00092 0.00015 0.00116
K1 0.00004 -0.00010 0.00010
K2 0.00086 0.00021 0.00102
K3 0.00064 -0.00179 0.00198
K4 0.00115 0.00067 -0.00037
K5 0.00010 0.00011 0.00045

Cs4 moved by -0.01500 0.00003 0.00001
Rb1 -0.00136 -0.00035 0.00029
Rb2 0.00272 -0.00051 0.00028
Rb3 0.00048 -0.00042 0.00041
Rb4 -0.00014 0.00076 0.00059
Rb5 -0.00012 0.00128 -0.00231
Rb6 0.00047 0.00068 -0.00064
Cs1 -0.00034 -0.00016 0.00049
Cs2 -0.00108 -0.00194 0.00104
Cs3 0.00083 0.00062 0.00083
Cs4 0.02794 -0.00195 -0.00613
Cs5 -0.00015 -0.00048 -0.00080
Cl1 0.00054 0.00056 0.00095
Cl2 0.00007 0.00070 0.00020
Cl3 -0.00063 -0.00093 -0.00033
Cl4 0.00137 -0.00006 0.00107
Cl5 -0.00364 -0.00574 0.00355
Cl6 -0.01000 0.00104 0.00555
Cl7 -0.00009 -0.00116 -0.00035
Cl8 -0.00027 -0.00010 -0.00049
Cl9 -0.00033 -0.00109 0.00010
Cl10 -0.00021 -0.00100 0.00045
Cl11 0.00016 0.00014 -0.00013
Cl12 0.00098 -0.00118 0.00029
Cl13 -0.00375 0.00583 0.00071
Cl14 -0.00183 0.00100 -0.00059
Cl15 -0.00031 -0.00054 -0.00104
Cl16 -0.00151 0.00308 0.00336
Cl17 -0.00152 0.00024 -0.00054
Cl18 -0.00371 0.00021 0.00536
Au1 -0.00035 -0.00006 0.00042
Au2 0.00091 0.00010 -0.00025
Au3 0.00006 0.00228 0.00068
Au4 0.00051 0.00005 -0.00067
Au5 -0.00049 0.00108 -0.00165
Au6 0.00006 0.00034 0.00021
F1 -0.00077 0.00072 -0.00015
F2 0.00093 -0.00261 0.00230
F3 0.00042 -0.00110 0.00039
F4 0.00003 0.00064 -0.00038
F5 0.00038 0.00058 -0.00064
F6 0.00025 0.00048 -0.00015
F7 -0.00425 -0.00233 -0.00432
F8 0.00005 0.00040 0.00166
F9 -0.00089 -0.00076 0.00050
Tl1 -0.00302 -0.00004 -0.00662
Tl2 -0.00222 0.00117 -0.00146
Tl3 0.00143 -0.00212 0.00005
Tl4 0.00184 0.00085 -0.00109
Tl5 0.00127 0.00180 0.00096
K1 -0.00050 -0.00072 0.00048
K2 -0.00026 0.00090 0.00044
K3 -0.00078 -0.00113 -0.00235
K4 0.00097 0.00058 -0.00077
K5 -0.00016 0.00038 0.00019

Cs4 moved by -0.00007 0.01500 0.00002
Rb1 -0.00092 -0.00051 0.00005
Rb2 0.00169 0.00446 0.00270
Rb3 0.00093 -0.00033 -0.00133
Rb4 -0.00059 0.00052 0.00105
Rb5 0.00028 0.00195 -0.00190
Rb6 0.00063 0.00130 -0.00058
Cs1 -0.00012 0.00010 0.00116
Cs2 0.00089 -0.00083 0.00020
Cs3 0.00088 0.00104 0.00044
Cs4 0.00231 -0.03041 -0.00444
Cs5 -0.00019 -0.00080 -0.00112
Cl1 0.00055 0.00051 0.00086
Cl2 0.00001 -0.00061 -0.00079
Cl3 -0.00038 -0.00114 -0.00098
Cl4 0.00033 0.00020 0.00135
Cl5 0.00521 0.00508 -0.00012
Cl6 -0.00048 0.00161 0.00063
Cl7 0.00021 -0.00095 -0.00052
Cl8 -0.00075 -0.00001 0.00050
Cl9 -0.00096 -0.00056 -0.00005
Cl10 -0.00012 -0.00150 0.00053
Cl11 -0.00006 -0.00017 -0.00042
Cl12 0.00115 -0.00121 0.00001
Cl13 -0.00651 0.01008 0.00066
Cl14 -0.00196 0.00262 -0.00137
Cl15 -0.00116 -0.00050 -0.00224
Cl16 -0.00129 0.00303 0.00288
Cl17 -0.00139 -0.00105 -0.00061
Cl18 -0.00115 0.00038 -0.00104
Au1 -0.00083 -0.00012 0.00097
Au2 0.00068 -0.00013 -0.00012
Au3 -0.00017 0.00038 0.00105
Au4 0.00057 0.00066 -0.00110
Au5 0.00134 0.00119 0.00110
Au6 -0.00066 -0.00002 0.00098
F1 -0.00049 -0.00050 0.00008
F2 0.00079 -0.00119 0.00101
F3 -0.00029 -0.00141 0.00055
F4 -0.00025 -0.00058 0.00168
F5 -0.00011 0.00008 -0.00015
F6 -0.00026 0.00042 0.00009
F7 0.00188 0.00450 0.00570
F8 0.00114 0.00063 0.00199
F9 -0.00056 -0.00039 0.00024
Tl1 0.00010 -0.00197 -0.00352
Tl2 -0.00095 0.00072 -0.00161
Tl3 0.00088 0.00137 -0.00548
Tl4 -0.00067 0.00016 0.00080
Tl5 0.00087 0.00439 0.00111
K1 -0.00015 0.00044 0.00030
K2 -0.00054 0.00100 0.00028
K3 -0.00009 -0.00292 -0.00047
K4 0.00095 0.00102 -0.00073
K5 -0.00020 -0.00001 -0.00030

Cs4 moved by 0.00007 -0.01500 -0.00002
Rb1 -0.00084 -0.00021 -0.00022
Rb2 0.00106 -0.00466 -0.00171
Rb3 0.00035 0.00007 0.00083
Rb4 0.00119 -0.00014 -0.00150
Rb5 0.00033 0.00084 -0.00261
Rb6 0.00085 -0.00013 -0.00046
Cs1 -0.00050 -0.00030 0.00021
Cs2 -0.00125 -0.00140 0.00108
Cs3 0.00063 0.00012 0.00053
Cs4 -0.00143 0.03054 0.00346
Cs5 -0.00018 -0.00026 0.00003
Cl1 0.00018 0.00084 0.00038
Cl2 0.00061 0.00101 0.00066
Cl3 -0.00068 -0.00043 0.00048
Cl4 0.00011 -0.00041 0.00112
Cl5 -0.00384 -0.00624 0.00356
Cl6 0.00192 0.00057 -0.00081
Cl7 -0.00017 0.00037 -0.00023
Cl8 0.00079 -0.00067 -0.00081
Cl9 -0.00126 -0.00141 -0.00015
Cl10 0.00032 -0.00019 0.00054
Cl11 -0.00048 0.00057 0.00007
Cl12 0.00082 -0.00102 0.00093
Cl13 0.00751 -0.00998 -0.00019
Cl14 0.00141 -0.00227 0.00113
Cl15 -0.00050 -0.00068 -0.00088
Cl16 -0.00098 0.00299 0.00292
Cl17 -0.00149 0.00124 -0.00082
Cl18 -0.00162 0.00080 0.00029
Au1 -0.00008 -0.00002 0.00011
Au2 0.00078 0.00018 -0.00014
Au3 0.00090 -0.00026 -0.00004
Au4 -0.00103 -0.00158 0.00008
Au5 -0.00060 0.00119 -0.00170
Au6 -0.00092 -0.00002 -0.00011
F1 -0.00008 0.00175 -0.00033
F2 0.00060 -0.00205 0.00107
F3 -0.00001 -0.00083 0.00030
F4 0.00003 0.00175 -0.00191
F5 0.00003 0.00082 -0.00082
F6 0.00002 0.00093 -0.00074
F7 -0.00352 -0.00472 -0.00547
F8 -0.00042 0.00068 0.00053
F9 0.00009 -0.00172 0.00049
Tl1 0.00007 0.00011 -0.00343
Tl2 -0.00140 0.00090 -0.00075
Tl3 -0.00022 -0.00526 0.00544
Tl4 0.00130 0.00154 -0.00352
Tl5 -0.00054 -0.00248 0.00101
K1 -0.00030 -0.00127 0.00028
K2 0.00116 0.00011 0.00119
K3 -0.00004 0.00001 0.00008
K4 0.00118 0.00023 -0.00041
K5 0.00014 0.00050 0.00095

Cs4 moved by -0.00527 -0.00655 0.01242
Rb1 -0.00146 -0.00016 0.00048
Rb2 0.00194 0.00078 -0.00098
Rb3 -0.00023 -0.00080 0.00113
Rb4 -0.00032 0.00116 -0.00006
Rb5 0.00010 0.00135 -0.00184
Rb6 0.00094 0.00033 -0.00065
Cs1 0.00017 0.00036 0.00098
Cs2 -0.00134 -0.00187 0.00060
Cs3 0.00007 0.00005 0.00153
Cs4 0.01399 0.00929 -0.03810
Cs5 0.00008 -0.00094 0.00026
Cl1 -0.00005 0.00077 0.00015
Cl2 0.00015 0.00017 0.00054
Cl3 -0.00065 -0.00152 -0.00053
Cl4 0.00060 -0.00016 0.00130
Cl5 -0.00354 -0.00574 0.00421
Cl6 -0.00665 0.00083 0.00407
Cl7 0.00000 -0.00077 -0.00020
Cl8 0.00114 0.00006 -0.00125
Cl9 -0.00098 -0.00115 0.00032
Cl10 0.00051 -0.00040 0.00023
Cl11 -0.00016 0.00024 0.00002
Cl12 0.00138 -0.00174 -0.00002
Cl13 0.00159 -0.00224 0.00114
Cl14 0.00060 -0.00138 0.00132
Cl15 -0.00071 -0.00089 -0.00103
Cl16 -0.00193 0.00263 0.00275
Cl17 -0.00169 0.00044 -0.00062
Cl18 -0.00771 -0.00005 0.01389
Au1 -0.00042 0.00006 0.00036
Au2 0.00064 0.00022 -0.00063
Au3 0.00047 0.00178 0.00024
Au4 -0.00075 -0.00124 0.00009
Au5 -0.00009 0.00166 -0.00193
Au6 0.00110 0.00149 0.00187
F1 0.00014 0.00274 0.00078
F2 0.00040 -0.00151 0.00083
F3 0.00011 -0.00098 0.00047
F4 0.00022 0.00244 -0.00299
F5 0.00024 0.00082 -0.00109
F6 0.00023 0.00064 -0.00041
F7 0.00100 0.00140 0.00644
F8 -0.00114 0.00131 0.00065
F9 -0.00087 -0.00100 -0.00066
Tl1 0.00111 -0.00075 -0.00413
Tl2 -0.00175 0.00096 -0.00161
Tl3 -0.00002 -0.00836 0.00629
Tl4 -0.00130 0.00184 0.00248
Tl5 0.00050 -0.00010 0.00019
K1 -0.00046 -0.00089 0.00033
K2 0.00064 0.00028 0.00067
K3 0.00225 -0.00143 0.00105
K4 0.00155 0.00005 -0.00016
K5 0.00035 -0.00002 0.00116

Cs4 moved by 0.00527 0.00655 -0.01242
Rb1 -0.00030 -0.00056 -0.00066
Rb2 0.00080 -0.00104 0.00192
Rb3 0.00152 0.00056 -0.00164
Rb4 0.00091 -0.00079 -0.00037
Rb5 0.00051 0.00144 -0.00268
Rb6 0.00054 0.00085 -0.00039
Cs1 -0.00079 -0.00056 0.00039
Cs2 0.00098 -0.00037 0.00067
Cs3 0.00144 0.00110 -0.00057
Cs4 -0.01274 -0.00969 0.03769
Cs5 -0.00045 -0.00012 -0.00135
Cl1 0.00078 0.00057 0.00109
Cl2 0.00047 0.00022 -0.00070
Cl3 -0.00041 -0.00005 0.00003
Cl4 -0.00016 -0.00005 0.00117
Cl5 0.00485 0.00458 -0.00073
Cl6 0.00779 0.00142 -0.00415
Cl7 0.00004 0.00019 -0.00055
Cl8 -0.00111 -0.00074 0.00094
Cl9 -0.00123 -0.00082 -0.00052
Cl10 -0.00030 -0.00129 0.00084
Cl11 -0.00038 0.00016 -0.00037
Cl12 0.00059 -0.00049 0.00096
Cl13 -0.00098 0.00295 -0.00066
Cl14 -0.00110 0.00163 -0.00149
Cl15 -0.00095 -0.00029 -0.00209
Cl16 -0.00032 0.00340 0.00305
Cl17 -0.00119 -0.00026 -0.00080
Cl18 0.00523 0.00121 -0.01548
Au1 -0.00049 -0.00021 0.00073
Au2 0.00082 -0.00016 0.00038
Au3 0.00027 -0.00165 0.00076
Au4 0.00029 0.00032 -0.00111
Au5 0.00082 0.00071 0.00133
Au6 -0.00270 -0.00156 -0.00103
F1 -0.00072 -0.00149 -0.00100
F2 0.00099 -0.00173 0.00124
F3 -0.00041 -0.00127 0.00038
F4 -0.00044 -0.00128 0.00277
F5 -0.00032 0.00008 0.00013
F6 -0.00048 0.00071 -0.00025
F7 -0.00259 -0.00147 -0.00620
F8 0.00186 0.00001 0.00187
F9 0.00038 -0.00112 0.00139
Tl1 -0.00096 -0.00110 -0.00282
Tl2 -0.00060 0.00066 -0.00075
Tl3 0.00071 0.00435 -0.00625
Tl4 0.00193 -0.00012 -0.00517
Tl5 -0.00015 0.00206 0.00192
K1 0.00000 0.00007 0.00026
K2 -0.00004 0.00084 0.00079
K3 -0.00237 -0.00149 -0.00144
K4 0.00058 0.00120 -0.00098
K5 -0.00040 0.00051 -0.00052

Cs5 moved by 0.01500 -0.00003 -0.00001
Rb1 -0.00169 0.00191 -0.00025
Rb2 0.00157 -0.00013 0.00053
Rb3 0.00289 -0.00002 0.00083
Rb4 0.00056 0.00014 -0.00008
Rb5 -0.00049 0.00030 -0.00250
Rb6 0.00071 0.00020 -0.00128
Cs1 -0.00009 -0.00040 0.00060
Cs2 0.00056 -0.00072 -0.00186
Cs3 0.00334 -0.00123 -0.00002
Cs4 0.00072 -0.00006 -0.00008
Cs5 -0.03257 0.00225 0.01088
Cl1 0.00273 -0.00323 -0.00068
Cl2 0.00040 0.00021 0.00007
Cl3 -0.00116 -0.00090 -0.00037
Cl4 -0.00024 -0.00019 0.00143
Cl5 0.00037 -0.00067 0.00150
Cl6 0.00077 0.00088 0.00028
Cl7 0.00001 -0.00003 -0.00014
Cl8 0.00547 0.00146 -0.00172
Cl9 -0.00065 -0.00107 0.00009
Cl10 0.00007 -0.00109 0.00017
Cl11 -0.00014 0.00023 0.00003
Cl12 0.00109 -0.00111 0.00033
Cl13 -0.00001 0.00025 0.00000
Cl14 0.00057 0.00027 0.00029
Cl15 -0.00062 -0.00045 -0.00165
Cl16 -0.00013 0.00265 0.00306
Cl17 -0.00158 -0.00039 -0.00142
Cl18 -0.00052 0.00158 -0.00075
Au1 -0.00063 -0.00012 0.00066
Au2 0.00090 0.00004 -0.00036
Au3 0.00032 0.00003 0.00056
Au4 -0.00036 -0.00032 -0.00016
Au5 0.00045 0.00118 -0.00017
Au6 -0.00247 -0.00275 0.00066
F1 -0.00109 0.00018 0.00008
F2 0.00900 -0.00131 -0.00030
F3 -0.00013 -0.00070 0.00082
F4 -0.00266 0.00064 -0.00048
F5 0.00290 -0.00053 -0.00253
F6 -0.00103 0.00068 0.00067
F7 -0.00141 0.00013 0.00003
F8 0.00037 0.00124 -0.00042
F9 -0.00150 0.00005 0.00000
Tl1 -0.00045 0.00251 -0.00792
Tl2 -0.00117 0.00070 -0.00185
Tl3 0.00421 -0.00204 0.00019
Tl4 0.00142 0.00087 -0.00134
Tl5 0.00052 0.00108 0.00114
K1 -0.00004 -0.00048 0.00039
K2 -0.00120 0.00131 0.00345
K3 0.00088 -0.00358 0.00094
K4 0.00473 0.00368 0.00040
K5 0.00654 -0.00310 -0.00178

Cs5 moved by -0.01500 0.00003 0.00001
Rb1 -0.00009 -0.00263 0.00008
Rb2 0.00118 -0.00012 0.00041
Rb3 -0.00160 -0.00023 -0.00132
Rb4 0.00003 0.00024 -0.00036
Rb5 0.00109 0.00251 -0.00200
Rb6 0.00077 0.00098 0.00024
Cs1 -0.00052 0.00019 0.00077
Cs2 -0.00092 -0.00152 0.00313
Cs3 -0.00182 0.00236 0.00097
Cs4 0.00079 -0.00005 -0.00069
Cs5 0.03268 -0.00334 -0.01204
Cl1 -0.00198 0.00461 0.00193
Cl2 0.00022 0.00018 -0.00022
Cl3 0.00010 -0.00066 -0.00013
Cl4 0.00069 -0.00003 0.00104
Cl5 0.00074 -0.00070 0.00200
Cl6 0.00065 0.00130 -0.00046
Cl7 0.00002 -0.00056 -0.00060
Cl8 -0.00498 -0.00196 0.00126
Cl9 -0.00156 -0.00089 -0.00030
Cl10 0.00014 -0.00060 0.00090
Cl11 -0.00040 0.00017 -0.00038
Cl12 0.00088 -0.00112 0.00061
Cl13 0.00062 0.00047 0.00049
Cl14 -0.00102 -0.00010 -0.00041
Cl15 -0.00104 -0.00073 -0.00147
Cl16 -0.00213 0.00336 0.00275
Cl17 -0.00130 0.00058 0.00000
Cl18 -0.00221 -0.00039 -0.00008
Au1 -0.00029 -0.00002 0.00043
Au2 0.00056 0.00001 0.00011
Au3 0.00042 0.00010 0.00044
Au4 -0.00010 -0.00060 -0.00085
Au5 0.00029 0.00119 -0.00043
Au6 0.00086 0.00272 0.00019
F1 0.00052 0.00107 -0.00029
F2 -0.00810 -0.00216 0.00274
F3 -0.00017 -0.00155 0.00002
F4 0.00245 0.00052 0.00025
F5 -0.00299 0.00141 0.00152
F6 0.00079 0.00067 -0.00135
F7 -0.00028 -0.00036 -0.00001
F8 0.00001 0.00012 0.00278
F9 0.00103 -0.00219 0.00073
Tl1 0.00061 -0.00438 0.00098
Tl2 -0.00118 0.00092 -0.00050
Tl3 -0.00355 -0.00180 -0.00035
Tl4 -0.00080 0.00085 -0.00136
Tl5 -0.00018 0.00086 0.00097
K1 -0.00042 -0.00034 0.00019
K2 0.00185 -0.00020 -0.00198
K3 -0.00100 0.00068 -0.00133
K4 -0.00263 -0.00248 -0.00155
K5 -0.00670 0.00367 0.00248

Cs5 moved by -0.00007 0.01500 0.00002
Rb1 0.00110 0.00321 -0.00111
Rb2 0.00145 0.00014 0.00074
Rb3 0.00073 -0.00080 -0.00016
Rb4 0.00011 0.00055 -0.00034
Rb5 0.00012 0.00440 -0.00051
Rb6 0.00020 0.00092 0.00057
Cs1 -0.00054 0.00133 0.00081
Cs2 -0.00081 -0.00216 0.00108
Cs3 -0.00107 0.00063 0.00087
Cs4 0.00070 -0.00032 -0.00105
Cs5 0.00279 -0.03985 -0.00546
Cl1 -0.00455 0.01373 0.00425
Cl2 0.00020 -0.00037 0.00003
Cl3 -0.00053 -0.00146 -0.00024
Cl4 0.00005 -0.00017 0.00177
Cl5 0.00050 -0.00058 0.00170
Cl6 0.00057 0.00108 0.00032
Cl7 0.00016 -0.00064 -0.00070
Cl8 0.00241 0.00152 -0.00061
Cl9 -0.00099 -0.00090 0.00133
Cl10 -0.00029 -0.00134 0.00025
Cl11 -0.00023 0.00007 -0.00053
Cl12 0.00122 -0.00204 0.00025
Cl13 0.00015 0.00026 0.00042
Cl14 -0.00019 0.00096 -0.00056
Cl15 -0.00079 -0.00125 -0.00129
Cl16 -0.00014 0.00321 0.00426
Cl17 -0.00218 -0.00027 -0.00157
Cl18 -0.00188 0.00055 -0.00047
Au1 -0.00058 0.00056 0.00040
Au2 0.00049 0.00029 -0.00107
Au3 0.00036 0.00028 0.00060
Au4 0.00062 -0.00018 0.00041
Au5 0.00029 0.00124 -0.00035
Au6 -0.00379 0.00864 -0.00414
F1 0.00017 0.00097 -0.00040
F2 0.00404 0.00109 -0.00025
F3 -0.00003 -0.00140 -0.00039
F4 -0.00014 0.00156 -0.00007
F5 -0.00166 0.00588 0.00499
F6 0.00010 0.00089 -0.00085
F7 -0.00064 -0.00030 0.00040
F8 0.00042 0.00357 0.00159
F9 0.00062 -0.00149 0.00051
Tl1 0.00118 -0.00047 -0.00624
Tl2 -0.00120 0.00074 -0.00095
Tl3 0.00033 -0.00248 -0.00029
Tl4 0.00015 0.00125 -0.00159
Tl5 0.00022 0.00125 0.00145
K1 -0.00006 -0.00025 0.00077
K2 0.00150 -0.00118 0.00212
K3 -0.00179 -0.00028 -0.00155
K4 0.00361 0.00060 -0.00015
K5 -0.00243 -0.00117 0.00100

Cs5 moved by 0.00007 -0.01500 -0.00002
Rb1 -0.00282 -0.00388 0.00092
Rb2 0.00129 -0.00038 0.00020
Rb3 0.00055 0.00054 -0.00035
Rb4 0.00048 -0.00017 -0.00010
Rb5 0.00049 -0.00163 -0.00402
Rb6 0.00128 0.00026 -0.00161
Cs1 -0.00008 -0.00152 0.00057
Cs2 0.00046 -0.00008 0.00021
Cs3 0.00258 0.00054 0.00009
Cs4 0.00081 0.00021 0.00028
Cs5 -0.00302 0.03851 0.00415
Cl1 0.00499 -0.01169 -0.00276
Cl2 0.00042 0.00076 -0.00018
Cl3 -0.00053 -0.00011 -0.00025
Cl4 0.00040 -0.00005 0.00071
Cl5 0.00061 -0.00079 0.00181
Cl6 0.00085 0.00111 -0.00050
Cl7 -0.00012 0.00005 -0.00004
Cl8 -0.00234 -0.00221 0.00030
Cl9 -0.00122 -0.00105 -0.00155
Cl10 0.00049 -0.00036 0.00082
Cl11 -0.00031 0.00032 0.00017
Cl12 0.00075 -0.00019 0.00067
Cl13 0.00046 0.00046 0.00007
Cl14 -0.00026 -0.00079 0.00042
Cl15 -0.00087 0.00007 -0.00182
Cl16 -0.00219 0.00271 0.00153
Cl17 -0.00069 0.00046 0.00015
Cl18 -0.00082 0.00064 -0.00033
Au1 -0.00034 -0.00071 0.00070
Au2 0.00097 -0.00023 0.00081
Au3 0.00038 -0.00016 0.00041
Au4 -0.00106 -0.00074 -0.00140
Au5 0.00045 0.00113 -0.00026
Au6 0.00232 -0.00900 0.00522
F1 -0.00075 0.00027 0.00017
F2 -0.00272 -0.00433 0.00238
F3 -0.00028 -0.00085 0.00125
F4 -0.00008 -0.00040 -0.00016
F5 0.00166 -0.00506 -0.00623
F6 -0.00034 0.00046 0.00020
F7 -0.00105 0.00008 -0.00038
F8 0.00027 -0.00224 0.00093
F9 -0.00110 -0.00062 0.00022
Tl1 -0.00105 -0.00137 -0.00073
Tl2 -0.00115 0.00087 -0.00141
Tl3 0.00034 -0.00137 0.00015
Tl4 0.00047 0.00045 -0.00112
Tl5 0.00011 0.00070 0.00067
K1 -0.00040 -0.00057 -0.00018
K2 -0.00088 0.00231 -0.00062
K3 0.00165 -0.00264 0.00115
K4 -0.00148 0.00066 -0.00099
K5 0.00238 0.00163 -0.00036

Cs5 moved by -0.00527 -0.00655 0.01242
Rb1 -0.00141 -0.00354 -0.00056
Rb2 0.00145 -0.00005 0.00076
Rb3 0.00021 0.00009 -0.00117
Rb4 0.00052 0.00000 -0.00003
Rb5 0.00069 0.00319 -0.00270
Rb6 0.00034 0.00122 0.00006
Cs1 -0.00059 -0.00040 0.00066
Cs2 -0.00232 -0.00159 0.00400
Cs3 -0.00045 0.00197 -0.00023
Cs4 0.00100 -0.00041 0.00045
Cs5 0.01967 0.01206 -0.02853
Cl1 0.00067 -0.00145 0.00094
Cl2 0.00044 0.00047 -0.00058
Cl3 -0.00018 -0.00063 -0.00010
Cl4 0.00078 0.00011 0.00041
Cl5 0.00040 -0.00067 0.00154
Cl6 0.00086 0.00149 -0.00066
Cl7 0.00013 -0.00059 -0.00064
Cl8 -0.00371 -0.00172 0.00190
Cl9 -0.00153 -0.00014 -0.00228
Cl10 -0.00024 -0.00106 0.00092
Cl11 -0.00027 0.00002 -0.00102
Cl12 0.00071 -0.00060 0.00095
Cl13 -0.00017 0.00032 -0.00026
Cl14 -0.00096 -0.00077 0.00012
Cl15 -0.00101 -0.00038 -0.00154
Cl16 -0.00229 0.00291 0.00285
Cl17 -0.00197 -0.00032 -0.00057
Cl18 -0.00120 0.00078 0.00020
Au1 -0.00031 -0.00044 0.00055
Au2 0.00100 -0.00014 0.00160
Au3 0.00037 -0.00006 0.00063
Au4 0.00081 0.00071 -0.00075
Au5 0.00053 0.00114 -0.00014
Au6 0.00164 -0.00700 0.00345
F1 0.00045 0.00015 -0.00057
F2 -0.00745 -0.00290 0.00436
F3 -0.00010 -0.00172 0.00003
F4 0.00104 0.00020 0.00064
F5 -0.00322 0.00331 0.00808
F6 0.00031 0.00057 -0.00091
F7 -0.00086 0.00002 -0.00034
F8 -0.00019 -0.00046 0.00421
F9 0.00011 -0.00139 0.00085
Tl1 -0.00130 -0.00517 0.00254
Tl2 -0.00125 0.00093 -0.00052
Tl3 -0.00077 -0.00163 -0.00003
Tl4 -0.00010 0.00053 -0.00138
Tl5 0.00016 0.00139 0.00166
K1 -0.00015 -0.00013 0.00054
K2 0.00339 0.00144 0.00425
K3 0.00101 -0.00237 -0.00047
K4 -0.00111 -0.00015 -0.00256
K5 -0.00359 0.00292 -0.00064

Cs5 moved by 0.00527 0.00655 -0.01242
Rb1 -0.00036 0.00283 0.00041
Rb2 0.00129 -0.00019 0.00018
Rb3 0.00106 -0.00035 0.00066
Rb4 0.00007 0.00037 -0.00040
Rb5 -0.00009 -0.00039 -0.00181
Rb6 0.00115 -0.00004 -0.00111
Cs1 -0.00002 0.00019 0.00072
Cs2 0.00200 -0.00065 -0.00275
Cs3 0.00196 -0.00081 0.00120
Cs4 0.00051 0.00030 -0.00121
Cs5 -0.01978 -0.01243 0.02738
Cl1 0.00005 0.00278 0.00032
Cl2 0.00018 -0.00007 0.00044
Cl3 -0.00088 -0.00093 -0.00039
Cl4 -0.00032 -0.00032 0.00207
Cl5 0.00071 -0.00071 0.00196
Cl6 0.00055 0.00070 0.00047
Cl7 -0.00009 0.00001 -0.00011
Cl8 0.00402 0.00112 -0.00227
Cl9 -0.00068 -0.00182 0.00205
Cl10 0.00045 -0.00063 0.00015
Cl11 -0.00027 0.00039 0.00068
Cl12 0.00127 -0.00163 -0.00002
Cl13 0.00079 0.00040 0.00075
Cl14 0.00050 0.00093 -0.00018
Cl15 -0.00065 -0.00079 -0.00158
Cl16 -0.00002 0.00307 0.00296
Cl17 -0.00091 0.00050 -0.00086
Cl18 -0.00152 0.00041 -0.00101
Au1 -0.00061 0.00029 0.00054
Au2 0.00047 0.00020 -0.00186
Au3 0.00037 0.00019 0.00037
Au4 -0.00126 -0.00162 -0.00028
Au5 0.00020 0.00123 -0.00046
Au6 -0.00314 0.00678 -0.00252
F1 -0.00103 0.00109 0.00034
F2 0.00822 -0.00055 -0.00195
F3 -0.00020 -0.00054 0.00082
F4 -0.00126 0.00096 -0.00087
F5 0.00326 -0.00270 -0.00938
F6 -0.00056 0.00077 0.00026
F7 -0.00083 -0.00024 0.00035
F8 0.00085 0.00178 -0.00171
F9 -0.00060 -0.00072 -0.00012
Tl1 0.00142 0.00325 -0.00942
Tl2 -0.00111 0.00070 -0.00183
Tl3 0.00145 -0.00221 -0.00011
Tl4 0.00072 0.00118 -0.00132
Tl5 0.00017 0.00055 0.00045
K1 -0.00031 -0.00069 0.00004
K2 -0.00282 -0.00033 -0.00278
K3 -0.00113 -0.00056 0.00010
K4 0.00323 0.00140 0.00139
K5 0.00353 -0.00239 0.00125

Cl1 moved by 0.01500 -0.00003 -0.00001
Rb1 0.01020 0.00300 -0.00700
Rb2 0.00131 0.00005 -0.00026
Rb3 -0.00082 -0.00001 0.00001
Rb4 -0.00044 0.00012 -0.00018
Rb5 0.00038 0.00145 -0.00194
Rb6 0.00282 0.00004 -0.00329
Cs1 0.00461 -0.00518 0.00021
Cs2 -0.00012 -0.00094 0.00101
Cs3 0.00035 0.00066 0.00054
Cs4 0.00057 0.00013 -0.00086
Cs5 0.00216 -0.00534 -0.00170
Cl1 -0.03659 0.00432 0.00820
Cl2 -0.00061 0.00039 0.00058
Cl3 0.00039 -0.00130 0.00035
Cl4 0.00026 -0.00006 0.00104
Cl5 0.00103 -0.00090 0.00214
Cl6 0.00102 0.00122 -0.00047
Cl7 -0.00016 -0.00002 -0.00061
Cl8 0.00127 -0.00099 -0.00065
Cl9 -0.00144 -0.00090 -0.00047
Cl10 0.00246 0.00023 0.00077
Cl11 0.00031 -0.00019 -0.00094
Cl12 0.00130 -0.00052 0.00039
Cl13 0.00058 0.00068 0.00045
Cl14 -0.00155 -0.00217 0.00184
Cl15 -0.00157 -0.00068 -0.00152
Cl16 -0.00196 0.00269 0.00276
Cl17 -0.00130 0.00013 -0.00050
Cl18 -0.00124 0.00063 -0.00040
Au1 -0.00004 -0.00052 0.00010
Au2 0.00068 -0.00006 0.00015
Au3 0.00041 -0.00023 0.00042
Au4 0.00015 0.00025 -0.00083
Au5 0.00027 0.00120 -0.00047
Au6 -0.00048 -0.00024 0.00071
F1 -0.00028 0.00136 0.00059
F2 -0.00047 -0.00021 0.00053
F3 0.00034 -0.00068 -0.00018
F4 0.00106 0.00119 0.00055
F5 0.00011 0.00016 -0.00130
F6 0.00110 0.00164 -0.00220
F7 0.00001 -0.00063 0.00053
F8 0.00009 0.00207 0.00262
F9 0.00706 -0.00284 0.00320
Tl1 0.00060 -0.00117 -0.00297
Tl2 -0.00099 -0.00022 -0.00020
Tl3 -0.00086 -0.00235 -0.00078
Tl4 -0.00255 0.00187 -0.00234
Tl5 0.00025 0.00037 0.00029
K1 -0.00135 -0.00041 0.00034
K2 0.00052 0.00047 0.00080
K3 0.00279 -0.00124 0.00124
K4 0.00126 0.00016 -0.00079
K5 0.00711 0.00353 0.00047

Cl1 moved by -0.01500 0.00003 0.00001
Rb1 -0.01142 -0.00353 0.00641
Rb2 0.00143 -0.00030 0.00120
Rb3 0.00210 -0.00024 -0.00051
Rb4 0.00103 0.00025 -0.00026
Rb5 0.00023 0.00134 -0.00257
Rb6 -0.00134 0.00114 0.00234
Cs1 -0.00534 0.00523 0.00118
Cs2 -0.00023 -0.00130 0.00027
Cs3 0.00116 0.00049 0.00043
Cs4 0.00093 -0.00024 0.00010
Cs5 -0.00255 0.00422 0.00059
Cl1 0.03743 -0.00299 -0.00650
Cl2 0.00122 0.00000 -0.00073
Cl3 -0.00145 -0.00026 -0.00085
Cl4 0.00019 -0.00016 0.00144
Cl5 0.00009 -0.00047 0.00137
Cl6 0.00040 0.00097 0.00028
Cl7 0.00020 -0.00057 -0.00014
Cl8 -0.00124 0.00030 0.00034
Cl9 -0.00077 -0.00107 0.00028
Cl10 -0.00220 -0.00190 0.00030
Cl11 -0.00084 0.00059 0.00059
Cl12 0.00068 -0.00170 0.00055
Cl13 0.00004 0.00004 0.00004
Cl14 0.00108 0.00231 -0.00195
Cl15 -0.00009 -0.00051 -0.00157
Cl16 -0.00030 0.00333 0.00305
Cl17 -0.00157 0.00006 -0.00092
Cl18 -0.00150 0.00056 -0.00043
Au1 -0.00086 0.00037 0.00098
Au2 0.00078 0.00012 -0.00042
Au3 0.00033 0.00035 0.00059
Au4 -0.00057 -0.00118 -0.00016
Au5 0.00045 0.00117 -0.00015
Au6 -0.00110 0.00019 0.00016
F1 -0.00029 -0.00011 -0.00082
F2 0.00186 -0.00303 0.00155
F3 -0.00064 -0.00157 0.00103
F4 -0.00129 -0.00003 -0.00080
F5 -0.00020 0.00074 0.00035
F6 -0.00134 -0.00029 0.00156
F7 -0.00168 0.00040 -0.00052
F8 0.00065 -0.00074 -0.00009
F9 -0.00765 0.00075 -0.00251
Tl1 -0.00045 -0.00068 -0.00400
Tl2 -0.00137 0.00184 -0.00217
Tl3 0.00151 -0.00150 0.00065
Tl4 0.00317 -0.00017 -0.00035
Tl5 0.00009 0.00157 0.00182
K1 0.00089 -0.00042 0.00024
K2 0.00009 0.00065 0.00066
K3 -0.00299 -0.00168 -0.00178
K4 0.00087 0.00109 -0.00035
K5 -0.00757 -0.00340 0.00016

Cl1 moved by -0.00007 0.01500 0.00002
Rb1 0.00179 0.00155 -0.00196
Rb2 0.00156 -0.00014 0.00098
Rb3 0.00039 -0.00014 0.00007
Rb4 0.00043 -0.00005 -0.00054
Rb5 0.00020 0.00053 -0.00225
Rb6 0.00051 0.00182 0.00009
Cs1 -0.00648 0.00923 0.00161
Cs2 0.00011 -0.00114 -0.00017
Cs3 0.00101 -0.00008 0.00044
Cs4 0.00086 -0.00022 -0.00030
Cs5 -0.00396 0.01183 0.00184
Cl1 0.00430 -0.03478 -0.00016
Cl2 0.00058 0.00135 0.00178
Cl3 -0.00152 0.00012 -0.00115
Cl4 0.00033 0.00007 0.00128
Cl5 0.00016 -0.00071 0.00110
Cl6 0.00076 0.00102 -0.00040
Cl7 0.00006 -0.00036 -0.00043
Cl8 -0.00062 -0.00091 0.00017
Cl9 -0.00105 -0.00125 0.00027
Cl10 -0.00022 -0.00146 0.00067
Cl11 -0.00072 0.00019 0.00088
Cl12 0.00133 -0.00072 0.00022
Cl13 0.00036 0.00043 0.00071
Cl14 -0.00083 0.00134 -0.00228
Cl15 -0.00121 0.00054 -0.00485
Cl16 -0.00084 0.00395 0.00287
Cl17 -0.00132 0.00041 -0.00057
Cl18 -0.00130 0.00112 -0.00048
Au1 -0.00077 -0.00054 0.00041
Au2 0.00067 0.00005 -0.00032
Au3 0.00029 0.00009 0.00071
Au4 -0.00011 -0.00007 -0.00068
Au5 0.00128 0.00173 0.00065
Au6 -0.00092 -0.00063 0.00022
F1 -0.00019 0.00089 0.00017
F2 0.00120 0.00086 -0.00052
F3 -0.00022 -0.00136 0.00036
F4 0.00062 0.00110 0.00047
F5 -0.00081 0.00151 0.00191
F6 0.00028 0.00048 -0.00158
F7 -0.00087 -0.00043 -0.00029
F8 0.00190 0.00135 0.00322
F9 -0.00099 -0.00312 0.00001
Tl1 0.00014 -0.00236 -0.00241
Tl2 -0.00133 0.00076 -0.00031
Tl3 -0.00023 -0.00190 -0.00077
Tl4 0.00061 0.00132 -0.00103
Tl5 -0.00022 0.00124 0.00054
K1 -0.00008 -0.00020 0.00040
K2 0.00021 0.00030 -0.00031
K3 -0.00026 0.00075 -0.00026
K4 0.00063 -0.00058 -0.00078
K5 0.00450 0.00525 0.00071

Cl1 moved by 0.00007 -0.01500 -0.00002
Rb1 -0.00355 -0.00230 0.00178
Rb2 0.00118 -0.00010 -0.00003
Rb3 0.00089 -0.00012 -0.00057
Rb4 0.00016 0.00043 0.00009
Rb5 0.00041 0.00227 -0.00226
Rb6 0.00098 -0.00065 -0.00116
Cs1 0.00549 -0.00899 -0.00019
Cs2 -0.00046 -0.00110 0.00145
Cs3 0.00049 0.00123 0.00052
Cs4 0.00064 0.00011 -0.00047
Cs5 0.00387 -0.01359 -0.00314
Cl1 -0.00327 0.03653 0.00163
Cl2 0.00004 -0.00094 -0.00189
Cl3 0.00045 -0.00168 0.00064
Cl4 0.00012 -0.00028 0.00120
Cl5 0.00095 -0.00066 0.00240
Cl6 0.00065 0.00117 0.00023
Cl7 -0.00002 -0.00023 -0.00032
Cl8 0.00065 0.00024 -0.00048
Cl9 -0.00116 -0.00072 -0.00047
Cl10 0.00041 -0.00023 0.00040
Cl11 0.00019 0.00020 -0.00123
Cl12 0.00065 -0.00152 0.00071
Cl13 0.00025 0.00029 -0.00022
Cl14 0.00039 -0.00117 0.00217
Cl15 -0.00045 -0.00170 0.00169
Cl16 -0.00142 0.00207 0.00294
Cl17 -0.00155 -0.00023 -0.00086
Cl18 -0.00144 0.00008 -0.00034
Au1 -0.00015 0.00040 0.00067
Au2 0.00079 0.00001 0.00006
Au3 0.00045 0.00003 0.00030
Au4 -0.00033 -0.00086 -0.00033
Au5 -0.00054 0.00065 -0.00126
Au6 -0.00066 0.00058 0.00064
F1 -0.00037 0.00036 -0.00039
F2 0.00017 -0.00411 0.00261
F3 -0.00008 -0.00089 0.00048
F4 -0.00084 0.00007 -0.00071
F5 0.00074 -0.00062 -0.00290
F6 -0.00052 0.00088 0.00092
F7 -0.00081 0.00020 0.00031
F8 -0.00120 -0.00002 -0.00071
F9 0.00056 0.00099 0.00073
Tl1 0.00001 0.00051 -0.00457
Tl2 -0.00103 0.00086 -0.00205
Tl3 0.00089 -0.00196 0.00063
Tl4 0.00001 0.00040 -0.00168
Tl5 0.00055 0.00072 0.00157
K1 -0.00038 -0.00062 0.00019
K2 0.00040 0.00081 0.00178
K3 0.00014 -0.00367 -0.00012
K4 0.00151 0.00183 -0.00036
K5 -0.00483 -0.00491 -0.00007

Cl1 moved by -0.00527 -0.00655 0.01242
Rb1 -0.01054 -0.00386 0.00709
Rb2 0.00103 0.00010 0.00006
Rb3 0.00113 0.00011 -0.00003
Rb4 0.00048 0.00009 -0.00002
Rb5 0.00055 0.00188 -0.00272
Rb6 -0.00239 0.00130 0.00826
Cs1 0.00037 -0.00183 0.00150
Cs2 -0.00007 -0.00155 0.00024
Cs3 0.00086 0.00059 0.00038
Cs4 0.00049 0.00015 -0.00073
Cs5 -0.00039 -0.00148 0.00016
Cl1 0.01776 0.01421 -0.02610
Cl2 0.00094 0.00080 -0.00069
Cl3 -0.00059 -0.00098 -0.00018
Cl4 0.00013 -0.00032 0.00152
Cl5 0.00104 -0.00076 0.00267
Cl6 0.00040 0.00077 0.00053
Cl7 0.00016 -0.00068 0.00032
Cl8 -0.00061 0.00047 -0.00022
Cl9 -0.00108 -0.00103 0.00117
Cl10 0.00051 -0.00031 -0.00003
Cl11 -0.00078 0.00108 -0.00017
Cl12 0.00075 -0.00171 0.00021
Cl13 0.00048 0.00069 0.00025
Cl14 0.00084 -0.00239 0.00243
Cl15 -0.00016 -0.00294 0.00253
Cl16 -0.00097 0.00286 0.00276
Cl17 -0.00128 -0.00009 -0.00050
Cl18 -0.00147 0.00037 -0.00049
Au1 -0.00074 0.00008 0.00133
Au2 0.00053 0.00031 -0.00091
Au3 0.00050 0.00066 0.00028
Au4 -0.00058 -0.00059 -0.00034
Au5 -0.00071 0.00056 -0.00166
Au6 -0.00077 0.00026 0.00041
F1 -0.00036 0.00092 0.00019
F2 0.00097 -0.00340 0.00125
F3 -0.00135 -0.00235 0.00170
F4 -0.00079 0.00022 -0.00094
F5 -0.00004 0.00038 -0.00065
F6 -0.00134 -0.00053 0.00100
F7 -0.00015 -0.00049 0.00041
F8 0.00091 0.00142 0.00039
F9 -0.00104 0.00016 -0.00157
Tl1 0.00011 0.00001 -0.00401
Tl2 -0.00092 0.00248 -0.00257
Tl3 0.00046 -0.00231 0.00027
Tl4 0.00075 0.00056 -0.00098
Tl5 -0.00005 0.00051 0.00077
K1 0.00031 -0.00043 -0.00012
K2 0.00031 0.00017 0.00051
K3 0.00018 -0.00207 0.00351
K4 0.00105 0.00100 -0.00029
K5 -0.00480 -0.00307 0.00179

Cl1 moved by 0.00527 0.00655 -0.01242
Rb1 0.00939 0.00329 -0.00760
Rb2 0.00172 -0.00034 0.00088
Rb3 0.00015 -0.00036 -0.00047
Rb4 0.00012 0.00028 -0.00042
Rb5 0.00006 0.00090 -0.00180
Rb6 0.00365 -0.00004 -0.00873
Cs1 -0.00097 0.00159 -0.00011
Cs2 -0.00028 -0.00069 0.00103
Cs3 0.00065 0.00057 0.00058
Cs4 0.00102 -0.00026 -0.00003
Cs5 0.00001 0.00048 -0.00124
Cl1 -0.01722 -0.01303 0.02730
Cl2 -0.00032 -0.00041 0.00053
Cl3 -0.00046 -0.00059 -0.00031
Cl4 0.00033 0.00010 0.00095
Cl5 0.00006 -0.00061 0.00082
Cl6 0.00102 0.00141 -0.00072
Cl7 -0.00012 0.00009 -0.00106
Cl8 0.00064 -0.00116 -0.00008
Cl9 -0.00113 -0.00094 -0.00138
Cl10 -0.00031 -0.00138 0.00110
Cl11 0.00024 -0.00067 -0.00018
Cl12 0.00123 -0.00052 0.00073
Cl13 0.00013 0.00003 0.00024
Cl14 -0.00126 0.00252 -0.00252
Cl15 -0.00151 0.00184 -0.00574
Cl16 -0.00130 0.00316 0.00304
Cl17 -0.00160 0.00028 -0.00093
Cl18 -0.00128 0.00083 -0.00034
Au1 -0.00017 -0.00022 -0.00025
Au2 0.00093 -0.00026 0.00065
Au3 0.00025 -0.00054 0.00073
Au4 0.00014 -0.00034 -0.00067
Au5 0.00146 0.00183 0.00106
Au6 -0.00080 -0.00031 0.00045
F1 -0.00021 0.00032 -0.00041
F2 0.00042 0.00015 0.00082
F3 0.00103 0.00010 -0.00084
F4 0.00057 0.00095 0.00070
F5 -0.00005 0.00052 -0.00030
F6 0.00109 0.00188 -0.00166
F7 -0.00154 0.00027 -0.00039
F8 -0.00018 -0.00010 0.00214
F9 0.00061 -0.00228 0.00231
Tl1 0.00003 -0.00186 -0.00295
Tl2 -0.00143 -0.00084 0.00021
Tl3 0.00020 -0.00154 -0.00041
Tl4 -0.00014 0.00115 -0.00173
Tl5 0.00039 0.00143 0.00135
K1 -0.00076 -0.00040 0.00071
K2 0.00031 0.00094 0.00095
K3 -0.00040 -0.00086 -0.00403
K4 0.00108 0.00025 -0.00085
K5 0.00457 0.00343 -0.00118

Cl2 moved by 0.01500 -0.00003 -0.00001
Rb1 -0.00067 0.00020 0.00031
Rb2 0.00146 0.00062 0.00014
Rb3 0.00037 -0.00012 -0.00024
Rb4 -0.00101 0.00018 -0.00040
Rb5 0.00028 0.00113 -0.00179
Rb6 0.00164 0.00118 -0.00032
Cs1 0.00232 0.00034 0.00251
Cs2 0.00151 -0.00206 -0.00157
Cs3 0.00073 0.00014 0.00073
Cs4 0.00099 -0.00035 -0.00062
Cs5 -0.00009 -0.00064 -0.00041
Cl1 -0.00055 0.00094 0.00113
Cl2 -0.08185 -0.01078 0.07302
Cl3 0.00016 -0.00129 0.00021
Cl4 0.00043 -0.00015 0.00132
Cl5 0.00075 -0.00076 0.00178
Cl6 0.00067 0.00083 -0.00019
Cl7 -0.00022 -0.00020 -0.00066
Cl8 -0.00022 -0.00050 -0.00071
Cl9 -0.00082 -0.00118 -0.00015
Cl10 0.00081 -0.00175 0.00042
Cl11 0.00243 0.00039 -0.00071
Cl12 0.00133 0.00075 -0.00832
Cl13 0.00188 0.00097 0.00130
Cl14 -0.00067 -0.00002 -0.00006
Cl15 -0.00100 -0.00068 -0.00144
Cl16 -0.00258 0.00313 0.00266
Cl17 0.00084 -0.00056 0.00069
Cl18 -0.00105 0.00109 -0.00040
Au1 0.06737 0.01016 -0.06703
Au2 0.00065 0.00010 -0.00017
Au3 0.00027 0.00015 0.00046
Au4 0.00017 -0.00023 -0.00046
Au5 0.00026 0.00125 -0.00040
Au6 -0.00028 0.00135 0.00014
F1 -0.00202 0.00186 0.00021
F2 0.00075 -0.00194 0.00194
F3 0.00036 -0.00084 -0.00020
F4 -0.00004 0.00066 0.00002
F5 0.00065 0.00117 -0.00130
F6 0.00037 0.00108 -0.00031
F7 -0.00062 -0.00021 0.00015
F8 0.00044 0.00085 0.00145
F9 0.00055 -0.00048 0.00094
Tl1 0.00015 -0.00005 -0.00451
Tl2 -0.00125 0.00049 -0.00096
Tl3 0.00056 -0.00215 -0.00041
Tl4 -0.00042 0.00102 -0.00160
Tl5 0.00513 -0.00370 0.00374
K1 -0.00118 -0.00053 0.00057
K2 -0.00053 0.00038 0.00092
K3 -0.00013 -0.00166 -0.00050
K4 0.00108 0.00051 -0.00100
K5 -0.00013 -0.00001 0.00006

Cl2 moved by -0.01500 0.00003 0.00001
Rb1 -0.00109 -0.00093 -0.00050
Rb2 0.00129 -0.00085 0.00080
Rb3 0.00091 -0.00013 -0.00026
Rb4 0.00162 0.00020 -0.00003
Rb5 0.00033 0.00167 -0.00274
Rb6 -0.00019 -0.00007 -0.00071
Cs1 -0.00307 -0.00056 -0.00128
Cs2 -0.00190 -0.00015 0.00294
Cs3 0.00078 0.00102 0.00022
Cs4 0.00051 0.00024 -0.00013
Cs5 -0.00027 -0.00042 -0.00068
Cl1 0.00129 0.00042 0.00011
Cl2 0.08050 0.01075 -0.06952
Cl3 -0.00123 -0.00027 -0.00070
Cl4 0.00002 -0.00006 0.00115
Cl5 0.00036 -0.00061 0.00171
Cl6 0.00075 0.00136 0.00002
Cl7 0.00025 -0.00039 -0.00008
Cl8 0.00025 -0.00018 0.00042
Cl9 -0.00139 -0.00079 -0.00006
Cl10 -0.00061 0.00007 0.00065
Cl11 -0.00303 0.00001 0.00037
Cl12 0.00069 -0.00293 0.00898
Cl13 -0.00124 -0.00025 -0.00080
Cl14 0.00022 0.00019 -0.00007
Cl15 -0.00066 -0.00049 -0.00167
Cl16 0.00034 0.00288 0.00314
Cl17 -0.00370 0.00074 -0.00210
Cl18 -0.00171 0.00010 -0.00043
Au1 -0.06630 -0.00972 0.06459
Au2 0.00081 -0.00005 -0.00009
Au3 0.00048 -0.00003 0.00055
Au4 -0.00063 -0.00070 -0.00055
Au5 0.00047 0.00113 -0.00021
Au6 -0.00131 -0.00139 0.00073
F1 0.00144 -0.00061 -0.00045
F2 0.00063 -0.00131 0.00014
F3 -0.00066 -0.00142 0.00106
F4 -0.00018 0.00051 -0.00026
F5 -0.00074 -0.00028 0.00035
F6 -0.00062 0.00027 -0.00034
F7 -0.00107 -0.00002 -0.00013
F8 0.00028 0.00047 0.00107
F9 -0.00104 -0.00165 -0.00021
Tl1 -0.00001 -0.00180 -0.00245
Tl2 -0.00111 0.00114 -0.00140
Tl3 0.00010 -0.00170 0.00027
Tl4 0.00105 0.00069 -0.00110
Tl5 -0.00466 0.00550 -0.00145
K1 0.00073 -0.00029 0.00002
K2 0.00115 0.00073 0.00054
K3 0.00001 -0.00126 0.00012
K4 0.00105 0.00074 -0.00014
K5 0.00008 0.00050 0.00058

Cl2 moved by -0.00007 0.01500 0.00002
Rb1 -0.00068 -0.00023 -0.00040
Rb2 0.00128 -0.00079 0.00072
Rb3 0.00063 -0.00045 -0.00033
Rb4 0.00000 0.00048 -0.00035
Rb5 0.00038 0.00140 -0.00166
Rb6 0.00229 0.00415 -0.00028
Cs1 0.00016 0.00085 0.00105
Cs2 -0.00097 -0.00066 0.00197
Cs3 0.00046 0.00054 0.00094
Cs4 0.00025 -0.00086 -0.00106
Cs5 -0.00017 -0.00110 -0.00051
Cl1 0.00057 0.00181 0.00203
Cl2 -0.00974 -0.01753 0.01525
Cl3 -0.00039 -0.00089 -0.00043
Cl4 -0.00004 -0.00010 0.00134
Cl5 0.00051 -0.00046 0.00172
Cl6 0.00069 0.00135 0.00011
Cl7 0.00012 -0.00001 -0.00057
Cl8 0.00008 -0.00027 -0.00011
Cl9 -0.00114 -0.00100 0.00000
Cl10 -0.00005 -0.00083 0.00075
Cl11 -0.00007 -0.00028 -0.00019
Cl12 0.00236 -0.00728 -0.00146
Cl13 0.00083 -0.00123 0.00107
Cl14 -0.00008 0.00068 -0.00014
Cl15 -0.00090 -0.00061 -0.00159
Cl16 -0.00222 0.00385 0.00146
Cl17 -0.00349 0.00078 -0.00233
Cl18 -0.00081 0.00102 -0.00039
Au1 0.00986 0.01332 -0.01069
Au2 0.00071 0.00008 -0.00028
Au3 0.00033 -0.00037 0.00052
Au4 -0.00019 -0.00067 -0.00045
Au5 0.00036 0.00110 -0.00021
Au6 -0.00064 0.00163 -0.00013
F1 0.00066 -0.00046 -0.00082
F2 0.00035 -0.00051 -0.00026
F3 0.00012 -0.00034 0.00004
F4 -0.00013 0.00065 -0.00016
F5 -0.00022 0.00034 -0.00061
F6 0.00014 0.00125 -0.00036
F7 -0.00075 0.00011 0.00015
F8 0.00033 0.00073 0.00117
F9 0.00000 -0.00119 0.00054
Tl1 0.00094 -0.00216 -0.00266
Tl2 -0.00119 -0.00011 -0.00103
Tl3 0.00035 -0.00159 0.00002
Tl4 0.00009 0.00092 -0.00146
Tl5 -0.00259 0.00577 -0.00074
K1 -0.00001 -0.00059 0.00016
K2 0.00053 0.00086 0.00084
K3 -0.00016 -0.00145 -0.00040
K4 0.00135 0.00057 -0.00001
K5 -0.00009 -0.00021 0.00023

Cl2 moved by 0.00007 -0.01500 -0.00002
Rb1 -0.00108 -0.00050 0.00022
Rb2 0.00147 0.00055 0.00022
Rb3 0.00064 0.00020 -0.00017
Rb4 0.00059 -0.00010 -0.00008
Rb5 0.00023 0.00139 -0.00286
Rb6 -0.00097 -0.00319 -0.00073
Cs1 -0.00076 -0.00105 0.00034
Cs2 0.00062 -0.00159 -0.00071
Cs3 0.00105 0.00062 0.00002
Cs4 0.00125 0.00075 0.00029
Cs5 -0.00020 0.00003 -0.00057
Cl1 0.00016 -0.00048 -0.00082
Cl2 0.01085 0.01840 -0.01595
Cl3 -0.00067 -0.00068 -0.00006
Cl4 0.00049 -0.00012 0.00113
Cl5 0.00060 -0.00091 0.00178
Cl6 0.00073 0.00084 -0.00028
Cl7 -0.00008 -0.00058 -0.00018
Cl8 -0.00005 -0.00041 -0.00020
Cl9 -0.00107 -0.00097 -0.00020
Cl10 0.00024 -0.00084 0.00032
Cl11 -0.00047 0.00068 -0.00017
Cl12 -0.00037 0.00501 0.00237
Cl13 -0.00022 0.00195 -0.00059
Cl14 -0.00037 -0.00052 0.00001
Cl15 -0.00076 -0.00056 -0.00151
Cl16 -0.00004 0.00217 0.00433
Cl17 0.00062 -0.00060 0.00091
Cl18 -0.00194 0.00017 -0.00044
Au1 -0.01121 -0.01368 0.01232
Au2 0.00075 -0.00002 0.00002
Au3 0.00041 0.00049 0.00049
Au4 -0.00026 -0.00026 -0.00056
Au5 0.00038 0.00128 -0.00040
Au6 -0.00093 -0.00167 0.00099
F1 -0.00124 0.00171 0.00060
F2 0.00103 -0.00273 0.00232
F3 -0.00043 -0.00191 0.00082
F4 -0.00009 0.00052 -0.00008
F5 0.00014 0.00056 -0.00035
F6 -0.00039 0.00010 -0.00029
F7 -0.00094 -0.00033 -0.00012
F8 0.00039 0.00059 0.00135
F9 -0.00048 -0.00092 0.00019
Tl1 -0.00080 0.00032 -0.00428
Tl2 -0.00116 0.00173 -0.00133
Tl3 0.00031 -0.00227 -0.00016
Tl4 0.00053 0.00078 -0.00124
Tl5 0.00301 -0.00384 0.00293
K1 -0.00045 -0.00023 0.00042
K2 0.00008 0.00025 0.00062
K3 0.00004 -0.00147 0.00001
K4 0.00078 0.00069 -0.00113
K5 0.00004 0.00070 0.00042

Cl2 moved by -0.00527 -0.00655 0.01242
Rb1 -0.00079 -0.00148 -0.00074
Rb2 0.00149 0.00065 0.00002
Rb3 0.00082 0.00010 -0.00026
Rb4 0.00142 -0.00001 0.00081
Rb5 0.00009 0.00197 -0.00358
Rb6 -0.00039 -0.00093 0.00005
Cs1 0.00097 -0.00035 0.00320
Cs2 -0.00304 0.00045 0.00523
Cs3 0.00124 0.00152 -0.00070
Cs4 0.00066 -0.00020 0.00021
Cs5 -0.00010 -0.00016 -0.00102
Cl1 0.00115 0.00161 0.00024
Cl2 0.08933 0.02481 -0.12302
Cl3 -0.00098 -0.00094 0.00010
Cl4 0.00023 -0.00011 0.00096
Cl5 0.00057 -0.00084 0.00177
Cl6 0.00071 0.00128 -0.00006
Cl7 -0.00012 -0.00081 0.00007
Cl8 0.00000 -0.00005 0.00070
Cl9 -0.00140 -0.00057 -0.00004
Cl10 -0.00052 0.00023 -0.00015
Cl11 -0.00239 0.00030 -0.00063
Cl12 -0.00698 -0.00125 0.00809
Cl13 0.00031 0.00185 -0.00092
Cl14 -0.00015 -0.00032 -0.00020
Cl15 -0.00059 -0.00054 -0.00108
Cl16 0.00149 0.00088 0.00507
Cl17 0.00076 -0.00081 0.00132
Cl18 -0.00237 -0.00033 -0.00068
Au1 -0.07968 -0.01802 0.10175
Au2 0.00079 -0.00009 0.00014
Au3 0.00045 0.00036 0.00058
Au4 -0.00044 -0.00053 -0.00033
Au5 0.00027 0.00130 -0.00063
Au6 -0.00124 -0.00271 0.00131
F1 0.00017 0.00098 0.00161
F2 0.00099 -0.00200 0.00086
F3 -0.00050 -0.00196 0.00101
F4 -0.00012 0.00028 0.00024
F5 -0.00077 -0.00051 0.00102
F6 -0.00050 0.00009 -0.00051
F7 -0.00108 -0.00020 0.00038
F8 0.00058 0.00068 0.00166
F9 -0.00042 -0.00060 0.00024
Tl1 -0.00073 -0.00062 -0.00228
Tl2 -0.00111 0.00157 -0.00135
Tl3 -0.00015 -0.00254 -0.00098
Tl4 0.00086 0.00043 -0.00161
Tl5 0.00052 -0.00185 0.00232
K1 -0.00021 0.00007 0.00061
K2 0.00049 0.00028 0.00029
K3 -0.00010 -0.00168 -0.00040
K4 0.00069 0.00097 -0.00118
K5 -0.00016 0.00038 0.00045

Cl2 moved by 0.00527 0.00655 -0.01242
Rb1 -0.00096 0.00075 0.00055
Rb2 0.00126 -0.00088 0.00092
Rb3 0.00046 -0.00036 -0.00024
Rb4 -0.00080 0.00039 -0.00124
Rb5 0.00053 0.00083 -0.00095
Rb6 0.00180 0.00200 -0.00108
Cs1 -0.00163 0.00013 -0.00182
Cs2 0.00255 -0.00259 -0.00372
Cs3 0.00027 -0.00036 0.00165
Cs4 0.00084 0.00009 -0.00097
Cs5 -0.00026 -0.00090 -0.00007
Cl1 -0.00041 -0.00025 0.00100
Cl2 -0.09515 -0.02516 0.13015
Cl3 -0.00008 -0.00063 -0.00059
Cl4 0.00022 -0.00011 0.00152
Cl5 0.00054 -0.00053 0.00173
Cl6 0.00071 0.00090 -0.00012
Cl7 0.00016 0.00022 -0.00082
Cl8 0.00003 -0.00062 -0.00099
Cl9 -0.00082 -0.00139 -0.00016
Cl10 0.00072 -0.00190 0.00121
Cl11 0.00181 0.00010 0.00026
Cl12 0.00933 -0.00097 -0.00755
Cl13 0.00030 -0.00111 0.00139
Cl14 -0.00029 0.00048 0.00006
Cl15 -0.00107 -0.00063 -0.00203
Cl16 -0.00377 0.00516 0.00070
Cl17 -0.00362 0.00099 -0.00273
Cl18 -0.00038 0.00152 -0.00015
Au1 0.08507 0.01855 -0.10779
Au2 0.00067 0.00014 -0.00039
Au3 0.00029 -0.00023 0.00043
Au4 -0.00002 -0.00040 -0.00068
Au5 0.00047 0.00108 0.00002
Au6 -0.00033 0.00273 -0.00046
F1 -0.00071 0.00026 -0.00180
F2 0.00041 -0.00126 0.00122
F3 0.00019 -0.00030 -0.00015
F4 -0.00010 0.00088 -0.00047
F5 0.00067 0.00139 -0.00196
F6 0.00025 0.00125 -0.00015
F7 -0.00061 -0.00002 -0.00037
F8 0.00014 0.00064 0.00087
F9 -0.00006 -0.00151 0.00049
Tl1 0.00086 -0.00122 -0.00468
Tl2 -0.00124 0.00006 -0.00101
Tl3 0.00080 -0.00132 0.00083
Tl4 -0.00024 0.00128 -0.00109
Tl5 -0.00019 0.00377 -0.00018
K1 -0.00024 -0.00089 -0.00002
K2 0.00013 0.00083 0.00117
K3 -0.00002 -0.00125 0.00001
K4 0.00144 0.00028 0.00003
K5 0.00010 0.00011 0.00020

Cl3 moved by 0.01500 -0.00003 -0.00001
Rb1 -0.00158 -0.00052 -0.00008
Rb2 0.00268 -0.00032 -0.00099
Rb3 0.00088 -0.00004 0.00019
Rb4 0.00341 0.00067 -0.00335
Rb5 -0.00079 0.00132 -0.00230
Rb6 0.00056 0.00096 -0.00121
Cs1 0.00714 -0.00532 0.00555
Cs2 -0.00045 -0.00098 0.00013
Cs3 0.00477 -0.00180 0.00113
Cs4 0.00085 0.00009 -0.00041
Cs5 -0.00082 -0.00054 -0.00039
Cl1 0.00128 -0.00031 0.00042
Cl2 0.00101 0.00034 -0.00024
Cl3 -0.02386 0.00550 0.00080
Cl4 -0.00009 0.00005 0.00150
Cl5 0.00049 -0.00074 0.00157
Cl6 0.00094 0.00120 0.00035
Cl7 0.00034 -0.00021 0.00058
Cl8 0.00027 -0.00065 -0.00015
Cl9 -0.00095 -0.00104 -0.00008
Cl10 0.00026 -0.00063 0.00029
Cl11 -0.00086 0.00036 0.00037
Cl12 0.00432 -0.00028 -0.00127
Cl13 0.00049 0.00051 -0.00029
Cl14 -0.00020 0.00008 0.00000
Cl15 -0.00037 -0.00073 -0.00189
Cl16 0.00061 0.00348 0.00379
Cl17 -0.00104 0.00083 -0.00238
Cl18 -0.00064 0.00055 -0.00055
Au1 -0.00096 -0.00002 0.00209
Au2 0.00060 0.00009 -0.00020
Au3 0.00027 -0.00026 0.00027
Au4 -0.00044 -0.00053 -0.00048
Au5 0.00051 0.00133 -0.00002
Au6 -0.00213 -0.00015 -0.00026
F1 -0.00083 0.00046 0.00064
F2 0.00098 -0.00138 0.00164
F3 0.00017 -0.00115 0.00050
F4 -0.00133 0.00072 -0.00036
F5 0.00084 0.00037 -0.00028
F6 -0.00023 0.00049 -0.00027
F7 -0.00229 -0.00126 0.00028
F8 0.00016 0.00133 0.00095
F9 -0.00272 -0.00163 -0.00085
Tl1 -0.00016 -0.00113 -0.00431
Tl2 -0.00146 0.00088 -0.00129
Tl3 0.00101 -0.00206 0.00005
Tl4 0.00496 0.00153 -0.00127
Tl5 0.00068 0.00057 0.00104
K1 -0.00021 -0.00036 0.00061
K2 0.00014 0.00025 0.00083
K3 0.00012 -0.00098 0.00010
K4 0.00344 0.00098 -0.00083
K5 0.00025 0.00013 0.00032

Cl3 moved by -0.01500 0.00003 0.00001
Rb1 -0.00019 -0.00020 -0.00009
Rb2 0.00005 0.00009 0.00198
Rb3 0.00039 -0.00022 -0.00069
Rb4 -0.00285 -0.00032 0.00305
Rb5 0.00140 0.00147 -0.00221
Rb6 0.00092 0.00022 0.00017
Cs1 -0.00750 0.00485 -0.00395
Cs2 0.00010 -0.00126 0.00115
Cs3 -0.00340 0.00313 -0.00021
Cs4 0.00065 -0.00021 -0.00036
Cs5 0.00045 -0.00053 -0.00070
Cl1 -0.00055 0.00165 0.00081
Cl2 -0.00039 0.00006 0.00011
Cl3 0.02279 -0.00701 -0.00165
Cl4 0.00054 -0.00027 0.00096
Cl5 0.00061 -0.00063 0.00193
Cl6 0.00049 0.00099 -0.00052
Cl7 -0.00030 -0.00037 -0.00134
Cl8 -0.00024 -0.00002 -0.00016
Cl9 -0.00126 -0.00093 -0.00013
Cl10 -0.00005 -0.00106 0.00078
Cl11 0.00031 0.00004 -0.00072
Cl12 -0.00245 -0.00198 0.00224
Cl13 0.00012 0.00021 0.00078
Cl14 -0.00025 0.00008 -0.00013
Cl15 -0.00129 -0.00044 -0.00123
Cl16 -0.00286 0.00255 0.00202
Cl17 -0.00184 -0.00064 0.00094
Cl18 -0.00210 0.00065 -0.00027
Au1 0.00004 -0.00013 -0.00102
Au2 0.00087 -0.00004 -0.00005
Au3 0.00048 0.00038 0.00074
Au4 -0.00002 -0.00040 -0.00054
Au5 0.00023 0.00105 -0.00058
Au6 0.00054 0.00010 0.00112
F1 0.00026 0.00078 -0.00086
F2 0.00040 -0.00186 0.00044
F3 -0.00047 -0.00110 0.00034
F4 0.00111 0.00045 0.00013
F5 -0.00092 0.00053 -0.00069
F6 -0.00002 0.00086 -0.00039
F7 0.00059 0.00105 -0.00025
F8 0.00056 -0.00001 0.00157
F9 0.00223 -0.00048 0.00158
Tl1 0.00031 -0.00072 -0.00267
Tl2 -0.00090 0.00075 -0.00106
Tl3 -0.00035 -0.00179 -0.00019
Tl4 -0.00434 0.00013 -0.00144
Tl5 -0.00035 0.00138 0.00107
K1 -0.00024 -0.00046 -0.00002
K2 0.00047 0.00087 0.00063
K3 -0.00024 -0.00194 -0.00048
K4 -0.00125 0.00038 -0.00032
K5 -0.00030 0.00037 0.00033

Cl3 moved by -0.00007 0.01500 0.00002
Rb1 -0.00191 -0.00041 -0.00005
Rb2 0.00095 0.00235 0.00395
Rb3 0.00083 -0.00135 -0.00050
Rb4 0.00116 0.00179 -0.00177
Rb5 0.00037 0.00201 -0.00205
Rb6 0.00080 0.00030 0.00007
Cs1 -0.00595 0.00576 -0.00307
Cs2 -0.00015 -0.00156 0.00102
Cs3 -0.00194 0.00339 0.00014
Cs4 0.00090 -0.00041 -0.00138
Cs5 -0.00030 -0.00121 -0.00077
Cl1 -0.00016 0.00158 0.00064
Cl2 -0.00020 0.00009 -0.00053
Cl3 0.00573 -0.01981 0.00176
Cl4 0.00056 0.00004 0.00385
Cl5 0.00046 -0.00065 0.00197
Cl6 0.00157 0.00106 0.00142
Cl7 -0.00014 -0.00117 -0.00083
Cl8 0.00065 0.00232 -0.00007
Cl9 -0.00103 -0.00101 0.00051
Cl10 0.00057 -0.00056 -0.00004
Cl11 -0.00006 -0.00003 -0.00105
Cl12 0.00160 -0.00171 0.00022
Cl13 0.00025 0.00057 0.00015
Cl14 -0.00008 0.00030 -0.00008
Cl15 -0.00099 -0.00077 -0.00118
Cl16 -0.00064 0.00273 0.00340
Cl17 -0.00070 -0.00008 -0.00242
Cl18 -0.00175 0.00049 0.00012
Au1 -0.00043 -0.00012 0.00059
Au2 0.00059 0.00067 -0.00121
Au3 0.00037 0.00094 0.00026
Au4 -0.00043 -0.00075 -0.00038
Au5 0.00037 0.00132 -0.00057
Au6 -0.00085 0.00011 0.00041
F1 0.00041 0.00215 -0.00112
F2 0.00142 -0.00116 0.00218
F3 -0.00020 -0.00105 0.00025
F4 -0.00036 0.00394 -0.00085
F5 -0.00061 0.00088 -0.00091
F6 -0.00008 0.00101 -0.00044
F7 -0.00253 0.00031 0.00286
F8 0.00034 0.00232 0.00080
F9 -0.00259 0.00025 -0.00060
Tl1 -0.00052 -0.00079 -0.00450
Tl2 -0.00114 0.00060 -0.00148
Tl3 0.00033 -0.00459 0.00078
Tl4 0.00298 0.00094 -0.00225
Tl5 0.00025 0.00079 0.00224
K1 -0.00034 -0.00046 0.00085
K2 0.00013 0.00024 0.00111
K3 0.00086 -0.00248 -0.00071
K4 0.00156 0.00226 -0.00098
K5 0.00008 -0.00133 0.00021

Cl3 moved by 0.00007 -0.01500 -0.00002
Rb1 0.00016 -0.00032 -0.00013
Rb2 0.00180 -0.00257 -0.00300
Rb3 0.00045 0.00110 -0.00002
Rb4 -0.00057 -0.00140 0.00134
Rb5 0.00024 0.00079 -0.00246
Rb6 0.00068 0.00088 -0.00111
Cs1 0.00555 -0.00608 0.00458
Cs2 -0.00020 -0.00068 0.00027
Cs3 0.00325 -0.00204 0.00077
Cs4 0.00060 0.00030 0.00063
Cs5 -0.00006 0.00014 -0.00031
Cl1 0.00088 -0.00023 0.00059
Cl2 0.00082 0.00030 0.00038
Cl3 -0.00694 0.01808 -0.00229
Cl4 -0.00011 -0.00026 -0.00136
Cl5 0.00064 -0.00073 0.00154
Cl6 -0.00016 0.00113 -0.00162
Cl7 0.00019 0.00058 0.00009
Cl8 -0.00063 -0.00301 -0.00024
Cl9 -0.00118 -0.00096 -0.00072
Cl10 -0.00037 -0.00113 0.00111
Cl11 -0.00048 0.00044 0.00068
Cl12 0.00038 -0.00051 0.00071
Cl13 0.00037 0.00015 0.00032
Cl14 -0.00037 -0.00013 -0.00005
Cl15 -0.00067 -0.00040 -0.00193
Cl16 -0.00164 0.00328 0.00240
Cl17 -0.00218 0.00025 0.00100
Cl18 -0.00099 0.00071 -0.00095
Au1 -0.00048 -0.00002 0.00051
Au2 0.00087 -0.00061 0.00096
Au3 0.00037 -0.00083 0.00074
Au4 -0.00002 -0.00017 -0.00064
Au5 0.00036 0.00105 -0.00004
Au6 -0.00073 -0.00015 0.00046
F1 -0.00099 -0.00092 0.00087
F2 -0.00003 -0.00209 -0.00008
F3 -0.00010 -0.00120 0.00060
F4 0.00014 -0.00276 0.00061
F5 0.00052 0.00002 -0.00006
F6 -0.00016 0.00034 -0.00021
F7 0.00086 -0.00052 -0.00287
F8 0.00038 -0.00100 0.00171
F9 0.00213 -0.00235 0.00135
Tl1 0.00067 -0.00105 -0.00247
Tl2 -0.00121 0.00102 -0.00088
Tl3 0.00033 0.00075 -0.00091
Tl4 -0.00247 0.00051 -0.00049
Tl5 0.00008 0.00116 -0.00011
K1 -0.00012 -0.00037 -0.00027
K2 0.00048 0.00088 0.00036
K3 -0.00099 -0.00045 0.00033
K4 0.00076 -0.00072 -0.00017
K5 -0.00014 0.00183 0.00043

Cl3 moved by -0.00527 -0.00655 0.01242
Rb1 -0.00046 -0.00022 0.00006
Rb2 -0.00016 0.00059 0.01163
Rb3 0.00062 0.00011 -0.00022
Rb4 -0.00398 -0.00141 0.00757
Rb5 0.00068 0.00117 -0.00205
Rb6 0.00054 0.00100 -0.00105
Cs1 0.00330 -0.00341 0.00379
Cs2 -0.00036 -0.00089 0.00028
Cs3 0.00087 -0.00010 0.00155
Cs4 0.00072 -0.00055 -0.00051
Cs5 -0.00001 -0.00023 -0.00039
Cl1 0.00076 -0.00011 0.00056
Cl2 0.00066 0.00004 0.00061
Cl3 0.00602 0.00708 -0.02960
Cl4 0.00054 0.00085 0.00223
Cl5 -0.00001 -0.00031 0.00220
Cl6 0.00031 0.00131 -0.00081
Cl7 0.00083 0.00004 0.00019
Cl8 -0.00018 -0.00135 -0.00019
Cl9 -0.00115 -0.00102 0.00005
Cl10 -0.00029 -0.00127 0.00092
Cl11 0.00018 -0.00031 0.00106
Cl12 -0.00106 -0.00134 0.00072
Cl13 -0.00060 -0.00033 0.00161
Cl14 -0.00018 0.00004 0.00031
Cl15 -0.00105 -0.00034 -0.00194
Cl16 -0.00176 0.00316 0.00234
Cl17 -0.00303 -0.00109 0.00160
Cl18 -0.00163 0.00094 -0.00065
Au1 -0.00036 -0.00006 -0.00006
Au2 0.00075 0.00014 -0.00053
Au3 0.00029 -0.00081 0.00058
Au4 0.00003 -0.00014 -0.00074
Au5 0.00060 0.00092 -0.00012
Au6 -0.00026 -0.00001 0.00057
F1 -0.00027 -0.00049 0.00028
F2 0.00036 -0.00170 0.00013
F3 -0.00025 -0.00091 0.00084
F4 0.00035 -0.00092 -0.00017
F5 -0.00002 0.00010 -0.00031
F6 -0.00016 0.00047 -0.00010
F7 0.00070 0.00187 -0.00154
F8 0.00028 -0.00040 0.00149
F9 0.00047 -0.00170 0.00037
Tl1 -0.00011 -0.00131 -0.00310
Tl2 -0.00105 0.00053 -0.00153
Tl3 0.00026 -0.00053 -0.00043
Tl4 -0.00231 -0.00007 0.00116
Tl5 -0.00002 0.00233 -0.00035
K1 0.00014 -0.00004 -0.00053
K2 0.00064 0.00116 0.00021
K3 -0.00022 -0.00138 0.00017
K4 0.00017 -0.00002 0.00130
K5 -0.00010 0.00097 0.00051

Cl3 moved by 0.00527 0.00655 -0.01242
Rb1 -0.00131 -0.00050 -0.00023
Rb2 0.00296 -0.00100 -0.01127
Rb3 0.00066 -0.00036 -0.00028
Rb4 0.00425 0.00173 -0.00742
Rb5 -0.00008 0.00162 -0.00247
Rb6 0.00094 0.00018 0.00001
Cs1 -0.00384 0.00318 -0.00242
Cs2 0.00000 -0.00135 0.00099
Cs3 0.00064 0.00126 -0.00058
Cs4 0.00079 0.00044 -0.00026
Cs5 -0.00036 -0.00083 -0.00069
Cl1 -0.00004 0.00146 0.00068
Cl2 -0.00004 0.00035 -0.00076
Cl3 -0.00693 -0.00849 0.02912
Cl4 -0.00008 -0.00106 0.00024
Cl5 0.00113 -0.00106 0.00129
Cl6 0.00111 0.00088 0.00063
Cl7 -0.00079 -0.00062 -0.00093
Cl8 0.00021 0.00067 -0.00012
Cl9 -0.00105 -0.00095 -0.00025
Cl10 0.00050 -0.00042 0.00015
Cl11 -0.00071 0.00071 -0.00141
Cl12 0.00301 -0.00089 0.00021
Cl13 0.00120 0.00105 -0.00111
Cl14 -0.00027 0.00012 -0.00044
Cl15 -0.00061 -0.00083 -0.00117
Cl16 -0.00051 0.00286 0.00346
Cl17 0.00018 0.00128 -0.00306
Cl18 -0.00112 0.00026 -0.00018
Au1 -0.00056 -0.00008 0.00115
Au2 0.00071 -0.00009 0.00028
Au3 0.00046 0.00093 0.00042
Au4 -0.00048 -0.00078 -0.00028
Au5 0.00013 0.00146 -0.00049
Au6 -0.00132 -0.00003 0.00030
F1 -0.00030 0.00174 -0.00050
F2 0.00103 -0.00155 0.00195
F3 -0.00005 -0.00134 0.00001
F4 -0.00057 0.00208 -0.00006
F5 -0.00006 0.00080 -0.00065
F6 -0.00008 0.00088 -0.00056
F7 -0.00238 -0.00209 0.00157
F8 0.00044 0.00172 0.00103
F9 -0.00096 -0.00041 0.00036
Tl1 0.00026 -0.00054 -0.00387
Tl2 -0.00131 0.00109 -0.00083
Tl3 0.00041 -0.00332 0.00028
Tl4 0.00292 0.00172 -0.00386
Tl5 0.00037 -0.00039 0.00247
K1 -0.00060 -0.00078 0.00111
K2 -0.00004 -0.00005 0.00125
K3 0.00010 -0.00155 -0.00055
K4 0.00205 0.00140 -0.00244
K5 0.00005 -0.00048 0.00014

Cl4 moved by 0.01500 -0.00003 -0.00001
Rb1 -0.00091 -0.00029 -0.00014
Rb2 0.00120 -0.00017 0.00043
Rb3 0.00122 -0.00048 -0.00043
Rb4 0.00298 0.00435 0.00013
Rb5 0.00032 0.00137 -0.00227
Rb6 0.00074 0.00040 -0.00045
Cs1 -0.00011 0.00015 0.00082
Cs2 -0.00006 -0.00095 0.00031
Cs3 0.00043 0.00057 -0.00027
Cs4 -0.00040 0.00005 -0.00037
Cs5 -0.00065 -0.00071 -0.00016
Cl1 0.00040 0.00078 0.00057
Cl2 0.00051 -0.00007 -0.00012
Cl3 -0.00084 -0.00045 0.00017
Cl4 -0.02402 -0.00427 -0.01372
Cl5 0.00089 -0.00143 0.00096
Cl6 0.00068 0.00114 0.00068
Cl7 0.00014 -0.00003 -0.00029
Cl8 0.00019 -0.00043 0.00011
Cl9 -0.00763 -0.00095 0.00103
Cl10 0.00042 -0.00074 0.00041
Cl11 -0.00073 0.00026 -0.00030
Cl12 0.00132 -0.00124 0.00058
Cl13 0.00085 0.00076 -0.00016
Cl14 0.00050 0.00082 -0.00028
Cl15 -0.00095 -0.00060 -0.00162
Cl16 -0.00065 0.00299 0.00236
Cl17 -0.00151 0.00008 -0.00077
Cl18 0.00357 0.00162 0.00070
Au1 -0.00065 0.00004 0.00070
Au2 0.01300 -0.00408 0.01321
Au3 0.00045 -0.00015 0.00054
Au4 -0.00062 -0.00068 -0.00020
Au5 0.00056 0.00107 0.00002
Au6 -0.00144 -0.00126 -0.00067
F1 -0.00022 0.00061 -0.00002
F2 0.00271 0.00085 -0.00185
F3 -0.00056 0.00021 0.00072
F4 -0.00032 0.00026 0.00057
F5 -0.00001 0.00051 -0.00054
F6 -0.00079 0.00075 -0.00085
F7 -0.00084 -0.00006 0.00011
F8 0.00015 0.00063 0.00106
F9 -0.00032 -0.00110 0.00036
Tl1 0.00676 -0.00110 -0.00165
Tl2 0.00070 0.00210 0.00024
Tl3 0.00039 -0.00177 -0.00025
Tl4 0.00024 0.00080 -0.00153
Tl5 -0.00010 0.00072 0.00102
K1 0.00005 -0.00043 0.00045
K2 0.00041 0.00043 0.00098
K3 0.00000 -0.00149 -0.00004
K4 0.00204 0.00068 -0.00086
K5 0.00051 -0.00002 0.00053

Cl4 moved by -0.01500 0.00003 0.00001
Rb1 -0.00085 -0.00042 -0.00003
Rb2 0.00155 -0.00007 0.00051
Rb3 0.00004 0.00028 -0.00010
Rb4 -0.00246 -0.00415 -0.00059
Rb5 0.00029 0.00142 -0.00223
Rb6 0.00075 0.00078 -0.00060
Cs1 -0.00050 -0.00035 0.00055
Cs2 -0.00027 -0.00129 0.00096
Cs3 0.00107 0.00058 0.00123
Cs4 0.00189 -0.00016 -0.00042
Cs5 0.00028 -0.00036 -0.00091
Cl1 0.00033 0.00057 0.00067
Cl2 0.00011 0.00046 -0.00002
Cl3 -0.00022 -0.00111 -0.00066
Cl4 0.02444 0.00396 0.01701
Cl5 0.00023 0.00006 0.00255
Cl6 0.00073 0.00106 -0.00084
Cl7 -0.00011 -0.00056 -0.00046
Cl8 -0.00016 -0.00025 -0.00042
Cl9 0.00541 -0.00102 -0.00125
Cl10 -0.00021 -0.00095 0.00065
Cl11 0.00019 0.00016 -0.00005
Cl12 0.00066 -0.00099 0.00036
Cl13 -0.00022 -0.00004 0.00065
Cl14 -0.00095 -0.00064 0.00015
Cl15 -0.00071 -0.00058 -0.00149
Cl16 -0.00165 0.00301 0.00341
Cl17 -0.00136 0.00011 -0.00065
Cl18 -0.00646 -0.00044 -0.00156
Au1 -0.00027 -0.00018 0.00039
Au2 -0.01173 0.00430 -0.01424
Au3 0.00029 0.00027 0.00046
Au4 0.00016 -0.00025 -0.00081
Au5 0.00017 0.00130 -0.00063
Au6 -0.00013 0.00125 0.00156
F1 -0.00035 0.00063 -0.00021
F2 -0.00130 -0.00404 0.00386
F3 0.00026 -0.00248 0.00012
F4 0.00010 0.00091 -0.00082
F5 -0.00007 0.00039 -0.00043
F6 0.00055 0.00058 0.00020
F7 -0.00084 -0.00016 -0.00009
F8 0.00057 0.00069 0.00145
F9 -0.00016 -0.00102 0.00037
Tl1 -0.00613 -0.00077 -0.00520
Tl2 -0.00308 -0.00046 -0.00256
Tl3 0.00026 -0.00208 0.00011
Tl4 0.00038 0.00091 -0.00117
Tl5 0.00043 0.00122 0.00109
K1 -0.00051 -0.00040 0.00014
K2 0.00020 0.00067 0.00049
K3 -0.00013 -0.00143 -0.00033
K4 0.00009 0.00057 -0.00030
K5 -0.00056 0.00051 0.00011

Cl4 moved by -0.00007 0.01500 0.00002
Rb1 -0.00070 -0.00031 -0.00002
Rb2 0.00138 -0.00026 0.00027
Rb3 -0.00004 0.00187 -0.00011
Rb4 0.00477 0.00839 0.00030
Rb5 0.00036 0.00121 -0.00256
Rb6 0.00057 -0.00001 -0.00037
Cs1 0.00016 -0.00082 0.00020
Cs2 0.00018 -0.00122 0.00096
Cs3 0.00088 0.00083 0.00063
Cs4 0.00071 0.00025 -0.00031
Cs5 -0.00026 -0.00059 -0.00035
Cl1 0.00041 0.00085 0.00047
Cl2 0.00026 0.00021 -0.00009
Cl3 -0.00037 -0.00063 0.00105
Cl4 -0.00359 -0.02584 0.02608
Cl5 0.00010 -0.00028 0.00247
Cl6 0.00092 0.00056 0.00007
Cl7 0.00018 -0.00004 -0.00029
Cl8 -0.00017 -0.00027 -0.00056
Cl9 -0.00133 -0.00641 -0.00526
Cl10 0.00012 -0.00043 0.00051
Cl11 -0.00062 0.00165 -0.00060
Cl12 0.00120 -0.00113 0.00074
Cl13 0.00092 0.00064 -0.00023
Cl14 -0.00020 0.00006 -0.00012
Cl15 -0.00080 -0.00074 -0.00118
Cl16 -0.00128 0.00287 0.00290
Cl17 -0.00148 0.00027 -0.00072
Cl18 -0.00158 0.00018 -0.00046
Au1 -0.00047 -0.00007 0.00055
Au2 -0.00186 0.01535 -0.02196
Au3 0.00061 0.00021 0.00063
Au4 -0.00027 -0.00056 -0.00042
Au5 0.00018 0.00139 -0.00080
Au6 -0.00062 0.00009 0.00058
F1 -0.00030 0.00063 -0.00027
F2 0.00337 -0.00164 0.00057
F3 -0.00072 0.00111 0.00092
F4 -0.00008 0.00071 -0.00109
F5 -0.00010 0.00057 -0.00066
F6 0.00020 0.00188 0.00003
F7 -0.00094 -0.00021 0.00019
F8 0.00053 0.00072 0.00094
F9 -0.00013 -0.00075 0.00028
Tl1 -0.00095 0.00048 -0.00407
Tl2 0.00018 0.00180 -0.00108
Tl3 0.00023 -0.00204 0.00041
Tl4 0.00027 0.00065 -0.00155
Tl5 0.00000 0.00061 0.00119
K1 -0.00004 -0.00120 0.00026
K2 0.00020 0.00026 0.00116
K3 -0.00034 -0.00136 -0.00007
K4 0.00091 0.00094 -0.00034
K5 -0.00053 -0.00042 0.00114

Cl4 moved by 0.00007 -0.01500 -0.00002
Rb1 -0.00106 -0.00041 -0.00015
Rb2 0.00137 0.00001 0.00067
Rb3 0.00123 -0.00198 -0.00044
Rb4 -0.00449 -0.00845 -0.00078
Rb5 0.00026 0.00157 -0.00196
Rb6 0.00090 0.00118 -0.00067
Cs1 -0.00078 0.00062 0.00118
Cs2 -0.00053 -0.00102 0.00031
Cs3 0.00064 0.00033 0.00034
Cs4 0.00080 -0.00036 -0.00045
Cs5 -0.00010 -0.00047 -0.00074
Cl1 0.00032 0.00050 0.00076
Cl2 0.00036 0.00018 -0.00006
Cl3 -0.00069 -0.00093 -0.00155
Cl4 0.00450 0.02544 -0.02307
Cl5 0.00100 -0.00108 0.00104
Cl6 0.00050 0.00162 -0.00025
Cl7 -0.00014 -0.00054 -0.00045
Cl8 0.00019 -0.00041 0.00024
Cl9 -0.00087 0.00446 0.00508
Cl10 0.00008 -0.00126 0.00056
Cl11 0.00008 -0.00125 0.00026
Cl12 0.00077 -0.00110 0.00019
Cl13 -0.00030 0.00008 0.00072
Cl14 -0.00026 0.00010 -0.00001
Cl15 -0.00086 -0.00043 -0.00193
Cl16 -0.00098 0.00315 0.00291
Cl17 -0.00139 -0.00009 -0.00071
Cl18 -0.00116 0.00102 -0.00036
Au1 -0.00044 -0.00008 0.00054
Au2 0.00328 -0.01489 0.02117
Au3 0.00014 -0.00008 0.00038
Au4 -0.00018 -0.00036 -0.00060
Au5 0.00055 0.00098 0.00019
Au6 -0.00096 -0.00014 0.00030
F1 -0.00027 0.00062 0.00005
F2 -0.00195 -0.00162 0.00152
F3 0.00041 -0.00334 -0.00007
F4 -0.00014 0.00047 0.00083
F5 0.00002 0.00033 -0.00030
F6 -0.00043 -0.00051 -0.00067
F7 -0.00074 -0.00002 -0.00017
F8 0.00019 0.00060 0.00158
F9 -0.00035 -0.00136 0.00045
Tl1 0.00105 -0.00232 -0.00292
Tl2 -0.00254 -0.00018 -0.00126
Tl3 0.00043 -0.00182 -0.00054
Tl4 0.00035 0.00106 -0.00115
Tl5 0.00034 0.00133 0.00093
K1 -0.00041 0.00038 0.00032
K2 0.00041 0.00085 0.00030
K3 0.00021 -0.00156 -0.00031
K4 0.00121 0.00031 -0.00078
K5 0.00047 0.00091 -0.00049

Cl4 moved by -0.00527 -0.00655 0.01242
Rb1 -0.00140 -0.00068 -0.00072
Rb2 0.00148 -0.00024 0.00013
Rb3 0.00016 0.00018 0.00019
Rb4 -0.00307 -0.00567 0.00019
Rb5 0.00029 0.00128 -0.00264
Rb6 0.00058 0.00062 -0.00027
Cs1 -0.00014 -0.00063 0.00085
Cs2 -0.00102 -0.00071 0.00057
Cs3 -0.00015 0.00060 -0.00072
Cs4 0.00131 -0.00013 -0.00025
Cs5 0.00018 0.00000 -0.00129
Cl1 0.00016 0.00059 0.00093
Cl2 0.00033 0.00037 -0.00025
Cl3 -0.00027 0.00117 0.00125
Cl4 -0.00291 0.03357 -0.14651
Cl5 0.00018 -0.00003 0.00168
Cl6 0.00091 0.00101 -0.00046
Cl7 0.00013 -0.00010 -0.00020
Cl8 0.00050 -0.00064 0.00035
Cl9 0.00257 -0.00067 0.01235
Cl10 0.00013 -0.00103 0.00049
Cl11 0.00001 -0.00098 -0.00055
Cl12 0.00093 -0.00088 0.00045
Cl13 -0.00066 -0.00031 0.00045
Cl14 -0.00026 -0.00007 -0.00013
Cl15 -0.00091 -0.00028 -0.00147
Cl16 -0.00159 0.00310 0.00296
Cl17 -0.00168 0.00011 -0.00028
Cl18 -0.00179 0.00067 -0.00076
Au1 -0.00041 -0.00012 0.00062
Au2 0.00418 -0.02981 0.13138
Au3 0.00042 -0.00006 0.00056
Au4 -0.00015 -0.00048 -0.00060
Au5 0.00050 0.00144 0.00007
Au6 -0.00051 -0.00001 0.00032
F1 -0.00021 0.00061 0.00037
F2 -0.00434 -0.00329 0.00159
F3 -0.00055 -0.00022 0.00093
F4 0.00019 -0.00132 0.00279
F5 0.00019 0.00009 -0.00002
F6 -0.00098 0.00009 -0.00192
F7 -0.00112 -0.00004 0.00014
F8 -0.00029 0.00003 0.00204
F9 -0.00034 -0.00129 0.00056
Tl1 0.00297 -0.00133 -0.00119
Tl2 0.00155 0.00274 0.00027
Tl3 0.00043 -0.00134 -0.00123
Tl4 0.00023 0.00062 -0.00151
Tl5 0.00042 0.00123 0.00089
K1 -0.00008 -0.00020 0.00052
K2 0.00073 0.00150 0.00031
K3 0.00090 -0.00161 -0.00082
K4 0.00175 0.00082 -0.00220
K5 0.00053 0.00178 -0.00027

Cl4 moved by 0.00527 0.00655 -0.01242
Rb1 -0.00036 -0.00005 0.00055
Rb2 0.00126 0.00000 0.00082
Rb3 0.00112 -0.00043 -0.00071
Rb4 0.00358 0.00591 -0.00071
Rb5 0.00032 0.00152 -0.00187
Rb6 0.00090 0.00055 -0.00078
Cs1 -0.00047 0.00043 0.00052
Cs2 0.00067 -0.00153 0.00072
Cs3 0.00168 0.00056 0.00170
Cs4 0.00019 0.00002 -0.00051
Cs5 -0.00055 -0.00106 0.00020
Cl1 0.00056 0.00076 0.00031
Cl2 0.00029 0.00002 0.00011
Cl3 -0.00080 -0.00278 -0.00177
Cl4 0.00206 -0.03271 0.14045
Cl5 0.00094 -0.00135 0.00182
Cl6 0.00050 0.00118 0.00028
Cl7 -0.00009 -0.00049 -0.00055
Cl8 -0.00047 -0.00004 -0.00067
Cl9 -0.00464 -0.00134 -0.01207
Cl10 0.00007 -0.00066 0.00058
Cl11 -0.00055 0.00138 0.00020
Cl12 0.00104 -0.00135 0.00049
Cl13 0.00128 0.00104 0.00004
Cl14 -0.00019 0.00023 0.00000
Cl15 -0.00075 -0.00089 -0.00165
Cl16 -0.00066 0.00292 0.00285
Cl17 -0.00120 0.00007 -0.00115
Cl18 -0.00095 0.00053 -0.00007
Au1 -0.00051 -0.00002 0.00047
Au2 -0.00157 0.02883 -0.12331
Au3 0.00032 0.00019 0.00044
Au4 -0.00030 -0.00044 -0.00042
Au5 0.00022 0.00095 -0.00066
Au6 -0.00108 -0.00003 0.00055
F1 -0.00037 0.00064 -0.00061
F2 0.00588 0.00009 0.00049
F3 0.00025 -0.00206 -0.00009
F4 -0.00042 0.00256 -0.00312
F5 -0.00027 0.00081 -0.00095
F6 0.00075 0.00127 0.00130
F7 -0.00057 -0.00019 -0.00013
F8 0.00101 0.00130 0.00047
F9 -0.00014 -0.00082 0.00017
Tl1 -0.00287 -0.00050 -0.00587
Tl2 -0.00393 -0.00107 -0.00266
Tl3 0.00023 -0.00252 0.00111
Tl4 0.00040 0.00109 -0.00118
Tl5 -0.00009 0.00072 0.00123
K1 -0.00038 -0.00062 0.00006
K2 -0.00012 -0.00039 0.00117
K3 -0.00102 -0.00132 0.00044
K4 0.00038 0.00043 0.00105
K5 -0.00059 -0.00132 0.00092

Cl5 moved by 0.01500 -0.00003 -0.00001
Rb1 -0.00139 -0.00004 -0.00055
Rb2 0.00516 -0.00219 -0.00338
Rb3 0.00126 0.00030 -0.00431
Rb4 0.00061 0.00027 -0.00014
Rb5 0.00011 0.00089 -0.00256
Rb6 -0.00004 0.00027 -0.00031
Cs1 -0.00004 -0.00013 0.00056
Cs2 -0.00053 -0.00105 0.00056
Cs3 0.00068 0.00056 0.00042
Cs4 0.00496 0.00437 -0.00121
Cs5 -0.00036 -0.00059 -0.00083
Cl1 0.00083 0.00028 0.00119
Cl2 0.00050 0.00015 0.00000
Cl3 -0.00059 -0.00087 -0.00101
Cl4 0.00056 -0.00056 0.00068
Cl5 -0.06838 -0.00025 -0.06619
Cl6 0.00146 0.00051 0.00004
Cl7 0.00051 -0.00013 -0.00032
Cl8 0.00011 -0.00038 -0.00004
Cl9 -0.00093 -0.00139 0.00023
Cl10 -0.00044 -0.00165 0.00101
Cl11 -0.00025 0.00030 -0.00022
Cl12 0.00108 -0.00109 0.00064
Cl13 -0.00016 0.00062 0.00024
Cl14 0.00241 0.00050 0.00022
Cl15 -0.00271 -0.00177 0.00512
Cl16 -0.00086 0.00307 0.00284
Cl17 -0.00221 0.00037 -0.00073
Cl18 -0.00064 0.00132 0.00039
Au1 -0.00045 0.00003 0.00050
Au2 0.00177 -0.00113 -0.00054
Au3 0.00056 0.00017 0.00091
Au4 0.00051 -0.00123 0.00012
Au5 0.05065 -0.00293 0.07309
Au6 -0.00128 -0.00013 0.00031
F1 -0.00006 0.00055 -0.00025
F2 0.00092 -0.00158 0.00079
F3 0.00035 -0.00023 0.00061
F4 -0.00031 0.00085 -0.00028
F5 0.00001 0.00059 -0.00034
F6 0.00099 0.00181 -0.00205
F7 -0.00111 0.00026 -0.00137
F8 0.00017 0.00061 0.00118
F9 -0.00044 -0.00103 0.00014
Tl1 -0.00061 -0.00085 -0.00309
Tl2 0.00305 0.00039 -0.00380
Tl3 0.00035 -0.00208 0.00020
Tl4 0.00002 0.00077 -0.00094
Tl5 0.00008 0.00132 0.00127
K1 0.00197 0.00191 0.00013
K2 0.00054 0.00064 0.00067
K3 0.00053 -0.00124 -0.00010
K4 0.00117 0.00065 -0.00037
K5 -0.00007 0.00024 0.00082

Cl5 moved by -0.01500 0.00003 0.00001
Rb1 -0.00037 -0.00068 0.00038
Rb2 -0.00254 0.00206 0.00452
Rb3 -0.00005 -0.00057 0.00388
Rb4 -0.00002 0.00010 -0.00030
Rb5 0.00051 0.00191 -0.00195
Rb6 0.00152 0.00090 -0.00074
Cs1 -0.00058 -0.00007 0.00082
Cs2 0.00019 -0.00119 0.00072
Cs3 0.00083 0.00059 0.00054
Cs4 -0.00361 -0.00469 0.00048
Cs5 0.00000 -0.00047 -0.00025
Cl1 -0.00011 0.00107 0.00003
Cl2 0.00012 0.00024 -0.00015
Cl3 -0.00047 -0.00069 0.00052
Cl4 -0.00010 0.00033 0.00179
Cl5 0.06900 -0.00082 0.06656
Cl6 -0.00004 0.00167 -0.00022
Cl7 -0.00047 -0.00045 -0.00043
Cl8 -0.00008 -0.00030 -0.00026
Cl9 -0.00128 -0.00058 -0.00043
Cl10 0.00066 -0.00003 0.00005
Cl11 -0.00029 0.00010 -0.00013
Cl12 0.00089 -0.00114 0.00030
Cl13 0.00078 0.00010 0.00025
Cl14 -0.00295 -0.00034 -0.00036
Cl15 0.00098 0.00059 -0.00803
Cl16 -0.00140 0.00295 0.00296
Cl17 -0.00065 -0.00020 -0.00070
Cl18 -0.00211 -0.00014 -0.00123
Au1 -0.00046 -0.00018 0.00059
Au2 -0.00030 0.00116 0.00028
Au3 0.00018 -0.00005 0.00009
Au4 -0.00098 0.00033 -0.00115
Au5 -0.04917 0.00505 -0.07096
Au6 -0.00029 0.00009 0.00056
F1 -0.00051 0.00069 0.00003
F2 0.00046 -0.00167 0.00129
F3 -0.00067 -0.00202 0.00024
F4 0.00008 0.00032 0.00006
F5 -0.00010 0.00031 -0.00062
F6 -0.00119 -0.00043 0.00137
F7 -0.00056 -0.00048 0.00140
F8 0.00055 0.00071 0.00134
F9 -0.00004 -0.00109 0.00059
Tl1 0.00076 -0.00099 -0.00388
Tl2 -0.00525 0.00124 0.00139
Tl3 0.00031 -0.00177 -0.00035
Tl4 0.00060 0.00095 -0.00177
Tl5 0.00025 0.00063 0.00084
K1 -0.00242 -0.00265 0.00044
K2 0.00007 0.00048 0.00079
K3 -0.00066 -0.00169 -0.00027
K4 0.00096 0.00060 -0.00076
K5 0.00002 0.00026 -0.00017

Cl5 moved by -0.00007 0.01500 0.00002
Rb1 -0.00079 -0.00044 0.00028
Rb2 -0.00101 0.00191 0.00323
Rb3 0.00101 -0.00052 -0.00187
Rb4 0.00029 -0.00027 -0.00031
Rb5 0.00009 0.00148 -0.00267
Rb6 0.00054 0.00054 -0.00052
Cs1 -0.00038 -0.00024 0.00079
Cs2 -0.00014 -0.00142 0.00070
Cs3 0.00082 0.00058 0.00033
Cs4 0.00579 0.00551 -0.00138
Cs5 -0.00017 -0.00042 -0.00045
Cl1 0.00015 0.00065 0.00042
Cl2 0.00024 0.00042 -0.00017
Cl3 -0.00058 -0.00074 0.00021
Cl4 -0.00051 0.00029 0.00192
Cl5 0.00134 -0.02182 0.01349
Cl6 0.00094 0.00076 -0.00033
Cl7 -0.00010 -0.00040 -0.00032
Cl8 0.00003 -0.00034 -0.00038
Cl9 -0.00132 -0.00067 -0.00050
Cl10 0.00007 -0.00019 -0.00014
Cl11 0.00012 0.00109 -0.00022
Cl12 0.00090 -0.00102 0.00043
Cl13 0.00035 0.00123 0.00020
Cl14 -0.00106 -0.00058 0.00007
Cl15 -0.00143 -0.00722 -0.00186
Cl16 -0.00098 0.00307 0.00301
Cl17 -0.00155 0.00129 0.00036
Cl18 -0.00069 0.00103 0.00021
Au1 -0.00043 -0.00018 0.00060
Au2 -0.00002 0.00090 0.00022
Au3 0.00036 0.00039 0.00041
Au4 -0.00075 0.00012 -0.00125
Au5 -0.00427 0.01355 -0.01114
Au6 -0.00113 -0.00021 0.00054
F1 -0.00044 0.00097 0.00021
F2 0.00069 -0.00198 0.00135
F3 0.00083 -0.00193 0.00054
F4 0.00001 0.00059 -0.00044
F5 0.00007 0.00058 -0.00045
F6 0.00156 0.00009 -0.00078
F7 -0.00008 -0.00051 -0.00121
F8 0.00032 0.00087 0.00121
F9 -0.00025 -0.00098 0.00010
Tl1 0.00026 -0.00059 -0.00380
Tl2 -0.00228 0.00241 -0.00125
Tl3 0.00024 -0.00227 0.00014
Tl4 0.00009 0.00091 -0.00090
Tl5 0.00057 0.00001 0.00097
K1 0.00160 0.00446 -0.00018
K2 0.00018 0.00001 0.00070
K3 -0.00007 -0.00164 0.00034
K4 0.00112 0.00053 -0.00097
K5 -0.00012 0.00040 0.00052

Cl5 moved by 0.00007 -0.01500 -0.00002
Rb1 -0.00096 -0.00029 -0.00045
Rb2 0.00372 -0.00216 -0.00224
Rb3 0.00025 0.00024 0.00144
Rb4 0.00030 0.00065 -0.00012
Rb5 0.00052 0.00131 -0.00185
Rb6 0.00093 0.00064 -0.00052
Cs1 -0.00024 0.00004 0.00059
Cs2 -0.00021 -0.00082 0.00058
Cs3 0.00069 0.00058 0.00064
Cs4 -0.00453 -0.00581 0.00067
Cs5 -0.00020 -0.00064 -0.00063
Cl1 0.00058 0.00070 0.00081
Cl2 0.00039 -0.00003 0.00002
Cl3 -0.00047 -0.00082 -0.00070
Cl4 0.00098 -0.00051 0.00054
Cl5 0.00033 0.02010 -0.00932
Cl6 0.00047 0.00144 0.00016
Cl7 0.00014 -0.00019 -0.00042
Cl8 0.00000 -0.00034 0.00007
Cl9 -0.00088 -0.00130 0.00031
Cl10 0.00013 -0.00149 0.00120
Cl11 -0.00065 -0.00068 -0.00014
Cl12 0.00107 -0.00121 0.00050
Cl13 0.00027 -0.00051 0.00028
Cl14 0.00060 0.00074 -0.00020
Cl15 -0.00025 0.00608 -0.00123
Cl16 -0.00128 0.00295 0.00279
Cl17 -0.00132 -0.00109 -0.00176
Cl18 -0.00207 0.00015 -0.00105
Au1 -0.00049 0.00003 0.00050
Au2 0.00149 -0.00085 -0.00047
Au3 0.00038 -0.00027 0.00060
Au4 0.00029 -0.00104 0.00022
Au5 0.00457 -0.01098 0.00972
Au6 -0.00045 0.00017 0.00033
F1 -0.00013 0.00028 -0.00043
F2 0.00070 -0.00127 0.00074
F3 -0.00113 -0.00033 0.00031
F4 -0.00024 0.00058 0.00020
F5 -0.00016 0.00031 -0.00051
F6 -0.00180 0.00125 0.00013
F7 -0.00160 0.00030 0.00123
F8 0.00040 0.00046 0.00131
F9 -0.00023 -0.00113 0.00063
Tl1 -0.00011 -0.00126 -0.00317
Tl2 -0.00011 -0.00077 -0.00109
Tl3 0.00042 -0.00158 -0.00028
Tl4 0.00053 0.00080 -0.00180
Tl5 -0.00023 0.00193 0.00115
K1 -0.00187 -0.00493 0.00073
K2 0.00043 0.00110 0.00077
K3 -0.00006 -0.00129 -0.00073
K4 0.00101 0.00072 -0.00017
K5 0.00006 0.00009 0.00013

Cl5 moved by -0.00527 -0.00655 0.01242
Rb1 -0.00143 0.00024 -0.00058
Rb2 -0.00336 0.00243 0.00592
Rb3 -0.00303 -0.00223 0.01571
Rb4 0.00028 0.00029 -0.00030
Rb5 0.00011 0.00080 -0.00198
Rb6 0.00097 0.00080 -0.00037
Cs1 -0.00005 0.00000 0.00011
Cs2 -0.00018 -0.00098 0.00057
Cs3 0.00071 0.00018 0.00018
Cs4 -0.00464 -0.00577 0.00139
Cs5 -0.00033 -0.00060 -0.00080
Cl1 0.00061 0.00029 0.00127
Cl2 0.00030 0.00009 -0.00004
Cl3 -0.00063 -0.00059 0.00031
Cl4 -0.00022 0.00046 0.00110
Cl5 -0.03162 0.01755 -0.11552
Cl6 0.00045 0.00133 -0.00007
Cl7 -0.00021 -0.00019 -0.00053
Cl8 0.00035 -0.00063 0.00071
Cl9 -0.00083 -0.00139 -0.00013
Cl10 0.00019 -0.00188 0.00120
Cl11 -0.00060 -0.00042 -0.00014
Cl12 0.00117 -0.00100 0.00083
Cl13 0.00038 -0.00011 0.00022
Cl14 0.00092 0.00067 -0.00048
Cl15 0.00882 0.00128 0.00488
Cl16 -0.00095 0.00318 0.00308
Cl17 -0.00141 0.00077 -0.00116
Cl18 -0.00067 0.00131 -0.00009
Au1 -0.00043 0.00007 0.00042
Au2 0.00126 -0.00063 -0.00011
Au3 0.00027 -0.00008 0.00056
Au4 -0.00002 -0.00102 -0.00013
Au5 0.03959 -0.00985 0.08109
Au6 -0.00123 -0.00012 0.00032
F1 -0.00023 0.00044 -0.00025
F2 0.00056 -0.00128 0.00089
F3 -0.00036 -0.00061 -0.00034
F4 -0.00080 0.00094 0.00132
F5 0.00002 0.00060 -0.00040
F6 -0.00383 0.00040 0.00022
F7 -0.00298 -0.00098 0.00229
F8 0.00030 0.00050 0.00150
F9 -0.00028 -0.00150 0.00095
Tl1 0.00023 -0.00124 -0.00320
Tl2 0.00044 -0.00045 0.00077
Tl3 0.00062 -0.00149 -0.00078
Tl4 0.00098 0.00118 -0.00241
Tl5 0.00012 0.00131 0.00143
K1 -0.00135 -0.00284 0.00155
K2 0.00027 0.00072 0.00082
K3 0.00006 -0.00060 -0.00085
K4 0.00118 0.00039 -0.00073
K5 0.00054 0.00030 -0.00024

Cl5 moved by 0.00527 0.00655 -0.01242
Rb1 -0.00033 -0.00096 0.00041
Rb2 0.00593 -0.00252 -0.00481
Rb3 0.00446 0.00202 -0.01711
Rb4 0.00031 0.00008 -0.00013
Rb5 0.00051 0.00200 -0.00253
Rb6 0.00051 0.00038 -0.00068
Cs1 -0.00057 -0.00020 0.00127
Cs2 -0.00016 -0.00126 0.00071
Cs3 0.00080 0.00098 0.00079
Cs4 0.00594 0.00545 -0.00215
Cs5 -0.00003 -0.00046 -0.00028
Cl1 0.00011 0.00106 -0.00005
Cl2 0.00032 0.00030 -0.00011
Cl3 -0.00043 -0.00097 -0.00081
Cl4 0.00068 -0.00068 0.00139
Cl5 0.03043 -0.01926 0.11733
Cl6 0.00096 0.00086 -0.00010
Cl7 0.00025 -0.00040 -0.00022
Cl8 -0.00032 -0.00005 -0.00104
Cl9 -0.00139 -0.00057 -0.00007
Cl10 0.00001 0.00022 -0.00014
Cl11 0.00007 0.00083 -0.00021
Cl12 0.00080 -0.00123 0.00011
Cl13 0.00024 0.00082 0.00027
Cl14 -0.00137 -0.00052 0.00037
Cl15 -0.01030 -0.00239 -0.00783
Cl16 -0.00132 0.00284 0.00272
Cl17 -0.00146 -0.00061 -0.00027
Cl18 -0.00208 -0.00012 -0.00073
Au1 -0.00048 -0.00022 0.00067
Au2 0.00020 0.00069 -0.00015
Au3 0.00047 0.00021 0.00044
Au4 -0.00044 0.00011 -0.00089
Au5 -0.03659 0.01234 -0.07942
Au6 -0.00035 0.00007 0.00056
F1 -0.00034 0.00080 0.00003
F2 0.00083 -0.00197 0.00119
F3 0.00004 -0.00165 0.00120
F4 0.00060 0.00022 -0.00158
F5 -0.00010 0.00029 -0.00056
F6 0.00368 0.00096 -0.00089
F7 0.00129 0.00075 -0.00225
F8 0.00042 0.00082 0.00101
F9 -0.00019 -0.00061 -0.00022
Tl1 -0.00008 -0.00061 -0.00378
Tl2 -0.00283 0.00209 -0.00316
Tl3 0.00003 -0.00237 0.00065
Tl4 -0.00036 0.00052 -0.00029
Tl5 0.00021 0.00064 0.00068
K1 0.00096 0.00217 -0.00098
K2 0.00034 0.00039 0.00065
K3 -0.00019 -0.00233 0.00047
K4 0.00095 0.00086 -0.00041
K5 -0.00061 0.00020 0.00089

Cl6 moved by 0.01500 -0.00003 -0.00001
Rb1 0.00113 -0.00053 -0.00324
Rb2 0.00103 -0.00069 0.00057
Rb3 0.00040 -0.00009 -0.00056
Rb4 0.00019 0.00002 -0.00042
Rb5 0.00034 0.00168 -0.00211
Rb6 0.00103 0.00083 -0.00054
Cs1 -0.00071 -0.00022 0.00052
Cs2 0.00016 -0.00067 0.00072
Cs3 0.00083 0.00057 0.00048
Cs4 0.01145 -0.00124 -0.00543
Cs5 -0.00013 -0.00067 -0.00041
Cl1 0.00067 0.00073 0.00041
Cl2 0.00027 0.00018 -0.00010
Cl3 -0.00030 0.00009 -0.00018
Cl4 0.00021 0.00011 0.00159
Cl5 0.00131 -0.00045 0.00189
Cl6 -0.02753 -0.00853 0.00618
Cl7 -0.00639 0.00218 -0.00007
Cl8 -0.00047 -0.00030 -0.00012
Cl9 0.00439 0.00186 -0.00048
Cl10 -0.00007 -0.00096 0.00058
Cl11 -0.00024 0.00027 -0.00003
Cl12 0.00080 -0.00116 0.00033
Cl13 0.00062 -0.00033 0.00023
Cl14 -0.00021 0.00037 -0.00039
Cl15 -0.00054 -0.00065 -0.00158
Cl16 -0.00120 0.00309 0.00306
Cl17 -0.00122 0.00008 -0.00074
Cl18 -0.00139 0.00059 -0.00103
Au1 -0.00049 -0.00008 0.00055
Au2 0.00084 0.00009 -0.00053
Au3 0.01157 0.00554 -0.00163
Au4 -0.00029 -0.00051 -0.00049
Au5 -0.00009 0.00126 -0.00070
Au6 -0.00068 0.00009 0.00055
F1 -0.00051 0.00030 -0.00033
F2 0.00072 -0.00178 0.00137
F3 -0.00028 -0.00214 -0.00016
F4 -0.00012 0.00028 0.00050
F5 -0.00020 0.00051 -0.00051
F6 0.00062 -0.00090 0.00150
F7 0.00042 0.00036 0.00058
F8 0.00089 0.00068 0.00127
F9 0.00149 -0.00231 0.00087
Tl1 0.00058 -0.00097 -0.00351
Tl2 0.00047 0.00181 0.00042
Tl3 0.00048 -0.00123 -0.00050
Tl4 0.00057 0.00174 0.00041
Tl5 0.00023 0.00123 0.00113
K1 -0.00054 -0.00015 0.00026
K2 0.00007 0.00028 0.00072
K3 -0.00095 -0.00127 -0.00010
K4 0.00092 0.00059 -0.00071
K5 -0.00013 0.00043 -0.00012

Cl6 moved by -0.01500 0.00003 0.00001
Rb1 -0.00292 -0.00019 0.00318
Rb2 0.00172 0.00044 0.00038
Rb3 0.00088 -0.00016 0.00006
Rb4 0.00040 0.00035 -0.00001
Rb5 0.00027 0.00111 -0.00240
Rb6 0.00045 0.00035 -0.00051
Cs1 0.00010 0.00001 0.00086
Cs2 -0.00050 -0.00156 0.00056
Cs3 0.00068 0.00059 0.00049
Cs4 -0.00944 0.00105 0.00437
Cs5 -0.00024 -0.00039 -0.00068
Cl1 0.00006 0.00061 0.00083
Cl2 0.00035 0.00021 -0.00005
Cl3 -0.00076 -0.00164 -0.00032
Cl4 0.00025 -0.00032 0.00089
Cl5 -0.00020 -0.00092 0.00161
Cl6 0.02874 0.01180 -0.00622
Cl7 0.00643 -0.00277 -0.00067
Cl8 0.00050 -0.00037 -0.00019
Cl9 -0.00678 -0.00395 0.00030
Cl10 0.00027 -0.00074 0.00049
Cl11 -0.00030 0.00013 -0.00033
Cl12 0.00117 -0.00107 0.00060
Cl13 -0.00001 0.00104 0.00026
Cl14 -0.00025 -0.00021 0.00027
Cl15 -0.00112 -0.00053 -0.00154
Cl16 -0.00107 0.00293 0.00275
Cl17 -0.00165 0.00010 -0.00068
Cl18 -0.00136 0.00061 0.00019
Au1 -0.00042 -0.00007 0.00054
Au2 0.00060 -0.00004 0.00025
Au3 -0.01097 -0.00637 0.00263
Au4 -0.00016 -0.00041 -0.00053
Au5 0.00082 0.00111 0.00009
Au6 -0.00090 -0.00013 0.00032
F1 -0.00006 0.00094 0.00010
F2 0.00067 -0.00148 0.00072
F3 -0.00002 -0.00010 0.00102
F4 -0.00010 0.00089 -0.00073
F5 0.00011 0.00038 -0.00045
F6 -0.00087 0.00226 -0.00216
F7 -0.00208 -0.00057 -0.00054
F8 -0.00017 0.00064 0.00125
F9 -0.00197 0.00019 -0.00014
Tl1 -0.00043 -0.00086 -0.00346
Tl2 -0.00284 -0.00016 -0.00279
Tl3 0.00019 -0.00263 0.00036
Tl4 0.00008 -0.00001 -0.00307
Tl5 0.00011 0.00072 0.00099
K1 0.00008 -0.00068 0.00032
K2 0.00054 0.00084 0.00074
K3 0.00083 -0.00165 -0.00029
K4 0.00121 0.00066 -0.00043
K5 0.00008 0.00006 0.00077

Cl6 moved by -0.00007 0.01500 0.00002
Rb1 -0.00160 0.00067 0.00141
Rb2 0.00045 0.00013 0.00036
Rb3 0.00097 0.00006 0.00045
Rb4 0.00032 0.00007 -0.00046
Rb5 0.00108 0.00083 -0.00284
Rb6 0.00086 0.00009 0.00026
Cs1 -0.00043 -0.00030 0.00056
Cs2 0.00000 0.00028 0.00112
Cs3 0.00073 -0.00061 -0.00019
Cs4 0.00075 0.00046 -0.00039
Cs5 -0.00039 -0.00055 -0.00017
Cl1 0.00049 0.00060 0.00024
Cl2 0.00005 0.00045 0.00017
Cl3 -0.00042 -0.00083 0.00004
Cl4 0.00027 -0.00063 0.00087
Cl5 -0.00003 -0.00103 0.00161
Cl6 -0.00984 -0.18739 0.00179
Cl7 0.00052 0.01455 -0.00128
Cl8 -0.00016 0.00204 -0.00342
Cl9 0.00233 -0.00051 0.00010
Cl10 0.00012 -0.00078 0.00046
Cl11 -0.00004 0.00063 0.00021
Cl12 0.00068 -0.00115 0.00113
Cl13 0.00042 0.00129 0.00054
Cl14 0.00077 0.00058 -0.00158
Cl15 -0.00101 -0.00080 -0.00144
Cl16 -0.00125 0.00327 0.00334
Cl17 -0.00132 0.00043 -0.00058
Cl18 -0.00148 0.00064 -0.00008
Au1 -0.00009 0.00002 0.00032
Au2 0.00069 0.00010 -0.00050
Au3 0.00989 0.16692 0.00297
Au4 -0.00044 -0.00088 -0.00069
Au5 0.00055 0.00128 -0.00001
Au6 -0.00083 -0.00013 0.00042
F1 -0.00033 0.00212 0.00025
F2 0.00112 -0.00308 0.00218
F3 -0.00041 -0.00100 0.00051
F4 -0.00002 0.00132 -0.00102
F5 0.00035 0.00153 -0.00097
F6 -0.00083 0.00239 -0.00237
F7 -0.00082 -0.00098 -0.00054
F8 -0.00010 0.00080 0.00094
F9 0.00105 -0.00182 0.00052
Tl1 -0.00052 0.00071 -0.00477
Tl2 -0.00474 0.00067 -0.00376
Tl3 0.00104 -0.00311 0.00054
Tl4 0.00100 0.00161 0.00152
Tl5 -0.00015 -0.00023 0.00097
K1 0.00005 -0.00078 0.00025
K2 0.00009 0.00012 0.00060
K3 -0.00018 -0.00097 0.00015
K4 0.00098 0.00029 -0.00070
K5 -0.00014 0.00064 0.00095

Cl6 moved by 0.00007 -0.01500 -0.00002
Rb1 -0.00015 -0.00143 -0.00161
Rb2 0.00232 -0.00035 0.00058
Rb3 0.00030 -0.00032 -0.00097
Rb4 0.00027 0.00031 0.00002
Rb5 -0.00047 0.00198 -0.00167
Rb6 0.00063 0.00110 -0.00130
Cs1 -0.00018 0.00011 0.00083
Cs2 -0.00038 -0.00274 0.00012
Cs3 0.00077 0.00179 0.00114
Cs4 0.00070 -0.00059 -0.00035
Cs5 0.00003 -0.00052 -0.00093
Cl1 0.00024 0.00075 0.00099
Cl2 0.00058 -0.00006 -0.00033
Cl3 -0.00064 -0.00075 -0.00054
Cl4 0.00019 0.00043 0.00161
Cl5 0.00115 -0.00034 0.00189
Cl6 0.01085 0.17690 -0.00188
Cl7 -0.00038 -0.01448 0.00054
Cl8 0.00020 -0.00278 0.00321
Cl9 -0.00459 -0.00145 -0.00031
Cl10 0.00009 -0.00091 0.00061
Cl11 -0.00051 -0.00024 -0.00058
Cl12 0.00131 -0.00108 -0.00020
Cl13 0.00019 -0.00058 -0.00006
Cl14 -0.00122 -0.00041 0.00144
Cl15 -0.00064 -0.00038 -0.00168
Cl16 -0.00101 0.00275 0.00246
Cl17 -0.00155 -0.00025 -0.00085
Cl18 -0.00127 0.00056 -0.00074
Au1 -0.00083 -0.00017 0.00078
Au2 0.00077 -0.00004 0.00025
Au3 -0.00867 -0.15446 -0.00206
Au4 -0.00001 -0.00003 -0.00033
Au5 0.00019 0.00110 -0.00060
Au6 -0.00075 0.00008 0.00045
F1 -0.00022 -0.00089 -0.00048
F2 0.00026 -0.00016 -0.00011
F3 0.00012 -0.00128 0.00034
F4 -0.00020 -0.00016 0.00081
F5 -0.00046 -0.00065 0.00004
F6 0.00060 -0.00106 0.00174
F7 -0.00088 0.00077 0.00056
F8 0.00083 0.00051 0.00159
F9 -0.00156 -0.00027 0.00021
Tl1 0.00068 -0.00257 -0.00218
Tl2 0.00229 0.00097 0.00133
Tl3 -0.00040 -0.00073 -0.00070
Tl4 -0.00034 0.00005 -0.00422
Tl5 0.00047 0.00219 0.00116
K1 -0.00051 -0.00004 0.00034
K2 0.00052 0.00100 0.00086
K3 0.00006 -0.00196 -0.00053
K4 0.00115 0.00097 -0.00044
K5 0.00009 -0.00016 -0.00032

Cl6 moved by -0.00527 -0.00655 0.01242
Rb1 -0.00362 -0.00047 0.00623
Rb2 0.00168 -0.00009 0.00092
Rb3 0.00043 0.00007 -0.00088
Rb4 0.00034 -0.00008 -0.00045
Rb5 0.00012 0.00143 -0.00209
Rb6 0.00074 0.00093 -0.00088
Cs1 -0.00058 -0.00042 0.00049
Cs2 -0.00028 -0.00182 0.00056
Cs3 0.00082 0.00106 0.00059
Cs4 -0.00735 0.00065 0.00380
Cs5 0.00020 -0.00013 -0.00101
Cl1 -0.00012 0.00042 0.00121
Cl2 0.00035 0.00025 -0.00010
Cl3 -0.00029 0.00019 -0.00030
Cl4 0.00084 0.00019 0.00125
Cl5 0.00066 -0.00082 0.00172
Cl6 0.02045 0.08497 -0.02347
Cl7 0.00245 -0.00637 -0.00554
Cl8 0.00024 -0.00318 0.00230
Cl9 -0.00508 -0.00235 -0.00092
Cl10 -0.00011 -0.00113 0.00095
Cl11 -0.00035 0.00010 -0.00026
Cl12 0.00088 -0.00068 0.00058
Cl13 0.00020 0.00068 0.00003
Cl14 -0.00116 -0.00086 0.00107
Cl15 -0.00104 -0.00036 -0.00191
Cl16 -0.00135 0.00339 0.00363
Cl17 -0.00145 -0.00005 -0.00075
Cl18 -0.00143 0.00062 -0.00009
Au1 -0.00038 -0.00015 0.00045
Au2 0.00079 -0.00012 0.00075
Au3 -0.00957 -0.07360 0.00912
Au4 0.00025 0.00016 -0.00052
Au5 0.00057 0.00113 -0.00015
Au6 -0.00080 -0.00019 0.00044
F1 -0.00025 -0.00005 -0.00033
F2 0.00080 -0.00300 0.00237
F3 -0.00017 -0.00169 0.00014
F4 -0.00002 0.00021 0.00029
F5 -0.00024 -0.00008 -0.00024
F6 0.00029 -0.00050 0.00102
F7 -0.00046 -0.00006 -0.00148
F8 0.00055 0.00041 0.00149
F9 0.00107 -0.00218 0.00090
Tl1 0.00014 0.00047 -0.00286
Tl2 0.00147 0.00105 0.00077
Tl3 -0.00023 -0.00131 0.00002
Tl4 -0.00093 0.00174 -0.00003
Tl5 0.00013 0.00123 0.00114
K1 -0.00040 -0.00013 0.00021
K2 0.00047 0.00083 0.00084
K3 0.00001 -0.00159 -0.00003
K4 0.00087 0.00073 -0.00082
K5 -0.00012 0.00059 -0.00016

Cl6 moved by 0.00527 0.00655 -0.01242
Rb1 0.00164 -0.00021 -0.00599
Rb2 0.00108 -0.00015 0.00002
Rb3 0.00085 -0.00032 0.00037
Rb4 0.00025 0.00045 0.00001
Rb5 0.00049 0.00137 -0.00241
Rb6 0.00074 0.00026 -0.00017
Cs1 -0.00003 0.00022 0.00088
Cs2 -0.00007 -0.00045 0.00071
Cs3 0.00069 0.00010 0.00037
Cs4 0.00913 -0.00084 -0.00465
Cs5 -0.00056 -0.00093 -0.00007
Cl1 0.00083 0.00092 0.00003
Cl2 0.00027 0.00014 -0.00005
Cl3 -0.00077 -0.00176 -0.00020
Cl4 -0.00040 -0.00040 0.00123
Cl5 0.00046 -0.00055 0.00178
Cl6 -0.01871 -0.08456 0.02224
Cl7 -0.00242 0.00592 0.00490
Cl8 -0.00021 0.00243 -0.00253
Cl9 0.00279 0.00036 0.00069
Cl10 0.00032 -0.00056 0.00012
Cl11 -0.00019 0.00030 -0.00009
Cl12 0.00110 -0.00155 0.00035
Cl13 0.00041 0.00003 0.00046
Cl14 0.00071 0.00103 -0.00120
Cl15 -0.00062 -0.00081 -0.00121
Cl16 -0.00091 0.00263 0.00216
Cl17 -0.00143 0.00024 -0.00068
Cl18 -0.00132 0.00058 -0.00074
Au1 -0.00054 0.00000 0.00064
Au2 0.00067 0.00017 -0.00100
Au3 0.01006 0.07551 -0.00747
Au4 -0.00070 -0.00108 -0.00050
Au5 0.00016 0.00125 -0.00046
Au6 -0.00078 0.00014 0.00043
F1 -0.00031 0.00129 0.00011
F2 0.00058 -0.00024 -0.00028
F3 -0.00013 -0.00056 0.00071
F4 -0.00020 0.00095 -0.00052
F5 0.00016 0.00098 -0.00072
F6 -0.00053 0.00184 -0.00166
F7 -0.00123 -0.00017 0.00149
F8 0.00016 0.00091 0.00103
F9 -0.00155 0.00007 -0.00017
Tl1 -0.00001 -0.00236 -0.00418
Tl2 -0.00386 0.00059 -0.00313
Tl3 0.00088 -0.00254 -0.00016
Tl4 0.00156 -0.00002 -0.00266
Tl5 0.00021 0.00073 0.00098
K1 -0.00006 -0.00069 0.00037
K2 0.00015 0.00029 0.00063
K3 -0.00013 -0.00133 -0.00035
K4 0.00127 0.00052 -0.00032
K5 0.00007 -0.00010 0.00080

Cl7 moved by 0.01500 -0.00003 -0.00001
Rb1 -0.00080 -0.00057 0.00011
Rb2 0.01264 -0.00425 0.00124
Rb3 0.00045 -0.00012 -0.00036
Rb4 0.00026 0.00014 -0.00025
Rb5 0.00512 0.00119 -0.00399
Rb6 0.00285 -0.00004 0.00306
Cs1 -0.00050 0.00004 0.00051
Cs2 0.00013 -0.00098 0.00063
Cs3 0.00068 0.00134 0.00150
Cs4 0.00086 0.00014 -0.00026
Cs5 -0.00019 -0.00039 -0.00034
Cl1 0.00018 0.00072 0.00073
Cl2 0.00007 0.00030 -0.00029
Cl3 -0.00021 -0.00095 0.00079
Cl4 0.00035 0.00006 0.00151
Cl5 0.00105 -0.00081 0.00161
Cl6 -0.00568 0.00148 0.00036
Cl7 -0.03590 -0.01369 -0.00573
Cl8 -0.00009 -0.00029 -0.00024
Cl9 -0.00111 -0.00091 -0.00019
Cl10 0.00023 -0.00084 0.00036
Cl11 -0.00010 0.00000 -0.00005
Cl12 0.00115 -0.00100 -0.00011
Cl13 0.00108 0.00183 0.00031
Cl14 -0.00028 -0.00065 -0.00121
Cl15 -0.00056 -0.00039 -0.00154
Cl16 -0.00103 0.00302 0.00265
Cl17 -0.00031 0.00025 -0.00042
Cl18 -0.00146 0.00054 -0.00041
Au1 -0.00069 -0.00013 0.00067
Au2 0.00073 0.00012 -0.00019
Au3 0.01506 0.01710 -0.00052
Au4 -0.00032 -0.00053 -0.00030
Au5 0.00013 0.00113 -0.00062
Au6 -0.00068 0.00003 0.00053
F1 -0.00051 0.00115 0.00023
F2 0.00065 -0.00166 0.00116
F3 0.00646 0.00049 0.00365
F4 -0.00013 0.00058 0.00001
F5 -0.00005 -0.00036 -0.00061
F6 0.00019 0.00047 0.00028
F7 -0.00082 -0.00102 0.00032
F8 0.00046 0.00069 0.00135
F9 -0.00011 -0.00113 0.00054
Tl1 0.00025 -0.00092 -0.00365
Tl2 -0.00069 0.00007 -0.00104
Tl3 0.00035 -0.00210 -0.00031
Tl4 0.00053 0.00118 -0.00163
Tl5 0.00093 -0.00001 0.00032
K1 -0.00103 -0.00018 0.00012
K2 -0.00009 0.00067 0.00065
K3 -0.00027 -0.00145 -0.00025
K4 0.00083 0.00045 -0.00079
K5 -0.00004 0.00021 0.00007

Cl7 moved by -0.01500 0.00003 0.00001
Rb1 -0.00097 -0.00016 -0.00027
Rb2 -0.00926 0.00371 -0.00025
Rb3 0.00083 -0.00014 -0.00015
Rb4 0.00033 0.00023 -0.00019
Rb5 -0.00487 0.00163 -0.00034
Rb6 -0.00136 0.00124 -0.00416
Cs1 -0.00012 -0.00024 0.00086
Cs2 -0.00047 -0.00126 0.00065
Cs3 0.00081 -0.00023 -0.00060
Cs4 0.00065 -0.00025 -0.00050
Cs5 -0.00018 -0.00067 -0.00074
Cl1 0.00054 0.00063 0.00050
Cl2 0.00054 0.00010 0.00014
Cl3 -0.00085 -0.00062 -0.00127
Cl4 0.00010 -0.00027 0.00097
Cl5 0.00007 -0.00057 0.00188
Cl6 0.00715 0.00070 -0.00053
Cl7 0.03553 0.01269 0.00498
Cl8 0.00012 -0.00039 -0.00007
Cl9 -0.00109 -0.00106 -0.00001
Cl10 -0.00002 -0.00085 0.00071
Cl11 -0.00043 0.00040 -0.00030
Cl12 0.00083 -0.00123 0.00105
Cl13 -0.00046 -0.00110 0.00018
Cl14 -0.00019 0.00081 0.00108
Cl15 -0.00110 -0.00078 -0.00158
Cl16 -0.00124 0.00300 0.00316
Cl17 -0.00257 -0.00006 -0.00101
Cl18 -0.00128 0.00066 -0.00042
Au1 -0.00023 -0.00002 0.00042
Au2 0.00074 -0.00007 -0.00007
Au3 -0.01407 -0.01626 0.00152
Au4 -0.00013 -0.00039 -0.00072
Au5 0.00060 0.00125 0.00001
Au6 -0.00090 -0.00008 0.00034
F1 -0.00004 0.00011 -0.00044
F2 0.00073 -0.00159 0.00093
F3 -0.00698 -0.00277 -0.00290
F4 -0.00009 0.00059 -0.00025
F5 -0.00003 0.00125 -0.00035
F6 -0.00043 0.00087 -0.00093
F7 -0.00087 0.00078 -0.00030
F8 0.00026 0.00063 0.00117
F9 -0.00038 -0.00099 0.00019
Tl1 -0.00010 -0.00093 -0.00332
Tl2 -0.00168 0.00156 -0.00132
Tl3 0.00032 -0.00176 0.00016
Tl4 0.00011 0.00053 -0.00107
Tl5 -0.00056 0.00198 0.00177
K1 0.00057 -0.00064 0.00047
K2 0.00070 0.00044 0.00082
K3 0.00014 -0.00147 -0.00014
K4 0.00131 0.00079 -0.00036
K5 -0.00001 0.00028 0.00057

Cl7 moved by -0.00007 0.01500 0.00002
Rb1 -0.00135 -0.00056 0.00088
Rb2 -0.00426 0.00252 0.00012
Rb3 0.00048 -0.00043 -0.00076
Rb4 0.00015 0.00015 -0.00008
Rb5 0.00099 0.00265 -0.00251
Rb6 0.00037 0.00138 -0.00116
Cs1 -0.00018 -0.00007 0.00103
Cs2 0.00018 -0.00388 0.00085
Cs3 0.00130 0.00493 0.00698
Cs4 0.00161 -0.00072 -0.00094
Cs5 0.00009 -0.00088 -0.00098
Cl1 0.00064 0.00061 0.00024
Cl2 0.00041 0.00048 -0.00051
Cl3 -0.00045 -0.00166 -0.00029
Cl4 0.00050 0.00014 0.00172
Cl5 0.00071 -0.00079 0.00189
Cl6 0.00322 0.01528 0.00120
Cl7 -0.01257 -0.17037 -0.00912
Cl8 -0.00017 0.00086 -0.00045
Cl9 -0.00073 -0.00060 -0.00014
Cl10 0.00007 -0.00118 0.00012
Cl11 -0.00055 0.00053 -0.00043
Cl12 0.00144 -0.00132 -0.00048
Cl13 0.00110 0.00246 0.00033
Cl14 -0.00193 -0.00010 0.00338
Cl15 -0.00070 -0.00078 -0.00171
Cl16 -0.00125 0.00311 0.00328
Cl17 -0.00118 -0.00051 -0.00038
Cl18 -0.00175 0.00056 0.00023
Au1 -0.00092 -0.00022 0.00081
Au2 0.00065 0.00015 -0.00042
Au3 0.01420 0.14708 -0.00153
Au4 0.00009 0.00024 -0.00039
Au5 0.00034 0.00128 -0.00041
Au6 -0.00075 -0.00001 0.00053
F1 0.00151 0.00393 0.00025
F2 0.00073 -0.00186 0.00165
F3 -0.00013 -0.00379 0.00029
F4 0.00061 0.00141 0.00002
F5 -0.00112 0.00152 -0.00003
F6 0.00000 -0.00073 0.00059
F7 -0.00115 0.00007 -0.00010
F8 0.00043 0.00088 0.00138
F9 -0.00109 -0.00053 0.00004
Tl1 0.00018 -0.00104 -0.00458
Tl2 -0.00076 0.00341 -0.00090
Tl3 -0.00006 -0.00335 -0.00048
Tl4 0.00138 0.00073 -0.00068
Tl5 -0.00104 -0.00029 0.00138
K1 -0.00028 0.00007 0.00050
K2 0.00035 0.00015 0.00069
K3 -0.00008 -0.00172 -0.00012
K4 0.00075 0.00060 -0.00096
K5 -0.00002 0.00023 0.00013

Cl7 moved by 0.00007 -0.01500 -0.00002
Rb1 -0.00041 -0.00018 -0.00105
Rb2 0.00712 -0.00272 0.00083
Rb3 0.00080 0.00017 0.00025
Rb4 0.00044 0.00022 -0.00035
Rb5 -0.00035 0.00018 -0.00201
Rb6 0.00112 -0.00020 0.00016
Cs1 -0.00043 -0.00013 0.00035
Cs2 -0.00051 0.00161 0.00043
Cs3 0.00023 -0.00368 -0.00582
Cs4 -0.00010 0.00059 0.00017
Cs5 -0.00045 -0.00019 -0.00011
Cl1 0.00009 0.00074 0.00100
Cl2 0.00022 -0.00009 0.00035
Cl3 -0.00061 0.00009 -0.00022
Cl4 -0.00004 -0.00035 0.00076
Cl5 0.00040 -0.00058 0.00162
Cl6 -0.00185 -0.01376 -0.00138
Cl7 0.01416 0.18194 0.00827
Cl8 0.00020 -0.00153 0.00015
Cl9 -0.00148 -0.00136 -0.00006
Cl10 0.00013 -0.00051 0.00094
Cl11 0.00000 -0.00013 0.00007
Cl12 0.00054 -0.00091 0.00141
Cl13 -0.00048 -0.00172 0.00016
Cl14 0.00149 0.00026 -0.00353
Cl15 -0.00096 -0.00039 -0.00140
Cl16 -0.00102 0.00291 0.00253
Cl17 -0.00169 0.00068 -0.00104
Cl18 -0.00100 0.00064 -0.00105
Au1 -0.00001 0.00007 0.00028
Au2 0.00081 -0.00010 0.00017
Au3 -0.01516 -0.15862 0.00241
Au4 -0.00053 -0.00116 -0.00063
Au5 0.00039 0.00110 -0.00020
Au6 -0.00083 -0.00003 0.00034
F1 -0.00201 -0.00258 -0.00045
F2 0.00065 -0.00138 0.00043
F3 -0.00014 0.00152 0.00058
F4 -0.00082 -0.00023 -0.00025
F5 0.00100 -0.00062 -0.00092
F6 -0.00024 0.00206 -0.00123
F7 -0.00054 -0.00028 0.00012
F8 0.00029 0.00044 0.00114
F9 0.00059 -0.00157 0.00069
Tl1 -0.00003 -0.00081 -0.00240
Tl2 -0.00166 -0.00180 -0.00151
Tl3 0.00071 -0.00052 0.00032
Tl4 -0.00074 0.00095 -0.00201
Tl5 0.00134 0.00222 0.00075
K1 -0.00019 -0.00088 0.00008
K2 0.00026 0.00097 0.00078
K3 -0.00004 -0.00121 -0.00027
K4 0.00138 0.00065 -0.00019
K5 -0.00003 0.00026 0.00051

Cl7 moved by -0.00527 -0.00655 0.01242
Rb1 -0.00054 0.00004 -0.00072
Rb2 0.00044 -0.00005 0.00074
Rb3 0.00072 -0.00030 -0.00040
Rb4 0.00032 0.00035 -0.00071
Rb5 -0.00348 0.00113 -0.00011
Rb6 0.00348 -0.00091 0.00645
Cs1 -0.00045 0.00019 0.00030
Cs2 -0.00038 0.00004 0.00086
Cs3 0.00122 0.00416 0.00583
Cs4 0.00033 0.00003 -0.00008
Cs5 -0.00011 -0.00070 -0.00075
Cl1 0.00011 0.00064 0.00132
Cl2 0.00011 -0.00013 0.00044
Cl3 0.00012 -0.00072 0.00010
Cl4 0.00014 -0.00021 0.00118
Cl5 0.00036 -0.00056 0.00163
Cl6 0.00214 -0.00621 -0.00637
Cl7 0.01413 0.07511 -0.02170
Cl8 0.00003 -0.00039 -0.00009
Cl9 -0.00129 -0.00115 -0.00012
Cl10 -0.00008 -0.00095 0.00096
Cl11 -0.00001 -0.00022 -0.00013
Cl12 0.00012 -0.00126 0.00210
Cl13 -0.00063 -0.00184 0.00019
Cl14 -0.00065 0.00174 0.00110
Cl15 -0.00109 -0.00068 -0.00161
Cl16 -0.00119 0.00299 0.00301
Cl17 -0.00221 0.00042 -0.00138
Cl18 -0.00135 0.00067 -0.00037
Au1 0.00035 0.00002 -0.00008
Au2 0.00079 0.00003 -0.00005
Au3 -0.01154 -0.07191 0.01224
Au4 0.00006 -0.00034 -0.00083
Au5 0.00053 0.00115 -0.00004
Au6 -0.00080 -0.00008 0.00035
F1 -0.00060 -0.00090 -0.00101
F2 0.00074 -0.00128 0.00085
F3 -0.00010 0.00004 -0.00084
F4 0.00014 0.00082 -0.00018
F5 0.00014 0.00070 -0.00080
F6 0.00008 0.00164 -0.00077
F7 -0.00056 0.00010 -0.00021
F8 0.00039 0.00064 0.00119
F9 0.00042 -0.00142 0.00070
Tl1 -0.00003 -0.00119 -0.00307
Tl2 -0.00130 -0.00052 -0.00090
Tl3 0.00030 -0.00146 0.00047
Tl4 -0.00055 0.00111 -0.00161
Tl5 0.00009 0.00241 0.00204
K1 -0.00014 -0.00067 0.00034
K2 0.00052 0.00062 0.00095
K3 -0.00008 -0.00133 -0.00023
K4 0.00105 0.00053 -0.00037
K5 -0.00018 0.00007 0.00016

Cl7 moved by 0.00527 0.00655 -0.01242
Rb1 -0.00122 -0.00076 0.00055
Rb2 0.00227 -0.00016 0.00021
Rb3 0.00056 0.00005 -0.00010
Rb4 0.00027 0.00002 0.00027
Rb5 0.00392 0.00170 -0.00435
Rb6 -0.00217 0.00214 -0.00780
Cs1 -0.00017 -0.00040 0.00108
Cs2 0.00004 -0.00229 0.00041
Cs3 0.00032 -0.00294 -0.00490
Cs4 0.00118 -0.00015 -0.00069
Cs5 -0.00026 -0.00036 -0.00034
Cl1 0.00062 0.00071 -0.00009
Cl2 0.00051 0.00052 -0.00059
Cl3 -0.00118 -0.00084 -0.00060
Cl4 0.00032 0.00000 0.00130
Cl5 0.00075 -0.00082 0.00188
Cl6 -0.00067 0.00825 0.00610
Cl7 -0.01382 -0.07382 0.02198
Cl8 0.00000 -0.00028 -0.00022
Cl9 -0.00092 -0.00082 -0.00009
Cl10 0.00029 -0.00074 0.00010
Cl11 -0.00053 0.00062 -0.00022
Cl12 0.00184 -0.00098 -0.00114
Cl13 0.00126 0.00260 0.00030
Cl14 0.00020 -0.00162 -0.00125
Cl15 -0.00057 -0.00049 -0.00150
Cl16 -0.00108 0.00303 0.00279
Cl17 -0.00067 -0.00025 -0.00004
Cl18 -0.00140 0.00053 -0.00046
Au1 -0.00126 -0.00017 0.00117
Au2 0.00067 0.00002 -0.00021
Au3 0.01221 0.07013 -0.01190
Au4 -0.00051 -0.00058 -0.00019
Au5 0.00020 0.00123 -0.00057
Au6 -0.00077 0.00003 0.00052
F1 0.00006 0.00220 0.00081
F2 0.00065 -0.00197 0.00124
F3 -0.00016 -0.00230 0.00171
F4 -0.00037 0.00034 -0.00005
F5 -0.00022 0.00019 -0.00016
F6 -0.00033 -0.00031 0.00012
F7 -0.00113 -0.00032 0.00022
F8 0.00033 0.00068 0.00133
F9 -0.00092 -0.00069 0.00002
Tl1 0.00018 -0.00066 -0.00391
Tl2 -0.00107 0.00215 -0.00148
Tl3 0.00036 -0.00240 -0.00062
Tl4 0.00119 0.00059 -0.00108
Tl5 0.00027 -0.00045 0.00006
K1 -0.00032 -0.00014 0.00024
K2 0.00009 0.00049 0.00051
K3 -0.00004 -0.00160 -0.00015
K4 0.00109 0.00072 -0.00077
K5 0.00012 0.00042 0.00049

Cl8 moved by 0.01500 -0.00003 -0.00001
Rb1 0.00455 -0.00850 -0.00066
Rb2 0.00134 -0.00026 0.00083
Rb3 0.00571 -0.00220 0.00676
Rb4 0.00034 0.00013 -0.00015
Rb5 0.00022 0.00088 -0.00247
Rb6 0.00052 0.00052 -0.00044
Cs1 -0.00090 -0.00019 0.00044
Cs2 0.00161 -0.00077 0.00144
Cs3 0.00278 -0.00066 0.00031
Cs4 0.00104 -0.00083 0.00069
Cs5 0.00482 0.00178 -0.00166
Cl1 0.00162 0.00005 0.00006
Cl2 0.00007 0.00026 -0.00016
Cl3 -0.00028 -0.00015 -0.00004
Cl4 0.00040 -0.00029 0.00180
Cl5 0.00065 -0.00067 0.00220
Cl6 0.00022 0.00090 -0.00011
Cl7 -0.00009 -0.00048 -0.00049
Cl8 -0.03323 0.01209 -0.00585
Cl9 -0.00054 -0.00129 0.00126
Cl10 -0.00056 -0.00112 0.00016
Cl11 0.00011 0.00028 0.00008
Cl12 0.00048 -0.00163 0.00042
Cl13 0.00116 -0.00061 -0.00218
Cl14 -0.00027 0.00013 -0.00049
Cl15 -0.00023 -0.00070 -0.00114
Cl16 -0.00088 0.00323 0.00286
Cl17 -0.00100 -0.00013 -0.00076
Cl18 -0.00175 0.00076 -0.00076
Au1 -0.00047 -0.00002 0.00059
Au2 0.00089 0.00011 -0.00106
Au3 0.00016 0.00031 0.00057
Au4 0.00004 -0.00033 -0.00038
Au5 0.00009 0.00117 -0.00067
Au6 -0.00067 -0.00013 0.00045
F1 -0.00186 -0.00222 -0.00236
F2 0.00261 -0.00104 0.00010
F3 -0.00006 -0.00104 0.00058
F4 0.00452 -0.00343 0.00238
F5 0.00110 0.00282 0.00145
F6 0.00056 0.00075 0.00044
F7 -0.00046 0.00069 -0.00045
F8 0.00664 -0.00063 0.00381
F9 0.00033 -0.00018 0.00086
Tl1 -0.00015 -0.00116 -0.00311
Tl2 -0.00147 0.00106 -0.00155
Tl3 0.00528 0.00123 -0.00292
Tl4 0.00064 -0.00033 -0.00110
Tl5 0.00020 0.00229 0.00242
K1 -0.00030 -0.00053 0.00014
K2 -0.00143 0.00071 0.00035
K3 -0.00193 -0.00237 -0.00060
K4 -0.00028 0.00151 -0.00113
K5 -0.00185 0.00024 -0.00080

Cl8 moved by -0.01500 0.00003 0.00001
Rb1 -0.00640 0.00808 0.00051
Rb2 0.00142 0.00002 0.00011
Rb3 -0.00439 0.00189 -0.00705
Rb4 0.00025 0.00024 -0.00028
Rb5 0.00038 0.00191 -0.00204
Rb6 0.00096 0.00065 -0.00061
Cs1 0.00029 -0.00002 0.00094
Cs2 -0.00196 -0.00147 -0.00017
Cs3 -0.00128 0.00180 0.00065
Cs4 0.00048 0.00071 -0.00145
Cs5 -0.00563 -0.00302 0.00071
Cl1 -0.00089 0.00130 0.00118
Cl2 0.00055 0.00014 0.00001
Cl3 -0.00079 -0.00141 -0.00046
Cl4 0.00005 0.00007 0.00067
Cl5 0.00046 -0.00070 0.00130
Cl6 0.00120 0.00127 -0.00005
Cl7 0.00013 -0.00011 -0.00025
Cl8 0.03313 -0.01268 0.00540
Cl9 -0.00167 -0.00068 -0.00148
Cl10 0.00077 -0.00058 0.00089
Cl11 -0.00064 0.00013 -0.00043
Cl12 0.00150 -0.00059 0.00052
Cl13 -0.00054 0.00131 0.00263
Cl14 -0.00018 0.00004 0.00036
Cl15 -0.00142 -0.00048 -0.00197
Cl16 -0.00139 0.00279 0.00294
Cl17 -0.00187 0.00031 -0.00067
Cl18 -0.00099 0.00045 -0.00008
Au1 -0.00045 -0.00012 0.00050
Au2 0.00057 -0.00006 0.00081
Au3 0.00059 -0.00018 0.00044
Au4 -0.00051 -0.00060 -0.00063
Au5 0.00065 0.00120 0.00006
Au6 -0.00091 0.00008 0.00041
F1 0.00125 0.00343 0.00213
F2 -0.00124 -0.00223 0.00201
F3 -0.00024 -0.00121 0.00026
F4 -0.00464 0.00450 -0.00255
F5 -0.00116 -0.00195 -0.00243
F6 -0.00082 0.00060 -0.00109
F7 -0.00124 -0.00090 0.00048
F8 -0.00587 0.00194 -0.00127
F9 -0.00082 -0.00192 -0.00013
Tl1 0.00029 -0.00067 -0.00387
Tl2 -0.00089 0.00056 -0.00081
Tl3 -0.00412 -0.00506 0.00252
Tl4 0.00002 0.00205 -0.00160
Tl5 0.00014 -0.00033 -0.00030
K1 -0.00015 -0.00029 0.00045
K2 0.00202 0.00042 0.00113
K3 0.00180 -0.00057 0.00021
K4 0.00242 -0.00024 -0.00001
K5 0.00180 0.00025 0.00143

Cl8 moved by -0.00007 0.01500 0.00002
Rb1 -0.00958 0.01521 0.00091
Rb2 0.00128 -0.00072 0.00064
Rb3 -0.00093 0.00140 -0.00258
Rb4 0.00035 -0.00034 -0.00033
Rb5 -0.00009 0.00034 -0.00249
Rb6 0.00081 0.00043 -0.00075
Cs1 -0.00056 -0.00048 0.00034
Cs2 0.00032 0.00061 0.00269
Cs3 -0.00007 0.00770 0.00043
Cs4 0.00051 0.00029 0.00017
Cs5 0.00148 0.00133 -0.00053
Cl1 -0.00029 0.00009 0.00102
Cl2 0.00015 0.00027 0.00025
Cl3 -0.00083 0.00188 -0.00019
Cl4 0.00013 -0.00004 0.00087
Cl5 0.00051 -0.00069 0.00138
Cl6 0.00075 0.00352 -0.00221
Cl7 0.00007 0.00090 0.00021
Cl8 0.01275 -0.03530 -0.00028
Cl9 -0.00118 -0.00121 -0.00061
Cl10 -0.00004 -0.00025 0.00222
Cl11 0.00003 0.00040 0.00030
Cl12 0.00101 0.00011 0.00075
Cl13 0.00033 0.00040 0.00032
Cl14 -0.00032 -0.00012 -0.00014
Cl15 -0.00138 -0.00022 -0.00209
Cl16 -0.00101 0.00324 0.00276
Cl17 -0.00135 0.00036 -0.00055
Cl18 -0.00091 0.00113 -0.00108
Au1 -0.00019 -0.00005 0.00038
Au2 0.00069 -0.00007 0.00027
Au3 0.00026 -0.00120 0.00018
Au4 0.00019 -0.00005 -0.00085
Au5 0.00046 0.00118 0.00008
Au6 -0.00112 -0.00048 0.00023
F1 -0.00260 0.00063 0.00179
F2 0.00100 -0.00129 0.00034
F3 -0.00010 -0.00083 0.00060
F4 -0.00430 0.00059 -0.00034
F5 0.00232 0.00165 0.00090
F6 -0.00058 0.00059 -0.00078
F7 0.00048 -0.00080 -0.00167
F8 0.00064 0.00035 0.00151
F9 0.00089 -0.00223 0.00071
Tl1 0.00002 -0.00100 -0.00286
Tl2 -0.00101 0.00045 -0.00080
Tl3 0.00234 0.00040 -0.00117
Tl4 -0.00287 0.00080 -0.00042
Tl5 0.00070 0.00046 0.00010
K1 -0.00041 -0.00042 0.00005
K2 -0.00012 0.00077 0.00038
K3 -0.00004 -0.00091 -0.00004
K4 0.00144 0.00026 -0.00055
K5 -0.00002 0.00100 0.00051

Cl8 moved by 0.00007 -0.01500 -0.00002
Rb1 0.00727 -0.01517 -0.00102
Rb2 0.00146 0.00048 0.00031
Rb3 0.00219 -0.00162 0.00206
Rb4 0.00025 0.00071 -0.00012
Rb5 0.00071 0.00245 -0.00202
Rb6 0.00067 0.00075 -0.00029
Cs1 -0.00007 0.00028 0.00103
Cs2 -0.00068 -0.00283 -0.00145
Cs3 0.00169 -0.00714 0.00052
Cs4 0.00099 -0.00039 -0.00093
Cs5 -0.00189 -0.00239 -0.00054
Cl1 0.00102 0.00125 0.00021
Cl2 0.00047 0.00013 -0.00039
Cl3 -0.00021 -0.00344 -0.00030
Cl4 0.00032 -0.00017 0.00161
Cl5 0.00060 -0.00069 0.00211
Cl6 0.00067 -0.00130 0.00198
Cl7 -0.00003 -0.00149 -0.00096
Cl8 -0.01223 0.03431 0.00000
Cl9 -0.00102 -0.00076 0.00042
Cl10 0.00024 -0.00144 -0.00113
Cl11 -0.00057 0.00000 -0.00064
Cl12 0.00096 -0.00233 0.00020
Cl13 0.00028 0.00033 0.00019
Cl14 -0.00013 0.00028 0.00000
Cl15 -0.00029 -0.00096 -0.00104
Cl16 -0.00125 0.00278 0.00304
Cl17 -0.00153 -0.00017 -0.00087
Cl18 -0.00184 0.00007 0.00025
Au1 -0.00071 -0.00010 0.00071
Au2 0.00077 0.00013 -0.00053
Au3 0.00048 0.00133 0.00083
Au4 -0.00064 -0.00087 -0.00017
Au5 0.00028 0.00120 -0.00068
Au6 -0.00046 0.00044 0.00064
F1 0.00205 0.00063 -0.00203
F2 0.00039 -0.00195 0.00173
F3 -0.00021 -0.00142 0.00024
F4 0.00412 0.00060 0.00010
F5 -0.00243 -0.00075 -0.00187
F6 0.00033 0.00076 0.00012
F7 -0.00215 0.00055 0.00166
F8 0.00005 0.00097 0.00100
F9 -0.00136 0.00009 0.00003
Tl1 0.00013 -0.00085 -0.00411
Tl2 -0.00135 0.00117 -0.00155
Tl3 -0.00169 -0.00429 0.00104
Tl4 0.00347 0.00097 -0.00227
Tl5 -0.00036 0.00148 0.00202
K1 -0.00005 -0.00041 0.00053
K2 0.00073 0.00034 0.00108
K3 -0.00008 -0.00200 -0.00034
K4 0.00069 0.00098 -0.00058
K5 -0.00003 -0.00050 0.00014

Cl8 moved by -0.00527 -0.00655 0.01242
Rb1 0.00051 -0.00342 0.00036
Rb2 0.00153 0.00016 0.00010
Rb3 0.00503 -0.00252 0.00938
Rb4 0.00008 0.00039 -0.00041
Rb5 0.00039 0.00175 -0.00190
Rb6 0.00089 0.00028 -0.00084
Cs1 0.00006 0.00000 0.00080
Cs2 0.00026 0.00026 0.00729
Cs3 0.00031 -0.00208 0.00179
Cs4 0.00104 0.00062 -0.00168
Cs5 -0.00413 -0.00262 0.00126
Cl1 -0.00020 0.00142 0.00053
Cl2 -0.00001 0.00018 0.00048
Cl3 -0.00048 -0.00210 -0.00034
Cl4 0.00042 -0.00040 0.00163
Cl5 0.00063 -0.00088 0.00257
Cl6 0.00088 -0.00259 0.00179
Cl7 -0.00004 -0.00100 -0.00068
Cl8 0.00148 0.01052 -0.02506
Cl9 -0.00093 -0.00116 0.00009
Cl10 0.00029 0.00046 0.00142
Cl11 0.00021 0.00054 0.00033
Cl12 0.00115 -0.00141 0.00032
Cl13 -0.00007 0.00114 0.00194
Cl14 -0.00063 -0.00021 0.00056
Cl15 -0.00083 -0.00071 -0.00147
Cl16 -0.00145 0.00275 0.00296
Cl17 -0.00161 0.00030 -0.00069
Cl18 -0.00176 -0.00033 0.00018
Au1 -0.00031 -0.00009 0.00036
Au2 0.00071 0.00014 -0.00060
Au3 0.00053 0.00135 0.00096
Au4 -0.00008 -0.00044 -0.00064
Au5 0.00015 0.00125 -0.00062
Au6 -0.00036 0.00044 0.00071
F1 0.00000 0.00323 0.00095
F2 -0.00035 -0.00245 0.00220
F3 -0.00003 -0.00120 0.00048
F4 0.00217 0.00174 -0.00341
F5 -0.00019 0.00011 -0.00288
F6 0.00132 0.00087 0.00072
F7 -0.00127 -0.00063 0.00056
F8 -0.00456 0.00196 -0.00122
F9 -0.00077 -0.00078 -0.00054
Tl1 0.00021 -0.00040 -0.00457
Tl2 -0.00160 0.00139 -0.00191
Tl3 -0.00331 -0.00556 0.00511
Tl4 0.00124 0.00134 -0.00073
Tl5 0.00045 -0.00032 -0.00012
K1 -0.00048 -0.00080 -0.00017
K2 0.00091 0.00017 0.00103
K3 0.00094 -0.00080 0.00025
K4 0.00146 0.00027 0.00000
K5 0.00018 -0.00008 0.00134

Cl8 moved by 0.00527 0.00655 -0.01242
Rb1 -0.00225 0.00264 -0.00050
Rb2 0.00121 -0.00040 0.00084
Rb3 -0.00348 0.00221 -0.00953
Rb4 0.00051 -0.00002 -0.00003
Rb5 0.00022 0.00103 -0.00262
Rb6 0.00059 0.00090 -0.00020
Cs1 -0.00067 -0.00020 0.00058
Cs2 -0.00068 -0.00260 -0.00622
Cs3 0.00122 0.00318 -0.00084
Cs4 0.00046 -0.00073 0.00092
Cs5 0.00350 0.00148 -0.00230
Cl1 0.00093 -0.00007 0.00070
Cl2 0.00063 0.00022 -0.00063
Cl3 -0.00058 0.00054 -0.00016
Cl4 0.00003 0.00019 0.00085
Cl5 0.00048 -0.00049 0.00094
Cl6 0.00052 0.00488 -0.00203
Cl7 0.00008 0.00042 -0.00006
Cl8 -0.00168 -0.01096 0.02474
Cl9 -0.00127 -0.00081 -0.00028
Cl10 -0.00008 -0.00214 -0.00036
Cl11 -0.00075 -0.00014 -0.00068
Cl12 0.00083 -0.00083 0.00061
Cl13 0.00068 -0.00043 -0.00147
Cl14 0.00018 0.00037 -0.00069
Cl15 -0.00083 -0.00046 -0.00164
Cl16 -0.00082 0.00327 0.00284
Cl17 -0.00126 -0.00012 -0.00073
Cl18 -0.00098 0.00152 -0.00101
Au1 -0.00061 -0.00005 0.00073
Au2 0.00075 -0.00008 0.00034
Au3 0.00021 -0.00124 0.00003
Au4 -0.00038 -0.00050 -0.00037
Au5 0.00058 0.00113 0.00001
Au6 -0.00121 -0.00048 0.00016
F1 -0.00059 -0.00198 -0.00117
F2 0.00173 -0.00081 -0.00010
F3 -0.00027 -0.00105 0.00037
F4 -0.00245 -0.00056 0.00318
F5 0.00013 0.00081 0.00192
F6 -0.00156 0.00049 -0.00137
F7 -0.00042 0.00041 -0.00054
F8 0.00530 -0.00065 0.00375
F9 0.00028 -0.00133 0.00127
Tl1 -0.00006 -0.00144 -0.00241
Tl2 -0.00076 0.00023 -0.00045
Tl3 0.00424 0.00169 -0.00537
Tl4 -0.00060 0.00040 -0.00198
Tl5 -0.00011 0.00226 0.00223
K1 0.00002 -0.00003 0.00075
K2 -0.00031 0.00095 0.00044
K3 -0.00107 -0.00213 -0.00063
K4 0.00068 0.00098 -0.00114
K5 -0.00023 0.00057 -0.00070

Cl9 moved by 0.01500 -0.00003 -0.00001
Rb1 0.00028 0.00022 0.00079
Rb2 0.00098 -0.00010 0.00049
Rb3 0.00052 -0.00010 -0.00045
Rb4 0.00026 0.00008 -0.00050
Rb5 0.00065 0.00160 -0.00226
Rb6 0.00079 0.00069 -0.00033
Cs1 -0.00030 0.00002 0.00095
Cs2 0.00480 -0.00534 -0.00112
Cs3 0.00057 0.00072 0.00026
Cs4 -0.00003 0.00009 -0.00048
Cs5 0.00028 -0.00041 -0.00080
Cl1 0.00003 0.00073 0.00054
Cl2 0.00059 0.00016 -0.00033
Cl3 -0.00038 -0.00071 -0.00021
Cl4 -0.00628 -0.00036 0.00267
Cl5 0.00073 -0.00091 0.00204
Cl6 0.00640 0.00464 -0.00064
Cl7 0.00001 0.00008 -0.00040
Cl8 0.00058 -0.00042 0.00025
Cl9 -0.03587 0.00079 -0.00951
Cl10 0.00016 -0.00085 0.00067
Cl11 -0.00071 0.00018 -0.00033
Cl12 0.00099 -0.00103 0.00050
Cl13 0.00127 0.00118 0.00060
Cl14 -0.00010 0.00016 -0.00014
Cl15 -0.00133 -0.00140 -0.00230
Cl16 -0.00122 0.00297 0.00279
Cl17 -0.00117 0.00023 -0.00071
Cl18 -0.00135 0.00060 -0.00035
Au1 -0.00053 -0.00012 0.00061
Au2 0.01512 -0.00298 0.01590
Au3 0.00076 -0.00094 0.00047
Au4 -0.00025 -0.00051 -0.00053
Au5 0.00073 0.00027 -0.00019
Au6 -0.00076 -0.00004 0.00046
F1 0.00080 0.00060 0.00017
F2 0.00037 -0.00147 0.00071
F3 -0.00050 -0.00112 0.00054
F4 0.00016 0.00062 -0.00012
F5 -0.00078 -0.00020 -0.00011
F6 -0.00023 0.00083 -0.00057
F7 0.00005 -0.00046 0.00004
F8 0.00100 0.00154 0.00020
F9 0.00078 -0.00142 -0.00022
Tl1 0.00027 -0.00111 -0.00292
Tl2 -0.00059 0.00066 -0.00111
Tl3 -0.00074 -0.00224 -0.00005
Tl4 -0.00059 0.00102 -0.00145
Tl5 -0.00047 0.00078 0.00118
K1 -0.00011 -0.00033 0.00012
K2 0.00341 0.00680 0.00133
K3 0.00998 -0.00433 -0.00628
K4 0.00104 0.00052 -0.00056
K5 -0.00007 0.00016 0.00067

Cl9 moved by -0.01500 0.00003 0.00001
Rb1 -0.00203 -0.00092 -0.00092
Rb2 0.00177 -0.00014 0.00046
Rb3 0.00076 -0.00016 -0.00005
Rb4 0.00033 0.00029 0.00006
Rb5 -0.00003 0.00119 -0.00226
Rb6 0.00069 0.00049 -0.00071
Cs1 -0.00031 -0.00023 0.00042
Cs2 -0.00494 0.00288 0.00232
Cs3 0.00094 0.00044 0.00070
Cs4 0.00153 -0.00020 -0.00028
Cs5 -0.00064 -0.00064 -0.00029
Cl1 0.00070 0.00062 0.00070
Cl2 0.00003 0.00023 0.00018
Cl3 -0.00068 -0.00085 -0.00029
Cl4 0.00676 0.00013 -0.00021
Cl5 0.00038 -0.00047 0.00145
Cl6 -0.00477 -0.00233 0.00044
Cl7 0.00003 -0.00066 -0.00035
Cl8 -0.00055 -0.00026 -0.00056
Cl9 0.03337 -0.00259 0.00820
Cl10 0.00005 -0.00084 0.00040
Cl11 0.00017 0.00024 -0.00002
Cl12 0.00098 -0.00120 0.00044
Cl13 -0.00066 -0.00047 -0.00012
Cl14 -0.00035 0.00000 0.00001
Cl15 -0.00032 0.00021 -0.00081
Cl16 -0.00105 0.00305 0.00302
Cl17 -0.00170 -0.00004 -0.00071
Cl18 -0.00139 0.00060 -0.00048
Au1 -0.00038 -0.00002 0.00049
Au2 -0.01339 0.00291 -0.01539
Au3 0.00000 0.00105 0.00054
Au4 -0.00020 -0.00042 -0.00049
Au5 0.00001 0.00210 -0.00042
Au6 -0.00082 0.00000 0.00041
F1 -0.00137 0.00064 -0.00039
F2 0.00101 -0.00178 0.00138
F3 0.00020 -0.00114 0.00031
F4 -0.00038 0.00055 -0.00011
F5 0.00069 0.00109 -0.00085
F6 -0.00001 0.00052 -0.00008
F7 -0.00174 0.00024 -0.00002
F8 -0.00028 -0.00022 0.00233
F9 -0.00127 -0.00069 0.00096
Tl1 -0.00012 -0.00074 -0.00405
Tl2 -0.00178 0.00096 -0.00123
Tl3 0.00140 -0.00161 -0.00010
Tl4 0.00121 0.00069 -0.00125
Tl5 0.00081 0.00116 0.00093
K1 -0.00035 -0.00049 0.00047
K2 -0.00278 -0.00580 0.00013
K3 -0.01057 0.00158 0.00629
K4 0.00109 0.00073 -0.00059
K5 0.00001 0.00034 -0.00003

Cl9 moved by -0.00007 0.01500 0.00002
Rb1 -0.00006 0.00109 0.00099
Rb2 0.00164 -0.00045 0.00041
Rb3 0.00075 -0.00014 0.00021
Rb4 0.00029 0.00039 -0.00059
Rb5 0.00017 0.00030 -0.00229
Rb6 0.00064 0.00009 -0.00051
Cs1 -0.00016 -0.00009 0.00022
Cs2 -0.00361 0.00235 0.00188
Cs3 0.00094 0.00022 0.00079
Cs4 0.00086 0.00037 -0.00031
Cs5 -0.00027 -0.00046 0.00047
Cl1 0.00045 0.00041 0.00046
Cl2 0.00011 0.00018 0.00032
Cl3 -0.00059 -0.00080 -0.00032
Cl4 0.00028 -0.00557 -0.00122
Cl5 0.00015 -0.00037 0.00124
Cl6 0.00360 0.00155 -0.00024
Cl7 0.00010 0.00009 -0.00034
Cl8 -0.00029 -0.00056 -0.00061
Cl9 0.00079 -0.04159 0.02469
Cl10 0.00010 -0.00077 0.00057
Cl11 -0.00033 0.00072 0.00079
Cl12 0.00098 -0.00111 0.00063
Cl13 0.00089 0.00030 0.00063
Cl14 -0.00016 0.00019 -0.00019
Cl15 -0.00148 0.00315 0.00120
Cl16 -0.00106 0.00310 0.00289
Cl17 -0.00105 0.00159 -0.00073
Cl18 -0.00143 0.00056 -0.00050
Au1 -0.00030 0.00001 0.00033
Au2 -0.00269 0.01570 -0.02879
Au3 0.00022 -0.00032 0.00048
Au4 -0.00024 -0.00055 -0.00046
Au5 -0.00048 0.00306 -0.00037
Au6 -0.00078 0.00000 0.00039
F1 -0.00107 0.00094 -0.00038
F2 0.00090 -0.00149 0.00062
F3 -0.00021 0.00021 0.00074
F4 -0.00005 0.00067 -0.00038
F5 -0.00070 0.00204 -0.00149
F6 -0.00054 0.00138 -0.00119
F7 -0.00120 -0.00028 0.00016
F8 0.00167 0.00067 0.00001
F9 -0.00031 -0.00115 0.00054
Tl1 -0.00028 -0.00068 -0.00325
Tl2 -0.00014 0.00134 -0.00147
Tl3 0.00020 -0.00171 0.00017
Tl4 0.00035 0.00102 -0.00156
Tl5 0.00016 0.00051 0.00082
K1 -0.00016 -0.00116 0.00028
K2 0.00614 0.01461 0.00184
K3 -0.00344 -0.00017 0.00176
K4 0.00087 0.00028 -0.00015
K5 -0.00018 0.00038 0.00075

Cl9 moved by 0.00007 -0.01500 -0.00002
Rb1 -0.00168 -0.00182 -0.00113
Rb2 0.00112 0.00021 0.00053
Rb3 0.00053 -0.00011 -0.00071
Rb4 0.00030 -0.00003 0.00015
Rb5 0.00043 0.00250 -0.00222
Rb6 0.00084 0.00109 -0.00053
Cs1 -0.00046 -0.00011 0.00116
Cs2 0.00343 -0.00469 -0.00065
Cs3 0.00056 0.00094 0.00017
Cs4 0.00064 -0.00048 -0.00045
Cs5 -0.00009 -0.00061 -0.00155
Cl1 0.00027 0.00094 0.00077
Cl2 0.00051 0.00021 -0.00048
Cl3 -0.00047 -0.00076 -0.00017
Cl4 0.00017 0.00530 0.00366
Cl5 0.00096 -0.00100 0.00225
Cl6 -0.00216 0.00062 0.00005
Cl7 -0.00006 -0.00068 -0.00041
Cl8 0.00032 -0.00012 0.00031
Cl9 -0.00278 0.04089 -0.02516
Cl10 0.00010 -0.00092 0.00049
Cl11 -0.00021 -0.00031 -0.00115
Cl12 0.00099 -0.00112 0.00031
Cl13 -0.00028 0.00043 -0.00015
Cl14 -0.00030 -0.00002 0.00006
Cl15 -0.00021 -0.00420 -0.00421
Cl16 -0.00120 0.00292 0.00292
Cl17 -0.00184 -0.00141 -0.00070
Cl18 -0.00132 0.00064 -0.00033
Au1 -0.00061 -0.00015 0.00076
Au2 0.00419 -0.01604 0.02884
Au3 0.00052 0.00045 0.00053
Au4 -0.00021 -0.00038 -0.00056
Au5 0.00118 -0.00063 -0.00027
Au6 -0.00080 -0.00005 0.00048
F1 0.00051 0.00031 0.00016
F2 0.00049 -0.00176 0.00147
F3 -0.00009 -0.00247 0.00011
F4 -0.00017 0.00050 0.00015
F5 0.00062 -0.00115 0.00054
F6 0.00029 -0.00003 0.00053
F7 -0.00049 0.00006 -0.00014
F8 -0.00097 0.00066 0.00251
F9 -0.00017 -0.00096 0.00019
Tl1 0.00044 -0.00116 -0.00373
Tl2 -0.00222 0.00030 -0.00089
Tl3 0.00046 -0.00214 -0.00032
Tl4 0.00028 0.00069 -0.00114
Tl5 0.00018 0.00143 0.00130
K1 -0.00030 0.00034 0.00031
K2 -0.00595 -0.01434 -0.00044
K3 0.00333 -0.00280 -0.00214
K4 0.00127 0.00097 -0.00099
K5 0.00013 0.00011 -0.00011

Cl9 moved by -0.00527 -0.00655 0.01242
Rb1 -0.00156 -0.00129 -0.00021
Rb2 0.00137 -0.00008 0.00055
Rb3 0.00009 0.00053 -0.00094
Rb4 -0.00034 -0.00061 -0.00038
Rb5 0.00021 0.00194 -0.00198
Rb6 0.00116 0.00093 -0.00094
Cs1 -0.00004 -0.00070 0.00035
Cs2 -0.00236 0.00042 0.00221
Cs3 0.00037 0.00098 0.00008
Cs4 0.00081 -0.00025 0.00000
Cs5 -0.00014 0.00059 -0.00236
Cl1 0.00013 0.00108 0.00203
Cl2 0.00026 0.00030 -0.00007
Cl3 -0.00053 -0.00029 0.00020
Cl4 0.00339 -0.00192 0.01191
Cl5 0.00094 -0.00108 0.00177
Cl6 -0.00281 -0.00016 -0.00068
Cl7 -0.00009 -0.00062 -0.00044
Cl8 0.00109 -0.00064 0.00035
Cl9 0.00390 0.03656 -0.14221
Cl10 0.00026 -0.00090 0.00078
Cl11 -0.00032 0.00106 -0.00037
Cl12 0.00109 -0.00076 0.00058
Cl13 0.00047 0.00075 -0.00043
Cl14 -0.00044 -0.00020 0.00022
Cl15 -0.00104 0.00029 -0.00247
Cl16 -0.00122 0.00310 0.00326
Cl17 -0.00177 -0.00084 -0.00081
Cl18 -0.00101 0.00067 -0.00024
Au1 -0.00044 -0.00014 0.00051
Au2 0.00875 -0.02494 0.12399
Au3 0.00040 0.00042 0.00054
Au4 -0.00027 -0.00027 -0.00070
Au5 0.00133 -0.00051 0.00004
Au6 -0.00101 -0.00023 0.00046
F1 -0.00045 0.00014 -0.00036
F2 -0.00005 -0.00250 0.00239
F3 0.00039 -0.00308 -0.00052
F4 -0.00021 -0.00019 0.00099
F5 0.00102 -0.00136 -0.00047
F6 0.00043 -0.00035 0.00097
F7 -0.00147 0.00056 -0.00056
F8 -0.00252 -0.00121 0.00298
F9 -0.00132 -0.00068 0.00116
Tl1 0.00145 -0.00090 -0.00423
Tl2 -0.00327 0.00045 0.00029
Tl3 0.00108 -0.00141 -0.00012
Tl4 0.00082 0.00035 -0.00122
Tl5 0.00026 0.00112 0.00121
K1 -0.00058 -0.00001 0.00038
K2 -0.00245 -0.00587 0.00098
K3 -0.00602 -0.00024 0.00401
K4 0.00166 0.00123 -0.00160
K5 0.00061 0.00078 -0.00091

Cl9 moved by 0.00527 0.00655 -0.01242
Rb1 -0.00022 0.00055 0.00003
Rb2 0.00137 -0.00016 0.00040
Rb3 0.00119 -0.00078 0.00043
Rb4 0.00093 0.00098 -0.00007
Rb5 0.00040 0.00086 -0.00253
Rb6 0.00033 0.00024 -0.00011
Cs1 -0.00058 0.00050 0.00102
Cs2 0.00199 -0.00267 -0.00089
Cs3 0.00114 0.00018 0.00089
Cs4 0.00069 0.00014 -0.00076
Cs5 -0.00022 -0.00165 0.00128
Cl1 0.00059 0.00028 -0.00077
Cl2 0.00036 0.00010 -0.00008
Cl3 -0.00052 -0.00128 -0.00069
Cl4 -0.00306 0.00173 -0.00991
Cl5 0.00017 -0.00029 0.00172
Cl6 0.00429 0.00237 0.00051
Cl7 0.00012 0.00004 -0.00030
Cl8 -0.00105 -0.00005 -0.00065
Cl9 -0.00413 -0.03991 0.15066
Cl10 -0.00006 -0.00079 0.00029
Cl11 -0.00022 -0.00065 0.00002
Cl12 0.00089 -0.00146 0.00035
Cl13 0.00015 -0.00003 0.00091
Cl14 -0.00001 0.00037 -0.00035
Cl15 -0.00062 -0.00147 -0.00066
Cl16 -0.00105 0.00292 0.00255
Cl17 -0.00111 0.00102 -0.00061
Cl18 -0.00173 0.00052 -0.00059
Au1 -0.00047 0.00000 0.00058
Au2 -0.00885 0.02637 -0.13255
Au3 0.00035 -0.00030 0.00046
Au4 -0.00018 -0.00065 -0.00032
Au5 -0.00060 0.00289 -0.00063
Au6 -0.00058 0.00019 0.00042
F1 -0.00013 0.00110 0.00012
F2 0.00144 -0.00076 -0.00028
F3 -0.00069 0.00081 0.00137
F4 -0.00002 0.00136 -0.00123
F5 -0.00109 0.00222 -0.00051
F6 -0.00067 0.00169 -0.00160
F7 -0.00022 -0.00078 0.00057
F8 0.00316 0.00248 -0.00044
F9 0.00082 -0.00143 -0.00042
Tl1 -0.00129 -0.00094 -0.00278
Tl2 0.00094 0.00126 -0.00268
Tl3 -0.00041 -0.00244 -0.00001
Tl4 -0.00018 0.00135 -0.00147
Tl5 0.00007 0.00083 0.00091
K1 0.00011 -0.00081 0.00020
K2 0.00300 0.00682 0.00044
K3 0.00565 -0.00258 -0.00426
K4 0.00047 0.00002 0.00046
K5 -0.00066 -0.00029 0.00154

Cl10 moved by 0.01500 -0.00003 -0.00001
Rb1 0.00149 -0.00028 0.00243
Rb2 0.00160 -0.00042 0.00108
Rb3 0.00167 -0.00053 -0.00009
Rb4 0.00049 -0.00141 -0.00025
Rb5 0.00019 0.00142 -0.00260
Rb6 -0.00059 0.00084 -0.00027
Cs1 -0.00129 -0.00022 0.00078
Cs2 -0.00049 -0.00111 0.00062
Cs3 0.00088 0.00064 0.00073
Cs4 0.00106 -0.00027 0.00012
Cs5 -0.00022 -0.00093 -0.00119
Cl1 0.00269 0.00037 0.00194
Cl2 0.00101 0.00005 -0.00058
Cl3 -0.00037 -0.00031 -0.00041
Cl4 0.00055 -0.00008 0.00142
Cl5 0.00000 -0.00072 0.00161
Cl6 0.00054 0.00111 -0.00041
Cl7 0.00015 -0.00032 -0.00056
Cl8 -0.00065 -0.00048 -0.00028
Cl9 -0.00105 -0.00099 0.00012
Cl10 -0.08717 -0.06098 0.02943
Cl11 0.00082 0.00093 0.00027
Cl12 0.00005 -0.00152 0.00135
Cl13 -0.00065 -0.00035 0.00069
Cl14 0.00290 0.00825 -0.00501
Cl15 -0.00065 -0.00067 -0.00140
Cl16 -0.00073 0.00292 0.00317
Cl17 -0.00230 0.00039 -0.00041
Cl18 -0.00180 0.00053 -0.00042
Au1 0.00028 -0.00091 0.00024
Au2 0.00078 0.00007 -0.00034
Au3 0.00028 -0.00004 0.00057
Au4 0.07248 0.05831 -0.03029
Au5 0.00023 0.00128 -0.00044
Au6 -0.00078 0.00018 0.00035
F1 0.00050 -0.00062 -0.00171
F2 0.00110 -0.00160 0.00118
F3 0.00108 -0.00196 0.00106
F4 0.00014 0.00040 -0.00072
F5 -0.00005 0.00053 -0.00019
F6 0.00150 -0.00067 0.00024
F7 0.00062 -0.00023 -0.00158
F8 0.00057 0.00069 0.00134
F9 0.00074 -0.00111 -0.00018
Tl1 -0.00054 -0.00115 -0.00348
Tl2 -0.00184 0.00176 -0.00177
Tl3 0.00048 -0.00147 0.00050
Tl4 -0.00066 0.00084 -0.00019
Tl5 0.00130 0.00060 -0.00085
K1 0.00397 -0.00093 0.00432
K2 0.00037 0.00035 0.00035
K3 -0.00053 -0.00128 -0.00031
K4 0.00087 0.00060 -0.00058
K5 -0.00100 0.00053 0.00056

Cl10 moved by -0.01500 0.00003 0.00001
Rb1 -0.00327 -0.00043 -0.00271
Rb2 0.00115 0.00018 -0.00012
Rb3 -0.00036 0.00023 -0.00042
Rb4 0.00012 0.00177 -0.00019
Rb5 0.00042 0.00137 -0.00191
Rb6 0.00205 0.00034 -0.00077
Cs1 0.00066 0.00001 0.00060
Cs2 0.00013 -0.00113 0.00065
Cs3 0.00063 0.00052 0.00024
Cs4 0.00044 0.00016 -0.00088
Cs5 -0.00015 -0.00014 0.00009
Cl1 -0.00196 0.00097 -0.00071
Cl2 -0.00041 0.00034 0.00046
Cl3 -0.00069 -0.00125 -0.00009
Cl4 -0.00009 -0.00013 0.00106
Cl5 0.00110 -0.00065 0.00189
Cl6 0.00088 0.00108 0.00023
Cl7 -0.00011 -0.00026 -0.00019
Cl8 0.00068 -0.00019 -0.00001
Cl9 -0.00116 -0.00098 -0.00032
Cl10 0.09022 0.06323 -0.03069
Cl11 -0.00134 -0.00052 -0.00061
Cl12 0.00193 -0.00071 -0.00042
Cl13 0.00125 0.00106 -0.00020
Cl14 -0.00343 -0.00837 0.00501
Cl15 -0.00101 -0.00051 -0.00171
Cl16 -0.00154 0.00310 0.00263
Cl17 -0.00059 -0.00020 -0.00102
Cl18 -0.00095 0.00067 -0.00041
Au1 -0.00120 0.00079 0.00085
Au2 0.00069 -0.00002 0.00008
Au3 0.00046 0.00016 0.00043
Au4 -0.07591 -0.06283 0.03129
Au5 0.00050 0.00110 -0.00016
Au6 -0.00080 -0.00023 0.00052
F1 -0.00106 0.00185 0.00146
F2 0.00029 -0.00165 0.00090
F3 -0.00137 -0.00030 -0.00021
F4 -0.00036 0.00076 0.00048
F5 -0.00004 0.00037 -0.00077
F6 -0.00173 0.00200 -0.00088
F7 -0.00228 0.00001 0.00157
F8 0.00015 0.00062 0.00118
F9 -0.00121 -0.00101 0.00090
Tl1 0.00068 -0.00070 -0.00349
Tl2 -0.00052 -0.00013 -0.00060
Tl3 0.00018 -0.00238 -0.00064
Tl4 0.00127 0.00087 -0.00249
Tl5 -0.00095 0.00139 0.00300
K1 -0.00424 0.00006 -0.00349
K2 0.00024 0.00076 0.00111
K3 0.00040 -0.00164 -0.00007
K4 0.00126 0.00065 -0.00055
K5 0.00094 -0.00004 0.00008

Cl10 moved by -0.00007 0.01500 0.00002
Rb1 -0.00051 0.00059 0.00010
Rb2 0.00138 -0.00003 0.00122
Rb3 -0.00066 0.00389 0.00000
Rb4 -0.00027 -0.00089 -0.00021
Rb5 0.00035 0.00136 -0.00192
Rb6 0.00033 0.00136 -0.00040
Cs1 -0.00053 0.00012 0.00089
Cs2 -0.00016 -0.00127 0.00025
Cs3 0.00069 0.00001 0.00043
Cs4 0.00091 -0.00071 -0.00012
Cs5 -0.00043 -0.00103 -0.00116
Cl1 0.00142 0.00006 0.00139
Cl2 -0.00062 0.00020 0.00084
Cl3 -0.00032 -0.00050 -0.00053
Cl4 0.00033 0.00031 0.00128
Cl5 -0.00025 -0.00004 0.00048
Cl6 0.00060 0.00115 -0.00045
Cl7 0.00002 -0.00063 -0.00067
Cl8 -0.00025 0.00025 0.00161
Cl9 -0.00111 -0.00091 -0.00013
Cl10 -0.05998 -0.07759 0.03494
Cl11 0.00034 0.00024 0.00030
Cl12 0.00107 0.00090 -0.00192
Cl13 -0.00021 0.00034 0.00096
Cl14 0.01018 0.00267 -0.00534
Cl15 -0.00098 -0.00066 -0.00197
Cl16 -0.00174 0.00352 0.00273
Cl17 -0.00135 -0.00008 -0.00067
Cl18 -0.00108 0.00132 -0.00027
Au1 -0.00093 0.00052 0.00088
Au2 0.00072 0.00001 -0.00013
Au3 0.00024 0.00007 0.00074
Au4 0.05420 0.06548 -0.02814
Au5 0.00069 0.00138 0.00029
Au6 -0.00081 -0.00071 0.00046
F1 -0.00044 0.00106 0.00035
F2 0.00079 -0.00116 0.00114
F3 -0.00012 -0.00137 0.00027
F4 -0.00052 0.00083 0.00084
F5 -0.00002 0.00064 -0.00025
F6 -0.00060 0.00038 -0.00063
F7 0.00036 -0.00010 -0.00126
F8 0.00038 0.00073 0.00147
F9 0.00031 -0.00161 0.00045
Tl1 0.00004 -0.00165 -0.00371
Tl2 -0.00120 0.00075 -0.00087
Tl3 0.00064 -0.00189 -0.00067
Tl4 -0.00078 0.00137 -0.00062
Tl5 0.00068 0.00069 -0.00019
K1 -0.00186 0.00089 -0.00164
K2 0.00021 0.00044 0.00041
K3 -0.00030 -0.00137 -0.00023
K4 0.00113 0.00032 -0.00068
K5 0.00003 0.00039 0.00004

Cl10 moved by 0.00007 -0.01500 -0.00002
Rb1 -0.00123 -0.00129 -0.00026
Rb2 0.00137 -0.00021 -0.00026
Rb3 0.00209 -0.00445 -0.00056
Rb4 0.00088 0.00130 -0.00023
Rb5 0.00026 0.00143 -0.00258
Rb6 0.00114 -0.00018 -0.00064
Cs1 -0.00009 -0.00031 0.00048
Cs2 -0.00020 -0.00097 0.00103
Cs3 0.00082 0.00114 0.00054
Cs4 0.00060 0.00059 -0.00064
Cs5 0.00006 -0.00005 0.00007
Cl1 -0.00068 0.00128 -0.00014
Cl2 0.00122 0.00019 -0.00096
Cl3 -0.00074 -0.00106 0.00002
Cl4 0.00013 -0.00052 0.00120
Cl5 0.00136 -0.00133 0.00302
Cl6 0.00082 0.00103 0.00027
Cl7 0.00002 0.00004 -0.00008
Cl8 0.00028 -0.00093 -0.00193
Cl9 -0.00110 -0.00106 -0.00007
Cl10 0.06349 0.07804 -0.03550
Cl11 -0.00087 0.00016 -0.00064
Cl12 0.00089 -0.00306 0.00279
Cl13 0.00081 0.00037 -0.00046
Cl14 -0.01087 -0.00259 0.00534
Cl15 -0.00069 -0.00051 -0.00115
Cl16 -0.00053 0.00251 0.00307
Cl17 -0.00153 0.00027 -0.00076
Cl18 -0.00166 -0.00012 -0.00055
Au1 -0.00001 -0.00064 0.00022
Au2 0.00074 0.00004 -0.00013
Au3 0.00050 0.00005 0.00027
Au4 -0.05784 -0.06831 0.02874
Au5 0.00005 0.00100 -0.00089
Au6 -0.00077 0.00066 0.00041
F1 -0.00012 0.00018 -0.00059
F2 0.00059 -0.00208 0.00094
F3 -0.00019 -0.00088 0.00058
F4 0.00030 0.00033 -0.00109
F5 -0.00007 0.00026 -0.00070
F6 0.00035 0.00097 -0.00003
F7 -0.00204 -0.00012 0.00127
F8 0.00034 0.00059 0.00105
F9 -0.00078 -0.00051 0.00028
Tl1 0.00011 -0.00020 -0.00326
Tl2 -0.00115 0.00086 -0.00149
Tl3 0.00003 -0.00196 0.00053
Tl4 0.00138 0.00035 -0.00207
Tl5 -0.00033 0.00127 0.00229
K1 0.00140 -0.00167 0.00220
K2 0.00040 0.00067 0.00105
K3 0.00017 -0.00155 -0.00016
K4 0.00100 0.00093 -0.00046
K5 -0.00009 0.00010 0.00060

Cl10 moved by -0.00527 -0.00655 0.01242
Rb1 -0.00073 -0.00071 0.00193
Rb2 0.00143 0.00051 -0.00061
Rb3 0.00104 -0.00180 0.00036
Rb4 0.00055 0.00157 0.00044
Rb5 0.00016 0.00149 -0.00257
Rb6 0.00143 0.00007 -0.00047
Cs1 0.00029 -0.00001 0.00072
Cs2 0.00007 -0.00129 0.00054
Cs3 0.00091 0.00076 0.00010
Cs4 0.00064 0.00030 -0.00094
Cs5 -0.00037 -0.00042 0.00007
Cl1 -0.00072 0.00116 -0.00060
Cl2 0.00036 0.00042 -0.00091
Cl3 -0.00088 -0.00154 -0.00002
Cl4 -0.00003 -0.00031 0.00106
Cl5 0.00149 -0.00151 0.00290
Cl6 0.00085 0.00100 0.00058
Cl7 -0.00017 -0.00048 0.00001
Cl8 0.00007 0.00083 0.00062
Cl9 -0.00101 -0.00099 0.00014
Cl10 0.08617 0.08691 -0.06189
Cl11 -0.00078 0.00016 -0.00082
Cl12 0.00145 -0.00287 0.00170
Cl13 0.00131 0.00164 -0.00031
Cl14 -0.01015 -0.00756 0.00076
Cl15 -0.00057 -0.00067 -0.00112
Cl16 -0.00087 0.00276 0.00290
Cl17 -0.00083 -0.00012 -0.00034
Cl18 -0.00136 0.00024 -0.00056
Au1 -0.00063 0.00004 0.00059
Au2 0.00070 0.00005 -0.00012
Au3 0.00047 0.00040 0.00037
Au4 -0.08050 -0.08006 0.04762
Au5 0.00014 0.00103 -0.00091
Au6 -0.00085 0.00035 0.00043
F1 -0.00177 0.00284 0.00286
F2 0.00045 -0.00186 0.00075
F3 0.00006 -0.00125 0.00060
F4 -0.00020 0.00065 -0.00014
F5 0.00011 0.00046 -0.00050
F6 -0.00036 0.00100 -0.00082
F7 -0.00306 -0.00004 0.00246
F8 0.00025 0.00077 0.00126
F9 -0.00130 -0.00054 0.00042
Tl1 0.00042 -0.00030 -0.00327
Tl2 -0.00103 0.00088 -0.00117
Tl3 0.00034 -0.00281 -0.00077
Tl4 0.00223 0.00043 -0.00235
Tl5 -0.00065 0.00089 0.00367
K1 0.00343 -0.00182 0.00509
K2 0.00008 0.00045 0.00077
K3 0.00029 -0.00168 -0.00030
K4 0.00115 0.00073 -0.00071
K5 0.00045 -0.00012 0.00047

Cl10 moved by 0.00527 0.00655 -0.01242
Rb1 -0.00109 0.00000 -0.00221
Rb2 0.00131 -0.00076 0.00157
Rb3 0.00026 0.00156 -0.00089
Rb4 0.00004 -0.00120 -0.00089
Rb5 0.00045 0.00130 -0.00194
Rb6 0.00004 0.00110 -0.00057
Cs1 -0.00092 -0.00019 0.00065
Cs2 -0.00042 -0.00095 0.00074
Cs3 0.00060 0.00039 0.00087
Cs4 0.00086 -0.00041 0.00019
Cs5 0.00000 -0.00065 -0.00117
Cl1 0.00146 0.00018 0.00185
Cl2 0.00026 -0.00003 0.00077
Cl3 -0.00017 -0.00001 -0.00048
Cl4 0.00048 0.00010 0.00141
Cl5 -0.00038 0.00013 0.00060
Cl6 0.00056 0.00119 -0.00077
Cl7 0.00021 -0.00011 -0.00076
Cl8 -0.00004 -0.00152 -0.00092
Cl9 -0.00120 -0.00098 -0.00035
Cl10 -0.08041 -0.08377 0.06113
Cl11 0.00024 0.00024 0.00048
Cl12 0.00050 0.00069 -0.00079
Cl13 -0.00070 -0.00094 0.00079
Cl14 0.00938 0.00741 -0.00086
Cl15 -0.00110 -0.00050 -0.00200
Cl16 -0.00139 0.00326 0.00290
Cl17 -0.00206 0.00030 -0.00110
Cl18 -0.00139 0.00097 -0.00027
Au1 -0.00027 -0.00019 0.00050
Au2 0.00077 0.00000 -0.00013
Au3 0.00027 -0.00028 0.00064
Au4 0.07474 0.07452 -0.04676
Au5 0.00059 0.00135 0.00031
Au6 -0.00073 -0.00040 0.00044
F1 0.00119 -0.00160 -0.00309
F2 0.00094 -0.00139 0.00133
F3 -0.00037 -0.00100 0.00025
F4 -0.00003 0.00051 -0.00009
F5 -0.00020 0.00044 -0.00045
F6 0.00011 0.00035 0.00016
F7 0.00143 -0.00019 -0.00250
F8 0.00048 0.00055 0.00126
F9 0.00084 -0.00159 0.00032
Tl1 -0.00027 -0.00155 -0.00370
Tl2 -0.00132 0.00073 -0.00119
Tl3 0.00032 -0.00103 0.00063
Tl4 -0.00164 0.00130 -0.00036
Tl5 0.00097 0.00112 -0.00148
K1 -0.00376 0.00101 -0.00447
K2 0.00053 0.00067 0.00070
K3 -0.00043 -0.00123 -0.00009
K4 0.00098 0.00051 -0.00042
K5 -0.00051 0.00061 0.00017

Cl11 moved by 0.01500 -0.00003 -0.00001
Rb1 -0.00106 -0.00040 -0.00019
Rb2 0.00112 -0.00031 0.00055
Rb3 0.00062 -0.00035 -0.00057
Rb4 0.00534 -0.00189 0.00185
Rb5 0.00079 0.00149 -0.00228
Rb6 0.00384 -0.00114 -0.00081
Cs1 0.00244 -0.00013 -0.00233
Cs2 0.00352 0.00040 0.00229
Cs3 0.00049 0.00082 0.00002
Cs4 0.00032 0.00015 -0.00032
Cs5 -0.00005 -0.00049 -0.00046
Cl1 0.00094 0.00022 0.00000
Cl2 0.00307 0.00041 -0.00135
Cl3 -0.00111 -0.00058 0.00015
Cl4 -0.00024 -0.00046 0.00120
Cl5 0.00058 -0.00031 0.00156
Cl6 0.00074 0.00133 -0.00005
Cl7 0.00019 -0.00057 -0.00013
Cl8 0.00039 -0.00004 0.00074
Cl9 -0.00155 -0.00105 -0.00039
Cl10 0.00118 -0.00024 0.00070
Cl11 -0.02495 -0.00114 0.00064
Cl12 0.00162 -0.00096 0.00045
Cl13 0.00307 -0.00021 -0.00072
Cl14 0.00039 0.00003 -0.00019
Cl15 -0.00074 -0.00058 -0.00201
Cl16 -0.00095 0.00324 0.00282
Cl17 -0.00072 0.00060 -0.00151
Cl18 -0.00090 0.00039 -0.00024
Au1 -0.00095 -0.00017 0.00190
Au2 0.00091 0.00015 0.00014
Au3 0.00047 0.00015 0.00056
Au4 -0.00083 -0.00088 -0.00015
Au5 0.00057 0.00113 0.00005
Au6 -0.00115 -0.00017 0.00030
F1 0.00097 0.00023 -0.00023
F2 0.00045 -0.00146 0.00063
F3 -0.00163 -0.00179 0.00050
F4 -0.00004 0.00061 -0.00011
F5 -0.00137 0.00022 0.00021
F6 -0.00131 0.00090 -0.00013
F7 -0.00102 -0.00012 -0.00006
F8 0.00073 0.00024 0.00051
F9 -0.00090 -0.00143 0.00024
Tl1 0.00035 -0.00159 -0.00312
Tl2 -0.00084 0.00116 -0.00100
Tl3 -0.00041 -0.00204 0.00015
Tl4 0.00060 0.00073 -0.00162
Tl5 -0.00205 0.00064 0.00110
K1 0.00515 0.00469 -0.00023
K2 0.00262 0.00059 0.00038
K3 0.00000 -0.00114 0.00022
K4 0.00111 0.00063 -0.00024
K5 0.00024 0.00051 0.00055

Cl11 moved by -0.01500 0.00003 0.00001
Rb1 -0.00070 -0.00032 0.00002
Rb2 0.00163 0.00007 0.00039
Rb3 0.00066 0.00010 0.00007
Rb4 -0.00501 0.00245 -0.00249
Rb5 -0.00017 0.00129 -0.00222
Rb6 -0.00222 0.00213 -0.00025
Cs1 -0.00303 -0.00007 0.00360
Cs2 -0.00373 -0.00255 -0.00086
Cs3 0.00102 0.00033 0.00094
Cs4 0.00118 -0.00026 -0.00044
Cs5 -0.00032 -0.00057 -0.00062
Cl1 -0.00022 0.00113 0.00123
Cl2 -0.00240 -0.00002 0.00118
Cl3 0.00006 -0.00099 -0.00065
Cl4 0.00069 0.00024 0.00128
Cl5 0.00054 -0.00107 0.00194
Cl6 0.00068 0.00086 -0.00012
Cl7 -0.00015 -0.00002 -0.00062
Cl8 -0.00036 -0.00064 -0.00105
Cl9 -0.00066 -0.00092 0.00018
Cl10 -0.00098 -0.00146 0.00037
Cl11 0.02446 0.00163 -0.00093
Cl12 0.00035 -0.00127 0.00048
Cl13 -0.00249 0.00094 0.00122
Cl14 -0.00084 0.00013 0.00005
Cl15 -0.00092 -0.00059 -0.00111
Cl16 -0.00132 0.00278 0.00298
Cl17 -0.00214 -0.00042 0.00009
Cl18 -0.00185 0.00081 -0.00059
Au1 0.00004 0.00002 -0.00079
Au2 0.00055 -0.00010 -0.00039
Au3 0.00027 -0.00003 0.00045
Au4 0.00038 -0.00005 -0.00087
Au5 0.00017 0.00125 -0.00066
Au6 -0.00042 0.00012 0.00057
F1 -0.00154 0.00101 0.00001
F2 0.00094 -0.00179 0.00145
F3 0.00132 -0.00043 0.00034
F4 -0.00018 0.00055 -0.00012
F5 0.00128 0.00067 -0.00119
F6 0.00106 0.00047 -0.00053
F7 -0.00067 -0.00010 0.00008
F8 -0.00001 0.00108 0.00201
F9 0.00043 -0.00069 0.00050
Tl1 -0.00020 -0.00026 -0.00385
Tl2 -0.00151 0.00045 -0.00136
Tl3 0.00106 -0.00181 -0.00029
Tl4 0.00001 0.00098 -0.00109
Tl5 0.00239 0.00131 0.00100
K1 -0.00570 -0.00575 0.00085
K2 -0.00204 0.00054 0.00117
K3 -0.00012 -0.00178 -0.00060
K4 0.00102 0.00062 -0.00090
K5 -0.00029 -0.00002 0.00010

Cl11 moved by -0.00007 0.01500 0.00002
Rb1 -0.00095 -0.00045 -0.00045
Rb2 0.00128 -0.00025 0.00068
Rb3 0.00047 -0.00100 -0.00075
Rb4 -0.00232 0.00318 -0.00191
Rb5 0.00038 0.00118 -0.00096
Rb6 -0.00041 0.00372 -0.00043
Cs1 -0.00026 0.00121 0.00054
Cs2 0.00120 0.00075 0.00171
Cs3 0.00083 0.00065 0.00070
Cs4 0.00082 -0.00043 -0.00050
Cs5 -0.00015 -0.00066 -0.00082
Cl1 -0.00003 0.00067 0.00151
Cl2 0.00048 -0.00028 -0.00012
Cl3 -0.00036 -0.00102 -0.00092
Cl4 0.00027 0.00136 0.00058
Cl5 0.00065 0.00020 0.00150
Cl6 0.00078 0.00153 0.00005
Cl7 -0.00018 0.00004 -0.00079
Cl8 0.00009 -0.00014 0.00039
Cl9 -0.00113 -0.00047 0.00121
Cl10 0.00082 -0.00080 0.00082
Cl11 -0.00141 -0.02332 0.00116
Cl12 0.00076 -0.00124 0.00016
Cl13 -0.00081 -0.00028 0.00063
Cl14 -0.00037 0.00068 -0.00016
Cl15 -0.00087 -0.00039 -0.00161
Cl16 -0.00113 0.00289 0.00269
Cl17 -0.00072 -0.00017 -0.00167
Cl18 -0.00155 0.00077 -0.00046
Au1 -0.00046 -0.00013 0.00051
Au2 0.00083 -0.00059 -0.00044
Au3 0.00035 -0.00046 0.00054
Au4 -0.00035 -0.00064 -0.00029
Au5 0.00050 0.00089 -0.00008
Au6 -0.00067 0.00006 0.00045
F1 0.00029 0.00015 -0.00026
F2 0.00063 -0.00097 0.00053
F3 -0.00108 0.00384 -0.00083
F4 -0.00011 0.00077 -0.00005
F5 -0.00027 -0.00051 -0.00062
F6 -0.00068 0.00368 -0.00035
F7 -0.00089 0.00003 0.00015
F8 0.00018 0.00074 0.00165
F9 -0.00014 -0.00113 0.00145
Tl1 -0.00058 -0.00198 -0.00294
Tl2 -0.00042 -0.00309 -0.00093
Tl3 0.00026 -0.00195 -0.00032
Tl4 0.00002 0.00113 -0.00182
Tl5 -0.00004 0.00198 0.00125
K1 0.00511 0.00953 -0.00050
K2 0.00007 0.00240 0.00126
K3 0.00022 -0.00169 -0.00061
K4 0.00094 0.00062 -0.00017
K5 0.00012 -0.00058 -0.00038

Cl11 moved by 0.00007 -0.01500 -0.00002
Rb1 -0.00081 -0.00027 0.00027
Rb2 0.00147 0.00000 0.00025
Rb3 0.00081 0.00074 0.00026
Rb4 0.00281 -0.00278 0.00140
Rb5 0.00023 0.00160 -0.00355
Rb6 0.00209 -0.00275 -0.00064
Cs1 -0.00037 -0.00141 0.00086
Cs2 -0.00151 -0.00298 -0.00040
Cs3 0.00068 0.00050 0.00027
Cs4 0.00069 0.00032 -0.00027
Cs5 -0.00022 -0.00040 -0.00026
Cl1 0.00075 0.00068 -0.00028
Cl2 0.00013 0.00067 -0.00002
Cl3 -0.00069 -0.00055 0.00042
Cl4 0.00017 -0.00155 0.00187
Cl5 0.00045 -0.00158 0.00200
Cl6 0.00064 0.00065 -0.00023
Cl7 0.00022 -0.00062 0.00005
Cl8 -0.00006 -0.00054 -0.00070
Cl9 -0.00108 -0.00150 -0.00138
Cl10 -0.00062 -0.00088 0.00025
Cl11 0.00120 0.02453 -0.00159
Cl12 0.00121 -0.00099 0.00078
Cl13 0.00143 0.00099 -0.00015
Cl14 -0.00007 -0.00051 0.00002
Cl15 -0.00079 -0.00078 -0.00149
Cl16 -0.00113 0.00313 0.00311
Cl17 -0.00216 0.00037 0.00024
Cl18 -0.00120 0.00043 -0.00037
Au1 -0.00046 -0.00002 0.00057
Au2 0.00063 0.00064 0.00018
Au3 0.00040 0.00058 0.00047
Au4 -0.00011 -0.00028 -0.00072
Au5 0.00024 0.00148 -0.00053
Au6 -0.00090 -0.00010 0.00042
F1 -0.00087 0.00109 0.00003
F2 0.00075 -0.00227 0.00154
F3 0.00078 -0.00611 0.00170
F4 -0.00012 0.00040 -0.00019
F5 0.00018 0.00141 -0.00036
F6 0.00044 -0.00234 -0.00031
F7 -0.00080 -0.00026 -0.00012
F8 0.00055 0.00057 0.00086
F9 -0.00034 -0.00098 -0.00071
Tl1 0.00072 0.00013 -0.00402
Tl2 -0.00193 0.00471 -0.00143
Tl3 0.00040 -0.00190 0.00019
Tl4 0.00060 0.00057 -0.00088
Tl5 0.00038 -0.00005 0.00087
K1 -0.00600 -0.01098 0.00117
K2 0.00053 -0.00128 0.00022
K3 -0.00033 -0.00124 0.00022
K4 0.00119 0.00063 -0.00096
K5 -0.00017 0.00107 0.00104

Cl11 moved by -0.00527 -0.00655 0.01242
Rb1 -0.00077 -0.00062 -0.00024
Rb2 0.00158 0.00024 -0.00001
Rb3 0.00062 0.00016 -0.00003
Rb4 0.00190 -0.00169 0.00273
Rb5 0.00007 0.00277 -0.00396
Rb6 -0.00010 -0.00010 0.00126
Cs1 -0.00362 -0.00075 0.00787
Cs2 -0.00050 -0.00145 0.00196
Cs3 0.00046 0.00097 -0.00002
Cs4 0.00084 -0.00017 -0.00028
Cs5 -0.00008 -0.00078 -0.00138
Cl1 -0.00030 0.00170 0.00064
Cl2 -0.00117 0.00032 -0.00024
Cl3 0.00005 -0.00147 0.00095
Cl4 0.00026 -0.00097 0.00093
Cl5 0.00047 -0.00125 0.00192
Cl6 0.00079 0.00115 -0.00002
Cl7 0.00015 -0.00055 -0.00030
Cl8 0.00006 -0.00015 0.00009
Cl9 -0.00106 -0.00038 -0.00039
Cl10 -0.00022 -0.00069 0.00006
Cl11 0.00976 0.01246 -0.02118
Cl12 0.00114 -0.00114 0.00088
Cl13 -0.00102 0.00109 -0.00024
Cl14 -0.00031 -0.00001 -0.00011
Cl15 -0.00119 -0.00069 -0.00056
Cl16 -0.00160 0.00253 0.00305
Cl17 -0.00301 -0.00081 0.00032
Cl18 -0.00141 0.00036 -0.00047
Au1 -0.00036 -0.00005 0.00014
Au2 0.00073 0.00001 0.00062
Au3 0.00041 0.00023 0.00051
Au4 -0.00008 -0.00045 -0.00049
Au5 0.00012 0.00139 -0.00074
Au6 -0.00058 0.00003 0.00058
F1 -0.00011 0.00068 0.00020
F2 0.00072 -0.00198 0.00146
F3 0.00099 -0.00510 0.00061
F4 -0.00012 0.00042 0.00014
F5 0.00110 0.00062 0.00193
F6 0.00056 -0.00005 -0.00105
F7 -0.00095 -0.00007 0.00055
F8 -0.00046 0.00138 0.00251
F9 0.00054 0.00014 0.00118
Tl1 0.00028 0.00004 -0.00345
Tl2 -0.00148 0.00265 -0.00088
Tl3 0.00051 -0.00215 -0.00045
Tl4 -0.00036 0.00055 -0.00218
Tl5 0.00134 0.00086 0.00156
K1 -0.00515 -0.00768 0.00259
K2 -0.00081 -0.00029 0.00329
K3 0.00013 -0.00219 -0.00083
K4 0.00132 0.00105 -0.00134
K5 -0.00005 -0.00013 0.00026

Cl11 moved by 0.00527 0.00655 -0.01242
Rb1 -0.00099 -0.00010 0.00007
Rb2 0.00117 -0.00048 0.00095
Rb3 0.00066 -0.00042 -0.00048
Rb4 -0.00138 0.00209 -0.00319
Rb5 0.00053 0.00003 -0.00056
Rb6 0.00158 0.00129 -0.00230
Cs1 0.00324 0.00053 -0.00699
Cs2 0.00014 -0.00079 -0.00069
Cs3 0.00105 0.00018 0.00099
Cs4 0.00067 0.00006 -0.00048
Cs5 -0.00029 -0.00029 0.00029
Cl1 0.00103 -0.00036 0.00060
Cl2 0.00180 0.00007 0.00010
Cl3 -0.00112 -0.00010 -0.00145
Cl4 0.00019 0.00076 0.00155
Cl5 0.00064 -0.00013 0.00157
Cl6 0.00062 0.00104 -0.00015
Cl7 -0.00011 -0.00003 -0.00045
Cl8 -0.00003 -0.00054 -0.00040
Cl9 -0.00115 -0.00159 0.00018
Cl10 0.00043 -0.00100 0.00101
Cl11 -0.01012 -0.01178 0.02108
Cl12 0.00083 -0.00109 0.00006
Cl13 0.00163 -0.00037 0.00072
Cl14 -0.00014 0.00018 -0.00002
Cl15 -0.00046 -0.00049 -0.00257
Cl16 -0.00066 0.00350 0.00276
Cl17 0.00013 0.00099 -0.00175
Cl18 -0.00133 0.00084 -0.00036
Au1 -0.00055 -0.00010 0.00095
Au2 0.00073 0.00004 -0.00088
Au3 0.00034 -0.00011 0.00050
Au4 -0.00037 -0.00047 -0.00052
Au5 0.00062 0.00099 0.00013
Au6 -0.00100 -0.00007 0.00029
F1 -0.00047 0.00057 -0.00043
F2 0.00066 -0.00127 0.00063
F3 -0.00129 0.00283 0.00022
F4 -0.00010 0.00075 -0.00037
F5 -0.00117 0.00028 -0.00288
F6 -0.00080 0.00141 0.00039
F7 -0.00075 -0.00016 -0.00054
F8 0.00117 -0.00005 0.00002
F9 -0.00103 -0.00227 -0.00045
Tl1 -0.00013 -0.00189 -0.00353
Tl2 -0.00088 -0.00103 -0.00147
Tl3 0.00016 -0.00170 0.00031
Tl4 0.00099 0.00116 -0.00052
Tl5 -0.00100 0.00108 0.00055
K1 0.00449 0.00651 -0.00202
K2 0.00128 0.00147 -0.00155
K3 -0.00026 -0.00072 0.00045
K4 0.00082 0.00019 0.00019
K5 0.00000 0.00061 0.00038

Cl12 moved by 0.01500 -0.00003 -0.00001
Rb1 0.00083 0.00376 0.00079
Rb2 0.00099 -0.00024 0.00096
Rb3 0.00074 -0.00003 -0.00048
Rb4 0.00440 0.00096 0.00353
Rb5 0.00255 0.00037 -0.00111
Rb6 0.00050 0.00026 -0.00032
Cs1 -0.00157 -0.00029 0.00043
Cs2 -0.00025 -0.00111 0.00105
Cs3 0.00117 0.00032 0.00049
Cs4 0.00076 0.00011 0.00019
Cs5 -0.00008 -0.00029 -0.00072
Cl1 0.00068 0.00102 0.00064
Cl2 0.00060 0.00156 -0.00891
Cl3 0.00292 -0.00014 -0.00095
Cl4 0.00056 0.00011 0.00142
Cl5 0.00065 -0.00077 0.00196
Cl6 0.00052 0.00078 -0.00047
Cl7 0.00018 0.00016 -0.00111
Cl8 -0.00049 -0.00032 -0.00016
Cl9 -0.00110 -0.00099 0.00002
Cl10 -0.00084 -0.00076 0.00075
Cl11 0.00037 -0.00002 0.00016
Cl12 -0.07685 -0.01588 0.06584
Cl13 -0.00005 0.00024 0.00043
Cl14 -0.00027 0.00000 -0.00027
Cl15 0.00046 -0.00019 0.00003
Cl16 0.00184 0.00176 0.00343
Cl17 -0.00128 0.00015 -0.00076
Cl18 -0.00281 0.00002 -0.00064
Au1 0.06116 0.01517 -0.06169
Au2 0.00077 0.00004 -0.00030
Au3 0.00039 0.00005 0.00060
Au4 0.00011 -0.00050 -0.00053
Au5 0.00031 0.00139 -0.00091
Au6 0.00114 -0.00456 -0.00123
F1 -0.00029 0.00059 -0.00078
F2 0.00104 -0.00197 0.00108
F3 -0.00032 -0.00104 0.00066
F4 0.00017 0.00072 0.00005
F5 -0.00030 0.00033 -0.00042
F6 -0.00004 0.00069 -0.00028
F7 0.00060 0.00000 -0.00150
F8 0.00067 0.00058 0.00137
F9 0.00143 -0.00171 0.00133
Tl1 -0.00066 -0.00059 -0.00283
Tl2 -0.00096 0.00073 -0.00117
Tl3 0.00027 -0.00173 0.00004
Tl4 -0.00075 0.00054 -0.00138
Tl5 0.00070 0.00082 0.00164
K1 -0.00025 -0.00028 0.00010
K2 0.00020 0.00064 0.00057
K3 -0.00057 -0.00143 -0.00017
K4 0.00043 0.00059 -0.00072
K5 -0.00032 0.00045 0.00022

Cl12 moved by -0.01500 0.00003 0.00001
Rb1 -0.00254 -0.00449 -0.00097
Rb2 0.00175 0.00000 -0.00001
Rb3 0.00054 -0.00022 -0.00003
Rb4 -0.00365 -0.00055 -0.00376
Rb5 -0.00198 0.00247 -0.00347
Rb6 0.00098 0.00091 -0.00071
Cs1 0.00093 0.00009 0.00094
Cs2 -0.00010 -0.00112 0.00023
Cs3 0.00034 0.00084 0.00046
Cs4 0.00075 -0.00022 -0.00094
Cs5 -0.00029 -0.00077 -0.00037
Cl1 0.00006 0.00033 0.00059
Cl2 -0.00004 -0.00122 0.00904
Cl3 -0.00386 -0.00140 0.00043
Cl4 -0.00011 -0.00032 0.00106
Cl5 0.00046 -0.00060 0.00153
Cl6 0.00089 0.00141 0.00029
Cl7 -0.00014 -0.00074 0.00036
Cl8 0.00052 -0.00036 -0.00015
Cl9 -0.00111 -0.00098 -0.00022
Cl10 0.00103 -0.00092 0.00032
Cl11 -0.00090 0.00042 -0.00051
Cl12 0.08030 0.01422 -0.06851
Cl13 0.00066 0.00047 0.00005
Cl14 -0.00018 0.00017 0.00014
Cl15 -0.00216 -0.00100 -0.00318
Cl16 -0.00412 0.00427 0.00238
Cl17 -0.00159 0.00003 -0.00066
Cl18 0.00006 0.00117 -0.00019
Au1 -0.06370 -0.01596 0.06603
Au2 0.00070 0.00001 0.00004
Au3 0.00035 0.00008 0.00041
Au4 -0.00056 -0.00042 -0.00048
Au5 0.00042 0.00098 0.00031
Au6 -0.00270 0.00456 0.00212
F1 -0.00028 0.00065 0.00055
F2 0.00035 -0.00128 0.00101
F3 0.00001 -0.00121 0.00019
F4 -0.00039 0.00044 -0.00028
F5 0.00021 0.00056 -0.00054
F6 -0.00020 0.00066 -0.00038
F7 -0.00227 -0.00023 0.00150
F8 0.00006 0.00074 0.00115
F9 -0.00189 -0.00041 -0.00058
Tl1 0.00080 -0.00125 -0.00414
Tl2 -0.00139 0.00089 -0.00118
Tl3 0.00039 -0.00212 -0.00018
Tl4 0.00138 0.00114 -0.00134
Tl5 -0.00036 0.00113 0.00049
K1 -0.00021 -0.00054 0.00048
K2 0.00041 0.00048 0.00090
K3 0.00045 -0.00149 -0.00022
K4 0.00169 0.00066 -0.00042
K5 0.00026 0.00005 0.00042

Cl12 moved by -0.00007 0.01500 0.00002
Rb1 0.00278 0.01233 0.00285
Rb2 0.00133 0.00012 0.00056
Rb3 0.00061 -0.00081 -0.00026
Rb4 0.00110 0.00089 0.00043
Rb5 -0.00062 0.00268 -0.00284
Rb6 0.00058 0.00048 -0.00023
Cs1 -0.00045 0.00045 0.00069
Cs2 -0.00027 -0.00138 0.00080
Cs3 0.00105 0.00212 0.00063
Cs4 0.00082 -0.00015 -0.00116
Cs5 -0.00018 -0.00146 -0.00041
Cl1 0.00095 0.00108 0.00037
Cl2 0.00212 -0.00593 -0.00265
Cl3 0.00031 -0.00139 -0.00047
Cl4 0.00010 -0.00013 0.00146
Cl5 0.00058 -0.00060 0.00194
Cl6 0.00067 0.00106 0.00040
Cl7 0.00013 -0.00049 -0.00060
Cl8 -0.00049 0.00087 -0.00008
Cl9 -0.00102 -0.00098 0.00036
Cl10 -0.00030 0.00112 -0.00073
Cl11 -0.00012 0.00008 -0.00021
Cl12 -0.01368 -0.03544 0.01192
Cl13 0.00017 0.00017 0.00032
Cl14 0.00006 0.00052 -0.00014
Cl15 -0.00027 -0.00075 -0.00086
Cl16 -0.00289 0.00287 0.00295
Cl17 -0.00175 0.00011 -0.00103
Cl18 -0.00035 0.00261 0.00122
Au1 0.01094 0.01504 -0.01313
Au2 0.00067 0.00016 -0.00047
Au3 0.00040 0.00041 0.00040
Au4 -0.00090 -0.00086 -0.00028
Au5 0.00038 0.00130 -0.00065
Au6 -0.00294 0.00356 0.00188
F1 0.00014 0.00095 -0.00079
F2 0.00052 -0.00120 0.00099
F3 -0.00018 -0.00123 -0.00005
F4 0.00016 0.00125 -0.00017
F5 -0.00011 0.00114 -0.00081
F6 -0.00017 0.00083 -0.00046
F7 -0.00177 -0.00022 0.00131
F8 0.00026 0.00095 0.00120
F9 -0.00106 -0.00059 -0.00021
Tl1 0.00086 -0.00122 -0.00421
Tl2 -0.00116 0.00077 -0.00118
Tl3 0.00036 -0.00244 0.00005
Tl4 0.00087 0.00185 -0.00137
Tl5 0.00027 0.00102 0.00167
K1 0.00002 -0.00045 0.00061
K2 0.00039 0.00039 0.00083
K3 -0.00004 -0.00163 -0.00035
K4 0.00116 0.00037 -0.00041
K5 -0.00001 -0.00017 0.00037

Cl12 moved by 0.00007 -0.01500 -0.00002
Rb1 -0.00479 -0.01383 -0.00324
Rb2 0.00142 -0.00037 0.00039
Rb3 0.00067 0.00055 -0.00024
Rb4 -0.00053 -0.00052 -0.00089
Rb5 0.00120 0.00013 -0.00172
Rb6 0.00090 0.00069 -0.00081
Cs1 -0.00017 -0.00066 0.00068
Cs2 -0.00009 -0.00085 0.00049
Cs3 0.00052 -0.00083 0.00030
Cs4 0.00069 0.00004 0.00039
Cs5 -0.00018 0.00040 -0.00068
Cl1 -0.00023 0.00028 0.00087
Cl2 -0.00151 0.00636 0.00251
Cl3 -0.00136 -0.00018 -0.00002
Cl4 0.00035 -0.00009 0.00102
Cl5 0.00053 -0.00078 0.00156
Cl6 0.00075 0.00113 -0.00058
Cl7 -0.00009 -0.00009 -0.00015
Cl8 0.00053 -0.00156 -0.00023
Cl9 -0.00119 -0.00099 -0.00057
Cl10 0.00050 -0.00283 0.00183
Cl11 -0.00042 0.00032 -0.00015
Cl12 0.01559 0.03351 -0.01033
Cl13 0.00045 0.00054 0.00016
Cl14 -0.00051 -0.00036 0.00000
Cl15 -0.00138 -0.00042 -0.00224
Cl16 0.00061 0.00314 0.00286
Cl17 -0.00113 0.00008 -0.00040
Cl18 -0.00238 -0.00136 -0.00200
Au1 -0.01153 -0.01491 0.01379
Au2 0.00079 -0.00011 0.00021
Au3 0.00034 -0.00028 0.00061
Au4 0.00045 -0.00006 -0.00073
Au5 0.00035 0.00108 0.00004
Au6 0.00131 -0.00357 -0.00098
F1 -0.00070 0.00030 0.00055
F2 0.00087 -0.00205 0.00109
F3 -0.00012 -0.00102 0.00090
F4 -0.00038 -0.00008 -0.00006
F5 0.00002 -0.00024 -0.00016
F6 -0.00008 0.00052 -0.00020
F7 0.00008 -0.00001 -0.00129
F8 0.00046 0.00037 0.00132
F9 0.00057 -0.00152 0.00094
Tl1 -0.00070 -0.00063 -0.00276
Tl2 -0.00120 0.00085 -0.00117
Tl3 0.00029 -0.00142 -0.00018
Tl4 -0.00021 -0.00016 -0.00134
Tl5 0.00007 0.00092 0.00046
K1 -0.00048 -0.00037 -0.00003
K2 0.00022 0.00073 0.00064
K3 -0.00008 -0.00129 -0.00003
K4 0.00097 0.00088 -0.00073
K5 -0.00004 0.00066 0.00028

Cl12 moved by -0.00527 -0.00655 0.01242
Rb1 -0.00258 -0.00561 -0.00085
Rb2 0.00182 -0.00005 -0.00003
Rb3 0.00044 0.00011 0.00003
Rb4 0.00282 0.00046 0.00359
Rb5 0.00024 0.00126 -0.00169
Rb6 0.00113 0.00134 -0.00109
Cs1 0.00064 -0.00007 0.00146
Cs2 0.00006 -0.00103 -0.00031
Cs3 0.00063 0.00065 0.00084
Cs4 0.00087 -0.00045 -0.00086
Cs5 -0.00033 -0.00038 -0.00021
Cl1 -0.00007 0.00018 0.00033
Cl2 -0.00796 0.00077 0.00835
Cl3 -0.00351 -0.00095 -0.00037
Cl4 0.00025 0.00005 0.00121
Cl5 0.00065 -0.00073 0.00199
Cl6 0.00069 0.00176 0.00018
Cl7 -0.00055 -0.00113 0.00095
Cl8 0.00037 -0.00065 -0.00023
Cl9 -0.00112 -0.00085 -0.00015
Cl10 0.00134 -0.00370 0.00156
Cl11 -0.00057 0.00007 -0.00002
Cl12 0.09398 0.02935 -0.12373
Cl13 0.00049 0.00045 0.00075
Cl14 -0.00068 -0.00024 0.00044
Cl15 -0.00042 -0.00031 -0.00172
Cl16 -0.00326 0.00413 0.00172
Cl17 -0.00092 -0.00023 -0.00026
Cl18 -0.00031 0.00153 -0.00060
Au1 -0.08236 -0.02789 0.11133
Au2 0.00069 -0.00004 -0.00014
Au3 0.00053 -0.00005 0.00024
Au4 0.00034 0.00000 -0.00067
Au5 0.00033 0.00117 -0.00052
Au6 -0.00229 0.00374 0.00152
F1 -0.00066 0.00052 0.00109
F2 0.00042 -0.00147 0.00096
F3 -0.00003 -0.00092 0.00134
F4 -0.00060 0.00005 -0.00031
F5 0.00015 -0.00065 -0.00034
F6 -0.00003 0.00038 -0.00006
F7 -0.00127 -0.00002 0.00055
F8 0.00015 0.00066 0.00122
F9 -0.00148 -0.00059 -0.00039
Tl1 0.00047 -0.00119 -0.00385
Tl2 -0.00146 0.00072 -0.00176
Tl3 0.00049 -0.00186 -0.00042
Tl4 0.00128 0.00033 -0.00099
Tl5 -0.00034 0.00153 -0.00044
K1 -0.00054 -0.00017 -0.00007
K2 0.00018 0.00071 0.00054
K3 0.00018 -0.00166 -0.00012
K4 0.00153 0.00079 -0.00043
K5 0.00019 0.00022 0.00041

Cl12 moved by 0.00527 0.00655 -0.01242
Rb1 0.00083 0.00487 0.00060
Rb2 0.00092 -0.00019 0.00098
Rb3 0.00084 -0.00037 -0.00054
Rb4 -0.00215 -0.00005 -0.00402
Rb5 0.00034 0.00155 -0.00287
Rb6 0.00034 -0.00016 0.00006
Cs1 -0.00127 -0.00014 -0.00008
Cs2 -0.00041 -0.00122 0.00160
Cs3 0.00091 0.00056 0.00009
Cs4 0.00063 0.00034 0.00011
Cs5 -0.00003 -0.00068 -0.00089
Cl1 0.00080 0.00118 0.00091
Cl2 0.00819 -0.00038 -0.00811
Cl3 0.00252 -0.00061 -0.00011
Cl4 0.00020 -0.00027 0.00126
Cl5 0.00046 -0.00065 0.00150
Cl6 0.00074 0.00041 -0.00037
Cl7 0.00062 0.00058 -0.00176
Cl8 -0.00035 -0.00002 -0.00007
Cl9 -0.00109 -0.00112 -0.00005
Cl10 -0.00113 0.00199 -0.00047
Cl11 0.00003 0.00033 -0.00034
Cl12 -0.08565 -0.03064 0.11708
Cl13 0.00012 0.00027 -0.00028
Cl14 0.00024 0.00040 -0.00058
Cl15 -0.00124 -0.00087 -0.00138
Cl16 0.00101 0.00189 0.00409
Cl17 -0.00196 0.00042 -0.00116
Cl18 -0.00245 -0.00035 -0.00022
Au1 0.07533 0.02670 -0.10286
Au2 0.00078 0.00009 -0.00011
Au3 0.00021 0.00018 0.00077
Au4 -0.00080 -0.00093 -0.00035
Au5 0.00041 0.00121 -0.00009
Au6 0.00074 -0.00380 -0.00069
F1 0.00010 0.00073 -0.00133
F2 0.00098 -0.00179 0.00112
F3 -0.00028 -0.00133 -0.00050
F4 0.00039 0.00113 0.00008
F5 -0.00025 0.00157 -0.00062
F6 -0.00022 0.00097 -0.00060
F7 -0.00042 -0.00021 -0.00053
F8 0.00057 0.00066 0.00130
F9 0.00101 -0.00152 0.00113
Tl1 -0.00034 -0.00065 -0.00310
Tl2 -0.00089 0.00091 -0.00059
Tl3 0.00016 -0.00199 0.00028
Tl4 -0.00067 0.00140 -0.00171
Tl5 0.00067 0.00041 0.00258
K1 0.00009 -0.00066 0.00066
K2 0.00043 0.00040 0.00092
K3 -0.00031 -0.00127 -0.00027
K4 0.00059 0.00046 -0.00072
K5 -0.00025 0.00027 0.00024

Cl13 moved by 0.01500 -0.00003 -0.00001
Rb1 -0.00117 -0.00045 -0.00050
Rb2 0.00187 -0.00083 0.00124
Rb3 0.00093 -0.00035 0.00012
Rb4 0.00368 -0.00007 -0.00469
Rb5 0.00000 0.00178 -0.00248
Rb6 -0.00035 0.00064 -0.00058
Cs1 -0.00086 0.00007 0.00094
Cs2 -0.00222 -0.00106 0.00070
Cs3 0.00044 0.00029 0.00109
Cs4 0.00481 -0.00697 -0.00079
Cs5 -0.00050 -0.00069 -0.00134
Cl1 0.00063 0.00073 0.00097
Cl2 0.00185 0.00071 0.00086
Cl3 -0.00035 -0.00084 -0.00129
Cl4 0.00076 0.00051 0.00062
Cl5 0.00009 -0.00065 0.00166
Cl6 0.00103 0.00121 -0.00003
Cl7 0.00079 0.00050 -0.00077
Cl8 0.00087 -0.00031 -0.00024
Cl9 -0.00013 -0.00039 0.00082
Cl10 -0.00084 -0.00136 0.00107
Cl11 0.00253 -0.00091 -0.00118
Cl12 0.00063 -0.00126 0.00046
Cl13 -0.02900 -0.00079 0.00234
Cl14 0.00025 0.00051 0.00013
Cl15 -0.00081 -0.00050 -0.00148
Cl16 -0.00097 0.00286 0.00297
Cl17 -0.00343 -0.00122 -0.00103
Cl18 -0.00172 0.00071 -0.00041
Au1 -0.00016 -0.00003 0.00011
Au2 0.00028 -0.00056 -0.00007
Au3 0.00050 -0.00037 0.00040
Au4 -0.00010 -0.00034 -0.00062
Au5 0.00054 0.00110 -0.00022
Au6 -0.00077 0.00024 0.00027
F1 0.00139 0.00091 -0.00225
F2 0.00083 -0.00156 0.00109
F3 0.00001 -0.00093 0.00072
F4 -0.00035 0.00201 -0.00159
F5 0.00173 -0.00012 0.00045
F6 -0.00025 0.00065 -0.00063
F7 -0.00129 -0.00015 -0.00052
F8 -0.00112 0.00108 0.00297
F9 -0.00058 -0.00139 0.00003
Tl1 -0.00080 -0.00092 -0.00336
Tl2 -0.00102 0.00016 -0.00139
Tl3 0.00205 -0.00328 0.00035
Tl4 0.00027 0.00130 -0.00100
Tl5 0.00915 0.01298 0.00077
K1 0.00007 0.00091 0.00053
K2 0.00852 -0.00214 0.00589
K3 0.00068 -0.00209 -0.00107
K4 0.00142 0.00060 -0.00056
K5 0.00024 0.00011 0.00049

Cl13 moved by -0.01500 0.00003 0.00001
Rb1 -0.00060 -0.00028 0.00032
Rb2 0.00088 0.00059 -0.00029
Rb3 0.00035 0.00010 -0.00062
Rb4 -0.00306 0.00044 0.00410
Rb5 0.00061 0.00101 -0.00203
Rb6 0.00183 0.00054 -0.00046
Cs1 0.00024 -0.00027 0.00043
Cs2 0.00187 -0.00118 0.00057
Cs3 0.00107 0.00086 -0.00012
Cs4 -0.00332 0.00703 0.00003
Cs5 0.00013 -0.00037 0.00025
Cl1 0.00009 0.00062 0.00026
Cl2 -0.00126 -0.00035 -0.00103
Cl3 -0.00071 -0.00072 0.00079
Cl4 -0.00031 -0.00072 0.00185
Cl5 0.00102 -0.00072 0.00184
Cl6 0.00040 0.00098 -0.00015
Cl7 -0.00074 -0.00108 0.00002
Cl8 -0.00083 -0.00037 -0.00007
Cl9 -0.00207 -0.00157 -0.00101
Cl10 0.00105 -0.00033 0.00000
Cl11 -0.00303 0.00129 0.00082
Cl12 0.00134 -0.00097 0.00048
Cl13 0.02931 0.00198 -0.00217
Cl14 -0.00070 -0.00035 -0.00026
Cl15 -0.00085 -0.00067 -0.00163
Cl16 -0.00129 0.00316 0.00283
Cl17 0.00055 0.00141 -0.00039
Cl18 -0.00102 0.00048 -0.00041
Au1 -0.00076 -0.00012 0.00098
Au2 0.00118 0.00061 -0.00019
Au3 0.00025 0.00049 0.00061
Au4 -0.00035 -0.00058 -0.00040
Au5 0.00020 0.00128 -0.00039
Au6 -0.00081 -0.00028 0.00059
F1 -0.00199 0.00030 0.00205
F2 0.00055 -0.00169 0.00099
F3 -0.00031 -0.00131 0.00013
F4 0.00013 -0.00084 0.00135
F5 -0.00179 0.00101 -0.00140
F6 0.00000 0.00070 -0.00003
F7 -0.00040 -0.00008 0.00054
F8 0.00182 0.00024 -0.00046
F9 0.00010 -0.00072 0.00070
Tl1 0.00094 -0.00093 -0.00361
Tl2 -0.00133 0.00145 -0.00096
Tl3 -0.00141 -0.00056 -0.00044
Tl4 0.00036 0.00041 -0.00170
Tl5 -0.00892 -0.01141 0.00138
K1 -0.00052 -0.00173 0.00005
K2 -0.00748 0.00307 -0.00404
K3 -0.00080 -0.00082 0.00070
K4 0.00072 0.00065 -0.00057
K5 -0.00029 0.00038 0.00016

Cl13 moved by -0.00007 0.01500 0.00002
Rb1 -0.00100 -0.00046 -0.00071
Rb2 0.00168 -0.00291 0.00122
Rb3 0.00099 -0.00081 -0.00046
Rb4 -0.00033 0.00114 0.00103
Rb5 0.00044 0.00119 -0.00191
Rb6 -0.00030 0.00017 -0.00103
Cs1 -0.00045 -0.00010 0.00041
Cs2 -0.00049 -0.00013 0.00079
Cs3 0.00053 0.00087 0.00162
Cs4 -0.00501 0.01030 -0.00059
Cs5 -0.00029 -0.00063 -0.00068
Cl1 0.00068 0.00075 0.00118
Cl2 0.00092 -0.00138 0.00112
Cl3 -0.00038 -0.00057 -0.00089
Cl4 0.00063 0.00017 0.00074
Cl5 0.00082 0.00018 0.00176
Cl6 0.00002 0.00202 0.00051
Cl7 0.00147 0.00179 -0.00131
Cl8 -0.00094 -0.00031 0.00040
Cl9 -0.00028 -0.00105 0.00069
Cl10 -0.00059 -0.00086 0.00177
Cl11 -0.00087 -0.00042 0.00014
Cl12 0.00088 -0.00130 0.00044
Cl13 -0.00040 -0.03745 0.00436
Cl14 0.00035 0.00225 -0.00044
Cl15 -0.00077 -0.00035 -0.00144
Cl16 -0.00130 0.00267 0.00264
Cl17 -0.00320 0.00147 -0.00245
Cl18 -0.00186 0.00102 -0.00178
Au1 -0.00021 0.00023 0.00028
Au2 0.00024 -0.00016 -0.00022
Au3 0.00054 -0.00145 0.00021
Au4 -0.00087 -0.00102 -0.00050
Au5 0.00028 0.00091 -0.00047
Au6 -0.00004 0.00057 0.00072
F1 0.00101 -0.00371 -0.00425
F2 0.00083 -0.00129 0.00069
F3 -0.00024 0.00005 0.00072
F4 -0.00008 -0.00092 0.00125
F5 -0.00033 0.00021 -0.00078
F6 -0.00031 0.00127 -0.00033
F7 -0.00107 0.00148 0.00188
F8 0.00075 -0.00031 0.00171
F9 -0.00031 -0.00078 0.00080
Tl1 -0.00019 -0.00127 -0.00290
Tl2 -0.00108 -0.00046 -0.00137
Tl3 0.00138 0.00168 -0.00063
Tl4 0.00093 0.00046 -0.00210
Tl5 0.01001 0.02625 0.00171
K1 0.00097 -0.00166 -0.00012
K2 -0.00339 0.00377 -0.00189
K3 -0.00048 -0.00222 -0.00192
K4 0.00092 0.00111 0.00035
K5 -0.00020 0.00006 -0.00001

Cl13 moved by 0.00007 -0.01500 -0.00002
Rb1 -0.00076 -0.00026 0.00053
Rb2 0.00106 0.00267 -0.00029
Rb3 0.00028 0.00056 -0.00004
Rb4 0.00090 -0.00075 -0.00143
Rb5 0.00017 0.00160 -0.00260
Rb6 0.00180 0.00100 -0.00001
Cs1 -0.00016 -0.00010 0.00095
Cs2 0.00014 -0.00210 0.00049
Cs3 0.00098 0.00027 -0.00066
Cs4 0.00614 -0.00978 -0.00016
Cs5 -0.00007 -0.00043 -0.00039
Cl1 0.00004 0.00060 0.00005
Cl2 -0.00028 0.00180 -0.00127
Cl3 -0.00068 -0.00099 0.00041
Cl4 -0.00018 -0.00039 0.00172
Cl5 0.00030 -0.00156 0.00174
Cl6 0.00139 0.00016 -0.00068
Cl7 -0.00145 -0.00240 0.00058
Cl8 0.00099 -0.00037 -0.00072
Cl9 -0.00192 -0.00093 -0.00088
Cl10 0.00081 -0.00082 -0.00072
Cl11 0.00031 0.00084 -0.00048
Cl12 0.00110 -0.00093 0.00050
Cl13 0.00222 0.03874 -0.00407
Cl14 -0.00080 -0.00209 0.00029
Cl15 -0.00089 -0.00082 -0.00167
Cl16 -0.00097 0.00334 0.00316
Cl17 0.00034 -0.00130 0.00104
Cl18 -0.00088 0.00018 0.00094
Au1 -0.00071 -0.00037 0.00080
Au2 0.00122 0.00021 -0.00004
Au3 0.00020 0.00159 0.00080
Au4 0.00041 0.00011 -0.00050
Au5 0.00045 0.00146 -0.00014
Au6 -0.00154 -0.00061 0.00015
F1 -0.00156 0.00501 0.00403
F2 0.00056 -0.00195 0.00139
F3 -0.00007 -0.00230 0.00013
F4 -0.00014 0.00210 -0.00150
F5 0.00023 0.00070 -0.00019
F6 0.00006 0.00009 -0.00033
F7 -0.00061 -0.00171 -0.00183
F8 -0.00004 0.00162 0.00078
F9 -0.00016 -0.00134 -0.00007
Tl1 0.00034 -0.00058 -0.00407
Tl2 -0.00128 0.00208 -0.00098
Tl3 -0.00075 -0.00555 0.00053
Tl4 -0.00030 0.00126 -0.00061
Tl5 -0.01051 -0.02561 0.00047
K1 -0.00143 0.00082 0.00070
K2 0.00405 -0.00263 0.00340
K3 0.00035 -0.00069 0.00153
K4 0.00121 0.00013 -0.00148
K5 0.00015 0.00043 0.00067

Cl13 moved by -0.00527 -0.00655 0.01242
Rb1 -0.00062 -0.00083 0.00004
Rb2 0.00118 0.00127 -0.00016
Rb3 0.00061 0.00037 -0.00099
Rb4 -0.00526 0.00016 0.01013
Rb5 0.00019 0.00166 -0.00256
Rb6 0.00160 0.00050 -0.00026
Cs1 -0.00010 -0.00054 0.00035
Cs2 0.00088 -0.00150 0.00126
Cs3 0.00133 0.00142 -0.00074
Cs4 0.00136 -0.00163 0.00078
Cs5 -0.00023 -0.00029 -0.00071
Cl1 0.00030 0.00101 0.00053
Cl2 0.00037 0.00140 -0.00135
Cl3 -0.00110 -0.00092 0.00153
Cl4 -0.00047 -0.00084 0.00152
Cl5 0.00060 -0.00111 0.00173
Cl6 0.00088 0.00089 -0.00046
Cl7 -0.00084 -0.00142 0.00018
Cl8 -0.00186 -0.00032 0.00052
Cl9 -0.00151 -0.00084 -0.00114
Cl10 0.00111 -0.00006 -0.00028
Cl11 -0.00180 0.00118 -0.00061
Cl12 0.00132 -0.00092 0.00110
Cl13 0.01303 0.02135 -0.02263
Cl14 -0.00063 -0.00102 -0.00002
Cl15 -0.00077 -0.00064 -0.00149
Cl16 -0.00075 0.00303 0.00317
Cl17 -0.00018 -0.00119 0.00001
Cl18 -0.00074 -0.00036 0.00067
Au1 -0.00107 -0.00033 0.00082
Au2 0.00125 0.00030 0.00049
Au3 0.00026 0.00075 0.00062
Au4 -0.00024 -0.00058 -0.00046
Au5 0.00032 0.00135 -0.00028
Au6 -0.00155 -0.00027 0.00014
F1 -0.00287 -0.00001 0.00184
F2 0.00072 -0.00220 0.00169
F3 -0.00010 -0.00172 0.00009
F4 -0.00005 -0.00147 0.00200
F5 0.00017 0.00029 -0.00035
F6 0.00000 0.00050 0.00006
F7 -0.00078 -0.00021 -0.00078
F8 0.00150 0.00091 0.00227
F9 -0.00008 -0.00013 0.00085
Tl1 0.00039 -0.00045 -0.00383
Tl2 -0.00133 0.00168 -0.00101
Tl3 0.00023 -0.00006 -0.00040
Tl4 0.00054 -0.00018 -0.00148
Tl5 -0.00807 -0.01497 0.00398
K1 -0.00077 -0.00079 0.00069
K2 0.00377 -0.00166 0.00477
K3 -0.00069 -0.00211 0.00018
K4 0.00085 0.00129 -0.00160
K5 -0.00031 0.00027 -0.00047

Cl13 moved by 0.00527 0.00655 -0.01242
Rb1 -0.00114 0.00010 -0.00021
Rb2 0.00156 -0.00152 0.00111
Rb3 0.00066 -0.00063 0.00048
Rb4 0.00622 0.00017 -0.01129
Rb5 0.00043 0.00112 -0.00195
Rb6 -0.00012 0.00067 -0.00078
Cs1 -0.00053 0.00034 0.00103
Cs2 -0.00123 -0.00074 0.00002
Cs3 0.00018 -0.00026 0.00171
Cs4 0.00014 0.00150 -0.00154
Cs5 -0.00014 -0.00078 -0.00037
Cl1 0.00043 0.00034 0.00071
Cl2 0.00026 -0.00100 0.00121
Cl3 0.00005 -0.00064 -0.00205
Cl4 0.00093 0.00063 0.00095
Cl5 0.00051 -0.00026 0.00177
Cl6 0.00054 0.00129 0.00028
Cl7 0.00088 0.00083 -0.00093
Cl8 0.00187 -0.00036 -0.00082
Cl9 -0.00071 -0.00113 0.00094
Cl10 -0.00090 -0.00162 0.00135
Cl11 0.00126 -0.00078 0.00027
Cl12 0.00065 -0.00131 -0.00016
Cl13 -0.01244 -0.02000 0.02376
Cl14 0.00018 0.00118 -0.00011
Cl15 -0.00089 -0.00054 -0.00162
Cl16 -0.00151 0.00299 0.00263
Cl17 -0.00270 0.00136 -0.00144
Cl18 -0.00202 0.00157 -0.00151
Au1 0.00017 0.00019 0.00027
Au2 0.00020 -0.00025 -0.00076
Au3 0.00048 -0.00062 0.00039
Au4 -0.00021 -0.00034 -0.00055
Au5 0.00042 0.00103 -0.00033
Au6 -0.00002 0.00023 0.00073
F1 0.00223 0.00120 -0.00205
F2 0.00067 -0.00105 0.00040
F3 -0.00021 -0.00052 0.00077
F4 -0.00017 0.00262 -0.00223
F5 -0.00027 0.00061 -0.00062
F6 -0.00024 0.00085 -0.00072
F7 -0.00090 -0.00002 0.00078
F8 -0.00077 0.00041 0.00024
F9 -0.00040 -0.00198 -0.00011
Tl1 -0.00025 -0.00140 -0.00315
Tl2 -0.00102 -0.00007 -0.00136
Tl3 0.00037 -0.00373 0.00038
Tl4 0.00008 0.00189 -0.00121
Tl5 0.00809 0.01635 -0.00193
K1 0.00031 -0.00005 -0.00012
K2 -0.00308 0.00278 -0.00330
K3 0.00057 -0.00080 -0.00055
K4 0.00128 -0.00004 0.00047
K5 0.00026 0.00022 0.00111

Cl14 moved by 0.01500 -0.00003 -0.00001
Rb1 -0.00059 -0.00057 0.00082
Rb2 0.00196 -0.00013 -0.00017
Rb3 -0.00041 0.00046 0.00011
Rb4 -0.00012 -0.00038 -0.00025
Rb5 0.00000 0.00149 -0.00206
Rb6 0.00209 -0.00046 -0.00052
Cs1 -0.00043 -0.00007 0.00050
Cs2 -0.00002 -0.00121 0.00083
Cs3 0.00084 0.00080 0.00067
Cs4 0.00235 -0.00175 0.00045
Cs5 0.00061 -0.00050 -0.00107
Cl1 -0.00093 0.00005 0.00101
Cl2 -0.00013 0.00033 -0.00010
Cl3 -0.00051 -0.00064 -0.00011
Cl4 0.00094 -0.00007 0.00151
Cl5 0.00325 -0.00151 0.00384
Cl6 0.00073 0.00208 -0.00067
Cl7 -0.00002 -0.00199 -0.00180
Cl8 -0.00003 -0.00044 -0.00071
Cl9 -0.00098 -0.00092 -0.00027
Cl10 0.00332 0.00982 -0.00441
Cl11 0.00034 0.00005 -0.00009
Cl12 0.00094 -0.00083 0.00004
Cl13 0.00078 0.00093 0.00027
Cl14 -0.08392 -0.06678 0.03708
Cl15 -0.00065 -0.00055 -0.00137
Cl16 -0.00153 0.00319 0.00322
Cl17 -0.00107 0.00011 -0.00040
Cl18 -0.00122 -0.00015 -0.00078
Au1 -0.00029 -0.00031 0.00057
Au2 0.00079 0.00011 -0.00018
Au3 0.00088 0.00046 -0.00069
Au4 0.07399 0.06010 -0.03225
Au5 0.00045 0.00102 -0.00154
Au6 -0.00032 0.00006 0.00066
F1 -0.00095 0.00102 0.00068
F2 0.00166 -0.00057 0.00241
F3 0.00049 -0.00136 0.00022
F4 0.00015 0.00038 -0.00005
F5 0.00001 0.00040 -0.00050
F6 0.00084 0.00052 -0.00005
F7 -0.00060 -0.00021 -0.00001
F8 0.00050 0.00064 0.00152
F9 -0.00013 -0.00108 0.00044
Tl1 -0.00046 -0.00185 -0.00388
Tl2 -0.00229 0.00093 -0.00101
Tl3 0.00019 -0.00197 -0.00029
Tl4 0.00027 0.00073 -0.00099
Tl5 0.00075 0.00083 0.00068
K1 -0.00136 -0.00031 -0.00016
K2 0.00006 0.00046 0.00065
K3 -0.00025 -0.00140 -0.00031
K4 0.00088 0.00052 -0.00098
K5 -0.00084 0.00052 -0.00052

Cl14 moved by -0.01500 0.00003 0.00001
Rb1 -0.00117 -0.00014 -0.00101
Rb2 0.00080 -0.00011 0.00115
Rb3 0.00171 -0.00072 -0.00061
Rb4 0.00071 0.00076 -0.00019
Rb5 0.00062 0.00129 -0.00245
Rb6 -0.00071 0.00174 -0.00052
Cs1 -0.00019 -0.00013 0.00088
Cs2 -0.00034 -0.00103 0.00045
Cs3 0.00067 0.00035 0.00029
Cs4 -0.00085 0.00161 -0.00119
Cs5 -0.00098 -0.00057 -0.00002
Cl1 0.00169 0.00129 0.00024
Cl2 0.00076 0.00006 -0.00005
Cl3 -0.00055 -0.00093 -0.00039
Cl4 -0.00050 -0.00014 0.00096
Cl5 -0.00210 0.00013 -0.00033
Cl6 0.00069 0.00009 0.00051
Cl7 0.00007 0.00143 0.00107
Cl8 0.00006 -0.00024 0.00041
Cl9 -0.00123 -0.00106 0.00007
Cl10 -0.00301 -0.01126 0.00534
Cl11 -0.00089 0.00035 -0.00026
Cl12 0.00103 -0.00140 0.00090
Cl13 -0.00018 -0.00022 0.00022
Cl14 0.08104 0.06308 -0.03536
Cl15 -0.00101 -0.00063 -0.00173
Cl16 -0.00072 0.00283 0.00257
Cl17 -0.00181 0.00008 -0.00104
Cl18 -0.00152 0.00134 -0.00005
Au1 -0.00063 0.00017 0.00052
Au2 0.00067 -0.00005 -0.00008
Au3 -0.00012 -0.00034 0.00171
Au4 -0.07211 -0.05747 0.02943
Au5 0.00029 0.00136 0.00094
Au6 -0.00127 -0.00011 0.00021
F1 0.00039 0.00022 -0.00092
F2 -0.00030 -0.00269 -0.00037
F3 -0.00080 -0.00088 0.00063
F4 -0.00037 0.00079 -0.00019
F5 -0.00010 0.00050 -0.00046
F6 -0.00110 0.00084 -0.00061
F7 -0.00109 -0.00001 0.00002
F8 0.00022 0.00068 0.00100
F9 -0.00035 -0.00104 0.00030
Tl1 0.00061 0.00001 -0.00307
Tl2 -0.00006 0.00068 -0.00135
Tl3 0.00047 -0.00188 0.00015
Tl4 0.00035 0.00098 -0.00171
Tl5 -0.00041 0.00113 0.00145
K1 0.00091 -0.00052 0.00074
K2 0.00055 0.00066 0.00081
K3 0.00012 -0.00152 -0.00007
K4 0.00125 0.00073 -0.00015
K5 0.00080 -0.00004 0.00118

Cl14 moved by -0.00007 0.01500 0.00002
Rb1 -0.00094 -0.00063 0.00095
Rb2 0.00149 0.00080 0.00040
Rb3 0.00035 0.00076 -0.00023
Rb4 0.00022 -0.00064 -0.00019
Rb5 0.00027 0.00148 -0.00247
Rb6 -0.00053 0.00333 -0.00098
Cs1 -0.00023 -0.00074 0.00083
Cs2 -0.00010 -0.00154 0.00069
Cs3 0.00092 0.00066 0.00012
Cs4 -0.00012 0.00232 -0.00125
Cs5 0.00000 0.00034 -0.00103
Cl1 -0.00187 0.00192 -0.00264
Cl2 0.00021 0.00079 -0.00029
Cl3 -0.00053 -0.00057 -0.00019
Cl4 0.00095 -0.00012 0.00136
Cl5 0.00095 -0.00134 0.00228
Cl6 0.00100 0.00158 -0.00083
Cl7 -0.00071 -0.00047 0.00126
Cl8 0.00006 -0.00054 -0.00058
Cl9 -0.00103 -0.00088 -0.00035
Cl10 0.00852 0.00179 -0.00361
Cl11 -0.00032 0.00080 0.00000
Cl12 0.00091 -0.00068 0.00028
Cl13 0.00074 0.00251 0.00024
Cl14 -0.06675 -0.08855 0.03849
Cl15 -0.00078 -0.00045 -0.00181
Cl16 -0.00133 0.00337 0.00334
Cl17 -0.00100 -0.00010 -0.00023
Cl18 -0.00200 0.00127 0.00018
Au1 -0.00040 -0.00043 0.00075
Au2 0.00088 -0.00004 -0.00006
Au3 0.00046 0.00040 0.00058
Au4 0.06332 0.07543 -0.03336
Au5 0.00053 0.00105 -0.00042
Au6 -0.00077 -0.00051 0.00042
F1 -0.00098 0.00146 0.00114
F2 0.00165 -0.00170 0.00240
F3 -0.00023 -0.00217 0.00070
F4 0.00002 0.00050 -0.00024
F5 -0.00007 0.00052 -0.00029
F6 0.00002 -0.00018 0.00013
F7 -0.00063 -0.00042 -0.00119
F8 0.00040 0.00049 0.00132
F9 -0.00054 -0.00097 0.00003
Tl1 -0.00123 -0.00128 -0.00415
Tl2 -0.00171 0.00218 -0.00147
Tl3 0.00013 -0.00229 -0.00013
Tl4 0.00013 0.00067 -0.00049
Tl5 0.00034 0.00035 0.00072
K1 -0.00077 -0.00005 -0.00030
K2 0.00018 0.00039 0.00057
K3 0.00012 -0.00147 0.00033
K4 0.00086 0.00060 -0.00103
K5 -0.00006 0.00103 0.00028

Cl14 moved by 0.00007 -0.01500 -0.00002
Rb1 -0.00082 -0.00009 -0.00114
Rb2 0.00126 -0.00105 0.00056
Rb3 0.00095 -0.00103 -0.00028
Rb4 0.00037 0.00103 -0.00025
Rb5 0.00034 0.00131 -0.00204
Rb6 0.00185 -0.00202 -0.00006
Cs1 -0.00039 0.00055 0.00055
Cs2 -0.00025 -0.00069 0.00058
Cs3 0.00058 0.00050 0.00085
Cs4 0.00171 -0.00259 0.00058
Cs5 -0.00037 -0.00142 -0.00006
Cl1 0.00260 -0.00058 0.00387
Cl2 0.00042 -0.00041 0.00014
Cl3 -0.00053 -0.00100 -0.00031
Cl4 -0.00051 -0.00009 0.00111
Cl5 0.00014 -0.00003 0.00121
Cl6 0.00041 0.00060 0.00067
Cl7 0.00074 -0.00013 -0.00200
Cl8 -0.00003 -0.00014 0.00028
Cl9 -0.00118 -0.00109 0.00016
Cl10 -0.00805 -0.00343 0.00456
Cl11 -0.00022 -0.00040 -0.00035
Cl12 0.00107 -0.00156 0.00065
Cl13 -0.00013 -0.00182 0.00024
Cl14 0.06247 0.08592 -0.03662
Cl15 -0.00088 -0.00073 -0.00130
Cl16 -0.00093 0.00265 0.00245
Cl17 -0.00189 0.00029 -0.00120
Cl18 -0.00073 -0.00008 -0.00102
Au1 -0.00052 0.00028 0.00034
Au2 0.00058 0.00009 -0.00020
Au3 0.00029 -0.00027 0.00041
Au4 -0.06014 -0.07354 0.03038
Au5 0.00020 0.00132 -0.00018
Au6 -0.00081 0.00047 0.00044
F1 0.00042 -0.00022 -0.00138
F2 -0.00028 -0.00153 -0.00035
F3 -0.00008 -0.00006 0.00015
F4 -0.00024 0.00067 0.00001
F5 -0.00002 0.00038 -0.00067
F6 -0.00026 0.00153 -0.00079
F7 -0.00105 0.00021 0.00122
F8 0.00032 0.00083 0.00120
F9 0.00007 -0.00115 0.00070
Tl1 0.00139 -0.00059 -0.00280
Tl2 -0.00065 -0.00058 -0.00089
Tl3 0.00053 -0.00156 -0.00001
Tl4 0.00049 0.00103 -0.00222
Tl5 0.00001 0.00163 0.00142
K1 0.00032 -0.00077 0.00088
K2 0.00043 0.00073 0.00090
K3 -0.00025 -0.00146 -0.00072
K4 0.00127 0.00065 -0.00010
K5 0.00000 -0.00055 0.00037

Cl14 moved by -0.00527 -0.00655 0.01242
Rb1 -0.00062 0.00028 -0.00168
Rb2 0.00047 -0.00077 0.00035
Rb3 0.00158 -0.00100 -0.00037
Rb4 0.00061 0.00102 -0.00022
Rb5 0.00076 0.00102 -0.00250
Rb6 0.00058 -0.00024 0.00060
Cs1 -0.00051 0.00047 0.00062
Cs2 -0.00014 -0.00083 0.00046
Cs3 0.00074 0.00013 0.00023
Cs4 0.00103 -0.00160 0.00079
Cs5 -0.00026 -0.00135 -0.00013
Cl1 0.00337 -0.00148 0.00407
Cl2 0.00052 -0.00018 -0.00013
Cl3 -0.00048 -0.00094 0.00007
Cl4 -0.00053 -0.00016 0.00091
Cl5 -0.00033 0.00000 0.00051
Cl6 0.00029 -0.00076 0.00082
Cl7 -0.00059 0.00329 0.00173
Cl8 -0.00034 -0.00028 0.00068
Cl9 -0.00125 -0.00116 0.00027
Cl10 -0.00863 -0.01001 0.00073
Cl11 -0.00056 -0.00009 -0.00041
Cl12 0.00087 -0.00147 0.00111
Cl13 0.00011 -0.00110 0.00019
Cl14 0.08454 0.08975 -0.05784
Cl15 -0.00099 -0.00077 -0.00126
Cl16 -0.00077 0.00282 0.00247
Cl17 -0.00164 0.00042 -0.00108
Cl18 -0.00148 0.00101 -0.00055
Au1 -0.00048 0.00032 0.00037
Au2 0.00063 0.00003 -0.00012
Au3 -0.00112 -0.00089 0.00311
Au4 -0.07658 -0.07692 0.04657
Au5 0.00019 0.00134 0.00015
Au6 -0.00098 0.00003 0.00031
F1 0.00046 0.00020 -0.00108
F2 0.00081 -0.00083 -0.00025
F3 -0.00060 -0.00040 0.00014
F4 -0.00019 0.00075 0.00016
F5 -0.00042 0.00094 0.00011
F6 -0.00061 0.00146 -0.00118
F7 -0.00096 -0.00022 0.00112
F8 0.00071 0.00075 0.00146
F9 0.00038 -0.00135 0.00079
Tl1 0.00097 -0.00064 -0.00178
Tl2 -0.00029 -0.00017 -0.00049
Tl3 0.00042 -0.00169 -0.00023
Tl4 0.00023 0.00129 -0.00251
Tl5 -0.00032 0.00124 0.00175
K1 0.00068 -0.00081 0.00111
K2 0.00038 0.00064 0.00061
K3 -0.00035 -0.00130 -0.00081
K4 0.00103 0.00047 -0.00032
K5 -0.00032 -0.00026 0.00051

Cl14 moved by 0.00527 0.00655 -0.01242
Rb1 -0.00113 -0.00099 0.00149
Rb2 0.00227 0.00052 0.00062
Rb3 -0.00029 0.00074 -0.00014
Rb4 -0.00001 -0.00065 -0.00021
Rb5 -0.00015 0.00176 -0.00202
Rb6 0.00088 0.00141 -0.00163
Cs1 -0.00011 -0.00066 0.00075
Cs2 -0.00021 -0.00140 0.00082
Cs3 0.00077 0.00102 0.00073
Cs4 0.00051 0.00142 -0.00152
Cs5 -0.00012 0.00026 -0.00105
Cl1 -0.00265 0.00285 -0.00285
Cl2 0.00011 0.00057 -0.00001
Cl3 -0.00057 -0.00063 -0.00056
Cl4 0.00097 -0.00006 0.00156
Cl5 0.00143 -0.00137 0.00297
Cl6 0.00111 0.00288 -0.00096
Cl7 0.00062 -0.00378 -0.00243
Cl8 0.00037 -0.00040 -0.00098
Cl9 -0.00096 -0.00081 -0.00047
Cl10 0.00918 0.00861 0.00031
Cl11 0.00003 0.00048 0.00005
Cl12 0.00110 -0.00076 -0.00016
Cl13 0.00050 0.00180 0.00030
Cl14 -0.09039 -0.09507 0.05949
Cl15 -0.00067 -0.00040 -0.00185
Cl16 -0.00149 0.00320 0.00332
Cl17 -0.00124 -0.00023 -0.00036
Cl18 -0.00127 0.00020 -0.00028
Au1 -0.00043 -0.00046 0.00072
Au2 0.00084 0.00003 -0.00014
Au3 0.00181 0.00099 -0.00200
Au4 0.08125 0.08125 -0.04951
Au5 0.00054 0.00103 -0.00074
Au6 -0.00060 -0.00007 0.00055
F1 -0.00102 0.00103 0.00084
F2 0.00060 -0.00239 0.00234
F3 0.00030 -0.00184 0.00070
F4 -0.00003 0.00042 -0.00039
F5 0.00033 -0.00004 -0.00107
F6 0.00036 -0.00010 0.00051
F7 -0.00073 0.00000 -0.00109
F8 0.00001 0.00057 0.00106
F9 -0.00085 -0.00077 -0.00006
Tl1 -0.00082 -0.00123 -0.00515
Tl2 -0.00207 0.00177 -0.00185
Tl3 0.00024 -0.00215 0.00008
Tl4 0.00038 0.00042 -0.00019
Tl5 0.00065 0.00073 0.00038
K1 -0.00112 -0.00001 -0.00052
K2 0.00024 0.00047 0.00085
K3 0.00022 -0.00162 0.00042
K4 0.00110 0.00077 -0.00081
K5 0.00026 0.00075 0.00013

Cl15 moved by 0.01500 -0.00003 -0.00001
Rb1 0.00741 -0.00677 0.00380
Rb2 0.00022 0.00039 0.00023
Rb3 0.00064 -0.00015 -0.00070
Rb4 0.00001 0.00018 -0.00032
Rb5 0.00240 0.00625 -0.00294
Rb6 0.00084 0.00051 -0.00033
Cs1 0.00255 -0.00027 -0.00230
Cs2 -0.00024 -0.00111 0.00080
Cs3 0.00042 0.00043 0.00038
Cs4 0.00023 -0.00039 -0.00063
Cs5 0.00003 -0.00049 -0.00065
Cl1 -0.00038 0.00029 0.00091
Cl2 0.00014 0.00012 0.00011
Cl3 -0.00007 -0.00094 -0.00040
Cl4 0.00011 -0.00007 0.00111
Cl5 -0.00129 -0.00127 0.01212
Cl6 0.00100 0.00091 -0.00032
Cl7 0.00029 -0.00016 -0.00050
Cl8 0.00061 -0.00089 -0.00019
Cl9 -0.00162 -0.00162 -0.00091
Cl10 0.00028 -0.00099 0.00085
Cl11 -0.00018 0.00016 -0.00060
Cl12 0.00232 -0.00055 0.00183
Cl13 0.00033 0.00042 0.00036
Cl14 -0.00005 0.00014 -0.00016
Cl15 -0.05572 -0.00081 -0.06868
Cl16 -0.00156 0.00309 0.00294
Cl17 -0.00140 -0.00083 -0.00060
Cl18 -0.00120 0.00081 -0.00023
Au1 -0.00014 -0.00002 0.00006
Au2 0.00075 -0.00001 0.00032
Au3 0.00017 -0.00003 0.00079
Au4 -0.00020 -0.00049 -0.00063
Au5 0.03831 -0.00070 0.05638
Au6 -0.00082 -0.00031 0.00034
F1 -0.00005 0.00081 -0.00006
F2 0.00056 -0.00154 0.00100
F3 -0.00060 -0.00141 -0.00011
F4 -0.00005 0.00071 -0.00005
F5 -0.00001 0.00144 -0.00051
F6 -0.00051 0.00087 -0.00060
F7 0.00145 0.00051 -0.00016
F8 0.00025 0.00118 0.00118
F9 0.00044 -0.00100 0.00018
Tl1 0.00020 -0.00098 -0.00346
Tl2 -0.00021 0.00071 -0.00069
Tl3 -0.00007 -0.00213 -0.00007
Tl4 -0.00119 0.00095 -0.00100
Tl5 -0.00010 0.00107 0.00090
K1 0.00005 -0.00009 0.00025
K2 0.00059 0.00054 0.00079
K3 0.00383 0.00277 0.00007
K4 0.00113 0.00072 -0.00043
K5 0.00010 0.00009 0.00052

Cl15 moved by -0.01500 0.00003 0.00001
Rb1 -0.00886 0.00574 -0.00376
Rb2 0.00252 -0.00063 0.00072
Rb3 0.00063 -0.00011 0.00019
Rb4 0.00058 0.00019 -0.00012
Rb5 -0.00181 -0.00338 -0.00158
Rb6 0.00064 0.00067 -0.00071
Cs1 -0.00321 0.00007 0.00379
Cs2 -0.00010 -0.00113 0.00048
Cs3 0.00108 0.00073 0.00058
Cs4 0.00127 0.00027 -0.00013
Cs5 -0.00039 -0.00057 -0.00043
Cl1 0.00110 0.00106 0.00031
Cl2 0.00048 0.00027 -0.00025
Cl3 -0.00099 -0.00063 -0.00010
Cl4 0.00035 -0.00014 0.00137
Cl5 0.00239 -0.00008 -0.00875
Cl6 0.00042 0.00127 0.00014
Cl7 -0.00025 -0.00042 -0.00025
Cl8 -0.00057 0.00020 -0.00012
Cl9 -0.00060 -0.00033 0.00071
Cl10 -0.00007 -0.00070 0.00022
Cl11 -0.00036 0.00024 0.00025
Cl12 -0.00030 -0.00166 -0.00086
Cl13 0.00028 0.00030 0.00013
Cl14 -0.00040 0.00003 0.00002
Cl15 0.05367 0.00004 0.06675
Cl16 -0.00071 0.00292 0.00286
Cl17 -0.00147 0.00101 -0.00083
Cl18 -0.00155 0.00039 -0.00059
Au1 -0.00077 -0.00012 0.00103
Au2 0.00071 0.00006 -0.00058
Au3 0.00057 0.00015 0.00022
Au4 -0.00025 -0.00043 -0.00039
Au5 -0.03736 0.00307 -0.05836
Au6 -0.00075 0.00025 0.00053
F1 -0.00052 0.00044 -0.00017
F2 0.00082 -0.00171 0.00109
F3 0.00028 -0.00085 0.00096
F4 -0.00018 0.00046 -0.00019
F5 -0.00007 -0.00054 -0.00045
F6 0.00026 0.00047 -0.00005
F7 -0.00314 -0.00074 0.00016
F8 0.00047 0.00013 0.00134
F9 -0.00092 -0.00111 0.00056
Tl1 -0.00005 -0.00086 -0.00351
Tl2 -0.00214 0.00091 -0.00166
Tl3 0.00073 -0.00172 -0.00007
Tl4 0.00181 0.00077 -0.00171
Tl5 0.00044 0.00088 0.00122
K1 -0.00051 -0.00072 0.00033
K2 0.00002 0.00057 0.00068
K3 -0.00406 -0.00590 -0.00045
K4 0.00100 0.00053 -0.00071
K5 -0.00015 0.00041 0.00012

Cl15 moved by -0.00007 0.01500 0.00002
Rb1 -0.00746 0.00456 -0.00292
Rb2 0.00181 0.00015 0.00058
Rb3 0.00059 -0.00024 -0.00009
Rb4 0.00023 0.00020 -0.00032
Rb5 0.00610 0.01415 -0.00471
Rb6 0.00055 0.00059 -0.00014
Cs1 -0.00051 0.00037 0.00101
Cs2 -0.00011 -0.00151 0.00066
Cs3 0.00048 0.00030 0.00040
Cs4 0.00071 0.00003 -0.00072
Cs5 -0.00004 -0.00119 -0.00058
Cl1 0.00029 0.00179 -0.00169
Cl2 0.00022 0.00017 -0.00008
Cl3 -0.00068 -0.00097 -0.00012
Cl4 0.00022 -0.00026 0.00152
Cl5 -0.00063 -0.00734 -0.00008
Cl6 0.00065 0.00089 0.00005
Cl7 0.00021 -0.00049 -0.00051
Cl8 -0.00010 0.00003 -0.00016
Cl9 -0.00189 0.00263 0.00252
Cl10 0.00002 -0.00092 0.00035
Cl11 -0.00026 0.00039 -0.00019
Cl12 0.00139 -0.00128 0.00089
Cl13 0.00039 0.00059 0.00034
Cl14 -0.00019 0.00022 -0.00020
Cl15 -0.00153 -0.03835 0.00706
Cl16 -0.00085 0.00417 0.00443
Cl17 -0.00217 0.00106 -0.00120
Cl18 -0.00127 0.00057 -0.00039
Au1 -0.00045 0.00006 0.00039
Au2 0.00037 0.00062 -0.00072
Au3 0.00034 0.00044 0.00055
Au4 -0.00015 -0.00059 -0.00039
Au5 -0.00066 0.01294 -0.00292
Au6 -0.00127 0.00000 0.00033
F1 -0.00023 0.00101 0.00003
F2 0.00063 -0.00136 0.00105
F3 0.00033 -0.00154 -0.00077
F4 -0.00008 0.00084 -0.00020
F5 0.00007 0.00256 -0.00046
F6 -0.00004 0.00063 -0.00055
F7 -0.00028 -0.00058 0.00030
F8 0.00043 0.00163 0.00119
F9 0.00033 -0.00127 -0.00003
Tl1 0.00027 -0.00106 -0.00381
Tl2 -0.00136 0.00164 -0.00079
Tl3 0.00013 -0.00233 -0.00012
Tl4 0.00002 0.00114 -0.00135
Tl5 0.00038 0.00070 0.00121
K1 -0.00013 -0.00051 0.00079
K2 0.00033 -0.00024 0.00074
K3 0.00380 0.00486 -0.00010
K4 0.00129 0.00018 -0.00074
K5 -0.00019 -0.00008 0.00063

Cl15 moved by 0.00007 -0.01500 -0.00002
Rb1 0.00591 -0.00534 0.00285
Rb2 0.00093 -0.00039 0.00037
Rb3 0.00069 -0.00002 -0.00042
Rb4 0.00036 0.00017 -0.00012
Rb5 -0.00513 -0.01067 0.00005
Rb6 0.00093 0.00059 -0.00090
Cs1 -0.00009 -0.00058 0.00034
Cs2 -0.00024 -0.00073 0.00062
Cs3 0.00103 0.00085 0.00056
Cs4 0.00080 -0.00015 -0.00005
Cs5 -0.00032 0.00013 -0.00051
Cl1 0.00044 -0.00046 0.00295
Cl2 0.00040 0.00022 -0.00007
Cl3 -0.00038 -0.00060 -0.00038
Cl4 0.00024 0.00005 0.00095
Cl5 0.00172 0.00597 0.00359
Cl6 0.00077 0.00130 -0.00022
Cl7 -0.00017 -0.00010 -0.00024
Cl8 0.00013 -0.00071 -0.00015
Cl9 -0.00030 -0.00472 -0.00281
Cl10 0.00018 -0.00077 0.00072
Cl11 -0.00027 0.00001 -0.00017
Cl12 0.00059 -0.00095 0.00005
Cl13 0.00022 0.00013 0.00014
Cl14 -0.00026 -0.00006 0.00007
Cl15 -0.00092 0.03708 -0.01104
Cl16 -0.00141 0.00188 0.00140
Cl17 -0.00071 -0.00088 -0.00024
Cl18 -0.00147 0.00062 -0.00044
Au1 -0.00046 -0.00020 0.00070
Au2 0.00109 -0.00057 0.00047
Au3 0.00040 -0.00031 0.00046
Au4 -0.00030 -0.00034 -0.00063
Au5 0.00189 -0.01067 0.00326
Au6 -0.00031 -0.00005 0.00055
F1 -0.00034 0.00023 -0.00025
F2 0.00076 -0.00189 0.00104
F3 -0.00064 -0.00072 0.00162
F4 -0.00015 0.00033 -0.00003
F5 -0.00016 -0.00163 -0.00049
F6 -0.00020 0.00071 -0.00009
F7 -0.00140 0.00036 -0.00029
F8 0.00029 -0.00032 0.00133
F9 -0.00081 -0.00084 0.00076
Tl1 -0.00012 -0.00079 -0.00316
Tl2 -0.00101 -0.00001 -0.00156
Tl3 0.00054 -0.00152 -0.00003
Tl4 0.00060 0.00057 -0.00134
Tl5 -0.00004 0.00125 0.00091
K1 -0.00033 -0.00031 -0.00020
K2 0.00028 0.00135 0.00073
K3 -0.00422 -0.00813 -0.00029
K4 0.00084 0.00107 -0.00040
K5 0.00013 0.00057 0.00000

Cl15 moved by -0.00527 -0.00655 0.01242
Rb1 0.00132 -0.00178 0.00098
Rb2 0.00116 -0.00016 0.00125
Rb3 0.00070 -0.00002 -0.00114
Rb4 0.00031 -0.00003 -0.00049
Rb5 -0.00389 -0.00829 0.00001
Rb6 0.00115 0.00124 -0.00143
Cs1 -0.00292 -0.00015 0.00419
Cs2 -0.00004 -0.00109 0.00053
Cs3 0.00090 0.00058 0.00062
Cs4 0.00052 -0.00055 -0.00010
Cs5 -0.00039 -0.00004 -0.00038
Cl1 0.00068 -0.00244 0.00429
Cl2 0.00051 0.00020 0.00036
Cl3 -0.00091 -0.00033 -0.00059
Cl4 0.00022 0.00026 0.00139
Cl5 0.00705 0.00217 0.00733
Cl6 0.00062 0.00135 -0.00037
Cl7 -0.00014 -0.00038 -0.00038
Cl8 0.00020 -0.00074 -0.00013
Cl9 -0.00119 -0.00011 -0.00096
Cl10 0.00021 -0.00110 0.00082
Cl11 -0.00068 0.00008 0.00081
Cl12 0.00168 -0.00066 0.00050
Cl13 0.00033 0.00033 0.00030
Cl14 -0.00016 -0.00021 0.00027
Cl15 -0.03618 0.02354 -0.11641
Cl16 -0.00088 0.00396 0.00355
Cl17 -0.00080 -0.00093 -0.00081
Cl18 -0.00101 0.00090 -0.00018
Au1 -0.00068 -0.00013 0.00033
Au2 0.00062 -0.00002 0.00037
Au3 0.00050 -0.00007 0.00040
Au4 -0.00026 -0.00032 -0.00074
Au5 0.03798 -0.00738 0.09643
Au6 -0.00130 -0.00027 0.00032
F1 -0.00035 0.00029 -0.00030
F2 0.00055 -0.00169 0.00152
F3 -0.00105 -0.00197 0.00140
F4 -0.00024 0.00050 0.00015
F5 -0.00013 -0.00082 -0.00065
F6 0.00020 -0.00030 0.00083
F7 -0.00093 0.00032 -0.00119
F8 0.00032 -0.00016 0.00118
F9 -0.00142 -0.00148 0.00043
Tl1 0.00037 -0.00124 -0.00423
Tl2 -0.00281 0.00114 -0.00039
Tl3 0.00054 -0.00158 0.00001
Tl4 0.00110 0.00074 -0.00086
Tl5 -0.00012 0.00133 0.00083
K1 -0.00029 0.00038 -0.00019
K2 0.00019 0.00084 0.00077
K3 -0.00262 -0.00509 0.00049
K4 0.00110 0.00058 -0.00047
K5 0.00037 0.00084 -0.00027

Cl15 moved by 0.00527 0.00655 -0.01242
Rb1 -0.00309 0.00109 -0.00117
Rb2 0.00157 -0.00007 -0.00030
Rb3 0.00057 -0.00023 0.00064
Rb4 0.00028 0.00040 0.00005
Rb5 0.00465 0.01147 -0.00451
Rb6 0.00033 -0.00006 0.00038
Cs1 0.00213 -0.00002 -0.00259
Cs2 -0.00031 -0.00115 0.00074
Cs3 0.00060 0.00057 0.00035
Cs4 0.00098 0.00043 -0.00067
Cs5 0.00002 -0.00102 -0.00070
Cl1 0.00005 0.00369 -0.00295
Cl2 0.00012 0.00019 -0.00051
Cl3 -0.00016 -0.00122 0.00009
Cl4 0.00023 -0.00047 0.00109
Cl5 -0.00619 -0.00359 -0.00399
Cl6 0.00080 0.00083 0.00019
Cl7 0.00018 -0.00020 -0.00036
Cl8 -0.00017 0.00006 -0.00017
Cl9 -0.00102 -0.00183 0.00076
Cl10 0.00000 -0.00059 0.00025
Cl11 0.00013 0.00032 -0.00114
Cl12 0.00029 -0.00157 0.00042
Cl13 0.00029 0.00039 0.00019
Cl14 -0.00029 0.00037 -0.00040
Cl15 0.03732 -0.02452 0.11702
Cl16 -0.00138 0.00206 0.00225
Cl17 -0.00208 0.00110 -0.00061
Cl18 -0.00173 0.00030 -0.00065
Au1 -0.00024 -0.00001 0.00077
Au2 0.00084 0.00007 -0.00063
Au3 0.00024 0.00020 0.00060
Au4 -0.00019 -0.00060 -0.00028
Au5 -0.03968 0.00940 -0.10082
Au6 -0.00028 0.00022 0.00055
F1 -0.00022 0.00095 0.00007
F2 0.00084 -0.00156 0.00057
F3 0.00074 -0.00029 -0.00055
F4 0.00002 0.00067 -0.00038
F5 0.00004 0.00173 -0.00031
F6 -0.00045 0.00165 -0.00147
F7 -0.00074 -0.00054 0.00119
F8 0.00040 0.00147 0.00134
F9 0.00093 -0.00064 0.00029
Tl1 -0.00022 -0.00061 -0.00275
Tl2 0.00049 0.00049 -0.00202
Tl3 0.00012 -0.00226 -0.00015
Tl4 -0.00047 0.00096 -0.00183
Tl5 0.00046 0.00061 0.00128
K1 -0.00017 -0.00119 0.00076
K2 0.00042 0.00027 0.00069
K3 0.00239 0.00200 -0.00090
K4 0.00104 0.00067 -0.00066
K5 -0.00042 -0.00035 0.00091

Cl16 moved by 0.01500 -0.00003 -0.00001
Rb1 -0.00074 0.00010 0.00043
Rb2 0.00105 -0.00033 -0.00003
Rb3 -0.00008 -0.00054 -0.00005
Rb4 -0.00095 0.00046 -0.00027
Rb5 0.00445 0.00125 -0.00784
Rb6 0.00106 0.00061 -0.00024
Cs1 0.00247 0.00421 -0.00020
Cs2 -0.00005 -0.00128 0.00070
Cs3 -0.00028 0.00037 0.00113
Cs4 0.00113 -0.00020 -0.00127
Cs5 0.00081 0.00052 -0.00095
Cl1 -0.00046 0.00095 0.00061
Cl2 -0.00115 -0.00090 0.00191
Cl3 0.00118 -0.00028 0.00000
Cl4 0.00073 -0.00025 0.00082
Cl5 0.00083 -0.00054 0.00217
Cl6 0.00065 0.00097 -0.00045
Cl7 0.00012 -0.00041 -0.00046
Cl8 0.00027 -0.00022 -0.00036
Cl9 -0.00119 -0.00091 -0.00020
Cl10 0.00050 -0.00145 0.00070
Cl11 -0.00009 0.00020 -0.00066
Cl12 0.00399 -0.00286 -0.00177
Cl13 0.00046 0.00020 0.00068
Cl14 -0.00063 -0.00012 0.00009
Cl15 -0.00125 -0.00031 -0.00129
Cl16 -0.14332 -0.03168 -0.05291
Cl17 -0.00107 -0.00010 0.00089
Cl18 0.00638 0.00378 0.00681
Au1 0.00327 -0.00735 0.00329
Au2 0.00062 -0.00002 0.00012
Au3 0.00038 0.00023 0.00056
Au4 0.00001 -0.00030 -0.00066
Au5 0.00015 0.00118 -0.00066
Au6 0.11333 0.04481 0.04819
F1 -0.00008 0.00084 0.00007
F2 0.00050 -0.00553 -0.00108
F3 -0.00026 -0.00156 -0.00019
F4 0.00124 -0.00037 -0.00020
F5 -0.00032 0.00070 -0.00084
F6 0.00009 0.00068 -0.00041
F7 -0.00058 0.00007 0.00019
F8 0.00013 -0.00015 0.00160
F9 0.00063 -0.00047 0.00103
Tl1 -0.00035 0.00003 -0.00013
Tl2 -0.00119 0.00114 -0.00104
Tl3 -0.00013 -0.00170 -0.00055
Tl4 -0.00053 0.00076 -0.00153
Tl5 -0.00032 0.00132 0.00022
K1 -0.00032 -0.00051 0.00011
K2 0.00055 0.00077 0.00058
K3 0.00001 -0.00161 -0.00042
K4 0.00850 -0.00488 0.00332
K5 -0.00014 0.00070 0.00042

Cl16 moved by -0.01500 0.00003 0.00001
Rb1 -0.00102 -0.00083 -0.00061
Rb2 0.00170 0.00009 0.00098
Rb3 0.00136 0.00028 -0.00046
Rb4 0.00156 -0.00009 -0.00017
Rb5 -0.00381 0.00153 0.00315
Rb6 0.00041 0.00057 -0.00081
Cs1 -0.00313 -0.00452 0.00159
Cs2 -0.00030 -0.00096 0.00058
Cs3 0.00181 0.00078 -0.00017
Cs4 0.00039 0.00010 0.00051
Cs5 -0.00119 -0.00154 -0.00015
Cl1 0.00120 0.00039 0.00062
Cl2 0.00177 0.00130 -0.00205
Cl3 -0.00229 -0.00130 -0.00050
Cl4 -0.00027 0.00004 0.00167
Cl5 0.00029 -0.00084 0.00133
Cl6 0.00077 0.00121 0.00027
Cl7 -0.00008 -0.00018 -0.00029
Cl8 -0.00024 -0.00046 0.00005
Cl9 -0.00102 -0.00106 0.00000
Cl10 -0.00031 -0.00024 0.00037
Cl11 -0.00045 0.00020 0.00031
Cl12 -0.00197 0.00060 0.00269
Cl13 0.00015 0.00052 -0.00020
Cl14 0.00018 0.00028 -0.00022
Cl15 -0.00040 -0.00086 -0.00181
Cl16 0.13435 0.03458 0.05494
Cl17 -0.00181 0.00029 -0.00234
Cl18 -0.00875 -0.00233 -0.00740
Au1 -0.00416 0.00713 -0.00215
Au2 0.00084 0.00008 -0.00039
Au3 0.00037 -0.00011 0.00045
Au4 -0.00047 -0.00063 -0.00036
Au5 0.00058 0.00120 0.00005
Au6 -0.10827 -0.04215 -0.04339
F1 -0.00050 0.00041 -0.00030
F2 0.00092 0.00230 0.00318
F3 -0.00004 -0.00070 0.00104
F4 -0.00148 0.00156 -0.00004
F5 0.00024 0.00020 -0.00010
F6 -0.00034 0.00067 -0.00024
F7 -0.00111 -0.00029 -0.00018
F8 0.00060 0.00148 0.00092
F9 -0.00112 -0.00166 -0.00031
Tl1 0.00045 -0.00190 -0.00690
Tl2 -0.00116 0.00048 -0.00132
Tl3 0.00079 -0.00216 0.00042
Tl4 0.00116 0.00095 -0.00116
Tl5 0.00066 0.00062 0.00190
K1 -0.00014 -0.00032 0.00048
K2 0.00006 0.00034 0.00089
K3 -0.00013 -0.00131 0.00004
K4 -0.00671 0.00645 -0.00468
K5 0.00009 -0.00021 0.00022

Cl16 moved by -0.00007 0.01500 0.00002
Rb1 -0.00079 -0.00089 -0.00031
Rb2 0.00128 -0.00019 0.00023
Rb3 0.00059 -0.00056 -0.00027
Rb4 0.00034 0.00085 0.00004
Rb5 0.00025 0.00170 -0.00207
Rb6 0.00068 0.00008 -0.00029
Cs1 0.00524 0.00873 -0.00156
Cs2 -0.00033 -0.00094 0.00096
Cs3 0.00058 0.00088 0.00083
Cs4 0.00068 -0.00003 -0.00086
Cs5 -0.00053 -0.00025 -0.00066
Cl1 0.00005 0.00161 0.00080
Cl2 0.00044 0.00103 -0.00215
Cl3 -0.00008 -0.00106 -0.00002
Cl4 0.00022 -0.00025 0.00128
Cl5 0.00061 -0.00063 0.00201
Cl6 0.00079 0.00136 0.00054
Cl7 0.00003 -0.00019 -0.00034
Cl8 0.00024 -0.00011 -0.00025
Cl9 -0.00114 -0.00089 0.00004
Cl10 0.00001 -0.00034 0.00046
Cl11 -0.00005 0.00009 -0.00072
Cl12 -0.00027 -0.00124 0.00122
Cl13 0.00016 0.00002 0.00003
Cl14 -0.00004 0.00044 -0.00003
Cl15 -0.00074 0.00054 0.00020
Cl16 -0.03360 -0.04564 -0.01667
Cl17 -0.00159 -0.00015 -0.00076
Cl18 0.00526 -0.00363 0.00274
Au1 -0.00277 0.00229 -0.00086
Au2 0.00055 0.00009 -0.00025
Au3 0.00038 -0.00018 0.00041
Au4 -0.00046 -0.00072 -0.00031
Au5 -0.00005 0.00145 -0.00079
Au6 0.03508 0.02296 0.01617
F1 -0.00022 0.00051 -0.00042
F2 -0.00222 0.00514 0.00443
F3 -0.00022 -0.00050 0.00063
F4 -0.00037 0.00090 -0.00028
F5 0.00031 0.00029 -0.00117
F6 -0.00020 0.00104 -0.00033
F7 -0.00084 0.00002 0.00038
F8 0.00002 0.00106 0.00090
F9 0.00028 -0.00003 0.00089
Tl1 -0.00164 0.00161 -0.00038
Tl2 -0.00109 0.00025 -0.00143
Tl3 0.00044 -0.00204 0.00020
Tl4 0.00005 0.00071 -0.00173
Tl5 0.00046 0.00091 0.00163
K1 -0.00019 -0.00059 0.00035
K2 0.00038 0.00056 0.00124
K3 -0.00001 -0.00193 -0.00040
K4 -0.00624 0.00652 -0.00374
K5 0.00031 -0.00062 0.00041

Cl16 moved by 0.00007 -0.01500 -0.00002
Rb1 -0.00098 0.00017 0.00014
Rb2 0.00147 -0.00005 0.00071
Rb3 0.00068 0.00031 -0.00024
Rb4 0.00025 -0.00049 -0.00048
Rb5 0.00032 0.00109 -0.00240
Rb6 0.00080 0.00110 -0.00076
Cs1 -0.00616 -0.00932 0.00302
Cs2 -0.00002 -0.00130 0.00032
Cs3 0.00094 0.00027 0.00013
Cs4 0.00082 -0.00008 0.00010
Cs5 0.00019 -0.00074 -0.00043
Cl1 0.00068 -0.00026 0.00043
Cl2 0.00018 -0.00066 0.00204
Cl3 -0.00100 -0.00050 -0.00049
Cl4 0.00024 0.00003 0.00120
Cl5 0.00050 -0.00075 0.00149
Cl6 0.00063 0.00083 -0.00072
Cl7 0.00001 -0.00039 -0.00040
Cl8 -0.00021 -0.00057 -0.00006
Cl9 -0.00106 -0.00108 -0.00025
Cl10 0.00019 -0.00136 0.00061
Cl11 -0.00049 0.00032 0.00037
Cl12 0.00227 -0.00097 -0.00029
Cl13 0.00046 0.00070 0.00046
Cl14 -0.00041 -0.00028 -0.00010
Cl15 -0.00092 -0.00175 -0.00337
Cl16 0.03158 0.05222 0.02206
Cl17 -0.00129 0.00034 -0.00066
Cl18 -0.00791 0.00482 -0.00355
Au1 0.00189 -0.00243 0.00197
Au2 0.00091 -0.00004 -0.00001
Au3 0.00037 0.00030 0.00060
Au4 0.00001 -0.00020 -0.00071
Au5 0.00079 0.00092 0.00019
Au6 -0.03638 -0.02347 -0.01513
F1 -0.00036 0.00073 0.00020
F2 0.00350 -0.00817 -0.00224
F3 -0.00009 -0.00175 0.00022
F4 0.00016 0.00026 0.00004
F5 -0.00039 0.00060 0.00021
F6 -0.00005 0.00031 -0.00032
F7 -0.00085 -0.00025 -0.00037
F8 0.00070 0.00025 0.00162
F9 -0.00077 -0.00210 -0.00017
Tl1 0.00176 -0.00344 -0.00651
Tl2 -0.00126 0.00137 -0.00093
Tl3 0.00022 -0.00180 -0.00035
Tl4 0.00058 0.00100 -0.00097
Tl5 -0.00012 0.00104 0.00049
K1 -0.00027 -0.00023 0.00024
K2 0.00023 0.00055 0.00023
K3 -0.00012 -0.00099 0.00002
K4 0.00815 -0.00522 0.00250
K5 -0.00036 0.00112 0.00024

Cl16 moved by -0.00527 -0.00655 0.01242
Rb1 -0.00079 -0.00030 -0.00008
Rb2 0.00126 -0.00032 0.00046
Rb3 0.00086 0.00006 -0.00013
Rb4 0.00059 -0.00004 -0.00017
Rb5 -0.00445 0.00131 0.00460
Rb6 0.00079 0.00076 -0.00081
Cs1 -0.00509 -0.00823 0.00235
Cs2 0.00010 -0.00072 -0.00004
Cs3 0.00135 0.00065 0.00033
Cs4 0.00027 -0.00003 -0.00017
Cs5 -0.00025 0.00013 0.00024
Cl1 0.00067 0.00014 0.00033
Cl2 0.00058 -0.00099 0.00163
Cl3 -0.00062 -0.00043 -0.00047
Cl4 -0.00038 0.00000 0.00124
Cl5 0.00039 -0.00068 0.00169
Cl6 0.00083 0.00138 0.00074
Cl7 -0.00023 0.00001 -0.00017
Cl8 -0.00020 -0.00060 -0.00005
Cl9 -0.00115 -0.00106 0.00018
Cl10 0.00022 -0.00099 0.00053
Cl11 -0.00050 0.00008 0.00026
Cl12 0.00091 -0.00040 -0.00004
Cl13 0.00037 0.00035 0.00036
Cl14 0.00011 0.00037 -0.00025
Cl15 -0.00068 0.00007 -0.00109
Cl16 0.01774 0.02021 -0.01212
Cl17 -0.00052 0.00019 0.00030
Cl18 -0.00319 0.00193 -0.00770
Au1 0.00134 -0.00180 0.00078
Au2 0.00066 0.00005 -0.00030
Au3 0.00032 -0.00041 0.00043
Au4 -0.00030 -0.00048 -0.00040
Au5 0.00019 0.00111 -0.00040
Au6 -0.01208 -0.00805 0.00528
F1 -0.00033 0.00055 0.00012
F2 0.00145 -0.00086 -0.00191
F3 -0.00027 0.00037 0.00219
F4 0.00007 0.00016 -0.00025
F5 -0.00081 -0.00076 0.00043
F6 -0.00025 0.00085 -0.00052
F7 -0.00082 -0.00011 -0.00007
F8 0.00076 0.00011 0.00134
F9 -0.00066 -0.00172 -0.00012
Tl1 -0.00134 -0.00022 0.00214
Tl2 -0.00114 -0.00027 -0.00127
Tl3 0.00023 -0.00171 -0.00023
Tl4 0.00050 0.00084 -0.00118
Tl5 -0.00027 0.00119 0.00052
K1 -0.00017 -0.00042 -0.00007
K2 0.00016 0.00115 0.00001
K3 -0.00018 -0.00127 -0.00008
K4 0.00405 -0.00159 0.00094
K5 -0.00012 0.00045 0.00061

Cl16 moved by 0.00527 0.00655 -0.01242
Rb1 -0.00098 -0.00043 -0.00009
Rb2 0.00149 0.00008 0.00049
Rb3 0.00042 -0.00031 -0.00037
Rb4 0.00001 0.00041 -0.00026
Rb5 0.00536 0.00142 -0.00957
Rb6 0.00068 0.00041 -0.00023
Cs1 0.00431 0.00776 -0.00100
Cs2 -0.00046 -0.00152 0.00132
Cs3 0.00015 0.00050 0.00063
Cs4 0.00123 -0.00008 -0.00058
Cs5 -0.00011 -0.00118 -0.00133
Cl1 0.00006 0.00121 0.00090
Cl2 0.00006 0.00136 -0.00175
Cl3 -0.00046 -0.00114 -0.00003
Cl4 0.00083 -0.00021 0.00124
Cl5 0.00072 -0.00070 0.00180
Cl6 0.00059 0.00080 -0.00091
Cl7 0.00027 -0.00060 -0.00058
Cl8 0.00024 -0.00008 -0.00026
Cl9 -0.00106 -0.00091 -0.00038
Cl10 -0.00002 -0.00070 0.00054
Cl11 -0.00004 0.00033 -0.00062
Cl12 0.00104 -0.00182 0.00100
Cl13 0.00024 0.00037 0.00012
Cl14 -0.00056 -0.00020 0.00011
Cl15 -0.00098 -0.00124 -0.00201
Cl16 -0.01943 -0.01356 0.01841
Cl17 -0.00237 0.00000 -0.00173
Cl18 0.00045 -0.00072 0.00687
Au1 -0.00225 0.00169 0.00028
Au2 0.00081 0.00000 0.00004
Au3 0.00042 0.00053 0.00058
Au4 -0.00016 -0.00045 -0.00061
Au5 0.00054 0.00127 -0.00021
Au6 0.00977 0.00763 -0.00458
F1 -0.00024 0.00069 -0.00035
F2 -0.00005 -0.00244 0.00396
F3 -0.00004 -0.00262 -0.00137
F4 -0.00029 0.00101 0.00001
F5 0.00074 0.00167 -0.00140
F6 0.00000 0.00050 -0.00014
F7 -0.00087 -0.00011 0.00009
F8 -0.00004 0.00121 0.00118
F9 0.00018 -0.00040 0.00084
Tl1 0.00148 -0.00154 -0.00897
Tl2 -0.00121 0.00189 -0.00108
Tl3 0.00043 -0.00214 0.00009
Tl4 0.00013 0.00087 -0.00152
Tl5 0.00061 0.00075 0.00160
K1 -0.00029 -0.00040 0.00066
K2 0.00046 -0.00004 0.00146
K3 0.00006 -0.00165 -0.00030
K4 -0.00194 0.00281 -0.00205
K5 0.00007 0.00004 0.00003

Cl17 moved by 0.01500 -0.00003 -0.00001
Rb1 -0.00124 -0.00029 -0.00040
Rb2 0.01156 0.00888 0.00133
Rb3 0.00088 -0.00010 0.00014
Rb4 0.00066 0.00018 0.00001
Rb5 0.00386 0.00124 -0.00144
Rb6 -0.00065 0.00035 -0.00021
Cs1 -0.00020 -0.00015 0.00070
Cs2 -0.00177 -0.00133 0.00108
Cs3 -0.00064 0.00059 0.00096
Cs4 0.00084 0.00000 -0.00062
Cs5 -0.00032 -0.00128 -0.00164
Cl1 0.00050 0.00079 0.00093
Cl2 0.00256 -0.00184 0.00244
Cl3 -0.00012 -0.00004 -0.00162
Cl4 0.00015 -0.00015 0.00089
Cl5 -0.00022 -0.00080 0.00139
Cl6 0.00092 0.00121 0.00005
Cl7 0.00115 -0.00003 -0.00069
Cl8 0.00045 -0.00025 -0.00013
Cl9 -0.00084 -0.00059 -0.00018
Cl10 -0.00075 -0.00076 0.00096
Cl11 0.00044 0.00093 -0.00139
Cl12 0.00115 -0.00143 0.00100
Cl13 -0.00168 -0.00142 -0.00001
Cl14 0.00014 0.00053 0.00008
Cl15 -0.00080 -0.00132 -0.00115
Cl16 -0.00077 0.00286 0.00410
Cl17 -0.03320 -0.01417 0.00312
Cl18 -0.00123 0.00057 -0.00035
Au1 0.00004 0.00011 -0.00012
Au2 0.00082 0.00002 0.00020
Au3 0.00044 -0.00017 0.00047
Au4 -0.00029 -0.00056 -0.00075
Au5 0.00095 0.00162 -0.00006
Au6 -0.00132 0.00000 0.00027
F1 0.00094 -0.00115 -0.00204
F2 0.00045 -0.00169 0.00097
F3 0.00242 -0.00378 -0.00158
F4 -0.00005 0.00041 -0.00062
F5 0.00244 0.00233 0.00033
F6 0.00027 0.00000 -0.00093
F7 -0.00149 0.00094 -0.00034
F8 -0.00104 0.00103 0.00171
F9 -0.00055 -0.00101 0.00009
Tl1 -0.00010 -0.00095 -0.00360
Tl2 -0.00169 0.00246 -0.00067
Tl3 0.00061 -0.00069 0.00080
Tl4 0.00022 0.00051 -0.00105
Tl5 0.00415 0.00341 0.00343
K1 0.00260 -0.00078 -0.00280
K2 0.00524 0.00723 0.00010
K3 0.00052 -0.00140 -0.00034
K4 0.00350 -0.00034 -0.00338
K5 0.00010 0.00029 0.00056

Cl17 moved by -0.01500 0.00003 0.00001
Rb1 -0.00052 -0.00043 0.00023
Rb2 -0.00915 -0.00959 -0.00042
Rb3 0.00039 -0.00016 -0.00064
Rb4 -0.00007 0.00019 -0.00045
Rb5 -0.00286 0.00145 -0.00294
Rb6 0.00213 0.00083 -0.00083
Cs1 -0.00041 -0.00006 0.00068
Cs2 0.00143 -0.00091 0.00020
Cs3 0.00214 0.00056 0.00000
Cs4 0.00066 -0.00011 -0.00014
Cs5 -0.00003 0.00021 0.00055
Cl1 0.00023 0.00056 0.00030
Cl2 -0.00197 0.00226 -0.00261
Cl3 -0.00093 -0.00152 0.00112
Cl4 0.00030 -0.00006 0.00158
Cl5 0.00134 -0.00056 0.00212
Cl6 0.00049 0.00098 -0.00023
Cl7 -0.00111 -0.00055 -0.00006
Cl8 -0.00042 -0.00043 -0.00017
Cl9 -0.00137 -0.00138 -0.00002
Cl10 0.00096 -0.00093 0.00011
Cl11 -0.00098 -0.00053 0.00103
Cl12 0.00083 -0.00080 -0.00006
Cl13 0.00231 0.00214 0.00051
Cl14 -0.00059 -0.00037 -0.00022
Cl15 -0.00087 0.00014 -0.00196
Cl16 -0.00151 0.00316 0.00170
Cl17 0.03041 0.01464 -0.00434
Cl18 -0.00152 0.00063 -0.00047
Au1 -0.00096 -0.00025 0.00122
Au2 0.00064 0.00003 -0.00045
Au3 0.00030 0.00030 0.00054
Au4 -0.00017 -0.00036 -0.00027
Au5 -0.00022 0.00075 -0.00054
Au6 -0.00025 -0.00004 0.00060
F1 -0.00151 0.00240 0.00182
F2 0.00093 -0.00156 0.00111
F3 -0.00271 0.00151 0.00240
F4 -0.00016 0.00075 0.00038
F5 -0.00252 -0.00141 -0.00128
F6 -0.00052 0.00135 0.00028
F7 -0.00019 -0.00117 0.00036
F8 0.00176 0.00026 0.00080
F9 0.00007 -0.00110 0.00064
Tl1 0.00025 -0.00090 -0.00337
Tl2 -0.00066 -0.00083 -0.00168
Tl3 0.00004 -0.00316 -0.00094
Tl4 0.00040 0.00120 -0.00166
Tl5 -0.00406 -0.00139 -0.00150
K1 -0.00305 -0.00007 0.00327
K2 -0.00459 -0.00590 0.00134
K3 -0.00065 -0.00152 -0.00004
K4 -0.00135 0.00161 0.00227
K5 -0.00015 0.00021 0.00009

Cl17 moved by -0.00007 0.01500 0.00002
Rb1 -0.00069 -0.00076 0.00009
Rb2 0.01049 0.00961 0.00138
Rb3 0.00069 -0.00021 -0.00103
Rb4 0.00007 0.00000 0.00053
Rb5 -0.00056 0.00351 -0.00247
Rb6 0.00106 0.00106 -0.00063
Cs1 -0.00029 -0.00031 0.00150
Cs2 -0.00041 -0.00143 0.00074
Cs3 0.00096 0.00117 0.00026
Cs4 0.00060 -0.00120 -0.00063
Cs5 -0.00067 -0.00089 -0.00143
Cl1 0.00040 0.00099 0.00058
Cl2 -0.00034 0.00088 -0.00108
Cl3 0.00020 -0.00095 -0.00145
Cl4 0.00021 0.00007 0.00135
Cl5 0.00084 0.00049 0.00331
Cl6 0.00070 0.00143 -0.00009
Cl7 0.00017 -0.00088 -0.00021
Cl8 -0.00020 -0.00008 0.00014
Cl9 -0.00096 0.00052 -0.00037
Cl10 0.00040 -0.00102 0.00032
Cl11 0.00023 -0.00008 -0.00118
Cl12 0.00104 -0.00109 0.00011
Cl13 -0.00101 0.00175 -0.00114
Cl14 -0.00021 -0.00011 0.00023
Cl15 -0.00174 0.00037 -0.00265
Cl16 -0.00133 0.00276 0.00280
Cl17 -0.01577 -0.03703 -0.00441
Cl18 -0.00135 0.00072 -0.00036
Au1 -0.00071 -0.00014 0.00097
Au2 0.00076 -0.00023 0.00016
Au3 0.00041 -0.00002 0.00055
Au4 -0.00021 -0.00030 -0.00059
Au5 0.00035 0.00056 0.00011
Au6 -0.00068 -0.00006 0.00046
F1 -0.00088 0.00089 0.00020
F2 0.00089 -0.00170 0.00192
F3 -0.00127 -0.00113 0.00109
F4 -0.00075 0.00084 0.00040
F5 0.00167 -0.00031 0.00020
F6 -0.00027 0.00056 0.00028
F7 -0.00047 0.00150 -0.00065
F8 -0.00014 0.00320 0.00304
F9 -0.00042 -0.00062 0.00031
Tl1 0.00012 -0.00089 -0.00392
Tl2 -0.00047 0.00050 -0.00198
Tl3 0.00162 -0.00308 -0.00072
Tl4 0.00004 0.00019 -0.00077
Tl5 0.00077 0.00252 0.00136
K1 -0.00099 0.00134 0.00210
K2 0.00784 0.01692 -0.00077
K3 -0.00016 -0.00287 0.00000
K4 0.00031 0.00324 0.00239
K5 0.00014 -0.00021 -0.00040

Cl17 moved by 0.00007 -0.01500 -0.00002
Rb1 -0.00107 0.00004 -0.00027
Rb2 -0.00822 -0.01022 -0.00047
Rb3 0.00059 -0.00005 0.00053
Rb4 0.00052 0.00038 -0.00097
Rb5 0.00118 -0.00072 -0.00204
Rb6 0.00041 0.00011 -0.00041
Cs1 -0.00033 0.00010 -0.00013
Cs2 0.00005 -0.00080 0.00054
Cs3 0.00055 -0.00001 0.00071
Cs4 0.00091 0.00109 -0.00013
Cs5 0.00030 -0.00017 0.00035
Cl1 0.00033 0.00035 0.00066
Cl2 0.00098 -0.00050 0.00095
Cl3 -0.00125 -0.00061 0.00095
Cl4 0.00024 -0.00029 0.00112
Cl5 0.00026 -0.00189 0.00015
Cl6 0.00072 0.00075 -0.00009
Cl7 -0.00013 0.00031 -0.00053
Cl8 0.00023 -0.00060 -0.00045
Cl9 -0.00124 -0.00248 0.00017
Cl10 -0.00020 -0.00067 0.00076
Cl11 -0.00077 0.00047 0.00083
Cl12 0.00093 -0.00113 0.00083
Cl13 0.00160 -0.00102 0.00160
Cl14 -0.00024 0.00028 -0.00036
Cl15 0.00010 -0.00156 -0.00043
Cl16 -0.00094 0.00326 0.00300
Cl17 0.01287 0.03667 0.00305
Cl18 -0.00140 0.00048 -0.00048
Au1 -0.00020 0.00000 0.00012
Au2 0.00070 0.00029 -0.00041
Au3 0.00033 0.00014 0.00045
Au4 -0.00024 -0.00063 -0.00042
Au5 0.00039 0.00180 -0.00073
Au6 -0.00089 0.00002 0.00041
F1 0.00031 0.00034 -0.00045
F2 0.00050 -0.00156 0.00016
F3 0.00096 -0.00109 -0.00024
F4 0.00054 0.00032 -0.00064
F5 -0.00176 0.00119 -0.00116
F6 0.00002 0.00080 -0.00094
F7 -0.00123 -0.00174 0.00067
F8 0.00086 -0.00188 -0.00051
F9 -0.00006 -0.00150 0.00042
Tl1 0.00003 -0.00095 -0.00304
Tl2 -0.00189 0.00110 -0.00037
Tl3 -0.00095 -0.00076 0.00057
Tl4 0.00059 0.00152 -0.00194
Tl5 -0.00045 -0.00054 0.00076
K1 0.00052 -0.00215 -0.00150
K2 -0.00669 -0.01490 0.00214
K3 0.00004 -0.00005 -0.00039
K4 0.00180 -0.00199 -0.00345
K5 -0.00019 0.00070 0.00104

Cl17 moved by -0.00527 -0.00655 0.01242
Rb1 -0.00093 -0.00018 -0.00026
Rb2 -0.00553 -0.00684 0.00066
Rb3 0.00069 -0.00062 -0.00070
Rb4 0.00045 0.00074 -0.00139
Rb5 -0.00024 0.00063 -0.00067
Rb6 0.00113 0.00026 -0.00077
Cs1 -0.00045 0.00066 -0.00045
Cs2 0.00021 -0.00079 0.00093
Cs3 0.00157 0.00009 0.00060
Cs4 0.00065 0.00052 -0.00012
Cs5 -0.00051 -0.00082 -0.00025
Cl1 0.00048 0.00061 0.00088
Cl2 0.00096 -0.00072 0.00129
Cl3 -0.00238 -0.00240 0.00177
Cl4 0.00021 -0.00018 0.00172
Cl5 0.00069 -0.00029 0.00120
Cl6 0.00061 0.00102 -0.00013
Cl7 -0.00020 0.00015 -0.00075
Cl8 -0.00008 -0.00035 -0.00022
Cl9 -0.00126 -0.00179 -0.00006
Cl10 0.00052 -0.00076 0.00099
Cl11 -0.00140 -0.00073 0.00102
Cl12 0.00086 -0.00127 0.00073
Cl13 0.00130 -0.00106 0.00078
Cl14 -0.00010 0.00042 -0.00028
Cl15 -0.00034 -0.00115 -0.00149
Cl16 0.00017 0.00313 0.00409
Cl17 0.01908 0.01813 -0.02520
Cl18 -0.00112 0.00064 -0.00026
Au1 -0.00026 0.00007 0.00002
Au2 0.00065 0.00020 -0.00050
Au3 0.00037 0.00005 0.00045
Au4 -0.00055 -0.00083 -0.00045
Au5 0.00035 0.00137 0.00009
Au6 -0.00162 -0.00017 0.00030
F1 -0.00036 0.00010 -0.00255
F2 0.00126 -0.00123 0.00212
F3 -0.00169 0.00076 0.00010
F4 -0.00105 0.00193 -0.00025
F5 -0.00084 0.00080 -0.00164
F6 -0.00110 0.00213 0.00014
F7 -0.00082 -0.00124 0.00021
F8 0.00100 0.00141 0.00017
F9 -0.00011 -0.00127 0.00066
Tl1 0.00007 -0.00084 -0.00434
Tl2 -0.00097 -0.00055 -0.00080
Tl3 0.00047 -0.00229 0.00092
Tl4 0.00058 0.00164 -0.00173
Tl5 0.00024 0.00087 0.00435
K1 -0.00420 0.00003 0.00992
K2 -0.00529 -0.01020 0.00305
K3 -0.00020 -0.00104 -0.00009
K4 -0.00100 0.00160 0.00614
K5 0.00004 -0.00029 -0.00001

Cl17 moved by 0.00527 0.00655 -0.01242
Rb1 -0.00083 -0.00054 0.00009
Rb2 0.00810 0.00641 0.00020
Rb3 0.00059 0.00037 0.00019
Rb4 0.00015 -0.00036 0.00095
Rb5 0.00084 0.00216 -0.00385
Rb6 0.00035 0.00092 -0.00027
Cs1 -0.00018 -0.00086 0.00182
Cs2 -0.00056 -0.00145 0.00034
Cs3 -0.00006 0.00107 0.00037
Cs4 0.00086 -0.00063 -0.00065
Cs5 0.00014 -0.00024 -0.00083
Cl1 0.00025 0.00073 0.00035
Cl2 -0.00032 0.00111 -0.00143
Cl3 0.00129 0.00082 -0.00224
Cl4 0.00024 -0.00004 0.00076
Cl5 0.00042 -0.00108 0.00230
Cl6 0.00080 0.00117 -0.00005
Cl7 0.00024 -0.00074 0.00001
Cl8 0.00011 -0.00033 -0.00009
Cl9 -0.00095 -0.00018 -0.00014
Cl10 -0.00032 -0.00093 0.00009
Cl11 0.00087 0.00113 -0.00138
Cl12 0.00111 -0.00096 0.00020
Cl13 -0.00071 0.00179 -0.00030
Cl14 -0.00035 -0.00025 0.00015
Cl15 -0.00131 -0.00002 -0.00163
Cl16 -0.00242 0.00289 0.00172
Cl17 -0.02205 -0.01818 0.02401
Cl18 -0.00162 0.00056 -0.00057
Au1 -0.00065 -0.00021 0.00107
Au2 0.00081 -0.00015 0.00024
Au3 0.00038 0.00008 0.00055
Au4 0.00010 -0.00009 -0.00056
Au5 0.00038 0.00101 -0.00070
Au6 0.00004 0.00013 0.00057
F1 -0.00021 0.00114 0.00232
F2 0.00013 -0.00201 -0.00003
F3 0.00139 -0.00300 0.00076
F4 0.00082 -0.00075 0.00000
F5 0.00074 0.00009 0.00068
F6 0.00086 -0.00080 -0.00079
F7 -0.00086 0.00101 -0.00019
F8 -0.00028 -0.00010 0.00234
F9 -0.00037 -0.00085 0.00007
Tl1 0.00007 -0.00101 -0.00263
Tl2 -0.00139 0.00217 -0.00156
Tl3 0.00018 -0.00155 -0.00105
Tl4 0.00004 0.00007 -0.00097
Tl5 0.00006 0.00110 -0.00225
K1 0.00399 -0.00102 -0.00989
K2 0.00609 0.01172 -0.00153
K3 0.00008 -0.00189 -0.00029
K4 0.00305 -0.00018 -0.00695
K5 -0.00010 0.00078 0.00066

Cl18 moved by 0.01500 -0.00003 -0.00001
Rb1 -0.00069 -0.00071 -0.00036
Rb2 0.00139 -0.00009 0.00043
Rb3 0.00162 0.00114 -0.00048
Rb4 0.00092 0.00023 -0.00021
Rb5 0.00074 0.00138 -0.00311
Rb6 0.00051 0.00044 -0.00035
Cs1 -0.00102 -0.00068 0.00073
Cs2 -0.00014 -0.00119 0.00099
Cs3 0.00124 0.00054 -0.00247
Cs4 0.00310 0.00020 -0.00706
Cs5 0.00065 -0.00104 -0.00029
Cl1 0.00050 0.00074 0.00059
Cl2 0.00064 0.00077 -0.00084
Cl3 0.00020 -0.00116 -0.00045
Cl4 0.00533 -0.00030 0.00279
Cl5 0.00130 0.00001 0.00329
Cl6 0.00070 0.00099 -0.00022
Cl7 -0.00007 -0.00067 -0.00058
Cl8 -0.00037 0.00013 -0.00054
Cl9 -0.00108 -0.00104 0.00031
Cl10 -0.00033 -0.00055 0.00053
Cl11 0.00021 0.00003 -0.00011
Cl12 -0.00045 -0.00011 0.00169
Cl13 -0.00005 -0.00013 0.00061
Cl14 -0.00008 -0.00055 -0.00047
Cl15 -0.00065 -0.00049 -0.00099
Cl16 0.00624 0.00952 0.00727
Cl17 -0.00129 0.00012 -0.00034
Cl18 -0.14025 -0.05277 -0.03968
Au1 0.00028 0.00248 0.00059
Au2 0.00084 0.00017 -0.00110
Au3 0.00039 0.00025 0.00046
Au4 0.00001 -0.00033 -0.00052
Au5 -0.00007 0.00151 -0.00103
Au6 0.12064 0.04161 0.04323
F1 0.00017 0.00096 -0.00086
F2 0.00130 -0.00222 0.00103
F3 -0.00011 -0.00102 0.00066
F4 0.00078 0.00087 -0.00092
F5 -0.00053 0.00037 -0.00013
F6 0.00060 0.00082 0.00012
F7 -0.00098 -0.00035 -0.00026
F8 0.00079 0.00052 0.00147
F9 -0.00003 -0.00074 0.00038
Tl1 -0.00102 -0.00015 -0.00270
Tl2 -0.00144 0.00079 -0.00158
Tl3 0.00000 -0.00231 0.00031
Tl4 0.00030 0.00080 -0.00125
Tl5 0.00038 0.00118 0.00154
K1 -0.00030 -0.00062 0.00010
K2 0.00021 0.00071 0.00045
K3 -0.00013 -0.00151 -0.00037
K4 -0.00016 0.00126 -0.00072
K5 -0.00068 0.00024 0.00042

Cl18 moved by -0.01500 0.00003 0.00001
Rb1 -0.00107 -0.00002 0.00019
Rb2 0.00136 -0.00015 0.00052
Rb3 -0.00029 -0.00132 -0.00003
Rb4 -0.00029 0.00011 -0.00022
Rb5 -0.00013 0.00140 -0.00141
Rb6 0.00096 0.00073 -0.00069
Cs1 0.00040 0.00049 0.00064
Cs2 -0.00021 -0.00105 0.00029
Cs3 0.00026 0.00062 0.00341
Cs4 -0.00153 -0.00031 0.00635
Cs5 -0.00104 0.00002 -0.00082
Cl1 0.00024 0.00060 0.00064
Cl2 -0.00002 -0.00037 0.00069
Cl3 -0.00126 -0.00041 -0.00005
Cl4 -0.00469 0.00007 -0.00026
Cl5 -0.00018 -0.00137 0.00023
Cl6 0.00073 0.00120 0.00004
Cl7 0.00011 0.00008 -0.00016
Cl8 0.00039 -0.00080 0.00023
Cl9 -0.00112 -0.00093 -0.00051
Cl10 0.00052 -0.00113 0.00054
Cl11 -0.00074 0.00037 -0.00024
Cl12 0.00242 -0.00212 -0.00075
Cl13 0.00065 0.00085 -0.00012
Cl14 -0.00038 0.00072 0.00034
Cl15 -0.00100 -0.00069 -0.00211
Cl16 -0.00889 -0.00372 -0.00175
Cl17 -0.00158 0.00007 -0.00109
Cl18 0.14503 0.05793 0.04246
Au1 -0.00119 -0.00263 0.00050
Au2 0.00063 -0.00011 0.00083
Au3 0.00035 -0.00013 0.00054
Au4 -0.00045 -0.00059 -0.00050
Au5 0.00080 0.00086 0.00042
Au6 -0.12960 -0.04549 -0.04574
F1 -0.00074 0.00029 0.00063
F2 0.00010 -0.00103 0.00105
F3 -0.00019 -0.00123 0.00020
F4 -0.00099 0.00030 0.00066
F5 0.00045 0.00053 -0.00082
F6 -0.00083 0.00053 -0.00076
F7 -0.00071 0.00013 0.00027
F8 -0.00006 0.00080 0.00105
F9 -0.00046 -0.00137 0.00035
Tl1 0.00111 -0.00170 -0.00426
Tl2 -0.00092 0.00083 -0.00079
Tl3 0.00066 -0.00154 -0.00044
Tl4 0.00033 0.00090 -0.00145
Tl5 -0.00003 0.00076 0.00058
K1 -0.00015 -0.00021 0.00048
K2 0.00040 0.00040 0.00102
K3 0.00001 -0.00141 -0.00001
K4 0.00228 -0.00002 -0.00041
K5 0.00061 0.00025 0.00022

Cl18 moved by -0.00007 0.01500 0.00002
Rb1 -0.00080 -0.00111 -0.00036
Rb2 0.00141 -0.00025 0.00016
Rb3 0.00221 0.00292 -0.00100
Rb4 -0.00043 0.00301 -0.00008
Rb5 0.00030 0.00152 -0.00269
Rb6 0.00075 0.00020 -0.00051
Cs1 -0.00052 -0.00043 0.00055
Cs2 -0.00023 -0.00103 0.00105
Cs3 0.00059 0.00081 0.00130
Cs4 0.00114 -0.00026 -0.00108
Cs5 0.00080 -0.00056 0.00007
Cl1 0.00040 0.00119 0.00063
Cl2 0.00080 0.00062 -0.00076
Cl3 -0.00058 -0.00089 0.00008
Cl4 0.00123 -0.00053 0.00153
Cl5 0.00130 -0.00024 0.00317
Cl6 0.00070 0.00113 -0.00005
Cl7 -0.00004 -0.00033 -0.00033
Cl8 0.00017 0.00020 -0.00093
Cl9 -0.00111 -0.00103 -0.00004
Cl10 0.00003 -0.00012 0.00044
Cl11 -0.00048 0.00037 -0.00047
Cl12 0.00042 0.00085 0.00239
Cl13 0.00042 0.00078 -0.00065
Cl14 -0.00098 0.00076 0.00047
Cl15 -0.00062 -0.00061 -0.00112
Cl16 0.00184 -0.00119 0.00352
Cl17 -0.00146 0.00021 -0.00061
Cl18 -0.05577 -0.03652 -0.02175
Au1 -0.00006 0.00305 0.00067
Au2 0.00080 0.00011 -0.00035
Au3 0.00043 0.00005 0.00033
Au4 -0.00040 -0.00092 -0.00028
Au5 0.00005 0.00150 -0.00092
Au6 0.04789 0.02899 0.01973
F1 -0.00031 0.00054 -0.00031
F2 0.00068 -0.00204 0.00119
F3 -0.00010 -0.00096 0.00057
F4 0.00037 0.00044 -0.00076
F5 -0.00013 0.00020 -0.00076
F6 0.00048 0.00084 0.00015
F7 -0.00103 -0.00011 0.00016
F8 0.00029 0.00060 0.00109
F9 -0.00028 -0.00074 0.00027
Tl1 -0.00009 -0.00040 -0.00346
Tl2 -0.00137 0.00087 -0.00148
Tl3 0.00005 -0.00194 0.00047
Tl4 0.00051 0.00053 -0.00145
Tl5 0.00017 0.00048 0.00139
K1 -0.00030 -0.00082 0.00015
K2 0.00042 0.00063 0.00095
K3 -0.00005 -0.00152 -0.00024
K4 0.00080 0.00104 -0.00052
K5 -0.00029 0.00015 0.00043

Cl18 moved by 0.00007 -0.01500 -0.00002
Rb1 -0.00096 0.00038 0.00019
Rb2 0.00134 0.00001 0.00078
Rb3 -0.00080 -0.00301 0.00047
Rb4 0.00115 -0.00283 -0.00035
Rb5 0.00031 0.00127 -0.00183
Rb6 0.00073 0.00097 -0.00053
Cs1 -0.00010 0.00023 0.00083
Cs2 -0.00012 -0.00120 0.00023
Cs3 0.00090 0.00036 -0.00027
Cs4 0.00040 0.00016 0.00023
Cs5 -0.00116 -0.00049 -0.00116
Cl1 0.00033 0.00015 0.00060
Cl2 -0.00018 -0.00022 0.00060
Cl3 -0.00048 -0.00067 -0.00058
Cl4 -0.00078 0.00030 0.00095
Cl5 -0.00017 -0.00112 0.00036
Cl6 0.00072 0.00105 -0.00013
Cl7 0.00008 -0.00025 -0.00041
Cl8 -0.00014 -0.00087 0.00061
Cl9 -0.00110 -0.00094 -0.00017
Cl10 0.00017 -0.00156 0.00063
Cl11 -0.00005 0.00003 0.00012
Cl12 0.00155 -0.00311 -0.00147
Cl13 0.00019 -0.00006 0.00115
Cl14 0.00051 -0.00059 -0.00059
Cl15 -0.00104 -0.00056 -0.00199
Cl16 -0.00420 0.00729 0.00223
Cl17 -0.00141 -0.00003 -0.00081
Cl18 0.05371 0.03752 0.02130
Au1 -0.00086 -0.00319 0.00041
Au2 0.00066 -0.00006 0.00009
Au3 0.00032 0.00007 0.00067
Au4 -0.00005 -0.00001 -0.00074
Au5 0.00068 0.00088 0.00031
Au6 -0.05033 -0.02892 -0.01917
F1 -0.00027 0.00070 0.00009
F2 0.00071 -0.00122 0.00090
F3 -0.00021 -0.00129 0.00029
F4 -0.00058 0.00072 0.00051
F5 0.00005 0.00069 -0.00020
F6 -0.00071 0.00051 -0.00079
F7 -0.00066 -0.00012 -0.00015
F8 0.00043 0.00072 0.00143
F9 -0.00019 -0.00137 0.00046
Tl1 0.00023 -0.00143 -0.00351
Tl2 -0.00099 0.00076 -0.00088
Tl3 0.00060 -0.00191 -0.00060
Tl4 0.00011 0.00118 -0.00125
Tl5 0.00017 0.00146 0.00073
K1 -0.00016 -0.00001 0.00043
K2 0.00019 0.00049 0.00051
K3 -0.00007 -0.00140 -0.00014
K4 0.00132 0.00021 -0.00062
K5 0.00023 0.00035 0.00021

Cl18 moved by -0.00527 -0.00655 0.01242
Rb1 -0.00101 0.00005 0.00000
Rb2 0.00145 -0.00053 0.00028
Rb3 -0.00063 -0.00248 0.00079
Rb4 0.00023 -0.00083 0.00046
Rb5 -0.00010 0.00102 -0.00232
Rb6 0.00083 0.00069 -0.00059
Cs1 -0.00007 -0.00002 0.00073
Cs2 -0.00017 -0.00080 -0.00003
Cs3 -0.00244 0.00106 0.01116
Cs4 -0.00517 -0.00062 0.01500
Cs5 -0.00118 -0.00038 -0.00045
Cl1 0.00032 0.00036 0.00052
Cl2 0.00000 -0.00016 0.00024
Cl3 -0.00088 -0.00016 -0.00037
Cl4 -0.00104 0.00010 0.00061
Cl5 0.00064 -0.00060 0.00147
Cl6 0.00021 0.00138 0.00019
Cl7 0.00008 0.00038 0.00001
Cl8 -0.00020 -0.00128 0.00050
Cl9 -0.00106 -0.00102 -0.00011
Cl10 0.00028 -0.00114 0.00050
Cl11 -0.00020 0.00015 -0.00009
Cl12 0.00155 -0.00099 -0.00036
Cl13 0.00038 -0.00078 0.00101
Cl14 -0.00025 0.00051 -0.00016
Cl15 -0.00083 -0.00059 -0.00164
Cl16 0.00077 0.00518 -0.00241
Cl17 -0.00143 0.00008 -0.00069
Cl18 0.03862 0.01820 -0.02614
Au1 -0.00075 -0.00175 0.00056
Au2 0.00054 -0.00004 0.00013
Au3 0.00031 -0.00040 0.00062
Au4 -0.00035 -0.00051 -0.00046
Au5 0.00042 0.00112 -0.00021
Au6 -0.02970 -0.01375 0.00184
F1 -0.00129 -0.00025 0.00128
F2 0.00066 -0.00118 0.00050
F3 -0.00011 -0.00101 0.00047
F4 -0.00101 -0.00019 0.00055
F5 0.00052 0.00037 0.00001
F6 -0.00061 0.00063 -0.00080
F7 -0.00052 0.00065 0.00154
F8 0.00047 0.00058 0.00148
F9 -0.00025 -0.00125 0.00052
Tl1 0.00048 -0.00140 -0.00305
Tl2 -0.00109 0.00060 -0.00093
Tl3 0.00104 -0.00108 -0.00094
Tl4 0.00057 0.00089 -0.00186
Tl5 0.00059 0.00138 0.00044
K1 -0.00025 -0.00027 0.00041
K2 0.00004 0.00062 0.00048
K3 -0.00021 -0.00132 -0.00042
K4 0.00157 0.00047 -0.00058
K5 0.00023 0.00035 0.00031

Cl18 moved by 0.00527 0.00655 -0.01242
Rb1 -0.00075 -0.00078 -0.00018
Rb2 0.00129 0.00029 0.00066
Rb3 0.00199 0.00234 -0.00129
Rb4 0.00037 0.00121 -0.00090
Rb5 0.00072 0.00177 -0.00221
Rb6 0.00065 0.00048 -0.00045
Cs1 -0.00055 -0.00018 0.00064
Cs2 -0.00018 -0.00144 0.00132
Cs3 0.00413 0.00004 -0.01079
Cs4 0.00641 0.00055 -0.01499
Cs5 0.00082 -0.00068 -0.00064
Cl1 0.00041 0.00098 0.00072
Cl2 0.00063 0.00056 -0.00040
Cl3 -0.00018 -0.00141 -0.00012
Cl4 0.00151 -0.00032 0.00188
Cl5 0.00047 -0.00078 0.00202
Cl6 0.00120 0.00080 -0.00037
Cl7 -0.00005 -0.00098 -0.00076
Cl8 0.00023 0.00061 -0.00082
Cl9 -0.00115 -0.00095 -0.00009
Cl10 -0.00008 -0.00054 0.00057
Cl11 -0.00034 0.00025 -0.00027
Cl12 0.00041 -0.00122 0.00132
Cl13 0.00024 0.00149 -0.00051
Cl14 -0.00020 -0.00035 0.00002
Cl15 -0.00083 -0.00058 -0.00147
Cl16 -0.00302 0.00088 0.00814
Cl17 -0.00145 0.00010 -0.00074
Cl18 -0.04188 -0.01738 0.02521
Au1 -0.00016 0.00163 0.00053
Au2 0.00092 0.00009 -0.00039
Au3 0.00043 0.00053 0.00039
Au4 -0.00010 -0.00042 -0.00055
Au5 0.00031 0.00126 -0.00039
Au6 0.02859 0.01389 -0.00100
F1 0.00073 0.00151 -0.00153
F2 0.00074 -0.00208 0.00159
F3 -0.00020 -0.00124 0.00038
F4 0.00079 0.00135 -0.00078
F5 -0.00062 0.00053 -0.00097
F6 0.00037 0.00072 0.00015
F7 -0.00116 -0.00086 -0.00149
F8 0.00026 0.00074 0.00105
F9 -0.00022 -0.00086 0.00022
Tl1 -0.00034 -0.00044 -0.00391
Tl2 -0.00127 0.00102 -0.00143
Tl3 -0.00038 -0.00277 0.00080
Tl4 0.00006 0.00081 -0.00085
Tl5 -0.00026 0.00057 0.00168
K1 -0.00021 -0.00056 0.00017
K2 0.00057 0.00049 0.00099
K3 0.00008 -0.00160 0.00003
K4 0.00054 0.00078 -0.00056
K5 -0.00029 0.00014 0.00033

Au1 moved by 0.01500 -0.00003 -0.00001
Rb1 -0.00158 -0.00205 -0.00080
Rb2 0.00159 0.00007 0.00036
Rb3 0.00077 -0.00029 -0.00024
Rb4 0.00511 0.00136 0.00164
Rb5 -0.00057 0.00217 -0.00282
Rb6 0.00138 0.00162 -0.00083
Cs1 0.00200 0.00038 0.00176
Cs2 0.00043 -0.00120 -0.00036
Cs3 0.00115 0.00157 0.00017
Cs4 0.00065 -0.00043 -0.00058
Cs5 -0.00035 -0.00065 -0.00050
Cl1 0.00078 0.00037 0.00028
Cl2 0.06613 0.01080 -0.06348
Cl3 -0.00102 -0.00076 -0.00033
Cl4 0.00003 -0.00012 0.00121
Cl5 0.00056 -0.00066 0.00179
Cl6 0.00068 0.00146 0.00019
Cl7 -0.00021 -0.00075 0.00026
Cl8 0.00001 -0.00008 0.00017
Cl9 -0.00118 -0.00083 -0.00003
Cl10 0.00084 -0.00131 0.00040
Cl11 -0.00078 0.00020 -0.00027
Cl12 0.06424 0.01085 -0.06391
Cl13 0.00060 0.00061 -0.00027
Cl14 -0.00005 0.00015 0.00000
Cl15 -0.00051 -0.00058 -0.00167
Cl16 0.00260 0.00071 0.00541
Cl17 -0.00094 -0.00016 -0.00040
Cl18 -0.00065 0.00099 -0.00025
Au1 -0.13787 -0.01914 0.12530
Au2 0.00071 0.00002 -0.00012
Au3 0.00044 0.00002 0.00041
Au4 -0.00070 -0.00074 -0.00036
Au5 0.00040 0.00123 -0.00042
Au6 -0.00309 -0.00227 0.00057
F1 0.00003 0.00052 0.00065
F2 0.00058 -0.00131 0.00080
F3 -0.00023 -0.00114 0.00079
F4 -0.00035 0.00047 -0.00005
F5 -0.00016 -0.00009 -0.00015
F6 -0.00031 0.00053 -0.00027
F7 -0.00122 -0.00005 0.00041
F8 0.00030 0.00070 0.00123
F9 -0.00093 -0.00098 0.00003
Tl1 0.00033 -0.00147 -0.00352
Tl2 -0.00128 0.00083 -0.00141
Tl3 0.00030 -0.00212 -0.00039
Tl4 0.00133 0.00045 -0.00151
Tl5 -0.00170 0.00169 0.00019
K1 -0.00009 -0.00032 0.00048
K2 0.00038 0.00053 0.00070
K3 0.00001 -0.00156 -0.00011
K4 0.00133 0.00057 -0.00051
K5 0.00014 0.00022 0.00034

Au1 moved by -0.01500 0.00003 0.00001
Rb1 -0.00017 0.00132 0.00062
Rb2 0.00116 -0.00031 0.00059
Rb3 0.00051 0.00003 -0.00027
Rb4 -0.00430 -0.00094 -0.00205
Rb5 0.00120 0.00062 -0.00170
Rb6 0.00011 -0.00042 -0.00020
Cs1 -0.00271 -0.00060 -0.00039
Cs2 -0.00077 -0.00104 0.00161
Cs3 0.00036 -0.00043 0.00079
Cs4 0.00085 0.00032 -0.00018
Cs5 -0.00001 -0.00041 -0.00059
Cl1 -0.00005 0.00098 0.00094
Cl2 -0.06754 -0.01107 0.06722
Cl3 -0.00002 -0.00080 -0.00017
Cl4 0.00042 -0.00009 0.00127
Cl5 0.00055 -0.00072 0.00171
Cl6 0.00074 0.00072 -0.00037
Cl7 0.00025 0.00016 -0.00101
Cl8 0.00002 -0.00060 -0.00047
Cl9 -0.00103 -0.00114 -0.00017
Cl10 -0.00064 -0.00040 0.00069
Cl11 0.00022 0.00020 -0.00008
Cl12 -0.06061 -0.01236 0.06127
Cl13 0.00001 0.00011 0.00072
Cl14 -0.00039 0.00002 -0.00014
Cl15 -0.00115 -0.00059 -0.00143
Cl16 -0.00485 0.00535 0.00035
Cl17 -0.00193 0.00035 -0.00102
Cl18 -0.00211 0.00020 -0.00058
Au1 0.13720 0.01894 -0.12448
Au2 0.00075 0.00004 -0.00014
Au3 0.00030 0.00011 0.00061
Au4 0.00024 -0.00020 -0.00066
Au5 0.00033 0.00115 -0.00019
Au6 0.00155 0.00219 0.00028
F1 -0.00058 0.00072 -0.00088
F2 0.00081 -0.00195 0.00127
F3 -0.00008 -0.00112 0.00006
F4 0.00013 0.00070 -0.00018
F5 0.00007 0.00098 -0.00079
F6 0.00006 0.00081 -0.00038
F7 -0.00047 -0.00018 -0.00039
F8 0.00042 0.00061 0.00129
F9 0.00046 -0.00114 0.00071
Tl1 -0.00019 -0.00038 -0.00342
Tl2 -0.00108 0.00080 -0.00095
Tl3 0.00036 -0.00173 0.00025
Tl4 -0.00072 0.00127 -0.00119
Tl5 0.00200 0.00025 0.00194
K1 -0.00036 -0.00050 0.00011
K2 0.00024 0.00058 0.00076
K3 -0.00013 -0.00136 -0.00028
K4 0.00079 0.00068 -0.00064
K5 -0.00019 0.00027 0.00030

Au1 moved by -0.00007 0.01500 0.00002
Rb1 -0.00148 0.00112 0.00233
Rb2 0.00140 -0.00001 0.00036
Rb3 0.00053 0.00013 -0.00022
Rb4 0.00125 -0.00020 0.00014
Rb5 0.00042 0.00154 -0.00272
Rb6 0.00092 0.00070 -0.00081
Cs1 -0.00002 -0.00045 0.00097
Cs2 -0.00011 -0.00092 0.00054
Cs3 0.00083 0.00059 0.00026
Cs4 0.00074 -0.00010 -0.00025
Cs5 -0.00023 0.00011 -0.00067
Cl1 -0.00008 0.00020 0.00036
Cl2 0.00994 0.01377 -0.01044
Cl3 -0.00046 -0.00083 -0.00024
Cl4 0.00033 -0.00010 0.00122
Cl5 0.00066 -0.00079 0.00191
Cl6 0.00071 0.00119 -0.00013
Cl7 -0.00003 -0.00043 -0.00037
Cl8 0.00007 -0.00032 -0.00014
Cl9 -0.00116 -0.00090 -0.00017
Cl10 -0.00075 -0.00027 0.00061
Cl11 -0.00037 0.00014 -0.00021
Cl12 0.01615 0.01372 -0.01749
Cl13 0.00035 0.00066 0.00011
Cl14 -0.00047 -0.00027 0.00011
Cl15 -0.00078 -0.00046 -0.00154
Cl16 -0.00843 0.00535 -0.00108
Cl17 -0.00126 0.00002 -0.00051
Cl18 0.00121 0.00376 0.00030
Au1 -0.01868 -0.05607 0.03025
Au2 0.00077 -0.00001 -0.00007
Au3 0.00042 0.00017 0.00046
Au4 0.00026 -0.00030 -0.00063
Au5 0.00032 0.00124 -0.00045
Au6 -0.00181 0.01994 0.00043
F1 -0.00028 0.00070 0.00021
F2 0.00067 -0.00187 0.00099
F3 -0.00009 -0.00125 0.00057
F4 -0.00004 0.00050 -0.00013
F5 -0.00026 0.00008 -0.00015
F6 0.00000 0.00055 -0.00019
F7 -0.00098 -0.00015 0.00011
F8 0.00039 0.00057 0.00127
F9 -0.00065 -0.00082 0.00011
Tl1 -0.00023 -0.00073 -0.00305
Tl2 -0.00123 0.00096 -0.00130
Tl3 0.00020 -0.00204 -0.00015
Tl4 0.00066 0.00070 -0.00118
Tl5 -0.00010 0.00105 0.00035
K1 -0.00045 -0.00032 0.00009
K2 0.00034 0.00057 0.00067
K3 0.00003 -0.00155 -0.00008
K4 0.00086 0.00078 -0.00071
K5 0.00003 0.00038 0.00031

Au1 moved by 0.00007 -0.01500 -0.00002
Rb1 -0.00026 -0.00189 -0.00259
Rb2 0.00135 -0.00023 0.00059
Rb3 0.00075 -0.00038 -0.00028
Rb4 -0.00067 0.00057 -0.00059
Rb5 0.00021 0.00124 -0.00180
Rb6 0.00056 0.00050 -0.00022
Cs1 -0.00059 0.00025 0.00042
Cs2 -0.00023 -0.00132 0.00072
Cs3 0.00068 0.00054 0.00070
Cs4 0.00077 -0.00001 -0.00051
Cs5 -0.00014 -0.00116 -0.00042
Cl1 0.00082 0.00115 0.00087
Cl2 -0.00916 -0.01321 0.01011
Cl3 -0.00058 -0.00073 -0.00026
Cl4 0.00012 -0.00011 0.00125
Cl5 0.00045 -0.00058 0.00158
Cl6 0.00071 0.00100 -0.00005
Cl7 0.00007 -0.00015 -0.00039
Cl8 -0.00004 -0.00036 -0.00016
Cl9 -0.00106 -0.00106 -0.00004
Cl10 0.00096 -0.00142 0.00045
Cl11 -0.00019 0.00025 -0.00014
Cl12 -0.01422 -0.01627 0.01847
Cl13 0.00026 0.00006 0.00037
Cl14 0.00002 0.00044 -0.00025
Cl15 -0.00088 -0.00072 -0.00158
Cl16 0.00607 0.00068 0.00684
Cl17 -0.00161 0.00016 -0.00091
Cl18 -0.00391 -0.00250 -0.00110
Au1 0.01788 0.05424 -0.02868
Au2 0.00069 0.00006 -0.00018
Au3 0.00032 -0.00005 0.00055
Au4 -0.00072 -0.00065 -0.00038
Au5 0.00042 0.00114 -0.00015
Au6 0.00004 -0.01817 0.00020
F1 -0.00028 0.00055 -0.00042
F2 0.00072 -0.00138 0.00109
F3 -0.00022 -0.00100 0.00028
F4 -0.00018 0.00066 -0.00010
F5 0.00017 0.00081 -0.00079
F6 -0.00025 0.00080 -0.00047
F7 -0.00070 -0.00008 -0.00009
F8 0.00034 0.00075 0.00126
F9 0.00017 -0.00130 0.00062
Tl1 0.00035 -0.00112 -0.00389
Tl2 -0.00112 0.00067 -0.00105
Tl3 0.00045 -0.00182 0.00000
Tl4 -0.00005 0.00102 -0.00152
Tl5 0.00041 0.00091 0.00176
K1 0.00000 -0.00050 0.00050
K2 0.00027 0.00055 0.00079
K3 -0.00015 -0.00137 -0.00030
K4 0.00127 0.00047 -0.00044
K5 -0.00009 0.00011 0.00034

Au1 moved by -0.00527 -0.00655 0.01242
Rb1 -0.00044 0.00238 0.00049
Rb2 0.00116 -0.00044 0.00093
Rb3 0.00063 -0.00033 -0.00038
Rb4 -0.00177 0.00022 -0.00253
Rb5 0.00104 0.00043 -0.00090
Rb6 -0.00018 -0.00111 -0.00002
Cs1 -0.00176 -0.00004 -0.00105
Cs2 -0.00091 -0.00096 0.00246
Cs3 0.00024 -0.00095 0.00123
Cs4 0.00090 0.00046 -0.00032
Cs5 -0.00001 -0.00089 -0.00053
Cl1 0.00005 0.00087 0.00141
Cl2 -0.08518 -0.01976 0.10754
Cl3 0.00091 -0.00073 -0.00026
Cl4 0.00038 -0.00010 0.00139
Cl5 0.00047 -0.00061 0.00154
Cl6 0.00073 0.00073 -0.00037
Cl7 0.00023 0.00015 -0.00107
Cl8 0.00003 -0.00058 -0.00050
Cl9 -0.00101 -0.00125 -0.00021
Cl10 -0.00005 -0.00064 0.00062
Cl11 0.00105 0.00021 -0.00007
Cl12 -0.07750 -0.02279 0.10537
Cl13 -0.00017 -0.00007 0.00048
Cl14 -0.00015 0.00039 -0.00025
Cl15 -0.00137 -0.00078 -0.00198
Cl16 0.00296 0.00164 0.00435
Cl17 -0.00224 0.00056 -0.00148
Cl18 -0.00271 -0.00080 -0.00068
Au1 0.15971 0.05547 -0.21327
Au2 0.00072 0.00009 -0.00021
Au3 0.00029 0.00010 0.00068
Au4 -0.00026 -0.00052 -0.00045
Au5 0.00044 0.00111 0.00013
Au6 0.00085 -0.01073 -0.00036
F1 -0.00034 0.00055 -0.00135
F2 0.00078 -0.00171 0.00158
F3 -0.00003 -0.00088 -0.00027
F4 0.00011 0.00094 -0.00021
F5 0.00018 0.00135 -0.00122
F6 -0.00002 0.00105 -0.00043
F7 -0.00030 -0.00017 -0.00069
F8 0.00037 0.00067 0.00115
F9 0.00084 -0.00138 0.00102
Tl1 0.00006 -0.00050 -0.00424
Tl2 -0.00110 0.00056 -0.00081
Tl3 0.00039 -0.00168 0.00052
Tl4 -0.00121 0.00169 -0.00125
Tl5 0.00242 -0.00030 0.00353
K1 -0.00018 -0.00072 0.00036
K2 0.00031 0.00056 0.00103
K3 -0.00016 -0.00123 -0.00027
K4 0.00101 0.00035 -0.00044
K5 -0.00017 0.00017 0.00024

Au1 moved by 0.00527 0.00655 -0.01242
Rb1 -0.00131 -0.00314 -0.00071
Rb2 0.00158 0.00020 0.00002
Rb3 0.00066 0.00008 -0.00013
Rb4 0.00243 0.00016 0.00210
Rb5 -0.00041 0.00236 -0.00362
Rb6 0.00167 0.00230 -0.00101
Cs1 0.00111 -0.00017 0.00243
Cs2 0.00058 -0.00128 -0.00121
Cs3 0.00127 0.00209 -0.00028
Cs4 0.00060 -0.00057 -0.00044
Cs5 -0.00036 -0.00017 -0.00056
Cl1 0.00068 0.00047 -0.00019
Cl2 0.07946 0.01955 -0.10060
Cl3 -0.00196 -0.00083 -0.00023
Cl4 0.00007 -0.00012 0.00108
Cl5 0.00064 -0.00076 0.00196
Cl6 0.00069 0.00145 0.00019
Cl7 -0.00019 -0.00074 0.00032
Cl8 0.00000 -0.00010 0.00021
Cl9 -0.00120 -0.00072 0.00000
Cl10 0.00024 -0.00101 0.00043
Cl11 -0.00161 0.00020 -0.00029
Cl12 0.08574 0.02155 -0.11188
Cl13 0.00080 0.00080 0.00000
Cl14 -0.00029 -0.00022 0.00011
Cl15 -0.00029 -0.00040 -0.00113
Cl16 -0.00525 0.00437 0.00150
Cl17 -0.00062 -0.00038 0.00007
Cl18 -0.00003 0.00200 -0.00012
Au1 -0.16046 -0.05644 0.21467
Au2 0.00075 -0.00004 -0.00004
Au3 0.00045 0.00003 0.00034
Au4 -0.00020 -0.00042 -0.00056
Au5 0.00029 0.00127 -0.00074
Au6 -0.00252 0.01116 0.00123
F1 -0.00022 0.00070 0.00114
F2 0.00061 -0.00155 0.00049
F3 -0.00028 -0.00137 0.00112
F4 -0.00033 0.00023 -0.00002
F5 -0.00027 -0.00046 0.00027
F6 -0.00023 0.00029 -0.00022
F7 -0.00138 -0.00006 0.00070
F8 0.00035 0.00064 0.00137
F9 -0.00131 -0.00074 -0.00029
Tl1 0.00008 -0.00134 -0.00270
Tl2 -0.00125 0.00107 -0.00154
Tl3 0.00026 -0.00217 -0.00067
Tl4 0.00182 0.00003 -0.00145
Tl5 -0.00212 0.00223 -0.00140
K1 -0.00027 -0.00010 0.00023
K2 0.00031 0.00055 0.00043
K3 0.00003 -0.00169 -0.00011
K4 0.00111 0.00090 -0.00071
K5 0.00011 0.00033 0.00041

Au2 moved by 0.01500 -0.00003 -0.00001
Rb1 -0.00063 -0.00044 0.00003
Rb2 0.00140 -0.00006 0.00045
Rb3 0.00062 -0.00012 -0.00016
Rb4 0.00059 0.00077 0.00040
Rb5 0.00028 0.00141 -0.00213
Rb6 0.00083 0.00057 -0.00052
Cs1 -0.00032 0.00010 0.00073
Cs2 0.00055 -0.00171 0.00105
Cs3 0.00071 0.00057 0.00038
Cs4 0.00057 -0.00011 -0.00060
Cs5 -0.00001 -0.00077 -0.00028
Cl1 0.00032 0.00061 0.00033
Cl2 0.00023 0.00018 -0.00005
Cl3 -0.00066 -0.00093 -0.00037
Cl4 0.01265 -0.00268 0.00879
Cl5 0.00159 -0.00144 0.00243
Cl6 0.00084 0.00106 0.00001
Cl7 0.00001 -0.00037 -0.00035
Cl8 0.00018 -0.00038 -0.00013
Cl9 0.01303 -0.00435 0.01448
Cl10 0.00015 -0.00085 0.00051
Cl11 -0.00009 0.00030 -0.00004
Cl12 0.00102 -0.00118 0.00040
Cl13 -0.00013 -0.00012 0.00043
Cl14 -0.00017 0.00024 -0.00008
Cl15 -0.00081 -0.00095 -0.00187
Cl16 -0.00124 0.00283 0.00267
Cl17 -0.00135 0.00012 -0.00075
Cl18 -0.00126 0.00067 -0.00056
Au1 -0.00048 -0.00003 0.00054
Au2 -0.03021 0.00246 -0.02468
Au3 0.00014 0.00015 0.00032
Au4 -0.00025 -0.00048 -0.00045
Au5 -0.00004 0.00285 0.00006
Au6 -0.00084 0.00007 0.00047
F1 -0.00037 0.00071 -0.00004
F2 0.00079 -0.00136 0.00129
F3 -0.00025 -0.00102 0.00050
F4 -0.00029 0.00068 -0.00021
F5 -0.00009 0.00051 -0.00059
F6 -0.00001 0.00035 -0.00007
F7 -0.00071 -0.00019 0.00013
F8 0.00097 0.00118 0.00102
F9 -0.00010 -0.00109 0.00028
Tl1 0.00262 -0.00133 -0.00350
Tl2 -0.00040 0.00438 -0.00093
Tl3 0.00017 -0.00203 -0.00010
Tl4 0.00023 0.00092 -0.00133
Tl5 0.00029 0.00110 0.00099
K1 -0.00035 -0.00041 0.00031
K2 0.00012 0.00033 0.00038
K3 -0.00064 -0.00114 -0.00011
K4 0.00091 0.00043 0.00008
K5 -0.00010 -0.00001 0.00043

Au2 moved by -0.01500 0.00003 0.00001
Rb1 -0.00114 -0.00029 -0.00020
Rb2 0.00135 -0.00018 0.00049
Rb3 0.00066 -0.00015 -0.00035
Rb4 0.00000 -0.00040 -0.00085
Rb5 0.00033 0.00138 -0.00238
Rb6 0.00066 0.00061 -0.00053
Cs1 -0.00030 -0.00030 0.00065
Cs2 -0.00089 -0.00056 0.00025
Cs3 0.00081 0.00058 0.00060
Cs4 0.00093 0.00000 -0.00017
Cs5 -0.00035 -0.00029 -0.00082
Cl1 0.00041 0.00074 0.00092
Cl2 0.00039 0.00021 -0.00010
Cl3 -0.00040 -0.00065 -0.00014
Cl4 -0.01207 0.00237 -0.00582
Cl5 -0.00048 0.00007 0.00107
Cl6 0.00060 0.00114 -0.00018
Cl7 0.00002 -0.00022 -0.00040
Cl8 -0.00014 -0.00030 -0.00018
Cl9 -0.01547 0.00244 -0.01510
Cl10 0.00006 -0.00084 0.00056
Cl11 -0.00045 0.00010 -0.00031
Cl12 0.00095 -0.00105 0.00054
Cl13 0.00076 0.00086 0.00005
Cl14 -0.00029 -0.00007 -0.00004
Cl15 -0.00085 -0.00022 -0.00124
Cl16 -0.00103 0.00319 0.00313
Cl17 -0.00153 0.00006 -0.00068
Cl18 -0.00148 0.00053 -0.00026
Au1 -0.00044 -0.00011 0.00055
Au2 0.03169 -0.00233 0.02434
Au3 0.00060 -0.00003 0.00069
Au4 -0.00020 -0.00044 -0.00057
Au5 0.00077 -0.00051 -0.00067
Au6 -0.00075 -0.00011 0.00041
F1 -0.00020 0.00053 -0.00019
F2 0.00058 -0.00191 0.00082
F3 -0.00004 -0.00126 0.00034
F4 0.00007 0.00051 -0.00005
F5 0.00001 0.00038 -0.00037
F6 -0.00022 0.00099 -0.00056
F7 -0.00097 -0.00003 -0.00012
F8 -0.00026 0.00014 0.00149
F9 -0.00038 -0.00102 0.00045
Tl1 -0.00241 -0.00053 -0.00350
Tl2 -0.00203 -0.00273 -0.00142
Tl3 0.00049 -0.00182 -0.00003
Tl4 0.00039 0.00079 -0.00137
Tl5 0.00005 0.00084 0.00113
K1 -0.00011 -0.00041 0.00027
K2 0.00050 0.00080 0.00109
K3 0.00054 -0.00179 -0.00028
K4 0.00121 0.00082 -0.00121
K5 0.00004 0.00050 0.00021

Au2 moved by -0.00007 0.01500 0.00002
Rb1 -0.00134 -0.00066 -0.00047
Rb2 0.00124 -0.00006 0.00044
Rb3 0.00064 -0.00011 -0.00071
Rb4 0.00067 0.00031 0.00089
Rb5 0.00036 0.00150 -0.00219
Rb6 0.00076 0.00064 -0.00051
Cs1 -0.00026 -0.00033 0.00084
Cs2 -0.00088 -0.00058 0.00030
Cs3 0.00066 0.00076 0.00029
Cs4 0.00068 -0.00021 -0.00027
Cs5 -0.00017 -0.00027 -0.00061
Cl1 0.00027 0.00069 0.00094
Cl2 0.00038 0.00025 -0.00016
Cl3 -0.00046 -0.00015 0.00025
Cl4 -0.00399 0.01475 -0.02779
Cl5 -0.00061 0.00020 0.00092
Cl6 0.00078 0.00117 -0.00020
Cl7 0.00011 -0.00017 -0.00026
Cl8 0.00011 -0.00044 -0.00004
Cl9 -0.00409 0.01499 -0.02382
Cl10 0.00015 -0.00086 0.00058
Cl11 -0.00015 -0.00040 -0.00046
Cl12 0.00100 -0.00098 0.00047
Cl13 -0.00027 0.00017 0.00022
Cl14 -0.00015 0.00002 -0.00007
Cl15 -0.00087 0.00001 -0.00130
Cl16 -0.00118 0.00307 0.00295
Cl17 -0.00144 -0.00017 -0.00065
Cl18 -0.00124 0.00068 -0.00039
Au1 -0.00047 -0.00011 0.00060
Au2 0.00316 -0.03927 0.05293
Au3 -0.00012 -0.00001 0.00007
Au4 -0.00022 -0.00047 -0.00055
Au5 0.00075 -0.00039 -0.00022
Au6 -0.00083 -0.00011 0.00045
F1 -0.00026 0.00053 -0.00004
F2 0.00061 -0.00179 0.00142
F3 -0.00094 -0.00147 0.00066
F4 -0.00014 0.00060 -0.00039
F5 -0.00003 0.00043 -0.00028
F6 -0.00027 -0.00051 0.00032
F7 -0.00077 0.00007 -0.00016
F8 0.00033 0.00049 0.00147
F9 -0.00039 -0.00104 0.00045
Tl1 0.00155 -0.00105 -0.00393
Tl2 0.00436 0.00912 -0.00073
Tl3 0.00037 -0.00189 -0.00013
Tl4 0.00029 0.00068 -0.00131
Tl5 0.00023 0.00118 0.00103
K1 -0.00025 0.00006 0.00022
K2 0.00055 0.00160 -0.00008
K3 0.00060 -0.00171 -0.00031
K4 0.00116 0.00099 -0.00084
K5 0.00002 0.00030 0.00010

Au2 moved by 0.00007 -0.01500 -0.00002
Rb1 -0.00043 -0.00007 0.00029
Rb2 0.00150 -0.00018 0.00050
Rb3 0.00064 -0.00016 0.00019
Rb4 -0.00011 0.00006 -0.00136
Rb5 0.00025 0.00129 -0.00231
Rb6 0.00073 0.00054 -0.00053
Cs1 -0.00036 0.00013 0.00053
Cs2 0.00054 -0.00165 0.00100
Cs3 0.00085 0.00040 0.00069
Cs4 0.00082 0.00010 -0.00050
Cs5 -0.00020 -0.00079 -0.00049
Cl1 0.00045 0.00066 0.00031
Cl2 0.00024 0.00015 0.00001
Cl3 -0.00059 -0.00143 -0.00075
Cl4 0.00446 -0.01549 0.03028
Cl5 0.00169 -0.00155 0.00257
Cl6 0.00065 0.00102 0.00002
Cl7 -0.00008 -0.00042 -0.00049
Cl8 -0.00007 -0.00024 -0.00027
Cl9 0.00188 -0.01673 0.02364
Cl10 0.00006 -0.00083 0.00049
Cl11 -0.00039 0.00083 0.00011
Cl12 0.00097 -0.00125 0.00047
Cl13 0.00089 0.00055 0.00025
Cl14 -0.00030 0.00015 -0.00006
Cl15 -0.00079 -0.00118 -0.00179
Cl16 -0.00108 0.00294 0.00286
Cl17 -0.00143 0.00035 -0.00079
Cl18 -0.00152 0.00051 -0.00044
Au1 -0.00045 -0.00004 0.00049
Au2 -0.00181 0.03936 -0.05323
Au3 0.00085 0.00013 0.00092
Au4 -0.00024 -0.00045 -0.00047
Au5 -0.00002 0.00273 -0.00039
Au6 -0.00075 0.00007 0.00042
F1 -0.00031 0.00071 -0.00019
F2 0.00079 -0.00146 0.00068
F3 0.00063 -0.00082 0.00016
F4 -0.00008 0.00059 0.00013
F5 -0.00006 0.00045 -0.00069
F6 0.00004 0.00183 -0.00093
F7 -0.00092 -0.00029 0.00017
F8 0.00037 0.00082 0.00105
F9 -0.00010 -0.00107 0.00029
Tl1 -0.00144 -0.00081 -0.00307
Tl2 -0.00655 -0.00711 -0.00163
Tl3 0.00029 -0.00196 0.00000
Tl4 0.00034 0.00103 -0.00139
Tl5 0.00011 0.00077 0.00109
K1 -0.00023 -0.00088 0.00036
K2 0.00006 -0.00049 0.00159
K3 -0.00070 -0.00123 -0.00008
K4 0.00096 0.00027 -0.00027
K5 -0.00007 0.00018 0.00053

Au2 moved by -0.00527 -0.00655 0.01242
Rb1 0.00008 0.00064 0.00135
Rb2 0.00141 -0.00006 0.00063
Rb3 0.00159 -0.00163 0.00043
Rb4 0.00147 0.00201 -0.00059
Rb5 0.00031 0.00128 -0.00215
Rb6 0.00057 0.00054 -0.00060
Cs1 -0.00069 0.00056 0.00085
Cs2 0.00134 -0.00228 0.00016
Cs3 0.00143 0.00029 0.00154
Cs4 0.00094 0.00004 -0.00082
Cs5 -0.00044 -0.00134 0.00062
Cl1 0.00065 0.00054 -0.00017
Cl2 0.00027 0.00006 0.00014
Cl3 -0.00058 -0.00191 -0.00134
Cl4 0.00848 -0.02333 0.12981
Cl5 0.00036 -0.00052 0.00190
Cl6 0.00032 0.00076 0.00049
Cl7 -0.00007 -0.00057 -0.00051
Cl8 -0.00085 0.00004 -0.00084
Cl9 0.00901 -0.03137 0.13040
Cl10 -0.00011 -0.00084 0.00046
Cl11 -0.00017 0.00018 0.00061
Cl12 0.00083 -0.00143 0.00027
Cl13 0.00077 0.00054 0.00079
Cl14 -0.00033 0.00012 -0.00003
Cl15 -0.00045 -0.00120 -0.00115
Cl16 -0.00086 0.00295 0.00283
Cl17 -0.00120 0.00043 -0.00086
Cl18 -0.00227 0.00035 -0.00054
Au1 -0.00044 -0.00003 0.00047
Au2 -0.01011 0.06067 -0.25726
Au3 0.00054 0.00042 0.00072
Au4 -0.00015 -0.00045 -0.00046
Au5 0.00006 0.00079 -0.00114
Au6 -0.00053 0.00035 0.00051
F1 -0.00052 0.00089 -0.00036
F2 0.00248 -0.00111 0.00042
F3 0.00033 -0.00126 0.00042
F4 -0.00015 0.00186 -0.00185
F5 -0.00041 0.00142 -0.00095
F6 0.00023 0.00192 -0.00023
F7 -0.00056 -0.00041 0.00009
F8 0.00134 0.00143 0.00031
F9 0.00006 -0.00104 -0.00004
Tl1 -0.00658 -0.00073 -0.00461
Tl2 -0.00480 -0.00528 -0.00410
Tl3 0.00021 -0.00242 0.00062
Tl4 0.00037 0.00121 -0.00114
Tl5 0.00012 0.00078 0.00100
K1 -0.00016 -0.00070 0.00007
K2 -0.00070 -0.00198 0.00088
K3 -0.00208 -0.00076 0.00095
K4 0.00018 0.00019 0.00091
K5 -0.00054 -0.00057 0.00106

Au2 moved by 0.00527 0.00655 -0.01242
Rb1 -0.00186 -0.00137 -0.00153
Rb2 0.00133 -0.00018 0.00031
Rb3 -0.00031 0.00136 -0.00095
Rb4 -0.00089 -0.00165 0.00011
Rb5 0.00030 0.00151 -0.00235
Rb6 0.00091 0.00065 -0.00045
Cs1 0.00007 -0.00076 0.00052
Cs2 -0.00168 0.00003 0.00115
Cs3 0.00008 0.00087 -0.00056
Cs4 0.00056 -0.00015 0.00005
Cs5 0.00008 0.00029 -0.00172
Cl1 0.00007 0.00082 0.00142
Cl2 0.00035 0.00034 -0.00029
Cl3 -0.00049 0.00034 0.00084
Cl4 -0.00938 0.02405 -0.13596
Cl5 0.00076 -0.00086 0.00161
Cl6 0.00110 0.00142 -0.00068
Cl7 0.00011 -0.00002 -0.00024
Cl8 0.00089 -0.00072 0.00053
Cl9 -0.00959 0.02805 -0.12229
Cl10 0.00031 -0.00085 0.00062
Cl11 -0.00037 0.00023 -0.00096
Cl12 0.00115 -0.00080 0.00067
Cl13 -0.00015 0.00018 -0.00031
Cl14 -0.00012 0.00005 -0.00010
Cl15 -0.00121 0.00004 -0.00196
Cl16 -0.00141 0.00307 0.00297
Cl17 -0.00168 -0.00025 -0.00057
Cl18 -0.00047 0.00085 -0.00028
Au1 -0.00047 -0.00012 0.00062
Au2 0.01109 -0.06041 0.25725
Au3 0.00021 -0.00029 0.00029
Au4 -0.00031 -0.00048 -0.00056
Au5 0.00067 0.00160 0.00055
Au6 -0.00105 -0.00039 0.00036
F1 -0.00005 0.00035 0.00013
F2 -0.00110 -0.00215 0.00169
F3 -0.00063 -0.00100 0.00041
F4 -0.00008 -0.00067 0.00160
F5 0.00034 -0.00053 -0.00002
F6 -0.00045 -0.00061 -0.00038
F7 -0.00113 0.00019 -0.00008
F8 -0.00064 -0.00011 0.00221
F9 -0.00054 -0.00107 0.00078
Tl1 0.00688 -0.00111 -0.00244
Tl2 0.00250 0.00719 0.00181
Tl3 0.00046 -0.00144 -0.00075
Tl4 0.00025 0.00050 -0.00156
Tl5 0.00021 0.00116 0.00112
K1 -0.00030 -0.00012 0.00052
K2 0.00131 0.00308 0.00063
K3 0.00197 -0.00217 -0.00133
K4 0.00194 0.00106 -0.00203
K5 0.00049 0.00105 -0.00043

Au3 moved by 0.01500 -0.00003 -0.00001
Rb1 -0.00061 0.00016 -0.00051
Rb2 0.00988 0.00238 0.00126
Rb3 0.00067 -0.00006 -0.00035
Rb4 0.00025 0.00016 -0.00022
Rb5 0.00051 0.00057 -0.00247
Rb6 0.00042 0.00048 -0.00078
Cs1 -0.00035 -0.00010 0.00063
Cs2 0.00010 -0.00087 0.00055
Cs3 0.00101 0.00067 0.00062
Cs4 0.00105 -0.00060 -0.00042
Cs5 -0.00023 -0.00055 -0.00058
Cl1 0.00040 0.00060 0.00074
Cl2 0.00021 0.00016 -0.00004
Cl3 -0.00063 -0.00079 -0.00040
Cl4 0.00031 0.00013 0.00146
Cl5 0.00075 -0.00070 0.00170
Cl6 0.01212 0.01042 -0.00224
Cl7 0.01451 0.01400 -0.00076
Cl8 -0.00020 -0.00045 -0.00010
Cl9 -0.00072 -0.00112 0.00001
Cl10 0.00001 -0.00098 0.00055
Cl11 -0.00017 0.00018 -0.00010
Cl12 0.00101 -0.00109 0.00068
Cl13 0.00043 0.00054 0.00025
Cl14 0.00026 0.00017 -0.00158
Cl15 -0.00103 -0.00062 -0.00150
Cl16 -0.00113 0.00302 0.00285
Cl17 -0.00136 0.00013 -0.00067
Cl18 -0.00136 0.00066 -0.00044
Au1 -0.00039 -0.00003 0.00050
Au2 0.00050 -0.00046 -0.00029
Au3 -0.04068 -0.02553 0.00148
Au4 -0.00003 -0.00018 -0.00059
Au5 0.00012 0.00123 -0.00009
Au6 -0.00079 -0.00004 0.00041
F1 -0.00049 0.00079 -0.00013
F2 0.00072 -0.00153 0.00105
F3 0.00073 -0.00149 0.00065
F4 -0.00020 0.00040 0.00008
F5 0.00025 0.00030 -0.00064
F6 -0.00047 0.00045 -0.00046
F7 -0.00076 -0.00005 -0.00004
F8 0.00054 0.00063 0.00130
F9 0.00021 -0.00120 0.00047
Tl1 0.00012 -0.00111 -0.00329
Tl2 0.00308 0.00138 0.00116
Tl3 0.00032 -0.00167 -0.00026
Tl4 0.00019 0.00121 -0.00109
Tl5 0.00018 0.00080 0.00111
K1 -0.00021 -0.00040 0.00030
K2 0.00016 0.00056 0.00070
K3 -0.00016 -0.00145 -0.00019
K4 0.00105 0.00064 -0.00061
K5 -0.00011 0.00029 0.00027

Au3 moved by -0.01500 0.00003 0.00001
Rb1 -0.00115 -0.00090 0.00035
Rb2 -0.00678 -0.00250 -0.00028
Rb3 0.00060 -0.00020 -0.00017
Rb4 0.00034 0.00021 -0.00022
Rb5 0.00008 0.00225 -0.00202
Rb6 0.00108 0.00070 -0.00026
Cs1 -0.00027 -0.00010 0.00074
Cs2 -0.00043 -0.00136 0.00073
Cs3 0.00050 0.00048 0.00032
Cs4 0.00045 0.00046 -0.00035
Cs5 -0.00013 -0.00052 -0.00051
Cl1 0.00032 0.00075 0.00049
Cl2 0.00042 0.00023 -0.00011
Cl3 -0.00042 -0.00078 -0.00010
Cl4 0.00015 -0.00034 0.00102
Cl5 0.00037 -0.00067 0.00180
Cl6 -0.01043 -0.00768 0.00206
Cl7 -0.01461 -0.01493 0.00003
Cl8 0.00023 -0.00023 -0.00019
Cl9 -0.00148 -0.00083 -0.00022
Cl10 0.00019 -0.00072 0.00052
Cl11 -0.00037 0.00022 -0.00025
Cl12 0.00097 -0.00115 0.00024
Cl13 0.00018 0.00018 0.00023
Cl14 -0.00073 -0.00001 0.00144
Cl15 -0.00063 -0.00055 -0.00161
Cl16 -0.00114 0.00300 0.00295
Cl17 -0.00151 0.00005 -0.00076
Cl18 -0.00139 0.00054 -0.00038
Au1 -0.00053 -0.00012 0.00059
Au2 0.00096 0.00052 0.00003
Au3 0.04117 0.02533 -0.00039
Au4 -0.00042 -0.00074 -0.00042
Au5 0.00060 0.00114 -0.00053
Au6 -0.00079 0.00000 0.00046
F1 -0.00005 0.00047 -0.00009
F2 0.00066 -0.00171 0.00104
F3 -0.00106 -0.00074 0.00019
F4 -0.00001 0.00077 -0.00031
F5 -0.00034 0.00059 -0.00032
F6 0.00024 0.00088 -0.00017
F7 -0.00092 -0.00017 0.00006
F8 0.00018 0.00069 0.00122
F9 -0.00069 -0.00092 0.00026
Tl1 0.00003 -0.00075 -0.00368
Tl2 -0.00565 0.00023 -0.00370
Tl3 0.00033 -0.00218 0.00011
Tl4 0.00042 0.00050 -0.00161
Tl5 0.00014 0.00114 0.00102
K1 -0.00025 -0.00041 0.00029
K2 0.00046 0.00055 0.00076
K3 0.00003 -0.00147 -0.00019
K4 0.00108 0.00061 -0.00053
K5 0.00006 0.00020 0.00036

Au3 moved by -0.00007 0.01500 0.00002
Rb1 0.00030 -0.00054 -0.00252
Rb2 0.00619 -0.00136 0.00086
Rb3 0.00063 -0.00011 -0.00041
Rb4 0.00037 0.00029 -0.00009
Rb5 -0.00190 0.00171 -0.00100
Rb6 -0.00007 0.00101 -0.00294
Cs1 -0.00036 -0.00012 0.00052
Cs2 -0.00010 0.00164 0.00064
Cs3 0.00095 0.00231 0.00241
Cs4 -0.00144 0.00023 0.00091
Cs5 -0.00021 -0.00031 -0.00059
Cl1 0.00008 0.00070 0.00124
Cl2 0.00040 -0.00023 0.00009
Cl3 -0.00085 0.00010 -0.00097
Cl4 0.00002 0.00004 0.00108
Cl5 0.00067 -0.00036 0.00180
Cl6 0.00665 0.15559 -0.00270
Cl7 0.01778 0.15840 0.00174
Cl8 0.00026 -0.00160 0.00086
Cl9 -0.00210 -0.00137 -0.00030
Cl10 0.00000 -0.00084 0.00091
Cl11 -0.00018 -0.00032 -0.00021
Cl12 0.00098 -0.00077 0.00050
Cl13 -0.00012 -0.00116 0.00008
Cl14 0.00017 0.00040 -0.00085
Cl15 -0.00092 -0.00021 -0.00156
Cl16 -0.00096 0.00277 0.00228
Cl17 -0.00167 0.00001 -0.00087
Cl18 -0.00119 0.00059 -0.00090
Au1 -0.00051 0.00003 0.00063
Au2 0.00082 -0.00005 0.00030
Au3 -0.02604 -0.31481 0.00096
Au4 -0.00016 -0.00035 -0.00054
Au5 0.00027 0.00103 -0.00024
Au6 -0.00074 0.00006 0.00039
F1 -0.00112 -0.00166 -0.00047
F2 0.00052 -0.00074 0.00019
F3 0.00083 0.00145 0.00139
F4 -0.00043 -0.00015 0.00017
F5 0.00024 -0.00080 -0.00047
F6 -0.00005 0.00083 0.00006
F7 -0.00024 0.00075 0.00016
F8 0.00052 0.00041 0.00135
F9 0.00004 -0.00135 0.00065
Tl1 0.00028 -0.00174 -0.00143
Tl2 0.00110 -0.00214 -0.00022
Tl3 0.00023 -0.00059 -0.00004
Tl4 -0.00152 0.00057 -0.00371
Tl5 0.00145 0.00261 0.00053
K1 -0.00041 -0.00044 0.00006
K2 0.00038 0.00112 0.00080
K3 -0.00003 -0.00154 -0.00039
K4 0.00126 0.00089 -0.00022
K5 -0.00003 0.00012 0.00011

Au3 moved by 0.00007 -0.01500 -0.00002
Rb1 -0.00207 -0.00022 0.00238
Rb2 -0.00336 0.00114 0.00009
Rb3 0.00065 -0.00015 -0.00010
Rb4 0.00022 0.00009 -0.00034
Rb5 0.00249 0.00113 -0.00349
Rb6 0.00156 0.00020 0.00190
Cs1 -0.00026 -0.00008 0.00086
Cs2 -0.00023 -0.00387 0.00064
Cs3 0.00056 -0.00116 -0.00148
Cs4 0.00297 -0.00039 -0.00169
Cs5 -0.00015 -0.00075 -0.00050
Cl1 0.00065 0.00065 0.00000
Cl2 0.00022 0.00063 -0.00024
Cl3 -0.00021 -0.00167 0.00047
Cl4 0.00044 -0.00025 0.00141
Cl5 0.00045 -0.00102 0.00171
Cl6 -0.00571 -0.16577 0.00263
Cl7 -0.01603 -0.14731 -0.00235
Cl8 -0.00022 0.00093 -0.00114
Cl9 -0.00011 -0.00059 0.00009
Cl10 0.00020 -0.00086 0.00016
Cl11 -0.00036 0.00072 -0.00015
Cl12 0.00100 -0.00146 0.00043
Cl13 0.00074 0.00189 0.00040
Cl14 -0.00063 -0.00027 0.00071
Cl15 -0.00074 -0.00096 -0.00156
Cl16 -0.00130 0.00325 0.00353
Cl17 -0.00120 0.00017 -0.00055
Cl18 -0.00156 0.00060 0.00007
Au1 -0.00041 -0.00019 0.00047
Au2 0.00064 0.00010 -0.00055
Au3 0.02557 0.31566 -0.00020
Au4 -0.00029 -0.00056 -0.00047
Au5 0.00046 0.00134 -0.00037
Au6 -0.00084 -0.00011 0.00048
F1 0.00058 0.00293 0.00025
F2 0.00086 -0.00250 0.00189
F3 -0.00115 -0.00371 -0.00054
F4 0.00022 0.00132 -0.00039
F5 -0.00034 0.00170 -0.00048
F6 -0.00020 0.00050 -0.00070
F7 -0.00144 -0.00096 -0.00015
F8 0.00021 0.00091 0.00117
F9 -0.00052 -0.00077 0.00008
Tl1 -0.00013 -0.00013 -0.00553
Tl2 -0.00358 0.00379 -0.00226
Tl3 0.00042 -0.00326 -0.00012
Tl4 0.00218 0.00111 0.00108
Tl5 -0.00114 -0.00068 0.00161
K1 -0.00005 -0.00037 0.00053
K2 0.00023 0.00000 0.00067
K3 -0.00009 -0.00140 0.00001
K4 0.00087 0.00036 -0.00092
K5 -0.00002 0.00037 0.00053

Au3 moved by -0.00527 -0.00655 0.01242
Rb1 -0.00183 -0.00134 0.00188
Rb2 -0.00323 -0.00038 -0.00075
Rb3 0.00053 -0.00012 -0.00023
Rb4 0.00033 0.00017 -0.00022
Rb5 0.00084 0.00197 -0.00264
Rb6 0.00127 -0.00013 0.00055
Cs1 -0.00028 -0.00012 0.00079
Cs2 -0.00039 -0.00230 0.00107
Cs3 0.00061 0.00009 -0.00011
Cs4 0.00146 0.00044 -0.00102
Cs5 -0.00010 -0.00055 -0.00033
Cl1 0.00040 0.00086 0.00014
Cl2 0.00027 0.00041 -0.00010
Cl3 -0.00055 -0.00137 0.00001
Cl4 0.00033 -0.00015 0.00137
Cl5 0.00078 -0.00090 0.00191
Cl6 -0.00760 -0.07130 0.01009
Cl7 -0.01333 -0.07271 0.01011
Cl8 0.00004 -0.00002 -0.00025
Cl9 -0.00084 -0.00078 -0.00005
Cl10 0.00023 -0.00061 0.00036
Cl11 -0.00030 0.00047 -0.00015
Cl12 0.00107 -0.00136 0.00009
Cl13 0.00036 0.00072 0.00026
Cl14 -0.00154 -0.00006 0.00291
Cl15 -0.00048 -0.00070 -0.00155
Cl16 -0.00116 0.00303 0.00310
Cl17 -0.00139 0.00015 -0.00070
Cl18 -0.00150 0.00044 -0.00016
Au1 -0.00055 -0.00018 0.00064
Au2 0.00062 -0.00012 -0.00030
Au3 0.02666 0.14724 -0.02491
Au4 -0.00069 -0.00111 -0.00030
Au5 0.00017 0.00126 -0.00034
Au6 -0.00076 0.00001 0.00048
F1 0.00008 0.00160 -0.00016
F2 0.00069 -0.00229 0.00150
F3 -0.00047 -0.00218 0.00024
F4 0.00017 0.00101 -0.00037
F5 -0.00026 0.00102 -0.00062
F6 -0.00036 0.00071 -0.00055
F7 -0.00129 -0.00055 0.00017
F8 0.00022 0.00078 0.00116
F9 -0.00044 -0.00083 0.00014
Tl1 0.00004 -0.00019 -0.00451
Tl2 -0.00059 0.00191 -0.00110
Tl3 0.00028 -0.00259 0.00014
Tl4 0.00153 0.00099 0.00018
Tl5 -0.00019 0.00046 0.00133
K1 -0.00017 -0.00043 0.00030
K2 0.00032 0.00034 0.00076
K3 -0.00001 -0.00148 -0.00009
K4 0.00097 0.00057 -0.00068
K5 0.00004 0.00025 0.00051

Au3 moved by 0.00527 0.00655 -0.01242
Rb1 0.00004 0.00057 -0.00201
Rb2 0.00603 0.00016 0.00173
Rb3 0.00075 -0.00014 -0.00028
Rb4 0.00027 0.00021 -0.00021
Rb5 -0.00023 0.00084 -0.00188
Rb6 0.00020 0.00133 -0.00158
Cs1 -0.00034 -0.00008 0.00059
Cs2 0.00005 0.00007 0.00022
Cs3 0.00089 0.00105 0.00104
Cs4 0.00004 -0.00057 0.00026
Cs5 -0.00026 -0.00052 -0.00077
Cl1 0.00033 0.00049 0.00110
Cl2 0.00035 -0.00001 -0.00006
Cl3 -0.00051 -0.00020 -0.00050
Cl4 0.00013 -0.00006 0.00111
Cl5 0.00033 -0.00047 0.00159
Cl6 0.00927 0.07141 -0.01103
Cl7 0.01341 0.07442 -0.01006
Cl8 -0.00001 -0.00066 -0.00004
Cl9 -0.00138 -0.00118 -0.00016
Cl10 -0.00003 -0.00109 0.00070
Cl11 -0.00024 -0.00006 -0.00021
Cl12 0.00092 -0.00086 0.00083
Cl13 0.00025 0.00001 0.00023
Cl14 0.00114 0.00017 -0.00318
Cl15 -0.00118 -0.00047 -0.00156
Cl16 -0.00110 0.00299 0.00271
Cl17 -0.00148 0.00003 -0.00073
Cl18 -0.00125 0.00076 -0.00066
Au1 -0.00037 0.00003 0.00045
Au2 0.00085 0.00018 0.00004
Au3 -0.02631 -0.14729 0.02588
Au4 0.00025 0.00021 -0.00071
Au5 0.00056 0.00112 -0.00027
Au6 -0.00081 -0.00005 0.00039
F1 -0.00063 -0.00033 -0.00006
F2 0.00070 -0.00095 0.00059
F3 0.00014 -0.00009 0.00060
F4 -0.00039 0.00016 0.00014
F5 0.00016 -0.00012 -0.00032
F6 0.00011 0.00062 -0.00009
F7 -0.00041 0.00033 -0.00015
F8 0.00050 0.00054 0.00136
F9 -0.00003 -0.00129 0.00059
Tl1 0.00011 -0.00168 -0.00245
Tl2 -0.00175 -0.00026 -0.00124
Tl3 0.00037 -0.00127 -0.00029
Tl4 -0.00089 0.00071 -0.00286
Tl5 0.00050 0.00148 0.00081
K1 -0.00029 -0.00039 0.00028
K2 0.00029 0.00078 0.00071
K3 -0.00011 -0.00144 -0.00029
K4 0.00116 0.00068 -0.00046
K5 -0.00009 0.00024 0.00012

Au4 moved by 0.01500 -0.00003 -0.00001
Rb1 -0.00223 -0.00057 -0.00102
Rb2 0.00089 -0.00040 0.00020
Rb3 0.00421 -0.00322 -0.00174
Rb4 0.00080 0.00151 -0.00006
Rb5 0.00042 0.00141 -0.00229
Rb6 0.00255 -0.00041 -0.00124
Cs1 0.00012 -0.00045 0.00065
Cs2 -0.00022 -0.00105 0.00061
Cs3 0.00066 0.00054 0.00044
Cs4 0.00001 0.00074 -0.00090
Cs5 -0.00032 0.00029 0.00107
Cl1 0.00072 0.00080 0.00038
Cl2 0.00071 0.00023 -0.00014
Cl3 -0.00074 -0.00099 -0.00014
Cl4 -0.00016 -0.00015 0.00113
Cl5 0.00130 -0.00122 0.00205
Cl6 0.00065 0.00087 0.00034
Cl7 -0.00008 0.00002 0.00009
Cl8 0.00029 0.00007 0.00037
Cl9 -0.00113 -0.00100 -0.00017
Cl10 0.07581 0.05740 -0.03295
Cl11 -0.00087 0.00008 -0.00032
Cl12 0.00132 -0.00178 0.00094
Cl13 0.00042 -0.00029 -0.00006
Cl14 0.07167 0.06021 -0.03055
Cl15 -0.00081 -0.00051 -0.00155
Cl16 -0.00089 0.00278 0.00279
Cl17 -0.00150 0.00011 -0.00112
Cl18 -0.00114 0.00043 -0.00055
Au1 -0.00092 0.00041 0.00057
Au2 0.00071 0.00004 -0.00004
Au3 0.00057 0.00013 0.00004
Au4 -0.15387 -0.11734 0.06194
Au5 0.00058 0.00108 -0.00004
Au6 -0.00088 0.00026 0.00040
F1 -0.00004 0.00045 -0.00038
F2 0.00031 -0.00199 0.00086
F3 -0.00075 -0.00088 0.00038
F4 -0.00035 0.00061 -0.00008
F5 0.00005 0.00034 -0.00078
F6 -0.00103 0.00103 -0.00040
F7 -0.00154 0.00002 0.00097
F8 0.00006 0.00051 0.00094
F9 -0.00107 -0.00084 0.00027
Tl1 0.00085 -0.00024 -0.00320
Tl2 -0.00066 0.00056 -0.00104
Tl3 0.00056 -0.00187 -0.00005
Tl4 0.00137 0.00084 -0.00231
Tl5 -0.00049 0.00204 0.00289
K1 0.00139 -0.00084 0.00147
K2 0.00042 0.00070 0.00099
K3 0.00031 -0.00156 0.00020
K4 0.00122 0.00077 -0.00037
K5 0.00079 0.00034 0.00047

Au4 moved by -0.01500 0.00003 0.00001
Rb1 0.00050 -0.00013 0.00082
Rb2 0.00185 0.00015 0.00076
Rb3 -0.00279 0.00288 0.00117
Rb4 -0.00021 -0.00115 -0.00038
Rb5 0.00020 0.00138 -0.00222
Rb6 -0.00112 0.00159 0.00022
Cs1 -0.00075 0.00026 0.00073
Cs2 -0.00013 -0.00118 0.00066
Cs3 0.00085 0.00061 0.00052
Cs4 0.00148 -0.00084 0.00013
Cs5 -0.00006 -0.00138 -0.00218
Cl1 0.00001 0.00058 0.00083
Cl2 -0.00009 0.00016 -0.00001
Cl3 -0.00032 -0.00057 -0.00035
Cl4 0.00061 -0.00006 0.00134
Cl5 -0.00020 -0.00018 0.00145
Cl6 0.00077 0.00131 -0.00051
Cl7 0.00011 -0.00059 -0.00083
Cl8 -0.00026 -0.00076 -0.00067
Cl9 -0.00108 -0.00097 -0.00003
Cl10 -0.07256 -0.05527 0.03187
Cl11 0.00034 0.00033 -0.00002
Cl12 0.00065 -0.00045 -0.00001
Cl13 0.00018 0.00099 0.00055
Cl14 -0.07444 -0.06383 0.03236
Cl15 -0.00085 -0.00066 -0.00156
Cl16 -0.00137 0.00324 0.00301
Cl17 -0.00138 0.00008 -0.00031
Cl18 -0.00160 0.00077 -0.00027
Au1 0.00002 -0.00056 0.00052
Au2 0.00075 0.00002 -0.00022
Au3 0.00018 0.00000 0.00094
Au4 0.15259 0.11642 -0.06265
Au5 0.00015 0.00130 -0.00054
Au6 -0.00070 -0.00030 0.00047
F1 -0.00052 0.00079 0.00014
F2 0.00108 -0.00126 0.00121
F3 0.00044 -0.00136 0.00047
F4 0.00013 0.00056 -0.00017
F5 -0.00013 0.00056 -0.00018
F6 0.00078 0.00032 -0.00026
F7 -0.00013 -0.00024 -0.00097
F8 0.00066 0.00081 0.00158
F9 0.00061 -0.00128 0.00046
Tl1 -0.00068 -0.00159 -0.00375
Tl2 -0.00167 0.00106 -0.00132
Tl3 0.00010 -0.00198 -0.00009
Tl4 -0.00078 0.00087 -0.00037
Tl5 0.00082 -0.00007 -0.00076
K1 -0.00183 0.00003 -0.00090
K2 0.00019 0.00041 0.00047
K3 -0.00044 -0.00136 -0.00059
K4 0.00091 0.00048 -0.00076
K5 -0.00085 0.00014 0.00018

Au4 moved by -0.00007 0.01500 0.00002
Rb1 -0.00135 -0.00009 -0.00163
Rb2 0.00084 -0.00034 -0.00058
Rb3 -0.00063 -0.00055 0.00056
Rb4 0.00047 0.00103 -0.00020
Rb5 0.00049 0.00130 -0.00239
Rb6 0.00120 -0.00060 -0.00011
Cs1 -0.00021 0.00015 0.00065
Cs2 -0.00021 -0.00106 0.00063
Cs3 0.00068 0.00038 0.00036
Cs4 0.00024 0.00107 -0.00095
Cs5 -0.00005 -0.00027 0.00105
Cl1 0.00109 0.00107 0.00100
Cl2 0.00054 0.00000 -0.00015
Cl3 -0.00059 -0.00107 -0.00005
Cl4 0.00001 -0.00021 0.00107
Cl5 -0.00022 -0.00011 0.00104
Cl6 0.00066 0.00067 0.00042
Cl7 -0.00005 0.00041 0.00011
Cl8 0.00015 0.00007 0.00016
Cl9 -0.00115 -0.00107 0.00006
Cl10 0.06209 0.06701 -0.03226
Cl11 -0.00068 0.00002 -0.00043
Cl12 0.00094 -0.00151 0.00080
Cl13 0.00041 -0.00022 -0.00015
Cl14 0.05638 0.07313 -0.02990
Cl15 -0.00086 -0.00071 -0.00146
Cl16 -0.00097 0.00275 0.00281
Cl17 -0.00154 0.00026 -0.00112
Cl18 -0.00124 0.00014 -0.00065
Au1 -0.00072 0.00010 0.00046
Au2 0.00071 0.00001 -0.00013
Au3 0.00065 0.00017 -0.00013
Au4 -0.11633 -0.14373 0.06004
Au5 0.00001 0.00141 -0.00032
Au6 -0.00076 0.00023 0.00038
F1 -0.00043 0.00069 -0.00002
F2 0.00027 -0.00201 0.00054
F3 -0.00061 -0.00065 0.00031
F4 -0.00024 0.00074 0.00005
F5 -0.00004 0.00047 -0.00060
F6 -0.00084 0.00134 -0.00092
F7 -0.00152 -0.00023 0.00116
F8 0.00026 0.00076 0.00119
F9 -0.00039 -0.00106 0.00072
Tl1 0.00053 0.00021 -0.00319
Tl2 -0.00033 0.00039 -0.00097
Tl3 0.00042 -0.00200 -0.00020
Tl4 0.00091 0.00113 -0.00258
Tl5 -0.00069 0.00186 0.00329
K1 0.00077 -0.00107 0.00156
K2 0.00040 0.00063 0.00087
K3 -0.00001 -0.00145 -0.00047
K4 0.00115 0.00065 -0.00042
K5 0.00040 -0.00019 0.00065

Au4 moved by 0.00007 -0.01500 -0.00002
Rb1 -0.00040 -0.00062 0.00144
Rb2 0.00190 0.00009 0.00154
Rb3 0.00196 0.00027 -0.00110
Rb4 0.00013 -0.00067 -0.00025
Rb5 0.00012 0.00149 -0.00212
Rb6 0.00025 0.00177 -0.00093
Cs1 -0.00042 -0.00035 0.00072
Cs2 -0.00015 -0.00118 0.00064
Cs3 0.00082 0.00077 0.00060
Cs4 0.00125 -0.00117 0.00018
Cs5 -0.00033 -0.00081 -0.00216
Cl1 -0.00034 0.00028 0.00027
Cl2 0.00008 0.00040 0.00001
Cl3 -0.00046 -0.00049 -0.00045
Cl4 0.00043 0.00000 0.00141
Cl5 0.00134 -0.00126 0.00246
Cl6 0.00076 0.00151 -0.00059
Cl7 0.00009 -0.00099 -0.00086
Cl8 -0.00012 -0.00075 -0.00046
Cl9 -0.00106 -0.00090 -0.00027
Cl10 -0.05843 -0.06683 0.03159
Cl11 0.00014 0.00038 0.00009
Cl12 0.00103 -0.00072 0.00014
Cl13 0.00018 0.00090 0.00064
Cl14 -0.06063 -0.07581 0.03180
Cl15 -0.00080 -0.00046 -0.00165
Cl16 -0.00129 0.00327 0.00299
Cl17 -0.00135 -0.00007 -0.00032
Cl18 -0.00150 0.00105 -0.00018
Au1 -0.00018 -0.00024 0.00062
Au2 0.00075 0.00004 -0.00013
Au3 0.00010 -0.00004 0.00111
Au4 0.11619 0.14375 -0.06139
Au5 0.00074 0.00097 -0.00027
Au6 -0.00082 -0.00026 0.00049
F1 -0.00015 0.00056 -0.00020
F2 0.00111 -0.00123 0.00153
F3 0.00031 -0.00159 0.00053
F4 0.00002 0.00043 -0.00029
F5 -0.00005 0.00042 -0.00036
F6 0.00059 0.00001 0.00026
F7 -0.00016 0.00001 -0.00115
F8 0.00046 0.00056 0.00132
F9 -0.00008 -0.00106 0.00001
Tl1 -0.00036 -0.00204 -0.00376
Tl2 -0.00201 0.00122 -0.00139
Tl3 0.00024 -0.00185 0.00006
Tl4 -0.00031 0.00058 -0.00011
Tl5 0.00102 0.00014 -0.00111
K1 -0.00122 0.00026 -0.00098
K2 0.00021 0.00049 0.00060
K3 -0.00011 -0.00148 0.00008
K4 0.00098 0.00060 -0.00071
K5 -0.00045 0.00068 0.00000

Au4 moved by -0.00527 -0.00655 0.01242
Rb1 -0.00026 -0.00070 0.00196
Rb2 0.00198 0.00015 0.00185
Rb3 -0.00096 0.00223 -0.00010
Rb4 -0.00007 -0.00142 -0.00027
Rb5 0.00020 0.00142 -0.00219
Rb6 -0.00045 0.00198 -0.00076
Cs1 -0.00047 -0.00041 0.00077
Cs2 -0.00016 -0.00121 0.00067
Cs3 0.00083 0.00067 0.00050
Cs4 0.00135 -0.00131 0.00045
Cs5 0.00008 -0.00021 -0.00155
Cl1 -0.00034 0.00030 0.00052
Cl2 0.00010 0.00031 0.00020
Cl3 -0.00040 -0.00047 -0.00054
Cl4 0.00071 0.00003 0.00140
Cl5 0.00117 -0.00137 0.00223
Cl6 0.00077 0.00120 -0.00054
Cl7 0.00026 -0.00060 -0.00093
Cl8 -0.00004 -0.00095 -0.00071
Cl9 -0.00109 -0.00090 -0.00032
Cl10 -0.07531 -0.07141 0.04892
Cl11 0.00043 0.00050 0.00023
Cl12 0.00086 -0.00051 0.00008
Cl13 0.00011 0.00082 0.00054
Cl14 -0.07984 -0.08366 0.04864
Cl15 -0.00093 -0.00046 -0.00182
Cl16 -0.00141 0.00337 0.00312
Cl17 -0.00158 -0.00005 -0.00046
Cl18 -0.00152 0.00105 -0.00012
Au1 -0.00004 -0.00042 0.00062
Au2 0.00080 0.00000 -0.00010
Au3 0.00012 -0.00004 0.00108
Au4 0.15631 0.15470 -0.09896
Au5 0.00075 0.00109 -0.00014
Au6 -0.00079 -0.00045 0.00049
F1 -0.00050 0.00055 0.00007
F2 0.00135 -0.00122 0.00187
F3 0.00039 -0.00173 0.00055
F4 0.00005 0.00045 -0.00014
F5 -0.00011 0.00045 -0.00028
F6 0.00067 -0.00011 0.00014
F7 -0.00031 -0.00003 -0.00111
F8 0.00051 0.00053 0.00138
F9 -0.00009 -0.00111 -0.00001
Tl1 -0.00102 -0.00242 -0.00392
Tl2 -0.00187 0.00137 -0.00124
Tl3 0.00018 -0.00187 0.00002
Tl4 -0.00031 0.00060 -0.00002
Tl5 0.00086 0.00031 -0.00053
K1 -0.00152 0.00061 -0.00134
K2 0.00023 0.00044 0.00050
K3 -0.00008 -0.00145 0.00014
K4 0.00090 0.00056 -0.00082
K5 -0.00049 0.00083 -0.00003

Au4 moved by 0.00527 0.00655 -0.01242
Rb1 -0.00148 0.00000 -0.00218
Rb2 0.00076 -0.00041 -0.00086
Rb3 0.00229 -0.00251 -0.00042
Rb4 0.00066 0.00177 -0.00018
Rb5 0.00041 0.00137 -0.00232
Rb6 0.00190 -0.00081 -0.00027
Cs1 -0.00016 0.00021 0.00060
Cs2 -0.00019 -0.00102 0.00061
Cs3 0.00067 0.00048 0.00047
Cs4 0.00014 0.00121 -0.00121
Cs5 -0.00046 -0.00088 0.00044
Cl1 0.00110 0.00102 0.00075
Cl2 0.00052 0.00007 -0.00034
Cl3 -0.00065 -0.00109 0.00004
Cl4 -0.00026 -0.00024 0.00107
Cl5 -0.00004 -0.00001 0.00126
Cl6 0.00065 0.00097 0.00036
Cl7 -0.00022 0.00003 0.00020
Cl8 0.00007 0.00026 0.00040
Cl9 -0.00112 -0.00107 0.00012
Cl10 0.08093 0.07440 -0.04964
Cl11 -0.00096 -0.00010 -0.00058
Cl12 0.00110 -0.00171 0.00085
Cl13 0.00048 -0.00013 -0.00004
Cl14 0.07416 0.07846 -0.04697
Cl15 -0.00074 -0.00071 -0.00130
Cl16 -0.00085 0.00265 0.00268
Cl17 -0.00131 0.00024 -0.00097
Cl18 -0.00123 0.00015 -0.00071
Au1 -0.00086 0.00027 0.00046
Au2 0.00066 0.00005 -0.00015
Au3 0.00063 0.00016 -0.00009
Au4 -0.15706 -0.15493 0.09796
Au5 -0.00001 0.00130 -0.00045
Au6 -0.00079 0.00040 0.00038
F1 -0.00005 0.00067 -0.00034
F2 0.00003 -0.00203 0.00020
F3 -0.00069 -0.00051 0.00030
F4 -0.00027 0.00072 -0.00009
F5 0.00002 0.00045 -0.00067
F6 -0.00091 0.00146 -0.00080
F7 -0.00135 -0.00020 0.00111
F8 0.00022 0.00079 0.00114
F9 -0.00037 -0.00101 0.00074
Tl1 0.00118 0.00059 -0.00303
Tl2 -0.00046 0.00025 -0.00112
Tl3 0.00048 -0.00197 -0.00015
Tl4 0.00091 0.00111 -0.00267
Tl5 -0.00052 0.00168 0.00267
K1 0.00108 -0.00141 0.00191
K2 0.00038 0.00067 0.00096
K3 -0.00005 -0.00147 -0.00052
K4 0.00123 0.00069 -0.00031
K5 0.00043 -0.00034 0.00068

Au5 moved by 0.01500 -0.00003 -0.00001
Rb1 0.00040 -0.00098 0.00052
Rb2 0.00875 -0.00413 -0.00134
Rb3 0.00043 -0.00002 0.00059
Rb4 0.00020 0.00021 -0.00022
Rb5 0.00126 0.00336 -0.00178
Rb6 0.00082 0.00027 -0.00052
Cs1 -0.00115 -0.00004 0.00140
Cs2 0.00005 -0.00112 0.00066
Cs3 0.00090 0.00074 0.00064
Cs4 0.00161 0.00092 -0.00007
Cs5 -0.00010 -0.00061 -0.00035
Cl1 0.00027 0.00158 -0.00024
Cl2 0.00020 0.00019 -0.00024
Cl3 -0.00039 -0.00078 0.00010
Cl4 0.00043 -0.00029 0.00139
Cl5 0.05000 -0.00482 0.06513
Cl6 0.00025 0.00127 0.00005
Cl7 -0.00022 -0.00032 -0.00029
Cl8 -0.00026 -0.00025 -0.00048
Cl9 -0.00075 -0.00182 0.00078
Cl10 -0.00003 -0.00052 0.00037
Cl11 -0.00007 0.00033 -0.00033
Cl12 0.00094 -0.00110 0.00040
Cl13 0.00048 0.00028 0.00021
Cl14 -0.00016 0.00025 -0.00015
Cl15 0.03686 -0.00178 0.06156
Cl16 -0.00135 0.00259 0.00238
Cl17 -0.00085 0.00007 -0.00049
Cl18 -0.00181 0.00028 -0.00070
Au1 -0.00042 -0.00012 0.00063
Au2 0.00033 0.00041 -0.00046
Au3 0.00014 -0.00003 0.00011
Au4 -0.00001 -0.00083 -0.00015
Au5 -0.10428 0.00711 -0.11978
Au6 -0.00028 0.00015 0.00060
F1 -0.00045 0.00062 -0.00010
F2 0.00087 -0.00184 0.00077
F3 0.00056 0.00092 0.00088
F4 0.00016 0.00035 -0.00052
F5 -0.00014 0.00006 -0.00053
F6 0.00051 0.00065 0.00017
F7 -0.00086 -0.00051 0.00068
F8 0.00059 0.00083 0.00121
F9 0.00025 -0.00089 0.00051
Tl1 -0.00014 -0.00024 -0.00314
Tl2 0.00691 0.00048 -0.00794
Tl3 0.00025 -0.00191 0.00003
Tl4 0.00078 0.00085 -0.00212
Tl5 0.00031 0.00079 0.00104
K1 -0.00119 -0.00106 -0.00021
K2 0.00011 0.00043 0.00071
K3 -0.00125 -0.00070 -0.00145
K4 0.00092 0.00074 -0.00056
K5 -0.00032 0.00002 0.00059

Au5 moved by -0.01500 0.00003 0.00001
Rb1 -0.00218 0.00028 -0.00069
Rb2 -0.00630 0.00406 0.00232
Rb3 0.00083 -0.00024 -0.00106
Rb4 0.00038 0.00016 -0.00022
Rb5 -0.00064 -0.00055 -0.00271
Rb6 0.00067 0.00092 -0.00053
Cs1 0.00056 -0.00016 -0.00004
Cs2 -0.00039 -0.00112 0.00062
Cs3 0.00061 0.00042 0.00033
Cs4 -0.00010 -0.00102 -0.00072
Cs5 -0.00026 -0.00045 -0.00073
Cl1 0.00045 -0.00024 0.00148
Cl2 0.00042 0.00021 0.00010
Cl3 -0.00067 -0.00079 -0.00059
Cl4 0.00003 0.00008 0.00108
Cl5 -0.04982 0.00372 -0.06456
Cl6 0.00116 0.00092 -0.00024
Cl7 0.00025 -0.00027 -0.00046
Cl8 0.00030 -0.00043 0.00017
Cl9 -0.00147 -0.00016 -0.00099
Cl10 0.00024 -0.00116 0.00069
Cl11 -0.00047 0.00007 -0.00002
Cl12 0.00105 -0.00113 0.00053
Cl13 0.00014 0.00044 0.00027
Cl14 -0.00032 -0.00009 0.00002
Cl15 -0.03882 0.00058 -0.06287
Cl16 -0.00092 0.00343 0.00343
Cl17 -0.00202 0.00011 -0.00093
Cl18 -0.00094 0.00091 -0.00013
Au1 -0.00049 -0.00002 0.00046
Au2 0.00114 -0.00036 0.00021
Au3 0.00061 0.00016 0.00088
Au4 -0.00043 -0.00010 -0.00086
Au5 0.10610 -0.00519 0.12061
Au6 -0.00129 -0.00020 0.00027
F1 -0.00013 0.00063 -0.00012
F2 0.00052 -0.00141 0.00132
F3 -0.00085 -0.00314 -0.00005
F4 -0.00038 0.00082 0.00027
F5 0.00006 0.00084 -0.00044
F6 -0.00071 0.00068 -0.00081
F7 -0.00084 0.00027 -0.00064
F8 0.00012 0.00050 0.00130
F9 -0.00073 -0.00122 0.00021
Tl1 0.00029 -0.00160 -0.00385
Tl2 -0.00883 0.00118 0.00518
Tl3 0.00041 -0.00195 -0.00016
Tl4 -0.00017 0.00085 -0.00056
Tl5 0.00003 0.00115 0.00107
K1 0.00070 0.00023 0.00079
K2 0.00050 0.00068 0.00076
K3 0.00115 -0.00224 0.00109
K4 0.00121 0.00050 -0.00058
K5 0.00027 0.00047 0.00005

Au5 moved by -0.00007 0.01500 0.00002
Rb1 -0.00093 -0.00028 -0.00042
Rb2 -0.00252 0.00015 0.00108
Rb3 0.00068 0.00006 -0.00043
Rb4 0.00033 0.00019 -0.00021
Rb5 0.00162 0.00248 -0.00089
Rb6 0.00092 0.00067 -0.00067
Cs1 -0.00030 0.00000 0.00059
Cs2 -0.00028 -0.00093 0.00061
Cs3 0.00075 0.00060 0.00050
Cs4 0.00086 -0.00005 0.00024
Cs5 -0.00019 -0.00047 -0.00056
Cl1 0.00038 0.00120 0.00014
Cl2 0.00037 0.00011 0.00004
Cl3 -0.00039 -0.00064 -0.00045
Cl4 0.00012 0.00010 0.00159
Cl5 -0.00345 0.01151 -0.00680
Cl6 0.00079 0.00118 -0.00009
Cl7 -0.00004 -0.00020 -0.00040
Cl8 0.00000 -0.00035 -0.00010
Cl9 -0.00201 0.00083 -0.00157
Cl10 0.00019 -0.00065 0.00048
Cl11 -0.00033 -0.00009 -0.00011
Cl12 0.00120 -0.00100 0.00059
Cl13 0.00022 0.00008 0.00026
Cl14 -0.00041 -0.00006 -0.00002
Cl15 -0.00297 0.01130 -0.00668
Cl16 -0.00115 0.00328 0.00294
Cl17 -0.00100 -0.00053 -0.00064
Cl18 -0.00105 0.00091 -0.00020
Au1 -0.00042 -0.00002 0.00049
Au2 0.00238 -0.00150 -0.00071
Au3 0.00042 -0.00009 0.00053
Au4 -0.00033 -0.00024 -0.00056
Au5 0.00692 -0.03138 0.01846
Au6 -0.00100 -0.00009 0.00038
F1 -0.00023 0.00044 -0.00019
F2 0.00065 -0.00151 0.00092
F3 0.00019 0.00116 0.00084
F4 -0.00007 0.00051 -0.00011
F5 -0.00016 0.00017 -0.00048
F6 -0.00015 0.00089 -0.00019
F7 -0.00192 0.00016 0.00025
F8 0.00032 0.00033 0.00128
F9 -0.00028 -0.00113 0.00058
Tl1 -0.00001 -0.00102 -0.00334
Tl2 -0.00115 -0.00160 -0.00178
Tl3 0.00034 -0.00173 -0.00006
Tl4 0.00065 0.00082 -0.00171
Tl5 -0.00021 0.00125 0.00075
K1 -0.00026 0.00073 -0.00123
K2 0.00052 0.00110 0.00071
K3 0.00142 0.00238 -0.00370
K4 0.00100 0.00076 -0.00023
K5 -0.00005 0.00026 0.00024

Au5 moved by 0.00007 -0.01500 -0.00002
Rb1 -0.00085 -0.00041 0.00025
Rb2 0.00524 -0.00043 -0.00015
Rb3 0.00058 -0.00032 -0.00006
Rb4 0.00025 0.00018 -0.00023
Rb5 -0.00095 0.00034 -0.00356
Rb6 0.00057 0.00051 -0.00038
Cs1 -0.00030 -0.00020 0.00077
Cs2 -0.00006 -0.00131 0.00067
Cs3 0.00075 0.00056 0.00046
Cs4 0.00065 -0.00005 -0.00101
Cs5 -0.00018 -0.00059 -0.00051
Cl1 0.00034 0.00013 0.00109
Cl2 0.00025 0.00029 -0.00018
Cl3 -0.00067 -0.00092 -0.00005
Cl4 0.00035 -0.00032 0.00087
Cl5 0.00481 -0.01300 0.01078
Cl6 0.00063 0.00100 -0.00010
Cl7 0.00008 -0.00038 -0.00035
Cl8 0.00003 -0.00033 -0.00022
Cl9 -0.00017 -0.00286 0.00138
Cl10 0.00001 -0.00103 0.00059
Cl11 -0.00021 0.00050 -0.00024
Cl12 0.00079 -0.00122 0.00035
Cl13 0.00040 0.00063 0.00023
Cl14 -0.00006 0.00022 -0.00011
Cl15 0.00100 -0.01230 0.00300
Cl16 -0.00112 0.00275 0.00286
Cl17 -0.00186 0.00071 -0.00079
Cl18 -0.00170 0.00028 -0.00063
Au1 -0.00050 -0.00012 0.00060
Au2 -0.00098 0.00160 0.00048
Au3 0.00033 0.00022 0.00048
Au4 -0.00011 -0.00068 -0.00045
Au5 -0.00601 0.03377 -0.01915
Au6 -0.00058 0.00004 0.00049
F1 -0.00034 0.00081 -0.00004
F2 0.00074 -0.00174 0.00117
F3 -0.00051 -0.00340 0.00002
F4 -0.00014 0.00066 -0.00013
F5 0.00007 0.00073 -0.00049
F6 -0.00007 0.00046 -0.00046
F7 0.00023 -0.00040 -0.00024
F8 0.00041 0.00099 0.00123
F9 -0.00020 -0.00099 0.00015
Tl1 0.00017 -0.00083 -0.00365
Tl2 -0.00129 0.00320 -0.00056
Tl3 0.00031 -0.00212 -0.00007
Tl4 -0.00002 0.00089 -0.00099
Tl5 0.00053 0.00069 0.00135
K1 -0.00021 -0.00152 0.00175
K2 0.00009 0.00002 0.00076
K3 -0.00160 -0.00538 0.00344
K4 0.00113 0.00049 -0.00090
K5 0.00000 0.00023 0.00040

Au5 moved by -0.00527 -0.00655 0.01242
Rb1 0.00014 -0.00145 0.00047
Rb2 0.00063 0.00104 -0.00116
Rb3 0.00030 -0.00036 0.00158
Rb4 0.00037 0.00028 0.00003
Rb5 0.00011 0.00211 -0.00371
Rb6 0.00057 0.00059 -0.00036
Cs1 -0.00091 -0.00012 0.00159
Cs2 -0.00014 -0.00118 0.00061
Cs3 0.00086 0.00072 0.00054
Cs4 0.00152 0.00077 -0.00132
Cs5 -0.00010 -0.00057 -0.00041
Cl1 0.00025 0.00090 0.00013
Cl2 0.00024 0.00032 -0.00038
Cl3 -0.00041 -0.00106 -0.00011
Cl4 0.00048 -0.00054 0.00129
Cl5 0.04315 -0.01310 0.08260
Cl6 0.00051 0.00123 0.00000
Cl7 -0.00014 -0.00041 -0.00028
Cl8 -0.00018 -0.00006 -0.00034
Cl9 -0.00074 -0.00154 0.00056
Cl10 0.00000 -0.00055 0.00021
Cl11 -0.00002 0.00047 -0.00036
Cl12 0.00041 -0.00146 -0.00014
Cl13 0.00036 0.00037 0.00023
Cl14 -0.00121 -0.00002 -0.00010
Cl15 0.03557 -0.00757 0.09810
Cl16 -0.00135 0.00264 0.00264
Cl17 -0.00163 0.00071 -0.00016
Cl18 -0.00197 0.00006 -0.00084
Au1 -0.00059 -0.00020 0.00087
Au2 0.00045 0.00063 -0.00043
Au3 0.00062 0.00022 0.00070
Au4 -0.00005 -0.00045 -0.00037
Au5 -0.06524 0.02858 -0.18916
Au6 -0.00021 0.00025 0.00058
F1 -0.00041 0.00085 0.00012
F2 0.00073 -0.00165 0.00117
F3 -0.00059 -0.00351 0.00043
F4 -0.00003 0.00056 -0.00037
F5 -0.00001 0.00023 -0.00042
F6 0.00105 0.00097 -0.00099
F7 -0.00052 -0.00048 0.00092
F8 0.00043 0.00099 0.00127
F9 0.00001 -0.00074 0.00003
Tl1 0.00013 -0.00122 -0.00364
Tl2 -0.01113 0.00197 0.00362
Tl3 0.00030 -0.00213 -0.00011
Tl4 -0.00010 0.00079 -0.00099
Tl5 0.00053 0.00060 0.00110
K1 -0.00078 -0.00254 0.00142
K2 0.00015 0.00034 0.00061
K3 -0.00214 -0.00708 0.00295
K4 0.00096 0.00067 -0.00073
K5 -0.00027 0.00016 0.00048

Au5 moved by 0.00527 0.00655 -0.01242
Rb1 -0.00193 0.00074 -0.00064
Rb2 0.00211 -0.00127 0.00210
Rb3 0.00096 0.00010 -0.00207
Rb4 0.00022 0.00009 -0.00047
Rb5 0.00051 0.00069 -0.00076
Rb6 0.00093 0.00060 -0.00070
Cs1 0.00031 -0.00008 -0.00023
Cs2 -0.00021 -0.00106 0.00067
Cs3 0.00065 0.00044 0.00043
Cs4 -0.00002 -0.00088 0.00053
Cs5 -0.00026 -0.00049 -0.00067
Cl1 0.00047 0.00043 0.00111
Cl2 0.00038 0.00008 0.00024
Cl3 -0.00065 -0.00050 -0.00039
Cl4 -0.00002 0.00033 0.00119
Cl5 -0.04467 0.01154 -0.08155
Cl6 0.00091 0.00095 -0.00018
Cl7 0.00017 -0.00017 -0.00046
Cl8 0.00021 -0.00063 0.00003
Cl9 -0.00147 -0.00043 -0.00080
Cl10 0.00021 -0.00114 0.00086
Cl11 -0.00052 -0.00007 0.00001
Cl12 0.00157 -0.00077 0.00108
Cl13 0.00026 0.00035 0.00026
Cl14 0.00075 0.00018 -0.00003
Cl15 -0.03468 0.00685 -0.09726
Cl16 -0.00092 0.00339 0.00317
Cl17 -0.00123 -0.00054 -0.00127
Cl18 -0.00078 0.00113 0.00002
Au1 -0.00033 0.00005 0.00022
Au2 0.00103 -0.00061 0.00017
Au3 0.00013 -0.00009 0.00030
Au4 -0.00040 -0.00047 -0.00064
Au5 0.06556 -0.02628 0.18732
Au6 -0.00137 -0.00030 0.00029
F1 -0.00016 0.00040 -0.00034
F2 0.00065 -0.00159 0.00091
F3 0.00028 0.00131 0.00046
F4 -0.00018 0.00060 0.00012
F5 -0.00008 0.00067 -0.00055
F6 -0.00126 0.00036 0.00035
F7 -0.00117 0.00024 -0.00093
F8 0.00028 0.00032 0.00124
F9 -0.00050 -0.00137 0.00070
Tl1 0.00002 -0.00063 -0.00334
Tl2 0.00929 -0.00039 -0.00638
Tl3 0.00036 -0.00172 -0.00003
Tl4 0.00070 0.00091 -0.00169
Tl5 -0.00020 0.00135 0.00100
K1 0.00030 0.00178 -0.00089
K2 0.00046 0.00078 0.00086
K3 0.00196 0.00395 -0.00317
K4 0.00117 0.00058 -0.00041
K5 0.00021 0.00033 0.00016

Au6 moved by 0.01500 -0.00003 -0.00001
Rb1 -0.00114 -0.00037 -0.00018
Rb2 0.00159 0.00016 0.00084
Rb3 0.00172 0.00106 -0.00061
Rb4 0.00152 -0.00106 -0.00012
Rb5 -0.00110 0.00165 -0.00032
Rb6 0.00066 0.00077 -0.00067
Cs1 0.00065 0.00179 0.00033
Cs2 -0.00034 -0.00124 0.00052
Cs3 0.00252 0.00097 -0.00214
Cs4 -0.00007 0.00007 0.00163
Cs5 -0.00184 -0.00359 0.00002
Cl1 0.00068 0.00054 0.00070
Cl2 0.00083 0.00035 -0.00033
Cl3 -0.00188 -0.00085 -0.00021
Cl4 -0.00040 0.00005 0.00140
Cl5 0.00006 -0.00103 0.00083
Cl6 0.00082 0.00105 -0.00007
Cl7 0.00013 -0.00025 -0.00032
Cl8 0.00013 -0.00067 0.00023
Cl9 -0.00107 -0.00098 -0.00034
Cl10 0.00011 -0.00086 0.00046
Cl11 -0.00063 0.00031 -0.00002
Cl12 0.00290 -0.00326 -0.00169
Cl13 0.00032 0.00111 -0.00027
Cl14 0.00025 0.00010 -0.00008
Cl15 -0.00086 -0.00107 -0.00243
Cl16 0.10628 0.03775 0.05370
Cl17 -0.00197 0.00020 -0.00189
Cl18 0.12745 0.05225 0.04539
Au1 -0.00280 -0.00101 0.00109
Au2 0.00069 -0.00001 0.00013
Au3 0.00038 0.00011 0.00056
Au4 -0.00032 -0.00043 -0.00053
Au5 0.00087 0.00098 0.00050
Au6 -0.24164 -0.07874 -0.08743
F1 -0.00047 0.00051 0.00017
F2 0.00073 -0.00028 0.00251
F3 -0.00008 -0.00164 -0.00017
F4 -0.00104 0.00089 0.00014
F5 0.00066 0.00102 -0.00083
F6 -0.00053 0.00051 -0.00040
F7 -0.00104 -0.00035 -0.00045
F8 0.00004 0.00121 0.00095
F9 -0.00074 -0.00140 0.00006
Tl1 0.00360 -0.00463 -0.01180
Tl2 -0.00114 0.00127 -0.00095
Tl3 0.00066 -0.00200 0.00004
Tl4 0.00065 0.00096 -0.00115
Tl5 0.00019 0.00062 0.00114
K1 -0.00011 -0.00021 0.00058
K2 0.00040 0.00013 0.00113
K3 0.00006 -0.00135 0.00007
K4 0.00334 -0.00110 0.00002
K5 0.00038 0.00000 0.00023

Au6 moved by -0.01500 0.00003 0.00001
Rb1 -0.00062 -0.00036 -0.00001
Rb2 0.00116 -0.00040 0.00010
Rb3 -0.00045 -0.00134 0.00012
Rb4 -0.00091 0.00145 -0.00031
Rb5 0.00170 0.00113 -0.00422
Rb6 0.00081 0.00040 -0.00038
Cs1 -0.00127 -0.00197 0.00103
Cs2 -0.00001 -0.00099 0.00076
Cs3 -0.00094 0.00021 0.00307
Cs4 0.00160 -0.00017 -0.00237
Cs5 0.00149 0.00256 -0.00112
Cl1 0.00006 0.00080 0.00054
Cl2 -0.00019 0.00006 0.00017
Cl3 0.00080 -0.00072 -0.00029
Cl4 0.00090 -0.00028 0.00108
Cl5 0.00105 -0.00035 0.00267
Cl6 0.00060 0.00114 -0.00010
Cl7 -0.00009 -0.00033 -0.00042
Cl8 -0.00011 -0.00001 -0.00055
Cl9 -0.00113 -0.00099 0.00014
Cl10 0.00009 -0.00082 0.00061
Cl11 0.00010 0.00009 -0.00033
Cl12 -0.00095 0.00098 0.00260
Cl13 0.00028 -0.00039 0.00076
Cl14 -0.00070 0.00006 -0.00006
Cl15 -0.00079 -0.00011 -0.00067
Cl16 -0.11530 -0.03463 -0.05205
Cl17 -0.00090 -0.00001 0.00046
Cl18 -0.12281 -0.04704 -0.04273
Au1 0.00184 0.00092 -0.00003
Au2 0.00078 0.00007 -0.00040
Au3 0.00037 0.00001 0.00044
Au4 -0.00013 -0.00049 -0.00049
Au5 -0.00014 0.00139 -0.00111
Au6 0.23966 0.07742 0.08884
F1 -0.00010 0.00073 -0.00040
F2 0.00064 -0.00295 -0.00043
F3 -0.00022 -0.00059 0.00103
F4 0.00081 0.00029 -0.00038
F5 -0.00074 -0.00013 -0.00012
F6 0.00029 0.00085 -0.00025
F7 -0.00065 0.00013 0.00047
F8 0.00069 0.00011 0.00157
F9 0.00026 -0.00072 0.00067
Tl1 -0.00373 0.00289 0.00507
Tl2 -0.00122 0.00034 -0.00141
Tl3 0.00000 -0.00186 -0.00018
Tl4 -0.00002 0.00075 -0.00155
Tl5 0.00016 0.00132 0.00099
K1 -0.00035 -0.00061 0.00000
K2 0.00021 0.00098 0.00034
K3 -0.00018 -0.00157 -0.00046
K4 -0.00121 0.00232 -0.00116
K5 -0.00045 0.00049 0.00042

Au6 moved by -0.00007 0.01500 0.00002
Rb1 -0.00100 0.00042 0.00049
Rb2 0.00139 0.00005 0.00059
Rb3 0.00110 0.00085 -0.00032
Rb4 0.00005 -0.00123 -0.00058
Rb5 0.00027 0.00101 -0.00132
Rb6 0.00090 0.00087 -0.00061
Cs1 0.00029 0.00025 0.00080
Cs2 -0.00004 -0.00120 0.00033
Cs3 0.00153 0.00029 -0.00090
Cs4 0.00041 -0.00006 0.00129
Cs5 -0.00294 0.00842 -0.00546
Cl1 0.00015 0.00007 0.00055
Cl2 0.00167 0.00184 -0.00187
Cl3 -0.00066 -0.00066 -0.00022
Cl4 -0.00102 0.00000 0.00078
Cl5 0.00045 -0.00087 0.00150
Cl6 0.00082 0.00099 -0.00030
Cl7 0.00007 -0.00028 -0.00041
Cl8 -0.00009 -0.00080 0.00011
Cl9 -0.00112 -0.00096 -0.00035
Cl10 0.00030 -0.00152 0.00071
Cl11 -0.00041 0.00028 -0.00013
Cl12 -0.00352 0.00241 0.00493
Cl13 0.00057 0.00094 0.00036
Cl14 -0.00014 -0.00040 -0.00023
Cl15 -0.00111 -0.00056 -0.00195
Cl16 0.04149 0.02653 0.02382
Cl17 -0.00142 0.00006 -0.00091
Cl18 0.04225 0.02955 0.01678
Au1 -0.00255 0.01809 -0.00346
Au2 0.00083 -0.00007 0.00030
Au3 0.00035 0.00015 0.00058
Au4 0.00006 -0.00022 -0.00077
Au5 0.00054 0.00113 0.00006
Au6 -0.07822 -0.08366 -0.03268
F1 -0.00044 0.00069 0.00029
F2 0.00073 -0.00136 0.00113
F3 -0.00012 -0.00147 0.00022
F4 -0.00048 0.00061 0.00011
F5 0.00003 0.00059 0.00013
F6 -0.00020 0.00048 -0.00035
F7 -0.00075 -0.00026 -0.00049
F8 0.00044 0.00073 0.00130
F9 -0.00016 -0.00118 0.00042
Tl1 -0.00066 -0.00094 -0.00281
Tl2 -0.00113 0.00112 -0.00102
Tl3 0.00041 -0.00198 -0.00017
Tl4 0.00002 0.00100 -0.00115
Tl5 -0.00011 0.00096 0.00045
K1 -0.00030 -0.00027 0.00030
K2 0.00023 0.00042 0.00072
K3 0.00000 -0.00141 -0.00004
K4 0.00128 0.00018 -0.00084
K5 0.00002 0.00042 0.00025

Au6 moved by 0.00007 -0.01500 -0.00002
Rb1 -0.00076 -0.00116 -0.00068
Rb2 0.00137 -0.00029 0.00036
Rb3 0.00017 -0.00113 -0.00017
Rb4 0.00056 0.00162 0.00014
Rb5 0.00032 0.00178 -0.00318
Rb6 0.00058 0.00030 -0.00043
Cs1 -0.00091 -0.00041 0.00056
Cs2 -0.00031 -0.00104 0.00095
Cs3 -0.00002 0.00086 0.00188
Cs4 0.00111 -0.00005 -0.00207
Cs5 0.00249 -0.00922 0.00420
Cl1 0.00059 0.00128 0.00068
Cl2 -0.00107 -0.00148 0.00178
Cl3 -0.00042 -0.00092 -0.00028
Cl4 0.00149 -0.00022 0.00171
Cl5 0.00067 -0.00050 0.00202
Cl6 0.00060 0.00120 0.00012
Cl7 -0.00004 -0.00031 -0.00034
Cl8 0.00012 0.00012 -0.00042
Cl9 -0.00108 -0.00101 0.00015
Cl10 -0.00011 -0.00015 0.00035
Cl11 -0.00012 0.00012 -0.00022
Cl12 0.00561 -0.00469 -0.00407
Cl13 0.00004 -0.00023 0.00012
Cl14 -0.00031 0.00058 0.00010
Cl15 -0.00055 -0.00062 -0.00115
Cl16 -0.04455 -0.01995 -0.01838
Cl17 -0.00146 0.00014 -0.00053
Cl18 -0.04378 -0.02830 -0.01717
Au1 0.00183 -0.02002 0.00477
Au2 0.00064 0.00012 -0.00057
Au3 0.00039 -0.00002 0.00043
Au4 -0.00051 -0.00071 -0.00025
Au5 0.00019 0.00125 -0.00068
Au6 0.07599 0.08466 0.03345
F1 -0.00013 0.00056 -0.00052
F2 0.00067 -0.00187 0.00096
F3 -0.00018 -0.00078 0.00062
F4 0.00026 0.00056 -0.00035
F5 -0.00011 0.00031 -0.00108
F6 -0.00003 0.00087 -0.00030
F7 -0.00094 0.00004 0.00052
F8 0.00028 0.00060 0.00122
F9 -0.00032 -0.00093 0.00031
Tl1 0.00079 -0.00095 -0.00420
Tl2 -0.00123 0.00050 -0.00134
Tl3 0.00025 -0.00187 0.00003
Tl4 0.00061 0.00071 -0.00156
Tl5 0.00046 0.00098 0.00168
K1 -0.00016 -0.00055 0.00028
K2 0.00037 0.00069 0.00075
K3 -0.00013 -0.00151 -0.00035
K4 0.00087 0.00103 -0.00029
K5 -0.00008 0.00007 0.00040

Au6 moved by -0.00527 -0.00655 0.01242
Rb1 -0.00075 -0.00059 -0.00045
Rb2 0.00135 -0.00028 0.00042
Rb3 0.00050 -0.00041 0.00001
Rb4 0.00042 0.00078 -0.00014
Rb5 0.00064 0.00168 -0.00132
Rb6 0.00058 0.00041 -0.00044
Cs1 -0.00077 -0.00020 0.00069
Cs2 -0.00028 -0.00100 0.00072
Cs3 -0.00065 0.00022 0.00178
Cs4 0.00141 0.00036 -0.00004
Cs5 0.00176 -0.00712 0.00237
Cl1 0.00058 0.00081 0.00060
Cl2 -0.00072 -0.00106 0.00135
Cl3 -0.00059 -0.00085 -0.00040
Cl4 0.00010 -0.00011 0.00094
Cl5 0.00067 -0.00040 0.00207
Cl6 0.00072 0.00114 0.00004
Cl7 0.00003 -0.00023 -0.00038
Cl8 0.00003 -0.00019 -0.00021
Cl9 -0.00109 -0.00104 0.00010
Cl10 -0.00007 -0.00052 0.00046
Cl11 -0.00018 0.00014 -0.00014
Cl12 0.00089 -0.00072 0.00042
Cl13 0.00005 0.00007 0.00014
Cl14 -0.00024 0.00028 -0.00004
Cl15 -0.00077 -0.00052 -0.00127
Cl16 -0.02090 -0.00668 0.00285
Cl17 -0.00140 0.00010 -0.00040
Cl18 -0.02759 -0.01336 0.00228
Au1 0.00148 -0.00811 0.00143
Au2 0.00073 0.00010 -0.00033
Au3 0.00036 -0.00003 0.00046
Au4 -0.00035 -0.00063 -0.00037
Au5 0.00025 0.00124 -0.00057
Au6 0.04473 0.03663 -0.01341
F1 -0.00021 0.00054 -0.00029
F2 0.00056 -0.00178 0.00096
F3 -0.00018 -0.00070 0.00056
F4 -0.00003 0.00052 -0.00013
F5 -0.00006 0.00053 -0.00073
F6 -0.00016 0.00081 -0.00048
F7 -0.00089 -0.00005 0.00026
F8 0.00042 0.00062 0.00129
F9 -0.00027 -0.00113 0.00033
Tl1 -0.00093 0.00080 -0.00051
Tl2 -0.00114 0.00029 -0.00124
Tl3 0.00032 -0.00182 -0.00008
Tl4 0.00041 0.00087 -0.00146
Tl5 0.00033 0.00097 0.00140
K1 -0.00015 -0.00053 0.00030
K2 0.00036 0.00067 0.00066
K3 -0.00012 -0.00140 -0.00031
K4 0.00090 0.00070 -0.00021
K5 -0.00008 0.00020 0.00041

Au6 moved by 0.00527 0.00655 -0.01242
Rb1 -0.00101 -0.00014 0.00027
Rb2 0.00140 0.00004 0.00053
Rb3 0.00077 0.00014 -0.00051
Rb4 0.00017 -0.00039 -0.00030
Rb5 -0.00004 0.00109 -0.00323
Rb6 0.00089 0.00076 -0.00060
Cs1 0.00016 0.00002 0.00067
Cs2 -0.00008 -0.00124 0.00057
Cs3 0.00223 0.00095 -0.00085
Cs4 0.00012 -0.00045 -0.00069
Cs5 -0.00218 0.00619 -0.00349
Cl1 0.00015 0.00054 0.00063
Cl2 0.00134 0.00143 -0.00149
Cl3 -0.00049 -0.00073 -0.00010
Cl4 0.00039 -0.00011 0.00154
Cl5 0.00044 -0.00098 0.00143
Cl6 0.00070 0.00104 -0.00022
Cl7 0.00001 -0.00035 -0.00036
Cl8 -0.00001 -0.00049 -0.00010
Cl9 -0.00112 -0.00094 -0.00030
Cl10 0.00026 -0.00117 0.00061
Cl11 -0.00035 0.00026 -0.00021
Cl12 0.00102 -0.00147 0.00057
Cl13 0.00056 0.00065 0.00034
Cl14 -0.00021 -0.00011 -0.00010
Cl15 -0.00089 -0.00065 -0.00184
Cl16 0.01907 0.01297 0.00277
Cl17 -0.00148 0.00009 -0.00103
Cl18 0.02464 0.01446 -0.00303
Au1 -0.00231 0.00765 -0.00038
Au2 0.00074 -0.00004 0.00006
Au3 0.00038 0.00015 0.00054
Au4 -0.00010 -0.00030 -0.00064
Au5 0.00049 0.00114 -0.00004
Au6 -0.04656 -0.03672 0.01440
F1 -0.00036 0.00070 0.00006
F2 0.00084 -0.00148 0.00114
F3 -0.00012 -0.00154 0.00028
F4 -0.00019 0.00065 -0.00011
F5 -0.00003 0.00037 -0.00023
F6 -0.00008 0.00054 -0.00017
F7 -0.00080 -0.00017 -0.00024
F8 0.00030 0.00070 0.00122
F9 -0.00021 -0.00098 0.00040
Tl1 0.00102 -0.00260 -0.00644
Tl2 -0.00122 0.00132 -0.00112
Tl3 0.00034 -0.00203 -0.00005
Tl4 0.00021 0.00084 -0.00125
Tl5 0.00001 0.00097 0.00073
K1 -0.00031 -0.00030 0.00029
K2 0.00025 0.00045 0.00080
K3 0.00000 -0.00152 -0.00008
K4 0.00124 0.00052 -0.00092
K5 0.00002 0.00029 0.00024

F1 moved by 0.01500 -0.00003 -0.00001
Rb1 -0.00085 -0.00021 0.00042
Rb2 0.00182 0.00030 0.00012
Rb3 0.00086 0.00048 -0.00008
Rb4 -0.00003 -0.00026 0.00031
Rb5 -0.00072 0.00066 -0.00225
Rb6 0.00095 0.00004 -0.00137
Cs1 -0.00044 -0.00040 0.00035
Cs2 0.00427 -0.00320 0.00266
Cs3 0.00436 0.00250 -0.00227
Cs4 0.00123 -0.00025 0.00022
Cs5 -0.00098 -0.00008 0.00025
Cl1 0.00037 0.00076 0.00057
Cl2 -0.00142 0.00115 0.00021
Cl3 -0.00108 -0.00009 -0.00010
Cl4 0.00029 -0.00012 0.00135
Cl5 0.00078 -0.00084 0.00183
Cl6 0.00049 0.00104 -0.00017
Cl7 -0.00022 0.00146 0.00006
Cl8 -0.00154 -0.00266 -0.00167
Cl9 -0.00003 -0.00177 -0.00025
Cl10 0.00088 -0.00100 -0.00101
Cl11 0.00098 0.00078 0.00087
Cl12 0.00099 -0.00069 0.00023
Cl13 0.00201 0.00167 -0.00145
Cl14 -0.00089 -0.00062 0.00018
Cl15 -0.00060 -0.00054 -0.00151
Cl16 -0.00092 0.00308 0.00298
Cl17 -0.00021 -0.00050 -0.00060
Cl18 -0.00092 0.00059 -0.00144
Au1 -0.00015 -0.00007 0.00061
Au2 0.00064 0.00005 -0.00044
Au3 0.00015 -0.00078 0.00039
Au4 0.00001 -0.00060 -0.00075
Au5 0.00021 0.00124 -0.00049
Au6 -0.00098 -0.00018 0.00036
F1 -0.03231 -0.00469 0.01347
F2 0.00100 -0.00204 0.00159
F3 0.00039 -0.00092 0.00067
F4 -0.00142 -0.00076 0.00148
F5 0.00262 0.00116 -0.00194
F6 0.00009 0.00046 0.00010
F7 -0.00072 0.00095 -0.00021
F8 0.00121 0.00057 0.00138
F9 -0.00004 0.00031 0.00130
Tl1 0.00004 -0.00047 -0.00400
Tl2 -0.00147 0.00096 -0.00147
Tl3 0.01150 0.01231 0.00483
Tl4 0.00133 -0.00052 -0.00153
Tl5 0.01305 -0.00808 -0.01217
K1 -0.00127 -0.00027 0.00032
K2 -0.00176 0.00039 0.00073
K3 -0.00133 -0.00191 -0.00013
K4 0.00031 0.00118 -0.00205
K5 -0.00052 0.00048 -0.00051

F1 moved by -0.01500 0.00003 0.00001
Rb1 -0.00091 -0.00051 -0.00060
Rb2 0.00093 -0.00056 0.00083
Rb3 0.00041 -0.00073 -0.00041
Rb4 0.00063 0.00063 -0.00075
Rb5 0.00134 0.00214 -0.00226
Rb6 0.00053 0.00115 0.00034
Cs1 -0.00018 0.00020 0.00103
Cs2 -0.00508 0.00122 -0.00156
Cs3 -0.00289 -0.00142 0.00337
Cs4 0.00027 0.00015 -0.00100
Cs5 0.00063 -0.00099 -0.00134
Cl1 0.00036 0.00058 0.00066
Cl2 0.00205 -0.00075 -0.00036
Cl3 0.00002 -0.00148 -0.00041
Cl4 0.00016 -0.00009 0.00112
Cl5 0.00033 -0.00053 0.00167
Cl6 0.00093 0.00115 0.00000
Cl7 0.00025 -0.00205 -0.00080
Cl8 0.00157 0.00199 0.00139
Cl9 -0.00220 -0.00019 0.00005
Cl10 -0.00068 -0.00069 0.00209
Cl11 -0.00153 -0.00039 -0.00124
Cl12 0.00099 -0.00154 0.00071
Cl13 -0.00138 -0.00095 0.00189
Cl14 0.00044 0.00079 -0.00031
Cl15 -0.00106 -0.00064 -0.00160
Cl16 -0.00134 0.00294 0.00283
Cl17 -0.00267 0.00068 -0.00085
Cl18 -0.00183 0.00061 0.00062
Au1 -0.00076 -0.00008 0.00049
Au2 0.00082 0.00000 0.00019
Au3 0.00060 0.00091 0.00062
Au4 -0.00047 -0.00032 -0.00027
Au5 0.00053 0.00113 -0.00011
Au6 -0.00060 0.00014 0.00051
F1 0.03203 0.00566 -0.01324
F2 0.00038 -0.00120 0.00048
F3 -0.00069 -0.00133 0.00017
F4 0.00120 0.00194 -0.00176
F5 -0.00273 -0.00028 0.00100
F6 -0.00033 0.00089 -0.00076
F7 -0.00096 -0.00119 0.00022
F8 -0.00055 0.00078 0.00113
F9 -0.00044 -0.00244 -0.00058
Tl1 0.00011 -0.00138 -0.00296
Tl2 -0.00088 0.00066 -0.00089
Tl3 -0.01079 -0.01580 -0.00473
Tl4 -0.00072 0.00224 -0.00117
Tl5 -0.01254 0.00972 0.01370
K1 0.00082 -0.00055 0.00027
K2 0.00239 0.00073 0.00073
K3 0.00123 -0.00100 -0.00026
K4 0.00182 0.00006 0.00091
K5 0.00048 0.00001 0.00117

F1 moved by -0.00007 0.01500 0.00002
Rb1 -0.00070 -0.00093 -0.00056
Rb2 0.00189 -0.00249 0.00089
Rb3 0.00150 -0.00001 -0.00166
Rb4 0.00068 0.00033 -0.00018
Rb5 -0.00003 0.00136 -0.00213
Rb6 0.00000 0.00050 -0.00129
Cs1 -0.00073 -0.00081 0.00032
Cs2 -0.00341 0.00218 -0.00028
Cs3 0.00310 0.00491 -0.00230
Cs4 0.00065 -0.00118 0.00154
Cs5 -0.00063 -0.00018 -0.00111
Cl1 0.00110 0.00094 0.00144
Cl2 0.00155 -0.00089 0.00032
Cl3 -0.00069 0.00075 -0.00085
Cl4 0.00021 -0.00010 0.00122
Cl5 0.00048 -0.00034 0.00169
Cl6 0.00039 0.00259 -0.00024
Cl7 0.00054 0.00292 -0.00031
Cl8 -0.00281 -0.00035 0.00180
Cl9 -0.00113 -0.00067 -0.00053
Cl10 -0.00114 -0.00041 0.00294
Cl11 -0.00066 -0.00027 -0.00052
Cl12 0.00095 -0.00079 0.00050
Cl13 0.00059 -0.00401 -0.00265
Cl14 0.00018 0.00093 0.00004
Cl15 -0.00065 -0.00020 -0.00167
Cl16 -0.00092 0.00290 0.00285
Cl17 -0.00323 0.00037 -0.00197
Cl18 -0.00104 0.00052 -0.00137
Au1 -0.00055 0.00000 0.00045
Au2 0.00083 -0.00006 0.00019
Au3 0.00052 -0.00222 0.00052
Au4 -0.00040 -0.00039 -0.00061
Au5 0.00037 0.00100 -0.00013
Au6 -0.00090 0.00004 0.00033
F1 -0.00585 -0.04191 -0.01702
F2 0.00102 -0.00220 0.00157
F3 0.00005 -0.00059 0.00075
F4 -0.00150 -0.00512 0.00299
F5 0.00006 -0.00088 0.00004
F6 -0.00024 0.00078 0.00062
F7 -0.00090 0.00312 -0.00067
F8 0.00578 -0.00257 0.00206
F9 -0.00002 0.00237 0.00277
Tl1 -0.00020 -0.00085 -0.00351
Tl2 -0.00138 0.00040 -0.00160
Tl3 0.01060 0.03023 0.00806
Tl4 0.00245 -0.00258 -0.00196
Tl5 -0.00440 0.01348 0.00996
K1 0.00094 -0.00088 -0.00011
K2 0.00031 0.00163 0.00141
K3 -0.00294 -0.00344 -0.00013
K4 0.00156 0.00235 0.00039
K5 -0.00127 0.00071 -0.00231

F1 moved by 0.00007 -0.01500 -0.00002
Rb1 -0.00106 0.00021 0.00039
Rb2 0.00084 0.00225 0.00006
Rb3 -0.00022 -0.00024 0.00115
Rb4 -0.00008 0.00004 -0.00026
Rb5 0.00064 0.00143 -0.00238
Rb6 0.00147 0.00067 0.00025
Cs1 0.00011 0.00061 0.00105
Cs2 0.00291 -0.00440 0.00152
Cs3 -0.00167 -0.00378 0.00339
Cs4 0.00086 0.00107 -0.00229
Cs5 0.00025 -0.00088 0.00003
Cl1 -0.00037 0.00040 -0.00019
Cl2 -0.00093 0.00128 -0.00045
Cl3 -0.00037 -0.00230 0.00036
Cl4 0.00024 -0.00011 0.00126
Cl5 0.00063 -0.00103 0.00181
Cl6 0.00103 -0.00042 0.00006
Cl7 -0.00052 -0.00358 -0.00044
Cl8 0.00282 -0.00034 -0.00210
Cl9 -0.00107 -0.00131 0.00032
Cl10 0.00134 -0.00128 -0.00186
Cl11 0.00013 0.00068 0.00018
Cl12 0.00102 -0.00144 0.00044
Cl13 0.00002 0.00472 0.00314
Cl14 -0.00063 -0.00076 -0.00018
Cl15 -0.00101 -0.00097 -0.00144
Cl16 -0.00135 0.00312 0.00295
Cl17 0.00034 -0.00017 0.00052
Cl18 -0.00170 0.00068 0.00054
Au1 -0.00035 -0.00015 0.00064
Au2 0.00064 0.00011 -0.00045
Au3 0.00021 0.00236 0.00048
Au4 -0.00006 -0.00052 -0.00039
Au5 0.00037 0.00137 -0.00047
Au6 -0.00068 -0.00009 0.00054
F1 0.00434 0.04180 0.01613
F2 0.00037 -0.00106 0.00052
F3 -0.00035 -0.00166 0.00009
F4 0.00125 0.00620 -0.00324
F5 -0.00013 0.00177 -0.00101
F6 -0.00001 0.00057 -0.00127
F7 -0.00079 -0.00332 0.00068
F8 -0.00500 0.00384 0.00046
F9 -0.00046 -0.00444 -0.00201
Tl1 0.00034 -0.00100 -0.00346
Tl2 -0.00097 0.00122 -0.00076
Tl3 -0.00903 -0.03245 -0.00723
Tl4 -0.00180 0.00425 -0.00074
Tl5 0.00502 -0.01167 -0.00829
K1 -0.00140 0.00005 0.00069
K2 0.00029 -0.00051 0.00006
K3 0.00278 0.00050 -0.00025
K4 0.00058 -0.00110 -0.00151
K5 0.00120 -0.00020 0.00293

F1 moved by -0.00527 -0.00655 0.01242
Rb1 -0.00074 -0.00047 -0.00057
Rb2 0.00070 -0.00012 0.00167
Rb3 0.00079 -0.00127 -0.00144
Rb4 0.00065 0.00099 -0.00144
Rb5 0.00140 0.00193 -0.00192
Rb6 0.00030 0.00038 -0.00014
Cs1 -0.00057 0.00017 0.00042
Cs2 0.00135 -0.00258 0.00315
Cs3 -0.00515 -0.00516 0.01061
Cs4 0.00066 0.00068 -0.00046
Cs5 0.00046 -0.00109 -0.00109
Cl1 0.00062 0.00076 0.00095
Cl2 0.00065 -0.00026 0.00117
Cl3 0.00036 -0.00253 0.00018
Cl4 0.00029 -0.00024 0.00166
Cl5 0.00039 -0.00052 0.00170
Cl6 0.00075 0.00075 -0.00013
Cl7 0.00015 -0.00205 -0.00120
Cl8 -0.00005 0.00207 0.00063
Cl9 -0.00124 -0.00107 -0.00012
Cl10 -0.00094 -0.00060 0.00264
Cl11 -0.00064 0.00008 -0.00019
Cl12 0.00044 -0.00197 0.00122
Cl13 -0.00217 -0.00162 0.00146
Cl14 0.00049 0.00101 -0.00033
Cl15 -0.00095 -0.00066 -0.00163
Cl16 -0.00115 0.00278 0.00306
Cl17 -0.00269 0.00045 -0.00318
Cl18 -0.00231 0.00047 0.00144
Au1 0.00011 0.00016 -0.00028
Au2 0.00078 0.00012 -0.00035
Au3 0.00036 0.00107 0.00032
Au4 -0.00045 -0.00036 -0.00021
Au5 0.00043 0.00119 -0.00011
Au6 -0.00043 0.00035 0.00062
F1 0.02428 0.00772 -0.03533
F2 0.00087 -0.00155 0.00141
F3 -0.00059 -0.00106 0.00004
F4 0.00249 0.00550 0.00151
F5 -0.00179 0.00113 -0.00122
F6 -0.00018 0.00105 -0.00027
F7 -0.00082 -0.00016 -0.00008
F8 0.00012 0.00115 0.00096
F9 -0.00016 -0.00157 0.00017
Tl1 -0.00003 -0.00094 -0.00380
Tl2 -0.00102 0.00070 -0.00103
Tl3 -0.00637 -0.01447 0.00069
Tl4 -0.00002 0.00146 -0.00150
Tl5 -0.01049 0.00956 0.01952
K1 0.00102 -0.00098 0.00028
K2 0.00109 0.00055 0.00137
K3 0.00006 -0.00137 -0.00021
K4 -0.00096 0.00078 -0.00109
K5 -0.00015 -0.00029 0.00043

F1 moved by 0.00527 0.00655 -0.01242
Rb1 -0.00102 -0.00025 0.00040
Rb2 0.00205 -0.00011 -0.00073
Rb3 0.00048 0.00100 0.00093
Rb4 -0.00006 -0.00061 0.00099
Rb5 -0.00077 0.00087 -0.00258
Rb6 0.00118 0.00079 -0.00091
Cs1 -0.00004 -0.00036 0.00095
Cs2 -0.00171 0.00032 -0.00185
Cs3 0.00616 0.00586 -0.00878
Cs4 0.00084 -0.00079 -0.00033
Cs5 -0.00081 0.00002 0.00000
Cl1 0.00010 0.00059 0.00028
Cl2 -0.00004 0.00064 -0.00132
Cl3 -0.00141 0.00094 -0.00068
Cl4 0.00017 0.00002 0.00082
Cl5 0.00072 -0.00086 0.00180
Cl6 0.00067 0.00142 -0.00005
Cl7 -0.00011 0.00145 0.00044
Cl8 0.00010 -0.00272 -0.00096
Cl9 -0.00097 -0.00090 -0.00008
Cl10 0.00115 -0.00109 -0.00158
Cl11 0.00011 0.00033 -0.00016
Cl12 0.00152 -0.00027 -0.00028
Cl13 0.00286 0.00235 -0.00101
Cl14 -0.00095 -0.00085 0.00020
Cl15 -0.00071 -0.00052 -0.00148
Cl16 -0.00112 0.00324 0.00274
Cl17 -0.00019 -0.00026 0.00176
Cl18 -0.00046 0.00073 -0.00223
Au1 -0.00102 -0.00030 0.00136
Au2 0.00068 -0.00007 0.00008
Au3 0.00038 -0.00093 0.00068
Au4 0.00000 -0.00055 -0.00079
Au5 0.00030 0.00119 -0.00049
Au6 -0.00114 -0.00039 0.00026
F1 -0.02494 -0.00529 0.03494
F2 0.00051 -0.00169 0.00067
F3 0.00029 -0.00119 0.00081
F4 -0.00266 -0.00427 -0.00174
F5 0.00169 -0.00022 0.00024
F6 -0.00007 0.00030 -0.00039
F7 -0.00087 -0.00010 0.00011
F8 0.00055 0.00020 0.00154
F9 -0.00032 -0.00058 0.00053
Tl1 0.00018 -0.00091 -0.00318
Tl2 -0.00133 0.00092 -0.00133
Tl3 0.00698 0.01048 -0.00070
Tl4 0.00062 0.00029 -0.00119
Tl5 0.01137 -0.00826 -0.01819
K1 -0.00148 0.00016 0.00031
K2 -0.00048 0.00056 0.00009
K3 -0.00016 -0.00153 -0.00017
K4 0.00308 0.00045 -0.00003
K5 0.00010 0.00078 0.00024

F2 moved by 0.01500 -0.00003 -0.00001
Rb1 -0.00103 -0.00075 0.00013
Rb2 0.00121 -0.00020 0.00014
Rb3 -0.00147 0.00035 -0.00011
Rb4 -0.00018 -0.00010 -0.00024
Rb5 0.00037 0.00178 -0.00172
Rb6 0.00140 0.00086 -0.00038
Cs1 0.00021 0.00020 0.00087
Cs2 -0.00037 -0.00102 0.00065
Cs3 -0.00039 0.00048 0.00037
Cs4 0.00053 0.00004 -0.00079
Cs5 0.00859 0.00301 -0.00474
Cl1 -0.00081 0.00118 0.00073
Cl2 0.00037 -0.00014 0.00012
Cl3 -0.00024 -0.00006 -0.00015
Cl4 0.00220 0.00254 -0.00263
Cl5 0.00079 -0.00069 0.00168
Cl6 0.00073 0.00152 0.00027
Cl7 -0.00002 -0.00026 -0.00031
Cl8 0.00195 -0.00002 -0.00043
Cl9 -0.00142 -0.00078 -0.00103
Cl10 0.00051 -0.00074 0.00047
Cl11 -0.00051 0.00014 -0.00028
Cl12 0.00133 -0.00129 0.00018
Cl13 0.00045 0.00049 0.00040
Cl14 0.00076 0.00106 0.00099
Cl15 -0.00096 -0.00065 -0.00182
Cl16 -0.00136 0.00014 0.00221
Cl17 -0.00168 0.00029 -0.00004
Cl18 -0.00078 0.00058 -0.00021
Au1 -0.00057 -0.00010 0.00058
Au2 0.00083 -0.00007 0.00202
Au3 0.00040 -0.00010 0.00042
Au4 -0.00061 -0.00089 -0.00010
Au5 0.00054 0.00114 -0.00020
Au6 -0.00073 0.00001 0.00030
F1 0.00003 0.00094 0.00041
F2 -0.02994 0.01582 -0.01225
F3 -0.00019 -0.00174 0.00000
F4 0.00257 -0.00038 0.00240
F5 0.00033 -0.00055 -0.00214
F6 0.00053 -0.00014 -0.00254
F7 -0.00073 -0.00019 0.00018
F8 -0.00148 0.00012 0.00270
F9 0.00067 -0.00323 0.00118
Tl1 0.00648 -0.01123 0.00829
Tl2 -0.00087 0.00097 0.00110
Tl3 -0.00055 -0.00121 -0.00169
Tl4 -0.00039 0.00109 -0.00163
Tl5 -0.00005 0.00085 0.00055
K1 -0.00051 -0.00013 0.00044
K2 0.00093 0.00054 0.00105
K3 0.00042 -0.00114 -0.00054
K4 0.00521 0.00150 0.00149
K5 0.00751 -0.00984 0.00362

F2 moved by -0.01500 0.00003 0.00001
Rb1 -0.00073 0.00002 -0.00030
Rb2 0.00154 -0.00004 0.00080
Rb3 0.00276 -0.00061 -0.00040
Rb4 0.00078 0.00048 -0.00020
Rb5 0.00025 0.00102 -0.00279
Rb6 0.00007 0.00032 -0.00066
Cs1 -0.00083 -0.00041 0.00051
Cs2 0.00001 -0.00122 0.00065
Cs3 0.00190 0.00068 0.00060
Cs4 0.00099 -0.00015 0.00003
Cs5 -0.00852 -0.00384 0.00330
Cl1 0.00153 0.00017 0.00051
Cl2 0.00025 0.00054 -0.00027
Cl3 -0.00082 -0.00151 -0.00035
Cl4 -0.00181 -0.00281 0.00518
Cl5 0.00033 -0.00069 0.00182
Cl6 0.00068 0.00065 -0.00048
Cl7 0.00006 -0.00033 -0.00043
Cl8 -0.00190 -0.00065 0.00011
Cl9 -0.00078 -0.00119 0.00083
Cl10 -0.00030 -0.00095 0.00060
Cl11 -0.00002 0.00026 -0.00007
Cl12 0.00065 -0.00094 0.00075
Cl13 0.00016 0.00023 0.00008
Cl14 -0.00120 -0.00088 -0.00111
Cl15 -0.00070 -0.00052 -0.00129
Cl16 -0.00095 0.00588 0.00360
Cl17 -0.00119 -0.00010 -0.00139
Cl18 -0.00197 0.00061 -0.00061
Au1 -0.00034 -0.00004 0.00051
Au2 0.00062 0.00012 -0.00229
Au3 0.00034 0.00023 0.00058
Au4 0.00016 -0.00004 -0.00092
Au5 0.00019 0.00123 -0.00041
Au6 -0.00081 -0.00005 0.00057
F1 -0.00060 0.00030 -0.00064
F2 0.03135 -0.01972 0.01513
F3 -0.00012 -0.00052 0.00085
F4 -0.00281 0.00156 -0.00268
F5 -0.00041 0.00144 0.00116
F6 -0.00077 0.00149 0.00190
F7 -0.00095 -0.00004 -0.00017
F8 0.00220 0.00118 -0.00017
F9 -0.00116 0.00113 -0.00045
Tl1 -0.00659 0.00954 -0.01545
Tl2 -0.00150 0.00065 -0.00348
Tl3 0.00120 -0.00264 0.00156
Tl4 0.00101 0.00061 -0.00106
Tl5 0.00039 0.00109 0.00157
K1 0.00005 -0.00070 0.00014
K2 -0.00031 0.00057 0.00042
K3 -0.00054 -0.00178 0.00016
K4 -0.00316 -0.00034 -0.00280
K5 -0.00764 0.01074 -0.00311

F2 moved by -0.00007 0.01500 0.00002
Rb1 -0.00129 -0.00099 0.00042
Rb2 0.00134 -0.00021 0.00024
Rb3 0.00202 0.00053 -0.00070
Rb4 0.00026 -0.00027 -0.00020
Rb5 0.00054 0.00161 -0.00299
Rb6 0.00065 -0.00085 -0.00200
Cs1 -0.00060 -0.00191 0.00046
Cs2 -0.00045 -0.00201 0.00202
Cs3 0.00085 0.00122 0.00030
Cs4 0.00174 0.00038 0.00040
Cs5 0.00023 0.00217 -0.00033
Cl1 0.00179 0.00317 0.00038
Cl2 0.00000 0.00131 -0.00007
Cl3 -0.00029 -0.00031 0.00001
Cl4 0.00265 -0.00011 0.00025
Cl5 0.00059 -0.00104 0.00199
Cl6 0.00056 -0.00036 -0.00258
Cl7 -0.00002 -0.00053 -0.00010
Cl8 0.00059 -0.00001 -0.00072
Cl9 -0.00095 -0.00085 -0.00101
Cl10 0.00012 -0.00039 0.00050
Cl11 -0.00010 0.00085 -0.00019
Cl12 0.00064 -0.00069 0.00074
Cl13 0.00037 0.00069 -0.00025
Cl14 0.00084 -0.00001 0.00128
Cl15 -0.00075 -0.00032 -0.00145
Cl16 -0.00498 0.00955 0.00564
Cl17 -0.00150 0.00002 -0.00030
Cl18 -0.00198 0.00019 -0.00035
Au1 -0.00014 -0.00032 0.00045
Au2 0.00101 -0.00014 0.00052
Au3 0.00046 0.00094 0.00020
Au4 -0.00059 -0.00085 -0.00038
Au5 0.00016 0.00130 -0.00037
Au6 0.00055 0.00023 0.00096
F1 -0.00071 0.00004 -0.00051
F2 0.01870 -0.07226 0.04401
F3 -0.00010 -0.00144 0.00086
F4 -0.00147 -0.00106 -0.00156
F5 0.00055 -0.00056 -0.00197
F6 -0.00179 0.00066 0.00366
F7 -0.00105 0.00001 -0.00067
F8 -0.00034 0.00023 -0.00284
F9 -0.00232 0.00300 -0.00123
Tl1 -0.00989 0.03425 -0.04109
Tl2 -0.00121 0.00269 -0.00417
Tl3 0.00143 -0.00164 0.00147
Tl4 0.00150 -0.00016 -0.00054
Tl5 0.00027 0.00073 0.00125
K1 0.00002 -0.00077 -0.00023
K2 0.00014 0.00077 0.00156
K3 -0.00024 -0.00262 0.00131
K4 0.00324 0.00671 0.00352
K5 -0.01107 0.01944 -0.00562

F2 moved by 0.00007 -0.01500 -0.00002
Rb1 -0.00047 0.00027 -0.00059
Rb2 0.00141 -0.00004 0.00071
Rb3 -0.00073 -0.00077 0.00019
Rb4 0.00033 0.00064 -0.00024
Rb5 0.00007 0.00117 -0.00152
Rb6 0.00082 0.00201 0.00094
Cs1 -0.00002 0.00170 0.00091
Cs2 0.00010 -0.00023 -0.00074
Cs3 0.00065 -0.00006 0.00066
Cs4 -0.00024 -0.00049 -0.00117
Cs5 -0.00054 -0.00322 -0.00078
Cl1 -0.00105 -0.00181 0.00085
Cl2 0.00062 -0.00091 -0.00008
Cl3 -0.00077 -0.00124 -0.00051
Cl4 -0.00220 -0.00009 0.00222
Cl5 0.00052 -0.00033 0.00151
Cl6 0.00086 0.00256 0.00242
Cl7 0.00006 -0.00005 -0.00064
Cl8 -0.00057 -0.00067 0.00041
Cl9 -0.00126 -0.00112 0.00081
Cl10 0.00008 -0.00130 0.00057
Cl11 -0.00044 -0.00045 -0.00016
Cl12 0.00133 -0.00154 0.00020
Cl13 0.00024 0.00003 0.00074
Cl14 -0.00128 0.00016 -0.00141
Cl15 -0.00092 -0.00086 -0.00166
Cl16 0.00283 -0.00375 0.00006
Cl17 -0.00137 0.00017 -0.00111
Cl18 -0.00077 0.00101 -0.00048
Au1 -0.00078 0.00017 0.00064
Au2 0.00046 0.00019 -0.00077
Au3 0.00028 -0.00083 0.00081
Au4 0.00014 -0.00007 -0.00064
Au5 0.00058 0.00107 -0.00024
Au6 -0.00213 -0.00029 -0.00009
F1 0.00013 0.00119 0.00028
F2 -0.01695 0.06910 -0.04328
F3 -0.00021 -0.00081 -0.00001
F4 0.00126 0.00219 0.00133
F5 -0.00064 0.00146 0.00102
F6 0.00153 0.00068 -0.00428
F7 -0.00064 -0.00023 0.00068
F8 0.00107 0.00105 0.00536
F9 0.00182 -0.00506 0.00194
Tl1 0.01049 -0.03715 0.03626
Tl2 -0.00114 -0.00105 0.00180
Tl3 -0.00076 -0.00219 -0.00160
Tl4 -0.00086 0.00186 -0.00216
Tl5 0.00006 0.00121 0.00086
K1 -0.00048 -0.00006 0.00081
K2 0.00047 0.00035 -0.00010
K3 0.00011 -0.00031 -0.00167
K4 -0.00122 -0.00550 -0.00485
K5 0.01012 -0.01772 0.00579

F2 moved by -0.00527 -0.00655 0.01242
Rb1 -0.00042 0.00064 -0.00080
Rb2 0.00126 -0.00048 0.00028
Rb3 0.00035 -0.00063 0.00092
Rb4 0.00062 0.00072 0.00006
Rb5 0.00057 0.00049 -0.00258
Rb6 0.00054 0.00092 0.00052
Cs1 -0.00028 0.00094 0.00124
Cs2 0.00030 0.00029 -0.00174
Cs3 0.00062 -0.00022 0.00053
Cs4 -0.00064 -0.00032 -0.00124
Cs5 -0.00435 -0.00391 0.00267
Cl1 -0.00028 -0.00189 0.00003
Cl2 0.00118 -0.00124 -0.00058
Cl3 -0.00023 -0.00030 -0.00060
Cl4 -0.00395 -0.00147 0.00239
Cl5 0.00025 -0.00028 0.00156
Cl6 0.00104 0.00253 0.00282
Cl7 0.00015 0.00030 -0.00040
Cl8 -0.00169 -0.00117 0.00070
Cl9 -0.00134 -0.00146 0.00165
Cl10 0.00007 -0.00100 0.00038
Cl11 -0.00060 -0.00048 -0.00009
Cl12 0.00104 -0.00128 0.00036
Cl13 0.00027 -0.00012 0.00091
Cl14 0.00011 0.00092 -0.00123
Cl15 -0.00086 -0.00068 -0.00105
Cl16 -0.00114 0.00390 -0.00030
Cl17 -0.00138 0.00078 0.00031
Cl18 -0.00133 0.00091 -0.00100
Au1 -0.00075 0.00000 0.00101
Au2 0.00078 0.00044 -0.00156
Au3 0.00032 -0.00098 0.00075
Au4 -0.00007 -0.00055 -0.00015
Au5 0.00017 0.00105 -0.00033
Au6 -0.00017 -0.00007 0.00073
F1 0.00025 0.00120 0.00067
F2 -0.00833 0.06055 -0.07118
F3 -0.00043 0.00077 0.00082
F4 0.00212 0.00058 0.00038
F5 -0.00148 0.00180 0.00253
F6 0.00022 0.00164 -0.00312
F7 -0.00079 -0.00030 0.00095
F8 0.00254 -0.00194 0.00708
F9 0.00132 -0.00375 0.00134
Tl1 0.01304 -0.04798 0.05500
Tl2 -0.00063 -0.00199 -0.00065
Tl3 -0.00127 -0.00166 -0.00189
Tl4 -0.00062 0.00163 -0.00216
Tl5 -0.00017 0.00114 0.00044
K1 0.00000 -0.00054 0.00042
K2 0.00070 0.00067 -0.00136
K3 -0.00006 0.00014 -0.00153
K4 -0.00011 -0.00143 0.00148
K5 0.00357 -0.00681 0.00456

F2 moved by 0.00527 0.00655 -0.01242
Rb1 -0.00135 -0.00137 0.00062
Rb2 0.00148 0.00023 0.00066
Rb3 0.00090 0.00038 -0.00143
Rb4 -0.00003 -0.00034 -0.00049
Rb5 0.00004 0.00231 -0.00194
Rb6 0.00094 0.00027 -0.00156
Cs1 -0.00034 -0.00114 0.00014
Cs2 -0.00065 -0.00252 0.00301
Cs3 0.00087 0.00138 0.00043
Cs4 0.00213 0.00019 0.00047
Cs5 0.00455 0.00306 -0.00408
Cl1 0.00099 0.00324 0.00122
Cl2 -0.00054 0.00162 0.00042
Cl3 -0.00082 -0.00125 0.00010
Cl4 0.00432 0.00122 0.00009
Cl5 0.00086 -0.00109 0.00194
Cl6 0.00038 -0.00033 -0.00298
Cl7 -0.00011 -0.00089 -0.00035
Cl8 0.00176 0.00050 -0.00101
Cl9 -0.00087 -0.00050 -0.00186
Cl10 0.00014 -0.00070 0.00069
Cl11 0.00005 0.00088 -0.00027
Cl12 0.00093 -0.00095 0.00057
Cl13 0.00034 0.00084 -0.00043
Cl14 -0.00058 -0.00076 0.00109
Cl15 -0.00080 -0.00049 -0.00206
Cl16 -0.00118 0.00218 0.00610
Cl17 -0.00150 -0.00060 -0.00172
Cl18 -0.00142 0.00029 0.00016
Au1 -0.00017 -0.00015 0.00009
Au2 0.00071 -0.00039 0.00131
Au3 0.00042 0.00109 0.00026
Au4 -0.00038 -0.00037 -0.00087
Au5 0.00057 0.00132 -0.00028
Au6 -0.00140 0.00003 0.00016
F1 -0.00082 0.00004 -0.00089
F2 0.00828 -0.06110 0.07001
F3 0.00013 -0.00302 0.00003
F4 -0.00231 0.00057 -0.00058
F5 0.00140 -0.00093 -0.00351
F6 -0.00045 -0.00030 0.00244
F7 -0.00090 0.00008 -0.00093
F8 -0.00187 0.00328 -0.00462
F9 -0.00179 0.00162 -0.00060
Tl1 -0.01161 0.04297 -0.05828
Tl2 -0.00174 0.00361 -0.00165
Tl3 0.00193 -0.00218 0.00173
Tl4 0.00124 0.00008 -0.00054
Tl5 0.00051 0.00081 0.00167
K1 -0.00046 -0.00028 0.00016
K2 -0.00008 0.00045 0.00284
K3 -0.00006 -0.00307 0.00115
K4 0.00219 0.00264 -0.00272
K5 -0.00384 0.00756 -0.00393

F3 moved by 0.01500 -0.00003 -0.00001
Rb1 -0.00073 -0.00044 -0.00031
Rb2 -0.00022 -0.00008 0.00067
Rb3 0.00058 -0.00072 -0.00100
Rb4 0.00036 0.00062 -0.00033
Rb5 0.00166 0.00145 -0.00287
Rb6 0.00895 0.00442 -0.00618
Cs1 -0.00018 -0.00037 0.00114
Cs2 -0.00006 -0.00143 0.00051
Cs3 0.00068 0.00011 -0.00006
Cs4 0.00018 -0.00020 -0.00039
Cs5 -0.00016 -0.00040 -0.00040
Cl1 0.00085 0.00060 -0.00065
Cl2 0.00082 0.00048 -0.00013
Cl3 -0.00021 -0.00083 -0.00025
Cl4 -0.00018 -0.00067 0.00028
Cl5 0.00105 0.00029 0.00223
Cl6 0.00058 0.00083 -0.00031
Cl7 0.00686 -0.00024 0.00259
Cl8 0.00011 -0.00029 0.00006
Cl9 -0.00145 -0.00104 0.00037
Cl10 0.00132 -0.00080 0.00133
Cl11 -0.00174 -0.00074 0.00009
Cl12 0.00082 -0.00115 0.00053
Cl13 0.00047 0.00028 0.00033
Cl14 0.00041 0.00001 -0.00037
Cl15 -0.00126 -0.00011 -0.00256
Cl16 -0.00124 0.00295 0.00268
Cl17 0.00112 -0.00100 -0.00206
Cl18 -0.00133 0.00065 -0.00032
Au1 -0.00053 -0.00001 0.00069
Au2 0.00063 -0.00076 0.00000
Au3 0.00128 0.00106 0.00105
Au4 -0.00082 -0.00092 -0.00036
Au5 0.00107 0.00154 -0.00034
Au6 -0.00072 0.00001 0.00045
F1 0.00025 0.00083 -0.00031
F2 0.00066 -0.00157 0.00072
F3 -0.03639 0.00760 -0.00536
F4 0.00000 0.00071 -0.00005
F5 -0.00071 0.00020 -0.00041
F6 -0.00303 0.00311 0.00284
F7 0.00016 -0.00001 -0.00034
F8 0.00037 0.00046 0.00111
F9 -0.00007 -0.00122 0.00045
Tl1 -0.00029 -0.00077 -0.00305
Tl2 0.00285 -0.00640 -0.00243
Tl3 0.00008 -0.00194 -0.00012
Tl4 -0.00021 0.00106 -0.00148
Tl5 -0.00131 0.00116 0.00094
K1 0.01714 -0.00704 0.00968
K2 0.00053 0.00166 0.00095
K3 -0.00012 -0.00200 0.00025
K4 0.00086 0.00079 -0.00001
K5 0.00029 0.00031 0.00047

F3 moved by -0.01500 0.00003 0.00001
Rb1 -0.00103 -0.00028 0.00015
Rb2 0.00296 -0.00015 0.00027
Rb3 0.00068 0.00047 0.00050
Rb4 0.00023 -0.00026 -0.00011
Rb5 -0.00105 0.00130 -0.00181
Rb6 -0.00713 -0.00302 0.00471
Cs1 -0.00044 0.00016 0.00024
Cs2 -0.00028 -0.00081 0.00077
Cs3 0.00083 0.00104 0.00101
Cs4 0.00133 0.00009 -0.00037
Cs5 -0.00020 -0.00065 -0.00068
Cl1 -0.00013 0.00074 0.00187
Cl2 -0.00020 -0.00008 -0.00002
Cl3 -0.00085 -0.00073 -0.00023
Cl4 0.00065 0.00047 0.00221
Cl5 0.00004 -0.00168 0.00125
Cl6 0.00083 0.00136 0.00012
Cl7 -0.00658 -0.00031 -0.00322
Cl8 -0.00008 -0.00040 -0.00037
Cl9 -0.00076 -0.00092 -0.00059
Cl10 -0.00113 -0.00089 -0.00027
Cl11 0.00121 0.00114 -0.00043
Cl12 0.00115 -0.00108 0.00040
Cl13 0.00015 0.00045 0.00015
Cl14 -0.00087 0.00015 0.00024
Cl15 -0.00039 -0.00107 -0.00054
Cl16 -0.00102 0.00308 0.00312
Cl17 -0.00402 0.00121 0.00066
Cl18 -0.00142 0.00054 -0.00051
Au1 -0.00038 -0.00014 0.00040
Au2 0.00084 0.00081 -0.00026
Au3 -0.00051 -0.00092 -0.00002
Au4 0.00037 0.00001 -0.00066
Au5 -0.00033 0.00084 -0.00026
Au6 -0.00086 -0.00006 0.00042
F1 -0.00083 0.00043 0.00009
F2 0.00072 -0.00168 0.00138
F3 0.03664 -0.01082 0.00731
F4 -0.00022 0.00046 -0.00018
F5 0.00062 0.00068 -0.00055
F6 0.00284 -0.00174 -0.00342
F7 -0.00185 -0.00022 0.00037
F8 0.00035 0.00085 0.00142
F9 -0.00041 -0.00089 0.00028
Tl1 0.00046 -0.00109 -0.00394
Tl2 -0.00537 0.00821 0.00016
Tl3 0.00058 -0.00192 -0.00003
Tl4 0.00083 0.00065 -0.00122
Tl5 0.00165 0.00077 0.00118
K1 -0.01861 0.00674 -0.00988
K2 0.00007 -0.00056 0.00052
K3 -0.00001 -0.00091 -0.00064
K4 0.00127 0.00046 -0.00114
K5 -0.00034 0.00019 0.00016

F3 moved by -0.00007 0.01500 0.00002
Rb1 -0.00075 -0.00037 0.00062
Rb2 0.00127 0.00095 0.00054
Rb3 0.00008 0.00066 -0.00066
Rb4 0.00030 -0.00107 -0.00011
Rb5 0.00073 0.00356 -0.00052
Rb6 0.00041 0.00340 0.00032
Cs1 -0.00052 -0.00054 0.00176
Cs2 -0.00095 -0.00336 0.00042
Cs3 0.00015 0.00030 -0.00039
Cs4 0.00073 -0.00035 -0.00038
Cs5 0.00024 -0.00081 -0.00122
Cl1 0.00080 0.00044 -0.00078
Cl2 0.00060 0.00098 -0.00053
Cl3 -0.00056 -0.00071 0.00004
Cl4 0.00156 0.00210 0.00408
Cl5 0.00145 -0.00148 0.00233
Cl6 -0.00031 0.00123 -0.00112
Cl7 0.00158 -0.00294 0.00031
Cl8 0.00010 -0.00005 -0.00005
Cl9 -0.00109 0.00036 -0.00173
Cl10 -0.00073 -0.00109 -0.00010
Cl11 -0.00094 0.00519 -0.00265
Cl12 0.00107 -0.00122 0.00069
Cl13 0.00049 0.00153 0.00023
Cl14 -0.00047 -0.00097 0.00015
Cl15 -0.00111 -0.00099 -0.00290
Cl16 -0.00156 0.00363 0.00484
Cl17 -0.00409 0.00005 0.00042
Cl18 -0.00127 0.00076 -0.00014
Au1 -0.00047 -0.00019 0.00077
Au2 0.00087 -0.00027 -0.00040
Au3 0.00001 0.00261 0.00045
Au4 0.00002 0.00001 -0.00089
Au5 0.00235 0.00344 -0.00112
Au6 -0.00132 -0.00037 0.00053
F1 -0.00008 0.00115 0.00033
F2 0.00009 -0.00194 0.00289
F3 0.00890 -0.06302 -0.01960
F4 0.00005 0.00059 0.00045
F5 0.00028 0.00297 0.00145
F6 0.00118 -0.00466 0.00234
F7 -0.00001 -0.00007 -0.00058
F8 0.00022 0.00114 0.00163
F9 -0.00047 -0.00119 -0.00012
Tl1 0.00268 -0.00262 -0.00670
Tl2 -0.01150 0.05319 0.01769
Tl3 0.00020 -0.00232 -0.00041
Tl4 0.00042 0.00079 -0.00068
Tl5 0.00047 0.00020 0.00122
K1 -0.00339 0.00390 -0.00121
K2 0.00130 -0.00220 0.00003
K3 -0.00037 -0.00181 0.00046
K4 0.00127 0.00032 -0.00178
K5 0.00010 0.00118 -0.00023

F3 moved by 0.00007 -0.01500 -0.00002
Rb1 -0.00101 -0.00035 -0.00080
Rb2 0.00148 -0.00120 0.00040
Rb3 0.00120 -0.00093 0.00015
Rb4 0.00031 0.00146 -0.00032
Rb5 -0.00013 -0.00079 -0.00399
Rb6 0.00116 -0.00219 -0.00144
Cs1 -0.00010 0.00035 -0.00038
Cs2 0.00058 0.00112 0.00085
Cs3 0.00136 0.00087 0.00137
Cs4 0.00078 0.00023 -0.00039
Cs5 -0.00061 -0.00026 0.00013
Cl1 -0.00008 0.00091 0.00203
Cl2 0.00003 -0.00060 0.00038
Cl3 -0.00050 -0.00086 -0.00055
Cl4 -0.00114 -0.00235 -0.00166
Cl5 -0.00034 0.00012 0.00116
Cl6 0.00174 0.00096 0.00096
Cl7 -0.00161 0.00236 -0.00107
Cl8 -0.00007 -0.00063 -0.00026
Cl9 -0.00112 -0.00234 0.00155
Cl10 0.00094 -0.00059 0.00117
Cl11 0.00039 -0.00476 0.00226
Cl12 0.00090 -0.00101 0.00024
Cl13 0.00011 -0.00083 0.00026
Cl14 0.00002 0.00114 -0.00028
Cl15 -0.00054 -0.00017 -0.00021
Cl16 -0.00070 0.00238 0.00093
Cl17 0.00122 0.00011 -0.00185
Cl18 -0.00148 0.00044 -0.00069
Au1 -0.00045 0.00005 0.00033
Au2 0.00062 0.00038 0.00015
Au3 0.00076 -0.00254 0.00057
Au4 -0.00047 -0.00094 -0.00012
Au5 -0.00171 -0.00114 0.00056
Au6 -0.00026 0.00033 0.00034
F1 -0.00048 0.00008 -0.00056
F2 0.00131 -0.00130 -0.00084
F3 -0.00962 0.06487 0.02230
F4 -0.00027 0.00058 -0.00069
F5 -0.00036 -0.00210 -0.00239
F6 -0.00142 0.00612 -0.00289
F7 -0.00168 -0.00015 0.00060
F8 0.00049 0.00018 0.00090
F9 -0.00001 -0.00093 0.00086
Tl1 -0.00258 0.00082 -0.00021
Tl2 0.00978 -0.05572 -0.02183
Tl3 0.00047 -0.00153 0.00027
Tl4 0.00021 0.00092 -0.00202
Tl5 -0.00014 0.00176 0.00089
K1 0.00278 -0.00471 0.00171
K2 -0.00067 0.00331 0.00142
K3 0.00025 -0.00112 -0.00085
K4 0.00086 0.00093 0.00066
K5 -0.00015 -0.00071 0.00087

F3 moved by -0.00527 -0.00655 0.01242
Rb1 -0.00108 0.00009 -0.00048
Rb2 0.00194 -0.00042 0.00051
Rb3 0.00007 -0.00071 -0.00052
Rb4 -0.00013 0.00061 -0.00063
Rb5 -0.00048 0.00567 0.02101
Rb6 -0.00648 -0.00476 0.00773
Cs1 -0.00002 0.00073 -0.00066
Cs2 -0.00002 -0.00058 0.00141
Cs3 0.00029 0.00031 0.00053
Cs4 0.00100 0.00022 -0.00027
Cs5 -0.00005 -0.00113 -0.00091
Cl1 -0.00050 0.00074 0.00270
Cl2 -0.00051 -0.00056 0.00033
Cl3 -0.00056 -0.00094 -0.00001
Cl4 0.00004 -0.00046 0.00118
Cl5 0.00013 -0.00059 0.00066
Cl6 0.00071 0.00120 -0.00002
Cl7 -0.00036 0.00074 -0.00189
Cl8 0.00008 -0.00034 -0.00008
Cl9 -0.00089 -0.00129 -0.00033
Cl10 0.00057 -0.00088 0.00086
Cl11 0.00060 -0.00268 0.00048
Cl12 0.00120 -0.00145 0.00114
Cl13 0.00041 0.00012 0.00011
Cl14 -0.00052 0.00079 -0.00028
Cl15 -0.00100 -0.00158 -0.00034
Cl16 -0.00142 0.00293 0.00379
Cl17 -0.00283 0.00104 -0.00147
Cl18 -0.00124 0.00063 -0.00038
Au1 -0.00013 0.00008 -0.00010
Au2 0.00078 0.00066 0.00009
Au3 0.00041 -0.00061 0.00066
Au4 -0.00016 -0.00060 -0.00034
Au5 -0.00039 0.00040 0.00041
Au6 -0.00108 -0.00005 0.00023
F1 -0.00036 0.00059 -0.00039
F2 0.00062 -0.00115 0.00078
F3 0.00308 0.00582 -0.04609
F4 -0.00006 0.00085 0.00015
F5 0.00042 0.00258 -0.00139
F6 0.00205 0.00867 0.00681
F7 -0.00188 -0.00039 0.00062
F8 0.00029 0.00080 0.00147
F9 0.00006 -0.00135 0.00124
Tl1 -0.00004 -0.00085 -0.00330
Tl2 0.00081 -0.00896 0.00078
Tl3 0.00039 -0.00190 -0.00013
Tl4 0.00025 0.00111 -0.00199
Tl5 0.00062 0.00095 0.00159
K1 0.00360 -0.00352 0.00560
K2 0.00013 0.00040 0.00152
K3 0.00014 -0.00072 -0.00091
K4 0.00136 0.00032 -0.00073
K5 0.00016 -0.00058 -0.00074

F3 moved by 0.00527 0.00655 -0.01242
Rb1 -0.00069 -0.00080 0.00032
Rb2 0.00082 0.00017 0.00043
Rb3 0.00120 0.00045 0.00001
Rb4 0.00072 -0.00024 0.00019
Rb5 0.00114 -0.00249 -0.02450
Rb6 0.00876 0.00632 -0.00952
Cs1 -0.00059 -0.00095 0.00204
Cs2 -0.00033 -0.00166 -0.00013
Cs3 0.00121 0.00084 0.00044
Cs4 0.00052 -0.00033 -0.00049
Cs5 -0.00032 0.00007 -0.00018
Cl1 0.00124 0.00059 -0.00149
Cl2 0.00114 0.00097 -0.00048
Cl3 -0.00050 -0.00062 -0.00049
Cl4 0.00043 0.00026 0.00133
Cl5 0.00097 -0.00079 0.00283
Cl6 0.00070 0.00099 -0.00017
Cl7 0.00036 -0.00134 0.00113
Cl8 -0.00005 -0.00034 -0.00023
Cl9 -0.00131 -0.00068 0.00011
Cl10 -0.00035 -0.00081 0.00021
Cl11 -0.00116 0.00310 -0.00083
Cl12 0.00078 -0.00078 -0.00020
Cl13 0.00020 0.00060 0.00037
Cl14 0.00007 -0.00064 0.00016
Cl15 -0.00066 0.00039 -0.00274
Cl16 -0.00085 0.00309 0.00203
Cl17 -0.00004 -0.00085 0.00004
Cl18 -0.00150 0.00057 -0.00045
Au1 -0.00079 -0.00023 0.00120
Au2 0.00068 -0.00060 -0.00035
Au3 0.00033 0.00074 0.00034
Au4 -0.00030 -0.00033 -0.00068
Au5 0.00110 0.00196 -0.00101
Au6 -0.00050 0.00000 0.00064
F1 -0.00022 0.00065 0.00017
F2 0.00076 -0.00211 0.00132
F3 -0.00400 -0.00898 0.04673
F4 -0.00016 0.00031 -0.00039
F5 -0.00050 -0.00166 0.00041
F6 -0.00240 -0.00744 -0.00757
F7 0.00018 0.00017 -0.00060
F8 0.00043 0.00051 0.00104
F9 -0.00055 -0.00076 -0.00051
Tl1 0.00021 -0.00101 -0.00371
Tl2 -0.00318 0.01081 -0.00311
Tl3 0.00027 -0.00195 -0.00001
Tl4 0.00038 0.00059 -0.00070
Tl5 -0.00029 0.00099 0.00052
K1 -0.00414 0.00269 -0.00499
K2 0.00048 0.00071 -0.00005
K3 -0.00026 -0.00219 0.00053
K4 0.00078 0.00093 -0.00041
K5 -0.00021 0.00108 0.00139

F4 moved by 0.01500 -0.00003 -0.00001
Rb1 -0.00142 0.00006 -0.00007
Rb2 0.00168 -0.00001 0.00061
Rb3 0.00936 -0.00503 -0.00861
Rb4 0.00055 0.00006 0.00001
Rb5 -0.00063 0.00123 -0.00239
Rb6 0.00055 0.00040 -0.00106
Cs1 -0.00030 -0.00017 0.00060
Cs2 -0.00039 -0.00086 -0.00030
Cs3 0.00741 0.00336 0.00148
Cs4 0.00062 -0.00019 -0.00013
Cs5 -0.00274 -0.00057 -0.00026
Cl1 0.00154 0.00141 0.00069
Cl2 0.00038 0.00017 -0.00006
Cl3 -0.00176 -0.00105 -0.00035
Cl4 0.00001 -0.00008 0.00153
Cl5 0.00036 -0.00057 0.00089
Cl6 0.00070 0.00118 0.00007
Cl7 0.00000 0.00042 0.00030
Cl8 0.00454 -0.00447 0.00234
Cl9 -0.00083 -0.00093 -0.00007
Cl10 0.00035 -0.00125 0.00032
Cl11 -0.00020 0.00021 -0.00016
Cl12 0.00127 -0.00084 0.00014
Cl13 0.00006 0.00039 0.00025
Cl14 0.00004 0.00022 0.00002
Cl15 -0.00077 -0.00055 -0.00167
Cl16 0.00024 0.00275 0.00357
Cl17 -0.00138 -0.00055 -0.00217
Cl18 -0.00049 0.00108 -0.00086
Au1 -0.00070 0.00000 0.00074
Au2 0.00055 0.00000 -0.00026
Au3 0.00028 -0.00026 0.00063
Au4 -0.00047 -0.00059 -0.00049
Au5 0.00064 0.00122 -0.00008
Au6 -0.00172 -0.00040 -0.00006
F1 -0.00158 -0.00073 0.00171
F2 0.00339 -0.00298 0.00416
F3 -0.00004 -0.00097 0.00061
F4 -0.05440 0.01605 0.00851
F5 0.00145 0.00016 -0.00020
F6 -0.00183 0.00059 0.00074
F7 -0.00108 0.00007 -0.00004
F8 0.00558 0.00436 -0.00361
F9 -0.00140 0.00031 -0.00012
Tl1 -0.00050 0.00021 -0.00532
Tl2 -0.00114 0.00077 -0.00166
Tl3 0.00739 -0.00118 -0.00003
Tl4 0.00122 0.00076 -0.00133
Tl5 0.00078 0.00089 0.00108
K1 -0.00002 -0.00016 0.00070
K2 -0.00054 0.00062 0.00167
K3 -0.00002 -0.00256 0.00048
K4 0.01996 -0.01344 -0.00363
K5 0.00545 0.00146 0.00113

F4 moved by -0.01500 0.00003 0.00001
Rb1 -0.00034 -0.00079 -0.00010
Rb2 0.00107 -0.00023 0.00033
Rb3 -0.00821 0.00498 0.00849
Rb4 0.00004 0.00032 -0.00045
Rb5 0.00124 0.00157 -0.00212
Rb6 0.00093 0.00077 0.00001
Cs1 -0.00032 -0.00003 0.00078
Cs2 0.00002 -0.00138 0.00159
Cs3 -0.00625 -0.00252 -0.00064
Cs4 0.00089 0.00009 -0.00066
Cs5 0.00237 -0.00049 -0.00082
Cl1 -0.00081 -0.00006 0.00054
Cl2 0.00024 0.00022 -0.00008
Cl3 0.00069 -0.00052 -0.00015
Cl4 0.00044 -0.00014 0.00093
Cl5 0.00075 -0.00081 0.00261
Cl6 0.00072 0.00100 -0.00025
Cl7 0.00004 -0.00101 -0.00105
Cl8 -0.00462 0.00390 -0.00270
Cl9 -0.00138 -0.00104 -0.00014
Cl10 -0.00014 -0.00044 0.00075
Cl11 -0.00033 0.00020 -0.00019
Cl12 0.00070 -0.00139 0.00080
Cl13 0.00054 0.00034 0.00027
Cl14 -0.00049 -0.00005 -0.00015
Cl15 -0.00090 -0.00062 -0.00145
Cl16 -0.00249 0.00327 0.00225
Cl17 -0.00150 0.00074 0.00073
Cl18 -0.00226 0.00012 0.00004
Au1 -0.00021 -0.00014 0.00035
Au2 0.00091 0.00006 0.00001
Au3 0.00047 0.00039 0.00038
Au4 0.00002 -0.00033 -0.00053
Au5 0.00010 0.00115 -0.00053
Au6 0.00013 0.00035 0.00093
F1 0.00104 0.00202 -0.00192
F2 -0.00199 -0.00028 -0.00204
F3 -0.00026 -0.00128 0.00024
F4 0.05343 -0.01408 -0.00904
F5 -0.00154 0.00074 -0.00078
F6 0.00158 0.00076 -0.00139
F7 -0.00061 -0.00033 0.00005
F8 -0.00475 -0.00297 0.00603
F9 0.00091 -0.00243 0.00083
Tl1 0.00065 -0.00205 -0.00167
Tl2 -0.00122 0.00086 -0.00070
Tl3 -0.00672 -0.00285 0.00006
Tl4 -0.00061 0.00097 -0.00135
Tl5 -0.00044 0.00103 0.00103
K1 -0.00044 -0.00067 -0.00012
K2 0.00116 0.00049 -0.00019
K3 -0.00008 -0.00037 -0.00085
K4 -0.01692 0.01370 0.00230
K5 -0.00520 -0.00070 -0.00029

F4 moved by -0.00007 0.01500 0.00002
Rb1 -0.00062 -0.00085 -0.00009
Rb2 0.00139 -0.00101 -0.00015
Rb3 -0.00542 0.00569 0.00734
Rb4 -0.00010 -0.00056 0.00064
Rb5 0.00001 0.00091 -0.00273
Rb6 0.00067 0.00042 -0.00098
Cs1 -0.00026 -0.00118 0.00070
Cs2 0.00063 -0.00033 0.00074
Cs3 0.00294 0.00453 0.00049
Cs4 0.00069 -0.00122 0.00122
Cs5 -0.00011 0.00044 -0.00046
Cl1 0.00097 0.00119 0.00071
Cl2 0.00038 0.00026 -0.00037
Cl3 -0.00038 0.00256 -0.00024
Cl4 -0.00010 0.00002 -0.00117
Cl5 0.00082 -0.00068 0.00231
Cl6 0.00041 0.00183 -0.00028
Cl7 0.00001 0.00052 0.00034
Cl8 -0.00398 -0.00035 -0.00048
Cl9 -0.00107 -0.00090 -0.00097
Cl10 -0.00008 -0.00060 0.00068
Cl11 -0.00024 0.00039 -0.00027
Cl12 0.00113 -0.00045 0.00022
Cl13 0.00173 -0.00114 -0.00241
Cl14 -0.00043 0.00000 0.00000
Cl15 -0.00071 -0.00034 -0.00147
Cl16 -0.00210 0.00333 0.00214
Cl17 -0.00161 0.00035 0.00097
Cl18 -0.00109 0.00046 -0.00129
Au1 -0.00057 -0.00015 0.00088
Au2 0.00082 0.00004 0.00143
Au3 0.00019 -0.00067 0.00055
Au4 -0.00020 -0.00030 -0.00057
Au5 0.00013 0.00111 -0.00047
Au6 -0.00049 0.00001 0.00050
F1 -0.00164 -0.00504 0.00223
F2 -0.00030 -0.00324 -0.00024
F3 -0.00003 -0.00112 0.00081
F4 0.01482 -0.04735 0.00930
F5 0.00060 -0.00052 0.00008
F6 0.00018 0.00045 0.00134
F7 -0.00074 0.00169 0.00015
F8 0.00271 -0.00210 0.00123
F9 -0.00035 0.00110 0.00028
Tl1 0.00063 -0.00096 -0.00237
Tl2 -0.00150 0.00140 -0.00161
Tl3 0.00065 0.02394 -0.02142
Tl4 0.00131 -0.00155 -0.00167
Tl5 0.00036 0.00220 0.00064
K1 -0.00024 -0.00064 -0.00029
K2 -0.00009 0.00125 0.00046
K3 -0.00139 -0.00231 -0.00019
K4 -0.01144 0.01354 0.00171
K5 0.00309 0.00600 0.00205

F4 moved by 0.00007 -0.01500 -0.00002
Rb1 -0.00114 0.00013 -0.00009
Rb2 0.00136 0.00078 0.00110
Rb3 0.00656 -0.00597 -0.00765
Rb4 0.00069 0.00094 -0.00108
Rb5 0.00061 0.00189 -0.00178
Rb6 0.00081 0.00075 -0.00006
Cs1 -0.00036 0.00099 0.00067
Cs2 -0.00098 -0.00191 0.00054
Cs3 -0.00165 -0.00354 0.00041
Cs4 0.00081 0.00111 -0.00199
Cs5 -0.00025 -0.00151 -0.00062
Cl1 -0.00025 0.00016 0.00052
Cl2 0.00024 0.00013 0.00022
Cl3 -0.00068 -0.00415 -0.00026
Cl4 0.00055 -0.00023 0.00365
Cl5 0.00029 -0.00069 0.00119
Cl6 0.00101 0.00036 0.00010
Cl7 0.00002 -0.00111 -0.00109
Cl8 0.00399 -0.00034 0.00017
Cl9 -0.00114 -0.00107 0.00077
Cl10 0.00028 -0.00110 0.00039
Cl11 -0.00030 0.00001 -0.00008
Cl12 0.00085 -0.00178 0.00071
Cl13 -0.00111 0.00185 0.00289
Cl14 -0.00002 0.00017 -0.00014
Cl15 -0.00095 -0.00084 -0.00164
Cl16 -0.00016 0.00269 0.00367
Cl17 -0.00126 -0.00017 -0.00240
Cl18 -0.00165 0.00074 0.00047
Au1 -0.00034 0.00001 0.00021
Au2 0.00065 0.00002 -0.00169
Au3 0.00055 0.00080 0.00046
Au4 -0.00026 -0.00062 -0.00044
Au5 0.00061 0.00126 -0.00013
Au6 -0.00110 -0.00005 0.00037
F1 0.00106 0.00627 -0.00243
F2 0.00166 0.00001 0.00232
F3 -0.00028 -0.00113 0.00004
F4 -0.01570 0.04853 -0.00855
F5 -0.00069 0.00143 -0.00104
F6 -0.00044 0.00090 -0.00201
F7 -0.00095 -0.00193 -0.00013
F8 -0.00204 0.00340 0.00131
F9 -0.00013 -0.00321 0.00045
Tl1 -0.00048 -0.00089 -0.00460
Tl2 -0.00085 0.00022 -0.00074
Tl3 0.00002 -0.02726 0.02013
Tl4 -0.00069 0.00327 -0.00103
Tl5 -0.00002 -0.00025 0.00147
K1 -0.00022 -0.00018 0.00088
K2 0.00071 -0.00014 0.00100
K3 0.00128 -0.00060 -0.00019
K4 0.01437 -0.01277 -0.00299
K5 -0.00288 -0.00533 -0.00125

F4 moved by -0.00527 -0.00655 0.01242
Rb1 -0.00106 -0.00025 0.00010
Rb2 0.00142 0.00027 0.00052
Rb3 -0.00653 0.00392 0.01042
Rb4 0.00077 0.00104 -0.00091
Rb5 0.00068 0.00148 -0.00205
Rb6 0.00044 0.00027 -0.00053
Cs1 -0.00028 0.00041 0.00086
Cs2 -0.00183 -0.00160 0.00049
Cs3 -0.00054 -0.00069 0.00315
Cs4 0.00105 0.00198 -0.00316
Cs5 0.00039 -0.00091 -0.00003
Cl1 0.00023 0.00068 0.00023
Cl2 0.00037 0.00014 0.00044
Cl3 -0.00036 -0.00275 -0.00068
Cl4 0.00102 -0.00097 0.00499
Cl5 0.00037 -0.00100 0.00306
Cl6 0.00135 -0.00001 0.00016
Cl7 0.00014 -0.00079 -0.00088
Cl8 0.00220 0.00095 -0.00340
Cl9 -0.00122 -0.00126 0.00127
Cl10 -0.00040 -0.00001 0.00073
Cl11 -0.00030 0.00017 0.00014
Cl12 0.00096 -0.00154 0.00053
Cl13 -0.00144 0.00212 0.00359
Cl14 -0.00017 -0.00003 0.00011
Cl15 -0.00085 -0.00078 -0.00130
Cl16 -0.00126 0.00283 0.00277
Cl17 -0.00180 0.00064 -0.00100
Cl18 -0.00246 -0.00004 0.00023
Au1 -0.00027 -0.00007 0.00026
Au2 0.00069 -0.00019 -0.00264
Au3 0.00065 0.00073 0.00037
Au4 -0.00011 -0.00035 -0.00042
Au5 0.00005 0.00121 -0.00069
Au6 -0.00037 0.00029 0.00077
F1 0.00211 0.00614 0.00180
F2 0.00226 -0.00161 0.00122
F3 -0.00019 -0.00071 0.00073
F4 0.01976 0.02252 -0.05327
F5 -0.00070 0.00113 -0.00109
F6 0.00171 0.00145 0.00120
F7 -0.00111 -0.00327 -0.00035
F8 -0.00556 0.00035 0.00118
F9 -0.00036 -0.00163 -0.00126
Tl1 -0.00098 -0.00048 -0.00437
Tl2 -0.00169 0.00088 -0.00260
Tl3 -0.00245 -0.03138 0.03458
Tl4 -0.00085 0.00304 0.00037
Tl5 0.00042 -0.00122 -0.00061
K1 -0.00008 -0.00122 -0.00039
K2 0.00152 0.00006 0.00034
K3 0.00203 0.00005 0.00059
K4 -0.00390 0.00308 0.00212
K5 -0.00344 -0.00303 0.00232

F4 moved by 0.00527 0.00655 -0.01242
Rb1 -0.00070 -0.00047 -0.00028
Rb2 0.00133 -0.00052 0.00042
Rb3 0.00742 -0.00380 -0.01038
Rb4 -0.00018 -0.00066 0.00048
Rb5 -0.00007 0.00131 -0.00247
Rb6 0.00104 0.00091 -0.00050
Cs1 -0.00034 -0.00061 0.00052
Cs2 0.00149 -0.00062 0.00078
Cs3 0.00198 0.00178 -0.00221
Cs4 0.00045 -0.00212 0.00243
Cs5 -0.00075 -0.00015 -0.00105
Cl1 0.00048 0.00066 0.00101
Cl2 0.00025 0.00025 -0.00059
Cl3 -0.00069 0.00121 0.00018
Cl4 -0.00056 0.00075 -0.00247
Cl5 0.00075 -0.00037 0.00044
Cl6 0.00006 0.00221 -0.00034
Cl7 -0.00010 0.00021 0.00014
Cl8 -0.00213 -0.00168 0.00313
Cl9 -0.00099 -0.00071 -0.00146
Cl10 0.00061 -0.00167 0.00034
Cl11 -0.00023 0.00022 -0.00050
Cl12 0.00101 -0.00068 0.00040
Cl13 0.00207 -0.00143 -0.00313
Cl14 -0.00028 0.00020 -0.00025
Cl15 -0.00081 -0.00039 -0.00181
Cl16 -0.00102 0.00319 0.00302
Cl17 -0.00108 -0.00045 -0.00040
Cl18 -0.00028 0.00124 -0.00108
Au1 -0.00065 -0.00007 0.00084
Au2 0.00078 0.00023 0.00237
Au3 0.00009 -0.00061 0.00063
Au4 -0.00034 -0.00058 -0.00059
Au5 0.00068 0.00116 0.00008
Au6 -0.00119 -0.00033 0.00011
F1 -0.00269 -0.00494 -0.00199
F2 -0.00090 -0.00161 0.00081
F3 -0.00011 -0.00153 0.00012
F4 -0.01947 -0.02379 0.05534
F5 0.00062 -0.00023 0.00014
F6 -0.00195 -0.00010 -0.00189
F7 -0.00057 0.00308 0.00038
F8 0.00635 0.00096 0.00136
F9 -0.00011 -0.00052 0.00202
Tl1 0.00113 -0.00139 -0.00257
Tl2 -0.00067 0.00073 0.00025
Tl3 0.00298 0.02969 -0.03771
Tl4 0.00148 -0.00135 -0.00311
Tl5 -0.00008 0.00318 0.00272
K1 -0.00038 0.00039 0.00097
K2 -0.00091 0.00106 0.00112
K3 -0.00216 -0.00297 -0.00100
K4 0.00596 -0.00182 -0.00320
K5 0.00341 0.00356 -0.00162

F5 moved by 0.01500 -0.00003 -0.00001
Rb1 -0.00021 -0.00049 -0.00023
Rb2 0.00076 -0.00034 0.00065
Rb3 0.00036 -0.00034 -0.00103
Rb4 0.00023 0.00036 -0.00077
Rb5 0.00297 0.00447 -0.00256
Rb6 0.00093 0.00092 0.00010
Cs1 -0.00044 -0.00010 0.00076
Cs2 0.00768 0.00402 -0.00491
Cs3 -0.00188 0.00190 -0.00126
Cs4 0.00034 -0.00013 -0.00026
Cs5 0.00277 -0.00217 -0.00407
Cl1 0.00052 -0.00011 0.00028
Cl2 0.00101 0.00002 -0.00074
Cl3 0.00035 -0.00135 -0.00015
Cl4 0.00026 -0.00017 0.00150
Cl5 0.00061 -0.00057 0.00191
Cl6 0.00055 0.00149 -0.00019
Cl7 0.00001 -0.00136 -0.00072
Cl8 0.00115 0.00204 0.00139
Cl9 -0.00183 -0.00165 0.00052
Cl10 0.00010 -0.00082 0.00073
Cl11 -0.00159 -0.00004 0.00051
Cl12 0.00073 -0.00118 0.00057
Cl13 0.00206 0.00009 0.00110
Cl14 -0.00017 0.00006 -0.00051
Cl15 -0.00080 -0.00047 -0.00158
Cl16 -0.00141 0.00336 0.00203
Cl17 0.00104 0.00181 0.00029
Cl18 -0.00187 0.00051 0.00002
Au1 -0.00057 -0.00029 0.00066
Au2 0.00068 0.00004 -0.00060
Au3 0.00067 0.00035 0.00053
Au4 -0.00013 -0.00046 -0.00054
Au5 0.00027 0.00108 -0.00036
Au6 -0.00009 0.00005 0.00076
F1 0.00239 0.00074 -0.00103
F2 0.00107 -0.00102 -0.00023
F3 -0.00082 -0.00080 0.00088
F4 0.00139 0.00124 0.00007
F5 -0.02398 -0.00563 0.00545
F6 -0.00003 0.00085 -0.00031
F7 -0.00045 -0.00007 -0.00016
F8 0.00354 -0.00116 0.00000
F9 0.00029 -0.00120 0.00050
Tl1 0.00023 -0.00147 -0.00240
Tl2 -0.00099 0.00058 -0.00114
Tl3 -0.00223 -0.00251 -0.00003
Tl4 -0.00023 0.00081 -0.00135
Tl5 -0.00175 0.00136 0.00148
K1 -0.00018 -0.00091 -0.00057
K2 0.00909 -0.00127 0.00405
K3 -0.00058 -0.00084 -0.00013
K4 -0.00105 0.00030 0.00041
K5 -0.00072 0.00049 0.00065

F5 moved by -0.01500 0.00003 0.00001
Rb1 -0.00154 -0.00023 0.00006
Rb2 0.00199 0.00010 0.00029
Rb3 0.00092 0.00008 0.00052
Rb4 0.00036 0.00001 0.00033
Rb5 -0.00232 -0.00161 -0.00195
Rb6 0.00055 0.00026 -0.00115
Cs1 -0.00018 -0.00010 0.00061
Cs2 -0.00782 -0.00599 0.00587
Cs3 0.00347 -0.00076 0.00225
Cs4 0.00117 0.00002 -0.00051
Cs5 -0.00312 0.00114 0.00304
Cl1 0.00021 0.00144 0.00095
Cl2 -0.00038 0.00037 0.00059
Cl3 -0.00140 -0.00023 -0.00035
Cl4 0.00020 -0.00005 0.00098
Cl5 0.00050 -0.00080 0.00159
Cl6 0.00086 0.00069 0.00001
Cl7 0.00003 0.00076 -0.00002
Cl8 -0.00112 -0.00270 -0.00168
Cl9 -0.00037 -0.00032 -0.00071
Cl10 0.00011 -0.00087 0.00034
Cl11 0.00106 0.00043 -0.00085
Cl12 0.00124 -0.00105 0.00037
Cl13 -0.00146 0.00063 -0.00063
Cl14 -0.00028 0.00011 0.00037
Cl15 -0.00085 -0.00069 -0.00153
Cl16 -0.00085 0.00266 0.00377
Cl17 -0.00392 -0.00164 -0.00172
Cl18 -0.00089 0.00069 -0.00085
Au1 -0.00034 0.00014 0.00044
Au2 0.00079 0.00001 0.00034
Au3 0.00007 -0.00023 0.00047
Au4 -0.00032 -0.00047 -0.00048
Au5 0.00046 0.00130 -0.00025
Au6 -0.00149 -0.00010 0.00012
F1 -0.00296 0.00051 0.00079
F2 0.00033 -0.00222 0.00231
F3 0.00051 -0.00143 0.00000
F4 -0.00160 -0.00007 -0.00030
F5 0.02429 0.00581 -0.00569
F6 -0.00022 0.00050 -0.00034
F7 -0.00123 -0.00015 0.00018
F8 -0.00283 0.00250 0.00254
F9 -0.00077 -0.00091 0.00023
Tl1 -0.00009 -0.00038 -0.00456
Tl2 -0.00136 0.00103 -0.00122
Tl3 0.00289 -0.00135 -0.00011
Tl4 0.00085 0.00090 -0.00136
Tl5 0.00209 0.00059 0.00064
K1 -0.00028 0.00009 0.00115
K2 -0.00924 0.00271 -0.00307
K3 0.00045 -0.00209 -0.00026
K4 0.00319 0.00095 -0.00157
K5 0.00065 0.00000 -0.00001

F5 moved by -0.00007 0.01500 0.00002
Rb1 -0.00081 -0.00182 -0.00023
Rb2 0.00133 -0.00042 0.00036
Rb3 0.00043 0.00006 -0.00077
Rb4 0.00045 0.00014 0.00020
Rb5 0.00298 0.02548 -0.00342
Rb6 0.00120 0.00073 -0.00157
Cs1 -0.00046 -0.00048 0.00098
Cs2 0.00453 0.00609 -0.00422
Cs3 0.00250 0.00280 0.00106
Cs4 0.00063 -0.00043 -0.00019
Cs5 -0.00120 0.00498 0.00572
Cl1 0.00007 0.00173 0.00097
Cl2 0.00103 0.00009 -0.00097
Cl3 -0.00061 -0.00035 -0.00048
Cl4 0.00028 0.00001 0.00089
Cl5 0.00070 -0.00055 0.00206
Cl6 0.00078 0.00218 -0.00012
Cl7 -0.00078 0.00078 0.00016
Cl8 0.00241 0.00086 0.00107
Cl9 -0.00175 0.00061 -0.00171
Cl10 0.00018 -0.00066 0.00068
Cl11 -0.00049 -0.00076 -0.00056
Cl12 0.00088 -0.00043 -0.00055
Cl13 -0.00026 0.00011 -0.00032
Cl14 -0.00027 0.00015 0.00054
Cl15 0.00016 0.00150 -0.00157
Cl16 -0.00088 0.00286 0.00147
Cl17 0.00042 -0.00065 0.00011
Cl18 -0.00145 0.00036 -0.00068
Au1 -0.00099 -0.00044 0.00121
Au2 0.00080 0.00002 0.00108
Au3 0.00022 -0.00119 0.00047
Au4 -0.00034 -0.00044 -0.00054
Au5 -0.00002 0.00091 -0.00087
Au6 -0.00022 0.00012 0.00085
F1 0.00041 -0.00070 0.00032
F2 -0.00031 -0.00264 0.00174
F3 -0.00038 0.00140 0.00420
F4 -0.00041 -0.00040 0.00006
F5 -0.00561 -0.04606 -0.00141
F6 -0.00009 0.00083 0.00033
F7 -0.00069 0.00029 -0.00016
F8 -0.00107 0.00061 0.00155
F9 -0.00040 -0.00071 0.00040
Tl1 -0.00018 -0.00049 -0.00328
Tl2 -0.00098 -0.00109 -0.00226
Tl3 -0.00008 -0.00143 -0.00016
Tl4 0.00026 0.00028 -0.00120
Tl5 -0.00017 0.00194 0.00097
K1 -0.00079 -0.00027 -0.00072
K2 -0.00260 0.00528 -0.00095
K3 0.00026 -0.00241 -0.00022
K4 0.00090 0.00158 -0.00026
K5 0.00050 0.00004 -0.00011

F5 moved by 0.00007 -0.01500 -0.00002
Rb1 -0.00095 0.00111 0.00005
Rb2 0.00142 0.00017 0.00058
Rb3 0.00085 -0.00032 0.00028
Rb4 0.00014 0.00024 -0.00064
Rb5 -0.00270 -0.02471 -0.00105
Rb6 0.00028 0.00044 0.00053
Cs1 -0.00016 0.00028 0.00038
Cs2 -0.00465 -0.00820 0.00526
Cs3 -0.00095 -0.00168 -0.00008
Cs4 0.00088 0.00032 -0.00057
Cs5 0.00075 -0.00597 -0.00654
Cl1 0.00066 -0.00040 0.00026
Cl2 -0.00041 0.00030 0.00082
Cl3 -0.00045 -0.00121 -0.00002
Cl4 0.00017 -0.00023 0.00158
Cl5 0.00041 -0.00082 0.00143
Cl6 0.00064 0.00000 -0.00005
Cl7 0.00083 -0.00136 -0.00090
Cl8 -0.00236 -0.00154 -0.00137
Cl9 -0.00047 -0.00258 0.00148
Cl10 0.00002 -0.00103 0.00039
Cl11 -0.00005 0.00116 0.00023
Cl12 0.00110 -0.00180 0.00150
Cl13 0.00088 0.00061 0.00081
Cl14 -0.00018 0.00001 -0.00068
Cl15 -0.00184 -0.00270 -0.00154
Cl16 -0.00138 0.00317 0.00434
Cl17 -0.00329 0.00086 -0.00154
Cl18 -0.00129 0.00084 -0.00015
Au1 0.00008 0.00030 -0.00012
Au2 0.00066 0.00004 -0.00133
Au3 0.00052 0.00132 0.00054
Au4 -0.00011 -0.00049 -0.00048
Au5 0.00076 0.00147 0.00028
Au6 -0.00137 -0.00017 0.00002
F1 -0.00100 0.00194 -0.00053
F2 0.00169 -0.00060 0.00034
F3 0.00008 -0.00366 -0.00339
F4 0.00019 0.00156 -0.00030
F5 0.00576 0.04881 0.00043
F6 -0.00016 0.00052 -0.00099
F7 -0.00100 -0.00052 0.00018
F8 0.00181 0.00069 0.00096
F9 -0.00008 -0.00141 0.00033
Tl1 0.00032 -0.00136 -0.00369
Tl2 -0.00138 0.00273 -0.00009
Tl3 0.00074 -0.00241 0.00002
Tl4 0.00036 0.00143 -0.00151
Tl5 0.00051 0.00000 0.00114
K1 0.00033 -0.00057 0.00130
K2 0.00309 -0.00415 0.00235
K3 -0.00038 -0.00051 -0.00016
K4 0.00122 -0.00034 -0.00087
K5 -0.00055 0.00045 0.00076

F5 moved by -0.00527 -0.00655 0.01242
Rb1 -0.00132 -0.00021 0.00048
Rb2 0.00156 -0.00005 0.00048
Rb3 0.00045 -0.00034 -0.00018
Rb4 -0.00022 0.00052 -0.00078
Rb5 -0.00218 -0.01178 0.00054
Rb6 0.00117 -0.00043 -0.00142
Cs1 0.00015 0.00005 0.00003
Cs2 -0.00869 -0.00982 0.01163
Cs3 -0.00061 -0.00043 0.00220
Cs4 0.00108 0.00041 -0.00092
Cs5 -0.00252 0.00243 0.00868
Cl1 -0.00025 0.00247 0.00117
Cl2 -0.00093 0.00019 0.00168
Cl3 -0.00064 -0.00112 -0.00013
Cl4 0.00014 -0.00029 0.00166
Cl5 0.00059 -0.00076 0.00170
Cl6 0.00071 0.00007 -0.00003
Cl7 0.00027 -0.00001 -0.00065
Cl8 0.00017 -0.00056 -0.00234
Cl9 -0.00027 -0.00229 0.00009
Cl10 0.00031 -0.00075 0.00058
Cl11 0.00086 0.00059 0.00235
Cl12 0.00118 -0.00166 0.00090
Cl13 0.00071 0.00032 0.00053
Cl14 -0.00024 0.00022 0.00049
Cl15 -0.00130 -0.00153 -0.00171
Cl16 -0.00145 0.00238 0.00432
Cl17 -0.00245 0.00038 -0.00201
Cl18 -0.00087 0.00050 0.00003
Au1 0.00008 0.00043 -0.00027
Au2 0.00063 0.00020 -0.00090
Au3 0.00020 0.00050 0.00030
Au4 -0.00046 -0.00057 -0.00045
Au5 0.00053 0.00135 0.00002
Au6 -0.00159 0.00040 0.00003
F1 -0.00274 0.00158 -0.00099
F2 -0.00037 -0.00263 0.00296
F3 0.00024 -0.00074 -0.00142
F4 -0.00027 0.00124 -0.00054
F5 0.01526 0.02225 -0.02704
F6 -0.00015 0.00080 -0.00011
F7 -0.00100 -0.00025 0.00000
F8 -0.00113 0.00143 -0.00024
F9 -0.00053 -0.00098 0.00028
Tl1 0.00057 -0.00023 -0.00565
Tl2 -0.00138 0.00129 -0.00103
Tl3 0.00150 -0.00180 0.00101
Tl4 0.00045 0.00104 -0.00127
Tl5 0.00107 0.00003 0.00062
K1 -0.00061 -0.00114 0.00043
K2 0.00077 -0.00167 0.00510
K3 0.00008 -0.00142 0.00027
K4 0.00259 0.00056 -0.00068
K5 0.00087 -0.00014 0.00019

F5 moved by 0.00527 0.00655 -0.01242
Rb1 -0.00044 -0.00051 -0.00065
Rb2 0.00118 -0.00019 0.00046
Rb3 0.00083 0.00008 -0.00032
Rb4 0.00081 -0.00015 0.00035
Rb5 0.00276 0.01411 -0.00515
Rb6 0.00031 0.00161 0.00038
Cs1 -0.00076 -0.00025 0.00135
Cs2 0.00915 0.00829 -0.01115
Cs3 0.00217 0.00158 -0.00122
Cs4 0.00042 -0.00053 0.00015
Cs5 0.00204 -0.00322 -0.00941
Cl1 0.00097 -0.00112 0.00007
Cl2 0.00156 0.00020 -0.00184
Cl3 -0.00043 -0.00043 -0.00037
Cl4 0.00031 0.00008 0.00081
Cl5 0.00052 -0.00061 0.00180
Cl6 0.00071 0.00214 -0.00014
Cl7 -0.00023 -0.00056 -0.00009
Cl8 -0.00016 -0.00015 0.00204
Cl9 -0.00195 0.00031 -0.00029
Cl10 -0.00010 -0.00094 0.00049
Cl11 -0.00142 -0.00020 -0.00271
Cl12 0.00080 -0.00057 0.00003
Cl13 -0.00008 0.00039 -0.00003
Cl14 -0.00021 -0.00005 -0.00062
Cl15 -0.00036 0.00036 -0.00140
Cl16 -0.00082 0.00364 0.00149
Cl17 -0.00041 -0.00018 0.00058
Cl18 -0.00187 0.00070 -0.00086
Au1 -0.00100 -0.00058 0.00137
Au2 0.00083 -0.00015 0.00064
Au3 0.00054 -0.00039 0.00071
Au4 0.00000 -0.00035 -0.00057
Au5 0.00020 0.00102 -0.00063
Au6 0.00000 -0.00044 0.00083
F1 0.00219 -0.00035 0.00078
F2 0.00176 -0.00061 -0.00089
F3 -0.00055 -0.00149 0.00228
F4 0.00004 -0.00008 0.00030
F5 -0.01597 -0.02186 0.02662
F6 -0.00009 0.00055 -0.00054
F7 -0.00069 0.00003 0.00002
F8 0.00187 -0.00012 0.00274
F9 0.00005 -0.00114 0.00045
Tl1 -0.00041 -0.00163 -0.00131
Tl2 -0.00097 0.00032 -0.00133
Tl3 -0.00085 -0.00205 -0.00117
Tl4 0.00017 0.00066 -0.00143
Tl5 -0.00075 0.00192 0.00149
K1 0.00015 0.00031 0.00014
K2 -0.00024 0.00280 -0.00364
K3 -0.00021 -0.00150 -0.00065
K4 -0.00045 0.00068 -0.00045
K5 -0.00092 0.00063 0.00046

F6 moved by 0.01500 -0.00003 -0.00001
Rb1 -0.00142 -0.00013 -0.00050
Rb2 0.00105 -0.00024 0.00076
Rb3 0.00896 0.00240 0.00163
Rb4 0.00044 0.00051 -0.00017
Rb5 0.00055 0.00112 -0.00240
Rb6 0.00235 0.00037 -0.00084
Cs1 0.00009 -0.00058 0.00086
Cs2 -0.00033 -0.00113 0.00033
Cs3 0.00058 -0.00008 -0.00009
Cs4 0.00039 -0.00019 -0.00019
Cs5 -0.00109 -0.00032 -0.00029
Cl1 0.00158 0.00108 -0.00012
Cl2 0.00081 0.00046 -0.00017
Cl3 -0.00064 -0.00074 -0.00032
Cl4 -0.00044 0.00020 0.00008
Cl5 0.00162 0.00099 -0.00141
Cl6 0.00145 0.00039 0.00034
Cl7 0.00032 -0.00018 0.00006
Cl8 0.00070 -0.00079 0.00162
Cl9 -0.00121 -0.00140 0.00029
Cl10 0.00172 -0.00131 0.00069
Cl11 -0.00146 -0.00037 -0.00017
Cl12 0.00107 -0.00116 0.00059
Cl13 0.00018 0.00017 0.00023
Cl14 0.00074 0.00022 -0.00016
Cl15 -0.00121 -0.00051 -0.00128
Cl16 -0.00092 0.00294 0.00280
Cl17 -0.00105 -0.00005 -0.00181
Cl18 -0.00066 0.00119 -0.00039
Au1 -0.00064 0.00005 0.00067
Au2 0.00083 -0.00013 0.00025
Au3 0.00001 0.00013 0.00011
Au4 -0.00113 -0.00118 -0.00032
Au5 0.00097 0.00115 0.00132
Au6 -0.00120 -0.00011 0.00017
F1 -0.00008 0.00051 -0.00015
F2 0.00134 -0.00329 0.00084
F3 -0.00311 0.00016 0.00249
F4 -0.00180 0.00088 0.00152
F5 0.00005 0.00048 -0.00046
F6 -0.03091 0.01036 0.00071
F7 -0.00120 -0.00013 0.00004
F8 0.00033 0.00010 -0.00004
F9 -0.00159 -0.00091 0.00072
Tl1 -0.00038 0.00009 -0.00357
Tl2 0.00753 -0.00633 0.00854
Tl3 0.00106 -0.00166 -0.00059
Tl4 0.00044 0.00120 -0.00195
Tl5 -0.00043 0.00125 0.00113
K1 0.00657 -0.00447 -0.00225
K2 0.00045 0.00107 0.00097
K3 0.00026 -0.00170 0.00021
K4 0.00142 0.00094 -0.00021
K5 0.00706 -0.00132 -0.01016

F6 moved by -0.01500 0.00003 0.00001
Rb1 -0.00034 -0.00060 0.00034
Rb2 0.00171 0.00000 0.00018
Rb3 -0.00826 -0.00295 -0.00250
Rb4 0.00015 -0.00014 -0.00026
Rb5 0.00005 0.00168 -0.00211
Rb6 -0.00064 0.00097 -0.00013
Cs1 -0.00070 0.00038 0.00051
Cs2 -0.00002 -0.00111 0.00095
Cs3 0.00093 0.00124 0.00107
Cs4 0.00112 0.00009 -0.00058
Cs5 0.00073 -0.00075 -0.00079
Cl1 -0.00086 0.00026 0.00134
Cl2 -0.00018 -0.00006 0.00002
Cl3 -0.00042 -0.00082 -0.00018
Cl4 0.00090 -0.00041 0.00240
Cl5 -0.00055 -0.00239 0.00495
Cl6 -0.00005 0.00182 -0.00053
Cl7 -0.00029 -0.00042 -0.00081
Cl8 -0.00067 0.00012 -0.00195
Cl9 -0.00099 -0.00057 -0.00050
Cl10 -0.00152 -0.00038 0.00037
Cl11 0.00092 0.00077 -0.00019
Cl12 0.00091 -0.00107 0.00034
Cl13 0.00043 0.00055 0.00025
Cl14 -0.00119 -0.00007 0.00003
Cl15 -0.00044 -0.00066 -0.00183
Cl16 -0.00135 0.00308 0.00301
Cl17 -0.00183 0.00024 0.00039
Cl18 -0.00209 0.00000 -0.00044
Au1 -0.00028 -0.00020 0.00043
Au2 0.00063 0.00018 -0.00050
Au3 0.00072 -0.00001 0.00090
Au4 0.00068 0.00026 -0.00070
Au5 -0.00025 0.00123 -0.00194
Au6 -0.00038 0.00006 0.00070
F1 -0.00050 0.00074 -0.00007
F2 0.00003 0.00003 0.00123
F3 0.00277 -0.00243 -0.00171
F4 0.00160 0.00029 -0.00177
F5 -0.00014 0.00042 -0.00050
F6 0.03136 -0.00895 -0.00116
F7 -0.00049 -0.00010 -0.00002
F8 0.00038 0.00122 0.00257
F9 0.00111 -0.00122 0.00004
Tl1 0.00054 -0.00194 -0.00343
Tl2 -0.00992 0.00781 -0.01069
Tl3 -0.00040 -0.00220 0.00045
Tl4 0.00018 0.00051 -0.00075
Tl5 0.00077 0.00069 0.00098
K1 -0.00725 0.00396 0.00310
K2 0.00016 0.00004 0.00049
K3 -0.00038 -0.00122 -0.00059
K4 0.00071 0.00031 -0.00094
K5 -0.00711 0.00175 0.01049

F6 moved by -0.00007 0.01500 0.00002
Rb1 -0.00091 -0.00047 0.00079
Rb2 0.00164 0.00038 0.00051
Rb3 0.00515 0.00450 0.00199
Rb4 0.00047 -0.00082 -0.00004
Rb5 0.00009 0.00190 -0.00281
Rb6 -0.00234 0.00155 -0.00172
Cs1 -0.00107 -0.00177 0.00185
Cs2 -0.00036 -0.00184 0.00019
Cs3 0.00069 0.00052 0.00028
Cs4 0.00095 -0.00031 -0.00048
Cs5 -0.00017 -0.00032 -0.00055
Cl1 0.00132 0.00047 -0.00053
Cl2 0.00071 0.00077 -0.00030
Cl3 -0.00072 -0.00045 -0.00040
Cl4 0.00032 0.00108 0.00120
Cl5 0.00167 -0.00127 0.00159
Cl6 -0.00086 0.00281 -0.00126
Cl7 -0.00018 -0.00169 -0.00002
Cl8 0.00009 -0.00043 0.00006
Cl9 -0.00095 -0.00027 -0.00089
Cl10 -0.00124 -0.00115 0.00020
Cl11 -0.00004 0.00322 0.00063
Cl12 0.00100 -0.00096 0.00020
Cl13 0.00028 0.00095 0.00033
Cl14 -0.00039 -0.00078 0.00035
Cl15 -0.00063 -0.00063 -0.00267
Cl16 -0.00113 0.00337 0.00331
Cl17 -0.00212 -0.00003 0.00072
Cl18 -0.00123 0.00077 -0.00032
Au1 -0.00060 -0.00020 0.00088
Au2 0.00042 -0.00114 0.00064
Au3 0.00015 0.00022 0.00055
Au4 0.00013 0.00021 -0.00095
Au5 0.00036 0.00140 0.00017
Au6 -0.00096 -0.00021 0.00042
F1 -0.00050 0.00073 0.00031
F2 -0.00013 -0.00162 0.00185
F3 0.00228 -0.00653 0.00831
F4 -0.00018 0.00036 0.00067
F5 0.00013 0.00060 -0.00017
F6 0.00965 -0.03209 -0.00074
F7 -0.00051 0.00011 -0.00081
F8 0.00031 0.00074 0.00130
F9 -0.00093 0.00000 -0.00351
Tl1 0.00113 -0.00180 -0.00432
Tl2 -0.00805 0.02221 -0.01608
Tl3 0.00050 -0.00179 -0.00029
Tl4 0.00174 -0.00006 0.00048
Tl5 0.00049 0.00061 0.00067
K1 -0.00359 0.00664 0.00274
K2 0.00035 -0.00021 0.00019
K3 -0.00045 -0.00148 0.00055
K4 0.00122 0.00040 -0.00122
K5 -0.00296 0.00379 0.00613

F6 moved by 0.00007 -0.01500 -0.00002
Rb1 -0.00085 -0.00025 -0.00096
Rb2 0.00111 -0.00062 0.00043
Rb3 -0.00398 -0.00475 -0.00256
Rb4 0.00012 0.00119 -0.00040
Rb5 0.00052 0.00089 -0.00170
Rb6 0.00391 -0.00028 0.00072
Cs1 0.00044 0.00155 -0.00046
Cs2 0.00000 -0.00040 0.00108
Cs3 0.00082 0.00063 0.00067
Cs4 0.00056 0.00020 -0.00028
Cs5 -0.00019 -0.00074 -0.00054
Cl1 -0.00060 0.00086 0.00176
Cl2 -0.00009 -0.00038 0.00015
Cl3 -0.00034 -0.00111 -0.00010
Cl4 0.00014 -0.00131 0.00128
Cl5 -0.00056 -0.00010 0.00190
Cl6 0.00229 -0.00064 0.00108
Cl7 0.00022 0.00111 -0.00072
Cl8 -0.00005 -0.00026 -0.00036
Cl9 -0.00126 -0.00170 0.00069
Cl10 0.00144 -0.00055 0.00087
Cl11 -0.00049 -0.00280 -0.00097
Cl12 0.00098 -0.00127 0.00074
Cl13 0.00033 -0.00023 0.00016
Cl14 -0.00006 0.00094 -0.00049
Cl15 -0.00103 -0.00055 -0.00044
Cl16 -0.00113 0.00265 0.00250
Cl17 -0.00076 0.00021 -0.00213
Cl18 -0.00151 0.00044 -0.00051
Au1 -0.00032 0.00006 0.00022
Au2 0.00105 0.00120 -0.00090
Au3 0.00058 -0.00010 0.00045
Au4 -0.00058 -0.00113 -0.00007
Au5 0.00039 0.00097 -0.00077
Au6 -0.00062 0.00017 0.00045
F1 -0.00007 0.00052 -0.00053
F2 0.00151 -0.00161 0.00022
F3 -0.00260 0.00425 -0.00751
F4 -0.00004 0.00082 -0.00088
F5 -0.00021 0.00030 -0.00078
F6 -0.00986 0.03351 -0.00118
F7 -0.00118 -0.00034 0.00082
F8 0.00040 0.00059 0.00125
F9 0.00046 -0.00213 0.00421
Tl1 -0.00098 -0.00006 -0.00265
Tl2 0.00609 -0.02111 0.01467
Tl3 0.00015 -0.00206 0.00014
Tl4 -0.00112 0.00177 -0.00318
Tl5 -0.00015 0.00133 0.00144
K1 0.00278 -0.00714 -0.00184
K2 0.00027 0.00132 0.00127
K3 0.00033 -0.00144 -0.00093
K4 0.00091 0.00084 0.00008
K5 0.00288 -0.00322 -0.00542

F6 moved by -0.00527 -0.00655 0.01242
Rb1 -0.00075 0.00004 -0.00108
Rb2 0.00136 -0.00039 0.00011
Rb3 -0.00254 -0.00230 0.00095
Rb4 0.00028 0.00070 -0.00006
Rb5 0.00040 0.00061 -0.00310
Rb6 0.00208 0.00089 0.00349
Cs1 0.00035 0.00202 0.00005
Cs2 -0.00034 -0.00068 0.00065
Cs3 0.00041 -0.00001 0.00021
Cs4 0.00065 0.00045 -0.00037
Cs5 0.00096 -0.00113 -0.00108
Cl1 -0.00204 -0.00042 0.00150
Cl2 -0.00003 -0.00018 -0.00013
Cl3 -0.00036 -0.00103 0.00004
Cl4 -0.00001 -0.00044 0.00002
Cl5 -0.00176 -0.00142 0.00271
Cl6 0.00266 -0.00112 0.00137
Cl7 0.00050 0.00104 -0.00051
Cl8 0.00038 -0.00051 0.00025
Cl9 -0.00134 -0.00187 0.00093
Cl10 0.00059 -0.00080 0.00020
Cl11 0.00022 -0.00094 -0.00119
Cl12 0.00100 -0.00127 0.00078
Cl13 0.00011 0.00016 0.00049
Cl14 -0.00026 0.00079 -0.00076
Cl15 -0.00101 -0.00079 -0.00022
Cl16 -0.00128 0.00287 0.00254
Cl17 -0.00178 0.00070 -0.00044
Cl18 -0.00132 0.00071 -0.00058
Au1 -0.00029 0.00006 0.00034
Au2 0.00104 0.00112 -0.00015
Au3 0.00046 0.00028 0.00050
Au4 -0.00013 -0.00099 -0.00020
Au5 0.00057 0.00122 -0.00151
Au6 -0.00063 0.00007 0.00034
F1 0.00009 0.00139 0.00034
F2 -0.00102 0.00224 -0.00106
F3 0.00245 0.00299 0.00569
F4 0.00140 0.00196 0.00163
F5 -0.00014 0.00092 -0.00012
F6 0.00661 0.01249 -0.06311
F7 -0.00122 -0.00078 0.00133
F8 -0.00053 0.00173 0.00478
F9 0.00186 -0.00534 0.00551
Tl1 -0.00041 -0.00166 -0.00018
Tl2 0.00587 -0.01721 0.02243
Tl3 -0.00068 -0.00207 -0.00189
Tl4 -0.00213 0.00264 -0.00383
Tl5 0.00040 0.00069 0.00115
K1 -0.00526 0.00271 0.00717
K2 0.00059 0.00055 0.00034
K3 0.00078 -0.00034 -0.00222
K4 0.00118 -0.00084 -0.00097
K5 -0.00796 0.00051 0.01690

F6 moved by 0.00527 0.00655 -0.01242
Rb1 -0.00101 -0.00076 0.00090
Rb2 0.00138 0.00015 0.00083
Rb3 0.00385 0.00206 -0.00148
Rb4 0.00031 -0.00032 -0.00038
Rb5 0.00021 0.00217 -0.00141
Rb6 -0.00054 0.00032 -0.00454
Cs1 -0.00097 -0.00224 0.00132
Cs2 0.00000 -0.00156 0.00063
Cs3 0.00110 0.00116 0.00075
Cs4 0.00085 -0.00056 -0.00039
Cs5 -0.00134 0.00007 0.00000
Cl1 0.00278 0.00177 -0.00026
Cl2 0.00065 0.00057 -0.00002
Cl3 -0.00070 -0.00053 -0.00054
Cl4 0.00046 0.00024 0.00245
Cl5 0.00282 0.00003 0.00081
Cl6 -0.00122 0.00328 -0.00153
Cl7 -0.00046 -0.00161 -0.00023
Cl8 -0.00034 -0.00017 -0.00054
Cl9 -0.00087 -0.00011 -0.00113
Cl10 -0.00037 -0.00089 0.00087
Cl11 -0.00076 0.00132 0.00084
Cl12 0.00098 -0.00095 0.00016
Cl13 0.00050 0.00055 -0.00001
Cl14 -0.00018 -0.00062 0.00063
Cl15 -0.00065 -0.00038 -0.00290
Cl16 -0.00098 0.00315 0.00326
Cl17 -0.00109 -0.00051 -0.00100
Cl18 -0.00142 0.00049 -0.00025
Au1 -0.00063 -0.00020 0.00075
Au2 0.00043 -0.00105 -0.00009
Au3 0.00026 -0.00016 0.00050
Au4 -0.00033 0.00006 -0.00082
Au5 0.00017 0.00115 0.00092
Au6 -0.00095 -0.00012 0.00053
F1 -0.00066 -0.00016 -0.00057
F2 0.00240 -0.00550 0.00317
F3 -0.00270 -0.00515 -0.00479
F4 -0.00165 -0.00080 -0.00185
F5 0.00006 -0.00002 -0.00085
F6 -0.00831 -0.00991 0.06213
F7 -0.00046 0.00056 -0.00132
F8 0.00126 -0.00043 -0.00231
F9 -0.00235 0.00326 -0.00483
Tl1 0.00056 -0.00019 -0.00677
Tl2 -0.00738 0.01764 -0.02332
Tl3 0.00136 -0.00177 0.00176
Tl4 0.00277 -0.00094 0.00113
Tl5 -0.00007 0.00126 0.00097
K1 0.00470 -0.00337 -0.00653
K2 0.00001 0.00057 0.00114
K3 -0.00091 -0.00259 0.00185
K4 0.00096 0.00210 -0.00016
K5 0.00852 -0.00034 -0.01752

F7 moved by 0.01500 -0.00003 -0.00001
Rb1 -0.00363 -0.00038 -0.00049
Rb2 0.00399 -0.00464 0.00154
Rb3 0.00087 -0.00071 0.00069
Rb4 0.00039 0.00102 0.00078
Rb5 -0.00036 0.00070 -0.00259
Rb6 0.00050 0.00039 -0.00062
Cs1 0.00054 -0.00055 -0.00091
Cs2 -0.00058 -0.00122 0.00044
Cs3 0.00069 0.00070 0.00049
Cs4 0.00415 0.00264 0.00461
Cs5 -0.00075 -0.00033 -0.00070
Cl1 0.00121 0.00065 0.00181
Cl2 0.00053 0.00029 -0.00021
Cl3 -0.00196 -0.00249 0.00009
Cl4 0.00022 -0.00021 0.00085
Cl5 0.00027 0.00008 -0.00056
Cl6 0.00195 0.00113 0.00092
Cl7 0.00005 -0.00060 -0.00018
Cl8 0.00041 0.00097 0.00019
Cl9 -0.00021 -0.00133 -0.00066
Cl10 0.00155 0.00036 -0.00092
Cl11 -0.00044 0.00015 -0.00040
Cl12 0.00242 -0.00203 0.00008
Cl13 -0.00015 0.00013 0.00000
Cl14 0.00002 0.00029 0.00001
Cl15 0.00148 -0.00001 -0.00038
Cl16 -0.00087 0.00301 0.00305
Cl17 -0.00210 0.00046 -0.00077
Cl18 -0.00151 0.00041 -0.00018
Au1 -0.00083 -0.00022 0.00096
Au2 0.00086 0.00010 0.00032
Au3 0.00045 0.00066 0.00032
Au4 -0.00093 -0.00114 -0.00054
Au5 0.00036 0.00009 -0.00049
Au6 -0.00099 0.00007 0.00034
F1 -0.00016 0.00057 -0.00005
F2 0.00080 -0.00183 0.00104
F3 0.00086 -0.00028 0.00005
F4 -0.00035 0.00069 -0.00049
F5 0.00035 0.00060 -0.00042
F6 -0.00048 0.00101 -0.00076
F7 -0.03867 0.00790 0.00824
F8 -0.00053 -0.00140 0.00138
F9 -0.00745 0.00031 0.00281
Tl1 -0.00035 -0.00065 -0.00348
Tl2 -0.00269 0.00092 -0.00021
Tl3 0.00157 -0.00170 -0.00008
Tl4 0.02730 -0.00034 -0.02053
Tl5 0.00042 0.00106 0.00118
K1 -0.00001 -0.00125 0.00107
K2 0.00018 0.00095 0.00096
K3 0.00967 -0.00626 0.00311
K4 0.00139 0.00087 -0.00061
K5 0.00055 0.00040 -0.00011

F7 moved by -0.01500 0.00003 0.00001
Rb1 0.00186 -0.00034 0.00032
Rb2 -0.00119 0.00437 -0.00059
Rb3 0.00040 0.00047 -0.00119
Rb4 0.00021 -0.00065 -0.00122
Rb5 0.00097 0.00208 -0.00192
Rb6 0.00098 0.00078 -0.00042
Cs1 -0.00115 0.00035 0.00228
Cs2 0.00023 -0.00102 0.00083
Cs3 0.00081 0.00045 0.00048
Cs4 -0.00259 -0.00276 -0.00542
Cs5 0.00038 -0.00073 -0.00039
Cl1 -0.00048 0.00070 -0.00056
Cl2 0.00009 0.00011 0.00007
Cl3 0.00091 0.00092 -0.00061
Cl4 0.00023 -0.00001 0.00162
Cl5 0.00082 -0.00144 0.00403
Cl6 -0.00055 0.00105 -0.00111
Cl7 0.00000 0.00001 -0.00056
Cl8 -0.00037 -0.00166 -0.00050
Cl9 -0.00200 -0.00064 0.00045
Cl10 -0.00135 -0.00206 0.00200
Cl11 -0.00009 0.00025 0.00005
Cl12 -0.00045 -0.00020 0.00086
Cl13 0.00075 0.00060 0.00049
Cl14 -0.00047 -0.00013 -0.00014
Cl15 -0.00310 -0.00115 -0.00270
Cl16 -0.00139 0.00301 0.00276
Cl17 -0.00079 -0.00028 -0.00066
Cl18 -0.00124 0.00078 -0.00064
Au1 -0.00008 0.00007 0.00013
Au2 0.00060 -0.00005 -0.00057
Au3 0.00029 -0.00054 0.00068
Au4 0.00048 0.00023 -0.00048
Au5 0.00038 0.00225 -0.00012
Au6 -0.00059 -0.00012 0.00053
F1 -0.00040 0.00069 -0.00016
F2 0.00058 -0.00142 0.00104
F3 -0.00115 -0.00196 0.00079
F4 0.00013 0.00049 0.00023
F5 -0.00043 0.00029 -0.00054
F6 0.00023 0.00034 0.00010
F7 0.03726 -0.00750 -0.00985
F8 0.00123 0.00269 0.00114
F9 0.00700 -0.00242 -0.00216
Tl1 0.00049 -0.00119 -0.00349
Tl2 0.00032 0.00070 -0.00213
Tl3 -0.00091 -0.00218 -0.00005
Tl4 -0.02770 0.00203 0.01923
Tl5 -0.00008 0.00089 0.00093
K1 -0.00045 0.00042 -0.00048
K2 0.00043 0.00017 0.00051
K3 -0.00918 0.00281 -0.00314
K4 0.00075 0.00038 -0.00052
K5 -0.00060 0.00009 0.00076

F7 moved by -0.00007 0.01500 0.00002
Rb1 -0.00068 -0.00011 -0.00010
Rb2 -0.00116 0.01990 -0.00530
Rb3 0.00044 0.00006 0.00043
Rb4 0.00060 0.00019 -0.00061
Rb5 0.00016 0.00109 -0.00254
Rb6 0.00071 0.00044 -0.00015
Cs1 -0.00070 0.00062 -0.00021
Cs2 -0.00059 -0.00135 0.00049
Cs3 0.00068 -0.00036 0.00041
Cs4 0.00296 0.00455 0.00464
Cs5 0.00006 -0.00072 -0.00039
Cl1 -0.00016 0.00036 -0.00023
Cl2 0.00021 0.00042 -0.00011
Cl3 -0.00168 -0.00037 0.00188
Cl4 0.00027 -0.00020 0.00130
Cl5 0.00092 -0.00110 0.00066
Cl6 0.00117 0.00022 -0.00029
Cl7 -0.00089 -0.00012 -0.00041
Cl8 0.00080 -0.00101 -0.00080
Cl9 -0.00146 -0.00115 0.00047
Cl10 -0.00002 -0.00083 0.00058
Cl11 -0.00028 0.00035 -0.00005
Cl12 0.00110 -0.00122 0.00058
Cl13 0.00028 0.00197 0.00095
Cl14 -0.00033 -0.00023 -0.00041
Cl15 -0.00021 -0.00106 -0.00102
Cl16 -0.00095 0.00315 0.00305
Cl17 -0.00036 0.00172 -0.00077
Cl18 -0.00161 0.00060 0.00039
Au1 -0.00039 -0.00011 0.00049
Au2 0.00065 0.00021 -0.00043
Au3 0.00044 0.00092 0.00045
Au4 -0.00009 -0.00058 -0.00042
Au5 -0.00002 0.00147 -0.00076
Au6 -0.00103 -0.00017 0.00033
F1 0.00078 0.00383 0.00200
F2 0.00062 -0.00151 0.00085
F3 -0.00005 -0.00109 0.00015
F4 0.00009 0.00239 -0.00288
F5 0.00000 0.00085 -0.00042
F6 -0.00014 0.00090 -0.00102
F7 0.00685 -0.03774 0.00646
F8 -0.00069 0.00219 0.00088
F9 0.00161 -0.00207 -0.00301
Tl1 -0.00014 -0.00073 -0.00350
Tl2 -0.00141 0.00084 -0.00045
Tl3 -0.00118 -0.00459 0.00132
Tl4 -0.00138 0.00610 -0.00194
Tl5 0.00048 -0.00097 0.00066
K1 -0.00041 -0.00066 0.00067
K2 0.00063 -0.00015 0.00047
K3 -0.00577 0.00558 -0.00311
K4 0.00118 -0.00054 -0.00071
K5 0.00009 -0.00011 0.00145

F7 moved by 0.00007 -0.01500 -0.00002
Rb1 -0.00110 -0.00061 -0.00007
Rb2 0.00369 -0.01867 0.00574
Rb3 0.00084 -0.00032 -0.00094
Rb4 -0.00001 0.00020 0.00018
Rb5 0.00045 0.00171 -0.00197
Rb6 0.00078 0.00074 -0.00089
Cs1 0.00009 -0.00081 0.00159
Cs2 0.00025 -0.00089 0.00079
Cs3 0.00084 0.00152 0.00055
Cs4 -0.00150 -0.00467 -0.00557
Cs5 -0.00043 -0.00034 -0.00070
Cl1 0.00088 0.00099 0.00146
Cl2 0.00040 -0.00002 -0.00004
Cl3 0.00061 -0.00120 -0.00235
Cl4 0.00018 -0.00001 0.00118
Cl5 0.00019 -0.00028 0.00284
Cl6 0.00025 0.00196 0.00012
Cl7 0.00091 -0.00047 -0.00034
Cl8 -0.00078 0.00035 0.00050
Cl9 -0.00075 -0.00081 -0.00067
Cl10 0.00024 -0.00084 0.00047
Cl11 -0.00026 0.00005 -0.00031
Cl12 0.00089 -0.00102 0.00035
Cl13 0.00034 -0.00124 -0.00047
Cl14 -0.00012 0.00040 0.00027
Cl15 -0.00145 -0.00012 -0.00209
Cl16 -0.00131 0.00287 0.00275
Cl17 -0.00249 -0.00152 -0.00066
Cl18 -0.00113 0.00060 -0.00122
Au1 -0.00052 -0.00004 0.00061
Au2 0.00081 -0.00015 0.00018
Au3 0.00031 -0.00078 0.00055
Au4 -0.00037 -0.00035 -0.00060
Au5 0.00075 0.00091 0.00015
Au6 -0.00055 0.00013 0.00054
F1 -0.00137 -0.00262 -0.00225
F2 0.00077 -0.00174 0.00124
F3 -0.00026 -0.00116 0.00069
F4 -0.00031 -0.00124 0.00270
F5 -0.00008 0.00004 -0.00054
F6 -0.00011 0.00045 0.00036
F7 -0.00881 0.03623 -0.00587
F8 0.00142 -0.00087 0.00165
F9 -0.00212 0.00001 0.00374
Tl1 0.00029 -0.00112 -0.00347
Tl2 -0.00094 0.00078 -0.00191
Tl3 0.00185 0.00075 -0.00149
Tl4 0.00214 -0.00439 -0.00089
Tl5 -0.00014 0.00290 0.00147
K1 -0.00006 -0.00016 -0.00008
K2 -0.00003 0.00127 0.00100
K3 0.00605 -0.00871 0.00291
K4 0.00094 0.00179 -0.00044
K5 -0.00014 0.00059 -0.00081

F7 moved by -0.00527 -0.00655 0.01242
Rb1 0.00184 -0.00030 0.00052
Rb2 0.00189 -0.01009 0.00561
Rb3 0.00084 0.00082 -0.00186
Rb4 0.00047 -0.00098 -0.00156
Rb5 0.00078 0.00192 -0.00172
Rb6 0.00072 0.00101 -0.00115
Cs1 -0.00195 -0.00142 0.00017
Cs2 0.00006 -0.00114 0.00107
Cs3 0.00098 0.00088 0.00054
Cs4 0.00217 0.00154 0.00581
Cs5 -0.00007 -0.00019 -0.00072
Cl1 0.00072 0.00057 0.00101
Cl2 0.00039 0.00018 0.00048
Cl3 0.00072 0.00201 -0.00151
Cl4 0.00029 0.00012 0.00160
Cl5 -0.00065 -0.00178 0.00426
Cl6 0.00053 0.00100 -0.00189
Cl7 0.00066 -0.00035 -0.00058
Cl8 -0.00085 -0.00189 -0.00034
Cl9 -0.00124 -0.00066 -0.00064
Cl10 -0.00166 -0.00233 0.00241
Cl11 -0.00026 0.00027 0.00042
Cl12 -0.00082 0.00033 0.00114
Cl13 0.00004 0.00128 -0.00013
Cl14 -0.00028 -0.00086 0.00063
Cl15 -0.00204 -0.00034 -0.00330
Cl16 -0.00115 0.00326 0.00294
Cl17 -0.00196 -0.00130 -0.00088
Cl18 -0.00144 0.00079 0.00065
Au1 -0.00002 0.00008 -0.00009
Au2 0.00082 -0.00021 -0.00009
Au3 0.00028 -0.00039 0.00080
Au4 0.00077 0.00080 -0.00080
Au5 0.00109 0.00165 0.00121
Au6 -0.00100 -0.00041 0.00038
F1 -0.00098 -0.00132 -0.00152
F2 0.00083 -0.00216 0.00183
F3 -0.00084 -0.00192 0.00090
F4 -0.00015 -0.00012 0.00090
F5 -0.00034 0.00008 -0.00067
F6 0.00004 -0.00022 0.00111
F7 0.01758 0.01832 -0.04891
F8 0.00118 0.00008 0.00110
F9 0.00269 -0.00426 0.00622
Tl1 0.00003 -0.00091 -0.00427
Tl2 -0.00011 0.00106 -0.00248
Tl3 0.00042 -0.00063 0.00058
Tl4 -0.02345 -0.00162 0.02587
Tl5 -0.00047 0.00168 0.00115
K1 -0.00011 0.00056 -0.00084
K2 0.00038 0.00075 0.00096
K3 0.00268 -0.00572 0.00464
K4 0.00068 0.00096 -0.00045
K5 -0.00069 0.00160 -0.00055

F7 moved by 0.00527 0.00655 -0.01242
Rb1 -0.00357 -0.00041 -0.00068
Rb2 0.00074 0.01044 -0.00477
Rb3 0.00043 -0.00107 0.00136
Rb4 0.00012 0.00134 0.00111
Rb5 -0.00016 0.00086 -0.00280
Rb6 0.00075 0.00016 0.00011
Cs1 0.00133 0.00122 0.00124
Cs2 -0.00041 -0.00110 0.00020
Cs3 0.00053 0.00027 0.00042
Cs4 -0.00075 -0.00179 -0.00679
Cs5 -0.00029 -0.00087 -0.00036
Cl1 0.00000 0.00077 0.00021
Cl2 0.00023 0.00021 -0.00062
Cl3 -0.00175 -0.00358 0.00100
Cl4 0.00017 -0.00033 0.00088
Cl5 0.00178 0.00043 -0.00082
Cl6 0.00090 0.00117 0.00170
Cl7 -0.00062 -0.00024 -0.00017
Cl8 0.00089 0.00121 0.00002
Cl9 -0.00097 -0.00131 0.00044
Cl10 0.00185 0.00063 -0.00133
Cl11 -0.00027 0.00014 -0.00078
Cl12 0.00277 -0.00254 -0.00020
Cl13 0.00057 -0.00055 0.00062
Cl14 -0.00017 0.00102 -0.00076
Cl15 0.00038 -0.00084 0.00021
Cl16 -0.00111 0.00276 0.00287
Cl17 -0.00091 0.00148 -0.00054
Cl18 -0.00131 0.00041 -0.00146
Au1 -0.00089 -0.00022 0.00117
Au2 0.00064 0.00027 -0.00017
Au3 0.00047 0.00052 0.00021
Au4 -0.00121 -0.00171 -0.00022
Au5 -0.00036 0.00073 -0.00184
Au6 -0.00058 0.00036 0.00049
F1 0.00041 0.00258 0.00131
F2 0.00055 -0.00108 0.00025
F3 0.00055 -0.00032 -0.00005
F4 -0.00007 0.00130 -0.00116
F5 0.00025 0.00082 -0.00029
F6 -0.00028 0.00157 -0.00176
F7 -0.01736 -0.01898 0.04719
F8 -0.00047 0.00126 0.00141
F9 -0.00313 0.00210 -0.00534
Tl1 0.00012 -0.00094 -0.00270
Tl2 -0.00226 0.00057 0.00012
Tl3 0.00022 -0.00327 -0.00071
Tl4 0.02218 0.00342 -0.02664
Tl5 0.00081 0.00025 0.00096
K1 -0.00035 -0.00138 0.00142
K2 0.00024 0.00035 0.00050
K3 -0.00267 0.00274 -0.00503
K4 0.00145 0.00029 -0.00069
K5 0.00063 -0.00111 0.00120

F8 moved by 0.01500 -0.00003 -0.00001
Rb1 -0.00204 -0.00064 -0.00006
Rb2 0.00158 0.00000 0.00024
Rb3 -0.00011 -0.00006 0.00123
Rb4 0.00043 0.00026 -0.00001
Rb5 -0.00006 0.00238 -0.00211
Rb6 0.00082 0.00069 -0.00066
Cs1 0.00018 -0.00007 0.00090
Cs2 -0.00279 -0.00158 0.00040
Cs3 -0.00088 -0.00054 0.00085
Cs4 0.00106 0.00073 -0.00165
Cs5 0.00015 -0.00048 -0.00098
Cl1 0.00007 0.00222 0.00197
Cl2 0.00039 0.00017 0.00021
Cl3 -0.00073 -0.00080 -0.00044
Cl4 0.00001 0.00006 0.00045
Cl5 0.00037 -0.00073 0.00158
Cl6 0.00124 0.00063 0.00012
Cl7 0.00012 -0.00022 -0.00026
Cl8 0.00625 -0.00001 -0.00327
Cl9 -0.00047 0.00035 -0.00257
Cl10 0.00031 -0.00082 0.00050
Cl11 0.00010 0.00002 -0.00110
Cl12 0.00129 -0.00122 0.00030
Cl13 -0.00115 0.00075 0.00120
Cl14 -0.00009 0.00013 0.00044
Cl15 -0.00095 -0.00052 -0.00162
Cl16 -0.00137 0.00267 0.00310
Cl17 -0.00284 -0.00041 -0.00080
Cl18 -0.00095 0.00053 -0.00014
Au1 -0.00051 -0.00005 0.00055
Au2 0.00135 0.00001 0.00132
Au3 0.00055 0.00022 0.00049
Au4 -0.00052 -0.00056 -0.00051
Au5 0.00060 0.00114 -0.00014
Au6 -0.00112 0.00006 0.00041
F1 0.00061 0.00599 0.00284
F2 -0.00117 -0.00232 0.00252
F3 -0.00014 -0.00126 0.00027
F4 0.00501 0.00296 -0.00380
F5 0.00314 -0.00098 -0.00170
F6 -0.00014 0.00063 -0.00146
F7 -0.00171 -0.00117 0.00008
F8 -0.02231 0.00287 0.01335
F9 -0.00092 -0.00245 -0.00013
Tl1 0.00011 -0.00054 -0.00413
Tl2 -0.00098 0.00052 -0.00090
Tl3 -0.00299 -0.00708 0.00082
Tl4 -0.00006 0.00241 -0.00093
Tl5 0.00099 -0.00015 -0.00060
K1 -0.00008 -0.00010 0.00068
K2 0.00585 -0.00067 -0.00239
K3 0.00422 -0.00315 -0.00007
K4 0.00574 0.00122 -0.00097
K5 0.00452 -0.00099 -0.00346

F8 moved by -0.01500 0.00003 0.00001
Rb1 0.00028 -0.00009 -0.00012
Rb2 0.00116 -0.00025 0.00070
Rb3 0.00137 -0.00019 -0.00175
Rb4 0.00016 0.00012 -0.00043
Rb5 0.00068 0.00041 -0.00240
Rb6 0.00066 0.00049 -0.00038
Cs1 -0.00080 -0.00012 0.00048
Cs2 0.00246 -0.00065 0.00090
Cs3 0.00239 0.00171 0.00012
Cs4 0.00043 -0.00084 0.00089
Cs5 -0.00021 -0.00062 0.00004
Cl1 0.00063 -0.00087 -0.00074
Cl2 0.00023 0.00022 -0.00036
Cl3 -0.00032 -0.00075 -0.00005
Cl4 0.00044 -0.00028 0.00202
Cl5 0.00075 -0.00065 0.00193
Cl6 0.00018 0.00157 -0.00030
Cl7 -0.00008 -0.00036 -0.00049
Cl8 -0.00626 -0.00067 0.00299
Cl9 -0.00175 -0.00231 0.00234
Cl10 -0.00010 -0.00087 0.00058
Cl11 -0.00064 0.00038 0.00074
Cl12 0.00068 -0.00101 0.00064
Cl13 0.00179 -0.00003 -0.00070
Cl14 -0.00037 0.00004 -0.00057
Cl15 -0.00072 -0.00066 -0.00149
Cl16 -0.00091 0.00335 0.00270
Cl17 -0.00004 0.00061 -0.00061
Cl18 -0.00180 0.00067 -0.00068
Au1 -0.00040 -0.00010 0.00054
Au2 0.00012 0.00004 -0.00157
Au3 0.00019 -0.00010 0.00051
Au4 0.00007 -0.00036 -0.00050
Au5 0.00013 0.00123 -0.00047
Au6 -0.00046 -0.00010 0.00047
F1 -0.00117 -0.00481 -0.00309
F2 0.00252 -0.00090 -0.00050
F3 -0.00017 -0.00099 0.00057
F4 -0.00532 -0.00185 0.00366
F5 -0.00323 0.00186 0.00072
F6 -0.00009 0.00072 0.00078
F7 0.00005 0.00095 -0.00005
F8 0.02321 -0.00142 -0.01073
F9 0.00048 0.00032 0.00086
Tl1 0.00004 -0.00132 -0.00282
Tl2 -0.00137 0.00110 -0.00146
Tl3 0.00316 0.00340 -0.00112
Tl4 0.00066 -0.00072 -0.00179
Tl5 -0.00067 0.00210 0.00272
K1 -0.00038 -0.00073 -0.00010
K2 -0.00508 0.00165 0.00354
K3 -0.00435 0.00025 -0.00031
K4 -0.00364 -0.00008 -0.00012
K5 -0.00458 0.00153 0.00425

F8 moved by -0.00007 0.01500 0.00002
Rb1 -0.00136 -0.00052 -0.00022
Rb2 0.00111 -0.00112 0.00036
Rb3 0.00079 0.00031 -0.00015
Rb4 0.00025 0.00011 -0.00021
Rb5 0.00098 0.00031 -0.00245
Rb6 0.00083 0.00040 -0.00107
Cs1 -0.00021 -0.00146 0.00014
Cs2 0.00041 -0.00061 0.00065
Cs3 0.00037 0.00071 0.00029
Cs4 0.00101 -0.00008 0.00050
Cs5 0.00038 0.00237 -0.00012
Cl1 0.00178 0.00135 0.00250
Cl2 0.00050 0.00027 0.00007
Cl3 0.00014 0.00087 -0.00036
Cl4 0.00020 -0.00004 0.00050
Cl5 0.00050 -0.00048 0.00164
Cl6 0.00072 0.00124 -0.00031
Cl7 0.00005 -0.00008 -0.00027
Cl8 -0.00128 -0.00066 0.00072
Cl9 -0.00023 -0.00099 -0.00194
Cl10 0.00014 -0.00078 0.00071
Cl11 -0.00069 0.00028 0.00056
Cl12 0.00090 -0.00083 0.00059
Cl13 0.00074 -0.00060 0.00023
Cl14 -0.00024 -0.00009 -0.00006
Cl15 -0.00030 0.00040 -0.00180
Cl16 -0.00194 0.00342 0.00211
Cl17 -0.00104 0.00263 0.00169
Cl18 -0.00151 0.00054 -0.00060
Au1 -0.00041 -0.00016 0.00054
Au2 0.00124 -0.00014 0.00092
Au3 0.00034 -0.00019 0.00050
Au4 -0.00038 -0.00036 -0.00068
Au5 0.00053 0.00086 0.00000
Au6 -0.00024 0.00004 0.00065
F1 -0.00040 -0.00259 -0.00129
F2 0.00017 -0.00202 -0.00255
F3 -0.00034 -0.00065 0.00077
F4 0.00353 -0.00213 -0.00036
F5 -0.00189 0.00041 -0.00034
F6 -0.00068 0.00074 0.00078
F7 -0.00291 0.00141 -0.00078
F8 0.00266 -0.03123 -0.00207
F9 -0.00268 0.00052 0.00156
Tl1 0.00014 -0.00143 -0.00194
Tl2 -0.00128 0.00077 -0.00129
Tl3 -0.00136 0.00586 -0.00193
Tl4 0.00193 -0.00028 -0.00142
Tl5 -0.00094 0.00138 0.00046
K1 0.00005 -0.00087 -0.00041
K2 -0.00084 0.00538 0.00277
K3 0.00102 0.00903 -0.00114
K4 0.00081 0.00385 -0.00002
K5 -0.00108 0.00495 0.00354

F8 moved by 0.00007 -0.01500 -0.00002
Rb1 -0.00040 -0.00019 0.00004
Rb2 0.00164 0.00088 0.00058
Rb3 0.00048 -0.00057 -0.00034
Rb4 0.00034 0.00027 -0.00024
Rb5 -0.00038 0.00248 -0.00207
Rb6 0.00065 0.00077 0.00003
Cs1 -0.00040 0.00125 0.00122
Cs2 -0.00076 -0.00163 0.00061
Cs3 0.00115 0.00043 0.00068
Cs4 0.00050 -0.00002 -0.00126
Cs5 -0.00074 -0.00344 -0.00096
Cl1 -0.00104 -0.00002 -0.00125
Cl2 0.00012 0.00012 -0.00022
Cl3 -0.00121 -0.00245 -0.00013
Cl4 0.00025 -0.00017 0.00198
Cl5 0.00060 -0.00089 0.00186
Cl6 0.00070 0.00094 0.00013
Cl7 -0.00002 -0.00051 -0.00047
Cl8 0.00134 -0.00003 -0.00104
Cl9 -0.00197 -0.00099 0.00174
Cl10 0.00007 -0.00091 0.00035
Cl11 0.00015 0.00012 -0.00091
Cl12 0.00107 -0.00140 0.00035
Cl13 -0.00012 0.00132 0.00027
Cl14 -0.00021 0.00025 -0.00008
Cl15 -0.00135 -0.00156 -0.00132
Cl16 -0.00031 0.00261 0.00371
Cl17 -0.00183 -0.00246 -0.00315
Cl18 -0.00123 0.00066 -0.00023
Au1 -0.00050 0.00001 0.00055
Au2 0.00022 0.00019 -0.00118
Au3 0.00040 0.00032 0.00051
Au4 -0.00008 -0.00056 -0.00034
Au5 0.00020 0.00152 -0.00060
Au6 -0.00134 -0.00009 0.00022
F1 -0.00018 0.00386 0.00107
F2 0.00122 -0.00120 0.00463
F3 0.00004 -0.00160 0.00008
F4 -0.00373 0.00335 0.00012
F5 0.00180 0.00050 -0.00061
F6 0.00044 0.00061 -0.00145
F7 0.00118 -0.00163 0.00078
F8 -0.00175 0.03193 0.00453
F9 0.00217 -0.00264 -0.00081
Tl1 0.00000 -0.00042 -0.00504
Tl2 -0.00108 0.00085 -0.00106
Tl3 0.00193 -0.00974 0.00179
Tl4 -0.00129 0.00200 -0.00128
Tl5 0.00129 0.00055 0.00166
K1 -0.00051 0.00004 0.00100
K2 0.00151 -0.00428 -0.00140
K3 -0.00112 -0.01073 0.00062
K4 0.00113 -0.00319 -0.00089
K5 0.00099 -0.00447 -0.00281

F8 moved by -0.00527 -0.00655 0.01242
Rb1 -0.00053 -0.00024 0.00036
Rb2 0.00127 0.00009 0.00065
Rb3 0.00182 -0.00035 -0.00102
Rb4 0.00036 0.00034 -0.00092
Rb5 0.00033 0.00122 -0.00189
Rb6 0.00065 0.00014 -0.00102
Cs1 -0.00037 0.00012 0.00075
Cs2 0.00079 -0.00116 0.00055
Cs3 0.00161 0.00090 0.00092
Cs4 0.00021 0.00028 -0.00075
Cs5 -0.00181 -0.00157 0.00200
Cl1 0.00097 0.00145 -0.00023
Cl2 0.00036 0.00010 0.00018
Cl3 -0.00102 -0.00188 -0.00021
Cl4 0.00015 -0.00046 0.00242
Cl5 0.00058 -0.00081 0.00205
Cl6 0.00053 0.00092 0.00003
Cl7 0.00004 -0.00031 -0.00045
Cl8 0.00050 -0.00009 -0.00092
Cl9 -0.00258 -0.00249 0.00234
Cl10 0.00008 -0.00071 0.00059
Cl11 -0.00083 0.00055 0.00098
Cl12 0.00101 -0.00126 0.00045
Cl13 0.00205 0.00103 0.00174
Cl14 -0.00005 0.00019 0.00006
Cl15 -0.00109 -0.00110 -0.00157
Cl16 -0.00041 0.00266 0.00322
Cl17 -0.00074 0.00064 -0.00188
Cl18 -0.00129 0.00051 -0.00021
Au1 -0.00049 -0.00004 0.00043
Au2 0.00010 0.00028 -0.00203
Au3 0.00035 0.00019 0.00046
Au4 -0.00032 -0.00053 -0.00045
Au5 0.00017 0.00137 -0.00048
Au6 -0.00117 -0.00004 0.00029
F1 -0.00045 0.00081 -0.00053
F2 0.00277 -0.00460 0.00667
F3 -0.00020 -0.00098 0.00065
F4 -0.00758 0.00088 -0.00051
F5 -0.00141 0.00121 -0.00191
F6 -0.00095 0.00067 0.00269
F7 0.00045 -0.00073 0.00004
F8 0.01745 0.01116 -0.03486
F9 -0.00014 0.00055 -0.00117
Tl1 -0.00016 0.00064 -0.00600
Tl2 -0.00144 0.00144 -0.00231
Tl3 0.00074 -0.00538 0.00591
Tl4 0.00014 0.00085 -0.00077
Tl5 -0.00056 0.00014 0.00129
K1 -0.00013 -0.00095 -0.00015
K2 -0.00389 0.00071 0.00882
K3 -0.00217 -0.00582 0.00322
K4 -0.00064 -0.00100 0.00276
K5 -0.00305 0.00050 0.00969

F8 moved by 0.00527 0.00655 -0.01242
Rb1 -0.00123 -0.00048 -0.00054
Rb2 0.00148 -0.00033 0.00029
Rb3 -0.00053 0.00009 0.00052
Rb4 0.00024 0.00004 0.00048
Rb5 0.00028 0.00157 -0.00262
Rb6 0.00083 0.00104 -0.00002
Cs1 -0.00025 -0.00031 0.00062
Cs2 -0.00115 -0.00107 0.00072
Cs3 -0.00010 0.00025 0.00005
Cs4 0.00131 -0.00039 -0.00002
Cs5 0.00145 0.00050 -0.00307
Cl1 -0.00024 -0.00012 0.00145
Cl2 0.00026 0.00029 -0.00033
Cl3 -0.00005 0.00031 -0.00029
Cl4 0.00030 0.00025 0.00006
Cl5 0.00053 -0.00057 0.00144
Cl6 0.00090 0.00126 -0.00020
Cl7 0.00000 -0.00027 -0.00030
Cl8 -0.00044 -0.00059 0.00059
Cl9 0.00041 0.00054 -0.00257
Cl10 0.00012 -0.00098 0.00048
Cl11 0.00030 -0.00015 -0.00134
Cl12 0.00097 -0.00097 0.00049
Cl13 -0.00146 -0.00032 -0.00126
Cl14 -0.00040 -0.00002 -0.00020
Cl15 -0.00057 -0.00007 -0.00154
Cl16 -0.00185 0.00337 0.00259
Cl17 -0.00214 -0.00044 0.00046
Cl18 -0.00146 0.00069 -0.00062
Au1 -0.00043 -0.00010 0.00066
Au2 0.00137 -0.00023 0.00178
Au3 0.00039 -0.00007 0.00055
Au4 -0.00013 -0.00040 -0.00057
Au5 0.00056 0.00100 -0.00013
Au6 -0.00041 0.00000 0.00057
F1 -0.00012 0.00047 0.00033
F2 -0.00136 0.00133 -0.00453
F3 -0.00010 -0.00126 0.00021
F4 0.00723 0.00028 0.00027
F5 0.00133 -0.00031 0.00097
F6 0.00070 0.00068 -0.00332
F7 -0.00215 0.00050 -0.00002
F8 -0.01660 -0.00964 0.03698
F9 -0.00034 -0.00267 0.00189
Tl1 0.00030 -0.00248 -0.00099
Tl2 -0.00092 0.00018 -0.00006
Tl3 -0.00013 0.00147 -0.00601
Tl4 0.00048 0.00087 -0.00193
Tl5 0.00090 0.00181 0.00081
K1 -0.00033 0.00013 0.00073
K2 0.00482 0.00015 -0.00784
K3 0.00204 0.00320 -0.00360
K4 0.00262 0.00179 -0.00372
K5 0.00280 0.00026 -0.00840

F9 moved by 0.01500 -0.00003 -0.00001
Rb1 -0.00417 -0.00107 0.00078
Rb2 0.00267 0.00074 -0.00048
Rb3 0.00081 -0.00136 0.00063
Rb4 0.00057 0.00054 0.00059
Rb5 -0.00018 0.00146 -0.00219
Rb6 0.00041 0.00093 -0.00289
Cs1 0.00273 0.00022 0.00176
Cs2 -0.00061 -0.00141 0.00025
Cs3 0.00064 0.00088 0.00060
Cs4 0.00140 -0.00038 -0.00103
Cs5 -0.00145 0.00033 -0.00020
Cl1 0.00779 -0.00008 0.00237
Cl2 0.00110 0.00044 0.00018
Cl3 -0.00300 -0.00314 -0.00167
Cl4 0.00015 0.00000 0.00114
Cl5 0.00036 -0.00070 0.00160
Cl6 0.00244 0.00239 0.00291
Cl7 0.00015 -0.00112 0.00005
Cl8 0.00060 0.00079 0.00005
Cl9 -0.00008 -0.00105 -0.00100
Cl10 0.00108 -0.00029 -0.00006
Cl11 -0.00093 0.00029 0.00054
Cl12 0.00264 -0.00192 -0.00075
Cl13 -0.00003 0.00028 0.00025
Cl14 -0.00012 -0.00022 0.00056
Cl15 -0.00015 -0.00001 -0.00238
Cl16 -0.00026 0.00353 0.00304
Cl17 -0.00175 -0.00009 -0.00078
Cl18 -0.00116 0.00055 -0.00036
Au1 -0.00115 -0.00049 0.00133
Au2 0.00087 -0.00012 0.00022
Au3 0.00082 0.00034 0.00060
Au4 -0.00107 -0.00062 -0.00078
Au5 0.00086 0.00115 0.00020
Au6 -0.00129 0.00006 0.00023
F1 -0.00008 0.00086 0.00019
F2 0.00160 -0.00369 0.00221
F3 0.00001 -0.00135 0.00074
F4 -0.00126 0.00047 -0.00082
F5 0.00048 0.00030 -0.00069
F6 -0.00147 -0.00001 0.00125
F7 -0.00804 0.00169 0.00146
F8 -0.00036 -0.00177 -0.00020
F9 -0.05594 0.02359 -0.01399
Tl1 -0.00013 -0.00047 -0.00467
Tl2 -0.00190 0.00158 -0.00220
Tl3 0.00217 -0.00223 0.00053
Tl4 0.04006 -0.01687 0.01308
Tl5 0.00025 0.00112 0.00077
K1 0.00015 -0.00042 0.00063
K2 0.00020 0.00093 0.00109
K3 0.00804 -0.00276 -0.00618
K4 0.00160 0.00145 -0.00031
K5 0.00393 -0.00326 0.00176

F9 moved by -0.01500 0.00003 0.00001
Rb1 0.00241 0.00036 -0.00095
Rb2 0.00006 -0.00099 0.00143
Rb3 0.00044 0.00110 -0.00112
Rb4 0.00001 -0.00016 -0.00103
Rb5 0.00080 0.00132 -0.00232
Rb6 0.00108 0.00025 0.00185
Cs1 -0.00326 -0.00026 -0.00032
Cs2 0.00025 -0.00083 0.00102
Cs3 0.00086 0.00027 0.00036
Cs4 0.00011 0.00027 0.00027
Cs5 0.00108 -0.00138 -0.00089
Cl1 -0.00693 0.00140 -0.00109
Cl2 -0.00048 -0.00005 -0.00032
Cl3 0.00196 0.00160 0.00119
Cl4 0.00030 -0.00022 0.00133
Cl5 0.00075 -0.00068 0.00189
Cl6 -0.00103 -0.00023 -0.00311
Cl7 -0.00012 0.00055 -0.00080
Cl8 -0.00055 -0.00147 -0.00036
Cl9 -0.00213 -0.00092 0.00079
Cl10 -0.00087 -0.00139 0.00112
Cl11 0.00039 0.00010 -0.00090
Cl12 -0.00067 -0.00031 0.00170
Cl13 0.00064 0.00044 0.00024
Cl14 -0.00033 0.00039 -0.00069
Cl15 -0.00152 -0.00116 -0.00073
Cl16 -0.00201 0.00248 0.00276
Cl17 -0.00113 0.00028 -0.00065
Cl18 -0.00159 0.00064 -0.00046
Au1 0.00024 0.00034 -0.00024
Au2 0.00059 0.00017 -0.00047
Au3 -0.00007 -0.00022 0.00042
Au4 0.00061 -0.00031 -0.00025
Au5 -0.00012 0.00123 -0.00080
Au6 -0.00029 -0.00010 0.00064
F1 -0.00048 0.00043 -0.00039
F2 -0.00023 0.00046 -0.00014
F3 -0.00032 -0.00089 0.00010
F4 0.00105 0.00071 0.00059
F5 -0.00057 0.00060 -0.00027
F6 0.00122 0.00140 -0.00196
F7 0.00641 -0.00197 -0.00138
F8 0.00105 0.00308 0.00273
F9 0.05688 -0.02697 0.01651
Tl1 0.00028 -0.00138 -0.00229
Tl2 -0.00044 0.00002 -0.00013
Tl3 -0.00153 -0.00168 -0.00070
Tl4 -0.04151 0.02004 -0.01722
Tl5 0.00009 0.00081 0.00133
K1 -0.00062 -0.00041 -0.00003
K2 0.00041 0.00019 0.00037
K3 -0.00773 -0.00027 0.00522
K4 0.00054 -0.00021 -0.00083
K5 -0.00397 0.00356 -0.00105

F9 moved by -0.00007 0.01500 0.00002
Rb1 0.00060 0.00042 -0.00056
Rb2 0.00106 -0.00089 0.00136
Rb3 -0.00193 -0.00163 0.00138
Rb4 0.00080 -0.00030 -0.00099
Rb5 0.00039 0.00107 -0.00209
Rb6 0.00104 0.00151 0.00007
Cs1 0.00363 0.00890 0.00394
Cs2 -0.00057 -0.00107 0.00017
Cs3 0.00030 -0.00057 0.00057
Cs4 0.00046 0.00060 -0.00009
Cs5 0.00094 -0.00097 -0.00070
Cl1 -0.00149 -0.00138 0.00022
Cl2 0.00090 0.00006 0.00065
Cl3 -0.00111 0.00051 -0.00059
Cl4 0.00019 0.00020 0.00110
Cl5 0.00058 -0.00061 0.00127
Cl6 -0.00055 0.00031 -0.00240
Cl7 -0.00005 0.00023 -0.00057
Cl8 0.00088 -0.00150 -0.00007
Cl9 -0.00148 -0.00108 0.00016
Cl10 0.00005 -0.00140 0.00086
Cl11 -0.00064 0.00012 0.00108
Cl12 0.00034 -0.00066 0.00100
Cl13 -0.00003 0.00063 0.00136
Cl14 -0.00024 0.00017 -0.00038
Cl15 -0.00078 -0.00080 -0.00215
Cl16 -0.00053 0.00405 0.00290
Cl17 -0.00139 0.00053 -0.00072
Cl18 -0.00106 0.00091 -0.00034
Au1 -0.00038 0.00017 0.00032
Au2 0.00070 0.00004 -0.00013
Au3 0.00023 -0.00023 0.00057
Au4 0.00000 -0.00047 -0.00048
Au5 0.00053 0.00112 0.00011
Au6 -0.00113 -0.00015 0.00013
F1 0.00109 0.00402 0.00167
F2 -0.00147 0.00238 -0.00100
F3 -0.00032 -0.00125 -0.00007
F4 0.00126 0.00273 0.00092
F5 -0.00019 0.00080 -0.00026
F6 0.00003 0.00176 -0.00488
F7 0.00055 -0.00117 -0.00378
F8 -0.00101 0.00225 0.00344
F9 0.02511 -0.04205 0.01580
Tl1 0.00050 -0.00226 -0.00231
Tl2 -0.00043 -0.00025 0.00083
Tl3 -0.00219 -0.00513 -0.00281
Tl4 -0.01958 0.01498 -0.01062
Tl5 0.00026 0.00036 0.00013
K1 -0.00038 0.00016 0.00075
K2 0.00084 0.00018 0.00009
K3 -0.00066 0.00196 0.00014
K4 0.00130 -0.00150 -0.00078
K5 -0.00492 0.01420 -0.00425

F9 moved by 0.00007 -0.01500 -0.00002
Rb1 -0.00237 -0.00114 0.00038
Rb2 0.00169 0.00066 -0.00043
Rb3 0.00323 0.00137 -0.00190
Rb4 -0.00021 0.00068 0.00055
Rb5 0.00022 0.00172 -0.00242
Rb6 0.00045 -0.00034 -0.00110
Cs1 -0.00390 -0.00859 -0.00232
Cs2 0.00022 -0.00117 0.00111
Cs3 0.00122 0.00173 0.00040
Cs4 0.00105 -0.00072 -0.00069
Cs5 -0.00131 -0.00010 -0.00038
Cl1 0.00218 0.00274 0.00100
Cl2 -0.00027 0.00033 -0.00080
Cl3 0.00002 -0.00210 0.00007
Cl4 0.00027 -0.00042 0.00138
Cl5 0.00053 -0.00076 0.00224
Cl6 0.00197 0.00188 0.00223
Cl7 0.00009 -0.00082 -0.00018
Cl8 -0.00086 0.00082 -0.00024
Cl9 -0.00074 -0.00089 -0.00035
Cl10 0.00016 -0.00029 0.00021
Cl11 0.00009 0.00028 -0.00143
Cl12 0.00165 -0.00158 -0.00007
Cl13 0.00064 0.00008 -0.00088
Cl14 -0.00021 -0.00001 0.00024
Cl15 -0.00088 -0.00038 -0.00096
Cl16 -0.00172 0.00198 0.00291
Cl17 -0.00148 -0.00035 -0.00071
Cl18 -0.00169 0.00029 -0.00048
Au1 -0.00054 -0.00031 0.00078
Au2 0.00077 0.00001 -0.00014
Au3 0.00052 0.00035 0.00045
Au4 -0.00045 -0.00046 -0.00054
Au5 0.00020 0.00126 -0.00072
Au6 -0.00045 0.00011 0.00074
F1 -0.00168 -0.00280 -0.00191
F2 0.00289 -0.00569 0.00311
F3 0.00001 -0.00100 0.00092
F4 -0.00150 -0.00159 -0.00118
F5 0.00010 0.00010 -0.00070
F6 -0.00029 -0.00038 0.00425
F7 -0.00225 0.00092 0.00383
F8 0.00174 -0.00093 -0.00095
F9 -0.02582 0.04059 -0.01544
Tl1 -0.00035 0.00043 -0.00468
Tl2 -0.00192 0.00187 -0.00320
Tl3 0.00287 0.00130 0.00272
Tl4 0.01954 -0.01317 0.00752
Tl5 0.00007 0.00160 0.00199
K1 -0.00008 -0.00099 -0.00016
K2 -0.00023 0.00093 0.00138
K3 0.00053 -0.00488 -0.00050
K4 0.00083 0.00276 -0.00035
K5 0.00544 -0.01491 0.00538

F9 moved by -0.00527 -0.00655 0.01242
Rb1 -0.00136 -0.00079 0.00032
Rb2 0.00125 0.00077 -0.00006
Rb3 0.00310 0.00246 -0.00117
Rb4 0.00051 -0.00012 0.00006
Rb5 0.00034 0.00165 -0.00246
Rb6 -0.00062 0.00025 -0.00187
Cs1 -0.00275 -0.00398 0.00106
Cs2 -0.00025 -0.00127 0.00058
Cs3 0.00086 0.00098 0.00066
Cs4 0.00054 -0.00033 -0.00141
Cs5 -0.00053 -0.00053 -0.00018
Cl1 0.00092 0.00155 -0.00092
Cl2 0.00025 0.00031 -0.00033
Cl3 -0.00042 -0.00134 -0.00045
Cl4 0.00027 -0.00035 0.00149
Cl5 0.00043 -0.00094 0.00241
Cl6 0.00108 0.00111 0.00065
Cl7 0.00014 -0.00050 -0.00018
Cl8 -0.00016 0.00006 -0.00085
Cl9 -0.00179 -0.00078 0.00075
Cl10 -0.00067 -0.00073 0.00050
Cl11 0.00002 0.00110 0.00026
Cl12 0.00149 -0.00151 -0.00001
Cl13 0.00029 0.00062 0.00031
Cl14 -0.00020 -0.00012 0.00016
Cl15 -0.00125 -0.00102 -0.00117
Cl16 -0.00115 0.00281 0.00284
Cl17 -0.00158 -0.00008 -0.00051
Cl18 -0.00158 0.00040 -0.00035
Au1 -0.00053 -0.00025 0.00080
Au2 0.00062 0.00013 -0.00066
Au3 0.00036 0.00033 0.00038
Au4 -0.00010 -0.00011 -0.00069
Au5 0.00025 0.00141 -0.00085
Au6 -0.00071 0.00005 0.00052
F1 -0.00018 0.00105 0.00020
F2 0.00200 -0.00398 0.00209
F3 -0.00007 -0.00139 0.00122
F4 -0.00070 -0.00039 -0.00218
F5 -0.00005 0.00038 -0.00052
F6 0.00057 -0.00278 0.00474
F7 0.00311 -0.00306 0.00626
F8 0.00080 0.00180 -0.00037
F9 -0.00441 0.02126 -0.03188
Tl1 -0.00018 -0.00020 -0.00419
Tl2 -0.00185 0.00240 -0.00345
Tl3 -0.00006 -0.00254 0.00223
Tl4 0.00862 -0.00706 0.00952
Tl5 0.00026 0.00081 0.00090
K1 0.00057 -0.00051 -0.00173
K2 0.00043 0.00025 0.00057
K3 -0.00871 -0.00150 0.01186
K4 0.00099 0.00138 -0.00015
K5 0.00180 -0.00717 0.00520

F9 moved by 0.00527 0.00655 -0.01242
Rb1 -0.00041 0.00006 -0.00049
Rb2 0.00151 -0.00102 0.00100
Rb3 -0.00179 -0.00268 0.00066
Rb4 0.00008 0.00050 -0.00049
Rb5 0.00027 0.00114 -0.00206
Rb6 0.00208 0.00092 0.00082
Cs1 0.00212 0.00378 0.00035
Cs2 -0.00011 -0.00097 0.00070
Cs3 0.00065 0.00018 0.00031
Cs4 0.00097 0.00022 0.00065
Cs5 0.00016 -0.00054 -0.00091
Cl1 -0.00022 -0.00020 0.00214
Cl2 0.00037 0.00008 0.00017
Cl3 -0.00065 -0.00025 -0.00005
Cl4 0.00018 0.00013 0.00098
Cl5 0.00068 -0.00044 0.00109
Cl6 0.00036 0.00109 -0.00080
Cl7 -0.00010 -0.00009 -0.00056
Cl8 0.00019 -0.00073 0.00053
Cl9 -0.00041 -0.00119 -0.00096
Cl10 0.00086 -0.00096 0.00057
Cl11 -0.00056 -0.00069 -0.00061
Cl12 0.00050 -0.00072 0.00094
Cl13 0.00032 0.00009 0.00018
Cl14 -0.00025 0.00029 -0.00029
Cl15 -0.00041 -0.00015 -0.00193
Cl16 -0.00112 0.00320 0.00296
Cl17 -0.00130 0.00027 -0.00091
Cl18 -0.00117 0.00080 -0.00048
Au1 -0.00039 0.00010 0.00030
Au2 0.00084 -0.00008 0.00041
Au3 0.00039 -0.00020 0.00063
Au4 -0.00035 -0.00081 -0.00033
Au5 0.00048 0.00096 0.00024
Au6 -0.00086 -0.00010 0.00035
F1 -0.00039 0.00022 -0.00042
F2 -0.00060 0.00071 0.00000
F3 -0.00023 -0.00086 -0.00036
F4 0.00048 0.00155 0.00193
F5 -0.00003 0.00052 -0.00044
F6 -0.00080 0.00407 -0.00533
F7 -0.00489 0.00291 -0.00644
F8 -0.00009 -0.00049 0.00289
F9 0.00326 -0.02284 0.03331
Tl1 0.00032 -0.00164 -0.00279
Tl2 -0.00052 -0.00076 0.00106
Tl3 0.00072 -0.00134 -0.00236
Tl4 -0.00811 0.00874 -0.01215
Tl5 0.00009 0.00113 0.00121
K1 -0.00102 -0.00032 0.00229
K2 0.00019 0.00086 0.00090
K3 0.00926 -0.00164 -0.01294
K4 0.00115 -0.00013 -0.00099
K5 -0.00167 0.00734 -0.00451

Tl1 moved by 0.01500 -0.00003 -0.00001
Rb1 -0.00110 -0.00068 -0.00062
Rb2 0.00163 -0.00013 0.00077
Rb3 0.00199 -0.00077 0.00020
Rb4 0.00181 0.00114 0.00025
Rb5 0.00025 0.00113 -0.00349
Rb6 -0.00019 0.00021 -0.00032
Cs1 -0.00107 -0.00020 0.00068
Cs2 -0.00086 -0.00110 0.00100
Cs3 0.00168 0.00082 0.00034
Cs4 0.00384 -0.00002 0.00221
Cs5 -0.00074 0.00058 -0.00181
Cl1 0.00089 0.00074 0.00093
Cl2 0.00039 0.00107 -0.00055
Cl3 -0.00077 -0.00137 -0.00088
Cl4 0.00639 -0.00107 0.00687
Cl5 -0.00014 -0.00051 0.00174
Cl6 0.00121 0.00049 -0.00011
Cl7 0.00020 -0.00019 -0.00036
Cl8 -0.00020 -0.00040 -0.00011
Cl9 -0.00091 -0.00135 0.00144
Cl10 -0.00050 -0.00088 0.00067
Cl11 0.00000 -0.00044 -0.00016
Cl12 0.00026 -0.00034 0.00106
Cl13 -0.00056 0.00010 0.00012
Cl14 -0.00075 -0.00122 0.00009
Cl15 -0.00071 -0.00039 -0.00104
Cl16 -0.00155 0.00129 0.00009
Cl17 -0.00161 0.00014 -0.00077
Cl18 -0.00242 0.00044 -0.00046
Au1 -0.00020 -0.00036 0.00049
Au2 0.00317 0.00152 -0.00630
Au3 0.00042 0.00027 0.00059
Au4 0.00054 -0.00002 -0.00127
Au5 0.00015 0.00110 -0.00037
Au6 0.00295 -0.00076 0.00037
F1 -0.00032 0.00035 -0.00040
F2 0.00734 -0.01191 0.01343
F3 -0.00052 0.00151 0.00150
F4 -0.00069 0.00113 -0.00135
F5 0.00012 0.00020 0.00004
F6 -0.00059 0.00173 -0.00055
F7 -0.00127 -0.00033 -0.00034
F8 0.00039 0.00074 0.00102
F9 -0.00044 -0.00063 0.00020
Tl1 -0.02137 0.01505 -0.01514
Tl2 0.00045 -0.00486 -0.00437
Tl3 0.00064 -0.00210 0.00055
Tl4 0.00061 0.00086 -0.00129
Tl5 0.00058 0.00108 0.00163
K1 0.00032 -0.00072 0.00036
K2 0.00039 0.00109 0.00047
K3 0.00027 -0.00161 -0.00045
K4 0.00066 0.00103 0.00198
K5 -0.00002 -0.00140 0.00136

Tl1 moved by -0.01500 0.00003 0.00001
Rb1 -0.00067 -0.00004 0.00044
Rb2 0.00112 -0.00011 0.00017
Rb3 -0.00071 0.00053 -0.00071
Rb4 -0.00122 -0.00078 -0.00069
Rb5 0.00036 0.00166 -0.00102
Rb6 0.00167 0.00096 -0.00073
Cs1 0.00046 0.00001 0.00069
Cs2 0.00051 -0.00114 0.00028
Cs3 -0.00017 0.00034 0.00061
Cs4 -0.00227 -0.00008 -0.00291
Cs5 0.00033 -0.00165 0.00074
Cl1 -0.00016 0.00061 0.00031
Cl2 0.00024 -0.00067 0.00040
Cl3 -0.00030 -0.00019 0.00039
Cl4 -0.00651 0.00088 -0.00461
Cl5 0.00124 -0.00087 0.00175
Cl6 0.00020 0.00169 -0.00008
Cl7 -0.00016 -0.00040 -0.00038
Cl8 0.00024 -0.00028 -0.00020
Cl9 -0.00130 -0.00062 -0.00165
Cl10 0.00071 -0.00081 0.00040
Cl11 -0.00054 0.00085 -0.00019
Cl12 0.00172 -0.00189 -0.00012
Cl13 0.00118 0.00063 0.00036
Cl14 0.00032 0.00140 -0.00023
Cl15 -0.00095 -0.00078 -0.00207
Cl16 -0.00073 0.00470 0.00565
Cl17 -0.00127 0.00005 -0.00067
Cl18 -0.00028 0.00077 -0.00037
Au1 -0.00072 0.00022 0.00061
Au2 -0.00186 -0.00151 0.00623
Au3 0.00032 -0.00015 0.00042
Au4 -0.00099 -0.00091 0.00026
Au5 0.00058 0.00128 -0.00023
Au6 -0.00439 0.00065 0.00037
F1 -0.00025 0.00089 0.00017
F2 -0.00573 0.00850 -0.01116
F3 0.00022 -0.00376 -0.00066
F4 0.00046 0.00003 0.00111
F5 -0.00020 0.00070 -0.00101
F6 0.00034 -0.00038 -0.00010
F7 -0.00042 0.00010 0.00036
F8 0.00032 0.00059 0.00148
F9 -0.00004 -0.00148 0.00053
Tl1 0.02178 -0.01671 0.00809
Tl2 -0.00281 0.00655 0.00206
Tl3 0.00003 -0.00175 -0.00069
Tl4 0.00002 0.00085 -0.00141
Tl5 -0.00024 0.00086 0.00048
K1 -0.00078 -0.00010 0.00023
K2 0.00022 0.00002 0.00100
K3 -0.00039 -0.00132 0.00007
K4 0.00151 0.00022 -0.00311
K5 0.00000 0.00187 -0.00071

Tl1 moved by -0.00007 0.01500 0.00002
Rb1 -0.00068 0.00004 -0.00030
Rb2 0.00143 -0.00005 0.00087
Rb3 -0.00008 -0.00043 -0.00031
Rb4 0.00035 0.00037 -0.00024
Rb5 0.00017 0.00150 -0.00128
Rb6 0.00075 0.00208 -0.00016
Cs1 0.00015 0.00175 0.00147
Cs2 0.00006 -0.00014 -0.00112
Cs3 0.00032 0.00021 0.00071
Cs4 -0.00015 -0.00110 -0.00111
Cs5 0.00326 -0.00007 -0.00392
Cl1 0.00012 -0.00077 0.00089
Cl2 0.00117 -0.00104 0.00001
Cl3 -0.00073 -0.00065 -0.00073
Cl4 0.00005 0.00129 0.00139
Cl5 0.00062 -0.00035 0.00157
Cl6 0.00066 0.00273 0.00248
Cl7 0.00002 -0.00040 -0.00075
Cl8 -0.00023 -0.00042 0.00033
Cl9 -0.00129 -0.00075 -0.00003
Cl10 -0.00012 -0.00157 0.00081
Cl11 -0.00093 -0.00085 0.00015
Cl12 0.00132 -0.00142 0.00013
Cl13 0.00031 0.00001 0.00063
Cl14 -0.00113 -0.00023 -0.00029
Cl15 -0.00089 -0.00072 -0.00203
Cl16 -0.00015 0.00554 0.00544
Cl17 -0.00147 0.00012 -0.00061
Cl18 -0.00060 0.00112 -0.00039
Au1 -0.00099 0.00012 0.00092
Au2 0.00032 -0.00010 -0.00012
Au3 0.00019 -0.00075 0.00090
Au4 0.00044 0.00067 -0.00144
Au5 0.00105 0.00110 -0.00042
Au6 -0.00457 -0.00001 0.00088
F1 0.00017 0.00070 0.00011
F2 -0.00991 0.03462 -0.04051
F3 0.00001 -0.00283 -0.00032
F4 0.00102 0.00055 0.00090
F5 -0.00058 0.00088 0.00035
F6 0.00090 -0.00019 -0.00125
F7 -0.00057 0.00008 0.00025
F8 0.00075 0.00015 0.00304
F9 0.00022 -0.00240 0.00072
Tl1 0.01625 -0.04566 0.03587
Tl2 -0.00428 0.00435 0.00289
Tl3 -0.00023 -0.00175 -0.00103
Tl4 0.00000 0.00120 -0.00148
Tl5 -0.00023 0.00157 0.00069
K1 -0.00042 0.00015 0.00046
K2 0.00054 0.00050 0.00013
K3 -0.00010 -0.00105 -0.00061
K4 0.00014 -0.00191 -0.00273
K5 -0.00237 0.00424 -0.00185

Tl1 moved by 0.00007 -0.01500 -0.00002
Rb1 -0.00107 -0.00076 0.00011
Rb2 0.00132 -0.00019 0.00007
Rb3 0.00136 0.00017 -0.00019
Rb4 0.00025 0.00001 -0.00020
Rb5 0.00045 0.00128 -0.00324
Rb6 0.00073 -0.00090 -0.00087
Cs1 -0.00078 -0.00197 -0.00012
Cs2 -0.00042 -0.00211 0.00243
Cs3 0.00119 0.00094 0.00026
Cs4 0.00164 0.00099 0.00034
Cs5 -0.00362 -0.00099 0.00282
Cl1 0.00061 0.00211 0.00035
Cl2 -0.00057 0.00144 -0.00016
Cl3 -0.00032 -0.00091 0.00023
Cl4 0.00043 -0.00151 0.00111
Cl5 0.00048 -0.00102 0.00192
Cl6 0.00077 -0.00054 -0.00262
Cl7 0.00002 -0.00017 0.00000
Cl8 0.00026 -0.00026 -0.00063
Cl9 -0.00092 -0.00123 -0.00016
Cl10 0.00032 -0.00011 0.00026
Cl11 0.00041 0.00126 -0.00051
Cl12 0.00065 -0.00082 0.00081
Cl13 0.00029 0.00070 -0.00015
Cl14 0.00072 0.00046 0.00015
Cl15 -0.00077 -0.00045 -0.00107
Cl16 -0.00210 0.00047 0.00030
Cl17 -0.00141 0.00007 -0.00082
Cl18 -0.00216 0.00008 -0.00044
Au1 0.00009 -0.00027 0.00016
Au2 0.00115 0.00016 -0.00016
Au3 0.00055 0.00085 0.00011
Au4 -0.00090 -0.00158 0.00043
Au5 -0.00031 0.00128 -0.00019
Au6 0.00300 0.00000 -0.00002
F1 -0.00074 0.00054 -0.00034
F2 0.01083 -0.03678 0.04036
F3 -0.00031 0.00063 0.00118
F4 -0.00124 0.00062 -0.00113
F5 0.00050 0.00002 -0.00131
F6 -0.00113 0.00155 0.00057
F7 -0.00111 -0.00031 -0.00022
F8 -0.00003 0.00116 -0.00052
F9 -0.00069 0.00029 0.00001
Tl1 -0.01560 0.04258 -0.04063
Tl2 0.00184 -0.00271 -0.00515
Tl3 0.00089 -0.00210 0.00089
Tl4 0.00062 0.00051 -0.00123
Tl5 0.00058 0.00037 0.00143
K1 -0.00004 -0.00098 0.00013
K2 0.00007 0.00062 0.00134
K3 -0.00003 -0.00188 0.00023
K4 0.00200 0.00316 0.00160
K5 0.00230 -0.00373 0.00247

Tl1 moved by -0.00527 -0.00655 0.01242
Rb1 -0.00126 -0.00048 0.00112
Rb2 0.00150 0.00032 0.00055
Rb3 0.00085 -0.00009 -0.00092
Rb4 -0.00057 -0.00012 -0.00093
Rb5 -0.00022 0.00197 -0.00070
Rb6 0.00128 0.00004 -0.00161
Cs1 0.00021 0.00004 -0.00001
Cs2 -0.00022 -0.00329 0.00315
Cs3 0.00062 0.00070 0.00107
Cs4 0.00262 0.00037 -0.00057
Cs5 -0.00515 -0.00342 0.00455
Cl1 0.00071 0.00217 0.00051
Cl2 -0.00095 0.00109 0.00125
Cl3 -0.00104 -0.00147 -0.00016
Cl4 -0.00051 -0.00084 0.00186
Cl5 0.00110 -0.00115 0.00212
Cl6 0.00053 -0.00049 -0.00111
Cl7 -0.00018 -0.00119 -0.00032
Cl8 0.00051 0.00023 -0.00106
Cl9 -0.00062 -0.00077 -0.00109
Cl10 0.00042 -0.00070 0.00048
Cl11 0.00023 0.00134 0.00008
Cl12 0.00164 -0.00186 -0.00005
Cl13 0.00072 0.00109 0.00008
Cl14 0.00005 0.00016 0.00120
Cl15 -0.00083 -0.00087 -0.00241
Cl16 0.00139 0.00498 0.01071
Cl17 -0.00146 -0.00029 -0.00183
Cl18 -0.00067 0.00046 0.00030
Au1 -0.00035 0.00030 -0.00020
Au2 0.00001 -0.00081 0.00080
Au3 0.00060 0.00205 0.00023
Au4 -0.00056 -0.00087 -0.00004
Au5 0.00044 0.00139 -0.00019
Au6 -0.00734 0.00076 0.00051
F1 -0.00091 0.00067 -0.00061
F2 0.01209 -0.04411 0.05642
F3 0.00028 -0.00398 -0.00069
F4 -0.00191 0.00132 -0.00118
F5 0.00103 0.00053 -0.00273
F6 -0.00045 -0.00001 0.00306
F7 -0.00081 -0.00013 -0.00075
F8 -0.00036 0.00213 -0.00149
F9 -0.00135 0.00036 -0.00033
Tl1 -0.00830 0.04296 -0.07708
Tl2 -0.00232 0.00626 -0.00328
Tl3 0.00120 -0.00255 0.00139
Tl4 0.00106 0.00056 -0.00047
Tl5 0.00041 0.00057 0.00116
K1 -0.00067 -0.00032 0.00008
K2 -0.00016 -0.00009 0.00208
K3 -0.00029 -0.00214 0.00093
K4 0.00480 0.00213 0.00443
K5 0.00319 -0.00484 0.00169

Tl1 moved by 0.00527 0.00655 -0.01242
Rb1 -0.00050 -0.00023 -0.00128
Rb2 0.00125 -0.00056 0.00039
Rb3 0.00042 -0.00017 0.00043
Rb4 0.00115 0.00050 0.00049
Rb5 0.00083 0.00082 -0.00381
Rb6 0.00021 0.00113 0.00057
Cs1 -0.00083 -0.00022 0.00139
Cs2 -0.00012 0.00102 -0.00185
Cs3 0.00088 0.00045 -0.00009
Cs4 -0.00114 -0.00048 -0.00024
Cs5 0.00485 0.00239 -0.00570
Cl1 0.00001 -0.00084 0.00071
Cl2 0.00157 -0.00071 -0.00139
Cl3 -0.00002 -0.00009 -0.00034
Cl4 0.00093 0.00064 0.00061
Cl5 0.00002 -0.00022 0.00138
Cl6 0.00088 0.00266 0.00095
Cl7 0.00022 0.00060 -0.00042
Cl8 -0.00049 -0.00091 0.00074
Cl9 -0.00158 -0.00121 0.00090
Cl10 -0.00020 -0.00099 0.00059
Cl11 -0.00077 -0.00094 -0.00043
Cl12 0.00034 -0.00038 0.00099
Cl13 -0.00010 -0.00037 0.00041
Cl14 -0.00047 0.00006 -0.00136
Cl15 -0.00083 -0.00031 -0.00071
Cl16 -0.00368 0.00090 -0.00519
Cl17 -0.00141 0.00048 0.00041
Cl18 -0.00203 0.00075 -0.00114
Au1 -0.00057 -0.00043 0.00129
Au2 0.00143 0.00086 -0.00106
Au3 0.00014 -0.00191 0.00077
Au4 0.00010 -0.00005 -0.00096
Au5 0.00029 0.00098 -0.00042
Au6 0.00591 -0.00083 0.00032
F1 0.00033 0.00059 0.00039
F2 -0.01202 0.04405 -0.05811
F3 -0.00058 0.00174 0.00153
F4 0.00170 -0.00016 0.00095
F5 -0.00112 0.00038 0.00177
F6 0.00022 0.00136 -0.00371
F7 -0.00088 -0.00009 0.00078
F8 0.00109 -0.00082 0.00402
F9 0.00087 -0.00248 0.00106
Tl1 0.00965 -0.04789 0.07431
Tl2 -0.00002 -0.00465 0.00090
Tl3 -0.00054 -0.00130 -0.00154
Tl4 -0.00044 0.00115 -0.00223
Tl5 -0.00008 0.00137 0.00095
K1 0.00020 -0.00050 0.00051
K2 0.00076 0.00120 -0.00062
K3 0.00016 -0.00077 -0.00131
K4 -0.00271 -0.00090 -0.00561
K5 -0.00327 0.00538 -0.00106

Tl2 moved by 0.01500 -0.00003 -0.00001
Rb1 -0.00126 -0.00039 0.00051
Rb2 0.00321 -0.00036 0.00019
Rb3 0.00273 0.00030 0.00278
Rb4 0.00018 -0.00008 -0.00033
Rb5 -0.00067 0.00111 -0.00263
Rb6 0.00030 0.00488 -0.00257
Cs1 -0.00028 -0.00026 0.00048
Cs2 -0.00016 -0.00133 0.00065
Cs3 0.00085 0.00095 0.00085
Cs4 0.00180 0.00017 -0.00051
Cs5 -0.00018 -0.00056 -0.00064
Cl1 0.00056 0.00052 0.00093
Cl2 0.00024 0.00018 -0.00004
Cl3 -0.00081 -0.00075 -0.00019
Cl4 0.00212 0.00123 0.00604
Cl5 0.00457 -0.00175 0.00486
Cl6 0.00236 -0.00245 0.00200
Cl7 0.00052 0.00016 -0.00006
Cl8 -0.00028 -0.00017 -0.00070
Cl9 -0.00050 0.00005 -0.00183
Cl10 -0.00057 -0.00087 0.00041
Cl11 0.00006 0.00097 0.00000
Cl12 0.00120 -0.00109 0.00023
Cl13 0.00046 0.00046 0.00017
Cl14 -0.00134 -0.00046 0.00025
Cl15 0.00013 -0.00076 -0.00319
Cl16 -0.00115 0.00310 0.00299
Cl17 -0.00196 0.00080 -0.00030
Cl18 -0.00164 0.00041 -0.00051
Au1 -0.00056 -0.00013 0.00057
Au2 0.00158 0.00545 -0.00130
Au3 0.00487 0.00246 0.00444
Au4 0.00028 0.00039 -0.00071
Au5 0.00798 0.00131 -0.00895
Au6 -0.00075 0.00003 0.00053
F1 -0.00058 0.00041 -0.00016
F2 0.00101 -0.00166 0.00184
F3 0.00406 -0.01197 -0.00110
F4 -0.00007 0.00026 -0.00089
F5 0.00014 0.00066 -0.00054
F6 0.00862 -0.00630 0.00754
F7 -0.00237 -0.00036 0.00054
F8 0.00056 0.00056 0.00098
F9 -0.00098 -0.00031 -0.00037
Tl1 0.00171 -0.00401 -0.00585
Tl2 -0.04082 0.01499 -0.00786
Tl3 0.00051 -0.00197 0.00036
Tl4 0.00160 0.00037 -0.00104
Tl5 0.00067 0.00091 0.00107
K1 0.00230 -0.00586 0.00021
K2 0.00010 0.00003 0.00080
K3 -0.00007 -0.00071 -0.00051
K4 0.00105 0.00069 -0.00076
K5 -0.00134 0.00077 0.00131

Tl2 moved by -0.01500 0.00003 0.00001
Rb1 -0.00051 -0.00034 -0.00068
Rb2 -0.00044 0.00012 0.00075
Rb3 -0.00144 -0.00055 -0.00329
Rb4 0.00041 0.00045 -0.00010
Rb5 0.00127 0.00166 -0.00192
Rb6 0.00111 -0.00368 0.00152
Cs1 -0.00033 0.00006 0.00090
Cs2 -0.00020 -0.00092 0.00063
Cs3 0.00066 0.00021 0.00012
Cs4 -0.00028 -0.00029 -0.00026
Cs5 -0.00019 -0.00051 -0.00046
Cl1 0.00017 0.00082 0.00031
Cl2 0.00038 0.00021 -0.00011
Cl3 -0.00025 -0.00082 -0.00031
Cl4 -0.00166 -0.00148 -0.00361
Cl5 -0.00374 0.00040 -0.00148
Cl6 -0.00093 0.00457 -0.00214
Cl7 -0.00047 -0.00074 -0.00068
Cl8 0.00031 -0.00051 0.00039
Cl9 -0.00170 -0.00204 0.00164
Cl10 0.00076 -0.00082 0.00066
Cl11 -0.00060 -0.00056 -0.00035
Cl12 0.00078 -0.00114 0.00071
Cl13 0.00015 0.00025 0.00031
Cl14 0.00089 0.00062 -0.00038
Cl15 -0.00179 -0.00042 0.00016
Cl16 -0.00111 0.00293 0.00282
Cl17 -0.00093 -0.00061 -0.00113
Cl18 -0.00111 0.00079 -0.00031
Au1 -0.00036 -0.00002 0.00052
Au2 -0.00006 -0.00544 0.00104
Au3 -0.00386 -0.00226 -0.00315
Au4 -0.00073 -0.00129 -0.00032
Au5 -0.00776 0.00106 0.00892
Au6 -0.00083 -0.00008 0.00035
F1 0.00001 0.00083 -0.00006
F2 0.00039 -0.00160 0.00025
F3 -0.00415 0.00946 0.00188
F4 -0.00015 0.00091 0.00065
F5 -0.00022 0.00025 -0.00042
F6 -0.00882 0.00781 -0.00843
F7 0.00065 0.00013 -0.00052
F8 0.00016 0.00075 0.00154
F9 0.00048 -0.00179 0.00108
Tl1 -0.00156 0.00210 -0.00121
Tl2 0.03863 -0.01320 0.00506
Tl3 0.00016 -0.00188 -0.00049
Tl4 -0.00095 0.00134 -0.00165
Tl5 -0.00032 0.00104 0.00105
K1 -0.00272 0.00506 0.00038
K2 0.00051 0.00108 0.00066
K3 -0.00005 -0.00221 0.00013
K4 0.00108 0.00056 -0.00038
K5 0.00127 -0.00028 -0.00063

Tl2 moved by -0.00007 0.01500 0.00002
Rb1 -0.00087 -0.00044 -0.00138
Rb2 0.00125 -0.00080 0.00064
Rb3 -0.00108 -0.00233 -0.00172
Rb4 0.00070 0.00153 0.00007
Rb5 -0.00014 0.00294 0.00439
Rb6 0.01090 0.01033 -0.00620
Cs1 -0.00024 0.00101 -0.00003
Cs2 -0.00030 0.00070 0.00058
Cs3 0.00105 0.00066 0.00106
Cs4 0.00039 -0.00014 -0.00040
Cs5 -0.00029 -0.00059 -0.00047
Cl1 -0.00067 0.00062 0.00215
Cl2 -0.00001 -0.00073 0.00022
Cl3 -0.00046 -0.00099 -0.00066
Cl4 0.00147 0.00085 0.00452
Cl5 0.00011 0.00091 0.00086
Cl6 0.00169 0.00093 0.00053
Cl7 -0.00072 0.00234 -0.00093
Cl8 0.00027 -0.00071 0.00047
Cl9 -0.00126 -0.00049 -0.00035
Cl10 0.00105 -0.00089 0.00100
Cl11 0.00008 -0.00370 0.00014
Cl12 0.00091 -0.00115 0.00031
Cl13 -0.00033 -0.00091 0.00035
Cl14 -0.00008 0.00147 -0.00046
Cl15 -0.00093 0.00024 -0.00075
Cl16 -0.00081 0.00245 0.00144
Cl17 0.00022 -0.00020 -0.00182
Cl18 -0.00139 0.00065 -0.00065
Au1 -0.00044 0.00007 0.00032
Au2 0.00419 0.00790 -0.00183
Au3 0.00089 -0.00292 0.00045
Au4 -0.00048 -0.00089 -0.00015
Au5 0.00001 -0.00120 -0.00028
Au6 -0.00033 0.00029 0.00018
F1 -0.00013 0.00022 -0.00039
F2 0.00087 0.00023 -0.00129
F3 -0.00770 0.05552 0.01502
F4 -0.00016 0.00117 0.00027
F5 -0.00027 -0.00147 -0.00101
F6 -0.00744 0.02264 -0.01343
F7 -0.00073 -0.00009 0.00036
F8 0.00007 0.00062 0.00187
F9 0.00055 -0.00212 0.00205
Tl1 -0.00558 0.00259 0.00249
Tl2 0.01352 -0.10422 -0.00174
Tl3 0.00026 -0.00160 -0.00043
Tl4 -0.00073 0.00144 -0.00247
Tl5 0.00005 0.00191 0.00110
K1 -0.00987 0.00666 -0.00141
K2 0.00021 0.00257 0.00081
K3 0.00050 -0.00157 -0.00108
K4 0.00098 0.00052 0.00049
K5 0.00126 -0.00181 -0.00284

Tl2 moved by 0.00007 -0.01500 -0.00002
Rb1 -0.00089 -0.00027 0.00121
Rb2 0.00149 0.00055 0.00029
Rb3 0.00237 0.00207 0.00123
Rb4 -0.00012 -0.00116 -0.00052
Rb5 0.00075 -0.00015 -0.00884
Rb6 -0.00924 -0.00900 0.00505
Cs1 -0.00037 -0.00122 0.00139
Cs2 -0.00003 -0.00294 0.00070
Cs3 0.00046 0.00050 -0.00010
Cs4 0.00111 0.00005 -0.00036
Cs5 -0.00008 -0.00047 -0.00060
Cl1 0.00139 0.00073 -0.00091
Cl2 0.00063 0.00112 -0.00036
Cl3 -0.00059 -0.00057 0.00018
Cl4 -0.00108 -0.00113 -0.00217
Cl5 0.00100 -0.00229 0.00264
Cl6 -0.00027 0.00121 -0.00070
Cl7 0.00076 -0.00286 0.00018
Cl8 -0.00024 0.00002 -0.00078
Cl9 -0.00096 -0.00152 0.00018
Cl10 -0.00084 -0.00079 0.00007
Cl11 -0.00062 0.00410 -0.00048
Cl12 0.00107 -0.00108 0.00064
Cl13 0.00096 0.00164 0.00013
Cl14 -0.00035 -0.00129 0.00031
Cl15 -0.00073 -0.00142 -0.00235
Cl16 -0.00146 0.00357 0.00436
Cl17 -0.00308 0.00039 0.00038
Cl18 -0.00135 0.00054 -0.00018
Au1 -0.00047 -0.00022 0.00077
Au2 -0.00295 -0.00832 0.00161
Au3 -0.00021 0.00302 0.00050
Au4 0.00002 -0.00005 -0.00086
Au5 0.00081 0.00360 -0.00040
Au6 -0.00126 -0.00034 0.00070
F1 -0.00044 0.00103 0.00016
F2 0.00054 -0.00352 0.00337
F3 0.00676 -0.05344 -0.01242
F4 -0.00007 -0.00001 -0.00051
F5 0.00018 0.00236 0.00004
F6 0.00672 -0.02066 0.01181
F7 -0.00096 -0.00015 -0.00034
F8 0.00065 0.00070 0.00064
F9 -0.00101 0.00000 -0.00131
Tl1 0.00583 -0.00443 -0.00956
Tl2 -0.01471 0.10128 -0.00111
Tl3 0.00040 -0.00224 0.00030
Tl4 0.00134 0.00028 -0.00025
Tl5 0.00028 0.00002 0.00101
K1 0.00928 -0.00741 0.00195
K2 0.00039 -0.00146 0.00067
K3 -0.00063 -0.00134 0.00070
K4 0.00115 0.00074 -0.00163
K5 -0.00131 0.00229 0.00352

Tl2 moved by -0.00527 -0.00655 0.01242
Rb1 -0.00064 -0.00101 0.00117
Rb2 0.00089 0.00070 0.00039
Rb3 0.00452 0.00132 0.00206
Rb4 0.00045 -0.00012 -0.00010
Rb5 0.00053 0.00299 -0.00247
Rb6 -0.00597 -0.00851 -0.00007
Cs1 -0.00069 -0.00102 0.00167
Cs2 -0.00015 -0.00181 0.00055
Cs3 0.00096 0.00102 0.00073
Cs4 0.00076 -0.00045 -0.00085
Cs5 -0.00070 -0.00031 -0.00002
Cl1 0.00156 0.00147 -0.00082
Cl2 0.00066 0.00073 -0.00024
Cl3 -0.00055 -0.00095 -0.00061
Cl4 0.00017 -0.00093 0.00009
Cl5 -0.00289 -0.00108 0.00201
Cl6 0.00103 0.00027 0.00032
Cl7 0.00029 -0.00133 0.00023
Cl8 -0.00030 0.00007 -0.00093
Cl9 -0.00120 -0.00184 0.00204
Cl10 -0.00056 -0.00056 0.00032
Cl11 -0.00039 0.00185 0.00009
Cl12 0.00095 -0.00111 0.00004
Cl13 0.00036 0.00072 0.00023
Cl14 0.00026 -0.00056 0.00060
Cl15 -0.00072 -0.00057 -0.00012
Cl16 -0.00116 0.00301 0.00335
Cl17 -0.00156 -0.00069 -0.00017
Cl18 -0.00160 0.00039 -0.00030
Au1 -0.00062 -0.00022 0.00086
Au2 -0.00093 -0.00514 -0.00169
Au3 0.00059 0.00139 0.00054
Au4 -0.00018 -0.00041 -0.00052
Au5 -0.00795 0.00168 0.00542
Au6 -0.00081 -0.00005 0.00061
F1 -0.00049 0.00053 -0.00011
F2 0.00240 -0.00489 0.00176
F3 0.00052 -0.00495 0.00502
F4 -0.00050 0.00008 -0.00180
F5 0.00003 0.00032 -0.00053
F6 0.00738 -0.01840 0.02115
F7 0.00044 0.00057 -0.00097
F8 0.00064 0.00062 0.00002
F9 -0.00117 0.00080 -0.00185
Tl1 -0.00067 0.00194 -0.00674
Tl2 0.00206 0.04001 -0.03817
Tl3 0.00055 -0.00225 0.00094
Tl4 0.00116 0.00000 0.00023
Tl5 0.00015 0.00088 0.00079
K1 0.00428 -0.00368 -0.00272
K2 0.00027 0.00017 0.00064
K3 -0.00062 -0.00272 0.00117
K4 0.00094 0.00137 -0.00016
K5 -0.00175 0.00066 0.00690

Tl2 moved by 0.00527 0.00655 -0.01242
Rb1 -0.00111 0.00029 -0.00134
Rb2 0.00184 -0.00094 0.00055
Rb3 -0.00328 -0.00158 -0.00258
Rb4 0.00013 0.00049 -0.00034
Rb5 0.00010 -0.00020 -0.00209
Rb6 0.00753 0.00985 -0.00093
Cs1 0.00008 0.00082 -0.00030
Cs2 -0.00020 -0.00044 0.00073
Cs3 0.00055 0.00012 0.00023
Cs4 0.00073 0.00034 0.00009
Cs5 0.00034 -0.00076 -0.00106
Cl1 -0.00084 -0.00013 0.00206
Cl2 -0.00004 -0.00034 0.00009
Cl3 -0.00050 -0.00061 0.00011
Cl4 0.00029 0.00074 0.00242
Cl5 0.00395 -0.00029 0.00145
Cl6 0.00040 0.00188 -0.00049
Cl7 -0.00024 0.00076 -0.00098
Cl8 0.00033 -0.00075 0.00063
Cl9 -0.00101 -0.00017 -0.00219
Cl10 0.00076 -0.00113 0.00075
Cl11 -0.00015 -0.00144 -0.00045
Cl12 0.00102 -0.00112 0.00090
Cl13 0.00026 0.00001 0.00025
Cl14 -0.00069 0.00075 -0.00074
Cl15 -0.00094 -0.00061 -0.00290
Cl16 -0.00111 0.00300 0.00245
Cl17 -0.00132 0.00087 -0.00126
Cl18 -0.00115 0.00081 -0.00053
Au1 -0.00030 0.00008 0.00023
Au2 0.00236 0.00505 0.00133
Au3 0.00013 -0.00125 0.00045
Au4 -0.00027 -0.00053 -0.00050
Au5 0.00813 0.00074 -0.00567
Au6 -0.00077 0.00000 0.00026
F1 -0.00008 0.00073 -0.00011
F2 -0.00102 0.00166 0.00029
F3 -0.00083 0.00243 -0.00428
F4 0.00029 0.00109 0.00157
F5 -0.00011 0.00059 -0.00042
F6 -0.00858 0.02101 -0.02334
F7 -0.00212 -0.00079 0.00099
F8 0.00007 0.00070 0.00251
F9 0.00071 -0.00293 0.00259
Tl1 0.00081 -0.00378 -0.00018
Tl2 -0.00288 -0.03944 0.03709
Tl3 0.00011 -0.00160 -0.00109
Tl4 -0.00056 0.00172 -0.00294
Tl5 0.00019 0.00106 0.00132
K1 -0.00473 0.00284 0.00336
K2 0.00034 0.00093 0.00083
K3 0.00049 -0.00020 -0.00155
K4 0.00119 -0.00013 -0.00098
K5 0.00171 -0.00017 -0.00634

Tl3 moved by 0.01500 -0.00003 -0.00001
Rb1 0.00046 -0.00177 -0.00017
Rb2 0.00092 0.00016 0.00040
Rb3 -0.00075 0.00009 -0.00282
Rb4 0.00034 0.00020 -0.00083
Rb5 0.00101 0.00151 -0.00219
Rb6 0.00098 0.00081 0.00001
Cs1 -0.00023 0.00034 0.00098
Cs2 0.00479 -0.00074 0.00414
Cs3 0.00227 0.00573 -0.00212
Cs4 -0.00035 0.00047 -0.00098
Cs5 0.00371 -0.00052 -0.00022
Cl1 -0.00083 0.00010 -0.00003
Cl2 0.00054 0.00021 -0.00054
Cl3 0.00016 -0.00078 -0.00005
Cl4 0.00029 -0.00021 0.00133
Cl5 0.00058 -0.00078 0.00207
Cl6 0.00084 0.00182 -0.00032
Cl7 0.00003 -0.00068 -0.00061
Cl8 0.00444 0.00170 -0.00151
Cl9 -0.00218 -0.00112 0.00028
Cl10 0.00025 -0.00054 0.00077
Cl11 -0.00100 0.00012 -0.00031
Cl12 0.00093 -0.00108 0.00066
Cl13 0.00207 0.00142 0.00144
Cl14 -0.00037 -0.00012 -0.00012
Cl15 -0.00123 -0.00080 -0.00158
Cl16 -0.00159 0.00312 0.00264
Cl17 -0.00115 0.00138 0.00027
Cl18 -0.00171 0.00032 0.00016
Au1 -0.00049 -0.00020 0.00055
Au2 0.00057 0.00007 -0.00034
Au3 0.00037 -0.00003 0.00040
Au4 0.00000 -0.00037 -0.00055
Au5 0.00029 0.00120 -0.00037
Au6 -0.00046 0.00006 0.00061
F1 0.01081 0.01017 0.00160
F2 -0.00018 -0.00052 -0.00070
F3 -0.00040 -0.00126 0.00032
F4 0.00695 0.00097 -0.00028
F5 -0.00261 0.00003 -0.00038
F6 0.00061 0.00085 -0.00115
F7 0.00041 -0.00162 -0.00014
F8 -0.00244 -0.00108 -0.00033
F9 0.00162 -0.00357 -0.00065
Tl1 0.00038 -0.00149 -0.00260
Tl2 -0.00100 0.00074 -0.00088
Tl3 -0.03227 -0.01938 -0.00712
Tl4 -0.00267 0.00101 -0.00108
Tl5 -0.00427 0.00088 0.00399
K1 -0.00037 -0.00051 -0.00003
K2 0.00433 -0.00104 -0.00181
K3 0.00645 0.00794 0.00079
K4 0.00085 -0.00442 0.00207
K5 0.00032 0.00124 0.00732

Tl3 moved by -0.01500 0.00003 0.00001
Rb1 -0.00222 0.00107 0.00000
Rb2 0.00183 -0.00040 0.00054
Rb3 0.00206 -0.00036 0.00230
Rb4 0.00025 0.00018 0.00039
Rb5 -0.00040 0.00127 -0.00232
Rb6 0.00050 0.00037 -0.00105
Cs1 -0.00039 -0.00053 0.00039
Cs2 -0.00517 -0.00152 -0.00292
Cs3 -0.00072 -0.00459 0.00309
Cs4 0.00184 -0.00061 0.00025
Cs5 -0.00405 -0.00055 -0.00084
Cl1 0.00155 0.00124 0.00125
Cl2 0.00008 0.00018 0.00038
Cl3 -0.00121 -0.00079 -0.00044
Cl4 0.00016 0.00000 0.00115
Cl5 0.00054 -0.00060 0.00143
Cl6 0.00056 0.00038 0.00014
Cl7 0.00000 0.00008 -0.00014
Cl8 -0.00496 -0.00238 0.00147
Cl9 -0.00004 -0.00086 -0.00046
Cl10 -0.00005 -0.00115 0.00029
Cl11 0.00047 0.00028 -0.00003
Cl12 0.00104 -0.00115 0.00028
Cl13 -0.00141 -0.00071 -0.00099
Cl14 -0.00009 0.00028 -0.00002
Cl15 -0.00043 -0.00038 -0.00153
Cl16 -0.00067 0.00290 0.00316
Cl17 -0.00172 -0.00119 -0.00168
Cl18 -0.00104 0.00088 -0.00099
Au1 -0.00043 0.00005 0.00055
Au2 0.00089 -0.00001 0.00006
Au3 0.00037 0.00016 0.00061
Au4 -0.00046 -0.00056 -0.00047
Au5 0.00045 0.00117 -0.00024
Au6 -0.00112 -0.00010 0.00026
F1 -0.01146 -0.00943 -0.00211
F2 0.00157 -0.00271 0.00276
F3 0.00010 -0.00099 0.00053
F4 -0.00716 0.00033 -0.00010
F5 0.00252 0.00088 -0.00058
F6 -0.00085 0.00050 0.00049
F7 -0.00207 0.00139 0.00016
F8 0.00369 0.00226 0.00298
F9 -0.00207 0.00146 0.00138
Tl1 -0.00023 -0.00036 -0.00436
Tl2 -0.00135 0.00088 -0.00148
Tl3 0.03285 0.01592 0.00694
Tl4 0.00330 0.00067 -0.00163
Tl5 0.00457 0.00111 -0.00181
K1 -0.00009 -0.00032 0.00061
K2 -0.00368 0.00212 0.00323
K3 -0.00643 -0.01062 -0.00113
K4 0.00122 0.00564 -0.00319
K5 -0.00042 -0.00075 -0.00660

Tl3 moved by -0.00007 0.01500 0.00002
Rb1 -0.00143 0.00006 0.00025
Rb2 0.00143 0.00170 0.00029
Rb3 0.00157 -0.00195 -0.00136
Rb4 0.00025 0.00048 -0.00031
Rb5 0.00040 0.00188 -0.00219
Rb6 0.00097 0.00078 -0.00007
Cs1 0.00022 0.00091 0.00124
Cs2 0.00191 -0.00319 0.00098
Cs3 0.00666 0.00580 -0.00296
Cs4 0.00098 0.00327 -0.00626
Cs5 -0.00033 -0.00108 -0.00054
Cl1 -0.00006 0.00071 -0.00001
Cl2 0.00008 0.00054 -0.00072
Cl3 -0.00068 -0.00346 -0.00004
Cl4 0.00038 -0.00022 0.00195
Cl5 0.00040 -0.00103 0.00204
Cl6 0.00142 -0.00011 0.00033
Cl7 -0.00015 -0.00171 -0.00062
Cl8 0.00317 0.00203 -0.00196
Cl9 -0.00141 -0.00077 0.00050
Cl10 0.00056 -0.00081 -0.00034
Cl11 -0.00038 0.00017 -0.00051
Cl12 0.00118 -0.00163 0.00035
Cl13 -0.00104 0.00396 0.00374
Cl14 -0.00027 -0.00028 0.00000
Cl15 -0.00103 -0.00099 -0.00145
Cl16 -0.00090 0.00289 0.00320
Cl17 -0.00021 -0.00107 -0.00124
Cl18 -0.00176 0.00058 0.00043
Au1 -0.00066 -0.00018 0.00070
Au2 0.00063 0.00006 -0.00075
Au3 0.00063 0.00140 0.00052
Au4 -0.00017 -0.00054 -0.00046
Au5 0.00039 0.00138 -0.00044
Au6 -0.00086 -0.00008 0.00050
F1 0.01322 0.03104 0.00679
F2 0.00141 -0.00136 0.00182
F3 -0.00016 -0.00152 0.00024
F4 0.00069 0.02587 -0.02235
F5 -0.00060 0.00093 -0.00032
F6 0.00015 0.00081 -0.00031
F7 -0.00061 -0.00279 0.00030
F8 -0.00474 0.00845 -0.00094
F9 -0.00054 -0.00426 -0.00219
Tl1 -0.00010 -0.00074 -0.00424
Tl2 -0.00123 0.00113 -0.00143
Tl3 -0.01690 -0.08175 0.01718
Tl4 -0.00275 0.00669 0.00014
Tl5 -0.00400 0.00408 0.00945
K1 -0.00059 -0.00023 0.00070
K2 -0.00008 -0.00032 0.00095
K3 0.00869 0.00315 0.00089
K4 -0.00400 0.00466 -0.00352
K5 0.00028 -0.00331 0.00201

Tl3 moved by 0.00007 -0.01500 -0.00002
Rb1 -0.00034 -0.00079 -0.00042
Rb2 0.00132 -0.00192 0.00065
Rb3 -0.00028 0.00169 0.00082
Rb4 0.00033 -0.00011 -0.00012
Rb5 0.00021 0.00091 -0.00233
Rb6 0.00051 0.00040 -0.00097
Cs1 -0.00082 -0.00110 0.00014
Cs2 -0.00226 0.00096 0.00030
Cs3 -0.00521 -0.00467 0.00398
Cs4 0.00054 -0.00336 0.00538
Cs5 -0.00005 0.00002 -0.00055
Cl1 0.00078 0.00065 0.00124
Cl2 0.00054 -0.00014 0.00057
Cl3 -0.00039 0.00188 -0.00047
Cl4 0.00008 0.00000 0.00053
Cl5 0.00071 -0.00034 0.00147
Cl6 0.00002 0.00228 -0.00050
Cl7 0.00019 0.00112 -0.00012
Cl8 -0.00307 -0.00267 0.00161
Cl9 -0.00079 -0.00119 -0.00070
Cl10 -0.00035 -0.00087 0.00140
Cl11 -0.00015 0.00023 0.00015
Cl12 0.00080 -0.00061 0.00058
Cl13 0.00168 -0.00323 -0.00333
Cl14 -0.00018 0.00044 -0.00013
Cl15 -0.00063 -0.00018 -0.00167
Cl16 -0.00136 0.00313 0.00261
Cl17 -0.00268 0.00125 -0.00018
Cl18 -0.00099 0.00062 -0.00126
Au1 -0.00026 0.00004 0.00039
Au2 0.00083 -0.00001 0.00049
Au3 0.00012 -0.00127 0.00049
Au4 -0.00028 -0.00038 -0.00056
Au5 0.00035 0.00100 -0.00017
Au6 -0.00072 0.00004 0.00037
F1 -0.01493 -0.03167 -0.00817
F2 -0.00002 -0.00191 0.00028
F3 -0.00014 -0.00073 0.00061
F4 -0.00098 -0.02534 0.02350
F5 0.00053 -0.00005 -0.00064
F6 -0.00039 0.00054 -0.00032
F7 -0.00107 0.00253 -0.00028
F8 0.00568 -0.00711 0.00352
F9 0.00004 0.00214 0.00288
Tl1 0.00025 -0.00110 -0.00275
Tl2 -0.00113 0.00049 -0.00094
Tl3 0.01839 0.08030 -0.01740
Tl4 0.00330 -0.00486 -0.00278
Tl5 0.00436 -0.00214 -0.00739
K1 0.00013 -0.00059 -0.00012
K2 0.00066 0.00146 0.00054
K3 -0.00865 -0.00608 -0.00125
K4 0.00618 -0.00340 0.00242
K5 -0.00036 0.00375 -0.00144

Tl3 moved by -0.00527 -0.00655 0.01242
Rb1 -0.00133 0.00056 -0.00023
Rb2 0.00143 -0.00072 0.00021
Rb3 -0.00204 0.00159 0.00669
Rb4 -0.00027 -0.00029 0.00113
Rb5 -0.00006 0.00110 -0.00254
Rb6 0.00096 0.00089 -0.00036
Cs1 -0.00032 -0.00040 0.00063
Cs2 0.00061 -0.00058 -0.00100
Cs3 -0.00481 -0.00659 0.00007
Cs4 0.00092 -0.00615 0.00614
Cs5 -0.00127 -0.00048 -0.00062
Cl1 0.00037 0.00028 0.00090
Cl2 0.00005 0.00012 -0.00061
Cl3 -0.00061 0.00109 -0.00036
Cl4 -0.00001 0.00037 -0.00014
Cl5 0.00084 -0.00033 0.00099
Cl6 0.00000 0.00187 0.00002
Cl7 -0.00011 0.00013 0.00011
Cl8 -0.00542 -0.00301 0.00503
Cl9 -0.00057 -0.00083 -0.00043
Cl10 0.00033 -0.00146 0.00007
Cl11 0.00022 0.00003 -0.00040
Cl12 0.00101 -0.00081 0.00019
Cl13 0.00063 -0.00205 -0.00226
Cl14 -0.00034 0.00026 -0.00033
Cl15 -0.00060 -0.00037 -0.00154
Cl16 -0.00147 0.00325 0.00266
Cl17 -0.00136 -0.00039 0.00019
Cl18 -0.00078 0.00115 -0.00149
Au1 -0.00062 -0.00005 0.00093
Au2 0.00080 -0.00006 0.00086
Au3 0.00010 -0.00046 0.00070
Au4 -0.00031 -0.00057 -0.00048
Au5 0.00047 0.00110 -0.00022
Au6 -0.00079 -0.00011 0.00032
F1 -0.00637 -0.01019 0.00164
F2 -0.00066 -0.00087 -0.00040
F3 -0.00010 -0.00119 0.00031
F4 -0.00297 -0.02916 0.03859
F5 0.00115 0.00030 0.00048
F6 -0.00093 0.00037 -0.00215
F7 -0.00138 0.00274 0.00118
F8 0.00456 -0.00369 0.00830
F9 -0.00025 -0.00103 0.00314
Tl1 0.00056 -0.00159 -0.00221
Tl2 -0.00087 0.00039 -0.00017
Tl3 0.01374 0.05520 -0.06064
Tl4 0.00221 -0.00063 -0.00383
Tl5 0.00211 0.00512 0.00124
K1 -0.00044 0.00020 0.00076
K2 -0.00212 0.00171 0.00042
K3 -0.00570 -0.00587 -0.00310
K4 0.00694 -0.00362 -0.00104
K5 0.00491 0.00374 0.00263

Tl3 moved by 0.00527 0.00655 -0.01242
Rb1 -0.00043 -0.00129 0.00006
Rb2 0.00131 0.00049 0.00073
Rb3 0.00328 -0.00182 -0.00710
Rb4 0.00087 0.00066 -0.00158
Rb5 0.00067 0.00169 -0.00198
Rb6 0.00052 0.00028 -0.00068
Cs1 -0.00030 0.00019 0.00074
Cs2 -0.00091 -0.00166 0.00230
Cs3 0.00626 0.00767 0.00085
Cs4 0.00057 0.00619 -0.00706
Cs5 0.00090 -0.00058 -0.00047
Cl1 0.00036 0.00107 0.00034
Cl2 0.00058 0.00028 0.00046
Cl3 -0.00045 -0.00264 -0.00014
Cl4 0.00046 -0.00058 0.00260
Cl5 0.00027 -0.00105 0.00251
Cl6 0.00142 0.00032 -0.00020
Cl7 0.00014 -0.00071 -0.00085
Cl8 0.00512 0.00234 -0.00518
Cl9 -0.00164 -0.00114 0.00022
Cl10 -0.00012 -0.00023 0.00100
Cl11 -0.00076 0.00037 0.00004
Cl12 0.00096 -0.00142 0.00075
Cl13 0.00002 0.00280 0.00270
Cl14 -0.00011 -0.00010 0.00020
Cl15 -0.00106 -0.00080 -0.00158
Cl16 -0.00079 0.00277 0.00314
Cl17 -0.00151 0.00057 -0.00161
Cl18 -0.00196 0.00005 0.00067
Au1 -0.00029 -0.00010 0.00017
Au2 0.00066 0.00011 -0.00111
Au3 0.00064 0.00058 0.00030
Au4 -0.00014 -0.00036 -0.00054
Au5 0.00027 0.00127 -0.00038
Au6 -0.00080 0.00006 0.00055
F1 0.00586 0.01147 -0.00197
F2 0.00204 -0.00239 0.00248
F3 -0.00021 -0.00106 0.00054
F4 0.00284 0.02799 -0.03561
F5 -0.00123 0.00059 -0.00143
F6 0.00068 0.00097 0.00148
F7 -0.00029 -0.00297 -0.00119
F8 -0.00379 0.00503 -0.00580
F9 -0.00021 -0.00104 -0.00239
Tl1 -0.00041 -0.00025 -0.00476
Tl2 -0.00148 0.00123 -0.00218
Tl3 -0.01300 -0.05692 0.05728
Tl4 -0.00159 0.00228 0.00114
Tl5 -0.00184 -0.00318 0.00097
K1 -0.00002 -0.00102 -0.00017
K2 0.00274 -0.00060 0.00107
K3 0.00560 0.00296 0.00278
K4 -0.00476 0.00485 -0.00013
K5 -0.00491 -0.00321 -0.00200

Tl4 moved by 0.01500 -0.00003 -0.00001
Rb1 0.00991 0.00136 -0.00085
Rb2 -0.00049 0.00370 -0.00141
Rb3 -0.00077 -0.00010 -0.00049
Rb4 -0.00048 -0.00066 -0.00146
Rb5 0.00103 0.00132 -0.00206
Rb6 0.00139 0.00029 0.00080
Cs1 0.00473 0.00504 0.00512
Cs2 -0.00005 -0.00065 0.00114
Cs3 0.00016 0.00026 0.00047
Cs4 -0.00077 -0.00104 -0.00350
Cs5 0.00092 -0.00069 -0.00065
Cl1 -0.00249 0.00096 0.00009
Cl2 -0.00043 -0.00003 0.00015
Cl3 0.00415 0.00205 0.00003
Cl4 0.00016 -0.00015 0.00109
Cl5 0.00026 -0.00091 0.00232
Cl6 0.00094 0.00175 -0.00115
Cl7 0.00023 0.00076 -0.00078
Cl8 0.00032 -0.00349 -0.00058
Cl9 -0.00201 -0.00095 0.00014
Cl10 -0.00087 -0.00193 0.00188
Cl11 0.00003 -0.00008 -0.00101
Cl12 -0.00008 -0.00058 0.00148
Cl13 0.00026 0.00097 0.00083
Cl14 -0.00027 -0.00010 -0.00027
Cl15 -0.00233 -0.00089 -0.00139
Cl16 -0.00197 0.00274 0.00263
Cl17 -0.00152 -0.00018 -0.00057
Cl18 -0.00139 0.00080 0.00000
Au1 0.00056 0.00029 -0.00066
Au2 0.00065 0.00000 -0.00011
Au3 0.00025 -0.00178 0.00093
Au4 0.00085 0.00016 -0.00046
Au5 0.00084 0.00152 -0.00041
Au6 -0.00046 -0.00032 0.00054
F1 0.00074 0.00276 0.00106
F2 0.00000 -0.00045 0.00025
F3 -0.00067 -0.00102 0.00018
F4 0.00081 0.00159 -0.00061
F5 -0.00058 0.00040 -0.00057
F6 0.00001 0.00211 -0.00247
F7 0.02724 -0.00174 -0.01748
F8 0.00000 0.00228 0.00175
F9 0.04167 -0.02126 0.01828
Tl1 0.00037 -0.00124 -0.00262
Tl2 0.00009 -0.00022 -0.00015
Tl3 -0.00266 -0.00497 -0.00065
Tl4 -0.08973 0.02139 0.00160
Tl5 0.00001 0.00046 0.00038
K1 -0.00072 -0.00026 0.00034
K2 0.00070 0.00037 0.00059
K3 0.00887 -0.00598 -0.00317
K4 0.00115 0.00014 -0.00047
K5 0.00144 -0.00380 0.00190

Tl4 moved by -0.01500 0.00003 0.00001
Rb1 -0.01199 -0.00215 0.00071
Rb2 0.00320 -0.00396 0.00240
Rb3 0.00206 -0.00015 -0.00002
Rb4 0.00109 0.00102 0.00099
Rb5 -0.00043 0.00148 -0.00246
Rb6 0.00009 0.00089 -0.00184
Cs1 -0.00533 -0.00518 -0.00370
Cs2 -0.00030 -0.00159 0.00013
Cs3 0.00137 0.00088 0.00049
Cs4 0.00227 0.00093 0.00275
Cs5 -0.00129 -0.00038 -0.00044
Cl1 0.00323 0.00039 0.00113
Cl2 0.00105 0.00042 -0.00031
Cl3 -0.00516 -0.00344 -0.00050
Cl4 0.00030 -0.00007 0.00140
Cl5 0.00085 -0.00047 0.00118
Cl6 0.00045 0.00041 0.00096
Cl7 -0.00020 -0.00136 0.00003
Cl8 -0.00030 0.00285 0.00027
Cl9 -0.00020 -0.00102 -0.00033
Cl10 0.00106 0.00024 -0.00083
Cl11 -0.00056 0.00048 0.00066
Cl12 0.00205 -0.00165 -0.00055
Cl13 0.00035 -0.00026 -0.00035
Cl14 -0.00019 0.00026 0.00014
Cl15 0.00067 -0.00029 -0.00171
Cl16 -0.00028 0.00327 0.00318
Cl17 -0.00135 0.00037 -0.00086
Cl18 -0.00136 0.00040 -0.00083
Au1 -0.00148 -0.00044 0.00176
Au2 0.00081 0.00005 -0.00016
Au3 0.00049 0.00192 0.00007
Au4 -0.00130 -0.00108 -0.00056
Au5 -0.00011 0.00085 -0.00020
Au6 -0.00112 0.00027 0.00033
F1 -0.00132 -0.00152 -0.00130
F2 0.00140 -0.00280 0.00184
F3 0.00037 -0.00123 0.00067
F4 -0.00103 -0.00042 0.00038
F5 0.00050 0.00050 -0.00039
F6 -0.00025 -0.00076 0.00182
F7 -0.02777 0.00148 0.01600
F8 0.00073 -0.00094 0.00078
F9 -0.03990 0.01757 -0.01608
Tl1 -0.00023 -0.00061 -0.00436
Tl2 -0.00245 0.00184 -0.00221
Tl3 0.00332 0.00114 0.00051
Tl4 0.08716 -0.01814 -0.00434
Tl5 0.00033 0.00149 0.00175
K1 0.00026 -0.00056 0.00024
K2 -0.00009 0.00074 0.00087
K3 -0.00889 0.00298 0.00274
K4 0.00097 0.00110 -0.00067
K5 -0.00150 0.00427 -0.00125

Tl4 moved by -0.00007 0.01500 0.00002
Rb1 -0.00046 -0.00177 0.00012
Rb2 0.00333 0.00225 -0.00417
Rb3 0.00122 0.00120 -0.00177
Rb4 -0.00035 0.00027 0.00190
Rb5 0.00016 0.00168 -0.00237
Rb6 0.00047 0.00055 -0.00121
Cs1 0.00104 -0.00317 0.00164
Cs2 0.00027 -0.00094 0.00122
Cs3 0.00042 0.00278 0.00013
Cs4 0.00076 -0.00073 0.00048
Cs5 -0.00018 -0.00013 -0.00072
Cl1 0.00140 0.00114 0.00095
Cl2 0.00048 0.00027 -0.00049
Cl3 0.00019 -0.00044 -0.00090
Cl4 0.00017 -0.00031 0.00082
Cl5 0.00047 -0.00063 0.00213
Cl6 0.00157 0.00188 0.00174
Cl7 0.00034 -0.00040 0.00003
Cl8 -0.00120 -0.00046 -0.00014
Cl9 -0.00094 -0.00082 -0.00056
Cl10 0.00010 -0.00032 0.00027
Cl11 -0.00040 0.00048 -0.00045
Cl12 0.00069 -0.00010 0.00022
Cl13 0.00075 -0.00005 -0.00103
Cl14 -0.00035 -0.00010 0.00031
Cl15 -0.00073 -0.00030 -0.00150
Cl16 -0.00123 0.00286 0.00276
Cl17 -0.00178 -0.00057 -0.00025
Cl18 -0.00142 0.00027 -0.00057
Au1 -0.00087 -0.00023 0.00130
Au2 0.00080 -0.00015 0.00024
Au3 0.00074 -0.00023 0.00069
Au4 -0.00025 -0.00019 -0.00068
Au5 0.00036 0.00115 -0.00039
Au6 -0.00069 0.00013 0.00057
F1 -0.00168 -0.00281 -0.00180
F2 0.00094 -0.00264 0.00155
F3 0.00005 -0.00119 0.00079
F4 -0.00022 -0.00184 0.00122
F5 -0.00009 -0.00013 -0.00057
F6 0.00022 -0.00025 0.00151
F7 -0.00222 0.00516 -0.00063
F8 0.00192 -0.00048 0.00131
F9 -0.01847 0.01298 -0.00944
Tl1 0.00008 -0.00058 -0.00365
Tl2 -0.00167 0.00139 -0.00212
Tl3 0.00053 0.00383 0.00127
Tl4 0.02011 -0.02449 0.00781
Tl5 -0.00008 0.00183 0.00164
K1 -0.00013 -0.00048 -0.00039
K2 0.00005 0.00092 0.00104
K3 -0.00385 -0.00182 0.00188
K4 0.00143 0.00275 -0.00069
K5 -0.00180 0.00297 -0.00108

Tl4 moved by 0.00007 -0.01500 -0.00002
Rb1 -0.00127 0.00104 -0.00031
Rb2 -0.00054 -0.00251 0.00504
Rb3 0.00006 -0.00146 0.00128
Rb4 0.00094 0.00011 -0.00230
Rb5 0.00045 0.00110 -0.00215
Rb6 0.00100 0.00063 0.00016
Cs1 -0.00166 0.00292 -0.00028
Cs2 -0.00062 -0.00129 0.00006
Cs3 0.00108 -0.00160 0.00083
Cs4 0.00075 0.00064 -0.00119
Cs5 -0.00019 -0.00093 -0.00037
Cl1 -0.00067 0.00021 0.00030
Cl2 0.00015 0.00012 0.00033
Cl3 -0.00117 -0.00086 0.00043
Cl4 0.00028 0.00009 0.00164
Cl5 0.00064 -0.00074 0.00136
Cl6 -0.00019 0.00033 -0.00197
Cl7 -0.00030 -0.00017 -0.00077
Cl8 0.00119 -0.00032 -0.00017
Cl9 -0.00127 -0.00115 0.00035
Cl10 0.00011 -0.00136 0.00080
Cl11 -0.00014 -0.00008 0.00010
Cl12 0.00128 -0.00211 0.00072
Cl13 -0.00014 0.00076 0.00152
Cl14 -0.00010 0.00026 -0.00045
Cl15 -0.00093 -0.00087 -0.00161
Cl16 -0.00104 0.00315 0.00304
Cl17 -0.00110 0.00075 -0.00116
Cl18 -0.00132 0.00092 -0.00027
Au1 -0.00005 0.00009 -0.00019
Au2 0.00067 0.00020 -0.00049
Au3 0.00002 0.00030 0.00033
Au4 -0.00021 -0.00073 -0.00034
Au5 0.00037 0.00122 -0.00021
Au6 -0.00089 -0.00017 0.00030
F1 0.00111 0.00405 0.00158
F2 0.00045 -0.00062 0.00053
F3 -0.00035 -0.00105 0.00006
F4 0.00000 0.00300 -0.00146
F5 0.00000 0.00102 -0.00039
F6 -0.00047 0.00160 -0.00216
F7 0.00045 -0.00533 0.00071
F8 -0.00121 0.00179 0.00120
F9 0.01874 -0.01518 0.01063
Tl1 0.00007 -0.00127 -0.00330
Tl2 -0.00069 0.00023 -0.00023
Tl3 0.00015 -0.00774 -0.00144
Tl4 -0.02019 0.02608 -0.01101
Tl5 0.00043 0.00011 0.00047
K1 -0.00033 -0.00035 0.00097
K2 0.00056 0.00019 0.00043
K3 0.00369 -0.00105 -0.00226
K4 0.00071 -0.00148 -0.00045
K5 0.00175 -0.00246 0.00173

Tl4 moved by -0.00527 -0.00655 0.01242
Rb1 -0.00592 -0.00024 -0.00136
Rb2 0.00006 -0.00793 0.00524
Rb3 0.00052 -0.00221 0.00124
Rb4 0.00034 0.00178 0.00041
Rb5 0.00018 0.00103 -0.00255
Rb6 0.00096 0.00035 0.00021
Cs1 0.00086 0.00202 -0.00063
Cs2 -0.00018 -0.00102 0.00027
Cs3 0.00108 -0.00028 0.00032
Cs4 0.00106 0.00236 0.00500
Cs5 -0.00057 -0.00085 -0.00056
Cl1 0.00010 0.00063 0.00083
Cl2 0.00030 0.00015 -0.00036
Cl3 -0.00238 -0.00252 0.00210
Cl4 0.00013 -0.00017 0.00116
Cl5 0.00104 -0.00026 0.00066
Cl6 0.00167 0.00288 0.00263
Cl7 -0.00043 -0.00006 -0.00048
Cl8 0.00064 0.00158 0.00111
Cl9 -0.00094 -0.00124 0.00001
Cl10 0.00139 -0.00009 -0.00008
Cl11 -0.00054 -0.00021 -0.00089
Cl12 0.00147 -0.00175 0.00057
Cl13 0.00042 -0.00030 0.00025
Cl14 0.00015 0.00094 -0.00081
Cl15 -0.00005 -0.00061 -0.00103
Cl16 -0.00094 0.00285 0.00300
Cl17 -0.00101 0.00096 -0.00099
Cl18 -0.00127 0.00059 -0.00101
Au1 -0.00077 0.00001 0.00076
Au2 0.00075 0.00014 -0.00006
Au3 0.00047 -0.00114 0.00084
Au4 -0.00141 -0.00183 -0.00001
Au5 -0.00045 0.00078 -0.00030
Au6 -0.00079 0.00019 0.00039
F1 -0.00019 0.00086 -0.00028
F2 0.00060 -0.00093 0.00055
F3 -0.00017 -0.00058 -0.00005
F4 -0.00038 0.00102 0.00107
F5 0.00017 0.00085 -0.00026
F6 -0.00082 0.00209 -0.00226
F7 -0.02540 -0.00244 0.02421
F8 0.00016 0.00053 0.00176
F9 0.00611 -0.00783 0.01086
Tl1 0.00002 -0.00107 -0.00287
Tl2 -0.00115 0.00000 0.00008
Tl3 0.00153 -0.00216 -0.00221
Tl4 0.02411 0.01276 -0.04740
Tl5 0.00030 0.00085 0.00160
K1 -0.00013 -0.00096 0.00178
K2 0.00012 0.00059 0.00076
K3 -0.00310 0.00185 -0.00316
K4 0.00093 -0.00001 -0.00073
K5 0.00140 -0.00192 0.00063

Tl4 moved by 0.00527 0.00655 -0.01242
Rb1 0.00414 -0.00047 0.00117
Rb2 0.00273 0.00785 -0.00439
Rb3 0.00077 0.00193 -0.00173
Rb4 0.00026 -0.00140 -0.00087
Rb5 0.00043 0.00176 -0.00196
Rb6 0.00052 0.00083 -0.00126
Cs1 -0.00152 -0.00223 0.00198
Cs2 -0.00017 -0.00121 0.00101
Cs3 0.00043 0.00142 0.00065
Cs4 0.00044 -0.00251 -0.00582
Cs5 0.00020 -0.00022 -0.00053
Cl1 0.00063 0.00071 0.00041
Cl2 0.00033 0.00024 0.00022
Cl3 0.00136 0.00107 -0.00260
Cl4 0.00033 -0.00004 0.00132
Cl5 0.00007 -0.00112 0.00284
Cl6 -0.00028 -0.00073 -0.00285
Cl7 0.00047 -0.00051 -0.00027
Cl8 -0.00061 -0.00226 -0.00140
Cl9 -0.00127 -0.00073 -0.00021
Cl10 -0.00120 -0.00161 0.00119
Cl11 0.00000 0.00061 0.00054
Cl12 0.00049 -0.00047 0.00038
Cl13 0.00019 0.00102 0.00023
Cl14 -0.00059 -0.00078 0.00068
Cl15 -0.00162 -0.00056 -0.00209
Cl16 -0.00132 0.00317 0.00281
Cl17 -0.00187 -0.00078 -0.00045
Cl18 -0.00148 0.00061 0.00019
Au1 -0.00015 -0.00015 0.00032
Au2 0.00071 -0.00009 -0.00020
Au3 0.00027 0.00128 0.00017
Au4 0.00094 0.00090 -0.00101
Au5 0.00118 0.00159 -0.00029
Au6 -0.00079 -0.00023 0.00048
F1 -0.00038 0.00038 0.00004
F2 0.00079 -0.00232 0.00154
F3 -0.00014 -0.00167 0.00090
F4 0.00015 0.00015 -0.00131
F5 -0.00026 0.00005 -0.00070
F6 0.00057 -0.00074 0.00161
F7 0.02580 0.00208 -0.02622
F8 0.00056 0.00079 0.00075
F9 -0.00643 0.00571 -0.01022
Tl1 0.00013 -0.00078 -0.00411
Tl2 -0.00119 0.00162 -0.00244
Tl3 -0.00087 -0.00167 0.00208
Tl4 -0.02567 -0.01110 0.04692
Tl5 0.00004 0.00111 0.00052
K1 -0.00032 0.00014 -0.00118
K2 0.00050 0.00053 0.00071
K3 0.00298 -0.00480 0.00282
K4 0.00120 0.00125 -0.00040
K5 -0.00145 0.00242 0.00001

Tl5 moved by 0.01500 -0.00003 -0.00001
Rb1 -0.00082 -0.00022 -0.00014
Rb2 -0.00082 -0.00100 0.00074
Rb3 0.00067 -0.00040 -0.00085
Rb4 0.00092 0.00080 -0.00232
Rb5 0.00208 0.00118 -0.00187
Rb6 0.00261 0.00177 0.00016
Cs1 0.00035 -0.00017 0.00123
Cs2 0.00389 -0.00292 -0.00016
Cs3 0.00160 0.00129 -0.00220
Cs4 -0.00034 0.00064 -0.00009
Cs5 0.00017 -0.00047 -0.00037
Cl1 0.00044 0.00029 0.00019
Cl2 0.00512 -0.00250 0.00089
Cl3 -0.00001 -0.00070 -0.00022
Cl4 -0.00004 -0.00028 0.00134
Cl5 0.00047 -0.00029 0.00187
Cl6 0.00077 0.00079 -0.00027
Cl7 0.00074 -0.00149 -0.00078
Cl8 0.00004 0.00019 0.00048
Cl9 -0.00174 -0.00100 -0.00027
Cl10 0.00123 -0.00033 0.00030
Cl11 -0.00249 -0.00003 0.00018
Cl12 0.00152 -0.00101 0.00014
Cl13 0.00941 0.01083 -0.00025
Cl14 0.00035 0.00025 -0.00032
Cl15 -0.00110 -0.00037 -0.00191
Cl16 -0.00162 0.00330 0.00232
Cl17 0.00280 0.00067 0.00157
Cl18 -0.00117 0.00060 0.00018
Au1 -0.00230 -0.00034 0.00236
Au2 0.00085 0.00009 -0.00010
Au3 0.00039 0.00135 0.00078
Au4 -0.00088 -0.00132 -0.00041
Au5 0.00051 0.00082 0.00001
Au6 -0.00077 -0.00031 0.00049
F1 0.01243 -0.00387 -0.01007
F2 0.00047 -0.00152 0.00059
F3 -0.00164 -0.00082 0.00050
F4 0.00051 0.00078 0.00056
F5 -0.00196 0.00010 -0.00038
F6 -0.00072 0.00100 -0.00012
F7 -0.00059 0.00020 -0.00049
F8 0.00119 -0.00045 0.00015
F9 -0.00016 -0.00096 0.00056
Tl1 0.00049 -0.00133 -0.00323
Tl2 -0.00068 0.00069 -0.00106
Tl3 -0.00410 -0.00615 -0.00181
Tl4 0.00015 0.00060 -0.00140
Tl5 -0.03425 0.00194 0.01110
K1 0.00256 -0.00229 -0.00136
K2 0.00370 0.00212 0.00229
K3 -0.00035 -0.00134 0.00038
K4 0.00026 0.00123 0.00082
K5 -0.00011 0.00043 0.00027

Tl5 moved by -0.01500 0.00003 0.00001
Rb1 -0.00094 -0.00051 -0.00003
Rb2 0.00355 0.00080 0.00018
Rb3 0.00060 0.00015 0.00035
Rb4 -0.00033 -0.00042 0.00188
Rb5 -0.00147 0.00161 -0.00263
Rb6 -0.00114 -0.00061 -0.00122
Cs1 -0.00097 -0.00003 0.00014
Cs2 -0.00426 0.00071 0.00146
Cs3 -0.00009 -0.00013 0.00318
Cs4 0.00185 -0.00075 -0.00068
Cs5 -0.00053 -0.00058 -0.00071
Cl1 0.00028 0.00106 0.00105
Cl2 -0.00468 0.00306 -0.00120
Cl3 -0.00104 -0.00087 -0.00028
Cl4 0.00049 0.00006 0.00113
Cl5 0.00064 -0.00109 0.00164
Cl6 0.00065 0.00140 0.00010
Cl7 -0.00075 0.00088 0.00006
Cl8 -0.00001 -0.00087 -0.00079
Cl9 -0.00046 -0.00097 0.00007
Cl10 -0.00102 -0.00136 0.00076
Cl11 0.00195 0.00042 -0.00052
Cl12 0.00045 -0.00121 0.00080
Cl13 -0.00865 -0.00967 0.00072
Cl14 -0.00081 -0.00009 0.00019
Cl15 -0.00056 -0.00080 -0.00120
Cl16 -0.00064 0.00272 0.00348
Cl17 -0.00541 -0.00057 -0.00278
Cl18 -0.00158 0.00060 -0.00101
Au1 0.00140 0.00019 -0.00127
Au2 0.00061 -0.00003 -0.00016
Au3 0.00034 -0.00124 0.00023
Au4 0.00043 0.00040 -0.00061
Au5 0.00022 0.00155 -0.00061
Au6 -0.00081 0.00026 0.00039
F1 -0.01318 0.00546 0.01045
F2 0.00091 -0.00173 0.00149
F3 0.00133 -0.00142 0.00035
F4 -0.00072 0.00039 -0.00079
F5 0.00187 0.00080 -0.00059
F6 0.00048 0.00036 -0.00052
F7 -0.00109 -0.00043 0.00051
F8 -0.00047 0.00176 0.00237
F9 -0.00032 -0.00115 0.00018
Tl1 -0.00034 -0.00052 -0.00374
Tl2 -0.00167 0.00092 -0.00130
Tl3 0.00476 0.00228 0.00164
Tl4 0.00048 0.00111 -0.00130
Tl5 0.03455 -0.00083 -0.00960
K1 -0.00299 0.00143 0.00192
K2 -0.00306 -0.00097 -0.00081
K3 0.00023 -0.00158 -0.00076
K4 0.00186 0.00002 -0.00195
K5 0.00006 0.00006 0.00037

Tl5 moved by -0.00007 0.01500 0.00002
Rb1 -0.00076 -0.00037 0.00037
Rb2 0.00079 0.00762 -0.00363
Rb3 0.00003 0.00064 0.00073
Rb4 0.00143 -0.00010 -0.00246
Rb5 -0.00019 0.00121 -0.00289
Rb6 0.00205 0.00004 0.00024
Cs1 -0.00045 -0.00019 0.00029
Cs2 -0.00263 -0.00084 0.00099
Cs3 0.00028 -0.00084 0.00086
Cs4 -0.00006 0.00337 -0.00023
Cs5 -0.00008 -0.00026 0.00016
Cl1 -0.00024 0.00093 -0.00005
Cl2 -0.00437 0.00502 -0.00296
Cl3 -0.00094 -0.00098 0.00112
Cl4 -0.00002 -0.00047 0.00125
Cl5 0.00090 -0.00164 0.00179
Cl6 0.00096 -0.00011 -0.00032
Cl7 -0.00098 -0.00156 0.00027
Cl8 0.00133 -0.00084 -0.00142
Cl9 -0.00129 -0.00145 -0.00025
Cl10 -0.00030 -0.00114 0.00007
Cl11 -0.00059 0.00122 0.00008
Cl12 0.00084 -0.00106 0.00110
Cl13 0.01298 0.02703 0.00020
Cl14 -0.00038 -0.00056 -0.00015
Cl15 -0.00074 -0.00086 -0.00123
Cl16 -0.00078 0.00295 0.00329
Cl17 0.00096 0.00161 0.00097
Cl18 -0.00116 0.00011 -0.00009
Au1 0.00026 0.00000 -0.00064
Au2 0.00086 0.00023 -0.00019
Au3 0.00021 0.00170 0.00069
Au4 0.00084 0.00041 -0.00044
Au5 0.00019 0.00147 -0.00068
Au6 -0.00114 -0.00003 0.00028
F1 -0.00940 0.01326 0.01385
F2 0.00058 -0.00186 0.00107
F3 0.00005 -0.00190 0.00007
F4 -0.00018 0.00182 -0.00216
F5 0.00035 0.00142 -0.00095
F6 0.00016 0.00032 -0.00073
F7 -0.00076 -0.00205 -0.00012
F8 -0.00077 0.00108 0.00000
F9 -0.00009 -0.00168 -0.00009
Tl1 0.00018 -0.00033 -0.00361
Tl2 -0.00125 0.00175 -0.00082
Tl3 0.00023 0.00118 0.00656
Tl4 -0.00020 0.00171 -0.00127
Tl5 0.00137 -0.05462 -0.01258
K1 -0.00260 -0.00034 0.00112
K2 0.00221 -0.00140 0.00210
K3 0.00043 -0.00047 0.00037
K4 0.00166 -0.00057 -0.00110
K5 0.00027 0.00045 0.00118

Tl5 moved by 0.00007 -0.01500 -0.00002
Rb1 -0.00100 -0.00035 -0.00054
Rb2 0.00198 -0.00803 0.00470
Rb3 0.00126 -0.00090 -0.00124
Rb4 -0.00084 0.00047 0.00202
Rb5 0.00080 0.00158 -0.00162
Rb6 -0.00057 0.00115 -0.00128
Cs1 -0.00016 0.00000 0.00109
Cs2 0.00230 -0.00141 0.00029
Cs3 0.00124 0.00201 0.00008
Cs4 0.00157 -0.00348 -0.00053
Cs5 -0.00029 -0.00081 -0.00125
Cl1 0.00097 0.00041 0.00129
Cl2 0.00486 -0.00457 0.00268
Cl3 -0.00012 -0.00060 -0.00162
Cl4 0.00048 0.00025 0.00123
Cl5 0.00020 0.00028 0.00170
Cl6 0.00046 0.00230 0.00014
Cl7 0.00102 0.00095 -0.00102
Cl8 -0.00130 0.00017 0.00112
Cl9 -0.00092 -0.00052 0.00005
Cl10 0.00051 -0.00055 0.00099
Cl11 0.00005 -0.00081 -0.00044
Cl12 0.00114 -0.00117 -0.00017
Cl13 -0.01143 -0.02485 0.00022
Cl14 -0.00007 0.00071 0.00002
Cl15 -0.00092 -0.00031 -0.00189
Cl16 -0.00149 0.00308 0.00252
Cl17 -0.00383 -0.00146 -0.00241
Cl18 -0.00158 0.00109 -0.00073
Au1 -0.00119 -0.00015 0.00173
Au2 0.00060 -0.00018 -0.00007
Au3 0.00054 -0.00158 0.00032
Au4 -0.00129 -0.00134 -0.00060
Au5 0.00055 0.00091 0.00008
Au6 -0.00044 -0.00002 0.00059
F1 0.00849 -0.01184 -0.01348
F2 0.00081 -0.00138 0.00102
F3 -0.00035 -0.00035 0.00078
F4 -0.00004 -0.00063 0.00193
F5 -0.00044 -0.00053 -0.00001
F6 -0.00041 0.00103 0.00008
F7 -0.00092 0.00183 0.00013
F8 0.00149 0.00024 0.00252
F9 -0.00039 -0.00044 0.00082
Tl1 -0.00004 -0.00153 -0.00337
Tl2 -0.00111 -0.00013 -0.00154
Tl3 0.00039 -0.00508 -0.00667
Tl4 0.00083 0.00000 -0.00142
Tl5 -0.00153 0.05512 0.01423
K1 0.00215 -0.00047 -0.00054
K2 -0.00159 0.00250 -0.00063
K3 -0.00055 -0.00245 -0.00075
K4 0.00046 0.00182 -0.00004
K5 -0.00033 0.00004 -0.00053

Tl5 moved by -0.00527 -0.00655 0.01242
Rb1 -0.00106 -0.00004 0.00064
Rb2 0.00246 -0.00623 0.00183
Rb3 0.00029 0.00024 0.00045
Rb4 -0.00143 -0.00078 0.00213
Rb5 0.00022 0.00105 -0.00168
Rb6 0.00067 0.00104 -0.00164
Cs1 0.00032 -0.00001 0.00137
Cs2 -0.00268 0.00033 -0.00078
Cs3 -0.00150 -0.00043 0.00455
Cs4 0.00158 -0.00175 -0.00136
Cs5 -0.00028 -0.00035 -0.00010
Cl1 -0.00004 0.00027 0.00028
Cl2 0.00270 -0.00241 0.00213
Cl3 -0.00055 0.00025 -0.00176
Cl4 0.00040 0.00022 0.00107
Cl5 0.00062 -0.00048 0.00210
Cl6 0.00064 0.00165 0.00014
Cl7 -0.00043 0.00092 0.00038
Cl8 0.00056 -0.00110 -0.00094
Cl9 -0.00069 -0.00098 0.00011
Cl10 -0.00169 -0.00194 0.00213
Cl11 0.00070 -0.00001 0.00019
Cl12 0.00135 -0.00067 -0.00074
Cl13 -0.00829 -0.01377 0.00358
Cl14 -0.00069 0.00001 0.00046
Cl15 -0.00091 -0.00042 -0.00179
Cl16 -0.00181 0.00341 0.00236
Cl17 -0.00186 -0.00055 0.00212
Cl18 -0.00114 0.00109 -0.00107
Au1 -0.00085 -0.00060 0.00226
Au2 0.00058 -0.00011 -0.00020
Au3 0.00047 -0.00157 0.00037
Au4 0.00105 0.00127 -0.00058
Au5 0.00039 0.00095 -0.00033
Au6 -0.00058 -0.00043 0.00057
F1 -0.01187 0.00461 0.01623
F2 0.00039 -0.00140 0.00048
F3 0.00019 -0.00075 0.00112
F4 -0.00028 -0.00037 -0.00130
F5 0.00081 0.00008 -0.00063
F6 0.00003 0.00040 -0.00027
F7 -0.00087 0.00029 0.00020
F8 -0.00082 0.00037 0.00160
F9 -0.00057 -0.00159 -0.00017
Tl1 0.00036 -0.00134 -0.00338
Tl2 -0.00132 0.00048 -0.00162
Tl3 0.00436 0.00519 0.00249
Tl4 0.00003 0.00105 -0.00081
Tl5 0.02034 0.01284 -0.03203
K1 -0.00137 0.00075 -0.00065
K2 -0.00088 0.00170 -0.00104
K3 0.00042 -0.00143 -0.00051
K4 0.00222 0.00066 0.00122
K5 0.00032 0.00045 0.00081

Tl5 moved by 0.00527 0.00655 -0.01242
Rb1 -0.00070 -0.00068 -0.00081
Rb2 0.00033 0.00588 -0.00087
Rb3 0.00099 -0.00049 -0.00094
Rb4 0.00203 0.00116 -0.00257
Rb5 0.00037 0.00174 -0.00284
Rb6 0.00082 0.00014 0.00059
Cs1 -0.00094 -0.00019 0.00000
Cs2 0.00232 -0.00256 0.00205
Cs3 0.00299 0.00159 -0.00355
Cs4 -0.00007 0.00165 0.00059
Cs5 -0.00009 -0.00071 -0.00098
Cl1 0.00076 0.00108 0.00095
Cl2 -0.00217 0.00285 -0.00232
Cl3 -0.00052 -0.00181 0.00126
Cl4 0.00005 -0.00043 0.00140
Cl5 0.00050 -0.00090 0.00140
Cl6 0.00078 0.00054 -0.00032
Cl7 0.00042 -0.00153 -0.00109
Cl8 -0.00052 0.00042 0.00063
Cl9 -0.00152 -0.00099 -0.00032
Cl10 0.00195 0.00024 -0.00113
Cl11 -0.00124 0.00041 -0.00055
Cl12 0.00063 -0.00156 0.00167
Cl13 0.00925 0.01514 -0.00301
Cl14 0.00023 0.00015 -0.00059
Cl15 -0.00075 -0.00076 -0.00132
Cl16 -0.00045 0.00261 0.00345
Cl17 -0.00096 0.00072 -0.00348
Cl18 -0.00161 0.00010 0.00024
Au1 -0.00007 0.00046 -0.00118
Au2 0.00089 0.00016 -0.00005
Au3 0.00027 0.00167 0.00064
Au4 -0.00151 -0.00223 -0.00045
Au5 0.00035 0.00143 -0.00028
Au6 -0.00100 0.00039 0.00029
F1 0.01073 -0.00268 -0.01562
F2 0.00099 -0.00186 0.00160
F3 -0.00049 -0.00150 -0.00027
F4 0.00005 0.00153 0.00106
F5 -0.00089 0.00082 -0.00033
F6 -0.00027 0.00095 -0.00038
F7 -0.00082 -0.00052 -0.00018
F8 0.00153 0.00095 0.00093
F9 0.00009 -0.00052 0.00090
Tl1 -0.00021 -0.00050 -0.00359
Tl2 -0.00104 0.00115 -0.00074
Tl3 -0.00368 -0.00901 -0.00263
Tl4 0.00060 0.00066 -0.00189
Tl5 -0.01976 -0.01213 0.03323
K1 0.00089 -0.00157 0.00124
K2 0.00148 -0.00060 0.00251
K3 -0.00054 -0.00149 0.00013
K4 -0.00008 0.00059 -0.00236
K5 -0.00037 0.00005 -0.00016

K1 moved by 0.01500 -0.00003 -0.00001
Rb1 -0.00055 -0.00049 0.00062
Rb2 0.00250 0.00083 -0.00066
Rb3 -0.00108 0.00077 0.00040
Rb4 -0.00061 -0.00043 -0.00011
Rb5 0.00005 0.00146 0.00046
Rb6 0.00811 0.00084 -0.00217
Cs1 0.00013 0.00042 -0.00017
Cs2 0.00062 -0.00077 0.00109
Cs3 0.00102 0.00075 0.00049
Cs4 0.00103 0.00002 -0.00050
Cs5 0.00001 -0.00037 -0.00028
Cl1 -0.00075 0.00082 0.00087
Cl2 -0.00064 0.00041 -0.00035
Cl3 -0.00051 -0.00089 0.00014
Cl4 0.00051 0.00008 0.00163
Cl5 0.00274 0.00101 0.00221
Cl6 0.00040 0.00137 -0.00028
Cl7 -0.00078 -0.00034 -0.00063
Cl8 -0.00006 -0.00052 -0.00058
Cl9 -0.00098 -0.00091 -0.00043
Cl10 0.00410 -0.00244 0.00563
Cl11 0.00521 0.00589 -0.00076
Cl12 0.00097 -0.00087 0.00021
Cl13 0.00059 0.00156 0.00035
Cl14 -0.00136 -0.00047 0.00025
Cl15 -0.00055 -0.00049 -0.00146
Cl16 -0.00122 0.00305 0.00296
Cl17 0.00138 -0.00064 -0.00480
Cl18 -0.00145 0.00053 -0.00051
Au1 -0.00032 -0.00029 0.00054
Au2 0.00061 0.00001 -0.00010
Au3 0.00039 -0.00012 0.00048
Au4 0.00138 0.00054 -0.00087
Au5 -0.00058 0.00116 -0.00137
Au6 -0.00067 -0.00009 0.00055
F1 -0.00132 0.00178 0.00156
F2 0.00042 -0.00138 0.00133
F3 0.01826 -0.00442 0.01150
F4 0.00010 0.00058 0.00015
F5 0.00001 -0.00011 -0.00121
F6 0.00690 -0.00266 -0.00522
F7 -0.00062 -0.00029 0.00015
F8 0.00051 0.00094 0.00160
F9 0.00015 -0.00121 0.00141
Tl1 0.00063 -0.00111 -0.00388
Tl2 0.00133 -0.00880 0.00028
Tl3 0.00019 -0.00229 -0.00057
Tl4 -0.00018 0.00096 -0.00139
Tl5 0.00293 -0.00137 -0.00037
K1 -0.04904 0.00913 -0.00650
K2 -0.00112 0.00040 0.00102
K3 -0.00016 -0.00151 -0.00041
K4 0.00111 0.00038 -0.00122
K5 0.00034 -0.00038 -0.00110

K1 moved by -0.01500 0.00003 0.00001
Rb1 -0.00121 -0.00023 -0.00079
Rb2 0.00024 -0.00108 0.00161
Rb3 0.00237 -0.00101 -0.00088
Rb4 0.00121 0.00080 -0.00032
Rb5 0.00055 0.00133 -0.00496
Rb6 -0.00653 0.00034 0.00110
Cs1 -0.00076 -0.00062 0.00155
Cs2 -0.00097 -0.00146 0.00019
Cs3 0.00049 0.00040 0.00048
Cs4 0.00048 -0.00013 -0.00026
Cs5 -0.00037 -0.00070 -0.00081
Cl1 0.00148 0.00053 0.00037
Cl2 0.00127 -0.00002 0.00021
Cl3 -0.00055 -0.00067 -0.00064
Cl4 -0.00005 -0.00029 0.00084
Cl5 -0.00165 -0.00246 0.00130
Cl6 0.00102 0.00081 0.00010
Cl7 0.00082 -0.00024 -0.00012
Cl8 0.00009 -0.00016 0.00027
Cl9 -0.00123 -0.00106 0.00023
Cl10 -0.00411 0.00080 -0.00483
Cl11 -0.00564 -0.00524 0.00038
Cl12 0.00101 -0.00136 0.00073
Cl13 0.00001 -0.00085 0.00014
Cl14 0.00091 0.00064 -0.00038
Cl15 -0.00111 -0.00069 -0.00165
Cl16 -0.00104 0.00297 0.00285
Cl17 -0.00427 0.00084 0.00349
Cl18 -0.00130 0.00067 -0.00032
Au1 -0.00059 0.00015 0.00055
Au2 0.00086 0.00004 -0.00016
Au3 0.00035 0.00024 0.00052
Au4 -0.00184 -0.00146 -0.00016
Au5 0.00131 0.00122 0.00075
Au6 -0.00091 0.00005 0.00032
F1 0.00076 -0.00055 -0.00181
F2 0.00097 -0.00187 0.00075
F3 -0.01751 0.00163 -0.00983
F4 -0.00032 0.00059 -0.00039
F5 -0.00009 0.00101 0.00025
F6 -0.00692 0.00366 0.00431
F7 -0.00107 0.00006 -0.00014
F8 0.00020 0.00038 0.00092
F9 -0.00063 -0.00090 -0.00069
Tl1 -0.00048 -0.00074 -0.00310
Tl2 -0.00368 0.01035 -0.00264
Tl3 0.00048 -0.00156 0.00044
Tl4 0.00080 0.00075 -0.00131
Tl5 -0.00262 0.00335 0.00251
K1 0.04737 -0.00927 0.00671
K2 0.00173 0.00070 0.00043
K3 0.00004 -0.00141 0.00003
K4 0.00103 0.00086 0.00008
K5 -0.00039 0.00087 0.00174

K1 moved by -0.00007 0.01500 0.00002
Rb1 -0.00110 -0.00024 -0.00040
Rb2 0.00202 -0.00082 -0.00028
Rb3 0.00194 0.00159 0.00355
Rb4 -0.00047 0.00234 -0.00171
Rb5 0.00039 0.00004 -0.00261
Rb6 0.00070 -0.00167 -0.00053
Cs1 0.00046 -0.00021 -0.00056
Cs2 0.00044 -0.00054 0.00134
Cs3 0.00077 0.00066 0.00075
Cs4 0.00106 0.00080 -0.00038
Cs5 -0.00025 -0.00037 -0.00015
Cl1 0.00037 0.00088 0.00071
Cl2 0.00019 0.00002 0.00036
Cl3 -0.00048 -0.00083 0.00019
Cl4 0.00021 -0.00090 0.00107
Cl5 0.00274 0.00382 0.00219
Cl6 0.00098 0.00072 0.00016
Cl7 0.00025 0.00018 -0.00034
Cl8 -0.00011 -0.00035 -0.00067
Cl9 -0.00103 -0.00174 0.00002
Cl10 -0.00040 0.00043 -0.00072
Cl11 0.00517 0.01077 -0.00114
Cl12 0.00112 -0.00116 0.00080
Cl13 0.00163 -0.00089 -0.00030
Cl14 -0.00011 0.00044 -0.00031
Cl15 -0.00052 -0.00069 -0.00053
Cl16 -0.00123 0.00283 0.00275
Cl17 -0.00180 0.00183 0.00072
Cl18 -0.00158 0.00020 -0.00054
Au1 -0.00037 0.00002 0.00026
Au2 0.00073 0.00049 -0.00023
Au3 0.00037 0.00003 0.00046
Au4 -0.00066 -0.00113 0.00017
Au5 -0.00027 0.00229 -0.00257
Au6 -0.00059 0.00012 0.00045
F1 -0.00014 0.00015 -0.00099
F2 0.00098 -0.00198 0.00082
F3 -0.00703 0.00318 -0.00399
F4 0.00014 0.00036 -0.00111
F5 -0.00054 0.00060 -0.00149
F6 -0.00417 0.00740 0.00505
F7 -0.00167 -0.00036 0.00069
F8 0.00067 0.00020 0.00049
F9 -0.00024 -0.00048 0.00055
Tl1 -0.00024 -0.00036 -0.00321
Tl2 -0.00660 0.00784 -0.00373
Tl3 0.00024 -0.00175 0.00073
Tl4 0.00047 0.00079 -0.00198
Tl5 -0.00171 0.00103 0.00171
K1 0.00869 -0.03888 -0.00025
K2 0.00023 0.00302 0.00367
K3 0.00011 -0.00093 -0.00045
K4 0.00094 0.00089 -0.00005
K5 -0.00066 0.00033 0.00154

K1 moved by 0.00007 -0.01500 -0.00002
Rb1 -0.00066 -0.00048 0.00023
Rb2 0.00073 0.00059 0.00122
Rb3 -0.00067 -0.00185 -0.00409
Rb4 0.00106 -0.00194 0.00125
Rb5 0.00022 0.00275 -0.00192
Rb6 0.00075 0.00285 -0.00050
Cs1 -0.00108 0.00001 0.00194
Cs2 -0.00078 -0.00170 -0.00006
Cs3 0.00074 0.00050 0.00021
Cs4 0.00045 -0.00091 -0.00039
Cs5 -0.00011 -0.00069 -0.00093
Cl1 0.00035 0.00046 0.00052
Cl2 0.00043 0.00038 -0.00051
Cl3 -0.00058 -0.00074 -0.00068
Cl4 0.00024 0.00069 0.00141
Cl5 -0.00182 -0.00557 0.00135
Cl6 0.00044 0.00146 -0.00034
Cl7 -0.00021 -0.00077 -0.00040
Cl8 0.00014 -0.00034 0.00037
Cl9 -0.00118 -0.00023 -0.00022
Cl10 0.00062 -0.00214 0.00181
Cl11 -0.00526 -0.00973 0.00070
Cl12 0.00086 -0.00107 0.00014
Cl13 -0.00099 0.00160 0.00078
Cl14 -0.00034 -0.00028 0.00018
Cl15 -0.00115 -0.00049 -0.00259
Cl16 -0.00104 0.00319 0.00305
Cl17 -0.00107 -0.00166 -0.00216
Cl18 -0.00117 0.00100 -0.00029
Au1 -0.00055 -0.00017 0.00083
Au2 0.00073 -0.00044 -0.00002
Au3 0.00037 0.00010 0.00054
Au4 0.00022 0.00021 -0.00119
Au5 0.00100 0.00005 0.00199
Au6 -0.00099 -0.00017 0.00042
F1 -0.00043 0.00110 0.00077
F2 0.00041 -0.00127 0.00126
F3 0.00687 -0.00540 0.00491
F4 -0.00037 0.00081 0.00087
F5 0.00046 0.00030 0.00052
F6 0.00431 -0.00637 -0.00605
F7 -0.00001 0.00014 -0.00068
F8 0.00005 0.00112 0.00202
F9 -0.00024 -0.00163 0.00018
Tl1 0.00039 -0.00149 -0.00377
Tl2 0.00433 -0.00627 0.00140
Tl3 0.00042 -0.00210 -0.00087
Tl4 0.00016 0.00092 -0.00071
Tl5 0.00204 0.00089 0.00041
K1 -0.01001 0.03817 0.00113
K2 0.00038 -0.00189 -0.00217
K3 -0.00024 -0.00199 0.00007
K4 0.00120 0.00036 -0.00109
K5 0.00061 0.00017 -0.00090

K1 moved by -0.00527 -0.00655 0.01242
Rb1 -0.00053 -0.00056 0.00033
Rb2 -0.00040 -0.00103 0.00145
Rb3 0.00167 0.00189 -0.00003
Rb4 0.00112 -0.00158 0.00044
Rb5 0.00205 0.00167 -0.00028
Rb6 -0.00270 0.00139 -0.00152
Cs1 -0.00144 -0.00099 0.00204
Cs2 -0.00049 -0.00123 0.00004
Cs3 0.00075 0.00073 0.00069
Cs4 0.00036 -0.00045 -0.00037
Cs5 -0.00013 -0.00027 -0.00031
Cl1 0.00079 0.00062 0.00014
Cl2 0.00093 0.00010 0.00019
Cl3 -0.00030 -0.00026 -0.00104
Cl4 0.00026 0.00015 0.00145
Cl5 -0.00138 -0.00381 0.00243
Cl6 0.00068 0.00112 -0.00024
Cl7 0.00006 -0.00031 -0.00021
Cl8 -0.00003 -0.00047 -0.00039
Cl9 -0.00133 -0.00069 -0.00002
Cl10 0.00206 -0.00241 0.00454
Cl11 -0.00481 -0.00676 0.00219
Cl12 0.00078 -0.00092 0.00013
Cl13 -0.00017 0.00014 0.00075
Cl14 -0.00025 -0.00037 0.00033
Cl15 -0.00110 -0.00017 -0.00232
Cl16 -0.00121 0.00312 0.00255
Cl17 -0.00491 0.00115 0.01003
Cl18 -0.00142 0.00068 -0.00034
Au1 -0.00039 -0.00020 0.00071
Au2 0.00079 -0.00023 -0.00034
Au3 0.00037 -0.00005 0.00043
Au4 0.00038 0.00054 -0.00134
Au5 0.00056 -0.00055 0.00141
Au6 -0.00068 -0.00005 0.00050
F1 0.00004 0.00009 -0.00050
F2 0.00079 -0.00199 0.00099
F3 0.00472 -0.00312 0.00670
F4 0.00004 0.00020 -0.00057
F5 -0.00056 -0.00026 -0.00038
F6 -0.00287 0.00058 0.00581
F7 0.00008 0.00037 -0.00103
F8 0.00049 0.00018 0.00086
F9 -0.00010 -0.00087 -0.00176
Tl1 0.00007 -0.00096 -0.00359
Tl2 0.00024 -0.00025 -0.00440
Tl3 0.00016 -0.00154 0.00029
Tl4 0.00045 0.00029 0.00014
Tl5 -0.00135 0.00246 0.00012
K1 0.00724 0.01252 -0.02893
K2 0.00106 0.00185 0.00001
K3 -0.00042 -0.00180 0.00052
K4 0.00077 0.00108 0.00033
K5 -0.00079 0.00130 0.00138

K1 moved by 0.00527 0.00655 -0.01242
Rb1 -0.00123 -0.00016 -0.00050
Rb2 0.00312 0.00078 -0.00050
Rb3 -0.00039 -0.00214 -0.00044
Rb4 -0.00053 0.00197 -0.00088
Rb5 -0.00142 0.00113 -0.00422
Rb6 0.00417 -0.00023 0.00050
Cs1 0.00083 0.00080 -0.00067
Cs2 0.00014 -0.00101 0.00123
Cs3 0.00076 0.00043 0.00028
Cs4 0.00114 0.00034 -0.00039
Cs5 -0.00023 -0.00080 -0.00077
Cl1 -0.00007 0.00073 0.00110
Cl2 -0.00030 0.00030 -0.00034
Cl3 -0.00076 -0.00131 0.00055
Cl4 0.00019 -0.00037 0.00103
Cl5 0.00241 0.00227 0.00108
Cl6 0.00074 0.00107 0.00007
Cl7 -0.00001 -0.00028 -0.00053
Cl8 0.00006 -0.00021 0.00008
Cl9 -0.00088 -0.00127 -0.00018
Cl10 -0.00195 0.00073 -0.00351
Cl11 0.00448 0.00753 -0.00253
Cl12 0.00119 -0.00131 0.00081
Cl13 0.00078 0.00058 -0.00026
Cl14 -0.00021 0.00054 -0.00046
Cl15 -0.00056 -0.00100 -0.00080
Cl16 -0.00106 0.00290 0.00326
Cl17 0.00178 -0.00079 -0.01089
Cl18 -0.00133 0.00051 -0.00049
Au1 -0.00052 0.00006 0.00038
Au2 0.00067 0.00028 0.00008
Au3 0.00038 0.00018 0.00057
Au4 -0.00083 -0.00146 0.00032
Au5 0.00017 0.00287 -0.00199
Au6 -0.00090 0.00001 0.00037
F1 -0.00061 0.00116 0.00028
F2 0.00059 -0.00126 0.00109
F3 -0.00494 0.00086 -0.00588
F4 -0.00026 0.00096 0.00033
F5 0.00047 0.00116 -0.00057
F6 0.00272 0.00061 -0.00651
F7 -0.00177 -0.00060 0.00105
F8 0.00023 0.00114 0.00165
F9 -0.00038 -0.00124 0.00252
Tl1 0.00008 -0.00088 -0.00338
Tl2 -0.00262 0.00194 0.00201
Tl3 0.00050 -0.00231 -0.00043
Tl4 0.00016 0.00142 -0.00285
Tl5 0.00169 -0.00051 0.00199
K1 -0.00765 -0.01357 0.02898
K2 -0.00045 -0.00074 0.00145
K3 0.00030 -0.00112 -0.00090
K4 0.00136 0.00017 -0.00146
K5 0.00074 -0.00082 -0.00073

K2 moved by 0.01500 -0.00003 -0.00001
Rb1 -0.00070 -0.00008 0.00024
Rb2 0.00176 0.00044 0.00043
Rb3 0.00077 -0.00008 -0.00040
Rb4 -0.00056 0.00015 0.00051
Rb5 -0.00011 -0.00189 -0.00147
Rb6 0.00134 0.00014 -0.00096
Cs1 -0.00021 -0.00015 0.00017
Cs2 0.00713 0.00070 -0.00087
Cs3 0.00203 0.00048 0.00077
Cs4 0.00131 -0.00090 -0.00018
Cs5 -0.00172 0.00065 0.00318
Cl1 0.00058 0.00058 0.00066
Cl2 -0.00053 0.00041 -0.00010
Cl3 -0.00070 -0.00096 0.00000
Cl4 0.00033 -0.00021 0.00174
Cl5 0.00079 -0.00081 0.00174
Cl6 0.00048 0.00088 -0.00011
Cl7 -0.00038 -0.00025 -0.00026
Cl8 -0.00171 -0.00078 -0.00038
Cl9 0.00198 0.00510 0.00111
Cl10 0.00017 -0.00094 0.00025
Cl11 0.00208 -0.00003 -0.00061
Cl12 0.00088 -0.00103 0.00032
Cl13 0.00808 -0.00324 0.00563
Cl14 -0.00047 -0.00005 -0.00015
Cl15 -0.00055 -0.00056 -0.00156
Cl16 -0.00089 0.00308 0.00286
Cl17 0.00346 0.00725 -0.00164
Cl18 -0.00147 0.00072 -0.00072
Au1 -0.00039 -0.00004 0.00059
Au2 0.00054 0.00027 -0.00128
Au3 0.00022 0.00013 0.00049
Au4 -0.00011 -0.00037 -0.00050
Au5 0.00017 0.00140 -0.00045
Au6 -0.00070 -0.00009 0.00050
F1 -0.00236 0.00062 -0.00005
F2 0.00132 -0.00179 0.00169
F3 0.00008 -0.00013 0.00084
F4 -0.00096 0.00018 0.00077
F5 0.00951 -0.00253 0.00277
F6 0.00003 0.00072 0.00011
F7 -0.00097 0.00021 0.00021
F8 0.00575 -0.00043 -0.00214
F9 -0.00035 -0.00052 0.00075
Tl1 0.00015 -0.00068 -0.00388
Tl2 -0.00138 0.00072 -0.00135
Tl3 0.00433 -0.00227 -0.00148
Tl4 0.00071 0.00060 -0.00154
Tl5 0.00354 0.00288 0.00206
K1 -0.00166 -0.00049 0.00056
K2 -0.04161 -0.00566 -0.00409
K3 -0.00062 -0.00325 -0.00080
K4 0.00163 0.00203 -0.00320
K5 -0.00003 -0.00010 -0.00081

K2 moved by -0.01500 0.00003 0.00001
Rb1 -0.00106 -0.00064 -0.00042
Rb2 0.00099 -0.00068 0.00052
Rb3 0.00051 -0.00017 -0.00009
Rb4 0.00116 0.00022 -0.00094
Rb5 0.00070 0.00466 -0.00304
Rb6 0.00014 0.00103 -0.00009
Cs1 -0.00041 -0.00005 0.00121
Cs2 -0.00736 -0.00290 0.00211
Cs3 -0.00052 0.00067 0.00020
Cs4 0.00020 0.00079 -0.00058
Cs5 0.00133 -0.00171 -0.00426
Cl1 0.00015 0.00077 0.00057
Cl2 0.00115 -0.00002 -0.00004
Cl3 -0.00036 -0.00061 -0.00050
Cl4 0.00012 0.00000 0.00074
Cl5 0.00033 -0.00057 0.00176
Cl6 0.00094 0.00131 -0.00007
Cl7 0.00042 -0.00033 -0.00048
Cl8 0.00174 0.00009 0.00006
Cl9 -0.00420 -0.00695 -0.00131
Cl10 0.00004 -0.00075 0.00082
Cl11 -0.00258 0.00042 0.00018
Cl12 0.00109 -0.00120 0.00062
Cl13 -0.00792 0.00415 -0.00553
Cl14 0.00002 0.00021 0.00002
Cl15 -0.00111 -0.00061 -0.00155
Cl16 -0.00138 0.00294 0.00294
Cl17 -0.00637 -0.00728 0.00023
Cl18 -0.00128 0.00048 -0.00011
Au1 -0.00053 -0.00010 0.00050
Au2 0.00092 -0.00022 0.00103
Au3 0.00052 -0.00001 0.00051
Au4 -0.00034 -0.00056 -0.00052
Au5 0.00056 0.00097 -0.00015
Au6 -0.00088 0.00005 0.00037
F1 0.00178 0.00063 -0.00018
F2 0.00007 -0.00146 0.00039
F3 -0.00038 -0.00211 0.00002
F4 0.00074 0.00099 -0.00102
F5 -0.00882 0.00309 -0.00326
F6 -0.00027 0.00063 -0.00076
F7 -0.00072 -0.00044 -0.00019
F8 -0.00518 0.00188 0.00497
F9 -0.00014 -0.00159 -0.00002
Tl1 -0.00001 -0.00116 -0.00309
Tl2 -0.00097 0.00090 -0.00101
Tl3 -0.00369 -0.00157 0.00136
Tl4 -0.00008 0.00111 -0.00116
Tl5 -0.00322 -0.00095 0.00003
K1 0.00120 -0.00031 0.00004
K2 0.04200 0.00689 0.00521
K3 0.00051 0.00032 0.00041
K4 0.00051 -0.00079 0.00207
K5 -0.00002 0.00059 0.00145

K2 moved by -0.00007 0.01500 0.00002
Rb1 -0.00052 0.00011 0.00051
Rb2 0.00200 0.00093 0.00054
Rb3 0.00050 0.00009 -0.00007
Rb4 0.00035 -0.00032 -0.00071
Rb5 -0.00191 0.00520 -0.00376
Rb6 0.00035 0.00092 -0.00007
Cs1 -0.00039 0.00023 0.00091
Cs2 0.00036 -0.00301 0.00069
Cs3 0.00045 0.00032 0.00018
Cs4 0.00040 0.00039 -0.00064
Cs5 0.00058 -0.00229 -0.00010
Cl1 0.00027 0.00042 -0.00002
Cl2 0.00014 0.00050 -0.00032
Cl3 -0.00084 -0.00110 0.00017
Cl4 0.00010 -0.00041 0.00217
Cl5 0.00063 -0.00123 0.00169
Cl6 0.00043 0.00065 -0.00012
Cl7 0.00013 -0.00070 -0.00046
Cl8 0.00017 -0.00012 -0.00044
Cl9 0.00542 0.01392 0.00260
Cl10 -0.00011 -0.00096 0.00026
Cl11 -0.00025 0.00204 -0.00025
Cl12 0.00107 -0.00129 0.00060
Cl13 -0.00234 0.00355 -0.00189
Cl14 -0.00032 -0.00009 -0.00009
Cl15 -0.00085 -0.00138 -0.00164
Cl16 -0.00092 0.00301 0.00371
Cl17 0.00486 0.01553 -0.00269
Cl18 -0.00122 0.00067 -0.00023
Au1 -0.00048 -0.00006 0.00055
Au2 0.00050 0.00109 -0.00273
Au3 0.00038 0.00062 0.00053
Au4 -0.00008 -0.00039 -0.00055
Au5 0.00024 0.00173 -0.00034
Au6 -0.00121 -0.00016 0.00032
F1 -0.00044 0.00169 0.00037
F2 0.00068 -0.00142 0.00128
F3 0.00095 -0.00387 -0.00074
F4 -0.00004 0.00128 -0.00033
F5 -0.00202 0.00517 -0.00151
F6 0.00039 -0.00009 -0.00053
F7 -0.00045 -0.00082 0.00004
F8 -0.00085 0.00550 0.00373
F9 0.00013 -0.00143 -0.00005
Tl1 0.00061 -0.00098 -0.00407
Tl2 -0.00170 0.00282 -0.00080
Tl3 -0.00127 -0.00283 0.00018
Tl4 0.00012 0.00122 -0.00120
Tl5 0.00170 -0.00097 0.00207
K1 -0.00037 0.00204 0.00307
K2 -0.00580 -0.04700 0.00032
K3 -0.00158 0.00139 0.00155
K4 0.00232 -0.00037 -0.00269
K5 -0.00025 0.00030 0.00100

K2 moved by 0.00007 -0.01500 -0.00002
Rb1 -0.00124 -0.00083 -0.00068
Rb2 0.00074 -0.00118 0.00040
Rb3 0.00077 -0.00034 -0.00044
Rb4 0.00024 0.00069 0.00028
Rb5 0.00255 -0.00244 -0.00073
Rb6 0.00113 0.00026 -0.00097
Cs1 -0.00023 -0.00043 0.00047
Cs2 -0.00075 0.00076 0.00060
Cs3 0.00106 0.00084 0.00078
Cs4 0.00110 -0.00050 -0.00013
Cs5 -0.00095 0.00121 -0.00102
Cl1 0.00045 0.00093 0.00125
Cl2 0.00049 -0.00010 0.00017
Cl3 -0.00022 -0.00046 -0.00067
Cl4 0.00035 0.00019 0.00032
Cl5 0.00048 -0.00014 0.00181
Cl6 0.00099 0.00154 -0.00006
Cl7 -0.00010 0.00012 -0.00028
Cl8 -0.00014 -0.00056 0.00014
Cl9 -0.00721 -0.01503 -0.00273
Cl10 0.00031 -0.00073 0.00081
Cl11 -0.00028 -0.00164 -0.00011
Cl12 0.00091 -0.00094 0.00034
Cl13 0.00293 -0.00286 0.00236
Cl14 -0.00013 0.00025 -0.00004
Cl15 -0.00081 0.00021 -0.00147
Cl16 -0.00135 0.00301 0.00209
Cl17 -0.00829 -0.01628 0.00136
Cl18 -0.00153 0.00053 -0.00060
Au1 -0.00044 -0.00008 0.00054
Au2 0.00097 -0.00101 0.00245
Au3 0.00037 -0.00050 0.00047
Au4 -0.00037 -0.00053 -0.00047
Au5 0.00049 0.00065 -0.00027
Au6 -0.00036 0.00012 0.00055
F1 -0.00013 -0.00045 -0.00060
F2 0.00071 -0.00184 0.00081
F3 -0.00126 0.00163 0.00160
F4 -0.00019 -0.00011 0.00010
F5 0.00203 -0.00427 0.00061
F6 -0.00063 0.00144 -0.00012
F7 -0.00123 0.00060 -0.00002
F8 0.00150 -0.00417 -0.00112
F9 -0.00061 -0.00068 0.00077
Tl1 -0.00046 -0.00087 -0.00291
Tl2 -0.00066 -0.00120 -0.00156
Tl3 0.00194 -0.00103 -0.00032
Tl4 0.00050 0.00049 -0.00150
Tl5 -0.00136 0.00293 0.00005
K1 -0.00009 -0.00287 -0.00252
K2 0.00656 0.04819 0.00087
K3 0.00143 -0.00429 -0.00191
K4 -0.00019 0.00163 0.00155
K5 0.00020 0.00019 -0.00036

K2 moved by -0.00527 -0.00655 0.01242
Rb1 -0.00096 -0.00030 -0.00046
Rb2 0.00094 -0.00073 0.00037
Rb3 0.00066 -0.00011 0.00018
Rb4 0.00118 -0.00025 0.00162
Rb5 0.00194 -0.00080 -0.00259
Rb6 0.00011 0.00120 -0.00030
Cs1 -0.00072 -0.00011 0.00157
Cs2 -0.00357 -0.00093 -0.00079
Cs3 0.00071 0.00038 0.00053
Cs4 0.00095 -0.00033 -0.00050
Cs5 0.00230 0.00096 0.00302
Cl1 0.00038 -0.00005 0.00022
Cl2 0.00084 0.00008 -0.00028
Cl3 -0.00025 -0.00027 -0.00084
Cl4 0.00044 0.00041 0.00050
Cl5 0.00039 -0.00044 0.00182
Cl6 0.00091 0.00126 -0.00003
Cl7 0.00004 -0.00017 -0.00020
Cl8 0.00024 -0.00057 0.00006
Cl9 -0.00443 -0.00840 -0.00069
Cl10 -0.00014 -0.00103 0.00052
Cl11 -0.00136 -0.00013 0.00236
Cl12 0.00085 -0.00099 0.00026
Cl13 0.00272 -0.00192 0.00384
Cl14 -0.00016 0.00007 -0.00024
Cl15 -0.00088 -0.00024 -0.00145
Cl16 -0.00144 0.00340 0.00200
Cl17 -0.00667 -0.01085 0.00191
Cl18 -0.00165 0.00071 -0.00065
Au1 -0.00049 -0.00014 0.00079
Au2 0.00061 -0.00119 0.00104
Au3 0.00040 -0.00015 0.00053
Au4 -0.00011 -0.00042 -0.00057
Au5 0.00047 0.00085 -0.00038
Au6 -0.00031 0.00005 0.00053
F1 0.00051 0.00071 0.00059
F2 0.00074 -0.00096 -0.00092
F3 -0.00053 -0.00085 0.00135
F4 0.00093 0.00020 -0.00052
F5 0.00058 -0.00198 0.00382
F6 -0.00020 0.00054 -0.00094
F7 -0.00078 -0.00014 0.00012
F8 -0.00369 0.00080 0.00991
F9 -0.00007 -0.00162 0.00009
Tl1 -0.00040 -0.00149 -0.00210
Tl2 -0.00082 0.00003 -0.00132
Tl3 -0.00247 -0.00124 -0.00080
Tl4 0.00014 0.00104 -0.00124
Tl5 -0.00040 0.00229 -0.00037
K1 0.00058 0.00097 -0.00035
K2 0.01408 0.02337 -0.02512
K3 0.00024 -0.00015 -0.00085
K4 -0.00173 -0.00135 0.00320
K5 -0.00064 0.00100 0.00174

K2 moved by 0.00527 0.00655 -0.01242
Rb1 -0.00080 -0.00043 0.00029
Rb2 0.00181 0.00048 0.00057
Rb3 0.00061 -0.00014 -0.00069
Rb4 -0.00060 0.00063 -0.00207
Rb5 -0.00132 0.00360 -0.00194
Rb6 0.00137 -0.00002 -0.00074
Cs1 0.00010 -0.00009 -0.00020
Cs2 0.00322 -0.00132 0.00210
Cs3 0.00079 0.00078 0.00043
Cs4 0.00056 0.00021 -0.00026
Cs5 -0.00263 -0.00201 -0.00410
Cl1 0.00034 0.00139 0.00101
Cl2 -0.00022 0.00031 0.00013
Cl3 -0.00081 -0.00129 0.00034
Cl4 0.00001 -0.00063 0.00198
Cl5 0.00072 -0.00094 0.00167
Cl6 0.00051 0.00093 -0.00015
Cl7 0.00000 -0.00042 -0.00054
Cl8 -0.00020 -0.00010 -0.00036
Cl9 0.00228 0.00662 0.00054
Cl10 0.00035 -0.00066 0.00055
Cl11 0.00096 0.00047 -0.00299
Cl12 0.00112 -0.00124 0.00068
Cl13 -0.00216 0.00263 -0.00334
Cl14 -0.00029 0.00010 0.00011
Cl15 -0.00078 -0.00093 -0.00166
Cl16 -0.00083 0.00262 0.00380
Cl17 0.00358 0.01061 -0.00340
Cl18 -0.00110 0.00049 -0.00018
Au1 -0.00042 -0.00001 0.00030
Au2 0.00086 0.00128 -0.00130
Au3 0.00035 0.00028 0.00047
Au4 -0.00034 -0.00051 -0.00044
Au5 0.00027 0.00152 -0.00023
Au6 -0.00127 -0.00010 0.00034
F1 -0.00109 0.00053 -0.00081
F2 0.00064 -0.00229 0.00299
F3 0.00023 -0.00141 -0.00050
F4 -0.00115 0.00095 0.00028
F5 -0.00061 0.00288 -0.00479
F6 -0.00004 0.00080 0.00029
F7 -0.00091 -0.00009 -0.00010
F8 0.00404 0.00081 -0.00687
F9 -0.00041 -0.00050 0.00064
Tl1 0.00055 -0.00036 -0.00487
Tl2 -0.00154 0.00161 -0.00103
Tl3 0.00313 -0.00260 0.00066
Tl4 0.00049 0.00067 -0.00146
Tl5 0.00075 -0.00034 0.00249
K1 -0.00105 -0.00178 0.00096
K2 -0.01312 -0.02226 0.02630
K3 -0.00036 -0.00279 0.00046
K4 0.00382 0.00257 -0.00429
K5 0.00058 -0.00051 -0.00109

K3 moved by 0.01500 -0.00003 -0.00001
Rb1 0.00250 0.00017 0.00062
Rb2 0.00116 -0.00141 0.00122
Rb3 0.00097 0.00023 -0.00102
Rb4 0.00022 -0.00012 -0.00055
Rb5 0.00058 0.00172 -0.00226
Rb6 0.00049 0.00065 -0.00030
Cs1 -0.00238 -0.00095 -0.00011
Cs2 0.00099 -0.00139 0.00076
Cs3 0.00131 0.00088 0.00028
Cs4 0.00146 -0.00008 0.00268
Cs5 0.00075 -0.00226 0.00025
Cl1 0.00329 0.00049 0.00217
Cl2 0.00024 0.00010 -0.00020
Cl3 -0.00035 0.00014 0.00013
Cl4 0.00029 -0.00038 0.00228
Cl5 0.00115 -0.00069 0.00215
Cl6 -0.00018 0.00097 -0.00044
Cl7 -0.00018 -0.00031 -0.00049
Cl8 -0.00186 -0.00033 0.00027
Cl9 0.00942 -0.00441 -0.00475
Cl10 -0.00036 -0.00108 0.00065
Cl11 -0.00021 0.00048 0.00023
Cl12 0.00048 -0.00110 0.00055
Cl13 0.00104 -0.00005 -0.00042
Cl14 -0.00041 0.00026 -0.00039
Cl15 0.00316 0.00352 -0.00079
Cl16 -0.00106 0.00307 0.00282
Cl17 -0.00085 0.00000 -0.00069
Cl18 -0.00144 0.00060 -0.00062
Au1 -0.00039 0.00002 0.00051
Au2 0.00015 0.00068 -0.00249
Au3 0.00027 0.00009 0.00054
Au4 0.00015 -0.00041 -0.00034
Au5 -0.00084 0.00268 -0.00248
Au6 -0.00067 0.00004 0.00045
F1 -0.00157 -0.00224 -0.00203
F2 0.00117 -0.00180 0.00115
F3 -0.00021 -0.00143 0.00048
F4 -0.00008 -0.00075 0.00172
F5 -0.00056 0.00077 -0.00036
F6 0.00019 0.00028 0.00062
F7 0.00828 -0.00572 0.00397
F8 0.00464 0.00173 0.00110
F9 0.00743 -0.00155 -0.00716
Tl1 0.00041 -0.00096 -0.00363
Tl2 -0.00119 0.00138 -0.00155
Tl3 0.00670 0.00667 0.00042
Tl4 0.00914 -0.00284 -0.00321
Tl5 -0.00012 0.00146 0.00178
K1 -0.00033 -0.00024 -0.00009
K2 -0.00027 -0.00095 0.00006
K3 -0.05060 0.00105 0.00940
K4 0.00046 0.00080 -0.00074
K5 -0.00238 0.00252 -0.00215

K3 moved by -0.01500 0.00003 0.00001
Rb1 -0.00423 -0.00089 -0.00078
Rb2 0.00159 0.00117 -0.00028
Rb3 0.00031 -0.00048 0.00052
Rb4 0.00037 0.00050 0.00012
Rb5 0.00003 0.00107 -0.00225
Rb6 0.00099 0.00053 -0.00074
Cs1 0.00177 0.00074 0.00147
Cs2 -0.00134 -0.00085 0.00051
Cs3 0.00020 0.00028 0.00069
Cs4 0.00004 -0.00003 -0.00347
Cs5 -0.00113 0.00118 -0.00133
Cl1 -0.00249 0.00087 -0.00078
Cl2 0.00038 0.00029 0.00005
Cl3 -0.00071 -0.00171 -0.00063
Cl4 0.00016 0.00017 0.00020
Cl5 -0.00004 -0.00069 0.00135
Cl6 0.00160 0.00122 0.00027
Cl7 0.00022 -0.00027 -0.00025
Cl8 0.00188 -0.00035 -0.00058
Cl9 -0.01114 0.00227 0.00417
Cl10 0.00057 -0.00061 0.00042
Cl11 -0.00033 -0.00007 -0.00058
Cl12 0.00150 -0.00114 0.00038
Cl13 -0.00044 0.00077 0.00091
Cl14 -0.00004 -0.00010 0.00026
Cl15 -0.00473 -0.00451 -0.00233
Cl16 -0.00120 0.00296 0.00299
Cl17 -0.00202 0.00018 -0.00074
Cl18 -0.00131 0.00059 -0.00021
Au1 -0.00053 -0.00016 0.00058
Au2 0.00133 -0.00063 0.00222
Au3 0.00047 0.00003 0.00047
Au4 -0.00060 -0.00051 -0.00068
Au5 0.00156 -0.00032 0.00188
Au6 -0.00091 -0.00009 0.00042
F1 0.00100 0.00348 0.00181
F2 0.00021 -0.00146 0.00094
F3 -0.00010 -0.00082 0.00037
F4 -0.00015 0.00192 -0.00196
F5 0.00048 0.00013 -0.00060
F6 -0.00044 0.00107 -0.00127
F7 -0.01057 0.00604 -0.00429
F8 -0.00394 -0.00041 0.00141
F9 -0.00833 -0.00044 0.00846
Tl1 -0.00026 -0.00089 -0.00334
Tl2 -0.00117 0.00025 -0.00081
Tl3 -0.00617 -0.01071 -0.00058
Tl4 -0.00863 0.00461 0.00055
Tl5 0.00046 0.00049 0.00034
K1 -0.00013 -0.00059 0.00068
K2 0.00086 0.00207 0.00141
K3 0.05106 -0.00456 -0.00972
K4 0.00167 0.00046 -0.00041
K5 0.00237 -0.00201 0.00276

K3 moved by -0.00007 0.01500 0.00002
Rb1 -0.00051 -0.00145 0.00008
Rb2 0.00053 0.00152 -0.00022
Rb3 0.00099 -0.00032 -0.00113
Rb4 0.00009 0.00033 0.00031
Rb5 0.00056 0.00264 -0.00218
Rb6 0.00089 0.00057 -0.00062
Cs1 -0.00040 0.00199 0.00436
Cs2 -0.00013 -0.00103 0.00110
Cs3 0.00099 0.00137 0.00034
Cs4 0.00042 -0.00152 -0.00127
Cs5 -0.00230 0.00065 -0.00191
Cl1 0.00057 0.00289 0.00114
Cl2 0.00011 0.00021 -0.00041
Cl3 -0.00005 -0.00180 -0.00048
Cl4 0.00019 -0.00001 0.00110
Cl5 0.00078 -0.00086 0.00280
Cl6 0.00090 0.00159 0.00009
Cl7 0.00003 -0.00055 -0.00034
Cl8 -0.00087 0.00020 0.00055
Cl9 -0.00412 0.00035 0.00077
Cl10 0.00028 -0.00075 0.00039
Cl11 0.00005 -0.00002 -0.00105
Cl12 0.00102 -0.00128 0.00016
Cl13 -0.00033 -0.00041 -0.00121
Cl14 -0.00016 0.00008 0.00015
Cl15 0.00366 0.00609 -0.00056
Cl16 -0.00129 0.00254 0.00282
Cl17 -0.00138 -0.00131 -0.00091
Cl18 -0.00142 0.00054 -0.00030
Au1 -0.00055 -0.00016 0.00074
Au2 0.00106 -0.00022 0.00075
Au3 0.00038 -0.00001 0.00045
Au4 -0.00033 -0.00045 -0.00054
Au5 0.00117 0.00512 -0.00463
Au6 -0.00068 0.00002 0.00058
F1 -0.00074 -0.00133 -0.00124
F2 0.00101 -0.00277 0.00250
F3 -0.00070 -0.00147 0.00090
F4 -0.00120 -0.00027 0.00078
F5 0.00058 -0.00050 -0.00067
F6 -0.00037 0.00065 0.00091
F7 -0.00561 0.00715 -0.00337
F8 -0.00133 0.00992 0.00038
F9 -0.00152 0.00234 0.00176
Tl1 -0.00007 -0.00051 -0.00415
Tl2 -0.00043 0.00070 -0.00244
Tl3 0.00951 0.00268 0.00098
Tl4 -0.00420 0.00045 0.00056
Tl5 0.00029 0.00196 0.00166
K1 -0.00028 0.00012 0.00014
K2 -0.00145 0.00338 0.00305
K3 0.00302 -0.04287 0.00466
K4 0.00133 0.00272 -0.00107
K5 0.00205 0.00117 -0.00628

K3 moved by 0.00007 -0.01500 -0.00002
Rb1 -0.00126 0.00073 -0.00026
Rb2 0.00221 -0.00176 0.00115
Rb3 0.00028 0.00007 0.00062
Rb4 0.00050 0.00004 -0.00075
Rb5 0.00006 0.00015 -0.00234
Rb6 0.00059 0.00061 -0.00043
Cs1 -0.00022 -0.00220 -0.00295
Cs2 -0.00022 -0.00121 0.00018
Cs3 0.00051 -0.00022 0.00062
Cs4 0.00109 0.00141 0.00052
Cs5 0.00196 -0.00171 0.00084
Cl1 0.00015 -0.00155 0.00008
Cl2 0.00051 0.00019 0.00026
Cl3 -0.00101 0.00024 -0.00002
Cl4 0.00026 -0.00021 0.00138
Cl5 0.00033 -0.00051 0.00070
Cl6 0.00052 0.00059 -0.00027
Cl7 0.00001 -0.00003 -0.00040
Cl8 0.00091 -0.00088 -0.00087
Cl9 0.00189 -0.00228 -0.00097
Cl10 -0.00008 -0.00094 0.00068
Cl11 -0.00059 0.00043 0.00070
Cl12 0.00096 -0.00094 0.00078
Cl13 0.00095 0.00113 0.00171
Cl14 -0.00029 0.00009 -0.00028
Cl15 -0.00501 -0.00690 -0.00255
Cl16 -0.00098 0.00348 0.00298
Cl17 -0.00149 0.00150 -0.00051
Cl18 -0.00132 0.00066 -0.00053
Au1 -0.00036 0.00001 0.00035
Au2 0.00040 0.00027 -0.00100
Au3 0.00036 0.00013 0.00056
Au4 -0.00012 -0.00047 -0.00048
Au5 -0.00038 -0.00264 0.00391
Au6 -0.00089 -0.00007 0.00029
F1 0.00017 0.00257 0.00101
F2 0.00038 -0.00047 -0.00043
F3 0.00039 -0.00078 -0.00005
F4 0.00099 0.00144 -0.00101
F5 -0.00067 0.00140 -0.00029
F6 0.00012 0.00069 -0.00157
F7 0.00352 -0.00716 0.00319
F8 0.00207 -0.00982 0.00227
F9 0.00104 -0.00448 -0.00106
Tl1 0.00022 -0.00134 -0.00282
Tl2 -0.00192 0.00093 0.00008
Tl3 -0.00901 -0.00657 -0.00114
Tl4 0.00485 0.00123 -0.00325
Tl5 0.00004 -0.00002 0.00045
K1 -0.00018 -0.00094 0.00044
K2 0.00209 -0.00230 -0.00162
K3 -0.00296 0.04058 -0.00490
K4 0.00079 -0.00149 -0.00006
K5 -0.00213 -0.00064 0.00699

K3 moved by -0.00527 -0.00655 0.01242
Rb1 -0.00163 0.00007 -0.00118
Rb2 0.00221 -0.00090 0.00032
Rb3 -0.00004 -0.00057 0.00078
Rb4 0.00029 0.00049 0.00010
Rb5 -0.00005 0.00056 -0.00249
Rb6 0.00060 0.00049 0.00059
Cs1 0.00037 0.00280 0.00119
Cs2 -0.00085 -0.00078 0.00043
Cs3 0.00045 0.00015 0.00055
Cs4 0.00244 0.00037 0.00082
Cs5 0.00135 -0.00155 -0.00069
Cl1 0.00055 -0.00028 0.00420
Cl2 0.00016 0.00006 -0.00029
Cl3 -0.00057 -0.00109 -0.00005
Cl4 0.00034 0.00005 0.00041
Cl5 0.00032 -0.00017 0.00076
Cl6 0.00102 0.00120 0.00030
Cl7 0.00004 -0.00011 -0.00037
Cl8 0.00073 -0.00045 -0.00025
Cl9 -0.00847 0.00115 0.00379
Cl10 0.00009 -0.00083 0.00040
Cl11 -0.00009 -0.00014 -0.00062
Cl12 0.00117 -0.00118 0.00059
Cl13 -0.00041 -0.00059 0.00041
Cl14 -0.00029 0.00045 -0.00047
Cl15 -0.00385 -0.00469 -0.00142
Cl16 -0.00128 0.00303 0.00291
Cl17 -0.00179 0.00090 -0.00050
Cl18 -0.00148 0.00059 -0.00070
Au1 -0.00037 0.00003 0.00048
Au2 0.00087 -0.00020 0.00144
Au3 0.00040 -0.00009 0.00053
Au4 0.00001 -0.00071 -0.00021
Au5 -0.00057 -0.00390 0.00332
Au6 -0.00066 0.00006 0.00041
F1 0.00042 0.00253 0.00108
F2 0.00009 0.00018 -0.00045
F3 0.00047 -0.00032 -0.00008
F4 0.00092 0.00143 -0.00012
F5 -0.00008 0.00072 0.00003
F6 0.00021 0.00144 -0.00278
F7 0.00037 -0.00364 0.00462
F8 -0.00031 -0.00493 0.00480
F9 -0.00753 -0.00201 0.01340
Tl1 -0.00019 -0.00145 -0.00230
Tl2 -0.00176 -0.00008 0.00036
Tl3 -0.00521 -0.00613 -0.00287
Tl4 -0.00329 0.00405 -0.00467
Tl5 0.00069 0.00083 0.00067
K1 -0.00036 -0.00092 0.00101
K2 0.00078 0.00129 -0.00016
K3 0.02463 0.01981 -0.03633
K4 0.00107 -0.00067 -0.00047
K5 -0.00193 -0.00631 0.00875

K3 moved by 0.00527 0.00655 -0.01242
Rb1 -0.00014 -0.00079 0.00101
Rb2 0.00053 0.00065 0.00063
Rb3 0.00131 0.00031 -0.00129
Rb4 0.00030 -0.00012 -0.00054
Rb5 0.00066 0.00223 -0.00202
Rb6 0.00089 0.00069 -0.00163
Cs1 -0.00098 -0.00300 0.00016
Cs2 0.00050 -0.00146 0.00085
Cs3 0.00106 0.00100 0.00042
Cs4 -0.00094 -0.00048 -0.00157
Cs5 -0.00172 0.00049 -0.00040
Cl1 0.00026 0.00164 -0.00283
Cl2 0.00046 0.00034 0.00014
Cl3 -0.00049 -0.00047 -0.00045
Cl4 0.00011 -0.00026 0.00207
Cl5 0.00079 -0.00121 0.00274
Cl6 0.00040 0.00099 -0.00048
Cl7 0.00000 -0.00048 -0.00037
Cl8 -0.00070 -0.00023 -0.00006
Cl9 0.00656 -0.00324 -0.00414
Cl10 0.00011 -0.00086 0.00067
Cl11 -0.00045 0.00054 0.00026
Cl12 0.00080 -0.00105 0.00035
Cl13 0.00102 0.00131 0.00007
Cl14 -0.00016 -0.00029 0.00034
Cl15 0.00230 0.00367 -0.00166
Cl16 -0.00098 0.00300 0.00290
Cl17 -0.00108 -0.00072 -0.00092
Cl18 -0.00127 0.00061 -0.00013
Au1 -0.00055 -0.00017 0.00062
Au2 0.00060 0.00024 -0.00169
Au3 0.00034 0.00021 0.00047
Au4 -0.00046 -0.00021 -0.00081
Au5 0.00137 0.00648 -0.00405
Au6 -0.00092 -0.00011 0.00046
F1 -0.00099 -0.00129 -0.00131
F2 0.00128 -0.00342 0.00253
F3 -0.00078 -0.00193 0.00093
F4 -0.00113 -0.00027 -0.00010
F5 -0.00001 0.00017 -0.00099
F6 -0.00045 -0.00009 0.00211
F7 -0.00214 0.00344 -0.00458
F8 0.00103 0.00591 -0.00227
F9 0.00634 0.00011 -0.01194
Tl1 0.00034 -0.00041 -0.00467
Tl2 -0.00059 0.00170 -0.00272
Tl3 0.00585 0.00227 0.00267
Tl4 0.00392 -0.00233 0.00193
Tl5 -0.00035 0.00112 0.00145
K1 -0.00010 0.00010 -0.00042
K2 -0.00017 -0.00016 0.00164
K3 -0.02448 -0.02276 0.03522
K4 0.00107 0.00191 -0.00067
K5 0.00185 0.00666 -0.00794

K4 moved by 0.01500 -0.00003 -0.00001
Rb1 -0.00050 -0.00041 -0.00021
Rb2 0.00094 0.00028 0.00134
Rb3 0.00172 -0.00115 -0.00182
Rb4 0.00077 0.00050 -0.00078
Rb5 0.00190 0.00050 -0.00330
Rb6 0.00070 0.00057 -0.00040
Cs1 -0.00124 -0.00048 0.00056
Cs2 0.00052 -0.00112 0.00089
Cs3 0.00625 0.00128 0.00113
Cs4 0.00084 -0.00017 0.00018
Cs5 0.00351 0.00205 -0.00024
Cl1 0.00056 0.00024 0.00045
Cl2 0.00032 0.00048 -0.00037
Cl3 0.00178 -0.00044 -0.00017
Cl4 0.00120 -0.00026 0.00241
Cl5 0.00066 -0.00063 0.00197
Cl6 0.00056 0.00101 -0.00044
Cl7 -0.00022 -0.00061 -0.00066
Cl8 -0.00134 0.00002 -0.00006
Cl9 -0.00113 -0.00118 0.00051
Cl10 -0.00009 -0.00078 0.00059
Cl11 -0.00023 0.00008 0.00008
Cl12 0.00036 -0.00102 0.00082
Cl13 0.00065 0.00022 0.00006
Cl14 -0.00041 -0.00012 -0.00029
Cl15 -0.00076 -0.00036 -0.00137
Cl16 0.00666 -0.00434 0.00608
Cl17 0.00098 -0.00065 -0.00255
Cl18 -0.00259 0.00034 -0.00045
Au1 -0.00018 -0.00028 0.00050
Au2 0.00058 0.00013 -0.00120
Au3 0.00036 0.00026 0.00049
Au4 -0.00007 -0.00038 -0.00059
Au5 0.00022 0.00112 -0.00053
Au6 0.00149 0.00018 0.00130
F1 -0.00104 0.00110 -0.00260
F2 0.00492 0.00066 0.00271
F3 -0.00036 -0.00092 0.00079
F4 0.01786 -0.01174 -0.00492
F5 -0.00217 0.00027 0.00037
F6 0.00023 0.00083 0.00004
F7 -0.00053 0.00001 -0.00026
F8 0.00505 0.00056 0.00120
F9 0.00029 -0.00082 0.00062
Tl1 -0.00036 -0.00185 0.00037
Tl2 -0.00120 0.00073 -0.00139
Tl3 0.00016 -0.00700 0.00422
Tl4 0.00040 0.00122 -0.00128
Tl5 -0.00062 0.00157 0.00242
K1 -0.00019 -0.00054 -0.00012
K2 0.00085 0.00182 -0.00171
K3 -0.00067 -0.00120 -0.00030
K4 -0.04454 0.02014 -0.00414
K5 -0.00286 0.00030 0.00006

K4 moved by -0.01500 0.00003 0.00001
Rb1 -0.00127 -0.00031 0.00004
Rb2 0.00182 -0.00052 -0.00039
Rb3 -0.00045 0.00091 0.00133
Rb4 -0.00018 -0.00013 0.00035
Rb5 -0.00129 0.00227 -0.00122
Rb6 0.00078 0.00060 -0.00064
Cs1 0.00062 0.00028 0.00081
Cs2 -0.00087 -0.00111 0.00038
Cs3 -0.00482 -0.00014 -0.00018
Cs4 0.00066 0.00006 -0.00095
Cs5 -0.00385 -0.00307 -0.00083
Cl1 0.00017 0.00110 0.00078
Cl2 0.00030 -0.00009 0.00022
Cl3 -0.00291 -0.00125 -0.00031
Cl4 -0.00075 0.00004 0.00007
Cl5 0.00045 -0.00075 0.00153
Cl6 0.00085 0.00117 0.00026
Cl7 0.00026 0.00002 -0.00008
Cl8 0.00136 -0.00071 -0.00025
Cl9 -0.00108 -0.00079 -0.00071
Cl10 0.00030 -0.00091 0.00048
Cl11 -0.00031 0.00032 -0.00043
Cl12 0.00162 -0.00120 0.00012
Cl13 -0.00004 0.00050 0.00043
Cl14 -0.00004 0.00029 0.00016
Cl15 -0.00090 -0.00081 -0.00174
Cl16 -0.00854 0.01001 -0.00004
Cl17 -0.00387 0.00082 0.00108
Cl18 -0.00015 0.00087 -0.00038
Au1 -0.00073 0.00013 0.00059
Au2 0.00088 -0.00008 0.00095
Au3 0.00038 -0.00013 0.00052
Au4 -0.00038 -0.00055 -0.00043
Au5 0.00052 0.00125 -0.00008
Au6 -0.00306 -0.00025 -0.00043
F1 0.00047 0.00013 0.00240
F2 -0.00346 -0.00382 -0.00042
F3 0.00006 -0.00133 0.00006
F4 -0.01902 0.01393 0.00490
F5 0.00208 0.00062 -0.00132
F6 -0.00048 0.00052 -0.00069
F7 -0.00116 -0.00024 0.00027
F8 -0.00433 0.00084 0.00130
F9 -0.00077 -0.00130 0.00011
Tl1 0.00049 0.00001 -0.00734
Tl2 -0.00116 0.00090 -0.00097
Tl3 0.00053 0.00319 -0.00439
Tl4 0.00022 0.00050 -0.00142
Tl5 0.00098 0.00037 -0.00030
K1 -0.00027 -0.00028 0.00071
K2 -0.00026 -0.00070 0.00317
K3 0.00054 -0.00173 -0.00008
K4 0.04727 -0.01961 0.00241
K5 0.00281 0.00015 0.00057

K4 moved by -0.00007 0.01500 0.00002
Rb1 -0.00081 0.00023 -0.00006
Rb2 0.00195 0.00122 0.00216
Rb3 -0.00070 0.00027 0.00122
Rb4 0.00078 0.00036 -0.00122
Rb5 -0.00068 0.00126 -0.00166
Rb6 0.00078 0.00093 -0.00017
Cs1 -0.00082 0.00227 -0.00002
Cs2 -0.00042 -0.00130 0.00019
Cs3 0.00058 -0.00178 0.00057
Cs4 0.00079 0.00034 -0.00086
Cs5 0.00289 -0.00057 -0.00019
Cl1 -0.00011 -0.00053 0.00024
Cl2 0.00020 0.00013 0.00026
Cl3 -0.00033 0.00057 -0.00019
Cl4 0.00028 0.00021 0.00166
Cl5 0.00058 -0.00078 0.00142
Cl6 0.00068 0.00075 -0.00016
Cl7 -0.00015 -0.00032 -0.00057
Cl8 0.00090 -0.00069 -0.00040
Cl9 -0.00121 -0.00133 0.00040
Cl10 0.00008 -0.00115 0.00050
Cl11 -0.00026 0.00019 0.00034
Cl12 0.00096 -0.00138 0.00051
Cl13 0.00028 0.00085 0.00130
Cl14 -0.00033 0.00006 -0.00030
Cl15 -0.00074 -0.00103 -0.00180
Cl16 -0.00669 0.00884 0.00098
Cl17 -0.00241 0.00271 0.00131
Cl18 -0.00073 0.00102 -0.00011
Au1 -0.00051 0.00008 0.00027
Au2 0.00054 0.00039 -0.00054
Au3 0.00039 0.00033 0.00058
Au4 -0.00008 -0.00044 -0.00052
Au5 0.00049 0.00132 -0.00013
Au6 -0.00251 -0.00046 -0.00042
F1 0.00028 0.00236 0.00125
F2 0.00166 0.00450 0.00230
F3 0.00001 -0.00143 -0.00004
F4 -0.01416 0.01398 0.00409
F5 -0.00035 0.00141 -0.00019
F6 0.00019 0.00046 -0.00209
F7 -0.00060 -0.00127 -0.00009
F8 0.00110 0.00450 0.00160
F9 0.00059 -0.00319 0.00051
Tl1 0.00047 -0.00345 -0.00285
Tl2 -0.00111 0.00070 -0.00030
Tl3 -0.00473 0.00212 -0.00525
Tl4 -0.00017 0.00297 -0.00120
Tl5 0.00078 -0.00023 0.00073
K1 -0.00047 -0.00015 0.00088
K2 0.00171 -0.00045 -0.00154
K3 0.00012 0.00065 -0.00057
K4 0.02132 -0.04403 -0.00700
K5 -0.00021 0.00801 0.00514

K4 moved by 0.00007 -0.01500 -0.00002
Rb1 -0.00095 -0.00095 -0.00011
Rb2 0.00079 -0.00146 -0.00124
Rb3 0.00197 -0.00053 -0.00171
Rb4 -0.00019 0.00001 0.00079
Rb5 0.00129 0.00153 -0.00285
Rb6 0.00070 0.00025 -0.00087
Cs1 0.00021 -0.00249 0.00140
Cs2 0.00007 -0.00094 0.00108
Cs3 0.00095 0.00294 0.00040
Cs4 0.00071 -0.00045 0.00009
Cs5 -0.00324 -0.00051 -0.00090
Cl1 0.00083 0.00187 0.00100
Cl2 0.00042 0.00026 -0.00041
Cl3 -0.00091 -0.00241 -0.00030
Cl4 0.00018 -0.00042 0.00082
Cl5 0.00053 -0.00059 0.00208
Cl6 0.00074 0.00144 -0.00002
Cl7 0.00019 -0.00027 -0.00017
Cl8 -0.00086 0.00002 0.00009
Cl9 -0.00100 -0.00064 -0.00060
Cl10 0.00013 -0.00054 0.00057
Cl11 -0.00028 0.00021 -0.00069
Cl12 0.00102 -0.00086 0.00043
Cl13 0.00033 -0.00013 -0.00081
Cl14 -0.00012 0.00011 0.00017
Cl15 -0.00092 -0.00014 -0.00130
Cl16 0.00468 -0.00291 0.00494
Cl17 -0.00045 -0.00253 -0.00281
Cl18 -0.00202 0.00018 -0.00072
Au1 -0.00040 -0.00022 0.00082
Au2 0.00092 -0.00033 0.00027
Au3 0.00036 -0.00021 0.00043
Au4 -0.00037 -0.00049 -0.00050
Au5 0.00025 0.00105 -0.00048
Au6 0.00093 0.00041 0.00128
F1 -0.00086 -0.00109 -0.00148
F2 -0.00017 -0.00770 -0.00002
F3 -0.00031 -0.00081 0.00089
F4 0.01311 -0.01232 -0.00420
F5 0.00027 -0.00051 -0.00077
F6 -0.00043 0.00089 0.00142
F7 -0.00108 0.00105 0.00011
F8 -0.00018 -0.00254 0.00068
F9 -0.00106 0.00106 0.00023
Tl1 -0.00034 0.00162 -0.00416
Tl2 -0.00124 0.00092 -0.00206
Tl3 0.00532 -0.00595 0.00506
Tl4 0.00078 -0.00126 -0.00151
Tl5 -0.00043 0.00217 0.00140
K1 0.00001 -0.00068 -0.00029
K2 -0.00109 0.00155 0.00301
K3 -0.00023 -0.00356 0.00018
K4 -0.01870 0.04437 0.00570
K5 0.00016 -0.00741 -0.00440

K4 moved by -0.00527 -0.00655 0.01242
Rb1 -0.00098 -0.00061 -0.00002
Rb2 0.00196 0.00061 -0.00012
Rb3 0.00005 0.00075 -0.00031
Rb4 -0.00044 -0.00057 0.00059
Rb5 -0.00075 0.00233 -0.00249
Rb6 0.00082 0.00068 -0.00046
Cs1 0.00019 -0.00155 0.00090
Cs2 -0.00013 -0.00141 0.00105
Cs3 -0.00045 0.00143 -0.00097
Cs4 0.00087 -0.00032 0.00004
Cs5 -0.00202 -0.00107 -0.00224
Cl1 0.00032 0.00118 0.00095
Cl2 0.00000 0.00059 -0.00063
Cl3 -0.00174 -0.00199 0.00130
Cl4 -0.00039 -0.00001 -0.00097
Cl5 0.00067 -0.00100 0.00155
Cl6 0.00066 0.00117 -0.00029
Cl7 0.00000 -0.00049 -0.00023
Cl8 -0.00036 -0.00030 0.00030
Cl9 -0.00104 -0.00042 -0.00138
Cl10 0.00017 -0.00082 0.00033
Cl11 -0.00001 0.00058 -0.00096
Cl12 0.00110 -0.00090 0.00049
Cl13 0.00020 0.00095 -0.00079
Cl14 -0.00046 -0.00022 0.00001
Cl15 -0.00078 -0.00061 -0.00144
Cl16 0.00200 0.00041 0.00422
Cl17 -0.00415 0.00152 0.00568
Cl18 -0.00135 0.00055 -0.00058
Au1 -0.00048 -0.00018 0.00078
Au2 0.00140 -0.00040 0.00201
Au3 0.00033 0.00016 0.00050
Au4 -0.00018 -0.00038 -0.00060
Au5 0.00037 0.00143 -0.00032
Au6 -0.00036 -0.00014 0.00094
F1 -0.00149 0.00048 -0.00047
F2 0.00063 -0.00159 0.00470
F3 0.00032 -0.00207 0.00001
F4 -0.00305 0.00127 0.00241
F5 0.00166 0.00035 -0.00054
F6 -0.00008 0.00018 -0.00025
F7 -0.00110 0.00024 0.00020
F8 -0.00184 -0.00023 0.00426
F9 -0.00057 -0.00039 0.00063
Tl1 0.00217 -0.00127 -0.00016
Tl2 -0.00136 0.00177 -0.00068
Tl3 0.00475 -0.00434 -0.00014
Tl4 0.00057 -0.00029 -0.00162
Tl5 0.00133 0.00085 0.00277
K1 -0.00068 -0.00006 0.00107
K2 -0.00267 -0.00121 0.00445
K3 -0.00006 -0.00289 -0.00017
K4 0.00560 0.00763 -0.02096
K5 0.00083 0.00068 -0.00241

K4 moved by 0.00527 0.00655 -0.01242
Rb1 -0.00078 -0.00011 -0.00015
Rb2 0.00079 -0.00085 0.00107
Rb3 0.00123 -0.00100 -0.00021
Rb4 0.00102 0.00094 -0.00104
Rb5 0.00136 0.00045 -0.00201
Rb6 0.00066 0.00049 -0.00059
Cs1 -0.00081 0.00134 0.00047
Cs2 -0.00022 -0.00083 0.00023
Cs3 0.00198 -0.00027 0.00194
Cs4 0.00064 0.00021 -0.00080
Cs5 0.00165 0.00000 0.00118
Cl1 0.00041 0.00017 0.00028
Cl2 0.00062 -0.00019 0.00048
Cl3 0.00059 0.00028 -0.00180
Cl4 0.00082 -0.00021 0.00348
Cl5 0.00044 -0.00038 0.00195
Cl6 0.00076 0.00102 0.00011
Cl7 0.00004 -0.00010 -0.00052
Cl8 0.00039 -0.00037 -0.00061
Cl9 -0.00117 -0.00156 0.00117
Cl10 0.00004 -0.00087 0.00074
Cl11 -0.00053 -0.00017 0.00062
Cl12 0.00088 -0.00133 0.00045
Cl13 0.00042 -0.00024 0.00128
Cl14 0.00001 0.00039 -0.00014
Cl15 -0.00088 -0.00056 -0.00167
Cl16 -0.00423 0.00563 0.00156
Cl17 0.00137 -0.00152 -0.00745
Cl18 -0.00139 0.00065 -0.00024
Au1 -0.00044 0.00003 0.00031
Au2 0.00006 0.00045 -0.00225
Au3 0.00041 -0.00004 0.00050
Au4 -0.00027 -0.00054 -0.00042
Au5 0.00036 0.00095 -0.00029
Au6 -0.00123 0.00008 -0.00008
F1 0.00092 0.00077 0.00023
F2 0.00082 -0.00162 -0.00256
F3 -0.00062 -0.00018 0.00084
F4 0.00295 -0.00016 -0.00272
F5 -0.00176 0.00055 -0.00042
F6 -0.00016 0.00117 -0.00040
F7 -0.00059 -0.00047 -0.00018
F8 0.00273 0.00203 -0.00193
F9 0.00009 -0.00172 0.00010
Tl1 -0.00199 -0.00056 -0.00681
Tl2 -0.00100 -0.00014 -0.00168
Tl3 -0.00413 0.00048 0.00004
Tl4 0.00005 0.00201 -0.00108
Tl5 -0.00100 0.00109 -0.00066
K1 0.00022 -0.00077 -0.00049
K2 0.00332 0.00234 -0.00304
K3 -0.00006 -0.00002 -0.00021
K4 -0.00385 -0.00651 0.02037
K5 -0.00089 -0.00024 0.00304

K5 moved by 0.01500 -0.00003 -0.00001
Rb1 0.00019 -0.00017 -0.00049
Rb2 0.00136 -0.00023 0.00068
Rb3 0.01014 0.00189 -0.00350
Rb4 0.00043 0.00015 -0.00026
Rb5 0.00041 0.00118 -0.00249
Rb6 -0.00044 0.00135 0.00122
Cs1 -0.00146 0.00001 0.00054
Cs2 0.00026 -0.00104 0.00080
Cs3 0.00171 0.00134 0.00076
Cs4 0.00088 -0.00023 0.00004
Cs5 0.00649 -0.00292 -0.00331
Cl1 0.00792 0.00556 0.00055
Cl2 0.00020 0.00013 -0.00031
Cl3 -0.00026 -0.00067 -0.00016
Cl4 0.00076 -0.00061 0.00187
Cl5 0.00051 -0.00078 0.00237
Cl6 0.00061 0.00097 -0.00031
Cl7 0.00000 -0.00029 -0.00056
Cl8 -0.00181 -0.00034 -0.00067
Cl9 -0.00114 -0.00114 0.00057
Cl10 -0.00087 -0.00079 0.00073
Cl11 0.00000 0.00035 -0.00001
Cl12 0.00069 -0.00110 0.00062
Cl13 0.00057 0.00019 -0.00008
Cl14 -0.00105 0.00005 -0.00079
Cl15 -0.00070 -0.00075 -0.00111
Cl16 -0.00125 0.00334 0.00291
Cl17 -0.00131 0.00026 -0.00049
Cl18 -0.00202 0.00034 -0.00051
Au1 -0.00029 -0.00001 0.00048
Au2 0.00066 0.00007 -0.00076
Au3 0.00029 0.00006 0.00055
Au4 0.00059 -0.00003 -0.00049
Au5 0.00007 0.00116 -0.00073
Au6 -0.00038 0.00003 0.00058
F1 -0.00079 -0.00061 -0.00113
F2 0.00831 -0.01243 0.00323
F3 0.00016 -0.00100 0.00085
F4 0.00505 0.00343 -0.00052
F5 -0.00073 0.00097 0.00059
F6 0.00696 -0.00219 -0.00866
F7 -0.00027 0.00001 -0.00048
F8 0.00490 -0.00037 -0.00092
F9 0.00371 -0.00616 0.00139
Tl1 0.00006 -0.00327 -0.00082
Tl2 -0.00248 0.00211 -0.00317
Tl3 0.00071 -0.00161 0.00615
Tl4 0.00179 -0.00091 0.00006
Tl5 0.00008 0.00127 0.00159
K1 0.00014 -0.00104 -0.00081
K2 0.00030 0.00033 -0.00013
K3 -0.00246 0.00062 -0.00235
K4 -0.00177 0.00043 -0.00083
K5 -0.04544 0.01311 0.00769

K5 moved by -0.01500 0.00003 0.00001
Rb1 -0.00195 -0.00055 0.00032
Rb2 0.00139 -0.00001 0.00026
Rb3 -0.00906 -0.00220 0.00309
Rb4 0.00016 0.00022 -0.00017
Rb5 0.00020 0.00161 -0.00202
Rb6 0.00190 -0.00018 -0.00228
Cs1 0.00084 -0.00023 0.00084
Cs2 -0.00060 -0.00119 0.00047
Cs3 -0.00020 -0.00019 0.00020
Cs4 0.00062 0.00011 -0.00080
Cs5 -0.00675 0.00181 0.00218
Cl1 -0.00676 -0.00383 0.00069
Cl2 0.00042 0.00026 0.00016
Cl3 -0.00080 -0.00090 -0.00034
Cl4 -0.00031 0.00040 0.00060
Cl5 0.00060 -0.00060 0.00112
Cl6 0.00081 0.00121 0.00014
Cl7 0.00004 -0.00030 -0.00019
Cl8 0.00184 -0.00034 0.00038
Cl9 -0.00106 -0.00083 -0.00077
Cl10 0.00107 -0.00090 0.00034
Cl11 -0.00054 0.00005 -0.00034
Cl12 0.00128 -0.00113 0.00032
Cl13 0.00004 0.00053 0.00056
Cl14 0.00059 0.00011 0.00065
Cl15 -0.00096 -0.00043 -0.00201
Cl16 -0.00101 0.00268 0.00289
Cl17 -0.00157 -0.00007 -0.00094
Cl18 -0.00073 0.00086 -0.00032
Au1 -0.00062 -0.00014 0.00061
Au2 0.00080 -0.00001 0.00050
Au3 0.00045 0.00006 0.00046
Au4 -0.00104 -0.00089 -0.00053
Au5 0.00066 0.00121 0.00013
Au6 -0.00120 -0.00007 0.00029
F1 0.00022 0.00185 0.00090
F2 -0.00684 0.00874 -0.00100
F3 -0.00047 -0.00124 0.00000
F4 -0.00560 -0.00257 0.00006
F5 0.00064 -0.00007 -0.00153
F6 -0.00721 0.00358 0.00831
F7 -0.00142 -0.00023 0.00050
F8 -0.00420 0.00167 0.00338
F9 -0.00418 0.00420 -0.00071
Tl1 0.00008 0.00142 -0.00616
Tl2 0.00013 -0.00047 0.00078
Tl3 -0.00002 -0.00225 -0.00633
Tl4 -0.00115 0.00263 -0.00276
Tl5 0.00025 0.00068 0.00052
K1 -0.00059 0.00022 0.00140
K2 0.00030 0.00079 0.00160
K3 0.00230 -0.00356 0.00200
K4 0.00390 0.00086 -0.00029
K5 0.04536 -0.01235 -0.00718

K5 moved by -0.00007 0.01500 0.00002
Rb1 -0.00058 -0.00048 -0.00045
Rb2 0.00148 0.00032 0.00032
Rb3 0.00254 -0.00296 -0.00129
Rb4 0.00023 0.00083 -0.00008
Rb5 0.00017 0.00177 -0.00195
Rb6 0.00184 0.00110 0.00270
Cs1 0.00046 0.00373 0.00100
Cs2 -0.00017 -0.00097 0.00081
Cs3 0.00138 0.00117 0.00093
Cs4 0.00062 -0.00031 -0.00089
Cs5 -0.00361 -0.00192 0.00049
Cl1 0.00392 0.00583 0.00085
Cl2 0.00006 -0.00025 -0.00025
Cl3 -0.00065 -0.00236 -0.00025
Cl4 -0.00004 -0.00077 0.00263
Cl5 0.00055 -0.00053 0.00189
Cl6 0.00090 0.00149 0.00062
Cl7 -0.00002 -0.00031 -0.00061
Cl8 0.00001 0.00041 -0.00015
Cl9 -0.00119 -0.00085 0.00057
Cl10 0.00039 -0.00070 0.00029
Cl11 -0.00001 -0.00062 -0.00095
Cl12 0.00119 -0.00153 0.00030
Cl13 0.00017 0.00017 0.00012
Cl14 0.00006 0.00087 -0.00014
Cl15 -0.00099 -0.00092 -0.00108
Cl16 -0.00068 0.00214 0.00289
Cl17 -0.00140 -0.00036 -0.00158
Cl18 -0.00138 0.00050 -0.00034
Au1 -0.00048 0.00006 0.00051
Au2 0.00047 0.00009 -0.00118
Au3 0.00041 -0.00006 0.00047
Au4 -0.00013 -0.00090 0.00001
Au5 0.00015 0.00120 -0.00049
Au6 -0.00103 0.00015 0.00037
F1 -0.00005 0.00108 -0.00042
F2 -0.00915 0.01631 -0.00198
F3 -0.00009 -0.00018 -0.00005
F4 0.00083 0.00615 -0.00073
F5 0.00020 0.00024 -0.00096
F6 -0.00168 0.00417 0.00142
F7 -0.00069 -0.00046 0.00153
F8 -0.00091 0.00537 0.00334
F9 -0.00393 0.01412 -0.00240
Tl1 -0.00155 0.00306 -0.00825
Tl2 -0.00066 -0.00123 -0.00154
Tl3 0.00134 -0.00545 0.00269
Tl4 -0.00375 0.00357 -0.00428
Tl5 0.00035 0.00118 0.00149
K1 -0.00085 -0.00034 0.00136
K2 -0.00004 0.00061 0.00153
K3 0.00222 -0.00057 -0.00659
K4 0.00117 0.00829 0.00405
K5 0.01259 -0.06093 0.00368

K5 moved by 0.00007 -0.01500 -0.00002
Rb1 -0.00118 -0.00024 0.00028
Rb2 0.00127 -0.00056 0.00061
Rb3 -0.00120 0.00273 0.00077
Rb4 0.00035 -0.00046 -0.00036
Rb5 0.00044 0.00102 -0.00256
Rb6 -0.00036 0.00005 -0.00373
Cs1 -0.00107 -0.00389 0.00038
Cs2 -0.00018 -0.00126 0.00047
Cs3 0.00012 0.00000 0.00003
Cs4 0.00089 0.00020 0.00013
Cs5 0.00324 0.00089 -0.00157
Cl1 -0.00295 -0.00432 0.00038
Cl2 0.00056 0.00065 0.00010
Cl3 -0.00040 0.00080 -0.00024
Cl4 0.00049 0.00056 -0.00017
Cl5 0.00056 -0.00085 0.00162
Cl6 0.00052 0.00069 -0.00079
Cl7 0.00006 -0.00028 -0.00013
Cl8 0.00001 -0.00109 -0.00016
Cl9 -0.00102 -0.00112 -0.00078
Cl10 -0.00019 -0.00099 0.00078
Cl11 -0.00053 0.00102 0.00059
Cl12 0.00079 -0.00070 0.00064
Cl13 0.00044 0.00054 0.00036
Cl14 -0.00051 -0.00071 0.00001
Cl15 -0.00067 -0.00026 -0.00203
Cl16 -0.00159 0.00388 0.00291
Cl17 -0.00148 0.00055 0.00017
Cl18 -0.00137 0.00069 -0.00049
Au1 -0.00043 -0.00021 0.00058
Au2 0.00099 -0.00003 0.00093
Au3 0.00033 0.00018 0.00054
Au4 -0.00033 -0.00003 -0.00103
Au5 0.00059 0.00117 -0.00012
Au6 -0.00054 -0.00020 0.00050
F1 -0.00053 0.00016 0.00019
F2 0.01146 -0.02085 0.00455
F3 -0.00021 -0.00207 0.00091
F4 -0.00130 -0.00517 0.00032
F5 -0.00029 0.00065 -0.00001
F6 0.00147 -0.00287 -0.00212
F7 -0.00099 0.00023 -0.00150
F8 0.00165 -0.00405 -0.00089
F9 0.00289 -0.01500 0.00267
Tl1 0.00172 -0.00493 0.00131
Tl2 -0.00171 0.00288 -0.00086
Tl3 -0.00065 0.00161 -0.00278
Tl4 0.00434 -0.00184 0.00155
Tl5 -0.00002 0.00077 0.00063
K1 0.00040 -0.00050 -0.00078
K2 0.00065 0.00051 -0.00006
K3 -0.00232 -0.00238 0.00615
K4 0.00096 -0.00714 -0.00528
K5 -0.01316 0.06159 -0.00266

K5 moved by -0.00527 -0.00655 0.01242
Rb1 -0.00133 -0.00064 0.00019
Rb2 0.00135 -0.00023 0.00077
Rb3 -0.00677 -0.00044 -0.00106
Rb4 0.00009 -0.00014 -0.00033
Rb5 0.00023 0.00167 -0.00193
Rb6 0.00245 0.00254 -0.00019
Cs1 -0.00038 -0.00177 -0.00001
Cs2 0.00005 -0.00116 0.00102
Cs3 0.00065 0.00066 0.00004
Cs4 0.00087 -0.00040 0.00031
Cs5 -0.00280 0.00147 -0.00141
Cl1 -0.00352 -0.00282 0.00227
Cl2 0.00024 0.00033 0.00008
Cl3 -0.00058 -0.00022 -0.00014
Cl4 0.00033 0.00105 0.00023
Cl5 0.00099 -0.00056 0.00116
Cl6 0.00029 0.00148 -0.00068
Cl7 -0.00016 -0.00044 -0.00054
Cl8 -0.00026 -0.00052 0.00074
Cl9 -0.00077 -0.00063 -0.00155
Cl10 0.00052 -0.00116 0.00068
Cl11 -0.00029 -0.00008 -0.00019
Cl12 0.00092 -0.00090 0.00056
Cl13 0.00041 0.00022 -0.00047
Cl14 -0.00076 -0.00029 0.00009
Cl15 -0.00064 -0.00013 -0.00230
Cl16 -0.00121 0.00334 0.00326
Cl17 -0.00131 -0.00037 -0.00099
Cl18 -0.00106 0.00082 -0.00033
Au1 -0.00049 -0.00016 0.00050
Au2 0.00096 -0.00019 0.00124
Au3 0.00035 -0.00006 0.00059
Au4 -0.00044 -0.00015 -0.00091
Au5 0.00079 0.00112 0.00015
Au6 -0.00091 -0.00018 0.00043
F1 -0.00091 -0.00131 -0.00097
F2 0.00541 -0.01084 0.00466
F3 -0.00016 -0.00204 -0.00076
F4 -0.00187 -0.00158 0.00314
F5 0.00036 0.00000 -0.00086
F6 -0.01080 0.00508 0.01864
F7 -0.00146 0.00093 -0.00102
F8 -0.00376 0.00143 0.00982
F9 0.00091 -0.00939 0.00432
Tl1 0.00165 -0.00363 -0.00156
Tl2 -0.00014 -0.00139 0.00528
Tl3 0.00552 0.00094 0.00207
Tl4 0.00286 -0.00086 -0.00032
Tl5 0.00008 0.00149 0.00153
K1 -0.00126 0.00078 0.00130
K2 -0.00048 0.00117 0.00200
K3 -0.00224 -0.00804 0.00786
K4 0.00182 0.00131 -0.00323
K5 0.01667 0.02497 -0.05323

K5 moved by 0.00527 0.00655 -0.01242
Rb1 -0.00043 -0.00009 -0.00035
Rb2 0.00140 0.00000 0.00017
Rb3 0.00797 0.00020 0.00051
Rb4 0.00050 0.00052 -0.00011
Rb5 0.00038 0.00112 -0.00258
Rb6 -0.00097 -0.00137 -0.00088
Cs1 -0.00024 0.00157 0.00139
Cs2 -0.00040 -0.00108 0.00026
Cs3 0.00086 0.00050 0.00093
Cs4 0.00063 0.00029 -0.00107
Cs5 0.00242 -0.00254 0.00035
Cl1 0.00442 0.00430 -0.00100
Cl2 0.00038 0.00006 -0.00022
Cl3 -0.00048 -0.00134 -0.00036
Cl4 0.00012 -0.00124 0.00224
Cl5 0.00013 -0.00082 0.00234
Cl6 0.00112 0.00070 0.00050
Cl7 0.00020 -0.00014 -0.00021
Cl8 0.00029 -0.00016 -0.00105
Cl9 -0.00145 -0.00133 0.00135
Cl10 -0.00031 -0.00053 0.00039
Cl11 -0.00025 0.00048 -0.00016
Cl12 0.00106 -0.00133 0.00038
Cl13 0.00020 0.00050 0.00095
Cl14 0.00031 0.00046 -0.00022
Cl15 -0.00103 -0.00105 -0.00081
Cl16 -0.00105 0.00268 0.00254
Cl17 -0.00157 0.00055 -0.00044
Cl18 -0.00168 0.00037 -0.00049
Au1 -0.00043 0.00002 0.00059
Au2 0.00051 0.00025 -0.00150
Au3 0.00040 0.00018 0.00042
Au4 -0.00002 -0.00077 -0.00011
Au5 -0.00005 0.00125 -0.00076
Au6 -0.00067 0.00014 0.00044
F1 0.00034 0.00256 0.00074
F2 -0.00380 0.00736 -0.00258
F3 -0.00014 -0.00022 0.00161
F4 0.00163 0.00275 -0.00341
F5 -0.00045 0.00090 -0.00010
F6 0.00991 -0.00334 -0.01798
F7 -0.00020 -0.00116 0.00103
F8 0.00471 -0.00039 -0.00800
F9 -0.00160 0.00765 -0.00364
Tl1 -0.00149 0.00178 -0.00543
Tl2 -0.00221 0.00300 -0.00756
Tl3 -0.00489 -0.00482 -0.00218
Tl4 -0.00224 0.00257 -0.00237
Tl5 0.00026 0.00046 0.00059
K1 0.00080 -0.00160 -0.00071
K2 0.00109 -0.00006 -0.00053
K3 0.00215 0.00526 -0.00840
K4 0.00031 0.00000 0.00211
K5 -0.01642 -0.02501 0.05338
```

### The stretched cell

Its vectors, as rows in Å, are:

```
11.5614   0.0066   0.0124
-0.0322  12.6200   0.0128
-4.5508  -5.6884  10.7296
```

It returned this stress in GPa, positive in tension:

```
 0.1770   0.0000  -0.0001
 0.0000   0.1760   0.0006
-0.0001   0.0006   0.1762
```

So its pressure is -0.1759 GPa from the relaxed cell's -0.0005, at a volume +1.20% from it. The largest force left on an atom is 4.2 meV/Å. Its displaced cells returned these forces in eV/Å, with the shifts in Å:

```
at rest
Rb1 -0.00093 -0.00038 -0.00013
Rb2 0.00136 -0.00011 0.00034
Rb3 0.00063 -0.00011 -0.00032
Rb4 0.00022 0.00000 -0.00022
Rb5 0.00043 0.00131 -0.00210
Rb6 0.00063 0.00055 -0.00053
Cs1 -0.00031 -0.00008 0.00070
Cs2 -0.00026 -0.00104 0.00056
Cs3 0.00060 0.00051 0.00041
Cs4 0.00070 -0.00008 -0.00034
Cs5 -0.00017 -0.00056 -0.00055
Cl1 0.00039 0.00071 0.00064
Cl2 0.00039 0.00021 -0.00021
Cl3 -0.00052 -0.00073 -0.00020
Cl4 0.00017 -0.00001 0.00097
Cl5 0.00042 -0.00070 0.00162
Cl6 0.00069 0.00075 -0.00001
Cl7 0.00007 0.00001 -0.00042
Cl8 0.00005 -0.00021 -0.00015
Cl9 -0.00103 -0.00103 0.00006
Cl10 0.00013 -0.00063 0.00042
Cl11 -0.00024 0.00020 -0.00015
Cl12 0.00085 -0.00101 0.00049
Cl13 0.00034 0.00039 0.00024
Cl14 -0.00013 0.00015 0.00005
Cl15 -0.00077 -0.00062 -0.00134
Cl16 -0.00119 0.00293 0.00282
Cl17 -0.00145 0.00007 -0.00070
Cl18 -0.00127 0.00068 -0.00037
Au1 -0.00044 -0.00026 0.00059
Au2 0.00072 0.00000 -0.00006
Au3 0.00030 0.00006 0.00048
Au4 -0.00022 -0.00034 -0.00046
Au5 0.00037 0.00117 -0.00034
Au6 -0.00082 0.00008 0.00044
F1 -0.00033 0.00057 -0.00011
F2 0.00073 -0.00156 0.00109
F3 -0.00015 -0.00112 0.00041
F4 -0.00008 0.00055 -0.00012
F5 0.00012 0.00047 -0.00044
F6 -0.00008 0.00077 -0.00026
F7 -0.00084 -0.00014 0.00011
F8 0.00039 0.00061 0.00124
F9 -0.00025 -0.00106 0.00034
Tl1 0.00007 -0.00102 -0.00346
Tl2 -0.00111 0.00079 -0.00120
Tl3 0.00039 -0.00183 -0.00007
Tl4 0.00024 0.00085 -0.00136
Tl5 0.00017 0.00081 0.00096
K1 -0.00021 -0.00042 0.00029
K2 0.00030 0.00054 0.00073
K3 -0.00010 -0.00142 -0.00020
K4 0.00102 0.00058 -0.00053
K5 0.00003 0.00016 0.00035

Rb1 moved by 0.01500 0.00001 0.00002
Rb1 -0.03740 0.00547 0.00291
Rb2 0.00201 0.00012 0.00001
Rb3 0.00119 -0.00076 0.00061
Rb4 0.00034 0.00040 0.00021
Rb5 -0.00005 0.00073 -0.00201
Rb6 0.00086 0.00060 -0.00140
Cs1 0.00130 -0.00074 0.00044
Cs2 -0.00090 -0.00131 -0.00005
Cs3 0.00055 0.00017 0.00048
Cs4 0.00117 -0.00012 -0.00085
Cs5 -0.00091 0.00137 -0.00046
Cl1 0.01010 0.00313 -0.00432
Cl2 0.00061 0.00042 0.00007
Cl3 -0.00121 -0.00175 -0.00053
Cl4 0.00014 0.00018 0.00041
Cl5 -0.00011 -0.00063 0.00079
Cl6 0.00253 0.00007 -0.00238
Cl7 0.00015 -0.00046 -0.00023
Cl8 0.00484 -0.00753 -0.00053
Cl9 -0.00009 -0.00042 -0.00022
Cl10 0.00242 -0.00027 0.00173
Cl11 -0.00044 0.00014 -0.00014
Cl12 0.00250 0.00229 0.00102
Cl13 0.00006 0.00028 0.00036
Cl14 0.00018 0.00012 0.00043
Cl15 0.00598 -0.00617 0.00085
Cl16 -0.00105 0.00303 0.00303
Cl17 -0.00180 0.00024 -0.00081
Cl18 -0.00108 0.00076 -0.00041
Au1 -0.00108 -0.00081 0.00059
Au2 0.00094 -0.00049 0.00096
Au3 0.00055 0.00119 0.00019
Au4 -0.00155 -0.00086 -0.00056
Au5 0.00166 0.00118 0.00139
Au6 -0.00108 -0.00003 0.00042
F1 -0.00031 0.00077 0.00018
F2 0.00058 -0.00197 0.00137
F3 -0.00002 -0.00099 0.00033
F4 -0.00062 0.00080 -0.00044
F5 0.00075 0.00052 -0.00066
F6 -0.00061 0.00074 -0.00035
F7 -0.00351 0.00005 0.00233
F8 -0.00075 0.00015 0.00092
F9 -0.00355 0.00040 -0.00086
Tl1 -0.00014 -0.00083 -0.00388
Tl2 -0.00146 0.00079 -0.00107
Tl3 0.00170 -0.00236 -0.00032
Tl4 0.01021 0.00120 -0.00251
Tl5 0.00023 0.00093 0.00083
K1 0.00013 -0.00063 0.00073
K2 0.00049 0.00090 0.00089
K3 0.00306 -0.00109 0.00051
K4 0.00141 0.00066 -0.00044
K5 0.00111 0.00046 0.00044

Rb1 moved by -0.01500 -0.00001 -0.00002
Rb1 0.03601 -0.00612 -0.00325
Rb2 0.00070 -0.00034 0.00067
Rb3 0.00006 0.00054 -0.00125
Rb4 0.00010 -0.00040 -0.00065
Rb5 0.00091 0.00188 -0.00219
Rb6 0.00041 0.00050 0.00034
Cs1 -0.00192 0.00058 0.00097
Cs2 0.00038 -0.00076 0.00117
Cs3 0.00065 0.00086 0.00033
Cs4 0.00023 -0.00004 0.00017
Cs5 0.00058 -0.00250 -0.00064
Cl1 -0.00985 -0.00187 0.00598
Cl2 0.00017 0.00001 -0.00048
Cl3 0.00017 0.00027 0.00013
Cl4 0.00020 -0.00020 0.00153
Cl5 0.00096 -0.00078 0.00245
Cl6 -0.00112 0.00143 0.00228
Cl7 -0.00001 0.00049 -0.00060
Cl8 -0.00467 0.00686 0.00021
Cl9 -0.00200 -0.00166 0.00029
Cl10 -0.00212 -0.00100 -0.00082
Cl11 -0.00005 0.00027 -0.00017
Cl12 -0.00081 -0.00430 -0.00002
Cl13 0.00062 0.00051 0.00011
Cl14 -0.00045 0.00019 -0.00034
Cl15 -0.00781 0.00520 -0.00371
Cl16 -0.00134 0.00283 0.00261
Cl17 -0.00109 -0.00010 -0.00059
Cl18 -0.00145 0.00061 -0.00034
Au1 0.00021 0.00027 0.00058
Au2 0.00049 0.00048 -0.00108
Au3 0.00005 -0.00107 0.00077
Au4 0.00111 0.00017 -0.00036
Au5 -0.00094 0.00117 -0.00208
Au6 -0.00056 0.00019 0.00046
F1 -0.00036 0.00037 -0.00040
F2 0.00088 -0.00114 0.00080
F3 -0.00028 -0.00124 0.00049
F4 0.00046 0.00030 0.00021
F5 -0.00051 0.00043 -0.00022
F6 0.00045 0.00080 -0.00018
F7 0.00183 -0.00032 -0.00209
F8 0.00154 0.00108 0.00157
F9 0.00305 -0.00251 0.00154
Tl1 0.00029 -0.00121 -0.00303
Tl2 -0.00076 0.00078 -0.00132
Tl3 -0.00092 -0.00131 0.00018
Tl4 -0.00944 0.00056 -0.00024
Tl5 0.00011 0.00069 0.00108
K1 -0.00055 -0.00020 -0.00014
K2 0.00011 0.00019 0.00056
K3 -0.00330 -0.00177 -0.00093
K4 0.00064 0.00051 -0.00061
K5 -0.00106 -0.00014 0.00026

Rb1 moved by -0.00004 0.01500 0.00002
Rb1 0.00477 -0.03961 -0.00092
Rb2 0.00132 0.00003 0.00016
Rb3 -0.00004 0.00032 -0.00150
Rb4 0.00086 0.00016 0.00043
Rb5 0.00024 0.00283 -0.00266
Rb6 0.00070 0.00046 -0.00083
Cs1 -0.00087 -0.00040 0.00101
Cs2 -0.00054 -0.00024 0.00216
Cs3 0.00062 0.00209 0.00028
Cs4 0.00070 -0.00023 -0.00019
Cs5 0.00205 0.00281 -0.00142
Cl1 0.00330 0.00272 -0.00095
Cl2 0.00099 0.00038 -0.00127
Cl3 -0.00068 -0.00082 -0.00012
Cl4 0.00024 0.00004 0.00063
Cl5 0.00076 -0.00078 0.00246
Cl6 0.00053 0.00184 0.00029
Cl7 -0.00012 -0.00018 -0.00013
Cl8 -0.00673 0.01319 0.00054
Cl9 -0.00067 0.00030 -0.00036
Cl10 0.00017 0.00030 0.00048
Cl11 -0.00028 0.00013 -0.00052
Cl12 0.00467 0.01083 0.00250
Cl13 0.00026 0.00030 -0.00041
Cl14 -0.00036 -0.00013 0.00057
Cl15 -0.00615 0.00378 -0.00295
Cl16 -0.00073 0.00240 0.00283
Cl17 -0.00139 -0.00031 -0.00066
Cl18 -0.00164 -0.00007 -0.00042
Au1 -0.00214 0.00105 0.00380
Au2 0.00063 -0.00033 0.00095
Au3 0.00074 -0.00013 -0.00040
Au4 -0.00040 -0.00004 -0.00081
Au5 -0.00028 0.00124 -0.00190
Au6 -0.00081 0.00084 0.00059
F1 -0.00016 -0.00002 -0.00052
F2 0.00037 -0.00219 0.00179
F3 -0.00022 -0.00113 0.00089
F4 0.00037 0.00006 -0.00006
F5 -0.00003 -0.00093 -0.00108
F6 0.00016 0.00065 0.00028
F7 -0.00090 0.00011 0.00034
F8 0.00017 0.00045 0.00119
F9 -0.00100 -0.00027 -0.00008
Tl1 -0.00024 -0.00060 -0.00357
Tl2 -0.00114 0.00073 -0.00201
Tl3 -0.00108 -0.00143 0.00069
Tl4 0.00191 -0.00039 -0.00124
Tl5 0.00030 0.00079 0.00142
K1 -0.00035 -0.00030 0.00005
K2 0.00057 0.00099 0.00116
K3 0.00039 -0.00248 -0.00003
K4 0.00096 0.00117 -0.00054
K5 0.00020 0.00005 0.00004

Rb1 moved by 0.00004 -0.01500 -0.00002
Rb1 -0.00706 0.03877 0.00057
Rb2 0.00139 -0.00025 0.00052
Rb3 0.00130 -0.00054 0.00086
Rb4 -0.00042 -0.00015 -0.00087
Rb5 0.00062 -0.00021 -0.00155
Rb6 0.00057 0.00065 -0.00024
Cs1 0.00025 0.00022 0.00039
Cs2 0.00002 -0.00184 -0.00106
Cs3 0.00058 -0.00106 0.00053
Cs4 0.00071 0.00007 -0.00048
Cs5 -0.00243 -0.00396 0.00033
Cl1 -0.00255 -0.00127 0.00225
Cl2 -0.00019 0.00005 0.00085
Cl3 -0.00037 -0.00064 -0.00028
Cl4 0.00011 -0.00007 0.00130
Cl5 0.00008 -0.00063 0.00078
Cl6 0.00083 -0.00034 -0.00027
Cl7 0.00027 0.00020 -0.00070
Cl8 0.00735 -0.01435 -0.00091
Cl9 -0.00141 -0.00237 0.00044
Cl10 0.00008 -0.00156 0.00033
Cl11 -0.00021 0.00028 0.00022
Cl12 -0.00275 -0.01215 -0.00131
Cl13 0.00042 0.00048 0.00088
Cl14 0.00009 0.00043 -0.00048
Cl15 0.00442 -0.00494 0.00017
Cl16 -0.00165 0.00346 0.00280
Cl17 -0.00151 0.00045 -0.00074
Cl18 -0.00090 0.00144 -0.00033
Au1 0.00124 -0.00153 -0.00255
Au2 0.00081 0.00032 -0.00107
Au3 -0.00014 0.00024 0.00135
Au4 -0.00004 -0.00064 -0.00010
Au5 0.00101 0.00111 0.00122
Au6 -0.00082 -0.00068 0.00029
F1 -0.00051 0.00115 0.00029
F2 0.00110 -0.00093 0.00037
F3 -0.00008 -0.00109 -0.00006
F4 -0.00054 0.00104 -0.00017
F5 0.00027 0.00187 0.00020
F6 -0.00032 0.00088 -0.00080
F7 -0.00078 -0.00038 -0.00011
F8 0.00062 0.00076 0.00130
F9 0.00049 -0.00185 0.00075
Tl1 0.00038 -0.00144 -0.00334
Tl2 -0.00108 0.00085 -0.00039
Tl3 0.00187 -0.00224 -0.00083
Tl4 -0.00144 0.00208 -0.00147
Tl5 0.00004 0.00083 0.00049
K1 -0.00007 -0.00053 0.00054
K2 0.00002 0.00011 0.00029
K3 -0.00057 -0.00036 -0.00036
K4 0.00108 0.00000 -0.00051
K5 -0.00015 0.00028 0.00065

Rb1 moved by -0.00526 -0.00658 0.01241
Rb1 0.01211 0.01422 -0.01842
Rb2 0.00099 -0.00053 0.00074
Rb3 0.00128 -0.00071 -0.00016
Rb4 0.00042 0.00029 -0.00044
Rb5 0.00076 0.00042 -0.00218
Rb6 0.00004 0.00038 0.00064
Cs1 -0.00114 0.00063 0.00037
Cs2 -0.00032 -0.00036 0.00058
Cs3 0.00066 0.00003 0.00022
Cs4 0.00023 0.00009 0.00028
Cs5 -0.00100 -0.00349 -0.00119
Cl1 -0.00947 -0.00247 0.00697
Cl2 0.00039 -0.00017 -0.00047
Cl3 -0.00021 -0.00030 0.00004
Cl4 0.00012 -0.00003 0.00068
Cl5 0.00006 -0.00040 0.00101
Cl6 -0.00205 0.00165 0.00555
Cl7 0.00028 0.00108 -0.00075
Cl8 0.00102 -0.00295 0.00046
Cl9 -0.00113 -0.00121 0.00052
Cl10 0.00133 -0.00100 0.00285
Cl11 -0.00024 -0.00003 -0.00033
Cl12 -0.00071 -0.00499 0.00042
Cl13 0.00015 -0.00003 0.00019
Cl14 0.00064 0.00117 -0.00110
Cl15 0.00188 -0.00269 -0.00027
Cl16 -0.00103 0.00295 0.00285
Cl17 -0.00160 0.00032 -0.00089
Cl18 -0.00140 0.00077 -0.00047
Au1 -0.00001 0.00112 0.00044
Au2 0.00074 -0.00004 0.00043
Au3 -0.00025 -0.00221 0.00154
Au4 -0.00051 -0.00158 0.00074
Au5 0.00071 0.00089 0.00041
Au6 -0.00079 0.00024 0.00026
F1 -0.00002 0.00037 -0.00054
F2 0.00111 -0.00073 0.00029
F3 -0.00034 -0.00058 0.00005
F4 -0.00008 0.00067 0.00018
F5 -0.00016 0.00095 0.00035
F6 -0.00036 0.00152 -0.00122
F7 -0.00019 -0.00032 -0.00033
F8 0.00092 0.00074 0.00177
F9 0.00196 -0.00230 0.00145
Tl1 -0.00015 -0.00146 -0.00240
Tl2 -0.00051 -0.00021 -0.00002
Tl3 0.00050 -0.00154 -0.00035
Tl4 -0.00458 0.00145 -0.00232
Tl5 0.00005 0.00115 0.00169
K1 0.00033 -0.00064 0.00078
K2 0.00038 0.00071 0.00048
K3 -0.00086 -0.00093 -0.00128
K4 0.00081 0.00032 -0.00053
K5 -0.00076 -0.00019 0.00040

Rb1 moved by 0.00526 0.00658 -0.01241
Rb1 -0.01369 -0.01488 0.01813
Rb2 0.00173 0.00031 -0.00005
Rb3 -0.00002 0.00049 -0.00049
Rb4 0.00002 -0.00028 -0.00001
Rb5 0.00010 0.00220 -0.00202
Rb6 0.00122 0.00073 -0.00170
Cs1 0.00052 -0.00079 0.00103
Cs2 -0.00021 -0.00172 0.00054
Cs3 0.00054 0.00101 0.00059
Cs4 0.00118 -0.00026 -0.00095
Cs5 0.00066 0.00235 0.00007
Cl1 0.00966 0.00376 -0.00538
Cl2 0.00040 0.00059 0.00006
Cl3 -0.00084 -0.00117 -0.00044
Cl4 0.00023 0.00001 0.00126
Cl5 0.00077 -0.00100 0.00222
Cl6 0.00363 -0.00020 -0.00596
Cl7 -0.00014 -0.00106 -0.00008
Cl8 -0.00093 0.00258 -0.00078
Cl9 -0.00094 -0.00085 -0.00042
Cl10 -0.00100 -0.00027 -0.00190
Cl11 -0.00025 0.00043 0.00002
Cl12 0.00241 0.00299 0.00061
Cl13 0.00053 0.00081 0.00028
Cl14 -0.00091 -0.00086 0.00119
Cl15 -0.00345 0.00144 -0.00239
Cl16 -0.00135 0.00291 0.00279
Cl17 -0.00129 -0.00018 -0.00051
Cl18 -0.00114 0.00061 -0.00028
Au1 -0.00087 -0.00164 0.00073
Au2 0.00069 0.00003 -0.00054
Au3 0.00087 0.00237 -0.00063
Au4 0.00008 0.00089 -0.00162
Au5 0.00003 0.00144 -0.00109
Au6 -0.00085 -0.00008 0.00062
F1 -0.00065 0.00076 0.00031
F2 0.00036 -0.00238 0.00189
F3 0.00005 -0.00166 0.00077
F4 -0.00009 0.00043 -0.00041
F5 0.00039 -0.00001 -0.00122
F6 0.00020 0.00001 0.00070
F7 -0.00149 0.00005 0.00055
F8 -0.00013 0.00049 0.00072
F9 -0.00246 0.00018 -0.00077
Tl1 0.00029 -0.00059 -0.00452
Tl2 -0.00172 0.00179 -0.00239
Tl3 0.00028 -0.00212 0.00021
Tl4 0.00510 0.00025 -0.00038
Tl5 0.00029 0.00047 0.00023
K1 -0.00074 -0.00019 -0.00019
K2 0.00022 0.00038 0.00097
K3 0.00067 -0.00192 0.00087
K4 0.00123 0.00085 -0.00052
K5 0.00081 0.00052 0.00029

Rb2 moved by 0.01500 0.00001 0.00002
Rb1 -0.00027 -0.00042 -0.00031
Rb2 -0.03817 -0.00075 0.00690
Rb3 0.00058 -0.00010 -0.00102
Rb4 0.00019 -0.00002 -0.00053
Rb5 0.00210 0.00148 -0.00214
Rb6 0.00122 0.00034 0.00010
Cs1 -0.00053 -0.00031 0.00145
Cs2 0.00007 -0.00109 0.00067
Cs3 0.00089 -0.00062 -0.00054
Cs4 -0.00060 0.00025 -0.00003
Cs5 0.00003 -0.00048 -0.00033
Cl1 0.00033 0.00089 0.00031
Cl2 0.00047 0.00013 -0.00009
Cl3 0.00084 -0.00110 -0.00159
Cl4 0.00000 0.00000 0.00105
Cl5 0.00415 -0.00297 -0.00346
Cl6 0.00034 -0.00024 -0.00026
Cl7 0.00991 -0.00489 0.00017
Cl8 0.00001 -0.00027 -0.00003
Cl9 -0.00141 -0.00078 0.00001
Cl10 0.00037 -0.00063 0.00059
Cl11 -0.00050 0.00011 -0.00005
Cl12 0.00047 -0.00105 0.00085
Cl13 0.00083 0.00068 0.00037
Cl14 0.00026 0.00019 -0.00088
Cl15 -0.00193 -0.00019 -0.00185
Cl16 -0.00152 0.00283 0.00249
Cl17 0.00835 0.00890 0.00018
Cl18 -0.00127 0.00072 -0.00025
Au1 -0.00023 -0.00024 0.00044
Au2 0.00075 -0.00012 -0.00006
Au3 0.00725 0.00445 0.00093
Au4 -0.00067 -0.00085 -0.00023
Au5 0.00728 -0.00243 -0.00005
Au6 -0.00060 0.00009 0.00051
F1 0.00011 0.00107 -0.00047
F2 0.00056 -0.00159 0.00086
F3 -0.00169 -0.00124 0.00034
F4 0.00023 0.00057 0.00009
F5 -0.00050 0.00042 -0.00050
F6 -0.00041 0.00102 -0.00026
F7 0.00179 -0.00231 0.00053
F8 0.00062 0.00035 0.00107
F9 0.00107 -0.00136 0.00057
Tl1 0.00034 -0.00096 -0.00318
Tl2 0.00063 0.00071 -0.00107
Tl3 -0.00005 -0.00177 -0.00017
Tl4 -0.00160 0.00274 -0.00272
Tl5 -0.00191 0.00029 0.00097
K1 0.00090 0.00019 -0.00098
K2 0.00068 0.00117 0.00070
K3 -0.00033 -0.00223 0.00026
K4 0.00059 0.00116 0.00030
K5 0.00001 0.00027 0.00035

Rb2 moved by -0.01500 -0.00001 -0.00002
Rb1 -0.00159 -0.00034 0.00006
Rb2 0.04114 0.00012 -0.00584
Rb3 0.00067 -0.00012 0.00037
Rb4 0.00026 0.00002 0.00007
Rb5 -0.00124 0.00115 -0.00206
Rb6 0.00004 0.00077 -0.00117
Cs1 -0.00010 0.00015 -0.00005
Cs2 -0.00060 -0.00099 0.00044
Cs3 0.00031 0.00166 0.00136
Cs4 0.00202 -0.00040 -0.00063
Cs5 -0.00037 -0.00064 -0.00077
Cl1 0.00044 0.00053 0.00098
Cl2 0.00032 0.00030 -0.00032
Cl3 -0.00187 -0.00037 0.00115
Cl4 0.00035 -0.00002 0.00090
Cl5 -0.00320 0.00147 0.00649
Cl6 0.00104 0.00174 0.00024
Cl7 -0.01039 0.00521 -0.00105
Cl8 0.00009 -0.00015 -0.00027
Cl9 -0.00065 -0.00128 0.00010
Cl10 -0.00011 -0.00064 0.00024
Cl11 0.00001 0.00029 -0.00025
Cl12 0.00123 -0.00097 0.00013
Cl13 -0.00015 0.00010 0.00010
Cl14 -0.00054 0.00012 0.00097
Cl15 0.00039 -0.00105 -0.00082
Cl16 -0.00086 0.00303 0.00314
Cl17 -0.01093 -0.00832 -0.00157
Cl18 -0.00127 0.00065 -0.00050
Au1 -0.00065 -0.00029 0.00075
Au2 0.00069 0.00011 -0.00006
Au3 -0.00698 -0.00448 0.00001
Au4 0.00023 0.00016 -0.00068
Au5 -0.00629 0.00463 -0.00068
Au6 -0.00104 0.00007 0.00037
F1 -0.00078 0.00006 0.00025
F2 0.00090 -0.00152 0.00132
F3 0.00140 -0.00100 0.00049
F4 -0.00040 0.00053 -0.00032
F5 0.00074 0.00052 -0.00038
F6 0.00025 0.00051 -0.00025
F7 -0.00351 0.00206 -0.00030
F8 0.00017 0.00088 0.00142
F9 -0.00157 -0.00076 0.00011
Tl1 -0.00020 -0.00109 -0.00374
Tl2 -0.00285 0.00087 -0.00134
Tl3 0.00084 -0.00189 0.00003
Tl4 0.00214 -0.00103 -0.00003
Tl5 0.00225 0.00131 0.00096
K1 -0.00132 -0.00102 0.00156
K2 -0.00008 -0.00008 0.00075
K3 0.00012 -0.00062 -0.00067
K4 0.00145 0.00000 -0.00135
K5 0.00004 0.00005 0.00034

Rb2 moved by -0.00004 0.01500 0.00002
Rb1 -0.00071 -0.00023 -0.00046
Rb2 0.00074 -0.04530 0.00230
Rb3 0.00069 -0.00001 0.00002
Rb4 0.00025 0.00005 -0.00032
Rb5 0.00088 0.00061 -0.00197
Rb6 0.00037 0.00022 -0.00090
Cs1 -0.00055 -0.00071 -0.00006
Cs2 -0.00045 -0.00049 0.00057
Cs3 -0.00041 0.00138 0.00152
Cs4 0.00112 0.00426 0.00316
Cs5 -0.00018 -0.00029 -0.00032
Cl1 0.00056 0.00068 0.00096
Cl2 0.00110 -0.00041 0.00068
Cl3 -0.00068 0.00174 0.00178
Cl4 0.00012 -0.00015 0.00073
Cl5 -0.00160 0.00132 0.00468
Cl6 0.00014 0.00096 -0.00008
Cl7 -0.00345 0.00248 -0.00065
Cl8 -0.00006 -0.00079 -0.00020
Cl9 -0.00101 -0.00136 -0.00005
Cl10 -0.00011 -0.00051 0.00104
Cl11 -0.00044 0.00009 0.00014
Cl12 0.00072 -0.00078 0.00067
Cl13 -0.00039 -0.00240 0.00017
Cl14 -0.00021 0.00097 -0.00034
Cl15 -0.00025 -0.00037 -0.00102
Cl16 -0.00141 0.00286 0.00245
Cl17 0.00726 0.00961 0.00027
Cl18 -0.00124 0.00055 -0.00091
Au1 -0.00024 -0.00015 0.00034
Au2 0.00077 0.00005 0.00006
Au3 0.00238 -0.00111 0.00053
Au4 -0.00050 -0.00055 -0.00028
Au5 -0.00341 0.00151 -0.00058
Au6 -0.00054 0.00024 0.00046
F1 0.00011 -0.00179 -0.00120
F2 0.00063 -0.00165 0.00056
F3 -0.00013 -0.00006 0.00064
F4 0.00003 -0.00035 -0.00010
F5 -0.00012 0.00018 -0.00061
F6 -0.00021 0.00126 -0.00040
F7 -0.00495 0.01721 -0.00314
F8 0.00050 -0.00039 0.00101
F9 0.00063 -0.00182 0.00139
Tl1 0.00007 -0.00094 -0.00289
Tl2 -0.00134 0.00010 -0.00068
Tl3 0.00067 -0.00007 0.00028
Tl4 0.00396 0.00320 -0.00792
Tl5 -0.00069 0.00793 -0.00225
K1 0.00071 -0.00115 -0.00075
K2 0.00086 0.00161 0.00079
K3 -0.00136 0.00021 -0.00079
K4 0.00144 0.00193 0.00123
K5 -0.00007 0.00062 0.00040

Rb2 moved by 0.00004 -0.01500 -0.00002
Rb1 -0.00116 -0.00052 0.00021
Rb2 0.00135 0.04611 -0.00197
Rb3 0.00056 -0.00021 -0.00066
Rb4 0.00019 -0.00004 -0.00013
Rb5 -0.00002 0.00200 -0.00224
Rb6 0.00090 0.00088 -0.00016
Cs1 -0.00007 0.00055 0.00146
Cs2 -0.00008 -0.00159 0.00054
Cs3 0.00160 -0.00036 -0.00070
Cs4 0.00028 -0.00449 -0.00391
Cs5 -0.00017 -0.00083 -0.00078
Cl1 0.00021 0.00074 0.00032
Cl2 -0.00031 0.00083 -0.00108
Cl3 -0.00036 -0.00325 -0.00221
Cl4 0.00022 0.00012 0.00121
Cl5 0.00248 -0.00273 -0.00147
Cl6 0.00125 0.00053 0.00007
Cl7 0.00351 -0.00246 -0.00019
Cl8 0.00017 0.00037 -0.00011
Cl9 -0.00106 -0.00070 0.00017
Cl10 0.00038 -0.00076 -0.00021
Cl11 -0.00005 0.00032 -0.00045
Cl12 0.00099 -0.00125 0.00032
Cl13 0.00107 0.00319 0.00030
Cl14 -0.00006 -0.00067 0.00043
Cl15 -0.00129 -0.00088 -0.00166
Cl16 -0.00098 0.00300 0.00318
Cl17 -0.00969 -0.00909 -0.00165
Cl18 -0.00130 0.00082 0.00017
Au1 -0.00064 -0.00037 0.00084
Au2 0.00067 -0.00005 -0.00018
Au3 -0.00179 0.00126 0.00043
Au4 0.00006 -0.00015 -0.00063
Au5 0.00418 0.00085 -0.00012
Au6 -0.00110 -0.00008 0.00042
F1 -0.00077 0.00291 0.00099
F2 0.00082 -0.00147 0.00161
F3 -0.00017 -0.00217 0.00017
F4 -0.00020 0.00145 -0.00014
F5 0.00036 0.00077 -0.00027
F6 0.00004 0.00028 -0.00013
F7 0.00350 -0.01894 0.00382
F8 0.00028 0.00162 0.00147
F9 -0.00113 -0.00029 -0.00072
Tl1 0.00008 -0.00109 -0.00403
Tl2 -0.00089 0.00148 -0.00172
Tl3 0.00012 -0.00360 -0.00042
Tl4 -0.00353 -0.00153 0.00531
Tl5 0.00101 -0.00617 0.00406
K1 -0.00113 0.00031 0.00135
K2 -0.00026 -0.00052 0.00066
K3 0.00118 -0.00308 0.00040
K4 0.00062 -0.00076 -0.00227
K5 0.00013 -0.00029 0.00029

Rb2 moved by -0.00526 -0.00658 0.01241
Rb1 -0.00154 -0.00058 0.00028
Rb2 0.02056 0.02204 -0.02584
Rb3 0.00027 0.00001 0.00055
Rb4 -0.00031 -0.00009 0.00098
Rb5 -0.00029 0.00150 -0.00240
Rb6 0.00096 0.00041 -0.00048
Cs1 0.00099 -0.00043 0.00198
Cs2 -0.00027 -0.00122 0.00039
Cs3 0.00007 0.00164 0.00027
Cs4 0.00115 -0.00034 -0.00239
Cs5 -0.00019 -0.00049 -0.00033
Cl1 -0.00025 0.00107 0.00020
Cl2 -0.00020 0.00071 -0.00109
Cl3 -0.00206 0.00103 0.01163
Cl4 0.00022 -0.00013 0.00061
Cl5 -0.00300 0.00128 0.00699
Cl6 0.00114 0.00091 0.00054
Cl7 -0.00127 0.00040 -0.00010
Cl8 0.00039 0.00014 -0.00036
Cl9 -0.00090 -0.00102 0.00018
Cl10 0.00063 -0.00010 -0.00046
Cl11 -0.00001 0.00047 -0.00069
Cl12 0.00145 -0.00103 -0.00001
Cl13 0.00112 0.00215 0.00017
Cl14 -0.00095 -0.00040 -0.00008
Cl15 -0.00076 -0.00081 -0.00055
Cl16 -0.00140 0.00279 0.00279
Cl17 -0.00796 -0.00638 -0.00040
Cl18 -0.00131 0.00048 -0.00052
Au1 -0.00071 -0.00040 0.00111
Au2 0.00068 -0.00001 0.00002
Au3 -0.00254 -0.00066 -0.00038
Au4 -0.00015 -0.00086 0.00001
Au5 -0.00187 0.00277 -0.00229
Au6 -0.00072 0.00009 0.00053
F1 -0.00096 0.00175 0.00172
F2 0.00056 -0.00168 0.00099
F3 0.00055 -0.00148 0.00046
F4 -0.00013 0.00042 -0.00038
F5 0.00058 0.00053 -0.00032
F6 0.00034 0.00051 -0.00045
F7 0.00089 -0.01167 0.00460
F8 0.00008 0.00106 0.00147
F9 -0.00190 0.00013 -0.00068
Tl1 0.00024 -0.00073 -0.00343
Tl2 -0.00186 0.00125 -0.00157
Tl3 0.00036 -0.00276 -0.00054
Tl4 -0.00223 -0.00465 0.00408
Tl5 0.00147 -0.00513 0.00192
K1 -0.00192 -0.00093 0.00145
K2 -0.00012 -0.00010 0.00062
K3 0.00115 -0.00241 -0.00032
K4 0.00171 0.00118 -0.00117
K5 0.00024 -0.00021 0.00063

Rb2 moved by 0.00526 0.00658 -0.01241
Rb1 -0.00033 -0.00018 -0.00054
Rb2 -0.01822 -0.02193 0.02595
Rb3 0.00099 -0.00024 -0.00119
Rb4 0.00075 0.00010 -0.00143
Rb5 0.00115 0.00112 -0.00181
Rb6 0.00031 0.00070 -0.00058
Cs1 -0.00160 0.00027 -0.00057
Cs2 -0.00025 -0.00085 0.00072
Cs3 0.00113 -0.00062 0.00053
Cs4 0.00026 0.00020 0.00172
Cs5 -0.00016 -0.00063 -0.00077
Cl1 0.00102 0.00036 0.00109
Cl2 0.00099 -0.00029 0.00068
Cl3 0.00097 -0.00233 -0.01143
Cl4 0.00013 0.00010 0.00133
Cl5 0.00401 -0.00282 -0.00391
Cl6 0.00024 0.00058 -0.00055
Cl7 0.00145 -0.00038 -0.00074
Cl8 -0.00029 -0.00056 0.00006
Cl9 -0.00117 -0.00105 -0.00006
Cl10 -0.00036 -0.00117 0.00129
Cl11 -0.00048 -0.00007 0.00038
Cl12 0.00025 -0.00100 0.00099
Cl13 -0.00044 -0.00136 0.00030
Cl14 0.00068 0.00072 0.00016
Cl15 -0.00078 -0.00044 -0.00212
Cl16 -0.00098 0.00307 0.00284
Cl17 0.00525 0.00671 -0.00093
Cl18 -0.00122 0.00089 -0.00023
Au1 -0.00017 -0.00012 0.00007
Au2 0.00076 0.00001 -0.00014
Au3 0.00310 0.00079 0.00132
Au4 -0.00030 0.00017 -0.00094
Au5 0.00259 -0.00043 0.00161
Au6 -0.00092 0.00007 0.00035
F1 0.00030 -0.00061 -0.00196
F2 0.00090 -0.00143 0.00118
F3 -0.00085 -0.00075 0.00036
F4 -0.00004 0.00069 0.00015
F5 -0.00034 0.00041 -0.00056
F6 -0.00050 0.00103 -0.00008
F7 -0.00245 0.01082 -0.00429
F8 0.00070 0.00016 0.00102
F9 0.00138 -0.00223 0.00135
Tl1 -0.00009 -0.00131 -0.00348
Tl2 -0.00036 0.00032 -0.00082
Tl3 0.00043 -0.00090 0.00040
Tl4 0.00268 0.00623 -0.00671
Tl5 -0.00116 0.00685 -0.00002
K1 0.00152 0.00010 -0.00087
K2 0.00072 0.00119 0.00083
K3 -0.00134 -0.00044 -0.00009
K4 0.00034 -0.00001 0.00011
K5 -0.00019 0.00053 0.00007

Rb3 moved by 0.01500 0.00001 0.00002
Rb1 -0.00037 -0.00105 0.00054
Rb2 0.00131 -0.00005 -0.00007
Rb3 -0.03432 0.00213 0.00435
Rb4 -0.00050 -0.00016 -0.00036
Rb5 0.00052 0.00146 -0.00170
Rb6 0.00196 0.00103 -0.00020
Cs1 0.00005 0.00029 0.00069
Cs2 -0.00007 -0.00105 0.00107
Cs3 -0.00094 0.00121 0.00128
Cs4 0.00086 0.00022 -0.00120
Cs5 0.00196 -0.00048 -0.00008
Cl1 -0.00103 0.00046 0.00047
Cl2 0.00013 0.00020 -0.00010
Cl3 -0.00028 -0.00054 -0.00002
Cl4 0.00080 -0.00070 0.00033
Cl5 0.00115 -0.00045 -0.00197
Cl6 0.00046 0.00106 -0.00018
Cl7 -0.00011 -0.00014 -0.00047
Cl8 0.00473 -0.00155 0.00520
Cl9 -0.00116 -0.00091 -0.00062
Cl10 0.00111 -0.00179 0.00061
Cl11 -0.00027 0.00003 -0.00027
Cl12 0.00095 -0.00105 0.00028
Cl13 0.00063 0.00072 0.00052
Cl14 -0.00124 -0.00019 0.00054
Cl15 -0.00075 -0.00068 -0.00129
Cl16 -0.00191 0.00289 0.00274
Cl17 -0.00121 0.00012 -0.00051
Cl18 -0.00043 0.00197 -0.00072
Au1 -0.00033 -0.00036 0.00057
Au2 0.00072 0.00000 0.00111
Au3 0.00032 0.00005 0.00036
Au4 0.00298 -0.00141 -0.00146
Au5 0.00014 0.00123 -0.00080
Au6 0.00028 0.00055 0.00101
F1 -0.00008 0.00139 0.00060
F2 -0.00144 -0.00021 0.00058
F3 -0.00021 -0.00171 -0.00056
F4 0.00853 -0.00493 -0.00761
F5 -0.00016 0.00028 -0.00088
F6 0.00775 0.00504 0.00137
F7 -0.00063 -0.00031 0.00036
F8 -0.00030 0.00074 0.00241
F9 -0.00005 -0.00338 0.00181
Tl1 0.00150 -0.00172 -0.00297
Tl2 0.00098 -0.00082 0.00347
Tl3 -0.00106 -0.00088 -0.00331
Tl4 -0.00102 0.00140 -0.00178
Tl5 0.00019 0.00023 0.00024
K1 -0.00186 0.00088 0.00146
K2 0.00042 0.00041 0.00073
K3 0.00020 -0.00107 -0.00066
K4 0.00213 -0.00072 -0.00151
K5 0.00898 0.00233 -0.00341

Rb3 moved by -0.01500 -0.00001 -0.00002
Rb1 -0.00150 0.00029 -0.00080
Rb2 0.00140 -0.00018 0.00076
Rb3 0.03483 -0.00251 -0.00478
Rb4 0.00094 0.00017 -0.00009
Rb5 0.00034 0.00115 -0.00250
Rb6 -0.00069 0.00008 -0.00085
Cs1 -0.00067 -0.00045 0.00071
Cs2 -0.00045 -0.00102 0.00005
Cs3 0.00215 -0.00016 -0.00045
Cs4 0.00055 -0.00039 0.00053
Cs5 -0.00231 -0.00065 -0.00103
Cl1 0.00180 0.00095 0.00081
Cl2 0.00066 0.00022 -0.00031
Cl3 -0.00076 -0.00093 -0.00039
Cl4 -0.00043 0.00063 0.00164
Cl5 -0.00025 -0.00096 0.00518
Cl6 0.00091 0.00044 0.00016
Cl7 0.00026 0.00016 -0.00036
Cl8 -0.00467 0.00118 -0.00570
Cl9 -0.00091 -0.00115 0.00074
Cl10 -0.00085 0.00058 0.00023
Cl11 -0.00022 0.00037 -0.00004
Cl12 0.00075 -0.00097 0.00071
Cl13 0.00006 0.00007 -0.00005
Cl14 0.00097 0.00049 -0.00045
Cl15 -0.00079 -0.00057 -0.00138
Cl16 -0.00047 0.00298 0.00290
Cl17 -0.00168 0.00002 -0.00089
Cl18 -0.00217 -0.00070 -0.00002
Au1 -0.00055 -0.00017 0.00062
Au2 0.00072 -0.00001 -0.00123
Au3 0.00027 0.00006 0.00061
Au4 -0.00352 0.00079 0.00059
Au5 0.00059 0.00110 0.00011
Au6 -0.00192 -0.00040 -0.00013
F1 -0.00059 -0.00026 -0.00083
F2 0.00288 -0.00288 0.00158
F3 -0.00008 -0.00053 0.00138
F4 -0.00855 0.00583 0.00695
F5 0.00040 0.00067 0.00001
F6 -0.00733 -0.00320 -0.00150
F7 -0.00105 0.00004 -0.00013
F8 0.00109 0.00049 0.00009
F9 -0.00043 0.00125 -0.00113
Tl1 -0.00135 -0.00033 -0.00394
Tl2 -0.00319 0.00239 -0.00582
Tl3 0.00183 -0.00279 0.00318
Tl4 0.00150 0.00029 -0.00094
Tl5 0.00015 0.00139 0.00167
K1 0.00143 -0.00172 -0.00088
K2 0.00018 0.00068 0.00072
K3 -0.00040 -0.00177 0.00024
K4 -0.00009 0.00188 0.00045
K5 -0.00875 -0.00195 0.00401

Rb3 moved by -0.00004 0.01500 0.00002
Rb1 -0.00159 0.00005 -0.00090
Rb2 0.00137 -0.00001 0.00055
Rb3 0.00309 -0.01936 -0.00846
Rb4 0.00029 0.00143 -0.00033
Rb5 0.00056 0.00149 -0.00169
Rb6 0.00088 0.00075 -0.00017
Cs1 -0.00005 0.00071 0.00071
Cs2 -0.00033 -0.00104 0.00055
Cs3 0.00156 0.00239 0.00382
Cs4 0.00100 -0.00029 -0.00114
Cs5 -0.00009 -0.00121 -0.00060
Cl1 0.00050 0.00068 0.00097
Cl2 0.00039 -0.00010 -0.00009
Cl3 -0.00042 -0.00193 -0.00054
Cl4 -0.00016 0.00186 0.00218
Cl5 0.00072 -0.00104 -0.00040
Cl6 0.00071 0.00093 0.00030
Cl7 0.00008 -0.00028 -0.00077
Cl8 -0.00176 0.00141 -0.00267
Cl9 -0.00100 -0.00106 0.00087
Cl10 -0.00009 0.00326 0.00039
Cl11 -0.00046 -0.00065 -0.00034
Cl12 0.00094 -0.00168 0.00045
Cl13 0.00011 -0.00028 0.00040
Cl14 0.00050 0.00110 -0.00027
Cl15 -0.00079 -0.00073 -0.00130
Cl16 -0.00162 0.00251 0.00263
Cl17 -0.00141 -0.00002 -0.00131
Cl18 -0.00034 0.00331 -0.00111
Au1 -0.00056 -0.00004 0.00042
Au2 0.00074 0.00002 -0.00186
Au3 0.00036 0.00008 0.00054
Au4 -0.00317 -0.00087 0.00079
Au5 0.00049 0.00135 -0.00043
Au6 0.00039 0.00106 0.00116
F1 0.00025 0.00073 -0.00112
F2 0.00121 -0.00089 0.00101
F3 -0.00073 -0.00034 -0.00011
F4 -0.00451 0.00592 0.00472
F5 -0.00006 0.00064 -0.00066
F6 0.00217 0.00537 0.00040
F7 -0.00139 0.00004 0.00105
F8 0.00044 0.00105 0.00126
F9 -0.00131 -0.00243 0.00191
Tl1 -0.00058 -0.00139 -0.00381
Tl2 -0.00064 -0.00139 -0.00035
Tl3 0.00065 -0.00359 0.00102
Tl4 0.00030 0.00202 -0.00294
Tl5 -0.00009 0.00156 0.00167
K1 0.00071 0.00130 0.00385
K2 0.00034 0.00076 0.00086
K3 0.00023 -0.00160 -0.00067
K4 0.00002 0.00092 0.00030
K5 0.00216 -0.00246 -0.00073

Rb3 moved by 0.00004 -0.01500 -0.00002
Rb1 -0.00028 -0.00081 0.00064
Rb2 0.00134 -0.00021 0.00013
Rb3 -0.00178 0.01922 0.00780
Rb4 0.00015 -0.00143 -0.00011
Rb5 0.00030 0.00113 -0.00252
Rb6 0.00039 0.00035 -0.00089
Cs1 -0.00056 -0.00087 0.00069
Cs2 -0.00019 -0.00104 0.00057
Cs3 -0.00037 -0.00137 -0.00305
Cs4 0.00041 0.00013 0.00047
Cs5 -0.00025 0.00009 -0.00050
Cl1 0.00028 0.00075 0.00032
Cl2 0.00040 0.00053 -0.00032
Cl3 -0.00063 0.00047 0.00014
Cl4 0.00060 -0.00204 -0.00019
Cl5 0.00014 -0.00035 0.00356
Cl6 0.00067 0.00057 -0.00032
Cl7 0.00007 0.00031 -0.00006
Cl8 0.00187 -0.00187 0.00238
Cl9 -0.00107 -0.00100 -0.00076
Cl10 0.00022 -0.00425 0.00048
Cl11 -0.00003 0.00106 0.00003
Cl12 0.00077 -0.00034 0.00054
Cl13 0.00057 0.00106 0.00007
Cl14 -0.00076 -0.00079 0.00036
Cl15 -0.00075 -0.00052 -0.00138
Cl16 -0.00076 0.00335 0.00300
Cl17 -0.00149 0.00015 -0.00009
Cl18 -0.00236 -0.00212 0.00039
Au1 -0.00031 -0.00049 0.00077
Au2 0.00070 -0.00003 0.00175
Au3 0.00024 0.00004 0.00043
Au4 0.00269 0.00018 -0.00169
Au5 0.00024 0.00099 -0.00027
Au6 -0.00203 -0.00092 -0.00028
F1 -0.00092 0.00039 0.00089
F2 0.00026 -0.00224 0.00117
F3 0.00044 -0.00188 0.00094
F4 0.00444 -0.00479 -0.00510
F5 0.00030 0.00030 -0.00022
F6 -0.00222 -0.00383 -0.00085
F7 -0.00030 -0.00031 -0.00081
F8 0.00035 0.00017 0.00122
F9 0.00080 0.00032 -0.00122
Tl1 0.00073 -0.00065 -0.00310
Tl2 -0.00160 0.00298 -0.00207
Tl3 0.00013 -0.00008 -0.00113
Tl4 0.00020 -0.00032 0.00021
Tl5 0.00042 0.00006 0.00024
K1 -0.00112 -0.00214 -0.00323
K2 0.00025 0.00033 0.00060
K3 -0.00043 -0.00125 0.00026
K4 0.00203 0.00026 -0.00135
K5 -0.00215 0.00275 0.00143

Rb3 moved by -0.00526 -0.00658 0.01241
Rb1 -0.00008 -0.00131 -0.00005
Rb2 0.00079 0.00010 0.00118
Rb3 0.01558 0.00113 -0.04606
Rb4 0.00029 -0.00062 -0.00039
Rb5 0.00067 0.00175 -0.00200
Rb6 0.00055 0.00076 -0.00082
Cs1 -0.00075 -0.00065 0.00058
Cs2 0.00026 -0.00098 0.00149
Cs3 0.00194 0.00313 0.00051
Cs4 -0.00006 -0.00101 0.00100
Cs5 -0.00009 -0.00022 -0.00115
Cl1 0.00104 0.00108 0.00099
Cl2 0.00049 0.00030 -0.00034
Cl3 -0.00029 -0.00052 -0.00004
Cl4 0.00000 -0.00054 0.00115
Cl5 -0.00315 -0.00162 0.01739
Cl6 0.00053 0.00112 -0.00048
Cl7 0.00005 -0.00022 -0.00063
Cl8 0.00391 -0.00205 0.00826
Cl9 -0.00117 -0.00068 -0.00062
Cl10 -0.00001 -0.00167 0.00120
Cl11 -0.00039 0.00024 -0.00014
Cl12 0.00061 -0.00071 0.00077
Cl13 0.00064 0.00044 -0.00061
Cl14 0.00027 -0.00012 0.00004
Cl15 -0.00117 -0.00042 -0.00236
Cl16 -0.00059 0.00312 0.00311
Cl17 -0.00122 -0.00056 -0.00113
Cl18 -0.00223 -0.00159 0.00074
Au1 -0.00041 -0.00031 0.00058
Au2 0.00079 -0.00036 0.00087
Au3 0.00018 -0.00007 0.00042
Au4 -0.00118 0.00088 -0.00064
Au5 0.00116 0.00091 0.00188
Au6 -0.00204 -0.00059 0.00004
F1 -0.00054 -0.00091 -0.00166
F2 0.00144 -0.00270 0.00235
F3 -0.00046 -0.00162 0.00032
F4 -0.00761 0.00549 0.01014
F5 -0.00031 0.00004 -0.00060
F6 -0.00250 -0.00109 0.00169
F7 0.00009 0.00040 -0.00134
F8 0.00185 0.00049 0.00061
F9 0.00077 0.00155 -0.00077
Tl1 0.00023 -0.00063 -0.00406
Tl2 0.00037 0.00125 -0.00059
Tl3 -0.00123 -0.00240 0.00595
Tl4 0.00046 -0.00094 0.00014
Tl5 -0.00022 0.00145 0.00179
K1 0.00051 0.00138 0.00021
K2 0.00010 0.00063 0.00112
K3 -0.00097 -0.00220 0.00054
K4 -0.00025 0.00209 -0.00048
K5 -0.00665 -0.00037 -0.00013

Rb3 moved by 0.00526 0.00658 -0.01241
Rb1 -0.00179 0.00055 -0.00021
Rb2 0.00192 -0.00032 -0.00049
Rb3 -0.01431 -0.00079 0.04540
Rb4 0.00015 0.00062 -0.00006
Rb5 0.00019 0.00087 -0.00220
Rb6 0.00072 0.00035 -0.00025
Cs1 0.00013 0.00049 0.00082
Cs2 -0.00079 -0.00109 -0.00037
Cs3 -0.00075 -0.00209 0.00032
Cs4 0.00146 0.00084 -0.00167
Cs5 -0.00025 -0.00090 0.00005
Cl1 -0.00026 0.00035 0.00029
Cl2 0.00030 0.00013 -0.00007
Cl3 -0.00076 -0.00095 -0.00037
Cl4 0.00036 0.00048 0.00080
Cl5 0.00386 0.00020 -0.01326
Cl6 0.00085 0.00037 0.00046
Cl7 0.00009 0.00025 -0.00020
Cl8 -0.00405 0.00167 -0.00888
Cl9 -0.00090 -0.00139 0.00074
Cl10 0.00026 0.00041 -0.00037
Cl11 -0.00010 0.00017 -0.00017
Cl12 0.00110 -0.00131 0.00021
Cl13 0.00003 0.00035 0.00109
Cl14 -0.00053 0.00042 0.00006
Cl15 -0.00037 -0.00082 -0.00032
Cl16 -0.00180 0.00275 0.00252
Cl17 -0.00167 0.00070 -0.00027
Cl18 -0.00040 0.00284 -0.00149
Au1 -0.00047 -0.00022 0.00060
Au2 0.00065 0.00035 -0.00100
Au3 0.00041 0.00018 0.00054
Au4 0.00073 -0.00155 -0.00028
Au5 -0.00045 0.00143 -0.00254
Au6 0.00040 0.00074 0.00085
F1 -0.00012 0.00206 0.00144
F2 0.00002 -0.00041 -0.00018
F3 0.00016 -0.00061 0.00051
F4 0.00784 -0.00479 -0.01095
F5 0.00055 0.00091 -0.00028
F6 0.00234 0.00260 -0.00218
F7 -0.00177 -0.00068 0.00157
F8 -0.00107 0.00074 0.00187
F9 -0.00128 -0.00369 0.00144
Tl1 -0.00009 -0.00140 -0.00286
Tl2 -0.00260 0.00035 -0.00184
Tl3 0.00203 -0.00127 -0.00615
Tl4 0.00002 0.00265 -0.00286
Tl5 0.00056 0.00016 0.00011
K1 -0.00092 -0.00222 0.00035
K2 0.00050 0.00046 0.00033
K3 0.00078 -0.00065 -0.00094
K4 0.00230 -0.00092 -0.00056
K5 0.00676 0.00069 0.00086

Rb4 moved by 0.01500 0.00001 0.00002
Rb1 -0.00081 0.00026 0.00050
Rb2 0.00132 -0.00008 -0.00029
Rb3 -0.00010 -0.00004 -0.00051
Rb4 -0.02469 -0.00121 0.00124
Rb5 0.00063 0.00109 -0.00135
Rb6 0.00159 0.00022 -0.00056
Cs1 0.00300 -0.00133 -0.00053
Cs2 0.00061 -0.00102 0.00099
Cs3 -0.00019 0.00033 0.00089
Cs4 0.00112 -0.00098 -0.00135
Cs5 0.00009 -0.00075 -0.00027
Cl1 -0.00030 0.00085 0.00062
Cl2 -0.00091 -0.00010 0.00043
Cl3 0.00248 0.00004 -0.00299
Cl4 0.00276 0.00428 0.00059
Cl5 0.00073 -0.00070 0.00174
Cl6 0.00058 0.00077 0.00001
Cl7 0.00004 -0.00012 -0.00048
Cl8 0.00007 -0.00017 -0.00036
Cl9 -0.00107 -0.00101 -0.00072
Cl10 0.00023 -0.00135 0.00050
Cl11 0.00455 -0.00213 0.00232
Cl12 0.00435 -0.00025 0.00482
Cl13 0.00363 -0.00022 -0.00496
Cl14 -0.00055 0.00009 0.00020
Cl15 -0.00105 -0.00069 -0.00149
Cl16 -0.00244 0.00295 0.00264
Cl17 -0.00107 -0.00016 -0.00049
Cl18 -0.00068 -0.00009 -0.00062
Au1 0.00348 0.00056 0.00037
Au2 0.00102 0.00028 0.00164
Au3 0.00025 0.00012 0.00053
Au4 0.00025 -0.00020 -0.00060
Au5 0.00029 0.00121 -0.00027
Au6 0.00041 -0.00009 0.00099
F1 -0.00067 0.00094 0.00038
F2 0.00027 -0.00158 0.00123
F3 -0.00009 -0.00110 -0.00006
F4 0.00017 0.00016 0.00036
F5 0.00005 0.00062 -0.00102
F6 0.00006 0.00094 -0.00013
F7 -0.00075 0.00017 0.00053
F8 0.00054 0.00057 0.00136
F9 0.00002 -0.00057 0.00098
Tl1 0.00156 -0.00097 -0.00381
Tl2 -0.00121 0.00118 -0.00084
Tl3 0.00044 -0.00186 -0.00075
Tl4 -0.00051 0.00023 -0.00200
Tl5 0.00080 0.00196 -0.00022
K1 -0.00111 -0.00117 0.00049
K2 -0.00060 0.00060 0.00145
K3 -0.00019 -0.00163 -0.00035
K4 0.00148 0.00106 -0.00093
K5 0.00015 0.00009 0.00012

Rb4 moved by -0.01500 -0.00001 -0.00002
Rb1 -0.00105 -0.00102 -0.00076
Rb2 0.00139 -0.00014 0.00098
Rb3 0.00135 -0.00018 -0.00014
Rb4 0.02516 0.00122 -0.00169
Rb5 0.00023 0.00153 -0.00285
Rb6 -0.00032 0.00088 -0.00050
Cs1 -0.00360 0.00115 0.00191
Cs2 -0.00113 -0.00106 0.00012
Cs3 0.00139 0.00069 -0.00007
Cs4 0.00029 0.00081 0.00068
Cs5 -0.00044 -0.00037 -0.00084
Cl1 0.00108 0.00058 0.00066
Cl2 0.00171 0.00053 -0.00084
Cl3 -0.00348 -0.00149 0.00246
Cl4 -0.00236 -0.00415 0.00137
Cl5 0.00011 -0.00071 0.00151
Cl6 0.00080 0.00072 -0.00003
Cl7 0.00010 0.00015 -0.00035
Cl8 0.00003 -0.00025 0.00006
Cl9 -0.00100 -0.00105 0.00084
Cl10 0.00003 0.00008 0.00033
Cl11 -0.00478 0.00236 -0.00242
Cl12 -0.00279 -0.00182 -0.00405
Cl13 -0.00298 0.00100 0.00560
Cl14 0.00028 0.00022 -0.00010
Cl15 -0.00049 -0.00056 -0.00119
Cl16 0.00005 0.00291 0.00299
Cl17 -0.00183 0.00030 -0.00092
Cl18 -0.00190 0.00152 -0.00014
Au1 -0.00451 -0.00112 0.00077
Au2 0.00043 -0.00027 -0.00175
Au3 0.00034 -0.00001 0.00044
Au4 -0.00069 -0.00048 -0.00032
Au5 0.00045 0.00113 -0.00042
Au6 -0.00205 0.00026 -0.00011
F1 0.00000 0.00019 -0.00061
F2 0.00119 -0.00153 0.00094
F3 -0.00020 -0.00113 0.00089
F4 -0.00034 0.00094 -0.00059
F5 0.00018 0.00032 0.00014
F6 -0.00022 0.00060 -0.00039
F7 -0.00093 -0.00044 -0.00031
F8 0.00024 0.00065 0.00112
F9 -0.00051 -0.00154 -0.00030
Tl1 -0.00142 -0.00107 -0.00310
Tl2 -0.00101 0.00039 -0.00156
Tl3 0.00035 -0.00180 0.00061
Tl4 0.00099 0.00148 -0.00072
Tl5 -0.00046 -0.00034 0.00215
K1 0.00069 0.00034 0.00010
K2 0.00119 0.00049 -0.00001
K3 -0.00001 -0.00122 -0.00006
K4 0.00056 0.00011 -0.00012
K5 -0.00010 0.00023 0.00057

Rb4 moved by -0.00004 0.01500 0.00002
Rb1 -0.00053 -0.00022 0.00047
Rb2 0.00134 -0.00006 0.00025
Rb3 0.00046 0.00132 -0.00039
Rb4 -0.00109 -0.01683 0.00127
Rb5 0.00038 0.00130 -0.00237
Rb6 0.00039 0.00109 -0.00067
Cs1 -0.00148 -0.00056 0.00150
Cs2 -0.00033 -0.00136 0.00016
Cs3 0.00048 0.00126 -0.00136
Cs4 0.00014 0.00024 0.00076
Cs5 -0.00022 -0.00023 -0.00062
Cl1 0.00035 0.00046 0.00038
Cl2 0.00040 0.00048 -0.00029
Cl3 -0.00012 0.00091 -0.00091
Cl4 0.00414 0.00793 0.00029
Cl5 0.00050 -0.00116 0.00153
Cl6 0.00053 0.00063 -0.00043
Cl7 0.00004 -0.00002 -0.00026
Cl8 0.00000 -0.00071 -0.00017
Cl9 -0.00114 -0.00080 -0.00084
Cl10 -0.00156 -0.00217 0.00080
Cl11 -0.00207 0.00310 -0.00152
Cl12 0.00153 -0.00019 0.00146
Cl13 0.00011 0.00144 0.00054
Cl14 -0.00069 -0.00067 0.00034
Cl15 -0.00078 -0.00062 -0.00160
Cl16 -0.00089 0.00359 0.00303
Cl17 -0.00147 -0.00013 -0.00015
Cl18 -0.00124 0.00369 -0.00005
Au1 0.00054 -0.00055 0.00084
Au2 0.00124 0.00004 0.00239
Au3 0.00027 0.00016 0.00050
Au4 0.00103 0.00043 -0.00130
Au5 0.00040 0.00117 -0.00021
Au6 -0.00209 -0.00138 -0.00016
F1 -0.00075 0.00068 0.00071
F2 0.00046 -0.00200 0.00138
F3 0.00027 -0.00240 0.00044
F4 -0.00022 -0.00018 0.00047
F5 0.00028 0.00044 0.00003
F6 0.00021 -0.00023 -0.00005
F7 -0.00001 -0.00014 -0.00094
F8 0.00046 0.00054 0.00142
F9 0.00010 -0.00154 -0.00015
Tl1 0.00101 -0.00079 -0.00337
Tl2 -0.00135 0.00213 -0.00096
Tl3 0.00041 -0.00154 -0.00048
Tl4 -0.00057 0.00091 0.00018
Tl5 0.00075 0.00056 -0.00006
K1 -0.00076 0.00168 -0.00090
K2 0.00027 0.00002 -0.00012
K3 -0.00041 -0.00128 0.00012
K4 0.00131 0.00074 -0.00120
K5 -0.00001 0.00080 0.00028

Rb4 moved by 0.00004 -0.01500 -0.00002
Rb1 -0.00133 -0.00053 -0.00073
Rb2 0.00137 -0.00016 0.00044
Rb3 0.00079 -0.00154 -0.00026
Rb4 0.00120 0.01628 -0.00183
Rb5 0.00048 0.00131 -0.00183
Rb6 0.00088 0.00002 -0.00039
Cs1 0.00086 0.00041 -0.00009
Cs2 -0.00019 -0.00072 0.00095
Cs3 0.00071 -0.00023 0.00216
Cs4 0.00127 -0.00041 -0.00143
Cs5 -0.00012 -0.00089 -0.00048
Cl1 0.00042 0.00096 0.00090
Cl2 0.00039 -0.00006 -0.00012
Cl3 -0.00094 -0.00239 0.00054
Cl4 -0.00350 -0.00754 0.00170
Cl5 0.00034 -0.00025 0.00171
Cl6 0.00085 0.00087 0.00041
Cl7 0.00011 0.00005 -0.00057
Cl8 0.00010 0.00029 -0.00013
Cl9 -0.00093 -0.00127 0.00095
Cl10 0.00183 0.00089 0.00003
Cl11 0.00169 -0.00273 0.00128
Cl12 0.00018 -0.00182 -0.00045
Cl13 0.00060 -0.00066 -0.00012
Cl14 0.00043 0.00097 -0.00025
Cl15 -0.00076 -0.00063 -0.00108
Cl16 -0.00149 0.00227 0.00260
Cl17 -0.00142 0.00026 -0.00126
Cl18 -0.00140 -0.00214 -0.00071
Au1 -0.00141 0.00004 0.00033
Au2 0.00021 -0.00004 -0.00249
Au3 0.00033 -0.00004 0.00047
Au4 -0.00148 -0.00113 0.00039
Au5 0.00034 0.00116 -0.00048
Au6 0.00044 0.00152 0.00103
F1 0.00009 0.00045 -0.00093
F2 0.00100 -0.00111 0.00080
F3 -0.00056 0.00016 0.00038
F4 0.00005 0.00128 -0.00070
F5 -0.00004 0.00051 -0.00091
F6 -0.00038 0.00177 -0.00047
F7 -0.00167 -0.00014 0.00117
F8 0.00033 0.00068 0.00107
F9 -0.00060 -0.00057 0.00083
Tl1 -0.00086 -0.00125 -0.00355
Tl2 -0.00087 -0.00055 -0.00143
Tl3 0.00038 -0.00212 0.00034
Tl4 0.00107 0.00080 -0.00290
Tl5 -0.00042 0.00108 0.00197
K1 0.00035 -0.00253 0.00150
K2 0.00032 0.00107 0.00157
K3 0.00021 -0.00157 -0.00052
K4 0.00073 0.00043 0.00014
K5 0.00006 -0.00048 0.00041

Rb4 moved by -0.00526 -0.00658 0.01241
Rb1 -0.00080 -0.00013 -0.00039
Rb2 0.00113 -0.00022 0.00166
Rb3 0.00084 -0.00085 -0.00049
Rb4 0.01074 0.00892 -0.02740
Rb5 0.00066 0.00110 -0.00170
Rb6 0.00073 0.00020 -0.00062
Cs1 -0.00204 0.00128 0.00000
Cs2 -0.00016 -0.00091 0.00103
Cs3 0.00127 -0.00154 0.00230
Cs4 0.00015 0.00113 -0.00005
Cs5 -0.00013 -0.00074 -0.00042
Cl1 0.00067 0.00052 0.00083
Cl2 0.00068 0.00008 0.00053
Cl3 -0.00396 -0.00286 0.00592
Cl4 -0.00207 -0.00437 0.00229
Cl5 0.00035 -0.00059 0.00152
Cl6 0.00063 0.00059 -0.00022
Cl7 0.00007 0.00018 -0.00089
Cl8 0.00013 -0.00005 -0.00027
Cl9 -0.00120 -0.00143 0.00032
Cl10 0.00080 0.00027 0.00082
Cl11 0.00044 -0.00148 0.00246
Cl12 0.00174 -0.00113 0.00329
Cl13 -0.00414 0.00114 0.01100
Cl14 0.00023 0.00055 -0.00014
Cl15 -0.00075 -0.00069 -0.00152
Cl16 -0.00093 0.00284 0.00291
Cl17 -0.00139 0.00087 -0.00178
Cl18 -0.00152 -0.00021 0.00032
Au1 -0.00085 -0.00016 -0.00095
Au2 0.00084 0.00067 -0.00141
Au3 0.00032 0.00009 0.00050
Au4 -0.00082 -0.00070 0.00000
Au5 0.00039 0.00116 -0.00018
Au6 -0.00061 0.00050 0.00049
F1 0.00041 0.00042 -0.00167
F2 0.00100 -0.00133 0.00117
F3 -0.00044 -0.00047 0.00018
F4 0.00007 0.00172 -0.00078
F5 -0.00036 0.00078 -0.00101
F6 -0.00022 0.00129 -0.00015
F7 -0.00042 -0.00056 -0.00073
F8 0.00049 0.00067 0.00050
F9 0.00017 -0.00165 0.00055
Tl1 -0.00047 -0.00117 -0.00389
Tl2 -0.00106 0.00029 -0.00123
Tl3 -0.00011 -0.00204 0.00141
Tl4 -0.00014 0.00268 -0.00071
Tl5 -0.00201 -0.00131 0.00243
K1 0.00043 -0.00223 0.00078
K2 0.00123 0.00032 0.00276
K3 -0.00021 -0.00097 0.00015
K4 0.00028 -0.00047 0.00010
K5 -0.00004 0.00003 0.00039

Rb4 moved by 0.00526 0.00658 -0.01241
Rb1 -0.00107 -0.00062 0.00014
Rb2 0.00158 0.00000 -0.00098
Rb3 0.00041 0.00063 -0.00015
Rb4 -0.01031 -0.00908 0.02675
Rb5 0.00020 0.00151 -0.00250
Rb6 0.00054 0.00091 -0.00044
Cs1 0.00142 -0.00145 0.00141
Cs2 -0.00037 -0.00117 0.00008
Cs3 -0.00008 0.00259 -0.00150
Cs4 0.00126 -0.00129 -0.00062
Cs5 -0.00021 -0.00038 -0.00068
Cl1 0.00010 0.00091 0.00045
Cl2 0.00011 0.00034 -0.00094
Cl3 0.00321 0.00146 -0.00688
Cl4 0.00248 0.00447 -0.00030
Cl5 0.00049 -0.00082 0.00172
Cl6 0.00075 0.00090 0.00020
Cl7 0.00008 -0.00015 0.00006
Cl8 -0.00002 -0.00038 -0.00003
Cl9 -0.00086 -0.00063 -0.00020
Cl10 -0.00055 -0.00154 0.00002
Cl11 -0.00087 0.00186 -0.00273
Cl12 -0.00007 -0.00091 -0.00232
Cl13 0.00447 -0.00031 -0.00984
Cl14 -0.00050 -0.00025 0.00023
Cl15 -0.00079 -0.00056 -0.00116
Cl16 -0.00146 0.00302 0.00272
Cl17 -0.00151 -0.00072 0.00037
Cl18 -0.00102 0.00158 -0.00107
Au1 -0.00002 -0.00036 0.00213
Au2 0.00059 -0.00069 0.00128
Au3 0.00027 0.00002 0.00047
Au4 0.00038 0.00002 -0.00092
Au5 0.00035 0.00117 -0.00051
Au6 -0.00102 -0.00034 0.00039
F1 -0.00107 0.00071 0.00145
F2 0.00046 -0.00178 0.00100
F3 0.00015 -0.00176 0.00064
F4 -0.00024 -0.00063 0.00055
F5 0.00060 0.00017 0.00013
F6 0.00006 0.00025 -0.00037
F7 -0.00126 0.00029 0.00096
F8 0.00030 0.00055 0.00198
F9 -0.00067 -0.00047 0.00013
Tl1 0.00061 -0.00088 -0.00303
Tl2 -0.00117 0.00128 -0.00117
Tl3 0.00090 -0.00161 -0.00155
Tl4 0.00063 -0.00099 -0.00201
Tl5 0.00232 0.00292 -0.00050
K1 -0.00083 0.00139 -0.00019
K2 -0.00062 0.00077 -0.00129
K3 0.00002 -0.00188 -0.00055
K4 0.00178 0.00165 -0.00115
K5 0.00009 0.00030 0.00030

Rb5 moved by 0.01500 0.00001 0.00002
Rb1 -0.00142 -0.00057 -0.00003
Rb2 0.00303 0.00034 0.00042
Rb3 0.00071 0.00002 0.00008
Rb4 0.00042 -0.00005 0.00011
Rb5 -0.02135 -0.00519 0.00280
Rb6 0.00053 0.00063 -0.00177
Cs1 0.00000 0.00035 0.00023
Cs2 -0.00019 -0.00001 -0.00005
Cs3 0.00386 0.00262 0.00205
Cs4 0.00113 -0.00012 -0.00042
Cs5 -0.00094 -0.00076 -0.00054
Cl1 0.00045 0.00061 0.00091
Cl2 0.00037 0.00029 -0.00044
Cl3 -0.00159 -0.00068 -0.00017
Cl4 0.00019 0.00004 0.00099
Cl5 0.00021 -0.00093 0.00120
Cl6 0.00073 0.00155 0.00017
Cl7 0.00464 0.00074 -0.00216
Cl8 -0.00002 -0.00059 -0.00030
Cl9 -0.00070 -0.00116 0.00003
Cl10 0.00001 -0.00061 0.00021
Cl11 0.00024 0.00028 -0.00019
Cl12 0.00257 -0.00144 0.00031
Cl13 0.00005 0.00054 0.00004
Cl14 -0.00042 0.00014 0.00045
Cl15 0.00106 0.00413 -0.00246
Cl16 0.00258 0.00293 -0.00077
Cl17 0.00104 -0.00056 -0.00065
Cl18 -0.00084 0.00068 -0.00066
Au1 -0.00129 -0.00016 0.00112
Au2 0.00069 0.00005 -0.00005
Au3 0.00043 -0.00211 0.00011
Au4 -0.00010 -0.00016 -0.00044
Au5 0.00126 0.00233 0.00043
Au6 -0.00218 0.00005 0.00022
F1 -0.00134 0.00025 0.00057
F2 0.00080 -0.00132 0.00156
F3 0.00134 -0.00067 0.00021
F4 -0.00097 0.00027 -0.00022
F5 0.00285 0.00280 -0.00077
F6 0.00017 0.00055 -0.00014
F7 -0.00149 -0.00027 0.00031
F8 0.00003 0.00127 0.00147
F9 -0.00074 -0.00098 0.00021
Tl1 0.00000 -0.00117 -0.00417
Tl2 -0.00207 0.00031 -0.00160
Tl3 0.00107 -0.00175 -0.00014
Tl4 0.00097 0.00071 -0.00127
Tl5 0.00190 0.00030 0.00136
K1 -0.00048 -0.00031 0.00231
K2 -0.00008 -0.00162 0.00131
K3 0.00017 -0.00119 -0.00038
K4 0.00256 -0.00039 -0.00164
K5 0.00013 0.00003 0.00023

Rb5 moved by -0.01500 -0.00001 -0.00002
Rb1 -0.00045 -0.00019 -0.00022
Rb2 -0.00032 -0.00057 0.00026
Rb3 0.00054 -0.00024 -0.00072
Rb4 0.00002 0.00005 -0.00056
Rb5 0.02221 0.00790 -0.00708
Rb6 0.00073 0.00047 0.00071
Cs1 -0.00062 -0.00052 0.00118
Cs2 -0.00034 -0.00207 0.00116
Cs3 -0.00262 -0.00155 -0.00121
Cs4 0.00028 -0.00005 -0.00026
Cs5 0.00060 -0.00037 -0.00058
Cl1 0.00032 0.00081 0.00038
Cl2 0.00042 0.00014 0.00003
Cl3 0.00054 -0.00078 -0.00024
Cl4 0.00015 -0.00006 0.00095
Cl5 0.00063 -0.00048 0.00205
Cl6 0.00065 -0.00005 -0.00018
Cl7 -0.00415 -0.00074 0.00116
Cl8 0.00013 0.00017 0.00000
Cl9 -0.00137 -0.00090 0.00009
Cl10 0.00026 -0.00066 0.00062
Cl11 -0.00073 0.00013 -0.00012
Cl12 -0.00082 -0.00062 0.00072
Cl13 0.00063 0.00024 0.00043
Cl14 0.00015 0.00017 -0.00035
Cl15 -0.00257 -0.00544 -0.00021
Cl16 -0.00500 0.00294 0.00654
Cl17 -0.00431 0.00079 -0.00088
Cl18 -0.00170 0.00069 -0.00009
Au1 0.00041 -0.00036 0.00006
Au2 0.00074 -0.00005 -0.00007
Au3 0.00018 0.00220 0.00084
Au4 -0.00034 -0.00053 -0.00047
Au5 -0.00053 -0.00001 -0.00112
Au6 0.00054 0.00011 0.00065
F1 0.00067 0.00088 -0.00079
F2 0.00066 -0.00179 0.00061
F3 -0.00164 -0.00155 0.00077
F4 0.00080 0.00082 -0.00002
F5 -0.00265 -0.00195 -0.00011
F6 -0.00034 0.00098 -0.00039
F7 -0.00019 0.00000 -0.00009
F8 0.00075 -0.00005 0.00102
F9 0.00024 -0.00114 0.00046
Tl1 0.00014 -0.00087 -0.00274
Tl2 -0.00016 0.00130 -0.00078
Tl3 -0.00028 -0.00191 0.00000
Tl4 -0.00048 0.00099 -0.00145
Tl5 -0.00157 0.00132 0.00054
K1 0.00008 -0.00052 -0.00173
K2 0.00070 0.00271 0.00014
K3 -0.00036 -0.00166 -0.00003
K4 -0.00052 0.00157 0.00060
K5 -0.00008 0.00030 0.00047

Rb5 moved by -0.00004 0.01500 0.00002
Rb1 -0.00151 0.00114 -0.00064
Rb2 0.00152 -0.00080 0.00027
Rb3 0.00078 0.00007 0.00037
Rb4 0.00000 0.00000 -0.00057
Rb5 -0.00603 -0.04907 -0.00803
Rb6 0.00064 -0.00020 -0.00070
Cs1 0.00019 -0.00017 -0.00015
Cs2 0.00190 0.00154 -0.00140
Cs3 0.00317 0.00004 0.00142
Cs4 0.00081 0.00047 -0.00005
Cs5 -0.00126 0.00244 0.00272
Cl1 0.00044 -0.00015 0.00079
Cl2 0.00012 0.00022 0.00037
Cl3 -0.00060 -0.00014 -0.00017
Cl4 0.00014 -0.00020 0.00072
Cl5 -0.00011 -0.00062 0.00072
Cl6 0.00097 0.00017 -0.00014
Cl7 -0.00011 0.00127 -0.00022
Cl8 -0.00048 -0.00123 -0.00051
Cl9 -0.00083 -0.00213 0.00024
Cl10 0.00015 -0.00065 0.00051
Cl11 -0.00014 0.00001 0.00145
Cl12 0.00028 -0.00013 0.00108
Cl13 0.00072 0.00018 0.00061
Cl14 -0.00003 0.00023 -0.00031
Cl15 0.00305 0.01013 -0.00430
Cl16 -0.00131 0.00331 0.00281
Cl17 -0.00137 0.00220 -0.00049
Cl18 -0.00129 0.00080 -0.00075
Au1 0.00033 -0.00013 -0.00013
Au2 0.00073 0.00009 -0.00016
Au3 -0.00044 0.00033 0.00090
Au4 -0.00021 -0.00044 -0.00046
Au5 0.00228 0.00215 0.00189
Au6 -0.00054 -0.00027 0.00062
F1 -0.00106 0.00052 0.00015
F2 0.00111 -0.00133 0.00024
F3 -0.00012 0.00113 0.00603
F4 -0.00022 0.00009 -0.00035
F5 0.00283 0.02503 -0.00148
F6 -0.00038 0.00126 -0.00109
F7 -0.00150 -0.00044 0.00030
F8 0.00136 -0.00045 0.00088
F9 -0.00018 -0.00137 0.00051
Tl1 -0.00019 -0.00092 -0.00278
Tl2 -0.00135 0.00239 0.00144
Tl3 0.00051 -0.00137 -0.00011
Tl4 0.00015 0.00111 -0.00168
Tl5 -0.00005 0.00064 0.00036
K1 -0.00011 -0.00180 -0.00004
K2 -0.00291 0.00427 -0.00125
K3 0.00023 -0.00019 -0.00042
K4 0.00012 0.00046 0.00017
K5 -0.00018 0.00053 0.00079

Rb5 moved by 0.00004 -0.01500 -0.00002
Rb1 -0.00036 -0.00190 0.00039
Rb2 0.00119 0.00059 0.00041
Rb3 0.00047 -0.00029 -0.00101
Rb4 0.00044 0.00001 0.00012
Rb5 0.00689 0.05028 0.00379
Rb6 0.00062 0.00130 -0.00035
Cs1 -0.00081 0.00001 0.00155
Cs2 -0.00239 -0.00358 0.00248
Cs3 -0.00196 0.00096 -0.00061
Cs4 0.00060 -0.00064 -0.00063
Cs5 0.00090 -0.00352 -0.00378
Cl1 0.00033 0.00157 0.00050
Cl2 0.00066 0.00021 -0.00078
Cl3 -0.00044 -0.00133 -0.00023
Cl4 0.00020 0.00018 0.00122
Cl5 0.00096 -0.00079 0.00253
Cl6 0.00040 0.00132 0.00013
Cl7 0.00025 -0.00125 -0.00061
Cl8 0.00057 0.00081 0.00020
Cl9 -0.00124 0.00006 -0.00011
Cl10 0.00011 -0.00062 0.00032
Cl11 -0.00034 0.00040 -0.00174
Cl12 0.00145 -0.00192 -0.00006
Cl13 -0.00003 0.00061 -0.00013
Cl14 -0.00024 0.00008 0.00040
Cl15 -0.00490 -0.01203 0.00176
Cl16 -0.00104 0.00255 0.00279
Cl17 -0.00154 -0.00206 -0.00092
Cl18 -0.00124 0.00057 0.00000
Au1 -0.00121 -0.00040 0.00131
Au2 0.00071 -0.00009 0.00004
Au3 0.00105 -0.00021 0.00006
Au4 -0.00023 -0.00024 -0.00045
Au5 -0.00157 0.00015 -0.00260
Au6 -0.00111 0.00042 0.00025
F1 0.00039 0.00062 -0.00037
F2 0.00036 -0.00177 0.00193
F3 -0.00017 -0.00333 -0.00526
F4 0.00005 0.00101 0.00012
F5 -0.00230 -0.02209 0.00056
F6 0.00022 0.00026 0.00056
F7 -0.00017 0.00016 -0.00007
F8 -0.00056 0.00167 0.00160
F9 -0.00032 -0.00075 0.00016
Tl1 0.00034 -0.00112 -0.00414
Tl2 -0.00088 -0.00077 -0.00384
Tl3 0.00028 -0.00230 -0.00003
Tl4 0.00033 0.00059 -0.00103
Tl5 0.00039 0.00097 0.00155
K1 -0.00029 0.00096 0.00065
K2 0.00345 -0.00314 0.00267
K3 -0.00043 -0.00266 0.00002
K4 0.00193 0.00070 -0.00122
K5 0.00023 -0.00020 -0.00009

Rb5 moved by -0.00526 -0.00658 0.01241
Rb1 -0.00043 -0.00144 -0.00022
Rb2 0.00066 0.00015 0.00010
Rb3 0.00086 0.00011 -0.00035
Rb4 0.00087 -0.00020 0.00036
Rb5 0.01516 0.02067 -0.04082
Rb6 -0.00085 0.00053 0.00208
Cs1 -0.00123 -0.00092 0.00161
Cs2 -0.00173 -0.00320 0.00144
Cs3 -0.00014 0.00072 -0.00131
Cs4 0.00055 -0.00003 0.00013
Cs5 0.00038 -0.00037 -0.00176
Cl1 0.00059 0.00113 0.00014
Cl2 0.00092 0.00068 -0.00124
Cl3 -0.00013 -0.00084 0.00005
Cl4 0.00016 -0.00019 0.00056
Cl5 0.00048 -0.00100 0.00216
Cl6 0.00066 0.00024 -0.00004
Cl7 -0.00257 -0.00104 0.00132
Cl8 0.00013 0.00017 0.00023
Cl9 -0.00124 -0.00053 0.00025
Cl10 -0.00011 -0.00039 0.00016
Cl11 -0.00048 0.00134 -0.00198
Cl12 0.00098 -0.00129 0.00056
Cl13 0.00010 0.00071 -0.00009
Cl14 0.00007 -0.00007 -0.00019
Cl15 -0.00364 -0.00905 0.00141
Cl16 -0.00673 0.00287 0.00901
Cl17 -0.00199 -0.00076 0.00090
Cl18 -0.00214 0.00028 -0.00065
Au1 -0.00096 -0.00071 0.00164
Au2 0.00081 -0.00001 0.00015
Au3 0.00045 0.00168 0.00051
Au4 -0.00029 -0.00046 -0.00048
Au5 -0.00049 0.00132 -0.00231
Au6 0.00118 0.00095 0.00227
F1 0.00034 0.00079 -0.00009
F2 0.00096 -0.00234 0.00087
F3 -0.00125 -0.00133 0.01931
F4 0.00019 0.00046 -0.00002
F5 -0.00221 -0.01146 0.00253
F6 -0.00018 0.00016 -0.00108
F7 -0.00059 -0.00018 0.00025
F8 0.00021 0.00069 0.00164
F9 -0.00005 -0.00082 0.00021
Tl1 -0.00078 -0.00019 -0.00200
Tl2 -0.00091 0.00573 0.00030
Tl3 0.00016 -0.00201 -0.00024
Tl4 0.00018 0.00070 -0.00151
Tl5 -0.00003 0.00055 0.00149
K1 0.00207 -0.00010 0.00249
K2 0.00244 -0.00150 0.00070
K3 -0.00034 -0.00198 -0.00024
K4 0.00001 0.00148 -0.00079
K5 -0.00011 0.00030 0.00057

Rb5 moved by 0.00526 0.00658 -0.01241
Rb1 -0.00143 0.00068 -0.00004
Rb2 0.00205 -0.00037 0.00059
Rb3 0.00040 -0.00033 -0.00030
Rb4 -0.00043 0.00021 -0.00081
Rb5 -0.01410 -0.01778 0.03714
Rb6 0.00214 0.00057 -0.00317
Cs1 0.00060 0.00075 -0.00021
Cs2 0.00121 0.00114 -0.00032
Cs3 0.00131 0.00030 0.00212
Cs4 0.00086 -0.00014 -0.00081
Cs5 -0.00071 -0.00077 0.00064
Cl1 0.00018 0.00030 0.00115
Cl2 -0.00014 -0.00025 0.00083
Cl3 -0.00091 -0.00063 -0.00044
Cl4 0.00018 0.00017 0.00138
Cl5 0.00036 -0.00041 0.00108
Cl6 0.00072 0.00125 0.00002
Cl7 0.00285 0.00103 -0.00220
Cl8 -0.00003 -0.00059 -0.00053
Cl9 -0.00082 -0.00153 -0.00013
Cl10 0.00038 -0.00087 0.00067
Cl11 0.00000 -0.00095 0.00168
Cl12 0.00076 -0.00077 0.00047
Cl13 0.00058 0.00007 0.00055
Cl14 -0.00034 0.00038 0.00028
Cl15 0.00198 0.00748 -0.00408
Cl16 0.00408 0.00304 -0.00295
Cl17 -0.00092 0.00089 -0.00230
Cl18 -0.00041 0.00108 -0.00010
Au1 0.00009 0.00018 -0.00045
Au2 0.00063 0.00001 -0.00027
Au3 0.00014 -0.00156 0.00046
Au4 -0.00015 -0.00023 -0.00043
Au5 0.00123 0.00103 0.00162
Au6 -0.00281 -0.00077 -0.00135
F1 -0.00100 0.00034 -0.00014
F2 0.00050 -0.00078 0.00130
F3 0.00094 -0.00130 -0.01953
F4 -0.00036 0.00064 -0.00021
F5 0.00247 0.01289 -0.00332
F6 0.00001 0.00138 0.00055
F7 -0.00109 -0.00009 -0.00002
F8 0.00057 0.00054 0.00085
F9 -0.00045 -0.00130 0.00047
Tl1 0.00092 -0.00185 -0.00491
Tl2 -0.00132 -0.00416 -0.00269
Tl3 0.00063 -0.00166 0.00010
Tl4 0.00030 0.00100 -0.00121
Tl5 0.00037 0.00106 0.00043
K1 -0.00251 -0.00074 -0.00191
K2 -0.00185 0.00258 0.00077
K3 0.00014 -0.00087 -0.00016
K4 0.00203 -0.00031 -0.00027
K5 0.00016 0.00003 0.00012

Rb6 moved by 0.01500 0.00001 0.00002
Rb1 -0.00071 -0.00031 -0.00071
Rb2 0.00194 -0.00038 0.00085
Rb3 0.00195 0.00014 0.00027
Rb4 0.00118 -0.00024 0.00017
Rb5 0.00033 0.00132 -0.00394
Rb6 -0.02213 -0.00276 0.00709
Cs1 -0.00198 -0.00072 0.00182
Cs2 -0.00144 -0.00116 0.00040
Cs3 0.00063 0.00064 0.00063
Cs4 0.00098 -0.00020 -0.00003
Cs5 -0.00021 -0.00110 -0.00133
Cl1 0.00234 0.00053 -0.00173
Cl2 0.00113 0.00144 -0.00022
Cl3 -0.00070 -0.00067 -0.00049
Cl4 0.00018 -0.00018 0.00069
Cl5 -0.00035 -0.00090 0.00145
Cl6 0.00096 0.00088 0.00015
Cl7 0.00202 -0.00025 0.00309
Cl8 -0.00017 -0.00014 0.00000
Cl9 -0.00098 -0.00112 0.00052
Cl10 -0.00120 -0.00105 0.00048
Cl11 0.00243 -0.00061 -0.00049
Cl12 0.00060 -0.00117 0.00078
Cl13 -0.00072 -0.00062 0.00027
Cl14 0.00126 -0.00097 -0.00016
Cl15 -0.00067 -0.00081 -0.00091
Cl16 -0.00088 0.00288 0.00300
Cl17 -0.00281 0.00038 -0.00064
Cl18 -0.00149 0.00070 -0.00036
Au1 0.00018 -0.00010 -0.00014
Au2 0.00078 0.00002 -0.00021
Au3 0.00000 -0.00074 0.00054
Au4 0.00159 0.00014 -0.00082
Au5 0.00042 0.00132 -0.00041
Au6 -0.00090 0.00023 0.00031
F1 -0.00012 -0.00014 -0.00091
F2 0.00138 -0.00165 0.00109
F3 0.00764 -0.00164 -0.00526
F4 -0.00028 0.00048 -0.00058
F5 0.00030 0.00095 0.00041
F6 0.00021 -0.00303 -0.00007
F7 -0.00107 -0.00017 -0.00003
F8 0.00046 0.00070 0.00121
F9 -0.00056 -0.00076 -0.00122
Tl1 -0.00088 -0.00105 -0.00323
Tl2 -0.00141 0.01051 -0.00405
Tl3 0.00064 -0.00162 0.00040
Tl4 0.00088 0.00059 -0.00095
Tl5 0.00190 0.00206 0.00229
K1 0.00686 -0.00036 -0.00068
K2 0.00090 0.00016 0.00003
K3 -0.00034 -0.00128 -0.00041
K4 0.00098 0.00062 -0.00044
K5 -0.00106 0.00122 0.00247

Rb6 moved by -0.01500 -0.00001 -0.00002
Rb1 -0.00116 -0.00044 0.00046
Rb2 0.00076 0.00015 -0.00016
Rb3 -0.00070 -0.00036 -0.00091
Rb4 -0.00073 0.00025 -0.00062
Rb5 0.00053 0.00130 -0.00026
Rb6 0.02393 0.00415 -0.00860
Cs1 0.00138 0.00053 -0.00040
Cs2 0.00092 -0.00093 0.00070
Cs3 0.00056 0.00039 0.00018
Cs4 0.00043 0.00004 -0.00064
Cs5 -0.00014 -0.00002 0.00023
Cl1 -0.00155 0.00089 0.00294
Cl2 -0.00030 -0.00093 -0.00021
Cl3 -0.00035 -0.00079 0.00008
Cl4 0.00017 0.00016 0.00125
Cl5 0.00119 -0.00051 0.00178
Cl6 0.00042 0.00061 -0.00017
Cl7 -0.00188 0.00025 -0.00384
Cl8 0.00027 -0.00028 -0.00029
Cl9 -0.00109 -0.00094 -0.00040
Cl10 0.00147 -0.00022 0.00035
Cl11 -0.00307 0.00118 0.00020
Cl12 0.00110 -0.00086 0.00020
Cl13 0.00140 0.00139 0.00021
Cl14 -0.00144 0.00117 0.00025
Cl15 -0.00087 -0.00043 -0.00177
Cl16 -0.00150 0.00298 0.00264
Cl17 -0.00009 -0.00025 -0.00078
Cl18 -0.00105 0.00067 -0.00039
Au1 -0.00106 -0.00042 0.00133
Au2 0.00065 -0.00002 0.00010
Au3 0.00059 0.00086 0.00042
Au4 -0.00199 -0.00085 -0.00010
Au5 0.00032 0.00102 -0.00027
Au6 -0.00074 -0.00007 0.00057
F1 -0.00054 0.00126 0.00068
F2 0.00008 -0.00146 0.00108
F3 -0.00827 -0.00080 0.00650
F4 0.00011 0.00062 0.00035
F5 -0.00007 0.00000 -0.00129
F6 -0.00055 0.00448 -0.00049
F7 -0.00061 -0.00010 0.00026
F8 0.00032 0.00052 0.00127
F9 0.00005 -0.00136 0.00191
Tl1 0.00103 -0.00099 -0.00369
Tl2 -0.00077 -0.00900 0.00167
Tl3 0.00015 -0.00204 -0.00053
Tl4 -0.00039 0.00111 -0.00177
Tl5 -0.00156 -0.00042 -0.00036
K1 -0.00738 -0.00047 0.00129
K2 -0.00030 0.00093 0.00143
K3 0.00015 -0.00157 0.00001
K4 0.00106 0.00055 -0.00061
K5 0.00113 -0.00089 -0.00178

Rb6 moved by -0.00004 0.01500 0.00002
Rb1 -0.00089 -0.00047 -0.00037
Rb2 0.00114 -0.00044 -0.00010
Rb3 0.00110 0.00009 0.00023
Rb4 -0.00012 0.00054 -0.00052
Rb5 0.00051 0.00056 -0.00249
Rb6 -0.00263 -0.02282 0.00670
Cs1 -0.00107 0.00153 -0.00327
Cs2 -0.00011 0.00063 0.00259
Cs3 0.00068 0.00046 0.00055
Cs4 0.00060 0.00063 -0.00032
Cs5 -0.00055 -0.00023 0.00022
Cl1 -0.00011 0.00205 0.00179
Cl2 0.00062 0.00330 0.00035
Cl3 -0.00016 -0.00101 0.00030
Cl4 -0.00003 -0.00061 0.00063
Cl5 0.00012 -0.00074 0.00172
Cl6 0.00091 0.00026 0.00024
Cl7 -0.00046 0.00087 -0.00182
Cl8 -0.00001 -0.00037 -0.00064
Cl9 -0.00093 -0.00151 0.00023
Cl10 0.00042 0.00014 0.00030
Cl11 -0.00161 0.00320 -0.00001
Cl12 0.00051 -0.00113 0.00121
Cl13 0.00039 -0.00003 -0.00006
Cl14 -0.00107 0.00267 0.00001
Cl15 -0.00084 -0.00063 -0.00060
Cl16 -0.00117 0.00242 0.00276
Cl17 -0.00168 0.00055 -0.00096
Cl18 -0.00141 0.00030 -0.00052
Au1 0.00059 -0.00015 -0.00098
Au2 0.00069 0.00002 -0.00011
Au3 0.00022 0.00043 -0.00016
Au4 -0.00128 -0.00151 0.00017
Au5 0.00003 0.00124 -0.00043
Au6 -0.00063 0.00036 0.00045
F1 -0.00086 0.00045 -0.00066
F2 0.00098 -0.00291 0.00081
F3 0.00342 0.00172 -0.00310
F4 -0.00026 0.00039 -0.00066
F5 0.00046 0.00061 -0.00146
F6 -0.00125 0.00114 0.00013
F7 -0.00104 -0.00028 0.00047
F8 0.00049 0.00043 0.00066
F9 0.00011 -0.00017 0.00062
Tl1 -0.00026 0.00045 -0.00345
Tl2 0.00295 0.00981 -0.00507
Tl3 0.00061 -0.00164 0.00048
Tl4 -0.00006 0.00081 -0.00181
Tl5 0.00130 0.00030 0.00169
K1 0.00002 -0.00266 0.00019
K2 -0.00014 0.00088 0.00145
K3 -0.00003 -0.00143 -0.00031
K4 0.00101 0.00091 -0.00024
K5 0.00078 0.00060 0.00316

Rb6 moved by 0.00004 -0.01500 -0.00002
Rb1 -0.00098 -0.00028 0.00011
Rb2 0.00157 0.00022 0.00078
Rb3 0.00015 -0.00031 -0.00087
Rb4 0.00056 -0.00053 0.00007
Rb5 0.00035 0.00205 -0.00173
Rb6 0.00413 0.02379 -0.00786
Cs1 0.00044 -0.00168 0.00462
Cs2 -0.00041 -0.00269 -0.00145
Cs3 0.00052 0.00057 0.00026
Cs4 0.00081 -0.00080 -0.00035
Cs5 0.00020 -0.00089 -0.00132
Cl1 0.00088 -0.00061 -0.00046
Cl2 0.00030 -0.00266 -0.00079
Cl3 -0.00088 -0.00046 -0.00070
Cl4 0.00038 0.00058 0.00131
Cl5 0.00072 -0.00067 0.00153
Cl6 0.00047 0.00123 -0.00026
Cl7 0.00060 -0.00083 0.00098
Cl8 0.00011 -0.00005 0.00034
Cl9 -0.00113 -0.00055 -0.00012
Cl10 -0.00015 -0.00141 0.00053
Cl11 0.00093 -0.00259 -0.00028
Cl12 0.00119 -0.00090 -0.00022
Cl13 0.00030 0.00082 0.00053
Cl14 0.00094 -0.00251 0.00008
Cl15 -0.00070 -0.00062 -0.00208
Cl16 -0.00121 0.00343 0.00288
Cl17 -0.00122 -0.00041 -0.00044
Cl18 -0.00113 0.00107 -0.00023
Au1 -0.00146 -0.00036 0.00216
Au2 0.00074 -0.00002 -0.00001
Au3 0.00037 -0.00031 0.00113
Au4 0.00084 0.00083 -0.00108
Au5 0.00071 0.00109 -0.00026
Au6 -0.00101 -0.00020 0.00043
F1 0.00018 0.00068 0.00043
F2 0.00048 -0.00020 0.00137
F3 -0.00380 -0.00396 0.00401
F4 0.00009 0.00071 0.00042
F5 -0.00022 0.00034 0.00057
F6 0.00098 0.00031 -0.00068
F7 -0.00064 0.00001 -0.00024
F8 0.00030 0.00079 0.00182
F9 -0.00061 -0.00195 0.00005
Tl1 0.00041 -0.00250 -0.00347
Tl2 -0.00530 -0.00837 0.00276
Tl3 0.00018 -0.00202 -0.00062
Tl4 0.00055 0.00088 -0.00091
Tl5 -0.00096 0.00130 0.00022
K1 -0.00040 0.00183 0.00040
K2 0.00074 0.00021 0.00001
K3 -0.00016 -0.00141 -0.00009
K4 0.00103 0.00026 -0.00082
K5 -0.00074 -0.00025 -0.00247

Rb6 moved by -0.00526 -0.00658 0.01241
Rb1 -0.00175 -0.00061 0.00092
Rb2 0.00177 -0.00018 0.00047
Rb3 0.00022 0.00001 -0.00079
Rb4 0.00001 -0.00027 -0.00040
Rb5 -0.00061 0.00148 0.00084
Rb6 0.01704 0.01832 -0.03429
Cs1 0.00171 -0.00411 0.00422
Cs2 0.00024 -0.00046 0.00010
Cs3 0.00078 0.00091 0.00103
Cs4 0.00076 -0.00040 -0.00057
Cs5 -0.00061 0.00039 0.00019
Cl1 -0.00190 0.00059 0.00762
Cl2 0.00032 -0.00119 0.00030
Cl3 -0.00117 -0.00017 -0.00081
Cl4 0.00032 0.00044 0.00156
Cl5 0.00100 -0.00061 0.00187
Cl6 0.00048 0.00159 -0.00020
Cl7 0.00217 -0.00058 0.00606
Cl8 0.00024 -0.00036 -0.00037
Cl9 -0.00094 -0.00077 -0.00053
Cl10 0.00070 -0.00073 0.00063
Cl11 -0.00085 -0.00071 0.00166
Cl12 0.00125 -0.00068 -0.00029
Cl13 0.00064 0.00052 0.00037
Cl14 -0.00017 -0.00099 0.00103
Cl15 -0.00062 -0.00023 -0.00247
Cl16 -0.00109 0.00336 0.00269
Cl17 -0.00061 -0.00035 -0.00079
Cl18 -0.00099 0.00086 -0.00033
Au1 -0.00135 -0.00057 0.00180
Au2 0.00072 -0.00002 -0.00005
Au3 0.00019 -0.00180 0.00063
Au4 -0.00096 0.00031 -0.00089
Au5 0.00052 0.00098 -0.00019
Au6 -0.00099 -0.00017 0.00047
F1 -0.00084 0.00023 0.00015
F2 0.00051 -0.00214 0.00163
F3 -0.00932 -0.00164 0.01138
F4 -0.00037 0.00027 -0.00010
F5 0.00043 -0.00063 -0.00141
F6 -0.00035 0.00067 0.00270
F7 -0.00076 0.00025 -0.00049
F8 0.00019 0.00020 0.00073
F9 -0.00223 -0.00105 -0.00112
Tl1 0.00071 -0.00133 -0.00440
Tl2 -0.00453 -0.01133 -0.00117
Tl3 0.00064 -0.00163 0.00005
Tl4 0.00124 0.00039 -0.00042
Tl5 -0.00043 0.00120 -0.00034
K1 -0.00414 0.00054 -0.00089
K2 -0.00006 0.00089 0.00090
K3 0.00015 -0.00156 0.00106
K4 0.00114 0.00072 -0.00042
K5 0.00155 0.00216 0.00065

Rb6 moved by 0.00526 0.00658 -0.01241
Rb1 -0.00011 -0.00015 -0.00118
Rb2 0.00094 -0.00004 0.00022
Rb3 0.00103 -0.00023 0.00014
Rb4 0.00044 0.00027 -0.00005
Rb5 0.00146 0.00114 -0.00500
Rb6 -0.01520 -0.01669 0.03273
Cs1 -0.00237 0.00401 -0.00287
Cs2 -0.00076 -0.00163 0.00100
Cs3 0.00042 0.00012 -0.00021
Cs4 0.00065 0.00024 -0.00011
Cs5 0.00026 -0.00152 -0.00129
Cl1 0.00288 0.00077 -0.00687
Cl2 0.00054 0.00173 -0.00072
Cl3 0.00013 -0.00130 0.00041
Cl4 0.00002 -0.00046 0.00039
Cl5 -0.00015 -0.00080 0.00138
Cl6 0.00089 -0.00009 0.00019
Cl7 -0.00189 0.00055 -0.00660
Cl8 -0.00013 -0.00006 0.00007
Cl9 -0.00113 -0.00129 0.00064
Cl10 -0.00043 -0.00053 0.00020
Cl11 0.00036 0.00112 -0.00196
Cl12 0.00045 -0.00134 0.00127
Cl13 0.00005 0.00028 0.00010
Cl14 -0.00009 0.00130 -0.00094
Cl15 -0.00092 -0.00101 -0.00020
Cl16 -0.00130 0.00250 0.00294
Cl17 -0.00228 0.00048 -0.00061
Cl18 -0.00154 0.00051 -0.00042
Au1 0.00047 0.00005 -0.00061
Au2 0.00072 0.00001 -0.00007
Au3 0.00041 0.00191 0.00035
Au4 0.00051 -0.00101 -0.00002
Au5 0.00021 0.00136 -0.00050
Au6 -0.00064 0.00033 0.00042
F1 0.00018 0.00090 -0.00037
F2 0.00096 -0.00099 0.00054
F3 0.00819 -0.00093 -0.00976
F4 0.00020 0.00083 -0.00013
F5 -0.00020 0.00156 0.00053
F6 0.00015 0.00081 -0.00320
F7 -0.00092 -0.00052 0.00072
F8 0.00059 0.00102 0.00175
F9 0.00174 -0.00106 0.00180
Tl1 -0.00056 -0.00070 -0.00253
Tl2 0.00223 0.01271 -0.00126
Tl3 0.00014 -0.00203 -0.00019
Tl4 -0.00075 0.00130 -0.00230
Tl5 0.00076 0.00041 0.00225
K1 0.00371 -0.00136 0.00145
K2 0.00066 0.00020 0.00054
K3 -0.00035 -0.00130 -0.00147
K4 0.00091 0.00045 -0.00063
K5 -0.00150 -0.00183 0.00006

Cs1 moved by 0.01500 0.00001 0.00002
Rb1 0.00068 -0.00093 -0.00075
Rb2 0.00114 -0.00036 0.00169
Rb3 0.00099 0.00015 -0.00057
Rb4 0.00352 -0.00115 -0.00153
Rb5 0.00074 0.00181 -0.00281
Rb6 -0.00106 -0.00020 0.00080
Cs1 -0.03109 0.00231 -0.00346
Cs2 -0.00064 -0.00105 0.00078
Cs3 0.00130 0.00014 0.00044
Cs4 0.00074 0.00011 0.00036
Cs5 0.00002 -0.00079 -0.00093
Cl1 0.00497 -0.00478 0.00044
Cl2 0.00301 0.00067 0.00276
Cl3 0.00623 -0.00575 0.00360
Cl4 0.00036 0.00044 0.00149
Cl5 0.00071 -0.00077 0.00200
Cl6 0.00030 0.00063 -0.00053
Cl7 -0.00012 0.00013 -0.00059
Cl8 -0.00051 -0.00039 -0.00008
Cl9 -0.00102 -0.00089 0.00046
Cl10 -0.00075 -0.00082 0.00057
Cl11 0.00235 0.00031 -0.00243
Cl12 -0.00042 -0.00117 0.00105
Cl13 -0.00021 0.00024 0.00016
Cl14 -0.00024 0.00023 -0.00019
Cl15 0.00185 -0.00083 -0.00283
Cl16 0.00129 0.00796 0.00151
Cl17 -0.00136 0.00011 -0.00082
Cl18 -0.00199 0.00047 -0.00051
Au1 0.00191 0.00005 0.00000
Au2 0.00070 0.00007 -0.00047
Au3 0.00025 0.00001 0.00047
Au4 0.00016 -0.00024 -0.00041
Au5 -0.00051 0.00117 -0.00142
Au6 0.00012 0.00065 0.00062
F1 -0.00045 0.00014 -0.00072
F2 0.00125 -0.00183 0.00121
F3 -0.00001 -0.00134 0.00069
F4 -0.00008 0.00061 -0.00004
F5 0.00001 0.00033 0.00000
F6 0.00027 0.00004 0.00028
F7 -0.00005 -0.00052 -0.00172
F8 0.00087 0.00069 0.00142
F9 0.00262 0.00226 0.00050
Tl1 -0.00066 -0.00059 -0.00296
Tl2 -0.00110 0.00087 -0.00161
Tl3 0.00050 -0.00133 0.00020
Tl4 0.00509 0.00206 0.00278
Tl5 0.00082 0.00067 0.00193
K1 0.00023 0.00035 -0.00043
K2 0.00040 0.00046 0.00024
K3 -0.00215 -0.00143 -0.00022
K4 0.00011 0.00006 -0.00059
K5 -0.00109 0.00097 0.00018

Cs1 moved by -0.01500 -0.00001 -0.00002
Rb1 -0.00254 0.00017 0.00049
Rb2 0.00157 0.00013 -0.00100
Rb3 0.00027 -0.00037 -0.00008
Rb4 -0.00309 0.00117 0.00110
Rb5 0.00012 0.00081 -0.00139
Rb6 0.00231 0.00133 -0.00189
Cs1 0.03052 -0.00252 0.00506
Cs2 0.00011 -0.00103 0.00033
Cs3 -0.00010 0.00089 0.00037
Cs4 0.00067 -0.00027 -0.00103
Cs5 -0.00037 -0.00034 -0.00017
Cl1 -0.00408 0.00598 0.00083
Cl2 -0.00209 -0.00022 -0.00301
Cl3 -0.00755 0.00456 -0.00422
Cl4 -0.00002 -0.00047 0.00045
Cl5 0.00013 -0.00064 0.00124
Cl6 0.00108 0.00086 0.00052
Cl7 0.00026 -0.00010 -0.00023
Cl8 0.00062 -0.00003 -0.00022
Cl9 -0.00105 -0.00117 -0.00034
Cl10 0.00102 -0.00044 0.00025
Cl11 -0.00287 0.00010 0.00223
Cl12 0.00212 -0.00085 -0.00006
Cl13 0.00089 0.00054 0.00030
Cl14 -0.00003 0.00008 0.00028
Cl15 -0.00333 -0.00043 0.00005
Cl16 -0.00363 -0.00196 0.00410
Cl17 -0.00154 0.00003 -0.00058
Cl18 -0.00055 0.00090 -0.00024
Au1 -0.00270 -0.00056 0.00120
Au2 0.00074 -0.00007 0.00035
Au3 0.00034 0.00011 0.00049
Au4 -0.00061 -0.00045 -0.00051
Au5 0.00125 0.00116 0.00073
Au6 -0.00176 -0.00049 0.00026
F1 -0.00021 0.00099 0.00050
F2 0.00021 -0.00128 0.00096
F3 -0.00028 -0.00089 0.00013
F4 -0.00009 0.00049 -0.00019
F5 0.00023 0.00061 -0.00088
F6 -0.00044 0.00149 -0.00080
F7 -0.00165 0.00025 0.00195
F8 -0.00009 0.00053 0.00106
F9 -0.00321 -0.00458 0.00010
Tl1 0.00081 -0.00146 -0.00396
Tl2 -0.00112 0.00071 -0.00079
Tl3 0.00029 -0.00233 -0.00034
Tl4 -0.00463 -0.00039 -0.00555
Tl5 -0.00049 0.00095 -0.00001
K1 -0.00064 -0.00118 0.00103
K2 0.00020 0.00063 0.00121
K3 0.00194 -0.00140 -0.00016
K4 0.00193 0.00110 -0.00046
K5 0.00114 -0.00064 0.00051

Cs1 moved by -0.00004 0.01500 0.00002
Rb1 -0.00159 -0.00069 0.00029
Rb2 0.00113 -0.00074 -0.00051
Rb3 0.00099 0.00068 -0.00044
Rb4 -0.00103 -0.00049 0.00064
Rb5 0.00087 0.00121 -0.00297
Rb6 0.00002 0.00216 -0.00483
Cs1 0.00212 -0.03727 0.00218
Cs2 -0.00021 -0.00102 0.00090
Cs3 0.00043 0.00121 0.00004
Cs4 0.00076 0.00012 0.00033
Cs5 -0.00046 0.00087 -0.00027
Cl1 -0.00413 0.00924 0.00113
Cl2 0.00080 0.00115 0.00015
Cl3 -0.00518 0.00484 -0.00285
Cl4 0.00041 -0.00069 0.00007
Cl5 0.00039 -0.00083 0.00165
Cl6 0.00058 0.00057 -0.00050
Cl7 0.00021 0.00006 0.00000
Cl8 -0.00001 -0.00060 -0.00025
Cl9 -0.00091 -0.00102 -0.00061
Cl10 0.00005 -0.00044 0.00059
Cl11 -0.00023 0.00165 -0.00033
Cl12 0.00066 -0.00047 0.00074
Cl13 0.00049 0.00038 -0.00021
Cl14 -0.00013 -0.00051 0.00038
Cl15 -0.00096 -0.00007 -0.00124
Cl16 0.00259 0.01123 -0.00003
Cl17 -0.00149 -0.00014 0.00007
Cl18 -0.00187 0.00036 -0.00072
Au1 0.00003 -0.00055 0.00069
Au2 0.00092 -0.00025 0.00069
Au3 0.00030 0.00003 0.00045
Au4 -0.00054 -0.00011 -0.00083
Au5 0.00045 0.00128 -0.00027
Au6 0.00106 0.00037 0.00132
F1 -0.00061 -0.00014 -0.00030
F2 0.00102 -0.00332 0.00151
F3 -0.00042 -0.00157 0.00106
F4 -0.00015 -0.00050 -0.00010
F5 0.00012 0.00009 -0.00045
F6 -0.00054 -0.00076 0.00112
F7 -0.00128 0.00056 -0.00126
F8 0.00039 -0.00072 0.00080
F9 -0.00046 0.00682 0.00006
Tl1 -0.00002 0.00080 -0.00246
Tl2 -0.00125 0.00184 -0.00175
Tl3 0.00082 -0.00088 0.00025
Tl4 0.00519 -0.00211 0.00164
Tl5 0.00010 0.00073 0.00100
K1 0.00029 -0.00051 -0.00058
K2 0.00025 0.00087 0.00086
K3 -0.00083 0.00061 0.00390
K4 0.00065 0.00286 -0.00115
K5 0.00023 0.00381 0.00039

Cs1 moved by 0.00004 -0.01500 -0.00002
Rb1 -0.00027 -0.00006 -0.00054
Rb2 0.00159 0.00052 0.00120
Rb3 0.00026 -0.00090 -0.00020
Rb4 0.00148 0.00048 -0.00109
Rb5 -0.00001 0.00140 -0.00123
Rb6 0.00125 -0.00105 0.00382
Cs1 -0.00289 0.03754 -0.00031
Cs2 -0.00032 -0.00106 0.00020
Cs3 0.00076 -0.00019 0.00077
Cs4 0.00065 -0.00029 -0.00101
Cs5 0.00012 -0.00200 -0.00084
Cl1 0.00525 -0.00827 0.00012
Cl2 0.00000 -0.00073 -0.00056
Cl3 0.00393 -0.00620 0.00231
Cl4 -0.00006 0.00066 0.00187
Cl5 0.00045 -0.00058 0.00159
Cl6 0.00080 0.00093 0.00048
Cl7 -0.00006 -0.00004 -0.00083
Cl8 0.00012 0.00018 -0.00005
Cl9 -0.00116 -0.00105 0.00073
Cl10 0.00021 -0.00083 0.00024
Cl11 -0.00026 -0.00124 0.00002
Cl12 0.00105 -0.00155 0.00024
Cl13 0.00019 0.00041 0.00069
Cl14 -0.00014 0.00081 -0.00029
Cl15 -0.00060 -0.00117 -0.00142
Cl16 -0.00468 -0.00496 0.00557
Cl17 -0.00140 0.00028 -0.00147
Cl18 -0.00066 0.00101 -0.00003
Au1 -0.00092 0.00002 0.00050
Au2 0.00052 0.00024 -0.00080
Au3 0.00030 0.00009 0.00052
Au4 0.00010 -0.00058 -0.00008
Au5 0.00029 0.00106 -0.00041
Au6 -0.00269 -0.00020 -0.00045
F1 -0.00005 0.00128 0.00008
F2 0.00043 0.00021 0.00066
F3 0.00013 -0.00067 -0.00024
F4 -0.00001 0.00160 -0.00013
F5 0.00012 0.00086 -0.00043
F6 0.00039 0.00230 -0.00166
F7 -0.00040 -0.00085 0.00149
F8 0.00040 0.00195 0.00169
F9 -0.00032 -0.00942 0.00042
Tl1 0.00017 -0.00283 -0.00445
Tl2 -0.00097 -0.00027 -0.00064
Tl3 -0.00003 -0.00279 -0.00039
Tl4 -0.00474 0.00384 -0.00438
Tl5 0.00023 0.00089 0.00091
K1 -0.00071 -0.00031 0.00117
K2 0.00035 0.00022 0.00058
K3 0.00064 -0.00347 -0.00436
K4 0.00139 -0.00168 0.00008
K5 -0.00018 -0.00353 0.00030

Cs1 moved by -0.00526 -0.00658 0.01241
Rb1 -0.00143 0.00021 -0.00038
Rb2 0.00215 -0.00038 0.00145
Rb3 0.00033 -0.00054 -0.00031
Rb4 -0.00140 0.00128 -0.00094
Rb5 -0.00026 0.00047 -0.00110
Rb6 0.00244 -0.00318 0.00313
Cs1 0.00589 0.01638 -0.01940
Cs2 0.00016 -0.00069 0.00150
Cs3 0.00069 0.00013 0.00065
Cs4 0.00083 0.00015 -0.00032
Cs5 -0.00019 -0.00101 -0.00054
Cl1 0.00050 -0.00051 0.00156
Cl2 0.00083 -0.00007 0.00196
Cl3 0.00254 -0.00408 0.00244
Cl4 0.00011 -0.00027 0.00117
Cl5 0.00021 -0.00055 0.00090
Cl6 0.00074 0.00076 0.00010
Cl7 -0.00006 0.00023 -0.00083
Cl8 0.00009 -0.00023 -0.00026
Cl9 -0.00088 -0.00147 -0.00022
Cl10 0.00055 -0.00048 0.00043
Cl11 -0.00325 -0.00065 0.00623
Cl12 0.00115 -0.00120 0.00088
Cl13 0.00066 0.00022 0.00010
Cl14 -0.00025 0.00053 -0.00008
Cl15 -0.00364 -0.00055 0.00102
Cl16 -0.00419 -0.00395 0.00493
Cl17 -0.00145 0.00082 -0.00175
Cl18 -0.00071 0.00078 -0.00017
Au1 -0.00053 0.00000 -0.00048
Au2 0.00068 0.00018 0.00000
Au3 0.00026 -0.00005 0.00050
Au4 -0.00026 -0.00051 -0.00026
Au5 0.00129 0.00105 0.00109
Au6 -0.00226 -0.00013 -0.00008
F1 -0.00044 0.00072 -0.00036
F2 0.00057 -0.00085 0.00134
F3 0.00028 0.00005 -0.00067
F4 -0.00013 0.00100 -0.00002
F5 0.00023 0.00093 -0.00109
F6 0.00012 0.00258 -0.00112
F7 -0.00222 -0.00102 -0.00006
F8 0.00039 0.00073 0.00127
F9 -0.00053 -0.00351 0.00239
Tl1 0.00037 -0.00137 -0.00440
Tl2 -0.00122 -0.00029 -0.00023
Tl3 0.00041 -0.00199 -0.00002
Tl4 -0.00012 0.00244 -0.00349
Tl5 0.00041 0.00058 0.00129
K1 -0.00127 -0.00167 0.00141
K2 -0.00014 0.00062 0.00162
K3 0.00035 0.00061 -0.00022
K4 0.00139 -0.00077 -0.00035
K5 0.00021 -0.00146 -0.00022

Cs1 moved by 0.00526 0.00658 -0.01241
Rb1 -0.00044 -0.00097 0.00013
Rb2 0.00055 0.00015 -0.00077
Rb3 0.00092 0.00032 -0.00034
Rb4 0.00184 -0.00127 0.00048
Rb5 0.00113 0.00215 -0.00311
Rb6 -0.00112 0.00422 -0.00413
Cs1 -0.00659 -0.01680 0.02049
Cs2 -0.00067 -0.00138 -0.00038
Cs3 0.00051 0.00090 0.00016
Cs4 0.00058 -0.00031 -0.00035
Cs5 -0.00016 -0.00011 -0.00056
Cl1 0.00027 0.00197 -0.00027
Cl2 -0.00002 0.00050 -0.00236
Cl3 -0.00365 0.00264 -0.00283
Cl4 0.00024 0.00025 0.00078
Cl5 0.00063 -0.00086 0.00235
Cl6 0.00063 0.00073 -0.00012
Cl7 0.00021 -0.00020 0.00000
Cl8 0.00001 -0.00019 -0.00004
Cl9 -0.00119 -0.00059 0.00033
Cl10 -0.00028 -0.00078 0.00040
Cl11 0.00254 0.00107 -0.00608
Cl12 0.00055 -0.00082 0.00011
Cl13 0.00002 0.00056 0.00037
Cl14 -0.00002 -0.00022 0.00017
Cl15 0.00227 -0.00073 -0.00392
Cl16 0.00196 0.01007 0.00072
Cl17 -0.00144 -0.00069 0.00035
Cl18 -0.00182 0.00059 -0.00058
Au1 -0.00036 -0.00053 0.00166
Au2 0.00076 -0.00018 -0.00012
Au3 0.00033 0.00017 0.00046
Au4 -0.00019 -0.00018 -0.00065
Au5 -0.00055 0.00128 -0.00179
Au6 0.00062 0.00030 0.00096
F1 -0.00023 0.00041 0.00013
F2 0.00089 -0.00226 0.00083
F3 -0.00058 -0.00227 0.00149
F4 -0.00004 0.00010 -0.00021
F5 0.00001 0.00001 0.00020
F6 -0.00028 -0.00103 0.00060
F7 0.00055 0.00076 0.00028
F8 0.00040 0.00049 0.00121
F9 -0.00001 0.00137 -0.00176
Tl1 -0.00022 -0.00067 -0.00252
Tl2 -0.00100 0.00186 -0.00216
Tl3 0.00038 -0.00167 -0.00011
Tl4 0.00065 -0.00074 0.00080
Tl5 -0.00008 0.00104 0.00062
K1 0.00084 0.00083 -0.00081
K2 0.00074 0.00047 -0.00017
K3 -0.00056 -0.00346 -0.00016
K4 0.00065 0.00195 -0.00070
K5 -0.00016 0.00179 0.00090

Cs2 moved by 0.01500 0.00001 0.00002
Rb1 -0.00157 -0.00066 -0.00062
Rb2 0.00169 -0.00030 0.00038
Rb3 0.00081 -0.00018 0.00036
Rb4 0.00109 -0.00007 0.00024
Rb5 0.00051 0.00345 -0.00271
Rb6 -0.00055 0.00071 -0.00035
Cs1 -0.00068 -0.00003 0.00108
Cs2 -0.03499 -0.00083 0.00528
Cs3 -0.00058 -0.00123 0.00274
Cs4 0.00156 0.00094 -0.00076
Cs5 0.00060 -0.00121 -0.00324
Cl1 0.00043 0.00101 0.00095
Cl2 0.00185 -0.00042 -0.00270
Cl3 -0.00081 -0.00070 -0.00053
Cl4 0.00026 0.00035 0.00015
Cl5 0.00006 -0.00067 0.00147
Cl6 0.00104 0.00070 0.00008
Cl7 0.00038 0.00036 -0.00035
Cl8 0.00190 0.00023 0.00123
Cl9 0.00358 -0.00433 -0.00228
Cl10 -0.00015 -0.00059 0.00058
Cl11 0.00256 0.00110 0.00085
Cl12 0.00075 -0.00111 0.00071
Cl13 -0.00170 0.00003 0.00047
Cl14 0.00002 0.00022 0.00020
Cl15 -0.00083 -0.00055 -0.00117
Cl16 -0.00107 0.00277 0.00314
Cl17 -0.00308 -0.00014 -0.00105
Cl18 -0.00123 0.00064 -0.00039
Au1 0.00019 -0.00016 -0.00002
Au2 0.00136 -0.00066 0.00170
Au3 0.00057 0.00014 0.00036
Au4 -0.00028 -0.00037 -0.00045
Au5 0.00058 0.00106 -0.00026
Au6 -0.00099 0.00021 0.00032
F1 0.00377 -0.00220 0.00183
F2 0.00053 -0.00183 0.00144
F3 -0.00003 -0.00187 0.00023
F4 -0.00032 0.00134 -0.00176
F5 0.00782 0.00487 -0.00503
F6 -0.00024 0.00059 -0.00062
F7 -0.00125 -0.00052 0.00002
F8 -0.00221 0.00116 0.00159
F9 -0.00069 -0.00142 -0.00011
Tl1 -0.00058 -0.00080 -0.00370
Tl2 -0.00110 0.00067 -0.00123
Tl3 0.00521 0.00024 0.00396
Tl4 0.00039 0.00126 -0.00109
Tl5 0.00424 -0.00155 -0.00161
K1 0.00057 0.00019 0.00057
K2 0.00734 0.00104 0.00015
K3 0.00107 -0.00139 -0.00051
K4 0.00174 0.00036 -0.00032
K5 0.00047 0.00017 0.00080

Cs2 moved by -0.01500 -0.00001 -0.00002
Rb1 -0.00029 -0.00010 0.00036
Rb2 0.00102 0.00007 0.00031
Rb3 0.00044 -0.00004 -0.00100
Rb4 -0.00065 0.00007 -0.00069
Rb5 0.00036 -0.00084 -0.00149
Rb6 0.00181 0.00041 -0.00071
Cs1 0.00006 -0.00014 0.00033
Cs2 0.03458 -0.00082 -0.00461
Cs3 0.00175 0.00225 -0.00192
Cs4 -0.00015 -0.00109 0.00008
Cs5 -0.00093 0.00010 0.00215
Cl1 0.00034 0.00041 0.00034
Cl2 -0.00102 0.00083 0.00220
Cl3 -0.00024 -0.00077 0.00012
Cl4 0.00008 -0.00038 0.00179
Cl5 0.00077 -0.00074 0.00177
Cl6 0.00033 0.00081 -0.00009
Cl7 -0.00023 -0.00033 -0.00048
Cl8 -0.00179 -0.00066 -0.00151
Cl9 -0.00587 0.00249 0.00248
Cl10 0.00042 -0.00068 0.00026
Cl11 -0.00319 -0.00078 -0.00131
Cl12 0.00095 -0.00091 0.00027
Cl13 0.00237 0.00076 0.00001
Cl14 -0.00029 0.00009 -0.00010
Cl15 -0.00071 -0.00070 -0.00151
Cl16 -0.00132 0.00309 0.00249
Cl17 0.00018 0.00029 -0.00035
Cl18 -0.00131 0.00073 -0.00036
Au1 -0.00108 -0.00037 0.00120
Au2 0.00007 0.00067 -0.00183
Au3 0.00003 -0.00004 0.00061
Au4 -0.00016 -0.00032 -0.00046
Au5 0.00015 0.00127 -0.00042
Au6 -0.00065 -0.00005 0.00056
F1 -0.00395 0.00308 -0.00188
F2 0.00093 -0.00128 0.00072
F3 -0.00027 -0.00036 0.00060
F4 0.00015 -0.00024 0.00151
F5 -0.00784 -0.00423 0.00451
F6 0.00008 0.00094 0.00010
F7 -0.00043 0.00025 0.00020
F8 0.00299 0.00006 0.00088
F9 0.00019 -0.00070 0.00079
Tl1 0.00074 -0.00125 -0.00320
Tl2 -0.00112 0.00090 -0.00117
Tl3 -0.00435 -0.00386 -0.00401
Tl4 0.00009 0.00044 -0.00163
Tl5 -0.00386 0.00312 0.00347
K1 -0.00098 -0.00102 0.00001
K2 -0.00684 0.00004 0.00131
K3 -0.00126 -0.00145 0.00010
K4 0.00031 0.00081 -0.00073
K5 -0.00041 0.00015 -0.00010

Cs2 moved by -0.00004 0.01500 0.00002
Rb1 -0.00121 0.00042 0.00101
Rb2 0.00130 0.00044 0.00039
Rb3 0.00061 -0.00011 -0.00027
Rb4 0.00024 -0.00032 -0.00023
Rb5 0.00145 0.00386 -0.00292
Rb6 0.00052 0.00221 0.00100
Cs1 -0.00032 -0.00006 0.00113
Cs2 -0.00001 -0.02121 0.00140
Cs3 -0.00090 0.00142 -0.00265
Cs4 0.00146 0.00019 -0.00072
Cs5 0.00021 -0.00163 -0.00150
Cl1 0.00057 0.00069 0.00019
Cl2 -0.00037 0.00069 0.00117
Cl3 -0.00039 -0.00115 -0.00010
Cl4 0.00032 -0.00012 0.00151
Cl5 0.00049 -0.00100 0.00166
Cl6 0.00096 0.00112 0.00005
Cl7 0.00021 -0.00275 -0.00039
Cl8 0.00035 0.00149 0.00226
Cl9 -0.00518 0.00255 0.00206
Cl10 0.00012 -0.00080 0.00015
Cl11 0.00077 0.00193 0.00061
Cl12 0.00087 -0.00126 0.00045
Cl13 0.00040 0.00137 0.00032
Cl14 -0.00023 -0.00026 0.00013
Cl15 -0.00076 -0.00102 -0.00151
Cl16 -0.00134 0.00310 0.00330
Cl17 -0.00166 -0.00025 -0.00057
Cl18 -0.00133 0.00078 0.00000
Au1 -0.00054 -0.00007 0.00086
Au2 0.00019 0.00055 -0.00143
Au3 0.00054 0.00279 0.00055
Au4 -0.00014 -0.00029 -0.00053
Au5 0.00036 0.00134 -0.00032
Au6 -0.00096 0.00001 0.00049
F1 -0.00201 0.00366 -0.00089
F2 0.00084 -0.00235 0.00229
F3 -0.00045 -0.00332 -0.00025
F4 0.00015 0.00133 -0.00018
F5 0.00483 0.00746 -0.00493
F6 -0.00007 0.00009 -0.00011
F7 -0.00092 -0.00036 -0.00006
F8 -0.00006 0.00112 0.00126
F9 -0.00052 -0.00102 0.00006
Tl1 0.00011 -0.00023 -0.00526
Tl2 -0.00131 0.00257 -0.00115
Tl3 0.00079 -0.00382 -0.00033
Tl4 0.00068 0.00101 -0.00097
Tl5 -0.00155 0.00100 0.00201
K1 0.00013 0.00017 0.00061
K2 0.00201 -0.00132 0.00075
K3 -0.00038 -0.00133 0.00015
K4 0.00104 0.00040 -0.00097
K5 0.00010 0.00030 0.00040

Cs2 moved by 0.00004 -0.01500 -0.00002
Rb1 -0.00066 -0.00117 -0.00125
Rb2 0.00141 -0.00066 0.00030
Rb3 0.00064 -0.00011 -0.00038
Rb4 0.00020 0.00032 -0.00022
Rb5 -0.00060 -0.00125 -0.00127
Rb6 0.00075 -0.00111 -0.00208
Cs1 -0.00030 -0.00010 0.00028
Cs2 -0.00020 0.01893 -0.00062
Cs3 0.00211 -0.00038 0.00348
Cs4 -0.00004 -0.00036 0.00004
Cs5 -0.00055 0.00051 0.00038
Cl1 0.00021 0.00073 0.00109
Cl2 0.00117 -0.00025 -0.00160
Cl3 -0.00066 -0.00031 -0.00030
Cl4 0.00002 0.00010 0.00044
Cl5 0.00035 -0.00041 0.00159
Cl6 0.00045 0.00057 -0.00005
Cl7 -0.00007 0.00278 -0.00044
Cl8 -0.00025 -0.00192 -0.00254
Cl9 0.00294 -0.00451 -0.00189
Cl10 0.00014 -0.00047 0.00068
Cl11 -0.00130 -0.00153 -0.00096
Cl12 0.00084 -0.00076 0.00052
Cl13 0.00028 -0.00058 0.00015
Cl14 -0.00004 0.00056 -0.00003
Cl15 -0.00078 -0.00023 -0.00117
Cl16 -0.00105 0.00276 0.00233
Cl17 -0.00123 0.00038 -0.00083
Cl18 -0.00121 0.00059 -0.00075
Au1 -0.00035 -0.00046 0.00033
Au2 0.00123 -0.00054 0.00130
Au3 0.00005 -0.00267 0.00042
Au4 -0.00030 -0.00040 -0.00039
Au5 0.00038 0.00100 -0.00037
Au6 -0.00068 0.00015 0.00039
F1 0.00148 -0.00254 0.00070
F2 0.00062 -0.00077 -0.00011
F3 0.00017 0.00110 0.00108
F4 -0.00032 -0.00024 -0.00004
F5 -0.00485 -0.00663 0.00431
F6 -0.00009 0.00144 -0.00040
F7 -0.00076 0.00009 0.00029
F8 0.00085 0.00011 0.00123
F9 0.00001 -0.00110 0.00062
Tl1 0.00004 -0.00181 -0.00168
Tl2 -0.00092 -0.00099 -0.00125
Tl3 -0.00003 0.00014 0.00018
Tl4 -0.00019 0.00068 -0.00174
Tl5 0.00188 0.00064 -0.00009
K1 -0.00055 -0.00100 -0.00003
K2 -0.00139 0.00241 0.00069
K3 0.00018 -0.00152 -0.00055
K4 0.00101 0.00078 -0.00009
K5 -0.00005 0.00002 0.00028

Cs2 moved by -0.00526 -0.00658 0.01241
Rb1 -0.00109 0.00070 0.00006
Rb2 0.00135 -0.00027 0.00020
Rb3 0.00099 -0.00009 0.00052
Rb4 0.00027 -0.00016 0.00007
Rb5 -0.00055 -0.00220 -0.00171
Rb6 0.00097 0.00145 -0.00088
Cs1 0.00001 0.00018 0.00156
Cs2 0.01641 0.00898 -0.03000
Cs3 0.00338 -0.00211 0.00304
Cs4 -0.00022 -0.00090 -0.00036
Cs5 -0.00272 0.00050 0.00350
Cl1 0.00060 -0.00005 0.00012
Cl2 -0.00111 0.00110 0.00347
Cl3 -0.00089 -0.00023 -0.00050
Cl4 -0.00017 0.00017 0.00099
Cl5 0.00044 -0.00055 0.00159
Cl6 0.00049 0.00094 0.00014
Cl7 -0.00011 0.00127 -0.00014
Cl8 -0.00016 0.00037 0.00556
Cl9 -0.00229 -0.00038 0.00150
Cl10 0.00022 -0.00089 0.00020
Cl11 -0.00100 -0.00033 0.00096
Cl12 0.00124 -0.00072 -0.00031
Cl13 0.00110 0.00022 0.00080
Cl14 0.00002 0.00036 -0.00014
Cl15 -0.00063 -0.00045 -0.00136
Cl16 -0.00112 0.00319 0.00199
Cl17 -0.00041 0.00036 -0.00014
Cl18 -0.00098 0.00100 -0.00089
Au1 -0.00146 -0.00053 0.00212
Au2 0.00101 -0.00025 -0.00059
Au3 0.00003 -0.00116 0.00088
Au4 -0.00025 -0.00037 -0.00041
Au5 0.00031 0.00110 -0.00042
Au6 -0.00079 -0.00018 0.00035
F1 0.00058 -0.00047 0.00240
F2 0.00076 -0.00008 -0.00122
F3 -0.00016 -0.00008 0.00138
F4 -0.00087 0.00000 0.00009
F5 -0.00946 -0.00831 0.01071
F6 -0.00027 0.00077 -0.00049
F7 -0.00080 -0.00002 0.00049
F8 0.00132 0.00020 0.00097
F9 -0.00027 -0.00132 0.00024
Tl1 0.00055 -0.00267 -0.00099
Tl2 -0.00102 0.00001 -0.00131
Tl3 0.00130 -0.00141 -0.00166
Tl4 0.00037 0.00104 -0.00155
Tl5 -0.00118 0.00183 -0.00011
K1 -0.00026 -0.00030 -0.00007
K2 -0.00410 0.00125 -0.00101
K3 -0.00029 -0.00110 -0.00021
K4 0.00095 0.00039 -0.00012
K5 -0.00004 0.00025 0.00066

Cs2 moved by 0.00526 0.00658 -0.01241
Rb1 -0.00077 -0.00146 -0.00032
Rb2 0.00135 0.00005 0.00049
Rb3 0.00026 -0.00012 -0.00116
Rb4 0.00018 0.00017 -0.00051
Rb5 0.00140 0.00477 -0.00250
Rb6 0.00029 -0.00034 -0.00018
Cs1 -0.00063 -0.00035 -0.00016
Cs2 -0.01625 -0.01037 0.03033
Cs3 -0.00213 0.00312 -0.00222
Cs4 0.00163 0.00074 -0.00030
Cs5 0.00234 -0.00160 -0.00455
Cl1 0.00018 0.00147 0.00116
Cl2 0.00204 -0.00074 -0.00413
Cl3 -0.00016 -0.00123 0.00010
Cl4 0.00051 -0.00020 0.00095
Cl5 0.00039 -0.00086 0.00165
Cl6 0.00089 0.00059 -0.00015
Cl7 0.00025 -0.00124 -0.00068
Cl8 0.00032 -0.00071 -0.00566
Cl9 0.00023 -0.00169 -0.00140
Cl10 0.00004 -0.00038 0.00063
Cl11 0.00051 0.00074 -0.00127
Cl12 0.00047 -0.00129 0.00129
Cl13 -0.00042 0.00057 -0.00033
Cl14 -0.00029 -0.00006 0.00023
Cl15 -0.00091 -0.00079 -0.00132
Cl16 -0.00126 0.00268 0.00364
Cl17 -0.00247 -0.00022 -0.00126
Cl18 -0.00156 0.00037 0.00014
Au1 0.00058 -0.00001 -0.00094
Au2 0.00042 0.00024 0.00048
Au3 0.00057 0.00127 0.00009
Au4 -0.00019 -0.00031 -0.00051
Au5 0.00043 0.00123 -0.00027
Au6 -0.00085 0.00034 0.00053
F1 -0.00122 0.00160 -0.00264
F2 0.00071 -0.00304 0.00341
F3 -0.00013 -0.00215 -0.00055
F4 0.00070 0.00109 -0.00031
F5 0.00885 0.00855 -0.01079
F6 0.00011 0.00076 -0.00003
F7 -0.00088 -0.00025 -0.00027
F8 -0.00051 0.00102 0.00151
F9 -0.00022 -0.00079 0.00044
Tl1 -0.00041 0.00065 -0.00594
Tl2 -0.00120 0.00156 -0.00109
Tl3 -0.00055 -0.00227 0.00149
Tl4 0.00012 0.00065 -0.00117
Tl5 0.00150 -0.00020 0.00205
K1 -0.00016 -0.00053 0.00066
K2 0.00466 -0.00014 0.00242
K3 0.00009 -0.00175 -0.00019
K4 0.00108 0.00079 -0.00093
K5 0.00008 0.00008 0.00003

Cs3 moved by 0.01500 0.00001 0.00002
Rb1 -0.00098 -0.00035 -0.00007
Rb2 0.00164 -0.00111 -0.00071
Rb3 -0.00092 0.00085 0.00116
Rb4 -0.00057 -0.00011 0.00019
Rb5 0.00364 0.00386 -0.00026
Rb6 0.00067 0.00063 -0.00025
Cs1 0.00039 -0.00025 0.00102
Cs2 -0.00142 -0.00255 0.00258
Cs3 -0.02221 -0.00673 0.00730
Cs4 0.00063 0.00004 -0.00112
Cs5 0.00223 -0.00220 -0.00170
Cl1 -0.00001 0.00095 0.00072
Cl2 0.00036 -0.00007 0.00022
Cl3 0.00357 -0.00330 0.00037
Cl4 -0.00014 0.00009 -0.00016
Cl5 0.00034 -0.00063 0.00158
Cl6 0.00076 0.00070 0.00008
Cl7 0.00017 0.00053 0.00041
Cl8 0.00211 -0.00105 -0.00032
Cl9 -0.00122 -0.00085 -0.00036
Cl10 0.00026 -0.00067 0.00063
Cl11 -0.00051 0.00027 -0.00056
Cl12 0.00119 -0.00100 0.00072
Cl13 0.00003 0.00013 0.00068
Cl14 -0.00006 0.00031 0.00014
Cl15 -0.00109 -0.00087 -0.00145
Cl16 -0.00224 0.00275 0.00296
Cl17 -0.00282 0.00027 -0.00016
Cl18 -0.00069 0.00054 -0.00381
Au1 -0.00003 -0.00020 0.00017
Au2 0.00068 -0.00010 0.00064
Au3 0.00057 0.00029 0.00051
Au4 -0.00032 -0.00041 -0.00042
Au5 0.00051 0.00116 -0.00015
Au6 0.00075 0.00080 0.00005
F1 0.00316 0.00294 -0.00391
F2 -0.00041 -0.00146 0.00044
F3 -0.00024 -0.00167 -0.00043
F4 0.00626 0.00251 0.00231
F5 -0.00306 0.00226 -0.00252
F6 -0.00025 0.00071 -0.00078
F7 -0.00090 -0.00018 0.00032
F8 -0.00116 0.00019 0.00138
F9 -0.00036 -0.00148 0.00019
Tl1 0.00098 -0.00145 -0.00341
Tl2 -0.00100 0.00106 -0.00076
Tl3 0.00167 0.00395 -0.00285
Tl4 -0.00032 0.00052 -0.00141
Tl5 0.00096 0.00040 -0.00160
K1 0.00005 -0.00041 0.00038
K2 0.00150 0.00028 0.00101
K3 0.00044 -0.00119 -0.00021
K4 0.00647 0.00052 0.00026
K5 0.00093 0.00080 0.00094

Cs3 moved by -0.01500 -0.00001 -0.00002
Rb1 -0.00088 -0.00040 -0.00019
Rb2 0.00107 0.00089 0.00140
Rb3 0.00216 -0.00108 -0.00181
Rb4 0.00101 0.00013 -0.00065
Rb5 -0.00283 -0.00129 -0.00398
Rb6 0.00060 0.00047 -0.00081
Cs1 -0.00101 0.00008 0.00038
Cs2 0.00092 0.00048 -0.00147
Cs3 0.02294 0.00752 -0.00658
Cs4 0.00078 -0.00021 0.00044
Cs5 -0.00259 0.00110 0.00061
Cl1 0.00078 0.00047 0.00057
Cl2 0.00043 0.00050 -0.00063
Cl3 -0.00447 0.00162 -0.00072
Cl4 0.00049 -0.00011 0.00210
Cl5 0.00050 -0.00077 0.00166
Cl6 0.00061 0.00079 -0.00010
Cl7 -0.00001 -0.00049 -0.00121
Cl8 -0.00200 0.00062 0.00002
Cl9 -0.00085 -0.00122 0.00047
Cl10 0.00000 -0.00059 0.00021
Cl11 0.00002 0.00014 0.00026
Cl12 0.00051 -0.00104 0.00028
Cl13 0.00065 0.00065 -0.00020
Cl14 -0.00020 0.00000 -0.00005
Cl15 -0.00045 -0.00037 -0.00123
Cl16 -0.00015 0.00311 0.00267
Cl17 -0.00007 -0.00013 -0.00122
Cl18 -0.00183 0.00083 0.00310
Au1 -0.00084 -0.00033 0.00100
Au2 0.00076 0.00009 -0.00076
Au3 0.00003 -0.00016 0.00045
Au4 -0.00013 -0.00027 -0.00049
Au5 0.00023 0.00117 -0.00054
Au6 -0.00242 -0.00065 0.00088
F1 -0.00380 -0.00171 0.00352
F2 0.00187 -0.00165 0.00172
F3 -0.00006 -0.00056 0.00126
F4 -0.00607 -0.00106 -0.00240
F5 0.00325 -0.00132 0.00164
F6 0.00009 0.00083 0.00026
F7 -0.00078 -0.00010 -0.00009
F8 0.00195 0.00102 0.00110
F9 -0.00013 -0.00064 0.00049
Tl1 -0.00084 -0.00059 -0.00350
Tl2 -0.00122 0.00051 -0.00163
Tl3 -0.00090 -0.00758 0.00268
Tl4 0.00080 0.00118 -0.00131
Tl5 -0.00064 0.00122 0.00351
K1 -0.00047 -0.00042 0.00020
K2 -0.00091 0.00081 0.00043
K3 -0.00064 -0.00166 -0.00020
K4 -0.00436 0.00064 -0.00130
K5 -0.00088 -0.00046 -0.00025

Cs3 moved by -0.00004 0.01500 0.00002
Rb1 -0.00129 0.00120 -0.00004
Rb2 0.00022 0.00076 0.00168
Rb3 0.00132 0.00177 0.00414
Rb4 0.00005 0.00075 -0.00239
Rb5 0.00251 0.00086 -0.00121
Rb6 0.00076 0.00050 -0.00003
Cs1 -0.00068 0.00062 0.00044
Cs2 -0.00200 -0.00014 -0.00288
Cs3 -0.00664 -0.03380 -0.00145
Cs4 0.00066 0.00039 -0.00073
Cs5 -0.00187 -0.00057 0.00031
Cl1 0.00048 0.00007 0.00035
Cl2 -0.00005 0.00016 0.00073
Cl3 -0.00273 0.00175 -0.00064
Cl4 0.00016 0.00024 0.00112
Cl5 0.00040 -0.00071 0.00113
Cl6 0.00067 -0.00046 -0.00006
Cl7 0.00083 0.00373 0.00542
Cl8 -0.00113 0.00685 0.00010
Cl9 -0.00089 -0.00139 0.00041
Cl10 0.00020 -0.00116 0.00034
Cl11 -0.00001 0.00027 0.00045
Cl12 0.00030 -0.00019 0.00140
Cl13 0.00004 0.00066 0.00128
Cl14 0.00009 0.00023 -0.00035
Cl15 -0.00092 -0.00088 -0.00154
Cl16 -0.00139 0.00323 0.00296
Cl17 -0.00142 0.00068 -0.00097
Cl18 -0.00131 0.00103 0.00030
Au1 0.00056 -0.00027 -0.00078
Au2 0.00072 0.00017 -0.00033
Au3 0.00041 0.00178 0.00080
Au4 -0.00027 -0.00055 -0.00045
Au5 0.00053 0.00118 -0.00010
Au6 -0.00049 -0.00017 0.00006
F1 0.00150 0.00502 -0.00357
F2 0.00060 -0.00092 0.00040
F3 -0.00061 -0.00139 -0.00023
F4 0.00242 0.00432 0.00166
F5 0.00153 0.00252 0.00013
F6 -0.00073 0.00071 -0.00128
F7 -0.00070 -0.00106 0.00003
F8 -0.00077 0.00073 0.00123
F9 0.00007 -0.00219 0.00035
Tl1 0.00033 -0.00141 -0.00335
Tl2 -0.00074 0.00087 -0.00045
Tl3 0.00550 0.00352 -0.00364
Tl4 -0.00011 0.00296 -0.00133
Tl5 0.00094 -0.00059 -0.00078
K1 -0.00003 -0.00033 0.00058
K2 0.00023 0.00029 0.00031
K3 0.00020 -0.00062 -0.00016
K4 0.00179 -0.00175 -0.00043
K5 0.00080 0.00078 0.00107

Cs3 moved by 0.00004 -0.01500 -0.00002
Rb1 -0.00059 -0.00195 -0.00022
Rb2 0.00250 -0.00098 -0.00100
Rb3 -0.00006 -0.00199 -0.00473
Rb4 0.00039 -0.00074 0.00195
Rb5 -0.00165 0.00178 -0.00299
Rb6 0.00051 0.00061 -0.00103
Cs1 0.00007 -0.00078 0.00096
Cs2 0.00146 -0.00195 0.00397
Cs3 0.00744 0.03436 0.00255
Cs4 0.00075 -0.00055 0.00004
Cs5 0.00152 -0.00056 -0.00141
Cl1 0.00030 0.00136 0.00094
Cl2 0.00084 0.00027 -0.00114
Cl3 0.00187 -0.00341 0.00029
Cl4 0.00018 -0.00026 0.00082
Cl5 0.00044 -0.00070 0.00212
Cl6 0.00071 0.00195 0.00005
Cl7 -0.00071 -0.00382 -0.00649
Cl8 0.00113 -0.00669 -0.00039
Cl9 -0.00118 -0.00068 -0.00029
Cl10 0.00007 -0.00011 0.00048
Cl11 -0.00047 0.00014 -0.00076
Cl12 0.00137 -0.00195 -0.00039
Cl13 0.00064 0.00013 -0.00080
Cl14 -0.00036 0.00008 0.00044
Cl15 -0.00063 -0.00036 -0.00114
Cl16 -0.00100 0.00263 0.00267
Cl17 -0.00147 -0.00054 -0.00043
Cl18 -0.00123 0.00032 -0.00108
Au1 -0.00145 -0.00026 0.00198
Au2 0.00072 -0.00018 0.00020
Au3 0.00019 -0.00166 0.00016
Au4 -0.00017 -0.00014 -0.00046
Au5 0.00021 0.00116 -0.00059
Au6 -0.00114 0.00034 0.00082
F1 -0.00206 -0.00385 0.00317
F2 0.00086 -0.00219 0.00177
F3 0.00032 -0.00084 0.00105
F4 -0.00233 -0.00302 -0.00180
F5 -0.00133 -0.00155 -0.00103
F6 0.00057 0.00082 0.00076
F7 -0.00098 0.00079 0.00021
F8 0.00155 0.00050 0.00125
F9 -0.00058 0.00007 0.00032
Tl1 -0.00018 -0.00064 -0.00357
Tl2 -0.00149 0.00071 -0.00194
Tl3 -0.00464 -0.00715 0.00346
Tl4 0.00061 -0.00126 -0.00139
Tl5 -0.00062 0.00221 0.00271
K1 -0.00039 -0.00050 0.00001
K2 0.00038 0.00080 0.00115
K3 -0.00039 -0.00222 -0.00024
K4 0.00024 0.00292 -0.00062
K5 -0.00074 -0.00045 -0.00037

Cs3 moved by -0.00526 -0.00658 0.01241
Rb1 -0.00070 -0.00118 -0.00040
Rb2 0.00096 0.00078 0.00016
Rb3 0.00158 0.00156 -0.00090
Rb4 0.00098 -0.00175 0.00188
Rb5 -0.00026 0.00146 -0.00384
Rb6 0.00075 0.00067 -0.00008
Cs1 -0.00037 -0.00064 0.00079
Cs2 0.00281 -0.00342 0.00344
Cs3 0.01728 0.01606 -0.03414
Cs4 0.00047 -0.00035 0.00099
Cs5 -0.00064 0.00031 -0.00122
Cl1 0.00053 0.00088 0.00065
Cl2 0.00081 0.00071 -0.00164
Cl3 -0.00036 -0.00127 0.00103
Cl4 -0.00032 -0.00005 -0.00008
Cl5 0.00041 -0.00085 0.00146
Cl6 0.00067 0.00073 -0.00018
Cl7 0.00056 0.00265 0.00422
Cl8 -0.00034 -0.00287 0.00110
Cl9 -0.00121 -0.00069 -0.00029
Cl10 0.00025 -0.00046 0.00006
Cl11 -0.00062 0.00033 -0.00083
Cl12 0.00104 -0.00116 0.00044
Cl13 0.00110 0.00133 -0.00089
Cl14 -0.00010 -0.00023 -0.00015
Cl15 -0.00068 -0.00048 -0.00115
Cl16 -0.00019 0.00315 0.00295
Cl17 -0.00055 -0.00045 -0.00059
Cl18 -0.00365 0.00118 0.00985
Au1 -0.00130 -0.00045 0.00189
Au2 0.00065 -0.00021 0.00071
Au3 0.00028 0.00082 0.00061
Au4 -0.00019 -0.00033 -0.00054
Au5 0.00037 0.00118 -0.00041
Au6 -0.00357 -0.00119 0.00046
F1 -0.00416 -0.00427 0.00934
F2 0.00108 -0.00203 0.00157
F3 -0.00034 -0.00151 0.00047
F4 -0.00253 -0.00174 0.00141
F5 -0.00104 -0.00053 0.00116
F6 -0.00021 0.00064 -0.00018
F7 -0.00088 0.00021 0.00012
F8 0.00175 0.00055 0.00165
F9 -0.00025 -0.00034 0.00062
Tl1 -0.00047 -0.00049 -0.00295
Tl2 -0.00101 0.00113 -0.00106
Tl3 -0.00435 -0.00898 -0.00034
Tl4 0.00059 -0.00025 -0.00167
Tl5 -0.00264 0.00181 0.00584
K1 -0.00038 -0.00023 0.00045
K2 0.00011 0.00050 0.00083
K3 -0.00058 -0.00197 -0.00028
K4 -0.00072 0.00171 -0.00202
K5 -0.00041 0.00004 -0.00034

Cs3 moved by 0.00526 0.00658 -0.01241
Rb1 -0.00117 0.00042 0.00015
Rb2 0.00174 -0.00100 0.00054
Rb3 -0.00033 -0.00179 0.00023
Rb4 -0.00052 0.00174 -0.00232
Rb5 0.00114 0.00118 -0.00036
Rb6 0.00052 0.00044 -0.00098
Cs1 -0.00026 0.00047 0.00060
Cs2 -0.00339 0.00137 -0.00235
Cs3 -0.01638 -0.01563 0.03536
Cs4 0.00093 0.00019 -0.00166
Cs5 0.00031 -0.00144 0.00010
Cl1 0.00025 0.00054 0.00063
Cl2 -0.00001 -0.00029 0.00123
Cl3 -0.00067 -0.00021 -0.00143
Cl4 0.00066 0.00002 0.00202
Cl5 0.00043 -0.00055 0.00178
Cl6 0.00071 0.00076 0.00016
Cl7 -0.00044 -0.00272 -0.00508
Cl8 0.00043 0.00250 -0.00139
Cl9 -0.00085 -0.00138 0.00040
Cl10 0.00001 -0.00080 0.00077
Cl11 0.00013 0.00008 0.00052
Cl12 0.00063 -0.00094 0.00058
Cl13 -0.00042 -0.00055 0.00136
Cl14 -0.00016 0.00053 0.00024
Cl15 -0.00086 -0.00077 -0.00153
Cl16 -0.00218 0.00272 0.00269
Cl17 -0.00235 0.00060 -0.00082
Cl18 0.00092 0.00023 -0.01005
Au1 0.00042 -0.00008 -0.00071
Au2 0.00079 0.00020 -0.00083
Au3 0.00032 -0.00069 0.00034
Au4 -0.00025 -0.00036 -0.00037
Au5 0.00037 0.00116 -0.00028
Au6 0.00187 0.00132 0.00046
F1 0.00400 0.00591 -0.01052
F2 0.00038 -0.00109 0.00061
F3 0.00004 -0.00072 0.00034
F4 0.00244 0.00292 -0.00162
F5 0.00124 0.00150 -0.00207
F6 0.00005 0.00089 -0.00034
F7 -0.00080 -0.00049 0.00010
F8 -0.00097 0.00067 0.00082
F9 -0.00025 -0.00178 0.00006
Tl1 0.00061 -0.00154 -0.00397
Tl2 -0.00121 0.00046 -0.00134
Tl3 0.00521 0.00543 0.00026
Tl4 -0.00010 0.00196 -0.00104
Tl5 0.00301 -0.00021 -0.00399
K1 -0.00004 -0.00060 0.00014
K2 0.00049 0.00058 0.00063
K3 0.00039 -0.00087 -0.00012
K4 0.00274 -0.00055 0.00098
K5 0.00046 0.00028 0.00103

Cs4 moved by 0.01500 0.00001 0.00002
Rb1 -0.00046 -0.00038 -0.00050
Rb2 0.00005 0.00030 0.00055
Rb3 0.00078 0.00019 -0.00101
Rb4 0.00063 -0.00056 -0.00102
Rb5 0.00086 0.00142 -0.00205
Rb6 0.00091 0.00045 -0.00041
Cs1 -0.00027 -0.00003 0.00089
Cs2 0.00060 -0.00029 0.00020
Cs3 0.00052 0.00047 0.00007
Cs4 -0.02388 0.00132 0.00418
Cs5 -0.00020 -0.00061 -0.00029
Cl1 0.00021 0.00083 0.00031
Cl2 0.00061 -0.00026 -0.00046
Cl3 -0.00042 -0.00059 -0.00012
Cl4 -0.00098 -0.00008 0.00116
Cl5 0.00447 0.00418 -0.00008
Cl6 0.00990 0.00106 -0.00475
Cl7 0.00019 0.00090 -0.00042
Cl8 0.00031 -0.00045 0.00017
Cl9 -0.00179 -0.00092 -0.00016
Cl10 0.00047 -0.00048 0.00049
Cl11 -0.00065 0.00028 -0.00019
Cl12 0.00086 -0.00095 0.00067
Cl13 0.00409 -0.00458 -0.00021
Cl14 0.00149 -0.00074 0.00059
Cl15 -0.00132 -0.00066 -0.00186
Cl16 -0.00084 0.00286 0.00240
Cl17 -0.00137 -0.00008 -0.00087
Cl18 0.00085 0.00095 -0.00542
Au1 -0.00053 -0.00028 0.00070
Au2 0.00052 -0.00007 0.00007
Au3 0.00057 -0.00214 0.00032
Au4 -0.00098 -0.00086 -0.00029
Au5 0.00123 0.00122 0.00101
Au6 -0.00163 -0.00029 0.00057
F1 0.00012 0.00045 -0.00010
F2 0.00046 -0.00057 -0.00022
F3 -0.00070 -0.00114 0.00043
F4 -0.00022 0.00047 0.00017
F5 -0.00029 0.00036 -0.00032
F6 -0.00046 0.00095 -0.00043
F7 0.00256 0.00197 0.00420
F8 0.00070 0.00088 0.00083
F9 0.00040 -0.00134 0.00019
Tl1 0.00276 -0.00189 -0.00058
Tl2 -0.00009 0.00046 -0.00091
Tl3 -0.00059 -0.00158 -0.00024
Tl4 -0.00131 0.00086 -0.00154
Tl5 -0.00089 0.00002 0.00105
K1 0.00007 -0.00011 0.00010
K2 0.00084 0.00019 0.00102
K3 0.00061 -0.00176 0.00196
K4 0.00111 0.00063 -0.00032
K5 0.00015 0.00002 0.00047

Cs4 moved by -0.01500 -0.00001 -0.00002
Rb1 -0.00140 -0.00037 0.00025
Rb2 0.00266 -0.00055 0.00013
Rb3 0.00047 -0.00041 0.00037
Rb4 -0.00020 0.00056 0.00057
Rb5 0.00000 0.00120 -0.00215
Rb6 0.00036 0.00066 -0.00066
Cs1 -0.00035 -0.00014 0.00051
Cs2 -0.00112 -0.00179 0.00092
Cs3 0.00067 0.00056 0.00074
Cs4 0.02578 -0.00171 -0.00499
Cs5 -0.00014 -0.00051 -0.00082
Cl1 0.00057 0.00059 0.00098
Cl2 0.00017 0.00069 0.00005
Cl3 -0.00062 -0.00087 -0.00028
Cl4 0.00132 0.00006 0.00078
Cl5 -0.00346 -0.00536 0.00327
Cl6 -0.00900 0.00049 0.00502
Cl7 -0.00005 -0.00088 -0.00041
Cl8 -0.00022 0.00003 -0.00047
Cl9 -0.00028 -0.00114 0.00027
Cl10 -0.00020 -0.00079 0.00034
Cl11 0.00017 0.00013 -0.00012
Cl12 0.00084 -0.00107 0.00031
Cl13 -0.00339 0.00520 0.00067
Cl14 -0.00176 0.00107 -0.00051
Cl15 -0.00022 -0.00058 -0.00082
Cl16 -0.00155 0.00300 0.00324
Cl17 -0.00152 0.00022 -0.00053
Cl18 -0.00343 0.00042 0.00461
Au1 -0.00034 -0.00025 0.00048
Au2 0.00092 0.00006 -0.00018
Au3 0.00000 0.00229 0.00066
Au4 0.00054 0.00017 -0.00062
Au5 -0.00049 0.00113 -0.00169
Au6 0.00000 0.00045 0.00032
F1 -0.00080 0.00067 -0.00013
F2 0.00101 -0.00256 0.00240
F3 0.00041 -0.00110 0.00039
F4 0.00005 0.00061 -0.00039
F5 0.00053 0.00058 -0.00056
F6 0.00030 0.00058 -0.00008
F7 -0.00431 -0.00221 -0.00392
F8 0.00009 0.00034 0.00166
F9 -0.00090 -0.00077 0.00049
Tl1 -0.00267 -0.00014 -0.00641
Tl2 -0.00214 0.00113 -0.00149
Tl3 0.00139 -0.00206 0.00007
Tl4 0.00182 0.00083 -0.00120
Tl5 0.00124 0.00161 0.00086
K1 -0.00049 -0.00072 0.00049
K2 -0.00025 0.00089 0.00044
K3 -0.00083 -0.00108 -0.00236
K4 0.00093 0.00054 -0.00074
K5 -0.00010 0.00031 0.00021

Cs4 moved by -0.00004 0.01500 0.00002
Rb1 -0.00097 -0.00053 -0.00001
Rb2 0.00168 0.00429 0.00249
Rb3 0.00094 -0.00032 -0.00142
Rb4 -0.00067 0.00033 0.00102
Rb5 0.00039 0.00186 -0.00175
Rb6 0.00051 0.00126 -0.00059
Cs1 -0.00012 0.00012 0.00116
Cs2 0.00075 -0.00076 0.00015
Cs3 0.00072 0.00098 0.00038
Cs4 0.00202 -0.02870 -0.00469
Cs5 -0.00018 -0.00084 -0.00111
Cl1 0.00057 0.00056 0.00089
Cl2 0.00011 -0.00055 -0.00090
Cl3 -0.00037 -0.00110 -0.00092
Cl4 0.00029 0.00029 0.00109
Cl5 0.00465 0.00467 -0.00008
Cl6 -0.00027 0.00136 0.00059
Cl7 0.00027 -0.00064 -0.00057
Cl8 -0.00071 0.00009 0.00050
Cl9 -0.00089 -0.00062 0.00010
Cl10 -0.00012 -0.00129 0.00043
Cl11 -0.00003 -0.00018 -0.00039
Cl12 0.00102 -0.00111 0.00003
Cl13 -0.00584 0.00934 0.00067
Cl14 -0.00183 0.00262 -0.00124
Cl15 -0.00110 -0.00053 -0.00202
Cl16 -0.00136 0.00294 0.00280
Cl17 -0.00138 -0.00108 -0.00058
Cl18 -0.00116 0.00059 -0.00076
Au1 -0.00081 -0.00032 0.00100
Au2 0.00069 -0.00013 -0.00005
Au3 -0.00023 0.00035 0.00103
Au4 0.00059 0.00069 -0.00100
Au5 0.00133 0.00112 0.00105
Au6 -0.00067 0.00014 0.00092
F1 -0.00057 -0.00049 0.00009
F2 0.00082 -0.00115 0.00107
F3 -0.00027 -0.00139 0.00052
F4 -0.00021 -0.00063 0.00169
F5 0.00006 0.00010 -0.00012
F6 -0.00022 0.00052 0.00016
F7 0.00178 0.00434 0.00530
F8 0.00118 0.00059 0.00197
F9 -0.00058 -0.00041 0.00019
Tl1 0.00005 -0.00203 -0.00353
Tl2 -0.00091 0.00070 -0.00162
Tl3 0.00097 0.00118 -0.00488
Tl4 -0.00072 0.00019 0.00080
Tl5 0.00087 0.00413 0.00100
K1 -0.00013 0.00043 0.00031
K2 -0.00057 0.00099 0.00027
K3 -0.00014 -0.00287 -0.00050
K4 0.00090 0.00098 -0.00069
K5 -0.00015 -0.00010 -0.00028

Cs4 moved by 0.00004 -0.01500 -0.00002
Rb1 -0.00089 -0.00023 -0.00025
Rb2 0.00104 -0.00447 -0.00177
Rb3 0.00032 0.00010 0.00078
Rb4 0.00112 -0.00032 -0.00148
Rb5 0.00047 0.00075 -0.00245
Rb6 0.00075 -0.00016 -0.00047
Cs1 -0.00050 -0.00029 0.00023
Cs2 -0.00128 -0.00131 0.00097
Cs3 0.00048 0.00005 0.00044
Cs4 -0.00119 0.02876 0.00382
Cs5 -0.00017 -0.00029 0.00001
Cl1 0.00020 0.00086 0.00040
Cl2 0.00069 0.00099 0.00050
Cl3 -0.00067 -0.00037 0.00052
Cl4 0.00005 -0.00032 0.00086
Cl5 -0.00357 -0.00588 0.00327
Cl6 0.00167 0.00013 -0.00061
Cl7 -0.00012 0.00067 -0.00026
Cl8 0.00082 -0.00052 -0.00080
Cl9 -0.00118 -0.00144 0.00001
Cl10 0.00038 0.00002 0.00040
Cl11 -0.00046 0.00058 0.00008
Cl12 0.00068 -0.00091 0.00095
Cl13 0.00688 -0.00915 -0.00021
Cl14 0.00146 -0.00214 0.00122
Cl15 -0.00044 -0.00072 -0.00066
Cl16 -0.00103 0.00291 0.00284
Cl17 -0.00153 0.00121 -0.00082
Cl18 -0.00140 0.00077 0.00008
Au1 -0.00007 -0.00020 0.00017
Au2 0.00075 0.00012 -0.00007
Au3 0.00081 -0.00025 -0.00006
Au4 -0.00104 -0.00138 0.00009
Au5 -0.00059 0.00121 -0.00174
Au6 -0.00096 0.00003 -0.00003
F1 -0.00010 0.00163 -0.00033
F2 0.00064 -0.00195 0.00110
F3 -0.00003 -0.00083 0.00030
F4 0.00004 0.00173 -0.00192
F5 0.00018 0.00084 -0.00076
F6 0.00005 0.00102 -0.00069
F7 -0.00341 -0.00460 -0.00487
F8 -0.00040 0.00063 0.00050
F9 0.00009 -0.00171 0.00049
Tl1 0.00011 -0.00002 -0.00337
Tl2 -0.00132 0.00087 -0.00078
Tl3 -0.00018 -0.00488 0.00483
Tl4 0.00121 0.00150 -0.00354
Tl5 -0.00054 -0.00254 0.00092
K1 -0.00029 -0.00126 0.00028
K2 0.00117 0.00010 0.00118
K3 -0.00007 0.00003 0.00008
K4 0.00115 0.00019 -0.00036
K5 0.00020 0.00042 0.00097

Cs4 moved by -0.00526 -0.00658 0.01241
Rb1 -0.00150 -0.00019 0.00045
Rb2 0.00192 0.00074 -0.00106
Rb3 -0.00027 -0.00079 0.00108
Rb4 -0.00037 0.00096 -0.00008
Rb5 0.00023 0.00126 -0.00171
Rb6 0.00084 0.00029 -0.00066
Cs1 0.00017 0.00036 0.00098
Cs2 -0.00135 -0.00174 0.00052
Cs3 -0.00007 0.00000 0.00142
Cs4 0.01247 0.00836 -0.03460
Cs5 0.00008 -0.00095 0.00022
Cl1 -0.00003 0.00082 0.00017
Cl2 0.00025 0.00019 0.00039
Cl3 -0.00065 -0.00147 -0.00048
Cl4 0.00053 -0.00008 0.00104
Cl5 -0.00331 -0.00537 0.00396
Cl6 -0.00597 0.00029 0.00382
Cl7 0.00004 -0.00049 -0.00024
Cl8 0.00116 0.00020 -0.00122
Cl9 -0.00092 -0.00120 0.00048
Cl10 0.00053 -0.00018 0.00013
Cl11 -0.00015 0.00025 0.00002
Cl12 0.00124 -0.00162 0.00003
Cl13 0.00152 -0.00215 0.00115
Cl14 0.00069 -0.00127 0.00144
Cl15 -0.00062 -0.00091 -0.00080
Cl16 -0.00198 0.00256 0.00264
Cl17 -0.00170 0.00042 -0.00061
Cl18 -0.00686 0.00026 0.01224
Au1 -0.00040 -0.00014 0.00042
Au2 0.00065 0.00017 -0.00057
Au3 0.00041 0.00178 0.00023
Au4 -0.00077 -0.00107 0.00012
Au5 -0.00013 0.00165 -0.00194
Au6 0.00101 0.00150 0.00163
F1 0.00010 0.00262 0.00077
F2 0.00045 -0.00141 0.00082
F3 0.00010 -0.00097 0.00047
F4 0.00022 0.00242 -0.00297
F5 0.00038 0.00082 -0.00101
F6 0.00028 0.00074 -0.00035
F7 0.00090 0.00120 0.00621
F8 -0.00108 0.00125 0.00065
F9 -0.00090 -0.00098 -0.00067
Tl1 0.00108 -0.00089 -0.00396
Tl2 -0.00167 0.00092 -0.00163
Tl3 -0.00003 -0.00764 0.00547
Tl4 -0.00126 0.00181 0.00240
Tl5 0.00048 -0.00024 0.00012
K1 -0.00044 -0.00089 0.00033
K2 0.00064 0.00027 0.00066
K3 0.00217 -0.00140 0.00100
K4 0.00151 0.00002 -0.00012
K5 0.00040 -0.00010 0.00119

Cs4 moved by 0.00526 0.00658 -0.01241
Rb1 -0.00036 -0.00056 -0.00071
Rb2 0.00079 -0.00098 0.00174
Rb3 0.00154 0.00058 -0.00173
Rb4 0.00082 -0.00096 -0.00036
Rb5 0.00063 0.00135 -0.00250
Rb6 0.00043 0.00082 -0.00040
Cs1 -0.00079 -0.00053 0.00042
Cs2 0.00083 -0.00034 0.00059
Cs3 0.00127 0.00102 -0.00061
Cs4 -0.01127 -0.00880 0.03424
Cs5 -0.00043 -0.00017 -0.00133
Cl1 0.00080 0.00061 0.00112
Cl2 0.00054 0.00023 -0.00080
Cl3 -0.00040 0.00000 0.00008
Cl4 -0.00020 0.00005 0.00089
Cl5 0.00434 0.00416 -0.00073
Cl6 0.00708 0.00126 -0.00374
Cl7 0.00010 0.00052 -0.00059
Cl8 -0.00106 -0.00062 0.00093
Cl9 -0.00115 -0.00087 -0.00036
Cl10 -0.00027 -0.00109 0.00070
Cl11 -0.00034 0.00016 -0.00033
Cl12 0.00046 -0.00040 0.00096
Cl13 -0.00083 0.00293 -0.00069
Cl14 -0.00101 0.00165 -0.00139
Cl15 -0.00092 -0.00033 -0.00188
Cl16 -0.00040 0.00330 0.00299
Cl17 -0.00119 -0.00028 -0.00079
Cl18 0.00455 0.00105 -0.01368
Au1 -0.00048 -0.00038 0.00077
Au2 0.00079 -0.00018 0.00046
Au3 0.00018 -0.00167 0.00074
Au4 0.00033 0.00038 -0.00104
Au5 0.00087 0.00068 0.00126
Au6 -0.00266 -0.00136 -0.00078
F1 -0.00077 -0.00148 -0.00100
F2 0.00101 -0.00170 0.00134
F3 -0.00040 -0.00126 0.00035
F4 -0.00039 -0.00133 0.00276
F5 -0.00014 0.00012 0.00013
F6 -0.00044 0.00079 -0.00018
F7 -0.00249 -0.00132 -0.00577
F8 0.00187 -0.00002 0.00183
F9 0.00040 -0.00113 0.00134
Tl1 -0.00093 -0.00116 -0.00294
Tl2 -0.00055 0.00065 -0.00077
Tl3 0.00084 0.00384 -0.00546
Tl4 0.00175 -0.00010 -0.00510
Tl5 -0.00013 0.00187 0.00179
K1 0.00002 0.00006 0.00026
K2 -0.00005 0.00082 0.00079
K3 -0.00236 -0.00144 -0.00141
K4 0.00054 0.00115 -0.00093
K5 -0.00034 0.00042 -0.00050

Cs5 moved by 0.01500 0.00001 0.00002
Rb1 -0.00169 0.00186 -0.00026
Rb2 0.00155 -0.00012 0.00041
Rb3 0.00277 -0.00003 0.00073
Rb4 0.00048 -0.00005 -0.00009
Rb5 -0.00034 0.00024 -0.00233
Rb6 0.00060 0.00018 -0.00127
Cs1 -0.00011 -0.00037 0.00061
Cs2 0.00050 -0.00065 -0.00197
Cs3 0.00301 -0.00119 -0.00004
Cs4 0.00067 -0.00009 -0.00005
Cs5 -0.03125 0.00141 0.01061
Cl1 0.00268 -0.00281 -0.00056
Cl2 0.00047 0.00023 -0.00007
Cl3 -0.00114 -0.00084 -0.00032
Cl4 -0.00028 -0.00009 0.00117
Cl5 0.00024 -0.00069 0.00138
Cl6 0.00073 0.00054 0.00034
Cl7 0.00007 0.00027 -0.00020
Cl8 0.00537 0.00150 -0.00153
Cl9 -0.00056 -0.00113 0.00027
Cl10 0.00010 -0.00087 0.00003
Cl11 -0.00011 0.00024 0.00006
Cl12 0.00095 -0.00102 0.00036
Cl13 0.00003 0.00029 -0.00002
Cl14 0.00068 0.00036 0.00037
Cl15 -0.00057 -0.00049 -0.00142
Cl16 -0.00018 0.00255 0.00298
Cl17 -0.00159 -0.00042 -0.00141
Cl18 -0.00053 0.00168 -0.00077
Au1 -0.00059 -0.00030 0.00071
Au2 0.00089 0.00001 -0.00031
Au3 0.00025 0.00003 0.00054
Au4 -0.00037 -0.00028 -0.00016
Au5 0.00044 0.00116 -0.00022
Au6 -0.00233 -0.00239 0.00058
F1 -0.00116 0.00015 0.00008
F2 0.00897 -0.00134 -0.00008
F3 -0.00013 -0.00070 0.00079
F4 -0.00260 0.00063 -0.00046
F5 0.00307 -0.00037 -0.00218
F6 -0.00096 0.00076 0.00072
F7 -0.00138 0.00010 0.00013
F8 -0.00019 0.00128 -0.00070
F9 -0.00145 0.00003 -0.00001
Tl1 -0.00054 0.00237 -0.00799
Tl2 -0.00112 0.00068 -0.00185
Tl3 0.00428 -0.00193 0.00017
Tl4 0.00129 0.00080 -0.00133
Tl5 0.00053 0.00091 0.00104
K1 -0.00002 -0.00049 0.00039
K2 -0.00116 0.00128 0.00343
K3 0.00079 -0.00350 0.00089
K4 0.00472 0.00366 0.00046
K5 0.00622 -0.00307 -0.00167

Cs5 moved by -0.01500 -0.00001 -0.00002
Rb1 -0.00020 -0.00262 0.00001
Rb2 0.00116 -0.00011 0.00027
Rb3 -0.00151 -0.00019 -0.00136
Rb4 -0.00004 0.00005 -0.00036
Rb5 0.00119 0.00239 -0.00186
Rb6 0.00067 0.00093 0.00021
Cs1 -0.00050 0.00021 0.00079
Cs2 -0.00103 -0.00143 0.00307
Cs3 -0.00181 0.00219 0.00084
Cs4 0.00074 -0.00008 -0.00063
Cs5 0.03135 -0.00257 -0.01182
Cl1 -0.00189 0.00427 0.00186
Cl2 0.00031 0.00019 -0.00034
Cl3 0.00009 -0.00063 -0.00008
Cl4 0.00063 0.00007 0.00076
Cl5 0.00060 -0.00072 0.00186
Cl6 0.00065 0.00096 -0.00036
Cl7 0.00008 -0.00024 -0.00063
Cl8 -0.00481 -0.00175 0.00109
Cl9 -0.00151 -0.00093 -0.00016
Cl10 0.00017 -0.00040 0.00079
Cl11 -0.00038 0.00016 -0.00037
Cl12 0.00076 -0.00101 0.00062
Cl13 0.00065 0.00050 0.00049
Cl14 -0.00096 -0.00005 -0.00026
Cl15 -0.00097 -0.00075 -0.00126
Cl16 -0.00221 0.00330 0.00267
Cl17 -0.00131 0.00055 0.00001
Cl18 -0.00199 -0.00031 0.00002
Au1 -0.00028 -0.00022 0.00048
Au2 0.00055 -0.00002 0.00020
Au3 0.00035 0.00009 0.00042
Au4 -0.00008 -0.00041 -0.00075
Au5 0.00030 0.00117 -0.00047
Au6 0.00066 0.00256 0.00029
F1 0.00049 0.00099 -0.00029
F2 -0.00799 -0.00199 0.00260
F3 -0.00017 -0.00154 0.00002
F4 0.00244 0.00047 0.00024
F5 -0.00284 0.00129 0.00126
F6 0.00080 0.00077 -0.00126
F7 -0.00030 -0.00037 0.00010
F8 0.00067 -0.00001 0.00305
F9 0.00096 -0.00217 0.00069
Tl1 0.00070 -0.00444 0.00111
Tl2 -0.00111 0.00089 -0.00054
Tl3 -0.00350 -0.00173 -0.00032
Tl4 -0.00081 0.00090 -0.00139
Tl5 -0.00019 0.00071 0.00087
K1 -0.00040 -0.00034 0.00020
K2 0.00179 -0.00019 -0.00197
K3 -0.00098 0.00067 -0.00131
K4 -0.00270 -0.00254 -0.00153
K5 -0.00627 0.00346 0.00241

Cs5 moved by -0.00004 0.01500 0.00002
Rb1 0.00102 0.00303 -0.00105
Rb2 0.00143 0.00016 0.00061
Rb3 0.00070 -0.00076 -0.00023
Rb4 0.00003 0.00034 -0.00034
Rb5 0.00023 0.00428 -0.00038
Rb6 0.00010 0.00088 0.00057
Cs1 -0.00054 0.00136 0.00083
Cs2 -0.00092 -0.00211 0.00100
Cs3 -0.00106 0.00051 0.00076
Cs4 0.00065 -0.00036 -0.00097
Cs5 0.00201 -0.03751 -0.00560
Cl1 -0.00411 0.01298 0.00405
Cl2 0.00026 -0.00033 -0.00010
Cl3 -0.00053 -0.00139 -0.00020
Cl4 0.00000 -0.00008 0.00152
Cl5 0.00037 -0.00061 0.00157
Cl6 0.00054 0.00071 0.00038
Cl7 0.00021 -0.00034 -0.00073
Cl8 0.00233 0.00166 -0.00053
Cl9 -0.00093 -0.00095 0.00148
Cl10 -0.00026 -0.00109 0.00012
Cl11 -0.00020 0.00008 -0.00051
Cl12 0.00110 -0.00191 0.00027
Cl13 0.00020 0.00032 0.00041
Cl14 -0.00008 0.00104 -0.00046
Cl15 -0.00074 -0.00128 -0.00107
Cl16 -0.00029 0.00305 0.00415
Cl17 -0.00219 -0.00030 -0.00155
Cl18 -0.00155 0.00062 -0.00030
Au1 -0.00054 0.00030 0.00044
Au2 0.00049 0.00028 -0.00103
Au3 0.00029 0.00028 0.00057
Au4 0.00051 -0.00015 0.00033
Au5 0.00028 0.00121 -0.00039
Au6 -0.00368 0.00770 -0.00367
F1 0.00009 0.00095 -0.00034
F2 0.00399 0.00113 -0.00011
F3 -0.00001 -0.00139 -0.00040
F4 -0.00015 0.00151 -0.00008
F5 -0.00135 0.00585 0.00474
F6 0.00013 0.00098 -0.00078
F7 -0.00063 -0.00033 0.00049
F8 0.00054 0.00353 0.00161
F9 0.00064 -0.00152 0.00049
Tl1 0.00115 -0.00064 -0.00623
Tl2 -0.00114 0.00074 -0.00096
Tl3 0.00040 -0.00238 -0.00029
Tl4 0.00005 0.00124 -0.00158
Tl5 0.00023 0.00104 0.00131
K1 -0.00006 -0.00025 0.00077
K2 0.00149 -0.00121 0.00207
K3 -0.00181 -0.00025 -0.00154
K4 0.00361 0.00056 -0.00011
K5 -0.00231 -0.00120 0.00100

Cs5 moved by 0.00004 -0.01500 -0.00002
Rb1 -0.00285 -0.00374 0.00078
Rb2 0.00128 -0.00038 0.00008
Rb3 0.00054 0.00054 -0.00042
Rb4 0.00041 -0.00033 -0.00010
Rb5 0.00063 -0.00169 -0.00385
Rb6 0.00117 0.00023 -0.00163
Cs1 -0.00009 -0.00152 0.00058
Cs2 0.00039 0.00003 0.00013
Cs3 0.00225 0.00053 0.00005
Cs4 0.00076 0.00019 0.00030
Cs5 -0.00221 0.03610 0.00430
Cl1 0.00462 -0.01090 -0.00252
Cl2 0.00053 0.00076 -0.00032
Cl3 -0.00051 -0.00008 -0.00021
Cl4 0.00035 0.00006 0.00042
Cl5 0.00047 -0.00080 0.00168
Cl6 0.00083 0.00079 -0.00040
Cl7 -0.00007 0.00036 -0.00010
Cl8 -0.00220 -0.00209 0.00022
Cl9 -0.00114 -0.00110 -0.00138
Cl10 0.00052 -0.00018 0.00071
Cl11 -0.00029 0.00033 0.00020
Cl12 0.00061 -0.00012 0.00071
Cl13 0.00048 0.00046 0.00006
Cl14 -0.00019 -0.00073 0.00056
Cl15 -0.00080 0.00003 -0.00160
Cl16 -0.00216 0.00272 0.00147
Cl17 -0.00070 0.00043 0.00015
Cl18 -0.00094 0.00074 -0.00042
Au1 -0.00034 -0.00083 0.00075
Au2 0.00095 -0.00028 0.00091
Au3 0.00031 -0.00017 0.00040
Au4 -0.00095 -0.00054 -0.00123
Au5 0.00045 0.00112 -0.00030
Au6 0.00215 -0.00782 0.00474
F1 -0.00075 0.00018 0.00011
F2 -0.00259 -0.00423 0.00233
F3 -0.00028 -0.00083 0.00123
F4 -0.00002 -0.00041 -0.00015
F5 0.00167 -0.00498 -0.00590
F6 -0.00029 0.00055 0.00026
F7 -0.00105 0.00006 -0.00026
F8 0.00022 -0.00229 0.00086
F9 -0.00113 -0.00060 0.00019
Tl1 -0.00101 -0.00139 -0.00069
Tl2 -0.00109 0.00083 -0.00144
Tl3 0.00039 -0.00129 0.00016
Tl4 0.00044 0.00046 -0.00113
Tl5 0.00010 0.00058 0.00061
K1 -0.00036 -0.00058 -0.00018
K2 -0.00088 0.00231 -0.00059
K3 0.00159 -0.00260 0.00112
K4 -0.00157 0.00063 -0.00094
K5 0.00236 0.00150 -0.00032

Cs5 moved by -0.00526 -0.00658 0.01241
Rb1 -0.00144 -0.00337 -0.00066
Rb2 0.00143 -0.00004 0.00060
Rb3 0.00023 0.00011 -0.00119
Rb4 0.00045 -0.00018 -0.00002
Rb5 0.00080 0.00307 -0.00254
Rb6 0.00024 0.00118 0.00004
Cs1 -0.00059 -0.00038 0.00068
Cs2 -0.00246 -0.00149 0.00390
Cs3 -0.00049 0.00182 -0.00028
Cs4 0.00096 -0.00043 0.00047
Cs5 0.01937 0.01116 -0.02747
Cl1 0.00062 -0.00140 0.00103
Cl2 0.00054 0.00048 -0.00072
Cl3 -0.00018 -0.00059 -0.00006
Cl4 0.00073 0.00022 0.00010
Cl5 0.00027 -0.00068 0.00142
Cl6 0.00085 0.00115 -0.00055
Cl7 0.00018 -0.00028 -0.00067
Cl8 -0.00346 -0.00153 0.00181
Cl9 -0.00146 -0.00018 -0.00209
Cl10 -0.00023 -0.00086 0.00080
Cl11 -0.00025 0.00001 -0.00100
Cl12 0.00057 -0.00050 0.00094
Cl13 -0.00013 0.00037 -0.00026
Cl14 -0.00087 -0.00070 0.00001
Cl15 -0.00094 -0.00041 -0.00133
Cl16 -0.00230 0.00290 0.00279
Cl17 -0.00197 -0.00034 -0.00054
Cl18 -0.00127 0.00088 0.00012
Au1 -0.00031 -0.00061 0.00061
Au2 0.00098 -0.00018 0.00171
Au3 0.00030 -0.00006 0.00061
Au4 0.00079 0.00075 -0.00072
Au5 0.00054 0.00113 -0.00019
Au6 0.00144 -0.00608 0.00322
F1 0.00040 0.00012 -0.00053
F2 -0.00727 -0.00274 0.00426
F3 -0.00010 -0.00171 0.00002
F4 0.00106 0.00015 0.00064
F5 -0.00293 0.00318 0.00786
F6 0.00035 0.00066 -0.00084
F7 -0.00087 -0.00001 -0.00021
F8 -0.00021 -0.00052 0.00415
F9 0.00006 -0.00138 0.00081
Tl1 -0.00128 -0.00523 0.00266
Tl2 -0.00117 0.00091 -0.00057
Tl3 -0.00072 -0.00155 -0.00006
Tl4 -0.00011 0.00058 -0.00140
Tl5 0.00016 0.00121 0.00155
K1 -0.00014 -0.00013 0.00055
K2 0.00336 0.00138 0.00414
K3 0.00096 -0.00233 -0.00049
K4 -0.00118 -0.00021 -0.00255
K5 -0.00334 0.00274 -0.00057

Cs5 moved by 0.00526 0.00658 -0.01241
Rb1 -0.00043 0.00263 0.00042
Rb2 0.00128 -0.00018 0.00008
Rb3 0.00102 -0.00032 0.00055
Rb4 -0.00001 0.00019 -0.00043
Rb5 0.00005 -0.00045 -0.00166
Rb6 0.00104 -0.00007 -0.00111
Cs1 -0.00003 0.00021 0.00072
Cs2 0.00197 -0.00059 -0.00282
Cs3 0.00168 -0.00079 0.00110
Cs4 0.00045 0.00026 -0.00114
Cs5 -0.01944 -0.01161 0.02630
Cl1 0.00015 0.00280 0.00027
Cl2 0.00025 -0.00005 0.00031
Cl3 -0.00086 -0.00087 -0.00034
Cl4 -0.00038 -0.00025 0.00185
Cl5 0.00057 -0.00073 0.00183
Cl6 0.00052 0.00034 0.00053
Cl7 -0.00003 0.00031 -0.00016
Cl8 0.00383 0.00118 -0.00216
Cl9 -0.00061 -0.00187 0.00218
Cl10 0.00049 -0.00041 0.00003
Cl11 -0.00024 0.00040 0.00069
Cl12 0.00114 -0.00152 0.00004
Cl13 0.00081 0.00041 0.00073
Cl14 0.00059 0.00101 0.00014
Cl15 -0.00060 -0.00083 -0.00135
Cl16 -0.00013 0.00293 0.00285
Cl17 -0.00093 0.00047 -0.00086
Cl18 -0.00125 0.00048 -0.00085
Au1 -0.00057 0.00008 0.00057
Au2 0.00046 0.00018 -0.00184
Au3 0.00030 0.00018 0.00036
Au4 -0.00123 -0.00143 -0.00021
Au5 0.00020 0.00121 -0.00050
Au6 -0.00301 0.00608 -0.00229
F1 -0.00108 0.00101 0.00030
F2 0.00813 -0.00057 -0.00176
F3 -0.00020 -0.00053 0.00080
F4 -0.00122 0.00095 -0.00086
F5 0.00328 -0.00252 -0.00908
F6 -0.00051 0.00087 0.00032
F7 -0.00081 -0.00026 0.00043
F8 0.00094 0.00174 -0.00169
F9 -0.00057 -0.00074 -0.00013
Tl1 0.00140 0.00312 -0.00948
Tl2 -0.00106 0.00068 -0.00183
Tl3 0.00152 -0.00211 -0.00008
Tl4 0.00060 0.00112 -0.00132
Tl5 0.00018 0.00041 0.00037
K1 -0.00028 -0.00070 0.00004
K2 -0.00280 -0.00030 -0.00269
K3 -0.00116 -0.00053 0.00010
K4 0.00322 0.00139 0.00147
K5 0.00339 -0.00238 0.00123

Cl1 moved by 0.01500 0.00001 0.00002
Rb1 0.00931 0.00268 -0.00607
Rb2 0.00130 0.00006 -0.00036
Rb3 -0.00079 0.00000 -0.00008
Rb4 -0.00047 -0.00004 -0.00019
Rb5 0.00050 0.00136 -0.00180
Rb6 0.00258 0.00007 -0.00280
Cs1 0.00417 -0.00464 0.00029
Cs2 -0.00021 -0.00086 0.00093
Cs3 0.00020 0.00060 0.00046
Cs4 0.00053 0.00010 -0.00081
Cs5 0.00210 -0.00493 -0.00161
Cl1 -0.03442 0.00408 0.00709
Cl2 -0.00046 0.00037 0.00037
Cl3 0.00034 -0.00123 0.00034
Cl4 0.00020 0.00004 0.00077
Cl5 0.00086 -0.00089 0.00198
Cl6 0.00100 0.00089 -0.00037
Cl7 -0.00009 0.00027 -0.00063
Cl8 0.00131 -0.00090 -0.00065
Cl9 -0.00137 -0.00094 -0.00033
Cl10 0.00232 0.00032 0.00071
Cl11 0.00031 -0.00018 -0.00089
Cl12 0.00115 -0.00043 0.00044
Cl13 0.00060 0.00069 0.00044
Cl14 -0.00144 -0.00190 0.00173
Cl15 -0.00150 -0.00068 -0.00138
Cl16 -0.00197 0.00263 0.00268
Cl17 -0.00133 0.00011 -0.00050
Cl18 -0.00115 0.00071 -0.00036
Au1 -0.00008 -0.00068 0.00018
Au2 0.00068 -0.00011 0.00023
Au3 0.00034 -0.00023 0.00040
Au4 0.00002 0.00033 -0.00087
Au5 0.00031 0.00121 -0.00048
Au6 -0.00053 -0.00012 0.00070
F1 -0.00030 0.00126 0.00054
F2 -0.00042 -0.00012 0.00058
F3 0.00032 -0.00068 -0.00018
F4 0.00106 0.00116 0.00052
F5 0.00026 0.00018 -0.00125
F6 0.00110 0.00172 -0.00214
F7 -0.00005 -0.00064 0.00065
F8 0.00016 0.00203 0.00261
F9 0.00719 -0.00302 0.00325
Tl1 0.00061 -0.00127 -0.00293
Tl2 -0.00092 -0.00021 -0.00023
Tl3 -0.00081 -0.00224 -0.00074
Tl4 -0.00259 0.00191 -0.00239
Tl5 0.00023 0.00026 0.00024
K1 -0.00128 -0.00041 0.00037
K2 0.00052 0.00045 0.00079
K3 0.00267 -0.00123 0.00099
K4 0.00122 0.00012 -0.00073
K5 0.00673 0.00298 0.00049

Cl1 moved by -0.01500 -0.00001 -0.00002
Rb1 -0.01065 -0.00324 0.00544
Rb2 0.00141 -0.00029 0.00104
Rb3 0.00204 -0.00021 -0.00056
Rb4 0.00091 0.00004 -0.00026
Rb5 0.00037 0.00125 -0.00240
Rb6 -0.00131 0.00104 0.00182
Cs1 -0.00488 0.00470 0.00112
Cs2 -0.00031 -0.00121 0.00019
Cs3 0.00100 0.00043 0.00036
Cs4 0.00088 -0.00027 0.00014
Cs5 -0.00247 0.00376 0.00049
Cl1 0.03531 -0.00267 -0.00535
Cl2 0.00124 0.00005 -0.00078
Cl3 -0.00138 -0.00024 -0.00074
Cl4 0.00014 -0.00006 0.00117
Cl5 -0.00001 -0.00052 0.00127
Cl6 0.00038 0.00061 0.00035
Cl7 0.00024 -0.00025 -0.00020
Cl8 -0.00121 0.00047 0.00035
Cl9 -0.00070 -0.00113 0.00045
Cl10 -0.00201 -0.00156 0.00012
Cl11 -0.00080 0.00059 0.00059
Cl12 0.00055 -0.00159 0.00055
Cl13 0.00009 0.00010 0.00003
Cl14 0.00115 0.00218 -0.00163
Cl15 -0.00004 -0.00058 -0.00127
Cl16 -0.00041 0.00323 0.00295
Cl17 -0.00157 0.00003 -0.00090
Cl18 -0.00139 0.00066 -0.00039
Au1 -0.00079 0.00015 0.00100
Au2 0.00075 0.00010 -0.00035
Au3 0.00026 0.00034 0.00057
Au4 -0.00043 -0.00103 -0.00003
Au5 0.00042 0.00112 -0.00022
Au6 -0.00111 0.00028 0.00018
F1 -0.00037 -0.00013 -0.00077
F2 0.00189 -0.00298 0.00159
F3 -0.00061 -0.00155 0.00100
F4 -0.00123 -0.00007 -0.00076
F5 -0.00002 0.00076 0.00038
F6 -0.00126 -0.00019 0.00162
F7 -0.00162 0.00037 -0.00042
F8 0.00064 -0.00079 -0.00012
F9 -0.00781 0.00092 -0.00262
Tl1 -0.00047 -0.00077 -0.00399
Tl2 -0.00131 0.00179 -0.00217
Tl3 0.00159 -0.00142 0.00061
Tl4 0.00307 -0.00022 -0.00031
Tl5 0.00011 0.00136 0.00167
K1 0.00086 -0.00042 0.00021
K2 0.00007 0.00063 0.00066
K3 -0.00295 -0.00162 -0.00155
K4 0.00082 0.00105 -0.00032
K5 -0.00708 -0.00299 0.00020

Cl1 moved by -0.00004 0.01500 0.00002
Rb1 0.00154 0.00161 -0.00176
Rb2 0.00154 -0.00014 0.00084
Rb3 0.00038 -0.00014 0.00000
Rb4 0.00036 -0.00024 -0.00054
Rb5 0.00033 0.00045 -0.00210
Rb6 0.00045 0.00188 -0.00001
Cs1 -0.00588 0.00889 0.00157
Cs2 0.00004 -0.00106 -0.00025
Cs3 0.00084 -0.00013 0.00037
Cs4 0.00082 -0.00023 -0.00024
Cs5 -0.00360 0.01105 0.00163
Cl1 0.00402 -0.03306 -0.00029
Cl2 0.00070 0.00122 0.00143
Cl3 -0.00151 0.00016 -0.00107
Cl4 0.00028 0.00016 0.00102
Cl5 0.00002 -0.00073 0.00098
Cl6 0.00074 0.00067 -0.00033
Cl7 0.00011 -0.00005 -0.00048
Cl8 -0.00060 -0.00077 0.00017
Cl9 -0.00098 -0.00131 0.00044
Cl10 -0.00018 -0.00124 0.00056
Cl11 -0.00072 0.00018 0.00089
Cl12 0.00117 -0.00062 0.00027
Cl13 0.00040 0.00048 0.00069
Cl14 -0.00069 0.00132 -0.00201
Cl15 -0.00113 0.00042 -0.00441
Cl16 -0.00089 0.00388 0.00279
Cl17 -0.00132 0.00038 -0.00055
Cl18 -0.00119 0.00118 -0.00043
Au1 -0.00076 -0.00072 0.00052
Au2 0.00065 0.00003 -0.00026
Au3 0.00022 0.00009 0.00068
Au4 -0.00001 0.00006 -0.00060
Au5 0.00129 0.00166 0.00060
Au6 -0.00096 -0.00046 0.00023
F1 -0.00026 0.00086 0.00018
F2 0.00126 0.00093 -0.00046
F3 -0.00022 -0.00135 0.00036
F4 0.00062 0.00105 0.00045
F5 -0.00062 0.00153 0.00193
F6 0.00032 0.00061 -0.00151
F7 -0.00087 -0.00044 -0.00021
F8 0.00195 0.00128 0.00318
F9 -0.00117 -0.00312 -0.00007
Tl1 0.00014 -0.00247 -0.00234
Tl2 -0.00125 0.00073 -0.00033
Tl3 -0.00016 -0.00182 -0.00076
Tl4 0.00056 0.00128 -0.00102
Tl5 -0.00020 0.00103 0.00044
K1 -0.00007 -0.00020 0.00040
K2 0.00020 0.00029 -0.00032
K3 -0.00031 0.00083 -0.00028
K4 0.00058 -0.00061 -0.00074
K5 0.00405 0.00477 0.00072

Cl1 moved by 0.00004 -0.01500 -0.00002
Rb1 -0.00339 -0.00239 0.00149
Rb2 0.00117 -0.00008 -0.00015
Rb3 0.00087 -0.00008 -0.00064
Rb4 0.00008 0.00025 0.00008
Rb5 0.00053 0.00217 -0.00210
Rb6 0.00082 -0.00078 -0.00107
Cs1 0.00491 -0.00861 -0.00013
Cs2 -0.00056 -0.00102 0.00136
Cs3 0.00035 0.00116 0.00044
Cs4 0.00059 0.00006 -0.00044
Cs5 0.00351 -0.01284 -0.00295
Cl1 -0.00297 0.03485 0.00180
Cl2 0.00008 -0.00078 -0.00180
Cl3 0.00046 -0.00162 0.00065
Cl4 0.00006 -0.00018 0.00093
Cl5 0.00082 -0.00068 0.00226
Cl6 0.00063 0.00083 0.00031
Cl7 0.00003 0.00008 -0.00036
Cl8 0.00071 0.00036 -0.00047
Cl9 -0.00109 -0.00075 -0.00032
Cl10 0.00044 -0.00003 0.00027
Cl11 0.00023 0.00021 -0.00119
Cl12 0.00054 -0.00140 0.00070
Cl13 0.00028 0.00031 -0.00022
Cl14 0.00043 -0.00101 0.00212
Cl15 -0.00041 -0.00165 0.00169
Cl16 -0.00149 0.00198 0.00285
Cl17 -0.00157 -0.00025 -0.00086
Cl18 -0.00134 0.00020 -0.00032
Au1 -0.00012 0.00020 0.00066
Au2 0.00078 -0.00003 0.00013
Au3 0.00037 0.00003 0.00029
Au4 -0.00042 -0.00075 -0.00030
Au5 -0.00055 0.00068 -0.00129
Au6 -0.00068 0.00062 0.00065
F1 -0.00040 0.00028 -0.00041
F2 0.00020 -0.00404 0.00264
F3 -0.00006 -0.00087 0.00046
F4 -0.00079 0.00005 -0.00068
F5 0.00086 -0.00059 -0.00284
F6 -0.00048 0.00094 0.00098
F7 -0.00081 0.00016 0.00044
F8 -0.00117 -0.00004 -0.00071
F9 0.00071 0.00098 0.00076
Tl1 0.00001 0.00043 -0.00459
Tl2 -0.00098 0.00083 -0.00206
Tl3 0.00095 -0.00185 0.00062
Tl4 -0.00008 0.00043 -0.00170
Tl5 0.00053 0.00059 0.00147
K1 -0.00035 -0.00063 0.00020
K2 0.00040 0.00079 0.00177
K3 0.00011 -0.00368 -0.00011
K4 0.00147 0.00178 -0.00030
K5 -0.00425 -0.00459 -0.00003

Cl1 moved by -0.00526 -0.00658 0.01241
Rb1 -0.00952 -0.00356 0.00612
Rb2 0.00102 0.00011 -0.00005
Rb3 0.00109 0.00013 -0.00011
Rb4 0.00039 -0.00009 -0.00003
Rb5 0.00067 0.00178 -0.00256
Rb6 -0.00201 0.00110 0.00724
Cs1 0.00031 -0.00187 0.00155
Cs2 -0.00015 -0.00146 0.00017
Cs3 0.00069 0.00052 0.00031
Cs4 0.00044 0.00012 -0.00070
Cs5 -0.00043 -0.00153 0.00021
Cl1 0.01623 0.01351 -0.02354
Cl2 0.00099 0.00079 -0.00077
Cl3 -0.00055 -0.00093 -0.00013
Cl4 0.00007 -0.00024 0.00128
Cl5 0.00091 -0.00078 0.00253
Cl6 0.00039 0.00041 0.00060
Cl7 0.00021 -0.00036 0.00026
Cl8 -0.00056 0.00061 -0.00023
Cl9 -0.00101 -0.00109 0.00135
Cl10 0.00055 -0.00009 -0.00014
Cl11 -0.00076 0.00109 -0.00015
Cl12 0.00064 -0.00158 0.00022
Cl13 0.00051 0.00071 0.00025
Cl14 0.00085 -0.00217 0.00235
Cl15 -0.00014 -0.00281 0.00248
Cl16 -0.00104 0.00277 0.00267
Cl17 -0.00130 -0.00010 -0.00049
Cl18 -0.00136 0.00047 -0.00045
Au1 -0.00073 -0.00014 0.00132
Au2 0.00051 0.00031 -0.00085
Au3 0.00042 0.00065 0.00028
Au4 -0.00067 -0.00052 -0.00032
Au5 -0.00073 0.00058 -0.00168
Au6 -0.00080 0.00034 0.00043
F1 -0.00041 0.00084 0.00017
F2 0.00100 -0.00335 0.00127
F3 -0.00133 -0.00233 0.00166
F4 -0.00073 0.00019 -0.00091
F5 0.00012 0.00042 -0.00060
F6 -0.00126 -0.00042 0.00109
F7 -0.00015 -0.00051 0.00049
F8 0.00095 0.00138 0.00037
F9 -0.00096 0.00017 -0.00163
Tl1 0.00013 -0.00004 -0.00400
Tl2 -0.00087 0.00243 -0.00258
Tl3 0.00053 -0.00219 0.00026
Tl4 0.00064 0.00056 -0.00099
Tl5 -0.00004 0.00038 0.00069
K1 0.00034 -0.00043 -0.00012
K2 0.00029 0.00015 0.00050
K3 -0.00004 -0.00206 0.00326
K4 0.00101 0.00095 -0.00024
K5 -0.00436 -0.00279 0.00190

Cl1 moved by 0.00526 0.00658 -0.01241
Rb1 0.00822 0.00295 -0.00667
Rb2 0.00169 -0.00033 0.00074
Rb3 0.00017 -0.00035 -0.00053
Rb4 0.00006 0.00010 -0.00042
Rb5 0.00019 0.00082 -0.00165
Rb6 0.00308 0.00008 -0.00776
Cs1 -0.00092 0.00167 -0.00014
Cs2 -0.00037 -0.00061 0.00094
Cs3 0.00050 0.00051 0.00050
Cs4 0.00097 -0.00028 0.00002
Cs5 0.00007 0.00046 -0.00131
Cl1 -0.01562 -0.01223 0.02477
Cl2 -0.00020 -0.00037 0.00035
Cl3 -0.00049 -0.00054 -0.00027
Cl4 0.00027 0.00021 0.00066
Cl5 -0.00008 -0.00063 0.00070
Cl6 0.00099 0.00108 -0.00062
Cl7 -0.00006 0.00039 -0.00108
Cl8 0.00066 -0.00104 -0.00007
Cl9 -0.00106 -0.00097 -0.00124
Cl10 -0.00030 -0.00118 0.00097
Cl11 0.00027 -0.00067 -0.00017
Cl12 0.00106 -0.00044 0.00077
Cl13 0.00017 0.00007 0.00023
Cl14 -0.00109 0.00244 -0.00221
Cl15 -0.00141 0.00164 -0.00525
Cl16 -0.00134 0.00309 0.00296
Cl17 -0.00160 0.00024 -0.00091
Cl18 -0.00118 0.00090 -0.00030
Au1 -0.00015 -0.00039 -0.00014
Au2 0.00093 -0.00031 0.00073
Au3 0.00018 -0.00054 0.00069
Au4 0.00024 -0.00017 -0.00058
Au5 0.00149 0.00177 0.00100
Au6 -0.00084 -0.00018 0.00046
F1 -0.00025 0.00029 -0.00039
F2 0.00046 0.00024 0.00089
F3 0.00102 0.00009 -0.00083
F4 0.00057 0.00090 0.00068
F5 0.00011 0.00053 -0.00026
F6 0.00109 0.00195 -0.00161
F7 -0.00153 0.00024 -0.00026
F8 -0.00015 -0.00015 0.00213
F9 0.00051 -0.00230 0.00232
Tl1 0.00002 -0.00199 -0.00292
Tl2 -0.00135 -0.00084 0.00018
Tl3 0.00025 -0.00147 -0.00040
Tl4 -0.00017 0.00114 -0.00173
Tl5 0.00037 0.00124 0.00122
K1 -0.00075 -0.00041 0.00071
K2 0.00030 0.00093 0.00094
K3 -0.00026 -0.00079 -0.00380
K4 0.00103 0.00022 -0.00081
K5 0.00424 0.00300 -0.00124

Cl2 moved by 0.01500 0.00001 0.00002
Rb1 -0.00071 0.00021 0.00026
Rb2 0.00143 0.00060 0.00002
Rb3 0.00037 -0.00011 -0.00032
Rb4 -0.00108 0.00001 -0.00042
Rb5 0.00040 0.00104 -0.00163
Rb6 0.00133 0.00069 -0.00027
Cs1 0.00218 0.00031 0.00244
Cs2 0.00115 -0.00179 -0.00110
Cs3 0.00057 0.00007 0.00065
Cs4 0.00093 -0.00037 -0.00057
Cs5 -0.00009 -0.00069 -0.00042
Cl1 -0.00046 0.00103 0.00117
Cl2 -0.08176 -0.01147 0.07244
Cl3 0.00019 -0.00123 0.00024
Cl4 0.00036 -0.00006 0.00105
Cl5 0.00060 -0.00077 0.00165
Cl6 0.00066 0.00050 -0.00010
Cl7 -0.00015 0.00011 -0.00071
Cl8 -0.00018 -0.00036 -0.00069
Cl9 -0.00076 -0.00123 0.00002
Cl10 0.00071 -0.00146 0.00032
Cl11 0.00241 0.00040 -0.00066
Cl12 0.00148 0.00103 -0.00856
Cl13 0.00180 0.00100 0.00122
Cl14 -0.00056 0.00007 0.00005
Cl15 -0.00094 -0.00072 -0.00123
Cl16 -0.00258 0.00305 0.00256
Cl17 0.00079 -0.00059 0.00063
Cl18 -0.00094 0.00117 -0.00034
Au1 0.06822 0.01040 -0.06661
Au2 0.00065 0.00006 -0.00011
Au3 0.00019 0.00014 0.00044
Au4 0.00015 -0.00010 -0.00044
Au5 0.00026 0.00122 -0.00043
Au6 -0.00033 0.00135 0.00015
F1 -0.00206 0.00180 0.00026
F2 0.00080 -0.00179 0.00188
F3 0.00035 -0.00080 -0.00020
F4 -0.00001 0.00063 0.00003
F5 0.00082 0.00117 -0.00123
F6 0.00036 0.00114 -0.00026
F7 -0.00062 -0.00022 0.00025
F8 0.00049 0.00080 0.00144
F9 0.00056 -0.00049 0.00092
Tl1 0.00018 -0.00021 -0.00438
Tl2 -0.00118 0.00047 -0.00099
Tl3 0.00061 -0.00206 -0.00040
Tl4 -0.00050 0.00101 -0.00161
Tl5 0.00484 -0.00352 0.00347
K1 -0.00112 -0.00055 0.00057
K2 -0.00053 0.00038 0.00090
K3 -0.00018 -0.00162 -0.00051
K4 0.00103 0.00047 -0.00095
K5 -0.00009 -0.00009 0.00010

Cl2 moved by -0.01500 -0.00001 -0.00002
Rb1 -0.00115 -0.00097 -0.00053
Rb2 0.00128 -0.00082 0.00066
Rb3 0.00089 -0.00010 -0.00032
Rb4 0.00154 0.00000 -0.00002
Rb5 0.00046 0.00158 -0.00259
Rb6 -0.00009 0.00037 -0.00078
Cs1 -0.00293 -0.00050 -0.00119
Cs2 -0.00171 -0.00026 0.00229
Cs3 0.00063 0.00096 0.00016
Cs4 0.00048 0.00021 -0.00010
Cs5 -0.00025 -0.00043 -0.00069
Cl1 0.00125 0.00041 0.00012
Cl2 0.08050 0.01141 -0.06915
Cl3 -0.00124 -0.00024 -0.00064
Cl4 -0.00001 0.00004 0.00089
Cl5 0.00024 -0.00064 0.00159
Cl6 0.00072 0.00100 0.00008
Cl7 0.00029 -0.00008 -0.00012
Cl8 0.00029 -0.00006 0.00040
Cl9 -0.00131 -0.00084 0.00010
Cl10 -0.00045 0.00020 0.00051
Cl11 -0.00296 0.00000 0.00036
Cl12 0.00027 -0.00300 0.00926
Cl13 -0.00110 -0.00021 -0.00074
Cl14 0.00030 0.00024 0.00004
Cl15 -0.00060 -0.00053 -0.00145
Cl16 0.00022 0.00280 0.00308
Cl17 -0.00366 0.00072 -0.00202
Cl18 -0.00160 0.00019 -0.00041
Au1 -0.06705 -0.01030 0.06422
Au2 0.00079 -0.00007 -0.00001
Au3 0.00040 -0.00002 0.00053
Au4 -0.00059 -0.00059 -0.00047
Au5 0.00047 0.00112 -0.00026
Au6 -0.00132 -0.00119 0.00072
F1 0.00139 -0.00066 -0.00050
F2 0.00066 -0.00132 0.00029
F3 -0.00065 -0.00143 0.00103
F4 -0.00016 0.00047 -0.00026
F5 -0.00059 -0.00023 0.00036
F6 -0.00053 0.00038 -0.00027
F7 -0.00106 -0.00005 -0.00002
F8 0.00030 0.00042 0.00105
F9 -0.00107 -0.00163 -0.00025
Tl1 -0.00004 -0.00184 -0.00252
Tl2 -0.00104 0.00111 -0.00140
Tl3 0.00018 -0.00160 0.00027
Tl4 0.00100 0.00068 -0.00110
Tl5 -0.00438 0.00500 -0.00139
K1 0.00071 -0.00027 0.00003
K2 0.00113 0.00071 0.00054
K3 -0.00002 -0.00123 0.00011
K4 0.00101 0.00070 -0.00011
K5 0.00014 0.00042 0.00060

Cl2 moved by -0.00004 0.01500 0.00002
Rb1 -0.00073 -0.00022 -0.00042
Rb2 0.00127 -0.00073 0.00058
Rb3 0.00062 -0.00042 -0.00039
Rb4 -0.00008 0.00027 -0.00036
Rb5 0.00050 0.00131 -0.00151
Rb6 0.00175 0.00344 -0.00020
Cs1 0.00014 0.00086 0.00105
Cs2 -0.00089 -0.00058 0.00165
Cs3 0.00031 0.00047 0.00086
Cs4 0.00022 -0.00086 -0.00097
Cs5 -0.00015 -0.00111 -0.00051
Cl1 0.00054 0.00171 0.00193
Cl2 -0.01054 -0.01665 0.01569
Cl3 -0.00039 -0.00083 -0.00038
Cl4 -0.00006 0.00000 0.00108
Cl5 0.00038 -0.00049 0.00160
Cl6 0.00067 0.00100 0.00016
Cl7 0.00017 0.00030 -0.00061
Cl8 0.00011 -0.00014 -0.00012
Cl9 -0.00107 -0.00105 0.00015
Cl10 0.00001 -0.00063 0.00062
Cl11 0.00000 -0.00026 -0.00017
Cl12 0.00220 -0.00724 -0.00136
Cl13 0.00083 -0.00117 0.00106
Cl14 0.00001 0.00075 -0.00003
Cl15 -0.00084 -0.00065 -0.00138
Cl16 -0.00221 0.00369 0.00149
Cl17 -0.00339 0.00073 -0.00220
Cl18 -0.00070 0.00109 -0.00033
Au1 0.01071 0.01375 -0.01147
Au2 0.00071 0.00004 -0.00021
Au3 0.00026 -0.00035 0.00049
Au4 -0.00019 -0.00058 -0.00038
Au5 0.00036 0.00109 -0.00025
Au6 -0.00073 0.00163 -0.00008
F1 0.00059 -0.00049 -0.00083
F2 0.00038 -0.00056 -0.00009
F3 0.00014 -0.00036 0.00002
F4 -0.00011 0.00061 -0.00016
F5 -0.00005 0.00037 -0.00059
F6 0.00014 0.00129 -0.00030
F7 -0.00074 0.00007 0.00023
F8 0.00037 0.00068 0.00116
F9 0.00000 -0.00119 0.00051
Tl1 0.00093 -0.00231 -0.00273
Tl2 -0.00113 -0.00008 -0.00106
Tl3 0.00041 -0.00150 0.00002
Tl4 0.00001 0.00092 -0.00146
Tl5 -0.00230 0.00529 -0.00068
K1 -0.00003 -0.00059 0.00018
K2 0.00050 0.00084 0.00084
K3 -0.00019 -0.00141 -0.00040
K4 0.00130 0.00052 0.00001
K5 -0.00004 -0.00026 0.00025

Cl2 moved by 0.00004 -0.01500 -0.00002
Rb1 -0.00114 -0.00054 0.00016
Rb2 0.00144 0.00051 0.00010
Rb3 0.00064 0.00021 -0.00025
Rb4 0.00053 -0.00027 -0.00008
Rb5 0.00035 0.00131 -0.00269
Rb6 -0.00062 -0.00253 -0.00083
Cs1 -0.00075 -0.00102 0.00037
Cs2 0.00037 -0.00151 -0.00055
Cs3 0.00089 0.00057 -0.00005
Cs4 0.00118 0.00069 0.00029
Cs5 -0.00019 -0.00001 -0.00059
Cl1 0.00023 -0.00029 -0.00067
Cl2 0.01178 0.01754 -0.01663
Cl3 -0.00066 -0.00064 -0.00002
Cl4 0.00040 -0.00002 0.00086
Cl5 0.00046 -0.00091 0.00165
Cl6 0.00071 0.00050 -0.00017
Cl7 -0.00002 -0.00027 -0.00022
Cl8 -0.00001 -0.00028 -0.00018
Cl9 -0.00100 -0.00101 -0.00003
Cl10 0.00025 -0.00063 0.00021
Cl11 -0.00049 0.00067 -0.00015
Cl12 -0.00048 0.00517 0.00232
Cl13 -0.00015 0.00196 -0.00060
Cl14 -0.00027 -0.00045 0.00012
Cl15 -0.00070 -0.00060 -0.00129
Cl16 -0.00017 0.00217 0.00413
Cl17 0.00050 -0.00060 0.00080
Cl18 -0.00184 0.00027 -0.00042
Au1 -0.01200 -0.01450 0.01316
Au2 0.00073 -0.00005 0.00009
Au3 0.00033 0.00047 0.00047
Au4 -0.00026 -0.00011 -0.00053
Au5 0.00037 0.00125 -0.00044
Au6 -0.00090 -0.00146 0.00094
F1 -0.00126 0.00162 0.00061
F2 0.00108 -0.00255 0.00225
F3 -0.00044 -0.00187 0.00080
F4 -0.00006 0.00049 -0.00008
F5 0.00029 0.00057 -0.00029
F6 -0.00031 0.00024 -0.00022
F7 -0.00094 -0.00034 0.00000
F8 0.00042 0.00054 0.00132
F9 -0.00050 -0.00092 0.00016
Tl1 -0.00078 0.00027 -0.00416
Tl2 -0.00109 0.00166 -0.00134
Tl3 0.00037 -0.00217 -0.00016
Tl4 0.00048 0.00078 -0.00126
Tl5 0.00270 -0.00369 0.00267
K1 -0.00039 -0.00024 0.00041
K2 0.00009 0.00025 0.00062
K3 -0.00001 -0.00144 0.00000
K4 0.00075 0.00065 -0.00106
K5 0.00009 0.00058 0.00045

Cl2 moved by -0.00526 -0.00658 0.01241
Rb1 -0.00087 -0.00153 -0.00078
Rb2 0.00146 0.00064 -0.00011
Rb3 0.00081 0.00013 -0.00034
Rb4 0.00135 -0.00019 0.00083
Rb5 0.00021 0.00188 -0.00341
Rb6 -0.00017 -0.00039 0.00000
Cs1 0.00096 -0.00035 0.00324
Cs2 -0.00259 0.00020 0.00432
Cs3 0.00109 0.00147 -0.00077
Cs4 0.00063 -0.00022 0.00023
Cs5 -0.00009 -0.00018 -0.00104
Cl1 0.00110 0.00151 0.00024
Cl2 0.08936 0.02495 -0.12087
Cl3 -0.00096 -0.00090 0.00014
Cl4 0.00018 -0.00001 0.00069
Cl5 0.00044 -0.00086 0.00165
Cl6 0.00070 0.00093 0.00003
Cl7 -0.00006 -0.00052 0.00003
Cl8 0.00003 0.00006 0.00068
Cl9 -0.00133 -0.00063 0.00012
Cl10 -0.00039 0.00032 -0.00026
Cl11 -0.00234 0.00029 -0.00062
Cl12 -0.00748 -0.00134 0.00823
Cl13 0.00038 0.00192 -0.00093
Cl14 -0.00005 -0.00024 -0.00007
Cl15 -0.00053 -0.00058 -0.00086
Cl16 0.00125 0.00099 0.00481
Cl17 0.00071 -0.00085 0.00127
Cl18 -0.00227 -0.00024 -0.00067
Au1 -0.07983 -0.01884 0.10083
Au2 0.00077 -0.00011 0.00022
Au3 0.00037 0.00035 0.00056
Au4 -0.00042 -0.00041 -0.00033
Au5 0.00026 0.00127 -0.00068
Au6 -0.00121 -0.00239 0.00127
F1 0.00007 0.00096 0.00159
F2 0.00101 -0.00193 0.00095
F3 -0.00050 -0.00195 0.00098
F4 -0.00010 0.00025 0.00024
F5 -0.00062 -0.00045 0.00101
F6 -0.00041 0.00022 -0.00042
F7 -0.00109 -0.00022 0.00050
F8 0.00061 0.00064 0.00162
F9 -0.00044 -0.00059 0.00020
Tl1 -0.00073 -0.00063 -0.00234
Tl2 -0.00105 0.00154 -0.00136
Tl3 -0.00007 -0.00243 -0.00096
Tl4 0.00081 0.00043 -0.00162
Tl5 0.00030 -0.00186 0.00210
K1 -0.00018 0.00007 0.00060
K2 0.00047 0.00026 0.00030
K3 -0.00012 -0.00165 -0.00040
K4 0.00065 0.00092 -0.00114
K5 -0.00009 0.00029 0.00046

Cl2 moved by 0.00526 0.00658 -0.01241
Rb1 -0.00099 0.00077 0.00050
Rb2 0.00125 -0.00086 0.00079
Rb3 0.00044 -0.00034 -0.00031
Rb4 -0.00089 0.00019 -0.00127
Rb5 0.00065 0.00074 -0.00081
Rb6 0.00138 0.00140 -0.00105
Cs1 -0.00163 0.00017 -0.00184
Cs2 0.00194 -0.00219 -0.00299
Cs3 0.00011 -0.00044 0.00156
Cs4 0.00078 0.00006 -0.00089
Cs5 -0.00025 -0.00094 -0.00007
Cl1 -0.00032 -0.00007 0.00105
Cl2 -0.09509 -0.02535 0.12767
Cl3 -0.00008 -0.00057 -0.00054
Cl4 0.00017 -0.00002 0.00125
Cl5 0.00040 -0.00055 0.00160
Cl6 0.00068 0.00057 -0.00005
Cl7 0.00021 0.00054 -0.00086
Cl8 0.00008 -0.00047 -0.00097
Cl9 -0.00075 -0.00143 0.00000
Cl10 0.00065 -0.00157 0.00108
Cl11 0.00182 0.00012 0.00030
Cl12 0.00956 -0.00068 -0.00763
Cl13 0.00030 -0.00111 0.00139
Cl14 -0.00021 0.00054 0.00016
Cl15 -0.00101 -0.00067 -0.00181
Cl16 -0.00364 0.00488 0.00079
Cl17 -0.00359 0.00098 -0.00265
Cl18 -0.00027 0.00160 -0.00008
Au1 0.08531 0.01908 -0.10670
Au2 0.00067 0.00010 -0.00033
Au3 0.00022 -0.00023 0.00040
Au4 -0.00003 -0.00028 -0.00058
Au5 0.00047 0.00107 -0.00002
Au6 -0.00042 0.00260 -0.00041
F1 -0.00070 0.00017 -0.00178
F2 0.00046 -0.00119 0.00122
F3 0.00019 -0.00029 -0.00015
F4 -0.00007 0.00085 -0.00046
F5 0.00084 0.00138 -0.00187
F6 0.00024 0.00131 -0.00011
F7 -0.00059 -0.00005 -0.00028
F8 0.00019 0.00059 0.00086
F9 -0.00005 -0.00152 0.00048
Tl1 0.00087 -0.00140 -0.00457
Tl2 -0.00117 0.00005 -0.00104
Tl3 0.00085 -0.00124 0.00081
Tl4 -0.00033 0.00126 -0.00110
Tl5 0.00003 0.00346 -0.00016
K1 -0.00024 -0.00090 -0.00001
K2 0.00014 0.00082 0.00115
K3 -0.00007 -0.00120 -0.00001
K4 0.00139 0.00025 0.00008
K5 0.00014 0.00004 0.00023

Cl3 moved by 0.01500 0.00001 0.00002
Rb1 -0.00163 -0.00053 -0.00012
Rb2 0.00270 -0.00026 -0.00095
Rb3 0.00086 -0.00001 0.00012
Rb4 0.00318 0.00042 -0.00299
Rb5 -0.00064 0.00123 -0.00212
Rb6 0.00046 0.00091 -0.00120
Cs1 0.00671 -0.00475 0.00506
Cs2 -0.00055 -0.00090 0.00006
Cs3 0.00455 -0.00169 0.00106
Cs4 0.00080 0.00006 -0.00037
Cs5 -0.00079 -0.00057 -0.00041
Cl1 0.00125 -0.00028 0.00045
Cl2 0.00111 0.00035 -0.00036
Cl3 -0.02235 0.00588 0.00065
Cl4 -0.00013 0.00011 0.00121
Cl5 0.00035 -0.00076 0.00144
Cl6 0.00091 0.00086 0.00041
Cl7 0.00035 0.00012 0.00048
Cl8 0.00030 -0.00059 -0.00016
Cl9 -0.00089 -0.00109 0.00008
Cl10 0.00029 -0.00043 0.00018
Cl11 -0.00084 0.00035 0.00038
Cl12 0.00386 -0.00027 -0.00113
Cl13 0.00052 0.00055 -0.00028
Cl14 -0.00009 0.00016 0.00013
Cl15 -0.00032 -0.00077 -0.00168
Cl16 0.00053 0.00340 0.00370
Cl17 -0.00111 0.00077 -0.00230
Cl18 -0.00050 0.00063 -0.00051
Au1 -0.00097 -0.00019 0.00210
Au2 0.00059 0.00006 -0.00013
Au3 0.00020 -0.00026 0.00027
Au4 -0.00042 -0.00041 -0.00043
Au5 0.00052 0.00130 -0.00007
Au6 -0.00216 -0.00004 -0.00027
F1 -0.00088 0.00040 0.00067
F2 0.00102 -0.00130 0.00168
F3 0.00016 -0.00114 0.00048
F4 -0.00128 0.00066 -0.00037
F5 0.00093 0.00042 -0.00027
F6 -0.00019 0.00060 -0.00021
F7 -0.00229 -0.00127 0.00042
F8 0.00016 0.00125 0.00094
F9 -0.00273 -0.00166 -0.00086
Tl1 -0.00017 -0.00123 -0.00426
Tl2 -0.00138 0.00084 -0.00130
Tl3 0.00105 -0.00195 0.00005
Tl4 0.00496 0.00146 -0.00132
Tl5 0.00067 0.00040 0.00092
K1 -0.00020 -0.00036 0.00060
K2 0.00015 0.00024 0.00083
K3 0.00010 -0.00095 0.00008
K4 0.00296 0.00021 -0.00075
K5 0.00031 0.00005 0.00035

Cl3 moved by -0.01500 -0.00001 -0.00002
Rb1 -0.00025 -0.00022 -0.00013
Rb2 -0.00001 0.00005 0.00169
Rb3 0.00039 -0.00021 -0.00076
Rb4 -0.00278 -0.00043 0.00267
Rb5 0.00150 0.00139 -0.00207
Rb6 0.00081 0.00020 0.00013
Cs1 -0.00707 0.00433 -0.00345
Cs2 0.00002 -0.00117 0.00105
Cs3 -0.00349 0.00289 -0.00030
Cs4 0.00060 -0.00023 -0.00031
Cs5 0.00044 -0.00055 -0.00070
Cl1 -0.00047 0.00169 0.00084
Cl2 -0.00032 0.00008 -0.00004
Cl3 0.02129 -0.00729 -0.00138
Cl4 0.00047 -0.00014 0.00072
Cl5 0.00048 -0.00065 0.00180
Cl6 0.00047 0.00064 -0.00042
Cl7 -0.00021 -0.00009 -0.00132
Cl8 -0.00019 0.00018 -0.00014
Cl9 -0.00118 -0.00097 0.00003
Cl10 -0.00002 -0.00083 0.00065
Cl11 0.00034 0.00006 -0.00068
Cl12 -0.00224 -0.00178 0.00215
Cl13 0.00016 0.00024 0.00075
Cl14 -0.00017 0.00014 -0.00003
Cl15 -0.00122 -0.00048 -0.00100
Cl16 -0.00291 0.00247 0.00194
Cl17 -0.00179 -0.00064 0.00089
Cl18 -0.00202 0.00074 -0.00024
Au1 0.00009 -0.00034 -0.00093
Au2 0.00085 -0.00007 0.00002
Au3 0.00040 0.00038 0.00070
Au4 -0.00003 -0.00028 -0.00048
Au5 0.00022 0.00104 -0.00062
Au6 0.00051 0.00020 0.00114
F1 0.00022 0.00074 -0.00089
F2 0.00044 -0.00181 0.00050
F3 -0.00045 -0.00109 0.00033
F4 0.00112 0.00043 0.00013
F5 -0.00070 0.00053 -0.00061
F6 0.00002 0.00094 -0.00031
F7 0.00060 0.00101 -0.00018
F8 0.00062 -0.00002 0.00154
F9 0.00222 -0.00046 0.00153
Tl1 0.00033 -0.00081 -0.00267
Tl2 -0.00085 0.00073 -0.00109
Tl3 -0.00027 -0.00171 -0.00019
Tl4 -0.00447 0.00019 -0.00141
Tl5 -0.00034 0.00122 0.00099
K1 -0.00022 -0.00047 -0.00001
K2 0.00045 0.00085 0.00062
K3 -0.00029 -0.00190 -0.00048
K4 -0.00085 0.00105 -0.00031
K5 -0.00025 0.00027 0.00034

Cl3 moved by -0.00004 0.01500 0.00002
Rb1 -0.00193 -0.00048 -0.00008
Rb2 0.00098 0.00239 0.00356
Rb3 0.00082 -0.00131 -0.00062
Rb4 0.00098 0.00166 -0.00162
Rb5 0.00048 0.00190 -0.00189
Rb6 0.00069 0.00027 0.00003
Cs1 -0.00537 0.00538 -0.00257
Cs2 -0.00022 -0.00146 0.00096
Cs3 -0.00197 0.00319 0.00005
Cs4 0.00084 -0.00045 -0.00135
Cs5 -0.00027 -0.00122 -0.00078
Cl1 -0.00011 0.00161 0.00067
Cl2 -0.00010 0.00011 -0.00067
Cl3 0.00607 -0.01760 0.00166
Cl4 0.00049 0.00008 0.00336
Cl5 0.00033 -0.00067 0.00184
Cl6 0.00152 0.00071 0.00143
Cl7 -0.00008 -0.00088 -0.00085
Cl8 0.00054 0.00222 -0.00008
Cl9 -0.00097 -0.00105 0.00065
Cl10 0.00057 -0.00034 -0.00011
Cl11 -0.00005 -0.00002 -0.00103
Cl12 0.00143 -0.00160 0.00024
Cl13 0.00029 0.00061 0.00016
Cl14 0.00001 0.00038 0.00005
Cl15 -0.00093 -0.00080 -0.00097
Cl16 -0.00069 0.00266 0.00330
Cl17 -0.00075 -0.00011 -0.00237
Cl18 -0.00167 0.00057 0.00017
Au1 -0.00043 -0.00033 0.00065
Au2 0.00058 0.00059 -0.00111
Au3 0.00031 0.00091 0.00025
Au4 -0.00042 -0.00062 -0.00034
Au5 0.00036 0.00129 -0.00060
Au6 -0.00088 0.00022 0.00042
F1 0.00038 0.00214 -0.00108
F2 0.00146 -0.00106 0.00221
F3 -0.00018 -0.00103 0.00024
F4 -0.00031 0.00391 -0.00087
F5 -0.00037 0.00085 -0.00083
F6 -0.00003 0.00110 -0.00036
F7 -0.00254 0.00024 0.00300
F8 0.00036 0.00223 0.00081
F9 -0.00261 0.00028 -0.00061
Tl1 -0.00051 -0.00094 -0.00445
Tl2 -0.00109 0.00058 -0.00150
Tl3 0.00034 -0.00445 0.00081
Tl4 0.00290 0.00070 -0.00245
Tl5 0.00025 0.00062 0.00209
K1 -0.00033 -0.00046 0.00085
K2 0.00013 0.00023 0.00109
K3 0.00084 -0.00245 -0.00073
K4 0.00075 0.00112 -0.00087
K5 0.00014 -0.00141 0.00026

Cl3 moved by 0.00004 -0.01500 -0.00002
Rb1 0.00008 -0.00029 -0.00018
Rb2 0.00173 -0.00260 -0.00287
Rb3 0.00043 0.00109 -0.00003
Rb4 -0.00054 -0.00164 0.00117
Rb5 0.00038 0.00072 -0.00231
Rb6 0.00057 0.00083 -0.00110
Cs1 0.00496 -0.00566 0.00409
Cs2 -0.00029 -0.00062 0.00016
Cs3 0.00297 -0.00196 0.00070
Cs4 0.00056 0.00028 0.00068
Cs5 -0.00007 0.00010 -0.00033
Cl1 0.00089 -0.00018 0.00062
Cl2 0.00089 0.00031 0.00026
Cl3 -0.00722 0.01600 -0.00208
Cl4 -0.00015 -0.00011 -0.00140
Cl5 0.00050 -0.00073 0.00140
Cl6 -0.00015 0.00079 -0.00147
Cl7 0.00023 0.00091 0.00003
Cl8 -0.00045 -0.00265 -0.00022
Cl9 -0.00110 -0.00101 -0.00054
Cl10 -0.00030 -0.00092 0.00094
Cl11 -0.00044 0.00043 0.00071
Cl12 0.00029 -0.00041 0.00074
Cl13 0.00040 0.00017 0.00030
Cl14 -0.00028 -0.00007 0.00005
Cl15 -0.00062 -0.00044 -0.00171
Cl16 -0.00170 0.00320 0.00233
Cl17 -0.00215 0.00023 0.00097
Cl18 -0.00087 0.00079 -0.00091
Au1 -0.00045 -0.00020 0.00054
Au2 0.00086 -0.00060 0.00099
Au3 0.00028 -0.00081 0.00072
Au4 -0.00002 -0.00006 -0.00057
Au5 0.00037 0.00105 -0.00009
Au6 -0.00075 -0.00006 0.00047
F1 -0.00105 -0.00102 0.00084
F2 0.00001 -0.00205 -0.00003
F3 -0.00011 -0.00120 0.00059
F4 0.00014 -0.00280 0.00064
F5 0.00059 0.00009 -0.00005
F6 -0.00013 0.00043 -0.00016
F7 0.00088 -0.00049 -0.00281
F8 0.00044 -0.00100 0.00166
F9 0.00214 -0.00239 0.00131
Tl1 0.00066 -0.00110 -0.00247
Tl2 -0.00114 0.00099 -0.00090
Tl3 0.00045 0.00079 -0.00093
Tl4 -0.00251 0.00076 -0.00029
Tl5 0.00008 0.00101 -0.00017
K1 -0.00009 -0.00037 -0.00026
K2 0.00047 0.00086 0.00036
K3 -0.00104 -0.00040 0.00033
K4 0.00145 0.00029 -0.00020
K5 -0.00009 0.00174 0.00043

Cl3 moved by -0.00526 -0.00658 0.01241
Rb1 -0.00052 -0.00021 0.00001
Rb2 -0.00009 0.00041 0.01103
Rb3 0.00061 0.00010 -0.00026
Rb4 -0.00358 -0.00151 0.00678
Rb5 0.00081 0.00110 -0.00192
Rb6 0.00043 0.00096 -0.00104
Cs1 0.00280 -0.00305 0.00354
Cs2 -0.00045 -0.00082 0.00018
Cs3 0.00071 -0.00019 0.00153
Cs4 0.00067 -0.00057 -0.00046
Cs5 -0.00001 -0.00027 -0.00040
Cl1 0.00075 -0.00004 0.00058
Cl2 0.00072 0.00006 0.00047
Cl3 0.00519 0.00596 -0.02797
Cl4 0.00049 0.00087 0.00186
Cl5 -0.00015 -0.00032 0.00207
Cl6 0.00031 0.00097 -0.00068
Cl7 0.00085 0.00036 0.00010
Cl8 -0.00008 -0.00114 -0.00018
Cl9 -0.00108 -0.00107 0.00021
Cl10 -0.00023 -0.00104 0.00078
Cl11 0.00022 -0.00034 0.00110
Cl12 -0.00103 -0.00120 0.00073
Cl13 -0.00057 -0.00030 0.00157
Cl14 -0.00010 0.00012 0.00037
Cl15 -0.00099 -0.00038 -0.00171
Cl16 -0.00183 0.00307 0.00226
Cl17 -0.00295 -0.00110 0.00154
Cl18 -0.00155 0.00103 -0.00062
Au1 -0.00032 -0.00025 -0.00001
Au2 0.00073 0.00012 -0.00046
Au3 0.00023 -0.00079 0.00056
Au4 0.00001 -0.00005 -0.00064
Au5 0.00059 0.00092 -0.00015
Au6 -0.00028 0.00009 0.00059
F1 -0.00033 -0.00054 0.00026
F2 0.00039 -0.00166 0.00018
F3 -0.00024 -0.00092 0.00082
F4 0.00035 -0.00095 -0.00016
F5 0.00012 0.00013 -0.00027
F6 -0.00012 0.00057 -0.00004
F7 0.00072 0.00187 -0.00147
F8 0.00033 -0.00042 0.00146
F9 0.00048 -0.00171 0.00032
Tl1 -0.00010 -0.00139 -0.00307
Tl2 -0.00099 0.00052 -0.00154
Tl3 0.00035 -0.00047 -0.00044
Tl4 -0.00238 0.00002 0.00129
Tl5 -0.00003 0.00214 -0.00039
K1 0.00016 -0.00005 -0.00051
K2 0.00063 0.00114 0.00020
K3 -0.00026 -0.00134 0.00015
K4 0.00062 0.00069 0.00133
K5 -0.00004 0.00088 0.00052

Cl3 moved by 0.00526 0.00658 -0.01241
Rb1 -0.00135 -0.00054 -0.00027
Rb2 0.00284 -0.00079 -0.01092
Rb3 0.00064 -0.00032 -0.00038
Rb4 0.00371 0.00146 -0.00668
Rb5 0.00005 0.00152 -0.00229
Rb6 0.00084 0.00014 -0.00002
Cs1 -0.00335 0.00286 -0.00214
Cs2 -0.00008 -0.00126 0.00093
Cs3 0.00048 0.00123 -0.00071
Cs4 0.00074 0.00041 -0.00022
Cs5 -0.00034 -0.00086 -0.00070
Cl1 0.00002 0.00147 0.00070
Cl2 0.00006 0.00036 -0.00089
Cl3 -0.00609 -0.00728 0.02761
Cl4 -0.00015 -0.00089 0.00007
Cl5 0.00099 -0.00109 0.00117
Cl6 0.00106 0.00052 0.00067
Cl7 -0.00071 -0.00033 -0.00092
Cl8 0.00019 0.00071 -0.00012
Cl9 -0.00099 -0.00100 -0.00010
Cl10 0.00050 -0.00023 0.00004
Cl11 -0.00070 0.00075 -0.00140
Cl12 0.00271 -0.00082 0.00025
Cl13 0.00124 0.00109 -0.00108
Cl14 -0.00017 0.00019 -0.00028
Cl15 -0.00056 -0.00086 -0.00097
Cl16 -0.00056 0.00279 0.00338
Cl17 0.00008 0.00125 -0.00297
Cl18 -0.00099 0.00034 -0.00013
Au1 -0.00056 -0.00028 0.00120
Au2 0.00071 -0.00012 0.00034
Au3 0.00036 0.00090 0.00041
Au4 -0.00045 -0.00064 -0.00027
Au5 0.00014 0.00142 -0.00054
Au6 -0.00136 0.00006 0.00030
F1 -0.00034 0.00168 -0.00047
F2 0.00107 -0.00146 0.00199
F3 -0.00005 -0.00131 0.00000
F4 -0.00053 0.00204 -0.00007
F5 0.00013 0.00081 -0.00060
F6 -0.00004 0.00096 -0.00048
F7 -0.00240 -0.00213 0.00171
F8 0.00046 0.00164 0.00102
F9 -0.00099 -0.00040 0.00035
Tl1 0.00025 -0.00065 -0.00385
Tl2 -0.00124 0.00106 -0.00086
Tl3 0.00045 -0.00320 0.00030
Tl4 0.00286 0.00162 -0.00401
Tl5 0.00037 -0.00052 0.00231
K1 -0.00059 -0.00078 0.00111
K2 -0.00004 -0.00005 0.00125
K3 0.00007 -0.00151 -0.00056
K4 0.00150 0.00060 -0.00239
K5 0.00010 -0.00056 0.00017

Cl4 moved by 0.01500 0.00001 0.00002
Rb1 -0.00096 -0.00031 -0.00017
Rb2 0.00118 -0.00016 0.00030
Rb3 0.00123 -0.00046 -0.00049
Rb4 0.00275 0.00375 0.00013
Rb5 0.00045 0.00128 -0.00211
Rb6 0.00064 0.00035 -0.00046
Cs1 -0.00011 0.00015 0.00083
Cs2 -0.00017 -0.00089 0.00026
Cs3 0.00028 0.00050 -0.00033
Cs4 -0.00045 0.00004 -0.00033
Cs5 -0.00063 -0.00074 -0.00016
Cl1 0.00041 0.00082 0.00059
Cl2 0.00058 -0.00002 -0.00024
Cl3 -0.00082 -0.00041 0.00023
Cl4 -0.02231 -0.00354 -0.01424
Cl5 0.00072 -0.00143 0.00085
Cl6 0.00067 0.00075 0.00067
Cl7 0.00019 0.00028 -0.00032
Cl8 0.00023 -0.00030 0.00010
Cl9 -0.00767 -0.00105 0.00129
Cl10 0.00046 -0.00054 0.00028
Cl11 -0.00071 0.00029 -0.00029
Cl12 0.00120 -0.00114 0.00060
Cl13 0.00088 0.00080 -0.00017
Cl14 0.00068 0.00101 -0.00016
Cl15 -0.00090 -0.00064 -0.00141
Cl16 -0.00077 0.00287 0.00228
Cl17 -0.00152 0.00005 -0.00076
Cl18 0.00295 0.00165 0.00063
Au1 -0.00061 -0.00016 0.00074
Au2 0.01357 -0.00412 0.01327
Au3 0.00038 -0.00013 0.00051
Au4 -0.00064 -0.00057 -0.00011
Au5 0.00057 0.00104 -0.00002
Au6 -0.00147 -0.00106 -0.00061
F1 -0.00028 0.00056 -0.00002
F2 0.00220 0.00064 -0.00170
F3 -0.00055 0.00027 0.00070
F4 -0.00031 0.00025 0.00055
F5 0.00015 0.00054 -0.00052
F6 -0.00077 0.00084 -0.00079
F7 -0.00084 -0.00009 0.00020
F8 0.00017 0.00059 0.00104
F9 -0.00033 -0.00109 0.00033
Tl1 0.00603 -0.00121 -0.00158
Tl2 0.00079 0.00203 0.00018
Tl3 0.00046 -0.00169 -0.00024
Tl4 0.00018 0.00079 -0.00152
Tl5 -0.00009 0.00055 0.00091
K1 0.00007 -0.00043 0.00044
K2 0.00041 0.00042 0.00098
K3 -0.00003 -0.00146 -0.00005
K4 0.00191 0.00064 -0.00066
K5 0.00055 -0.00009 0.00055

Cl4 moved by -0.01500 -0.00001 -0.00002
Rb1 -0.00090 -0.00044 -0.00008
Rb2 0.00153 -0.00006 0.00039
Rb3 0.00000 0.00029 -0.00018
Rb4 -0.00237 -0.00391 -0.00060
Rb5 0.00041 0.00134 -0.00208
Rb6 0.00064 0.00076 -0.00061
Cs1 -0.00050 -0.00032 0.00057
Cs2 -0.00034 -0.00119 0.00085
Cs3 0.00091 0.00053 0.00114
Cs4 0.00184 -0.00020 -0.00036
Cs5 0.00028 -0.00039 -0.00093
Cl1 0.00036 0.00060 0.00070
Cl2 0.00021 0.00044 -0.00017
Cl3 -0.00022 -0.00106 -0.00063
Cl4 0.02262 0.00340 0.01700
Cl5 0.00012 0.00003 0.00240
Cl6 0.00070 0.00075 -0.00067
Cl7 -0.00005 -0.00025 -0.00051
Cl8 -0.00013 -0.00012 -0.00041
Cl9 0.00558 -0.00102 -0.00119
Cl10 -0.00019 -0.00073 0.00055
Cl11 0.00022 0.00013 -0.00002
Cl12 0.00051 -0.00089 0.00038
Cl13 -0.00019 -0.00001 0.00064
Cl14 -0.00094 -0.00068 0.00026
Cl15 -0.00064 -0.00061 -0.00128
Cl16 -0.00163 0.00297 0.00333
Cl17 -0.00137 0.00008 -0.00064
Cl18 -0.00560 -0.00029 -0.00141
Au1 -0.00026 -0.00036 0.00045
Au2 -0.01232 0.00428 -0.01416
Au3 0.00022 0.00025 0.00045
Au4 0.00019 -0.00012 -0.00079
Au5 0.00016 0.00130 -0.00067
Au6 -0.00017 0.00125 0.00150
F1 -0.00039 0.00058 -0.00021
F2 -0.00073 -0.00370 0.00380
F3 0.00026 -0.00252 0.00011
F4 0.00014 0.00086 -0.00079
F5 0.00009 0.00041 -0.00037
F6 0.00062 0.00068 0.00028
F7 -0.00084 -0.00018 0.00003
F8 0.00062 0.00064 0.00144
F9 -0.00017 -0.00103 0.00035
Tl1 -0.00543 -0.00085 -0.00522
Tl2 -0.00304 -0.00044 -0.00254
Tl3 0.00033 -0.00198 0.00010
Tl4 0.00031 0.00091 -0.00120
Tl5 0.00042 0.00107 0.00100
K1 -0.00050 -0.00040 0.00014
K2 0.00019 0.00066 0.00048
K3 -0.00018 -0.00139 -0.00035
K4 0.00014 0.00053 -0.00041
K5 -0.00050 0.00042 0.00014

Cl4 moved by -0.00004 0.01500 0.00002
Rb1 -0.00074 -0.00032 -0.00004
Rb2 0.00136 -0.00025 0.00013
Rb3 -0.00009 0.00191 -0.00021
Rb4 0.00428 0.00754 0.00030
Rb5 0.00048 0.00112 -0.00240
Rb6 0.00046 -0.00004 -0.00037
Cs1 0.00015 -0.00076 0.00022
Cs2 0.00010 -0.00115 0.00088
Cs3 0.00070 0.00077 0.00054
Cs4 0.00064 0.00022 -0.00028
Cs5 -0.00025 -0.00063 -0.00034
Cl1 0.00044 0.00088 0.00048
Cl2 0.00034 0.00023 -0.00022
Cl3 -0.00039 -0.00064 0.00097
Cl4 -0.00306 -0.02541 0.02617
Cl5 -0.00001 -0.00033 0.00232
Cl6 0.00088 0.00024 0.00018
Cl7 0.00023 0.00026 -0.00034
Cl8 -0.00014 -0.00015 -0.00055
Cl9 -0.00131 -0.00646 -0.00541
Cl10 0.00013 -0.00025 0.00040
Cl11 -0.00058 0.00160 -0.00055
Cl12 0.00107 -0.00103 0.00076
Cl13 0.00095 0.00067 -0.00023
Cl14 -0.00011 0.00013 0.00000
Cl15 -0.00073 -0.00079 -0.00096
Cl16 -0.00133 0.00279 0.00278
Cl17 -0.00150 0.00026 -0.00071
Cl18 -0.00138 0.00033 -0.00040
Au1 -0.00045 -0.00025 0.00060
Au2 -0.00192 0.01572 -0.02188
Au3 0.00052 0.00019 0.00060
Au4 -0.00026 -0.00044 -0.00038
Au5 0.00016 0.00139 -0.00083
Au6 -0.00065 0.00016 0.00054
F1 -0.00036 0.00057 -0.00027
F2 0.00311 -0.00154 0.00059
F3 -0.00071 0.00117 0.00090
F4 -0.00004 0.00063 -0.00097
F5 0.00006 0.00061 -0.00063
F6 0.00024 0.00202 0.00007
F7 -0.00094 -0.00023 0.00030
F8 0.00057 0.00068 0.00092
F9 -0.00014 -0.00077 0.00027
Tl1 -0.00077 0.00036 -0.00395
Tl2 0.00026 0.00173 -0.00113
Tl3 0.00029 -0.00194 0.00039
Tl4 0.00020 0.00066 -0.00156
Tl5 0.00001 0.00045 0.00108
K1 -0.00002 -0.00121 0.00026
K2 0.00019 0.00022 0.00115
K3 -0.00039 -0.00131 -0.00007
K4 0.00087 0.00089 -0.00027
K5 -0.00045 -0.00047 0.00113

Cl4 moved by 0.00004 -0.01500 -0.00002
Rb1 -0.00112 -0.00043 -0.00021
Rb2 0.00135 0.00002 0.00055
Rb3 0.00125 -0.00199 -0.00048
Rb4 -0.00413 -0.00794 -0.00080
Rb5 0.00038 0.00150 -0.00181
Rb6 0.00080 0.00115 -0.00069
Cs1 -0.00077 0.00060 0.00118
Cs2 -0.00062 -0.00093 0.00024
Cs3 0.00050 0.00027 0.00028
Cs4 0.00077 -0.00039 -0.00039
Cs5 -0.00009 -0.00049 -0.00076
Cl1 0.00034 0.00054 0.00080
Cl2 0.00045 0.00020 -0.00019
Cl3 -0.00065 -0.00083 -0.00137
Cl4 0.00383 0.02517 -0.02370
Cl5 0.00084 -0.00107 0.00093
Cl6 0.00051 0.00125 -0.00019
Cl7 -0.00008 -0.00023 -0.00049
Cl8 0.00024 -0.00028 0.00025
Cl9 -0.00075 0.00441 0.00555
Cl10 0.00013 -0.00101 0.00043
Cl11 0.00010 -0.00120 0.00025
Cl12 0.00063 -0.00099 0.00022
Cl13 -0.00027 0.00012 0.00071
Cl14 -0.00017 0.00017 0.00010
Cl15 -0.00081 -0.00046 -0.00171
Cl16 -0.00106 0.00308 0.00286
Cl17 -0.00140 -0.00012 -0.00069
Cl18 -0.00115 0.00104 -0.00034
Au1 -0.00042 -0.00027 0.00058
Au2 0.00331 -0.01530 0.02124
Au3 0.00007 -0.00007 0.00037
Au4 -0.00018 -0.00024 -0.00053
Au5 0.00058 0.00094 0.00013
Au6 -0.00099 -0.00001 0.00035
F1 -0.00031 0.00057 0.00005
F2 -0.00162 -0.00158 0.00158
F3 0.00041 -0.00339 -0.00008
F4 -0.00013 0.00048 0.00072
F5 0.00017 0.00034 -0.00025
F6 -0.00039 -0.00046 -0.00058
F7 -0.00074 -0.00004 -0.00007
F8 0.00022 0.00055 0.00156
F9 -0.00036 -0.00135 0.00041
Tl1 0.00088 -0.00240 -0.00299
Tl2 -0.00248 -0.00015 -0.00124
Tl3 0.00049 -0.00173 -0.00053
Tl4 0.00028 0.00104 -0.00116
Tl5 0.00033 0.00117 0.00083
K1 -0.00040 0.00038 0.00032
K2 0.00041 0.00086 0.00030
K3 0.00019 -0.00154 -0.00033
K4 0.00116 0.00028 -0.00077
K5 0.00049 0.00080 -0.00044

Cl4 moved by -0.00526 -0.00658 0.01241
Rb1 -0.00147 -0.00071 -0.00078
Rb2 0.00148 -0.00023 0.00002
Rb3 0.00016 0.00015 0.00013
Rb4 -0.00288 -0.00538 0.00022
Rb5 0.00041 0.00120 -0.00248
Rb6 0.00048 0.00060 -0.00029
Cs1 -0.00015 -0.00061 0.00084
Cs2 -0.00112 -0.00060 0.00049
Cs3 -0.00026 0.00053 -0.00077
Cs4 0.00129 -0.00017 -0.00017
Cs5 0.00019 -0.00001 -0.00134
Cl1 0.00019 0.00063 0.00099
Cl2 0.00042 0.00038 -0.00039
Cl3 -0.00027 0.00106 0.00115
Cl4 -0.00389 0.03360 -0.14625
Cl5 0.00005 -0.00008 0.00151
Cl6 0.00089 0.00073 -0.00036
Cl7 0.00017 0.00019 -0.00025
Cl8 0.00055 -0.00052 0.00038
Cl9 0.00273 -0.00087 0.01296
Cl10 0.00016 -0.00081 0.00038
Cl11 0.00001 -0.00087 -0.00054
Cl12 0.00078 -0.00077 0.00047
Cl13 -0.00059 -0.00025 0.00041
Cl14 -0.00021 -0.00005 -0.00001
Cl15 -0.00085 -0.00030 -0.00127
Cl16 -0.00160 0.00305 0.00293
Cl17 -0.00168 0.00007 -0.00030
Cl18 -0.00155 0.00074 -0.00066
Au1 -0.00040 -0.00032 0.00067
Au2 0.00443 -0.03017 0.13114
Au3 0.00034 -0.00008 0.00054
Au4 -0.00014 -0.00036 -0.00057
Au5 0.00052 0.00145 0.00006
Au6 -0.00058 0.00007 0.00037
F1 -0.00024 0.00054 0.00036
F2 -0.00382 -0.00315 0.00174
F3 -0.00051 -0.00027 0.00089
F4 0.00019 -0.00117 0.00250
F5 0.00032 0.00008 0.00002
F6 -0.00094 0.00012 -0.00184
F7 -0.00112 -0.00005 0.00024
F8 -0.00026 -0.00001 0.00202
F9 -0.00037 -0.00126 0.00054
Tl1 0.00268 -0.00131 -0.00138
Tl2 0.00149 0.00261 0.00018
Tl3 0.00048 -0.00127 -0.00117
Tl4 0.00019 0.00062 -0.00152
Tl5 0.00041 0.00107 0.00081
K1 -0.00007 -0.00020 0.00053
K2 0.00074 0.00152 0.00032
K3 0.00089 -0.00159 -0.00084
K4 0.00179 0.00082 -0.00237
K5 0.00055 0.00163 -0.00025

Cl4 moved by 0.00526 0.00658 -0.01241
Rb1 -0.00040 -0.00005 0.00053
Rb2 0.00123 0.00001 0.00067
Rb3 0.00109 -0.00037 -0.00079
Rb4 0.00325 0.00527 -0.00074
Rb5 0.00044 0.00142 -0.00172
Rb6 0.00080 0.00051 -0.00077
Cs1 -0.00047 0.00045 0.00055
Cs2 0.00061 -0.00148 0.00063
Cs3 0.00147 0.00050 0.00160
Cs4 0.00011 0.00000 -0.00050
Cs5 -0.00054 -0.00111 0.00024
Cl1 0.00059 0.00079 0.00030
Cl2 0.00037 0.00004 -0.00002
Cl3 -0.00078 -0.00256 -0.00157
Cl4 0.00292 -0.03254 0.13961
Cl5 0.00080 -0.00133 0.00174
Cl6 0.00048 0.00077 0.00034
Cl7 -0.00003 -0.00016 -0.00058
Cl8 -0.00045 0.00010 -0.00068
Cl9 -0.00465 -0.00124 -0.01235
Cl10 0.00010 -0.00045 0.00045
Cl11 -0.00050 0.00128 0.00024
Cl12 0.00092 -0.00125 0.00051
Cl13 0.00128 0.00104 0.00006
Cl14 -0.00006 0.00035 0.00011
Cl15 -0.00069 -0.00094 -0.00141
Cl16 -0.00077 0.00281 0.00271
Cl17 -0.00121 0.00006 -0.00112
Cl18 -0.00097 0.00063 -0.00009
Au1 -0.00048 -0.00021 0.00051
Au2 -0.00182 0.02913 -0.12293
Au3 0.00025 0.00020 0.00042
Au4 -0.00030 -0.00032 -0.00035
Au5 0.00022 0.00090 -0.00074
Au6 -0.00107 0.00009 0.00051
F1 -0.00042 0.00059 -0.00059
F2 0.00542 0.00009 0.00042
F3 0.00022 -0.00199 -0.00007
F4 -0.00037 0.00233 -0.00282
F5 -0.00009 0.00086 -0.00091
F6 0.00079 0.00142 0.00135
F7 -0.00056 -0.00022 -0.00002
F8 0.00105 0.00124 0.00046
F9 -0.00013 -0.00085 0.00014
Tl1 -0.00257 -0.00072 -0.00562
Tl2 -0.00373 -0.00099 -0.00261
Tl3 0.00031 -0.00240 0.00106
Tl4 0.00030 0.00108 -0.00119
Tl5 -0.00008 0.00055 0.00111
K1 -0.00035 -0.00063 0.00005
K2 -0.00015 -0.00043 0.00115
K3 -0.00109 -0.00126 0.00045
K4 0.00025 0.00035 0.00133
K5 -0.00050 -0.00133 0.00094

Cl5 moved by 0.01500 0.00001 0.00002
Rb1 -0.00147 -0.00004 -0.00060
Rb2 0.00497 -0.00208 -0.00330
Rb3 0.00129 0.00018 -0.00404
Rb4 0.00053 0.00008 -0.00014
Rb5 0.00023 0.00078 -0.00239
Rb6 -0.00013 0.00025 -0.00032
Cs1 -0.00002 -0.00012 0.00055
Cs2 -0.00061 -0.00097 0.00047
Cs3 0.00052 0.00050 0.00035
Cs4 0.00459 0.00394 -0.00107
Cs5 -0.00035 -0.00062 -0.00084
Cl1 0.00082 0.00031 0.00121
Cl2 0.00058 0.00018 -0.00012
Cl3 -0.00059 -0.00082 -0.00096
Cl4 0.00048 -0.00044 0.00042
Cl5 -0.06922 0.00109 -0.06707
Cl6 0.00142 0.00021 0.00010
Cl7 0.00056 0.00016 -0.00037
Cl8 0.00015 -0.00025 -0.00002
Cl9 -0.00087 -0.00143 0.00037
Cl10 -0.00041 -0.00147 0.00092
Cl11 -0.00023 0.00031 -0.00020
Cl12 0.00096 -0.00099 0.00066
Cl13 -0.00011 0.00066 0.00023
Cl14 0.00219 0.00061 0.00027
Cl15 -0.00240 -0.00191 0.00562
Cl16 -0.00094 0.00299 0.00277
Cl17 -0.00222 0.00032 -0.00072
Cl18 -0.00062 0.00127 0.00030
Au1 -0.00043 -0.00017 0.00055
Au2 0.00167 -0.00108 -0.00044
Au3 0.00049 0.00015 0.00086
Au4 0.00050 -0.00099 0.00013
Au5 0.05246 -0.00358 0.07311
Au6 -0.00129 -0.00004 0.00029
F1 -0.00011 0.00050 -0.00024
F2 0.00093 -0.00151 0.00085
F3 0.00031 -0.00022 0.00059
F4 -0.00029 0.00080 -0.00025
F5 0.00017 0.00062 -0.00031
F6 0.00099 0.00187 -0.00201
F7 -0.00109 0.00026 -0.00133
F8 0.00020 0.00056 0.00116
F9 -0.00046 -0.00102 0.00012
Tl1 -0.00061 -0.00098 -0.00308
Tl2 0.00292 0.00035 -0.00370
Tl3 0.00043 -0.00198 0.00018
Tl4 -0.00004 0.00075 -0.00091
Tl5 0.00008 0.00113 0.00116
K1 0.00195 0.00168 0.00013
K2 0.00053 0.00063 0.00067
K3 0.00052 -0.00119 -0.00012
K4 0.00113 0.00061 -0.00033
K5 0.00000 0.00016 0.00083

Cl5 moved by -0.01500 -0.00001 -0.00002
Rb1 -0.00040 -0.00072 0.00035
Rb2 -0.00238 0.00196 0.00417
Rb3 -0.00011 -0.00041 0.00347
Rb4 -0.00009 -0.00008 -0.00031
Rb5 0.00064 0.00185 -0.00180
Rb6 0.00141 0.00085 -0.00074
Cs1 -0.00060 -0.00005 0.00085
Cs2 0.00010 -0.00111 0.00064
Cs3 0.00067 0.00053 0.00046
Cs4 -0.00333 -0.00430 0.00044
Cs5 0.00001 -0.00051 -0.00026
Cl1 -0.00005 0.00111 0.00007
Cl2 0.00021 0.00025 -0.00029
Cl3 -0.00046 -0.00065 0.00056
Cl4 -0.00013 0.00040 0.00151
Cl5 0.06942 -0.00216 0.06707
Cl6 -0.00004 0.00128 -0.00011
Cl7 -0.00041 -0.00013 -0.00046
Cl8 -0.00005 -0.00017 -0.00028
Cl9 -0.00120 -0.00063 -0.00026
Cl10 0.00069 0.00022 -0.00009
Cl11 -0.00026 0.00010 -0.00011
Cl12 0.00074 -0.00104 0.00032
Cl13 0.00080 0.00012 0.00024
Cl14 -0.00253 -0.00032 -0.00019
Cl15 0.00080 0.00066 -0.00809
Cl16 -0.00145 0.00287 0.00286
Cl17 -0.00066 -0.00020 -0.00068
Cl18 -0.00191 0.00009 -0.00106
Au1 -0.00045 -0.00036 0.00063
Au2 -0.00022 0.00106 0.00032
Au3 0.00011 -0.00003 0.00010
Au4 -0.00096 0.00032 -0.00106
Au5 -0.05085 0.00561 -0.07094
Au6 -0.00035 0.00020 0.00059
F1 -0.00055 0.00064 0.00002
F2 0.00052 -0.00160 0.00132
F3 -0.00062 -0.00201 0.00023
F4 0.00012 0.00030 0.00003
F5 0.00006 0.00033 -0.00058
F6 -0.00110 -0.00031 0.00145
F7 -0.00057 -0.00053 0.00157
F8 0.00059 0.00067 0.00132
F9 -0.00003 -0.00110 0.00056
Tl1 0.00077 -0.00105 -0.00384
Tl2 -0.00500 0.00123 0.00126
Tl3 0.00036 -0.00168 -0.00033
Tl4 0.00053 0.00095 -0.00181
Tl5 0.00025 0.00048 0.00075
K1 -0.00235 -0.00243 0.00044
K2 0.00006 0.00046 0.00078
K3 -0.00072 -0.00166 -0.00028
K4 0.00091 0.00056 -0.00071
K5 0.00006 0.00017 -0.00014

Cl5 moved by -0.00004 0.01500 0.00002
Rb1 -0.00085 -0.00045 0.00023
Rb2 -0.00090 0.00191 0.00299
Rb3 0.00087 -0.00047 -0.00143
Rb4 0.00022 -0.00045 -0.00032
Rb5 0.00020 0.00139 -0.00251
Rb6 0.00044 0.00052 -0.00052
Cs1 -0.00038 -0.00020 0.00080
Cs2 -0.00023 -0.00133 0.00061
Cs3 0.00067 0.00051 0.00025
Cs4 0.00535 0.00510 -0.00124
Cs5 -0.00016 -0.00047 -0.00047
Cl1 0.00020 0.00069 0.00046
Cl2 0.00032 0.00042 -0.00031
Cl3 -0.00058 -0.00070 0.00025
Cl4 -0.00056 0.00036 0.00160
Cl5 0.00243 -0.02110 0.01368
Cl6 0.00092 0.00042 -0.00024
Cl7 -0.00005 -0.00010 -0.00037
Cl8 0.00007 -0.00021 -0.00036
Cl9 -0.00124 -0.00073 -0.00034
Cl10 0.00005 -0.00001 -0.00026
Cl11 0.00013 0.00106 -0.00020
Cl12 0.00077 -0.00092 0.00045
Cl13 0.00039 0.00127 0.00019
Cl14 -0.00086 -0.00047 0.00018
Cl15 -0.00138 -0.00729 -0.00163
Cl16 -0.00105 0.00299 0.00293
Cl17 -0.00156 0.00128 0.00036
Cl18 -0.00074 0.00097 0.00008
Au1 -0.00042 -0.00035 0.00064
Au2 0.00003 0.00081 0.00030
Au3 0.00028 0.00038 0.00039
Au4 -0.00066 0.00016 -0.00113
Au5 -0.00491 0.01405 -0.01186
Au6 -0.00114 -0.00011 0.00051
F1 -0.00049 0.00090 0.00021
F2 0.00074 -0.00188 0.00139
F3 0.00081 -0.00191 0.00052
F4 0.00002 0.00057 -0.00041
F5 0.00024 0.00061 -0.00040
F6 0.00157 0.00017 -0.00073
F7 -0.00007 -0.00054 -0.00113
F8 0.00036 0.00082 0.00119
F9 -0.00026 -0.00099 0.00008
Tl1 0.00026 -0.00069 -0.00375
Tl2 -0.00220 0.00236 -0.00128
Tl3 0.00031 -0.00217 0.00012
Tl4 0.00003 0.00091 -0.00092
Tl5 0.00056 -0.00013 0.00089
K1 0.00135 0.00388 -0.00016
K2 0.00018 0.00000 0.00069
K3 -0.00010 -0.00160 0.00033
K4 0.00108 0.00048 -0.00092
K5 -0.00006 0.00031 0.00054

Cl5 moved by 0.00004 -0.01500 -0.00002
Rb1 -0.00101 -0.00030 -0.00048
Rb2 0.00357 -0.00214 -0.00226
Rb3 0.00036 0.00023 0.00086
Rb4 0.00022 0.00045 -0.00013
Rb5 0.00065 0.00123 -0.00170
Rb6 0.00083 0.00059 -0.00054
Cs1 -0.00024 0.00004 0.00061
Cs2 -0.00030 -0.00075 0.00050
Cs3 0.00053 0.00052 0.00056
Cs4 -0.00417 -0.00545 0.00062
Cs5 -0.00018 -0.00065 -0.00063
Cl1 0.00057 0.00074 0.00082
Cl2 0.00046 0.00000 -0.00011
Cl3 -0.00046 -0.00077 -0.00066
Cl4 0.00092 -0.00039 0.00032
Cl5 -0.00103 0.01933 -0.00980
Cl6 0.00045 0.00108 0.00023
Cl7 0.00020 0.00012 -0.00046
Cl8 0.00003 -0.00021 0.00006
Cl9 -0.00083 -0.00133 0.00046
Cl10 0.00021 -0.00125 0.00109
Cl11 -0.00061 -0.00064 -0.00011
Cl12 0.00093 -0.00110 0.00053
Cl13 0.00030 -0.00048 0.00028
Cl14 0.00058 0.00078 -0.00008
Cl15 -0.00018 0.00608 -0.00103
Cl16 -0.00133 0.00287 0.00271
Cl17 -0.00133 -0.00113 -0.00174
Cl18 -0.00181 0.00040 -0.00084
Au1 -0.00046 -0.00017 0.00054
Au2 0.00142 -0.00083 -0.00041
Au3 0.00031 -0.00027 0.00057
Au4 0.00021 -0.00083 0.00021
Au5 0.00522 -0.01151 0.01039
Au6 -0.00050 0.00026 0.00037
F1 -0.00018 0.00023 -0.00043
F2 0.00072 -0.00123 0.00079
F3 -0.00110 -0.00033 0.00030
F4 -0.00019 0.00052 0.00018
F5 0.00000 0.00033 -0.00048
F6 -0.00173 0.00135 0.00021
F7 -0.00159 0.00028 0.00135
F8 0.00043 0.00041 0.00129
F9 -0.00024 -0.00113 0.00060
Tl1 -0.00011 -0.00135 -0.00317
Tl2 -0.00006 -0.00077 -0.00111
Tl3 0.00048 -0.00150 -0.00026
Tl4 0.00046 0.00078 -0.00180
Tl5 -0.00022 0.00175 0.00103
K1 -0.00159 -0.00439 0.00071
K2 0.00042 0.00109 0.00075
K3 -0.00010 -0.00126 -0.00073
K4 0.00097 0.00069 -0.00013
K5 0.00011 0.00002 0.00015

Cl5 moved by -0.00526 -0.00658 0.01241
Rb1 -0.00146 0.00023 -0.00064
Rb2 -0.00317 0.00232 0.00564
Rb3 -0.00264 -0.00171 0.01429
Rb4 0.00020 0.00010 -0.00031
Rb5 0.00025 0.00072 -0.00182
Rb6 0.00085 0.00076 -0.00038
Cs1 -0.00007 0.00001 0.00013
Cs2 -0.00027 -0.00091 0.00049
Cs3 0.00056 0.00012 0.00011
Cs4 -0.00426 -0.00534 0.00135
Cs5 -0.00031 -0.00063 -0.00080
Cl1 0.00060 0.00034 0.00127
Cl2 0.00039 0.00011 -0.00016
Cl3 -0.00062 -0.00054 0.00035
Cl4 -0.00025 0.00055 0.00080
Cl5 -0.03248 0.01715 -0.11164
Cl6 0.00045 0.00097 0.00000
Cl7 -0.00015 0.00012 -0.00057
Cl8 0.00036 -0.00048 0.00068
Cl9 -0.00078 -0.00142 0.00002
Cl10 0.00026 -0.00168 0.00110
Cl11 -0.00057 -0.00041 -0.00012
Cl12 0.00102 -0.00090 0.00085
Cl13 0.00041 -0.00007 0.00021
Cl14 0.00094 0.00073 -0.00033
Cl15 0.00896 0.00118 0.00482
Cl16 -0.00102 0.00310 0.00299
Cl17 -0.00140 0.00068 -0.00117
Cl18 -0.00065 0.00128 -0.00014
Au1 -0.00040 -0.00013 0.00046
Au2 0.00122 -0.00064 0.00000
Au3 0.00020 -0.00008 0.00054
Au4 -0.00005 -0.00085 -0.00009
Au5 0.03928 -0.01040 0.07898
Au6 -0.00122 -0.00002 0.00032
F1 -0.00028 0.00040 -0.00024
F2 0.00059 -0.00123 0.00095
F3 -0.00039 -0.00063 -0.00034
F4 -0.00076 0.00087 0.00130
F5 0.00017 0.00062 -0.00037
F6 -0.00379 0.00050 0.00031
F7 -0.00296 -0.00102 0.00242
F8 0.00033 0.00044 0.00148
F9 -0.00027 -0.00148 0.00091
Tl1 0.00022 -0.00133 -0.00320
Tl2 0.00050 -0.00045 0.00076
Tl3 0.00067 -0.00141 -0.00075
Tl4 0.00090 0.00115 -0.00241
Tl5 0.00012 0.00114 0.00130
K1 -0.00118 -0.00250 0.00157
K2 0.00026 0.00071 0.00080
K3 0.00001 -0.00057 -0.00085
K4 0.00114 0.00035 -0.00068
K5 0.00058 0.00024 -0.00023

Cl5 moved by 0.00526 0.00658 -0.01241
Rb1 -0.00040 -0.00099 0.00039
Rb2 0.00571 -0.00239 -0.00478
Rb3 0.00402 0.00152 -0.01576
Rb4 0.00023 -0.00009 -0.00014
Rb5 0.00061 0.00191 -0.00238
Rb6 0.00042 0.00035 -0.00068
Cs1 -0.00055 -0.00017 0.00128
Cs2 -0.00024 -0.00117 0.00062
Cs3 0.00063 0.00092 0.00071
Cs4 0.00548 0.00498 -0.00203
Cs5 -0.00003 -0.00049 -0.00030
Cl1 0.00017 0.00109 0.00000
Cl2 0.00040 0.00031 -0.00025
Cl3 -0.00042 -0.00093 -0.00075
Cl4 0.00060 -0.00057 0.00115
Cl5 0.03105 -0.01885 0.11327
Cl6 0.00093 0.00053 -0.00002
Cl7 0.00029 -0.00009 -0.00026
Cl8 -0.00027 0.00006 -0.00100
Cl9 -0.00129 -0.00064 0.00010
Cl10 0.00000 0.00044 -0.00029
Cl11 0.00009 0.00082 -0.00019
Cl12 0.00069 -0.00112 0.00013
Cl13 0.00028 0.00085 0.00026
Cl14 -0.00122 -0.00044 0.00043
Cl15 -0.01033 -0.00236 -0.00734
Cl16 -0.00136 0.00276 0.00264
Cl17 -0.00149 -0.00056 -0.00023
Cl18 -0.00189 0.00008 -0.00061
Au1 -0.00048 -0.00040 0.00072
Au2 0.00021 0.00064 -0.00012
Au3 0.00040 0.00020 0.00042
Au4 -0.00040 0.00017 -0.00082
Au5 -0.03632 0.01283 -0.07752
Au6 -0.00042 0.00017 0.00057
F1 -0.00039 0.00073 0.00002
F2 0.00088 -0.00189 0.00123
F3 0.00009 -0.00161 0.00118
F4 0.00061 0.00022 -0.00156
F5 0.00006 0.00032 -0.00052
F6 0.00372 0.00104 -0.00085
F7 0.00128 0.00074 -0.00217
F8 0.00046 0.00078 0.00100
F9 -0.00022 -0.00063 -0.00024
Tl1 -0.00007 -0.00071 -0.00373
Tl2 -0.00276 0.00205 -0.00319
Tl3 0.00012 -0.00226 0.00062
Tl4 -0.00041 0.00054 -0.00030
Tl5 0.00022 0.00048 0.00061
K1 0.00083 0.00182 -0.00099
K2 0.00033 0.00038 0.00065
K3 -0.00022 -0.00229 0.00045
K4 0.00091 0.00082 -0.00037
K5 -0.00053 0.00009 0.00092

Cl6 moved by 0.01500 0.00001 0.00002
Rb1 0.00088 -0.00052 -0.00280
Rb2 0.00101 -0.00067 0.00044
Rb3 0.00040 -0.00009 -0.00060
Rb4 0.00011 -0.00015 -0.00042
Rb5 0.00047 0.00159 -0.00197
Rb6 0.00090 0.00078 -0.00055
Cs1 -0.00070 -0.00019 0.00054
Cs2 0.00010 -0.00078 0.00061
Cs3 0.00067 0.00049 0.00040
Cs4 0.01039 -0.00106 -0.00485
Cs5 -0.00013 -0.00070 -0.00041
Cl1 0.00070 0.00077 0.00044
Cl2 0.00036 0.00019 -0.00022
Cl3 -0.00030 0.00010 -0.00012
Cl4 0.00016 0.00017 0.00132
Cl5 0.00115 -0.00047 0.00176
Cl6 -0.02565 -0.01016 0.00590
Cl7 -0.00642 0.00249 -0.00016
Cl8 -0.00040 -0.00012 -0.00016
Cl9 0.00377 0.00155 -0.00027
Cl10 -0.00001 -0.00072 0.00043
Cl11 -0.00021 0.00026 0.00000
Cl12 0.00067 -0.00106 0.00037
Cl13 0.00064 -0.00028 0.00021
Cl14 -0.00014 0.00043 -0.00028
Cl15 -0.00045 -0.00069 -0.00136
Cl16 -0.00125 0.00300 0.00295
Cl17 -0.00124 0.00006 -0.00073
Cl18 -0.00129 0.00066 -0.00096
Au1 -0.00048 -0.00026 0.00060
Au2 0.00078 0.00005 -0.00045
Au3 0.01206 0.00694 -0.00150
Au4 -0.00029 -0.00040 -0.00044
Au5 -0.00009 0.00125 -0.00075
Au6 -0.00071 0.00019 0.00055
F1 -0.00056 0.00025 -0.00033
F2 0.00077 -0.00169 0.00139
F3 -0.00027 -0.00211 -0.00014
F4 -0.00009 0.00024 0.00049
F5 -0.00002 0.00055 -0.00047
F6 0.00065 -0.00067 0.00148
F7 0.00038 0.00033 0.00066
F8 0.00091 0.00062 0.00126
F9 0.00144 -0.00226 0.00083
Tl1 0.00058 -0.00109 -0.00358
Tl2 0.00027 0.00184 0.00012
Tl3 0.00056 -0.00114 -0.00049
Tl4 0.00034 0.00163 0.00007
Tl5 0.00022 0.00106 0.00103
K1 -0.00050 -0.00016 0.00026
K2 0.00006 0.00027 0.00071
K3 -0.00098 -0.00124 -0.00011
K4 0.00088 0.00055 -0.00066
K5 -0.00008 0.00035 -0.00008

Cl6 moved by -0.01500 -0.00001 -0.00002
Rb1 -0.00277 -0.00023 0.00264
Rb2 0.00171 0.00044 0.00025
Rb3 0.00085 -0.00013 -0.00004
Rb4 0.00033 0.00016 -0.00003
Rb5 0.00039 0.00103 -0.00223
Rb6 0.00036 0.00033 -0.00052
Cs1 0.00008 0.00003 0.00086
Cs2 -0.00061 -0.00130 0.00050
Cs3 0.00052 0.00054 0.00041
Cs4 -0.00851 0.00083 0.00390
Cs5 -0.00021 -0.00042 -0.00069
Cl1 0.00008 0.00066 0.00084
Cl2 0.00043 0.00023 -0.00019
Cl3 -0.00074 -0.00157 -0.00028
Cl4 0.00019 -0.00020 0.00063
Cl5 -0.00031 -0.00094 0.00148
Cl6 0.02685 0.01271 -0.00580
Cl7 0.00656 -0.00247 -0.00067
Cl8 0.00050 -0.00030 -0.00014
Cl9 -0.00600 -0.00372 0.00040
Cl10 0.00027 -0.00055 0.00041
Cl11 -0.00028 0.00014 -0.00031
Cl12 0.00104 -0.00096 0.00061
Cl13 0.00004 0.00105 0.00026
Cl14 -0.00014 -0.00013 0.00038
Cl15 -0.00109 -0.00055 -0.00132
Cl16 -0.00114 0.00286 0.00269
Cl17 -0.00166 0.00008 -0.00067
Cl18 -0.00125 0.00071 0.00020
Au1 -0.00040 -0.00026 0.00059
Au2 0.00064 -0.00006 0.00032
Au3 -0.01162 -0.00776 0.00246
Au4 -0.00015 -0.00028 -0.00047
Au5 0.00083 0.00108 0.00005
Au6 -0.00093 -0.00003 0.00033
F1 -0.00011 0.00088 0.00011
F2 0.00070 -0.00143 0.00079
F3 -0.00002 -0.00012 0.00097
F4 -0.00007 0.00085 -0.00073
F5 0.00026 0.00039 -0.00041
F6 -0.00082 0.00221 -0.00201
F7 -0.00203 -0.00059 -0.00041
F8 -0.00013 0.00060 0.00123
F9 -0.00194 0.00014 -0.00016
Tl1 -0.00043 -0.00094 -0.00334
Tl2 -0.00250 -0.00024 -0.00253
Tl3 0.00024 -0.00252 0.00035
Tl4 0.00018 0.00009 -0.00276
Tl5 0.00011 0.00056 0.00089
K1 0.00008 -0.00067 0.00032
K2 0.00054 0.00082 0.00074
K3 0.00078 -0.00161 -0.00030
K4 0.00117 0.00062 -0.00040
K5 0.00013 -0.00003 0.00077

Cl6 moved by -0.00004 0.01500 0.00002
Rb1 -0.00162 0.00069 0.00128
Rb2 0.00037 0.00011 0.00023
Rb3 0.00093 0.00007 0.00035
Rb4 0.00024 -0.00012 -0.00046
Rb5 0.00123 0.00074 -0.00267
Rb6 0.00077 0.00007 0.00028
Cs1 -0.00042 -0.00026 0.00057
Cs2 -0.00033 -0.00084 0.00087
Cs3 0.00055 -0.00068 -0.00028
Cs4 0.00093 0.00052 -0.00045
Cs5 -0.00038 -0.00060 -0.00018
Cl1 0.00053 0.00063 0.00026
Cl2 0.00015 0.00046 0.00003
Cl3 -0.00041 -0.00078 0.00010
Cl4 0.00018 -0.00051 0.00068
Cl5 -0.00012 -0.00103 0.00148
Cl6 -0.01085 -0.18581 0.00260
Cl7 0.00079 0.01513 -0.00132
Cl8 -0.00009 0.00192 -0.00297
Cl9 0.00216 -0.00054 0.00026
Cl10 0.00017 -0.00056 0.00032
Cl11 -0.00006 0.00064 0.00020
Cl12 0.00054 -0.00106 0.00112
Cl13 0.00046 0.00132 0.00052
Cl14 0.00081 0.00058 -0.00145
Cl15 -0.00099 -0.00084 -0.00121
Cl16 -0.00129 0.00317 0.00319
Cl17 -0.00134 0.00040 -0.00058
Cl18 -0.00136 0.00073 -0.00007
Au1 -0.00009 -0.00017 0.00037
Au2 0.00067 0.00009 -0.00048
Au3 0.01053 0.16626 0.00212
Au4 -0.00044 -0.00076 -0.00065
Au5 0.00055 0.00125 -0.00007
Au6 -0.00087 -0.00002 0.00043
F1 -0.00036 0.00203 0.00026
F2 0.00116 -0.00283 0.00214
F3 -0.00045 -0.00103 0.00043
F4 0.00001 0.00131 -0.00103
F5 0.00049 0.00154 -0.00088
F6 -0.00078 0.00232 -0.00222
F7 -0.00079 -0.00100 -0.00039
F8 -0.00008 0.00076 0.00093
F9 0.00098 -0.00177 0.00048
Tl1 -0.00049 0.00046 -0.00471
Tl2 -0.00422 0.00069 -0.00338
Tl3 0.00110 -0.00306 0.00054
Tl4 0.00083 0.00157 0.00125
Tl5 -0.00013 -0.00037 0.00085
K1 0.00007 -0.00076 0.00026
K2 0.00011 0.00010 0.00059
K3 -0.00022 -0.00093 0.00013
K4 0.00096 0.00024 -0.00065
K5 -0.00007 0.00054 0.00096

Cl6 moved by 0.00004 -0.01500 -0.00002
Rb1 -0.00024 -0.00149 -0.00156
Rb2 0.00236 -0.00031 0.00046
Rb3 0.00032 -0.00029 -0.00101
Rb4 0.00020 0.00012 0.00002
Rb5 -0.00037 0.00189 -0.00152
Rb6 0.00050 0.00105 -0.00135
Cs1 -0.00019 0.00010 0.00083
Cs2 -0.00021 -0.00139 0.00021
Cs3 0.00064 0.00173 0.00108
Cs4 0.00042 -0.00071 -0.00020
Cs5 0.00004 -0.00052 -0.00093
Cl1 0.00025 0.00079 0.00103
Cl2 0.00065 -0.00004 -0.00046
Cl3 -0.00064 -0.00070 -0.00050
Cl4 0.00017 0.00049 0.00126
Cl5 0.00096 -0.00037 0.00176
Cl6 0.01170 0.17459 -0.00246
Cl7 -0.00054 -0.01445 0.00049
Cl8 0.00019 -0.00239 0.00275
Cl9 -0.00428 -0.00151 -0.00015
Cl10 0.00010 -0.00070 0.00051
Cl11 -0.00044 -0.00024 -0.00052
Cl12 0.00117 -0.00097 -0.00015
Cl13 0.00023 -0.00053 -0.00006
Cl14 -0.00108 -0.00028 0.00154
Cl15 -0.00055 -0.00040 -0.00147
Cl16 -0.00109 0.00269 0.00244
Cl17 -0.00155 -0.00028 -0.00082
Cl18 -0.00118 0.00063 -0.00068
Au1 -0.00080 -0.00036 0.00082
Au2 0.00078 -0.00009 0.00037
Au3 -0.00936 -0.15384 -0.00131
Au4 0.00001 0.00008 -0.00027
Au5 0.00019 0.00109 -0.00063
Au6 -0.00077 0.00018 0.00045
F1 -0.00028 -0.00091 -0.00049
F2 0.00030 -0.00027 0.00003
F3 0.00017 -0.00122 0.00039
F4 -0.00017 -0.00023 0.00082
F5 -0.00028 -0.00061 0.00002
F6 0.00062 -0.00080 0.00172
F7 -0.00090 0.00075 0.00062
F8 0.00088 0.00046 0.00156
F9 -0.00151 -0.00032 0.00019
Tl1 0.00065 -0.00252 -0.00218
Tl2 0.00190 0.00090 0.00092
Tl3 -0.00033 -0.00060 -0.00070
Tl4 -0.00031 0.00008 -0.00395
Tl5 0.00045 0.00200 0.00107
K1 -0.00049 -0.00006 0.00033
K2 0.00050 0.00100 0.00086
K3 0.00003 -0.00193 -0.00054
K4 0.00109 0.00094 -0.00041
K5 0.00012 -0.00022 -0.00028

Cl6 moved by -0.00526 -0.00658 0.01241
Rb1 -0.00331 -0.00057 0.00546
Rb2 0.00171 -0.00007 0.00079
Rb3 0.00043 0.00006 -0.00092
Rb4 0.00027 -0.00024 -0.00043
Rb5 0.00021 0.00135 -0.00192
Rb6 0.00062 0.00090 -0.00092
Cs1 -0.00055 -0.00037 0.00052
Cs2 -0.00029 -0.00122 0.00059
Cs3 0.00067 0.00101 0.00055
Cs4 -0.00665 0.00043 0.00354
Cs5 0.00020 -0.00017 -0.00101
Cl1 -0.00009 0.00046 0.00123
Cl2 0.00044 0.00025 -0.00022
Cl3 -0.00031 0.00019 -0.00026
Cl4 0.00073 0.00030 0.00094
Cl5 0.00049 -0.00084 0.00158
Cl6 0.01987 0.08489 -0.02184
Cl7 0.00241 -0.00631 -0.00563
Cl8 0.00025 -0.00267 0.00186
Cl9 -0.00459 -0.00228 -0.00072
Cl10 -0.00006 -0.00092 0.00082
Cl11 -0.00032 0.00009 -0.00023
Cl12 0.00076 -0.00058 0.00060
Cl13 0.00023 0.00069 0.00003
Cl14 -0.00104 -0.00075 0.00118
Cl15 -0.00099 -0.00040 -0.00171
Cl16 -0.00137 0.00327 0.00343
Cl17 -0.00146 -0.00008 -0.00074
Cl18 -0.00132 0.00072 -0.00006
Au1 -0.00037 -0.00032 0.00050
Au2 0.00076 -0.00016 0.00080
Au3 -0.01005 -0.07430 0.00986
Au4 0.00026 0.00027 -0.00045
Au5 0.00058 0.00111 -0.00017
Au6 -0.00085 -0.00008 0.00045
F1 -0.00031 -0.00011 -0.00035
F2 0.00089 -0.00283 0.00242
F3 -0.00013 -0.00165 0.00016
F4 0.00000 0.00017 0.00030
F5 -0.00007 -0.00006 -0.00022
F6 0.00033 -0.00033 0.00105
F7 -0.00048 -0.00008 -0.00138
F8 0.00060 0.00037 0.00147
F9 0.00097 -0.00210 0.00084
Tl1 0.00003 0.00011 -0.00325
Tl2 0.00120 0.00107 0.00054
Tl3 -0.00016 -0.00120 -0.00001
Tl4 -0.00108 0.00163 -0.00022
Tl5 0.00013 0.00107 0.00104
K1 -0.00038 -0.00014 0.00022
K2 0.00046 0.00081 0.00083
K3 -0.00002 -0.00156 -0.00005
K4 0.00083 0.00068 -0.00076
K5 -0.00007 0.00050 -0.00013

Cl6 moved by 0.00526 0.00658 -0.01241
Rb1 0.00125 -0.00016 -0.00533
Rb2 0.00101 -0.00015 -0.00010
Rb3 0.00082 -0.00028 0.00027
Rb4 0.00017 0.00024 -0.00001
Rb5 0.00065 0.00127 -0.00228
Rb6 0.00065 0.00022 -0.00015
Cs1 -0.00006 0.00021 0.00088
Cs2 -0.00023 -0.00088 0.00052
Cs3 0.00053 0.00002 0.00027
Cs4 0.00832 -0.00066 -0.00430
Cs5 -0.00054 -0.00095 -0.00009
Cl1 0.00085 0.00096 0.00007
Cl2 0.00035 0.00018 -0.00019
Cl3 -0.00074 -0.00166 -0.00015
Cl4 -0.00039 -0.00032 0.00100
Cl5 0.00035 -0.00057 0.00167
Cl6 -0.01821 -0.08530 0.02080
Cl7 -0.00227 0.00649 0.00490
Cl8 -0.00015 0.00218 -0.00210
Cl9 0.00245 0.00020 0.00082
Cl10 0.00033 -0.00035 0.00001
Cl11 -0.00017 0.00032 -0.00008
Cl12 0.00095 -0.00144 0.00038
Cl13 0.00045 0.00009 0.00044
Cl14 0.00078 0.00105 -0.00109
Cl15 -0.00055 -0.00085 -0.00098
Cl16 -0.00101 0.00258 0.00219
Cl17 -0.00144 0.00021 -0.00066
Cl18 -0.00121 0.00065 -0.00068
Au1 -0.00051 -0.00020 0.00068
Au2 0.00068 0.00015 -0.00091
Au3 0.01041 0.07630 -0.00825
Au4 -0.00071 -0.00095 -0.00047
Au5 0.00016 0.00123 -0.00052
Au6 -0.00079 0.00024 0.00043
F1 -0.00035 0.00124 0.00012
F2 0.00057 -0.00027 -0.00024
F3 -0.00015 -0.00059 0.00066
F4 -0.00017 0.00093 -0.00053
F5 0.00031 0.00100 -0.00066
F6 -0.00049 0.00185 -0.00156
F7 -0.00121 -0.00019 0.00159
F8 0.00019 0.00086 0.00101
F9 -0.00148 -0.00001 -0.00017
Tl1 0.00011 -0.00218 -0.00372
Tl2 -0.00346 0.00053 -0.00294
Tl3 0.00094 -0.00247 -0.00013
Tl4 0.00158 0.00007 -0.00249
Tl5 0.00021 0.00055 0.00087
K1 -0.00005 -0.00069 0.00037
K2 0.00014 0.00028 0.00062
K3 -0.00018 -0.00129 -0.00036
K4 0.00122 0.00049 -0.00029
K5 0.00012 -0.00017 0.00082

Cl7 moved by 0.01500 0.00001 0.00002
Rb1 -0.00086 -0.00057 0.00006
Rb2 0.01181 -0.00370 0.00120
Rb3 0.00044 -0.00011 -0.00042
Rb4 0.00019 -0.00003 -0.00027
Rb5 0.00466 0.00115 -0.00352
Rb6 0.00259 0.00003 0.00245
Cs1 -0.00050 0.00005 0.00053
Cs2 0.00005 -0.00090 0.00054
Cs3 0.00068 0.00127 0.00144
Cs4 0.00082 0.00011 -0.00022
Cs5 -0.00018 -0.00042 -0.00036
Cl1 0.00022 0.00075 0.00076
Cl2 0.00017 0.00031 -0.00041
Cl3 -0.00024 -0.00089 0.00079
Cl4 0.00030 0.00015 0.00123
Cl5 0.00091 -0.00083 0.00149
Cl6 -0.00578 0.00140 0.00041
Cl7 -0.03381 -0.01404 -0.00564
Cl8 -0.00006 -0.00014 -0.00024
Cl9 -0.00104 -0.00096 -0.00002
Cl10 0.00024 -0.00064 0.00027
Cl11 -0.00007 -0.00001 -0.00002
Cl12 0.00098 -0.00091 -0.00003
Cl13 0.00106 0.00175 0.00028
Cl14 -0.00027 -0.00055 -0.00096
Cl15 -0.00049 -0.00043 -0.00132
Cl16 -0.00109 0.00294 0.00258
Cl17 -0.00033 0.00024 -0.00044
Cl18 -0.00137 0.00063 -0.00037
Au1 -0.00067 -0.00031 0.00071
Au2 0.00071 0.00008 -0.00012
Au3 0.01532 0.01705 -0.00051
Au4 -0.00029 -0.00039 -0.00028
Au5 0.00014 0.00112 -0.00067
Au6 -0.00071 0.00013 0.00053
F1 -0.00057 0.00104 0.00021
F2 0.00071 -0.00159 0.00120
F3 0.00603 0.00042 0.00353
F4 -0.00009 0.00056 0.00001
F5 0.00014 -0.00034 -0.00057
F6 0.00023 0.00059 0.00034
F7 -0.00083 -0.00104 0.00041
F8 0.00050 0.00065 0.00133
F9 -0.00012 -0.00113 0.00050
Tl1 0.00025 -0.00100 -0.00363
Tl2 -0.00072 -0.00002 -0.00115
Tl3 0.00040 -0.00202 -0.00029
Tl4 0.00046 0.00117 -0.00164
Tl5 0.00069 -0.00020 0.00042
K1 -0.00099 -0.00020 0.00012
K2 -0.00009 0.00065 0.00065
K3 -0.00030 -0.00141 -0.00026
K4 0.00078 0.00042 -0.00074
K5 0.00000 0.00013 0.00010

Cl7 moved by -0.01500 -0.00001 -0.00002
Rb1 -0.00101 -0.00018 -0.00031
Rb2 -0.00849 0.00321 -0.00045
Rb3 0.00081 -0.00011 -0.00022
Rb4 0.00025 0.00004 -0.00018
Rb5 -0.00414 0.00149 -0.00052
Rb6 -0.00131 0.00109 -0.00357
Cs1 -0.00012 -0.00022 0.00087
Cs2 -0.00056 -0.00118 0.00057
Cs3 0.00050 -0.00028 -0.00068
Cs4 0.00059 -0.00028 -0.00045
Cs5 -0.00017 -0.00070 -0.00075
Cl1 0.00055 0.00067 0.00053
Cl2 0.00061 0.00012 0.00000
Cl3 -0.00080 -0.00058 -0.00118
Cl4 0.00005 -0.00017 0.00071
Cl5 -0.00006 -0.00058 0.00175
Cl6 0.00720 0.00009 -0.00042
Cl7 0.03355 0.01364 0.00480
Cl8 0.00016 -0.00028 -0.00006
Cl9 -0.00102 -0.00110 0.00013
Cl10 0.00002 -0.00063 0.00056
Cl11 -0.00041 0.00041 -0.00028
Cl12 0.00072 -0.00111 0.00101
Cl13 -0.00037 -0.00095 0.00019
Cl14 -0.00001 0.00084 0.00106
Cl15 -0.00105 -0.00082 -0.00136
Cl16 -0.00129 0.00292 0.00306
Cl17 -0.00256 -0.00010 -0.00096
Cl18 -0.00117 0.00074 -0.00038
Au1 -0.00022 -0.00022 0.00048
Au2 0.00072 -0.00009 0.00000
Au3 -0.01448 -0.01624 0.00147
Au4 -0.00015 -0.00029 -0.00064
Au5 0.00060 0.00122 -0.00002
Au6 -0.00093 0.00002 0.00035
F1 -0.00008 0.00011 -0.00043
F2 0.00076 -0.00152 0.00097
F3 -0.00652 -0.00268 -0.00281
F4 -0.00008 0.00053 -0.00024
F5 0.00011 0.00128 -0.00032
F6 -0.00039 0.00094 -0.00085
F7 -0.00086 0.00075 -0.00018
F8 0.00029 0.00058 0.00116
F9 -0.00039 -0.00099 0.00017
Tl1 -0.00010 -0.00104 -0.00330
Tl2 -0.00152 0.00161 -0.00124
Tl3 0.00039 -0.00165 0.00015
Tl4 0.00004 0.00053 -0.00108
Tl5 -0.00033 0.00183 0.00148
K1 0.00056 -0.00063 0.00047
K2 0.00069 0.00044 0.00081
K3 0.00010 -0.00143 -0.00015
K4 0.00127 0.00075 -0.00032
K5 0.00005 0.00020 0.00058

Cl7 moved by -0.00004 0.01500 0.00002
Rb1 -0.00141 -0.00058 0.00086
Rb2 -0.00367 0.00238 -0.00002
Rb3 0.00048 -0.00041 -0.00083
Rb4 0.00008 -0.00003 -0.00010
Rb5 0.00117 0.00259 -0.00237
Rb6 0.00039 0.00141 -0.00085
Cs1 -0.00019 -0.00003 0.00104
Cs2 0.00009 -0.00382 0.00076
Cs3 0.00112 0.00434 0.00597
Cs4 0.00160 -0.00075 -0.00092
Cs5 0.00009 -0.00091 -0.00099
Cl1 0.00065 0.00065 0.00027
Cl2 0.00049 0.00050 -0.00066
Cl3 -0.00042 -0.00163 -0.00022
Cl4 0.00044 0.00023 0.00142
Cl5 0.00057 -0.00081 0.00175
Cl6 0.00315 0.01521 0.00114
Cl7 -0.01283 -0.16767 -0.00786
Cl8 -0.00014 0.00099 -0.00042
Cl9 -0.00067 -0.00065 0.00003
Cl10 0.00007 -0.00099 0.00004
Cl11 -0.00053 0.00051 -0.00042
Cl12 0.00126 -0.00122 -0.00034
Cl13 0.00112 0.00245 0.00030
Cl14 -0.00170 0.00000 0.00335
Cl15 -0.00061 -0.00081 -0.00150
Cl16 -0.00130 0.00303 0.00318
Cl17 -0.00118 -0.00051 -0.00039
Cl18 -0.00164 0.00066 0.00024
Au1 -0.00089 -0.00040 0.00086
Au2 0.00064 0.00011 -0.00035
Au3 0.01400 0.14546 -0.00189
Au4 0.00012 0.00033 -0.00036
Au5 0.00034 0.00125 -0.00045
Au6 -0.00079 0.00009 0.00055
F1 0.00129 0.00357 0.00023
F2 0.00079 -0.00179 0.00171
F3 -0.00019 -0.00373 0.00024
F4 0.00062 0.00140 0.00001
F5 -0.00093 0.00152 0.00000
F6 0.00008 -0.00056 0.00066
F7 -0.00117 0.00001 0.00001
F8 0.00046 0.00084 0.00136
F9 -0.00111 -0.00054 -0.00001
Tl1 0.00015 -0.00113 -0.00453
Tl2 -0.00082 0.00329 -0.00104
Tl3 0.00001 -0.00325 -0.00045
Tl4 0.00134 0.00075 -0.00069
Tl5 -0.00112 -0.00049 0.00135
K1 -0.00024 0.00006 0.00052
K2 0.00034 0.00013 0.00068
K3 -0.00011 -0.00169 -0.00013
K4 0.00071 0.00054 -0.00091
K5 0.00003 0.00013 0.00016

Cl7 moved by 0.00004 -0.01500 -0.00002
Rb1 -0.00046 -0.00019 -0.00111
Rb2 0.00648 -0.00256 0.00072
Rb3 0.00077 0.00018 0.00018
Rb4 0.00036 0.00004 -0.00035
Rb5 -0.00029 0.00006 -0.00184
Rb6 0.00090 -0.00029 -0.00018
Cs1 -0.00043 -0.00013 0.00036
Cs2 -0.00060 0.00171 0.00036
Cs3 0.00010 -0.00322 -0.00498
Cs4 -0.00019 0.00056 0.00024
Cs5 -0.00043 -0.00022 -0.00012
Cl1 0.00013 0.00078 0.00102
Cl2 0.00030 -0.00007 0.00023
Cl3 -0.00063 0.00015 -0.00020
Cl4 -0.00009 -0.00025 0.00052
Cl5 0.00028 -0.00059 0.00149
Cl6 -0.00183 -0.01437 -0.00115
Cl7 0.01453 0.17980 0.00691
Cl8 0.00024 -0.00140 0.00013
Cl9 -0.00141 -0.00141 0.00008
Cl10 0.00020 -0.00028 0.00078
Cl11 0.00003 -0.00011 0.00010
Cl12 0.00045 -0.00080 0.00132
Cl13 -0.00043 -0.00164 0.00017
Cl14 0.00143 0.00030 -0.00327
Cl15 -0.00092 -0.00043 -0.00118
Cl16 -0.00108 0.00283 0.00245
Cl17 -0.00170 0.00064 -0.00101
Cl18 -0.00091 0.00071 -0.00097
Au1 0.00000 -0.00013 0.00033
Au2 0.00080 -0.00011 0.00023
Au3 -0.01508 -0.15695 0.00277
Au4 -0.00056 -0.00101 -0.00055
Au5 0.00040 0.00109 -0.00024
Au6 -0.00085 0.00007 0.00034
F1 -0.00189 -0.00234 -0.00044
F2 0.00067 -0.00132 0.00047
F3 -0.00007 0.00148 0.00059
F4 -0.00078 -0.00029 -0.00023
F5 0.00114 -0.00056 -0.00086
F6 -0.00024 0.00208 -0.00116
F7 -0.00051 -0.00027 0.00022
F8 0.00033 0.00039 0.00113
F9 0.00060 -0.00156 0.00068
Tl1 0.00000 -0.00092 -0.00239
Tl2 -0.00147 -0.00172 -0.00141
Tl3 0.00076 -0.00043 0.00030
Tl4 -0.00084 0.00093 -0.00201
Tl5 0.00143 0.00209 0.00058
K1 -0.00018 -0.00088 0.00008
K2 0.00026 0.00095 0.00077
K3 -0.00009 -0.00117 -0.00027
K4 0.00134 0.00063 -0.00015
K5 0.00002 0.00019 0.00052

Cl7 moved by -0.00526 -0.00658 0.01241
Rb1 -0.00060 0.00001 -0.00076
Rb2 0.00049 -0.00016 0.00065
Rb3 0.00071 -0.00028 -0.00046
Rb4 0.00024 0.00015 -0.00069
Rb5 -0.00289 0.00099 -0.00017
Rb6 0.00285 -0.00077 0.00535
Cs1 -0.00044 0.00019 0.00032
Cs2 -0.00046 0.00013 0.00077
Cs3 0.00101 0.00354 0.00517
Cs4 0.00027 0.00000 -0.00002
Cs5 -0.00010 -0.00072 -0.00075
Cl1 0.00015 0.00068 0.00133
Cl2 0.00019 -0.00011 0.00032
Cl3 0.00008 -0.00065 0.00009
Cl4 0.00009 -0.00011 0.00091
Cl5 0.00023 -0.00057 0.00150
Cl6 0.00213 -0.00679 -0.00628
Cl7 0.01374 0.07587 -0.02001
Cl8 0.00006 -0.00028 -0.00007
Cl9 -0.00121 -0.00119 0.00004
Cl10 -0.00003 -0.00071 0.00079
Cl11 0.00003 -0.00020 -0.00010
Cl12 0.00006 -0.00113 0.00195
Cl13 -0.00054 -0.00167 0.00020
Cl14 -0.00045 0.00176 0.00109
Cl15 -0.00104 -0.00071 -0.00140
Cl16 -0.00125 0.00291 0.00292
Cl17 -0.00218 0.00038 -0.00132
Cl18 -0.00124 0.00076 -0.00033
Au1 0.00035 -0.00020 -0.00001
Au2 0.00077 0.00000 0.00002
Au3 -0.01169 -0.07180 0.01262
Au4 0.00002 -0.00023 -0.00073
Au5 0.00054 0.00113 -0.00008
Au6 -0.00083 0.00002 0.00036
F1 -0.00059 -0.00081 -0.00100
F2 0.00076 -0.00123 0.00089
F3 0.00004 0.00005 -0.00077
F4 0.00014 0.00076 -0.00017
F5 0.00030 0.00072 -0.00075
F6 0.00007 0.00166 -0.00070
F7 -0.00055 0.00008 -0.00010
F8 0.00043 0.00058 0.00117
F9 0.00042 -0.00141 0.00068
Tl1 -0.00003 -0.00130 -0.00306
Tl2 -0.00121 -0.00051 -0.00089
Tl3 0.00037 -0.00136 0.00043
Tl4 -0.00063 0.00109 -0.00161
Tl5 0.00032 0.00226 0.00175
K1 -0.00014 -0.00067 0.00034
K2 0.00050 0.00062 0.00093
K3 -0.00012 -0.00129 -0.00024
K4 0.00101 0.00050 -0.00033
K5 -0.00012 0.00001 0.00019

Cl7 moved by 0.00526 0.00658 -0.01241
Rb1 -0.00127 -0.00077 0.00051
Rb2 0.00218 -0.00004 0.00004
Rb3 0.00054 0.00006 -0.00018
Rb4 0.00020 -0.00015 0.00024
Rb5 0.00360 0.00166 -0.00399
Rb6 -0.00173 0.00192 -0.00669
Cs1 -0.00017 -0.00036 0.00108
Cs2 -0.00005 -0.00222 0.00033
Cs3 0.00020 -0.00246 -0.00438
Cs4 0.00115 -0.00017 -0.00066
Cs5 -0.00024 -0.00040 -0.00036
Cl1 0.00062 0.00075 -0.00005
Cl2 0.00060 0.00054 -0.00073
Cl3 -0.00112 -0.00082 -0.00049
Cl4 0.00025 0.00009 0.00103
Cl5 0.00062 -0.00084 0.00175
Cl6 -0.00070 0.00813 0.00617
Cl7 -0.01335 -0.07391 0.02018
Cl8 0.00004 -0.00014 -0.00023
Cl9 -0.00085 -0.00087 0.00007
Cl10 0.00030 -0.00056 0.00003
Cl11 -0.00052 0.00061 -0.00021
Cl12 0.00163 -0.00090 -0.00094
Cl13 0.00124 0.00250 0.00027
Cl14 0.00018 -0.00149 -0.00101
Cl15 -0.00050 -0.00053 -0.00128
Cl16 -0.00114 0.00295 0.00271
Cl17 -0.00071 -0.00026 -0.00008
Cl18 -0.00129 0.00061 -0.00042
Au1 -0.00123 -0.00033 0.00120
Au2 0.00066 -0.00001 -0.00014
Au3 0.01221 0.06997 -0.01231
Au4 -0.00046 -0.00045 -0.00018
Au5 0.00020 0.00121 -0.00061
Au6 -0.00081 0.00013 0.00052
F1 -0.00006 0.00199 0.00080
F2 0.00070 -0.00188 0.00128
F3 -0.00029 -0.00229 0.00161
F4 -0.00032 0.00033 -0.00006
F5 -0.00006 0.00022 -0.00013
F6 -0.00024 -0.00015 0.00018
F7 -0.00113 -0.00035 0.00033
F8 0.00036 0.00064 0.00131
F9 -0.00093 -0.00070 -0.00001
Tl1 0.00018 -0.00074 -0.00387
Tl2 -0.00102 0.00210 -0.00152
Tl3 0.00042 -0.00231 -0.00058
Tl4 0.00113 0.00060 -0.00110
Tl5 0.00003 -0.00063 0.00015
K1 -0.00028 -0.00016 0.00025
K2 0.00010 0.00047 0.00051
K3 -0.00008 -0.00156 -0.00016
K4 0.00104 0.00067 -0.00072
K5 0.00017 0.00032 0.00050

Cl8 moved by 0.01500 0.00001 0.00002
Rb1 0.00379 -0.00726 -0.00064
Rb2 0.00132 -0.00023 0.00067
Rb3 0.00535 -0.00195 0.00563
Rb4 0.00024 -0.00005 -0.00015
Rb5 0.00035 0.00078 -0.00232
Rb6 0.00042 0.00049 -0.00043
Cs1 -0.00087 -0.00015 0.00047
Cs2 0.00158 -0.00073 0.00121
Cs3 0.00265 -0.00061 0.00022
Cs4 0.00097 -0.00086 0.00072
Cs5 0.00469 0.00163 -0.00153
Cl1 0.00165 0.00007 0.00010
Cl2 0.00016 0.00027 -0.00030
Cl3 -0.00028 -0.00023 0.00000
Cl4 0.00035 -0.00020 0.00155
Cl5 0.00052 -0.00068 0.00206
Cl6 0.00024 0.00059 -0.00003
Cl7 -0.00004 -0.00017 -0.00055
Cl8 -0.03114 0.01089 -0.00508
Cl9 -0.00048 -0.00135 0.00140
Cl10 -0.00055 -0.00089 0.00008
Cl11 0.00013 0.00028 0.00011
Cl12 0.00038 -0.00150 0.00044
Cl13 0.00117 -0.00051 -0.00207
Cl14 -0.00016 0.00021 -0.00037
Cl15 -0.00023 -0.00073 -0.00094
Cl16 -0.00095 0.00315 0.00277
Cl17 -0.00100 -0.00015 -0.00074
Cl18 -0.00166 0.00084 -0.00071
Au1 -0.00045 -0.00022 0.00063
Au2 0.00089 0.00010 -0.00100
Au3 0.00008 0.00028 0.00054
Au4 0.00005 -0.00020 -0.00035
Au5 0.00009 0.00116 -0.00070
Au6 -0.00070 -0.00002 0.00046
F1 -0.00183 -0.00230 -0.00242
F2 0.00266 -0.00099 0.00016
F3 -0.00006 -0.00103 0.00057
F4 0.00460 -0.00337 0.00229
F5 0.00120 0.00266 0.00147
F6 0.00060 0.00084 0.00051
F7 -0.00047 0.00067 -0.00031
F8 0.00664 -0.00065 0.00370
F9 0.00032 -0.00019 0.00083
Tl1 -0.00015 -0.00127 -0.00306
Tl2 -0.00140 0.00103 -0.00157
Tl3 0.00452 0.00145 -0.00253
Tl4 0.00048 -0.00045 -0.00118
Tl5 0.00017 0.00209 0.00233
K1 -0.00029 -0.00054 0.00014
K2 -0.00141 0.00070 0.00034
K3 -0.00196 -0.00230 -0.00059
K4 -0.00037 0.00147 -0.00108
K5 -0.00180 0.00012 -0.00077

Cl8 moved by -0.01500 -0.00001 -0.00002
Rb1 -0.00573 0.00676 0.00040
Rb2 0.00139 0.00001 0.00001
Rb3 -0.00405 0.00168 -0.00607
Rb4 0.00020 0.00005 -0.00030
Rb5 0.00050 0.00183 -0.00189
Rb6 0.00085 0.00061 -0.00063
Cs1 0.00026 -0.00002 0.00093
Cs2 -0.00210 -0.00134 -0.00011
Cs3 -0.00146 0.00163 0.00059
Cs4 0.00044 0.00068 -0.00138
Cs5 -0.00549 -0.00293 0.00055
Cl1 -0.00087 0.00136 0.00119
Cl2 0.00063 0.00015 -0.00011
Cl3 -0.00077 -0.00123 -0.00040
Cl4 -0.00001 0.00018 0.00039
Cl5 0.00032 -0.00072 0.00118
Cl6 0.00114 0.00088 0.00002
Cl7 0.00018 0.00020 -0.00028
Cl8 0.03113 -0.01119 0.00465
Cl9 -0.00159 -0.00071 -0.00130
Cl10 0.00082 -0.00038 0.00073
Cl11 -0.00061 0.00013 -0.00041
Cl12 0.00133 -0.00052 0.00054
Cl13 -0.00048 0.00128 0.00250
Cl14 -0.00010 0.00010 0.00047
Cl15 -0.00131 -0.00052 -0.00174
Cl16 -0.00143 0.00270 0.00286
Cl17 -0.00189 0.00028 -0.00067
Cl18 -0.00086 0.00054 -0.00005
Au1 -0.00043 -0.00030 0.00055
Au2 0.00054 -0.00011 0.00089
Au3 0.00051 -0.00016 0.00043
Au4 -0.00050 -0.00049 -0.00057
Au5 0.00065 0.00117 0.00002
Au6 -0.00095 0.00017 0.00041
F1 0.00112 0.00340 0.00220
F2 -0.00122 -0.00214 0.00204
F3 -0.00024 -0.00120 0.00025
F4 -0.00467 0.00437 -0.00246
F5 -0.00095 -0.00173 -0.00237
F6 -0.00077 0.00069 -0.00104
F7 -0.00122 -0.00093 0.00054
F8 -0.00581 0.00186 -0.00119
F9 -0.00083 -0.00191 -0.00015
Tl1 0.00030 -0.00076 -0.00387
Tl2 -0.00083 0.00054 -0.00083
Tl3 -0.00327 -0.00509 0.00214
Tl4 0.00004 0.00215 -0.00154
Tl5 0.00018 -0.00046 -0.00041
K1 -0.00013 -0.00029 0.00045
K2 0.00199 0.00040 0.00112
K3 0.00175 -0.00056 0.00018
K4 0.00242 -0.00028 0.00002
K5 0.00187 0.00020 0.00144

Cl8 moved by -0.00004 0.01500 0.00002
Rb1 -0.00840 0.01376 0.00080
Rb2 0.00129 -0.00069 0.00044
Rb3 -0.00075 0.00154 -0.00229
Rb4 0.00026 -0.00050 -0.00028
Rb5 0.00005 0.00029 -0.00234
Rb6 0.00071 0.00039 -0.00077
Cs1 -0.00049 -0.00047 0.00039
Cs2 0.00017 0.00067 0.00229
Cs3 -0.00019 0.00700 0.00039
Cs4 0.00046 0.00023 0.00021
Cs5 0.00142 0.00132 -0.00050
Cl1 -0.00030 0.00014 0.00105
Cl2 0.00024 0.00028 0.00009
Cl3 -0.00090 0.00170 -0.00019
Cl4 0.00008 0.00005 0.00059
Cl5 0.00038 -0.00071 0.00127
Cl6 0.00078 0.00291 -0.00177
Cl7 0.00014 0.00121 0.00016
Cl8 0.01141 -0.03235 -0.00060
Cl9 -0.00112 -0.00124 -0.00048
Cl10 -0.00001 -0.00009 0.00210
Cl11 0.00003 0.00040 0.00028
Cl12 0.00089 0.00016 0.00077
Cl13 0.00037 0.00040 0.00024
Cl14 -0.00025 -0.00007 -0.00002
Cl15 -0.00128 -0.00028 -0.00186
Cl16 -0.00107 0.00315 0.00269
Cl17 -0.00137 0.00031 -0.00053
Cl18 -0.00079 0.00124 -0.00105
Au1 -0.00019 -0.00023 0.00044
Au2 0.00067 -0.00012 0.00035
Au3 0.00018 -0.00120 0.00017
Au4 0.00021 0.00009 -0.00078
Au5 0.00047 0.00117 0.00003
Au6 -0.00115 -0.00038 0.00023
F1 -0.00272 0.00045 0.00180
F2 0.00102 -0.00125 0.00040
F3 -0.00009 -0.00084 0.00059
F4 -0.00415 0.00035 -0.00022
F5 0.00233 0.00149 0.00088
F6 -0.00051 0.00066 -0.00068
F7 0.00034 -0.00068 -0.00140
F8 0.00078 0.00027 0.00153
F9 0.00080 -0.00206 0.00066
Tl1 0.00003 -0.00109 -0.00284
Tl2 -0.00095 0.00045 -0.00084
Tl3 0.00240 0.00073 -0.00122
Tl4 -0.00274 0.00050 -0.00055
Tl5 0.00070 0.00034 0.00001
K1 -0.00040 -0.00043 0.00005
K2 -0.00012 0.00078 0.00039
K3 -0.00008 -0.00094 -0.00006
K4 0.00140 0.00029 -0.00052
K5 0.00002 0.00091 0.00050

Cl8 moved by 0.00004 -0.01500 -0.00002
Rb1 0.00604 -0.01378 -0.00099
Rb2 0.00141 0.00047 0.00026
Rb3 0.00199 -0.00173 0.00164
Rb4 0.00018 0.00050 -0.00019
Rb5 0.00081 0.00233 -0.00186
Rb6 0.00056 0.00071 -0.00029
Cs1 -0.00013 0.00031 0.00100
Cs2 -0.00070 -0.00274 -0.00121
Cs3 0.00150 -0.00653 0.00041
Cs4 0.00094 -0.00039 -0.00089
Cs5 -0.00180 -0.00243 -0.00059
Cl1 0.00107 0.00127 0.00024
Cl2 0.00054 0.00015 -0.00050
Cl3 -0.00012 -0.00317 -0.00021
Cl4 0.00026 -0.00008 0.00135
Cl5 0.00046 -0.00070 0.00197
Cl6 0.00059 -0.00139 0.00172
Cl7 0.00000 -0.00118 -0.00100
Cl8 -0.01087 0.03165 0.00032
Cl9 -0.00094 -0.00083 0.00060
Cl10 0.00027 -0.00117 -0.00125
Cl11 -0.00051 0.00001 -0.00058
Cl12 0.00080 -0.00218 0.00022
Cl13 0.00030 0.00039 0.00025
Cl14 -0.00002 0.00038 0.00011
Cl15 -0.00027 -0.00097 -0.00083
Cl16 -0.00131 0.00271 0.00295
Cl17 -0.00153 -0.00017 -0.00087
Cl18 -0.00175 0.00013 0.00031
Au1 -0.00069 -0.00030 0.00074
Au2 0.00077 0.00011 -0.00047
Au3 0.00042 0.00132 0.00079
Au4 -0.00065 -0.00077 -0.00013
Au5 0.00027 0.00117 -0.00071
Au6 -0.00049 0.00054 0.00065
F1 0.00207 0.00070 -0.00204
F2 0.00045 -0.00185 0.00176
F3 -0.00020 -0.00139 0.00023
F4 0.00401 0.00078 0.00000
F5 -0.00211 -0.00054 -0.00177
F6 0.00034 0.00087 0.00014
F7 -0.00200 0.00039 0.00160
F8 -0.00002 0.00096 0.00094
F9 -0.00128 -0.00008 0.00002
Tl1 0.00012 -0.00096 -0.00407
Tl2 -0.00127 0.00112 -0.00154
Tl3 -0.00161 -0.00443 0.00109
Tl4 0.00320 0.00124 -0.00216
Tl5 -0.00036 0.00127 0.00190
K1 -0.00002 -0.00040 0.00055
K2 0.00072 0.00031 0.00106
K3 -0.00012 -0.00190 -0.00034
K4 0.00065 0.00087 -0.00052
K5 0.00003 -0.00058 0.00020

Cl8 moved by -0.00526 -0.00658 0.01241
Rb1 0.00025 -0.00336 0.00049
Rb2 0.00150 0.00015 0.00000
Rb3 0.00420 -0.00231 0.00802
Rb4 0.00002 0.00022 -0.00044
Rb5 0.00050 0.00164 -0.00175
Rb6 0.00080 0.00024 -0.00084
Cs1 0.00003 0.00003 0.00079
Cs2 -0.00001 0.00004 0.00660
Cs3 0.00011 -0.00188 0.00176
Cs4 0.00098 0.00059 -0.00162
Cs5 -0.00388 -0.00254 0.00117
Cl1 -0.00017 0.00145 0.00054
Cl2 0.00009 0.00019 0.00034
Cl3 -0.00045 -0.00192 -0.00027
Cl4 0.00036 -0.00031 0.00138
Cl5 0.00051 -0.00088 0.00242
Cl6 0.00080 -0.00247 0.00146
Cl7 0.00001 -0.00067 -0.00070
Cl8 0.00202 0.00967 -0.02263
Cl9 -0.00084 -0.00122 0.00028
Cl10 0.00033 0.00064 0.00127
Cl11 0.00021 0.00053 0.00034
Cl12 0.00099 -0.00131 0.00035
Cl13 -0.00003 0.00112 0.00187
Cl14 -0.00056 -0.00015 0.00066
Cl15 -0.00074 -0.00075 -0.00124
Cl16 -0.00150 0.00267 0.00286
Cl17 -0.00163 0.00029 -0.00069
Cl18 -0.00167 -0.00027 0.00023
Au1 -0.00029 -0.00026 0.00041
Au2 0.00071 0.00010 -0.00056
Au3 0.00046 0.00132 0.00088
Au4 -0.00007 -0.00031 -0.00058
Au5 0.00015 0.00123 -0.00066
Au6 -0.00038 0.00055 0.00073
F1 -0.00012 0.00323 0.00099
F2 -0.00028 -0.00231 0.00217
F3 -0.00003 -0.00117 0.00047
F4 0.00209 0.00182 -0.00343
F5 0.00006 0.00024 -0.00278
F6 0.00128 0.00097 0.00071
F7 -0.00125 -0.00069 0.00062
F8 -0.00448 0.00189 -0.00115
F9 -0.00078 -0.00089 -0.00052
Tl1 0.00023 -0.00052 -0.00448
Tl2 -0.00152 0.00132 -0.00190
Tl3 -0.00262 -0.00565 0.00492
Tl4 0.00115 0.00153 -0.00078
Tl5 0.00047 -0.00046 -0.00023
K1 -0.00046 -0.00079 -0.00014
K2 0.00088 0.00016 0.00100
K3 0.00089 -0.00076 0.00022
K4 0.00143 0.00020 0.00005
K5 0.00025 -0.00016 0.00138

Cl8 moved by 0.00526 0.00658 -0.01241
Rb1 -0.00211 0.00257 -0.00072
Rb2 0.00121 -0.00037 0.00068
Rb3 -0.00270 0.00204 -0.00835
Rb4 0.00042 -0.00022 -0.00001
Rb5 0.00036 0.00097 -0.00246
Rb6 0.00047 0.00087 -0.00022
Cs1 -0.00065 -0.00019 0.00061
Cs2 -0.00058 -0.00222 -0.00569
Cs3 0.00110 0.00286 -0.00096
Cs4 0.00042 -0.00076 0.00095
Cs5 0.00328 0.00134 -0.00223
Cl1 0.00095 -0.00002 0.00074
Cl2 0.00070 0.00024 -0.00076
Cl3 -0.00060 0.00045 -0.00013
Cl4 -0.00001 0.00028 0.00057
Cl5 0.00033 -0.00053 0.00083
Cl6 0.00058 0.00405 -0.00153
Cl7 0.00014 0.00070 -0.00013
Cl8 -0.00213 -0.00987 0.02233
Cl9 -0.00122 -0.00085 -0.00015
Cl10 -0.00006 -0.00189 -0.00045
Cl11 -0.00069 -0.00013 -0.00065
Cl12 0.00071 -0.00072 0.00063
Cl13 0.00071 -0.00033 -0.00141
Cl14 0.00029 0.00046 -0.00056
Cl15 -0.00079 -0.00050 -0.00143
Cl16 -0.00088 0.00319 0.00277
Cl17 -0.00126 -0.00016 -0.00071
Cl18 -0.00087 0.00163 -0.00098
Au1 -0.00059 -0.00026 0.00078
Au2 0.00073 -0.00011 0.00043
Au3 0.00013 -0.00121 0.00007
Au4 -0.00037 -0.00039 -0.00033
Au5 0.00059 0.00111 -0.00003
Au6 -0.00125 -0.00038 0.00015
F1 -0.00056 -0.00210 -0.00121
F2 0.00174 -0.00081 0.00001
F3 -0.00026 -0.00106 0.00035
F4 -0.00231 -0.00071 0.00320
F5 0.00020 0.00072 0.00190
F6 -0.00143 0.00057 -0.00123
F7 -0.00044 0.00042 -0.00039
F8 0.00530 -0.00067 0.00364
F9 0.00028 -0.00123 0.00120
Tl1 -0.00008 -0.00151 -0.00244
Tl2 -0.00071 0.00026 -0.00050
Tl3 0.00367 0.00198 -0.00518
Tl4 -0.00065 0.00018 -0.00195
Tl5 -0.00014 0.00208 0.00214
K1 0.00004 -0.00004 0.00073
K2 -0.00030 0.00093 0.00045
K3 -0.00110 -0.00210 -0.00063
K4 0.00062 0.00097 -0.00111
K5 -0.00020 0.00049 -0.00069

Cl9 moved by 0.01500 0.00001 0.00002
Rb1 0.00002 0.00000 0.00038
Rb2 0.00097 -0.00009 0.00036
Rb3 0.00050 -0.00008 -0.00052
Rb4 0.00018 -0.00011 -0.00050
Rb5 0.00076 0.00152 -0.00210
Rb6 0.00069 0.00065 -0.00034
Cs1 -0.00030 0.00004 0.00096
Cs2 0.00456 -0.00520 -0.00114
Cs3 0.00041 0.00066 0.00018
Cs4 -0.00005 0.00006 -0.00044
Cs5 0.00031 -0.00045 -0.00081
Cl1 0.00005 0.00077 0.00056
Cl2 0.00067 0.00018 -0.00046
Cl3 -0.00037 -0.00067 -0.00016
Cl4 -0.00644 -0.00033 0.00247
Cl5 0.00059 -0.00091 0.00190
Cl6 0.00566 0.00404 -0.00049
Cl7 0.00006 0.00039 -0.00044
Cl8 0.00061 -0.00030 0.00027
Cl9 -0.03452 0.00153 -0.00994
Cl10 0.00019 -0.00064 0.00055
Cl11 -0.00068 0.00018 -0.00030
Cl12 0.00086 -0.00093 0.00052
Cl13 0.00125 0.00115 0.00058
Cl14 -0.00002 0.00022 -0.00003
Cl15 -0.00130 -0.00139 -0.00201
Cl16 -0.00128 0.00289 0.00272
Cl17 -0.00119 0.00023 -0.00070
Cl18 -0.00125 0.00068 -0.00031
Au1 -0.00051 -0.00032 0.00065
Au2 0.01550 -0.00312 0.01614
Au3 0.00069 -0.00091 0.00046
Au4 -0.00024 -0.00038 -0.00047
Au5 0.00069 0.00034 -0.00025
Au6 -0.00079 0.00006 0.00047
F1 0.00074 0.00056 0.00017
F2 0.00040 -0.00142 0.00077
F3 -0.00047 -0.00112 0.00051
F4 0.00019 0.00058 -0.00011
F5 -0.00066 -0.00017 -0.00008
F6 -0.00018 0.00090 -0.00050
F7 0.00004 -0.00050 0.00014
F8 0.00109 0.00150 0.00018
F9 0.00076 -0.00144 -0.00027
Tl1 0.00028 -0.00120 -0.00292
Tl2 -0.00056 0.00065 -0.00112
Tl3 -0.00067 -0.00214 -0.00006
Tl4 -0.00065 0.00102 -0.00144
Tl5 -0.00046 0.00063 0.00108
K1 -0.00009 -0.00034 0.00013
K2 0.00348 0.00633 0.00137
K3 0.00953 -0.00417 -0.00577
K4 0.00100 0.00047 -0.00051
K5 -0.00002 0.00008 0.00069

Cl9 moved by -0.01500 -0.00001 -0.00002
Rb1 -0.00188 -0.00074 -0.00059
Rb2 0.00173 -0.00014 0.00033
Rb3 0.00075 -0.00014 -0.00012
Rb4 0.00025 0.00011 0.00005
Rb5 0.00010 0.00110 -0.00210
Rb6 0.00058 0.00045 -0.00072
Cs1 -0.00032 -0.00021 0.00044
Cs2 -0.00488 0.00290 0.00218
Cs3 0.00078 0.00037 0.00062
Cs4 0.00146 -0.00023 -0.00023
Cs5 -0.00065 -0.00067 -0.00030
Cl1 0.00072 0.00066 0.00073
Cl2 0.00012 0.00024 0.00004
Cl3 -0.00067 -0.00079 -0.00024
Cl4 0.00681 0.00029 -0.00054
Cl5 0.00026 -0.00050 0.00135
Cl6 -0.00411 -0.00243 0.00045
Cl7 0.00008 -0.00035 -0.00039
Cl8 -0.00050 -0.00012 -0.00057
Cl9 0.03220 -0.00340 0.00899
Cl10 0.00008 -0.00063 0.00029
Cl11 0.00019 0.00023 -0.00001
Cl12 0.00084 -0.00109 0.00046
Cl13 -0.00057 -0.00037 -0.00011
Cl14 -0.00025 0.00009 0.00012
Cl15 -0.00023 0.00013 -0.00067
Cl16 -0.00110 0.00297 0.00292
Cl17 -0.00170 -0.00009 -0.00071
Cl18 -0.00129 0.00069 -0.00044
Au1 -0.00036 -0.00021 0.00053
Au2 -0.01380 0.00299 -0.01550
Au3 -0.00009 0.00101 0.00050
Au4 -0.00020 -0.00030 -0.00044
Au5 0.00005 0.00199 -0.00044
Au6 -0.00085 0.00010 0.00041
F1 -0.00139 0.00057 -0.00039
F2 0.00106 -0.00169 0.00141
F3 0.00018 -0.00112 0.00031
F4 -0.00036 0.00051 -0.00011
F5 0.00089 0.00111 -0.00080
F6 0.00002 0.00063 -0.00002
F7 -0.00172 0.00023 0.00009
F8 -0.00029 -0.00028 0.00231
F9 -0.00127 -0.00068 0.00095
Tl1 -0.00012 -0.00085 -0.00400
Tl2 -0.00168 0.00093 -0.00126
Tl3 0.00146 -0.00152 -0.00008
Tl4 0.00113 0.00067 -0.00128
Tl5 0.00079 0.00099 0.00084
K1 -0.00033 -0.00049 0.00046
K2 -0.00287 -0.00535 0.00008
K3 -0.01018 0.00149 0.00574
K4 0.00105 0.00070 -0.00054
K5 0.00008 0.00025 -0.00001

Cl9 moved by -0.00004 0.01500 0.00002
Rb1 -0.00031 0.00095 0.00064
Rb2 0.00161 -0.00044 0.00029
Rb3 0.00074 -0.00014 0.00014
Rb4 0.00024 0.00023 -0.00057
Rb5 0.00030 0.00021 -0.00213
Rb6 0.00054 0.00007 -0.00052
Cs1 -0.00017 -0.00007 0.00024
Cs2 -0.00360 0.00245 0.00175
Cs3 0.00078 0.00016 0.00071
Cs4 0.00082 0.00033 -0.00027
Cs5 -0.00027 -0.00049 0.00047
Cl1 0.00048 0.00044 0.00047
Cl2 0.00020 0.00019 0.00019
Cl3 -0.00058 -0.00075 -0.00028
Cl4 0.00018 -0.00548 -0.00169
Cl5 0.00002 -0.00041 0.00113
Cl6 0.00333 0.00123 -0.00013
Cl7 0.00014 0.00039 -0.00038
Cl8 -0.00026 -0.00042 -0.00062
Cl9 0.00160 -0.04048 0.02655
Cl10 0.00013 -0.00055 0.00044
Cl11 -0.00029 0.00068 0.00078
Cl12 0.00084 -0.00101 0.00065
Cl13 0.00088 0.00030 0.00062
Cl14 -0.00006 0.00025 -0.00008
Cl15 -0.00140 0.00319 0.00129
Cl16 -0.00112 0.00302 0.00279
Cl17 -0.00108 0.00148 -0.00072
Cl18 -0.00133 0.00064 -0.00046
Au1 -0.00028 -0.00018 0.00038
Au2 -0.00272 0.01657 -0.02985
Au3 0.00017 -0.00032 0.00046
Au4 -0.00024 -0.00042 -0.00040
Au5 -0.00033 0.00286 -0.00031
Au6 -0.00081 0.00011 0.00040
F1 -0.00111 0.00085 -0.00038
F2 0.00093 -0.00139 0.00065
F3 -0.00019 0.00018 0.00070
F4 -0.00003 0.00065 -0.00039
F5 -0.00051 0.00213 -0.00144
F6 -0.00047 0.00142 -0.00108
F7 -0.00119 -0.00029 0.00026
F8 0.00171 0.00060 0.00004
F9 -0.00032 -0.00115 0.00052
Tl1 -0.00032 -0.00084 -0.00318
Tl2 -0.00021 0.00115 -0.00142
Tl3 0.00028 -0.00163 0.00017
Tl4 0.00028 0.00100 -0.00156
Tl5 0.00017 0.00038 0.00072
K1 -0.00014 -0.00114 0.00028
K2 0.00566 0.01305 0.00185
K3 -0.00339 -0.00009 0.00161
K4 0.00082 0.00024 -0.00010
K5 -0.00013 0.00029 0.00076

Cl9 moved by 0.00004 -0.01500 -0.00002
Rb1 -0.00154 -0.00171 -0.00087
Rb2 0.00111 0.00022 0.00040
Rb3 0.00051 -0.00008 -0.00078
Rb4 0.00020 -0.00023 0.00012
Rb5 0.00056 0.00241 -0.00207
Rb6 0.00073 0.00104 -0.00055
Cs1 -0.00045 -0.00010 0.00116
Cs2 0.00325 -0.00462 -0.00069
Cs3 0.00041 0.00087 0.00010
Cs4 0.00059 -0.00049 -0.00041
Cs5 -0.00007 -0.00064 -0.00157
Cl1 0.00029 0.00099 0.00082
Cl2 0.00059 0.00024 -0.00060
Cl3 -0.00046 -0.00072 -0.00012
Cl4 0.00016 0.00539 0.00360
Cl5 0.00082 -0.00100 0.00211
Cl6 -0.00192 0.00026 0.00011
Cl7 0.00000 -0.00037 -0.00045
Cl8 0.00037 0.00000 0.00032
Cl9 -0.00347 0.03960 -0.02664
Cl10 0.00013 -0.00071 0.00039
Cl11 -0.00020 -0.00026 -0.00110
Cl12 0.00086 -0.00102 0.00033
Cl13 -0.00020 0.00050 -0.00015
Cl14 -0.00021 0.00005 0.00017
Cl15 -0.00017 -0.00431 -0.00386
Cl16 -0.00126 0.00284 0.00285
Cl17 -0.00182 -0.00136 -0.00068
Cl18 -0.00121 0.00073 -0.00029
Au1 -0.00060 -0.00035 0.00080
Au2 0.00419 -0.01696 0.02997
Au3 0.00042 0.00044 0.00050
Au4 -0.00020 -0.00026 -0.00051
Au5 0.00103 -0.00048 -0.00040
Au6 -0.00084 0.00005 0.00048
F1 0.00045 0.00028 0.00016
F2 0.00053 -0.00172 0.00153
F3 -0.00010 -0.00243 0.00011
F4 -0.00014 0.00045 0.00017
F5 0.00076 -0.00119 0.00057
F6 0.00031 0.00011 0.00056
F7 -0.00049 0.00002 -0.00003
F8 -0.00093 0.00063 0.00245
F9 -0.00018 -0.00097 0.00015
Tl1 0.00047 -0.00120 -0.00375
Tl2 -0.00202 0.00045 -0.00098
Tl3 0.00051 -0.00204 -0.00031
Tl4 0.00020 0.00070 -0.00116
Tl5 0.00017 0.00124 0.00120
K1 -0.00028 0.00031 0.00031
K2 -0.00545 -0.01272 -0.00047
K3 0.00320 -0.00280 -0.00201
K4 0.00123 0.00093 -0.00096
K5 0.00018 0.00003 -0.00007

Cl9 moved by -0.00526 -0.00658 0.01241
Rb1 -0.00176 -0.00143 -0.00042
Rb2 0.00134 -0.00007 0.00042
Rb3 0.00005 0.00057 -0.00102
Rb4 -0.00042 -0.00081 -0.00039
Rb5 0.00034 0.00187 -0.00183
Rb6 0.00104 0.00088 -0.00095
Cs1 -0.00004 -0.00069 0.00038
Cs2 -0.00240 0.00046 0.00211
Cs3 0.00024 0.00091 0.00001
Cs4 0.00074 -0.00028 0.00003
Cs5 -0.00012 0.00056 -0.00234
Cl1 0.00013 0.00113 0.00209
Cl2 0.00035 0.00031 -0.00020
Cl3 -0.00053 -0.00026 0.00024
Cl4 0.00345 -0.00205 0.01205
Cl5 0.00080 -0.00109 0.00164
Cl6 -0.00243 -0.00042 -0.00059
Cl7 -0.00002 -0.00030 -0.00047
Cl8 0.00112 -0.00053 0.00037
Cl9 0.00285 0.03706 -0.14175
Cl10 0.00028 -0.00070 0.00065
Cl11 -0.00029 0.00098 -0.00036
Cl12 0.00095 -0.00069 0.00060
Cl13 0.00048 0.00077 -0.00042
Cl14 -0.00036 -0.00014 0.00033
Cl15 -0.00097 0.00018 -0.00231
Cl16 -0.00127 0.00302 0.00317
Cl17 -0.00176 -0.00084 -0.00080
Cl18 -0.00091 0.00076 -0.00019
Au1 -0.00043 -0.00032 0.00056
Au2 0.00857 -0.02631 0.12415
Au3 0.00030 0.00040 0.00050
Au4 -0.00025 -0.00016 -0.00064
Au5 0.00129 -0.00042 0.00001
Au6 -0.00104 -0.00013 0.00046
F1 -0.00048 0.00010 -0.00035
F2 -0.00001 -0.00243 0.00242
F3 0.00033 -0.00301 -0.00047
F4 -0.00018 -0.00020 0.00096
F5 0.00115 -0.00138 -0.00045
F6 0.00042 -0.00020 0.00096
F7 -0.00144 0.00053 -0.00043
F8 -0.00245 -0.00118 0.00288
F9 -0.00131 -0.00065 0.00110
Tl1 0.00152 -0.00090 -0.00426
Tl2 -0.00294 0.00069 0.00014
Tl3 0.00111 -0.00133 -0.00011
Tl4 0.00076 0.00036 -0.00124
Tl5 0.00025 0.00095 0.00111
K1 -0.00054 -0.00002 0.00037
K2 -0.00222 -0.00501 0.00106
K3 -0.00557 -0.00038 0.00360
K4 0.00160 0.00120 -0.00153
K5 0.00067 0.00069 -0.00086

Cl9 moved by 0.00526 0.00658 -0.01241
Rb1 -0.00012 0.00066 0.00017
Rb2 0.00137 -0.00016 0.00027
Rb3 0.00120 -0.00079 0.00036
Rb4 0.00086 0.00081 -0.00008
Rb5 0.00051 0.00076 -0.00237
Rb6 0.00023 0.00023 -0.00012
Cs1 -0.00057 0.00052 0.00102
Cs2 0.00186 -0.00254 -0.00095
Cs3 0.00096 0.00012 0.00081
Cs4 0.00066 0.00011 -0.00070
Cs5 -0.00023 -0.00168 0.00124
Cl1 0.00063 0.00030 -0.00077
Cl2 0.00044 0.00012 -0.00020
Cl3 -0.00052 -0.00121 -0.00064
Cl4 -0.00324 0.00206 -0.01059
Cl5 0.00004 -0.00032 0.00161
Cl6 0.00386 0.00194 0.00058
Cl7 0.00016 0.00033 -0.00036
Cl8 -0.00100 0.00011 -0.00066
Cl9 -0.00294 -0.04063 0.15058
Cl10 -0.00002 -0.00056 0.00018
Cl11 -0.00020 -0.00056 0.00006
Cl12 0.00076 -0.00133 0.00038
Cl13 0.00021 0.00003 0.00089
Cl14 0.00009 0.00044 -0.00023
Cl15 -0.00057 -0.00144 -0.00038
Cl16 -0.00111 0.00284 0.00247
Cl17 -0.00113 0.00096 -0.00060
Cl18 -0.00163 0.00061 -0.00055
Au1 -0.00045 -0.00020 0.00062
Au2 -0.00869 0.02781 -0.13262
Au3 0.00030 -0.00029 0.00046
Au4 -0.00019 -0.00052 -0.00028
Au5 -0.00056 0.00276 -0.00069
Au6 -0.00061 0.00029 0.00042
F1 -0.00019 0.00103 0.00012
F2 0.00147 -0.00070 -0.00023
F3 -0.00062 0.00076 0.00129
F4 0.00001 0.00130 -0.00120
F5 -0.00090 0.00229 -0.00044
F6 -0.00058 0.00173 -0.00146
F7 -0.00025 -0.00079 0.00065
F8 0.00317 0.00236 -0.00037
F9 0.00080 -0.00146 -0.00042
Tl1 -0.00136 -0.00113 -0.00269
Tl2 0.00074 0.00097 -0.00256
Tl3 -0.00031 -0.00233 -0.00002
Tl4 -0.00027 0.00133 -0.00148
Tl5 0.00008 0.00067 0.00080
K1 0.00012 -0.00081 0.00022
K2 0.00276 0.00596 0.00035
K3 0.00515 -0.00238 -0.00389
K4 0.00044 -0.00002 0.00048
K5 -0.00061 -0.00036 0.00154

Cl10 moved by 0.01500 0.00001 0.00002
Rb1 0.00133 -0.00032 0.00222
Rb2 0.00160 -0.00036 0.00092
Rb3 0.00162 -0.00028 -0.00015
Rb4 0.00033 -0.00170 -0.00026
Rb5 0.00031 0.00133 -0.00244
Rb6 -0.00071 0.00084 -0.00027
Cs1 -0.00121 -0.00017 0.00078
Cs2 -0.00055 -0.00105 0.00054
Cs3 0.00073 0.00058 0.00064
Cs4 0.00104 -0.00033 0.00016
Cs5 -0.00021 -0.00096 -0.00122
Cl1 0.00256 0.00040 0.00192
Cl2 0.00097 0.00010 -0.00064
Cl3 -0.00037 -0.00029 -0.00035
Cl4 0.00050 -0.00001 0.00115
Cl5 -0.00014 -0.00079 0.00150
Cl6 0.00055 0.00078 -0.00029
Cl7 0.00018 -0.00005 -0.00060
Cl8 -0.00064 -0.00035 -0.00027
Cl9 -0.00098 -0.00103 0.00026
Cl10 -0.08857 -0.06298 0.02903
Cl11 0.00081 0.00092 0.00025
Cl12 0.00001 -0.00126 0.00115
Cl13 -0.00054 -0.00024 0.00065
Cl14 0.00344 0.00895 -0.00494
Cl15 -0.00060 -0.00071 -0.00119
Cl16 -0.00087 0.00288 0.00308
Cl17 -0.00225 0.00035 -0.00036
Cl18 -0.00168 0.00064 -0.00037
Au1 0.00012 -0.00086 0.00031
Au2 0.00076 0.00004 -0.00026
Au3 0.00020 -0.00002 0.00057
Au4 0.07462 0.05919 -0.02991
Au5 0.00023 0.00126 -0.00048
Au6 -0.00080 0.00024 0.00037
F1 0.00034 -0.00051 -0.00152
F2 0.00114 -0.00155 0.00127
F3 0.00109 -0.00196 0.00103
F4 0.00016 0.00038 -0.00071
F5 0.00012 0.00056 -0.00014
F6 0.00159 -0.00060 0.00033
F7 0.00044 -0.00025 -0.00134
F8 0.00060 0.00065 0.00133
F9 0.00068 -0.00109 -0.00017
Tl1 -0.00057 -0.00127 -0.00353
Tl2 -0.00181 0.00176 -0.00180
Tl3 0.00053 -0.00144 0.00047
Tl4 -0.00071 0.00077 -0.00007
Tl5 0.00122 0.00048 -0.00058
K1 0.00373 -0.00076 0.00383
K2 0.00035 0.00032 0.00036
K3 -0.00054 -0.00126 -0.00032
K4 0.00083 0.00055 -0.00056
K5 -0.00097 0.00045 0.00060

Cl10 moved by -0.01500 -0.00001 -0.00002
Rb1 -0.00321 -0.00042 -0.00258
Rb2 0.00111 0.00013 -0.00022
Rb3 -0.00034 0.00002 -0.00050
Rb4 0.00013 0.00169 -0.00019
Rb5 0.00055 0.00129 -0.00177
Rb6 0.00196 0.00027 -0.00079
Cs1 0.00057 0.00000 0.00062
Cs2 0.00002 -0.00103 0.00057
Cs3 0.00047 0.00045 0.00018
Cs4 0.00037 0.00016 -0.00083
Cs5 -0.00014 -0.00017 0.00010
Cl1 -0.00178 0.00102 -0.00063
Cl2 -0.00019 0.00033 0.00025
Cl3 -0.00067 -0.00117 -0.00005
Cl4 -0.00016 -0.00001 0.00079
Cl5 0.00097 -0.00062 0.00174
Cl6 0.00083 0.00071 0.00027
Cl7 -0.00004 0.00008 -0.00023
Cl8 0.00073 -0.00007 -0.00001
Cl9 -0.00109 -0.00103 -0.00014
Cl10 0.09180 0.06578 -0.03051
Cl11 -0.00128 -0.00050 -0.00054
Cl12 0.00170 -0.00077 -0.00017
Cl13 0.00121 0.00101 -0.00017
Cl14 -0.00380 -0.00893 0.00517
Cl15 -0.00094 -0.00054 -0.00149
Cl16 -0.00152 0.00298 0.00256
Cl17 -0.00065 -0.00021 -0.00104
Cl18 -0.00086 0.00073 -0.00038
Au1 -0.00099 0.00035 0.00086
Au2 0.00068 -0.00005 0.00014
Au3 0.00039 0.00013 0.00040
Au4 -0.07815 -0.06359 0.03099
Au5 0.00051 0.00108 -0.00020
Au6 -0.00084 -0.00008 0.00051
F1 -0.00100 0.00163 0.00127
F2 0.00033 -0.00156 0.00090
F3 -0.00137 -0.00029 -0.00020
F4 -0.00033 0.00072 0.00048
F5 0.00012 0.00039 -0.00073
F6 -0.00173 0.00211 -0.00084
F7 -0.00209 -0.00002 0.00154
F8 0.00019 0.00057 0.00116
F9 -0.00117 -0.00103 0.00083
Tl1 0.00072 -0.00077 -0.00338
Tl2 -0.00042 -0.00018 -0.00060
Tl3 0.00027 -0.00222 -0.00061
Tl4 0.00118 0.00093 -0.00263
Tl5 -0.00088 0.00117 0.00252
K1 -0.00396 -0.00011 -0.00301
K2 0.00024 0.00076 0.00109
K3 0.00034 -0.00159 -0.00009
K4 0.00121 0.00061 -0.00048
K5 0.00101 -0.00012 0.00010

Cl10 moved by -0.00004 0.01500 0.00002
Rb1 -0.00057 0.00056 0.00008
Rb2 0.00136 0.00001 0.00106
Rb3 -0.00049 0.00350 -0.00012
Rb4 -0.00049 -0.00153 -0.00024
Rb5 0.00046 0.00129 -0.00180
Rb6 0.00021 0.00133 -0.00041
Cs1 -0.00050 0.00012 0.00090
Cs2 -0.00022 -0.00120 0.00018
Cs3 0.00056 -0.00001 0.00032
Cs4 0.00086 -0.00074 -0.00006
Cs5 -0.00041 -0.00102 -0.00116
Cl1 0.00133 0.00010 0.00138
Cl2 -0.00045 0.00021 0.00059
Cl3 -0.00032 -0.00044 -0.00045
Cl4 0.00027 0.00037 0.00100
Cl5 -0.00042 -0.00009 0.00031
Cl6 0.00060 0.00082 -0.00036
Cl7 0.00007 -0.00034 -0.00070
Cl8 -0.00020 0.00033 0.00155
Cl9 -0.00104 -0.00095 0.00002
Cl10 -0.06225 -0.07747 0.03383
Cl11 0.00035 0.00025 0.00028
Cl12 0.00094 0.00071 -0.00151
Cl13 -0.00009 0.00045 0.00087
Cl14 0.01050 0.00286 -0.00510
Cl15 -0.00093 -0.00069 -0.00176
Cl16 -0.00174 0.00341 0.00268
Cl17 -0.00132 -0.00013 -0.00061
Cl18 -0.00098 0.00139 -0.00022
Au1 -0.00068 0.00013 0.00085
Au2 0.00072 -0.00001 -0.00004
Au3 0.00017 0.00007 0.00071
Au4 0.05594 0.06701 -0.02778
Au5 0.00071 0.00137 0.00026
Au6 -0.00086 -0.00056 0.00046
F1 -0.00063 0.00116 0.00059
F2 0.00084 -0.00115 0.00122
F3 -0.00006 -0.00141 0.00028
F4 -0.00047 0.00076 0.00082
F5 0.00014 0.00065 -0.00021
F6 -0.00052 0.00043 -0.00054
F7 0.00027 -0.00012 -0.00110
F8 0.00042 0.00068 0.00145
F9 0.00029 -0.00156 0.00039
Tl1 0.00000 -0.00176 -0.00371
Tl2 -0.00115 0.00079 -0.00090
Tl3 0.00066 -0.00185 -0.00069
Tl4 -0.00082 0.00128 -0.00054
Tl5 0.00066 0.00043 -0.00029
K1 -0.00170 0.00087 -0.00137
K2 0.00019 0.00042 0.00040
K3 -0.00033 -0.00134 -0.00023
K4 0.00108 0.00030 -0.00066
K5 0.00007 0.00033 0.00007

Cl10 moved by 0.00004 -0.01500 -0.00002
Rb1 -0.00128 -0.00130 -0.00032
Rb2 0.00135 -0.00024 -0.00036
Rb3 0.00189 -0.00400 -0.00057
Rb4 0.00094 0.00153 -0.00021
Rb5 0.00040 0.00132 -0.00239
Rb6 0.00104 -0.00022 -0.00064
Cs1 -0.00012 -0.00027 0.00050
Cs2 -0.00031 -0.00088 0.00093
Cs3 0.00064 0.00104 0.00050
Cs4 0.00055 0.00056 -0.00061
Cs5 0.00006 -0.00011 0.00005
Cl1 -0.00054 0.00131 -0.00008
Cl2 0.00122 0.00021 -0.00098
Cl3 -0.00072 -0.00102 0.00004
Cl4 0.00008 -0.00039 0.00095
Cl5 0.00126 -0.00132 0.00293
Cl6 0.00077 0.00068 0.00034
Cl7 0.00008 0.00037 -0.00014
Cl8 0.00030 -0.00075 -0.00186
Cl9 -0.00103 -0.00111 0.00010
Cl10 0.06595 0.07843 -0.03462
Cl11 -0.00083 0.00015 -0.00058
Cl12 0.00076 -0.00268 0.00243
Cl13 0.00076 0.00032 -0.00039
Cl14 -0.01101 -0.00263 0.00532
Cl15 -0.00061 -0.00056 -0.00092
Cl16 -0.00065 0.00246 0.00295
Cl17 -0.00158 0.00027 -0.00080
Cl18 -0.00156 -0.00001 -0.00052
Au1 -0.00021 -0.00063 0.00034
Au2 0.00072 0.00000 -0.00008
Au3 0.00043 0.00004 0.00026
Au4 -0.05968 -0.06968 0.02846
Au5 0.00002 0.00097 -0.00094
Au6 -0.00078 0.00071 0.00042
F1 -0.00003 -0.00003 -0.00082
F2 0.00063 -0.00196 0.00095
F3 -0.00024 -0.00082 0.00054
F4 0.00031 0.00034 -0.00106
F5 0.00009 0.00030 -0.00067
F6 0.00035 0.00111 0.00001
F7 -0.00193 -0.00015 0.00132
F8 0.00036 0.00055 0.00103
F9 -0.00078 -0.00057 0.00029
Tl1 0.00015 -0.00029 -0.00321
Tl2 -0.00107 0.00078 -0.00150
Tl3 0.00013 -0.00181 0.00055
Tl4 0.00130 0.00042 -0.00217
Tl5 -0.00032 0.00121 0.00219
K1 0.00127 -0.00166 0.00194
K2 0.00041 0.00067 0.00104
K3 0.00013 -0.00150 -0.00018
K4 0.00097 0.00087 -0.00039
K5 -0.00002 -0.00001 0.00062

Cl10 moved by -0.00526 -0.00658 0.01241
Rb1 -0.00086 -0.00074 0.00174
Rb2 0.00141 0.00043 -0.00070
Rb3 0.00097 -0.00174 0.00034
Rb4 0.00057 0.00158 0.00039
Rb5 0.00030 0.00138 -0.00239
Rb6 0.00133 0.00002 -0.00048
Cs1 0.00021 0.00001 0.00073
Cs2 -0.00005 -0.00118 0.00045
Cs3 0.00074 0.00066 0.00005
Cs4 0.00058 0.00030 -0.00088
Cs5 -0.00037 -0.00047 0.00006
Cl1 -0.00053 0.00120 -0.00051
Cl2 0.00048 0.00042 -0.00100
Cl3 -0.00085 -0.00144 0.00002
Cl4 -0.00009 -0.00019 0.00081
Cl5 0.00140 -0.00151 0.00281
Cl6 0.00078 0.00063 0.00060
Cl7 -0.00008 -0.00011 -0.00006
Cl8 0.00013 0.00098 0.00063
Cl9 -0.00095 -0.00104 0.00030
Cl10 0.08746 0.08707 -0.05923
Cl11 -0.00075 0.00016 -0.00075
Cl12 0.00125 -0.00256 0.00151
Cl13 0.00127 0.00154 -0.00029
Cl14 -0.01041 -0.00791 0.00064
Cl15 -0.00049 -0.00071 -0.00088
Cl16 -0.00092 0.00267 0.00279
Cl17 -0.00091 -0.00009 -0.00039
Cl18 -0.00125 0.00033 -0.00053
Au1 -0.00069 -0.00016 0.00072
Au2 0.00069 0.00002 -0.00007
Au3 0.00040 0.00037 0.00035
Au4 -0.08146 -0.07988 0.04703
Au5 0.00011 0.00098 -0.00097
Au6 -0.00087 0.00044 0.00043
F1 -0.00165 0.00252 0.00257
F2 0.00049 -0.00174 0.00076
F3 0.00000 -0.00118 0.00056
F4 -0.00018 0.00064 -0.00013
F5 0.00027 0.00049 -0.00047
F6 -0.00036 0.00114 -0.00078
F7 -0.00277 -0.00009 0.00235
F8 0.00028 0.00072 0.00124
F9 -0.00125 -0.00061 0.00041
Tl1 0.00047 -0.00038 -0.00318
Tl2 -0.00095 0.00080 -0.00117
Tl3 0.00045 -0.00263 -0.00072
Tl4 0.00215 0.00058 -0.00266
Tl5 -0.00051 0.00063 0.00306
K1 0.00308 -0.00166 0.00459
K2 0.00010 0.00045 0.00077
K3 0.00023 -0.00162 -0.00032
K4 0.00111 0.00068 -0.00064
K5 0.00052 -0.00022 0.00049

Cl10 moved by 0.00526 0.00658 -0.01241
Rb1 -0.00105 -0.00001 -0.00210
Rb2 0.00129 -0.00067 0.00140
Rb3 0.00030 0.00153 -0.00100
Rb4 -0.00013 -0.00159 -0.00085
Rb5 0.00057 0.00123 -0.00181
Rb6 -0.00008 0.00109 -0.00057
Cs1 -0.00085 -0.00017 0.00067
Cs2 -0.00048 -0.00089 0.00066
Cs3 0.00045 0.00036 0.00076
Cs4 0.00083 -0.00047 0.00022
Cs5 0.00002 -0.00066 -0.00117
Cl1 0.00132 0.00022 0.00181
Cl2 0.00031 0.00000 0.00060
Cl3 -0.00019 -0.00001 -0.00042
Cl4 0.00044 0.00017 0.00113
Cl5 -0.00056 0.00009 0.00043
Cl6 0.00059 0.00087 -0.00063
Cl7 0.00023 0.00014 -0.00077
Cl8 -0.00003 -0.00142 -0.00093
Cl9 -0.00112 -0.00102 -0.00018
Cl10 -0.08163 -0.08352 0.05838
Cl11 0.00026 0.00025 0.00046
Cl12 0.00043 0.00058 -0.00055
Cl13 -0.00060 -0.00077 0.00076
Cl14 0.00983 0.00791 -0.00052
Cl15 -0.00105 -0.00054 -0.00181
Cl16 -0.00146 0.00319 0.00284
Cl17 -0.00199 0.00023 -0.00103
Cl18 -0.00128 0.00105 -0.00022
Au1 -0.00018 -0.00038 0.00046
Au2 0.00075 -0.00003 -0.00005
Au3 0.00019 -0.00026 0.00062
Au4 0.07574 0.07460 -0.04620
Au5 0.00063 0.00136 0.00029
Au6 -0.00077 -0.00029 0.00045
F1 0.00098 -0.00139 -0.00280
F2 0.00097 -0.00137 0.00141
F3 -0.00030 -0.00105 0.00026
F4 0.00001 0.00046 -0.00009
F5 -0.00003 0.00045 -0.00041
F6 0.00019 0.00040 0.00025
F7 0.00114 -0.00018 -0.00217
F8 0.00052 0.00051 0.00125
F9 0.00077 -0.00152 0.00027
Tl1 -0.00032 -0.00166 -0.00373
Tl2 -0.00128 0.00077 -0.00123
Tl3 0.00034 -0.00103 0.00058
Tl4 -0.00170 0.00114 -0.00005
Tl5 0.00082 0.00105 -0.00108
K1 -0.00340 0.00084 -0.00398
K2 0.00050 0.00064 0.00068
K3 -0.00044 -0.00123 -0.00009
K4 0.00093 0.00049 -0.00041
K5 -0.00047 0.00055 0.00020

Cl11 moved by 0.01500 0.00001 0.00002
Rb1 -0.00113 -0.00041 -0.00022
Rb2 0.00110 -0.00031 0.00042
Rb3 0.00060 -0.00032 -0.00062
Rb4 0.00476 -0.00178 0.00146
Rb5 0.00092 0.00141 -0.00213
Rb6 0.00345 -0.00079 -0.00077
Cs1 0.00231 -0.00006 -0.00172
Cs2 0.00268 0.00004 0.00148
Cs3 0.00033 0.00074 -0.00003
Cs4 0.00029 0.00012 -0.00029
Cs5 -0.00004 -0.00051 -0.00047
Cl1 0.00094 0.00024 0.00001
Cl2 0.00310 0.00047 -0.00146
Cl3 -0.00111 -0.00054 0.00021
Cl4 -0.00030 -0.00035 0.00090
Cl5 0.00043 -0.00033 0.00143
Cl6 0.00072 0.00094 0.00002
Cl7 0.00024 -0.00027 -0.00016
Cl8 0.00042 0.00006 0.00070
Cl9 -0.00147 -0.00108 -0.00021
Cl10 0.00118 -0.00004 0.00056
Cl11 -0.02266 -0.00118 0.00068
Cl12 0.00150 -0.00086 0.00044
Cl13 0.00295 -0.00012 -0.00069
Cl14 0.00048 0.00009 -0.00007
Cl15 -0.00070 -0.00062 -0.00178
Cl16 -0.00101 0.00317 0.00274
Cl17 -0.00072 0.00058 -0.00153
Cl18 -0.00077 0.00047 -0.00019
Au1 -0.00095 -0.00038 0.00196
Au2 0.00088 0.00008 0.00020
Au3 0.00040 0.00016 0.00054
Au4 -0.00082 -0.00076 -0.00010
Au5 0.00058 0.00111 0.00001
Au6 -0.00119 -0.00008 0.00030
F1 0.00087 0.00021 -0.00023
F2 0.00049 -0.00143 0.00072
F3 -0.00165 -0.00183 0.00051
F4 -0.00002 0.00057 -0.00012
F5 -0.00123 0.00027 0.00022
F6 -0.00125 0.00102 -0.00006
F7 -0.00102 -0.00014 0.00006
F8 0.00074 0.00020 0.00051
F9 -0.00093 -0.00141 0.00021
Tl1 0.00033 -0.00160 -0.00315
Tl2 -0.00076 0.00113 -0.00101
Tl3 -0.00031 -0.00195 0.00013
Tl4 0.00055 0.00073 -0.00163
Tl5 -0.00202 0.00050 0.00099
K1 0.00502 0.00425 -0.00021
K2 0.00243 0.00067 0.00086
K3 -0.00002 -0.00112 0.00020
K4 0.00107 0.00060 -0.00018
K5 0.00031 0.00042 0.00057

Cl11 moved by -0.01500 -0.00001 -0.00002
Rb1 -0.00074 -0.00034 -0.00003
Rb2 0.00161 0.00009 0.00027
Rb3 0.00065 0.00011 -0.00002
Rb4 -0.00456 0.00196 -0.00210
Rb5 -0.00006 0.00120 -0.00206
Rb6 -0.00205 0.00173 -0.00031
Cs1 -0.00291 -0.00011 0.00302
Cs2 -0.00308 -0.00205 -0.00024
Cs3 0.00086 0.00028 0.00085
Cs4 0.00111 -0.00030 -0.00039
Cs5 -0.00031 -0.00061 -0.00063
Cl1 -0.00017 0.00118 0.00127
Cl2 -0.00226 -0.00003 0.00102
Cl3 0.00007 -0.00093 -0.00061
Cl4 0.00064 0.00032 0.00105
Cl5 0.00041 -0.00107 0.00182
Cl6 0.00065 0.00056 -0.00004
Cl7 -0.00010 0.00029 -0.00067
Cl8 -0.00031 -0.00048 -0.00099
Cl9 -0.00060 -0.00099 0.00032
Cl10 -0.00091 -0.00123 0.00027
Cl11 0.02222 0.00167 -0.00092
Cl12 0.00020 -0.00117 0.00054
Cl13 -0.00229 0.00092 0.00117
Cl14 -0.00075 0.00021 0.00017
Cl15 -0.00085 -0.00063 -0.00090
Cl16 -0.00138 0.00269 0.00289
Cl17 -0.00217 -0.00045 0.00013
Cl18 -0.00176 0.00090 -0.00056
Au1 0.00007 -0.00014 -0.00076
Au2 0.00056 -0.00009 -0.00032
Au3 0.00020 -0.00005 0.00043
Au4 0.00037 0.00007 -0.00081
Au5 0.00016 0.00122 -0.00070
Au6 -0.00045 0.00024 0.00058
F1 -0.00154 0.00092 0.00001
F2 0.00097 -0.00168 0.00146
F3 0.00135 -0.00038 0.00031
F4 -0.00015 0.00052 -0.00011
F5 0.00146 0.00067 -0.00111
F6 0.00108 0.00052 -0.00046
F7 -0.00066 -0.00013 0.00017
F8 0.00005 0.00102 0.00197
F9 0.00044 -0.00070 0.00048
Tl1 -0.00018 -0.00044 -0.00377
Tl2 -0.00146 0.00044 -0.00139
Tl3 0.00109 -0.00171 -0.00028
Tl4 -0.00006 0.00097 -0.00109
Tl5 0.00236 0.00113 0.00091
K1 -0.00552 -0.00531 0.00083
K2 -0.00187 0.00044 0.00067
K3 -0.00018 -0.00173 -0.00061
K4 0.00098 0.00057 -0.00087
K5 -0.00025 -0.00010 0.00012

Cl11 moved by -0.00004 0.01500 0.00002
Rb1 -0.00100 -0.00046 -0.00048
Rb2 0.00127 -0.00023 0.00057
Rb3 0.00046 -0.00096 -0.00079
Rb4 -0.00208 0.00294 -0.00169
Rb5 0.00050 0.00111 -0.00080
Rb6 -0.00018 0.00335 -0.00049
Cs1 -0.00022 0.00136 0.00050
Cs2 0.00069 0.00070 0.00124
Cs3 0.00066 0.00058 0.00062
Cs4 0.00078 -0.00046 -0.00046
Cs5 -0.00013 -0.00068 -0.00084
Cl1 0.00000 0.00070 0.00153
Cl2 0.00058 -0.00025 -0.00026
Cl3 -0.00037 -0.00097 -0.00091
Cl4 0.00025 0.00140 0.00043
Cl5 0.00052 0.00014 0.00137
Cl6 0.00075 0.00118 0.00011
Cl7 -0.00014 0.00033 -0.00083
Cl8 0.00013 -0.00002 0.00038
Cl9 -0.00106 -0.00056 0.00124
Cl10 0.00084 -0.00058 0.00069
Cl11 -0.00144 -0.02232 0.00172
Cl12 0.00063 -0.00114 0.00018
Cl13 -0.00076 -0.00022 0.00063
Cl14 -0.00026 0.00077 -0.00004
Cl15 -0.00081 -0.00043 -0.00141
Cl16 -0.00118 0.00283 0.00262
Cl17 -0.00071 -0.00023 -0.00165
Cl18 -0.00146 0.00087 -0.00042
Au1 -0.00043 -0.00034 0.00057
Au2 0.00081 -0.00061 -0.00039
Au3 0.00027 -0.00045 0.00052
Au4 -0.00036 -0.00053 -0.00024
Au5 0.00051 0.00090 -0.00012
Au6 -0.00071 0.00016 0.00046
F1 0.00022 0.00014 -0.00024
F2 0.00066 -0.00095 0.00063
F3 -0.00105 0.00380 -0.00088
F4 -0.00007 0.00073 -0.00003
F5 -0.00009 -0.00051 -0.00056
F6 -0.00062 0.00370 -0.00027
F7 -0.00089 0.00000 0.00025
F8 0.00020 0.00070 0.00166
F9 -0.00015 -0.00116 0.00144
Tl1 -0.00053 -0.00202 -0.00299
Tl2 -0.00040 -0.00304 -0.00094
Tl3 0.00033 -0.00186 -0.00032
Tl4 -0.00004 0.00115 -0.00182
Tl5 -0.00004 0.00181 0.00112
K1 0.00470 0.00897 -0.00045
K2 0.00018 0.00240 0.00100
K3 0.00017 -0.00165 -0.00062
K4 0.00091 0.00057 -0.00015
K5 0.00018 -0.00065 -0.00039

Cl11 moved by 0.00004 -0.01500 -0.00002
Rb1 -0.00087 -0.00030 0.00022
Rb2 0.00144 0.00000 0.00012
Rb3 0.00080 0.00075 0.00016
Rb4 0.00242 -0.00289 0.00117
Rb5 0.00036 0.00150 -0.00341
Rb6 0.00163 -0.00244 -0.00059
Cs1 -0.00041 -0.00153 0.00092
Cs2 -0.00118 -0.00277 -0.00010
Cs3 0.00053 0.00045 0.00020
Cs4 0.00063 0.00030 -0.00022
Cs5 -0.00021 -0.00044 -0.00026
Cl1 0.00078 0.00073 -0.00025
Cl2 0.00020 0.00068 -0.00015
Cl3 -0.00067 -0.00051 0.00051
Cl4 0.00009 -0.00140 0.00149
Cl5 0.00031 -0.00156 0.00187
Cl6 0.00063 0.00031 -0.00013
Cl7 0.00028 -0.00030 0.00000
Cl8 -0.00002 -0.00040 -0.00068
Cl9 -0.00101 -0.00150 -0.00110
Cl10 -0.00058 -0.00068 0.00014
Cl11 0.00128 0.02350 -0.00210
Cl12 0.00107 -0.00089 0.00081
Cl13 0.00145 0.00100 -0.00017
Cl14 0.00000 -0.00046 0.00013
Cl15 -0.00074 -0.00081 -0.00126
Cl16 -0.00120 0.00302 0.00301
Cl17 -0.00218 0.00037 0.00024
Cl18 -0.00108 0.00050 -0.00033
Au1 -0.00044 -0.00019 0.00060
Au2 0.00064 0.00060 0.00027
Au3 0.00032 0.00056 0.00044
Au4 -0.00009 -0.00016 -0.00067
Au5 0.00022 0.00144 -0.00057
Au6 -0.00093 0.00000 0.00043
F1 -0.00089 0.00099 0.00002
F2 0.00080 -0.00217 0.00153
F3 0.00076 -0.00605 0.00173
F4 -0.00010 0.00037 -0.00021
F5 0.00033 0.00146 -0.00034
F6 0.00046 -0.00218 -0.00026
F7 -0.00079 -0.00028 -0.00002
F8 0.00059 0.00052 0.00082
F9 -0.00034 -0.00095 -0.00076
Tl1 0.00067 -0.00002 -0.00392
Tl2 -0.00183 0.00461 -0.00146
Tl3 0.00046 -0.00180 0.00019
Tl4 0.00053 0.00055 -0.00090
Tl5 0.00037 -0.00020 0.00079
K1 -0.00553 -0.01041 0.00113
K2 0.00041 -0.00130 0.00046
K3 -0.00037 -0.00120 0.00021
K4 0.00114 0.00060 -0.00089
K5 -0.00013 0.00098 0.00109

Cl11 moved by -0.00526 -0.00658 0.01241
Rb1 -0.00083 -0.00063 -0.00028
Rb2 0.00157 0.00025 -0.00015
Rb3 0.00061 0.00019 -0.00011
Rb4 0.00149 -0.00176 0.00258
Rb5 0.00019 0.00268 -0.00381
Rb6 -0.00022 -0.00016 0.00127
Cs1 -0.00310 -0.00089 0.00666
Cs2 -0.00079 -0.00151 0.00180
Cs3 0.00032 0.00091 -0.00009
Cs4 0.00079 -0.00019 -0.00025
Cs5 -0.00006 -0.00082 -0.00138
Cl1 -0.00025 0.00174 0.00069
Cl2 -0.00105 0.00032 -0.00039
Cl3 0.00005 -0.00142 0.00102
Cl4 0.00019 -0.00084 0.00062
Cl5 0.00033 -0.00124 0.00180
Cl6 0.00078 0.00079 0.00007
Cl7 0.00021 -0.00024 -0.00034
Cl8 0.00010 -0.00004 0.00009
Cl9 -0.00099 -0.00044 -0.00022
Cl10 -0.00022 -0.00051 -0.00003
Cl11 0.00901 0.01248 -0.01891
Cl12 0.00100 -0.00103 0.00089
Cl13 -0.00087 0.00110 -0.00026
Cl14 -0.00022 0.00005 0.00001
Cl15 -0.00110 -0.00072 -0.00039
Cl16 -0.00164 0.00244 0.00297
Cl17 -0.00305 -0.00081 0.00036
Cl18 -0.00130 0.00044 -0.00043
Au1 -0.00035 -0.00023 0.00018
Au2 0.00073 0.00000 0.00070
Au3 0.00034 0.00023 0.00049
Au4 -0.00007 -0.00032 -0.00047
Au5 0.00011 0.00135 -0.00076
Au6 -0.00062 0.00013 0.00058
F1 -0.00017 0.00064 0.00021
F2 0.00076 -0.00187 0.00148
F3 0.00101 -0.00507 0.00060
F4 -0.00010 0.00039 0.00012
F5 0.00123 0.00068 0.00202
F6 0.00058 0.00003 -0.00098
F7 -0.00096 -0.00010 0.00067
F8 -0.00038 0.00131 0.00243
F9 0.00051 0.00012 0.00118
Tl1 0.00025 -0.00013 -0.00342
Tl2 -0.00141 0.00263 -0.00092
Tl3 0.00056 -0.00205 -0.00042
Tl4 -0.00041 0.00057 -0.00222
Tl5 0.00132 0.00067 0.00145
K1 -0.00486 -0.00722 0.00264
K2 -0.00039 -0.00050 0.00243
K3 0.00009 -0.00213 -0.00083
K4 0.00127 0.00099 -0.00128
K5 0.00000 -0.00023 0.00029

Cl11 moved by 0.00526 0.00658 -0.01241
Rb1 -0.00104 -0.00012 0.00002
Rb2 0.00115 -0.00048 0.00084
Rb3 0.00064 -0.00041 -0.00053
Rb4 -0.00112 0.00179 -0.00305
Rb5 0.00066 -0.00006 -0.00040
Rb6 0.00149 0.00127 -0.00234
Cs1 0.00270 0.00071 -0.00570
Cs2 0.00027 -0.00056 -0.00069
Cs3 0.00087 0.00012 0.00090
Cs4 0.00062 0.00002 -0.00043
Cs5 -0.00028 -0.00031 0.00027
Cl1 0.00103 -0.00033 0.00061
Cl2 0.00185 0.00011 -0.00002
Cl3 -0.00111 -0.00004 -0.00143
Cl4 0.00015 0.00082 0.00133
Cl5 0.00051 -0.00017 0.00144
Cl6 0.00060 0.00071 -0.00009
Cl7 -0.00007 0.00027 -0.00049
Cl8 0.00000 -0.00039 -0.00039
Cl9 -0.00108 -0.00162 0.00032
Cl10 0.00049 -0.00076 0.00086
Cl11 -0.00934 -0.01181 0.01884
Cl12 0.00070 -0.00099 0.00010
Cl13 0.00156 -0.00031 0.00073
Cl14 -0.00005 0.00026 0.00008
Cl15 -0.00044 -0.00053 -0.00230
Cl16 -0.00074 0.00342 0.00266
Cl17 0.00014 0.00094 -0.00176
Cl18 -0.00124 0.00093 -0.00032
Au1 -0.00053 -0.00030 0.00100
Au2 0.00071 0.00000 -0.00081
Au3 0.00026 -0.00011 0.00048
Au4 -0.00037 -0.00036 -0.00044
Au5 0.00063 0.00098 0.00008
Au6 -0.00102 0.00003 0.00030
F1 -0.00051 0.00049 -0.00044
F2 0.00070 -0.00124 0.00070
F3 -0.00129 0.00282 0.00021
F4 -0.00007 0.00071 -0.00035
F5 -0.00098 0.00027 -0.00289
F6 -0.00074 0.00151 0.00046
F7 -0.00072 -0.00017 -0.00044
F8 0.00116 -0.00008 0.00007
F9 -0.00102 -0.00225 -0.00050
Tl1 -0.00010 -0.00191 -0.00351
Tl2 -0.00082 -0.00105 -0.00147
Tl3 0.00024 -0.00162 0.00028
Tl4 0.00090 0.00114 -0.00050
Tl5 -0.00098 0.00095 0.00046
K1 0.00424 0.00605 -0.00206
K2 0.00086 0.00165 -0.00075
K3 -0.00029 -0.00072 0.00043
K4 0.00078 0.00017 0.00023
K5 0.00006 0.00055 0.00039

Cl12 moved by 0.01500 0.00001 0.00002
Rb1 0.00074 0.00333 0.00065
Rb2 0.00097 -0.00025 0.00084
Rb3 0.00073 -0.00003 -0.00053
Rb4 0.00386 0.00071 0.00284
Rb5 0.00211 0.00074 -0.00159
Rb6 0.00038 0.00021 -0.00033
Cs1 -0.00159 -0.00028 0.00042
Cs2 -0.00036 -0.00103 0.00099
Cs3 0.00094 -0.00002 0.00051
Cs4 0.00071 0.00009 0.00023
Cs5 -0.00008 -0.00031 -0.00072
Cl1 0.00069 0.00103 0.00068
Cl2 0.00097 0.00153 -0.00938
Cl3 0.00258 -0.00014 -0.00087
Cl4 0.00052 0.00021 0.00115
Cl5 0.00053 -0.00078 0.00182
Cl6 0.00050 0.00044 -0.00037
Cl7 0.00020 0.00042 -0.00110
Cl8 -0.00042 -0.00017 -0.00016
Cl9 -0.00102 -0.00104 0.00017
Cl10 -0.00072 -0.00054 0.00060
Cl11 0.00041 -0.00002 0.00019
Cl12 -0.07654 -0.01544 0.06766
Cl13 -0.00004 0.00026 0.00041
Cl14 -0.00018 0.00006 -0.00015
Cl15 0.00032 -0.00031 0.00009
Cl16 0.00166 0.00173 0.00338
Cl17 -0.00132 0.00014 -0.00076
Cl18 -0.00277 0.00011 -0.00061
Au1 0.06243 0.01482 -0.06193
Au2 0.00075 0.00002 -0.00022
Au3 0.00032 0.00007 0.00059
Au4 0.00009 -0.00037 -0.00048
Au5 0.00029 0.00137 -0.00093
Au6 0.00113 -0.00438 -0.00106
F1 -0.00034 0.00052 -0.00079
F2 0.00107 -0.00189 0.00114
F3 -0.00029 -0.00105 0.00061
F4 0.00019 0.00069 0.00005
F5 -0.00009 0.00038 -0.00036
F6 -0.00001 0.00077 -0.00021
F7 0.00058 -0.00002 -0.00141
F8 0.00070 0.00052 0.00135
F9 0.00141 -0.00169 0.00128
Tl1 -0.00066 -0.00067 -0.00283
Tl2 -0.00092 0.00072 -0.00119
Tl3 0.00035 -0.00164 0.00003
Tl4 -0.00097 0.00064 -0.00132
Tl5 0.00073 0.00067 0.00156
K1 -0.00023 -0.00029 0.00011
K2 0.00020 0.00062 0.00056
K3 -0.00061 -0.00138 -0.00018
K4 0.00040 0.00055 -0.00067
K5 -0.00026 0.00037 0.00024

Cl12 moved by -0.01500 -0.00001 -0.00002
Rb1 -0.00257 -0.00410 -0.00092
Rb2 0.00173 0.00002 -0.00014
Rb3 0.00053 -0.00019 -0.00011
Rb4 -0.00328 -0.00066 -0.00310
Rb5 -0.00128 0.00191 -0.00267
Rb6 0.00088 0.00089 -0.00072
Cs1 0.00095 0.00012 0.00098
Cs2 -0.00016 -0.00105 0.00013
Cs3 0.00026 0.00105 0.00030
Cs4 0.00070 -0.00025 -0.00089
Cs5 -0.00027 -0.00081 -0.00038
Cl1 0.00009 0.00040 0.00060
Cl2 -0.00024 -0.00116 0.00925
Cl3 -0.00352 -0.00130 0.00045
Cl4 -0.00017 -0.00024 0.00079
Cl5 0.00031 -0.00062 0.00142
Cl6 0.00087 0.00106 0.00035
Cl7 -0.00006 -0.00039 0.00026
Cl8 0.00052 -0.00026 -0.00014
Cl9 -0.00104 -0.00102 -0.00006
Cl10 0.00097 -0.00072 0.00023
Cl11 -0.00089 0.00042 -0.00049
Cl12 0.07983 0.01399 -0.07038
Cl13 0.00071 0.00053 0.00006
Cl14 -0.00008 0.00025 0.00025
Cl15 -0.00189 -0.00095 -0.00280
Cl16 -0.00406 0.00414 0.00226
Cl17 -0.00157 0.00000 -0.00064
Cl18 0.00022 0.00125 -0.00014
Au1 -0.06503 -0.01597 0.06645
Au2 0.00069 -0.00002 0.00010
Au3 0.00027 0.00005 0.00038
Au4 -0.00054 -0.00032 -0.00043
Au5 0.00045 0.00097 0.00024
Au6 -0.00275 0.00458 0.00196
F1 -0.00033 0.00061 0.00056
F2 0.00040 -0.00122 0.00104
F3 0.00000 -0.00118 0.00022
F4 -0.00035 0.00041 -0.00028
F5 0.00032 0.00056 -0.00051
F6 -0.00016 0.00076 -0.00031
F7 -0.00224 -0.00025 0.00161
F8 0.00010 0.00070 0.00114
F9 -0.00188 -0.00043 -0.00059
Tl1 0.00080 -0.00137 -0.00408
Tl2 -0.00131 0.00085 -0.00120
Tl3 0.00043 -0.00202 -0.00017
Tl4 0.00145 0.00103 -0.00141
Tl5 -0.00039 0.00095 0.00036
K1 -0.00019 -0.00054 0.00048
K2 0.00040 0.00047 0.00089
K3 0.00040 -0.00147 -0.00023
K4 0.00164 0.00062 -0.00038
K5 0.00031 -0.00004 0.00045

Cl12 moved by -0.00004 0.01500 0.00002
Rb1 0.00224 0.01076 0.00244
Rb2 0.00131 0.00012 0.00043
Rb3 0.00059 -0.00078 -0.00033
Rb4 0.00099 0.00081 0.00039
Rb5 0.00001 0.00222 -0.00213
Rb6 0.00048 0.00044 -0.00026
Cs1 -0.00047 0.00046 0.00069
Cs2 -0.00036 -0.00129 0.00073
Cs3 0.00064 0.00145 0.00073
Cs4 0.00077 -0.00018 -0.00111
Cs5 -0.00017 -0.00146 -0.00041
Cl1 0.00096 0.00111 0.00040
Cl2 0.00240 -0.00598 -0.00300
Cl3 0.00022 -0.00133 -0.00042
Cl4 0.00004 -0.00004 0.00120
Cl5 0.00045 -0.00062 0.00181
Cl6 0.00064 0.00070 0.00046
Cl7 0.00017 -0.00020 -0.00062
Cl8 -0.00043 0.00096 -0.00009
Cl9 -0.00095 -0.00103 0.00048
Cl10 -0.00011 0.00105 -0.00067
Cl11 -0.00009 0.00008 -0.00018
Cl12 -0.01363 -0.03250 0.01126
Cl13 0.00020 0.00020 0.00031
Cl14 0.00015 0.00060 -0.00001
Cl15 -0.00029 -0.00080 -0.00068
Cl16 -0.00294 0.00280 0.00282
Cl17 -0.00173 0.00009 -0.00100
Cl18 -0.00022 0.00279 0.00132
Au1 0.01066 0.01495 -0.01255
Au2 0.00067 0.00013 -0.00039
Au3 0.00033 0.00040 0.00037
Au4 -0.00088 -0.00074 -0.00024
Au5 0.00037 0.00127 -0.00068
Au6 -0.00293 0.00366 0.00173
F1 0.00005 0.00089 -0.00075
F2 0.00057 -0.00113 0.00101
F3 -0.00018 -0.00118 -0.00001
F4 0.00015 0.00118 -0.00019
F5 0.00007 0.00110 -0.00076
F6 -0.00012 0.00093 -0.00038
F7 -0.00172 -0.00023 0.00137
F8 0.00029 0.00089 0.00118
F9 -0.00101 -0.00063 -0.00020
Tl1 0.00086 -0.00135 -0.00414
Tl2 -0.00109 0.00073 -0.00121
Tl3 0.00044 -0.00231 0.00005
Tl4 0.00085 0.00172 -0.00141
Tl5 0.00028 0.00086 0.00155
K1 0.00003 -0.00046 0.00060
K2 0.00037 0.00039 0.00082
K3 -0.00007 -0.00159 -0.00036
K4 0.00113 0.00033 -0.00036
K5 0.00004 -0.00025 0.00039

Cl12 moved by 0.00004 -0.01500 -0.00002
Rb1 -0.00433 -0.01221 -0.00289
Rb2 0.00140 -0.00035 0.00026
Rb3 0.00066 0.00056 -0.00031
Rb4 -0.00056 -0.00081 -0.00086
Rb5 0.00083 0.00042 -0.00211
Rb6 0.00079 0.00066 -0.00081
Cs1 -0.00016 -0.00062 0.00071
Cs2 -0.00016 -0.00079 0.00039
Cs3 0.00060 -0.00032 0.00005
Cs4 0.00064 0.00002 0.00043
Cs5 -0.00016 0.00034 -0.00069
Cl1 -0.00019 0.00033 0.00089
Cl2 -0.00162 0.00644 0.00259
Cl3 -0.00126 -0.00014 0.00003
Cl4 0.00029 0.00001 0.00074
Cl5 0.00039 -0.00079 0.00144
Cl6 0.00074 0.00079 -0.00048
Cl7 -0.00003 0.00023 -0.00022
Cl8 0.00054 -0.00138 -0.00021
Cl9 -0.00112 -0.00104 -0.00037
Cl10 0.00037 -0.00234 0.00153
Cl11 -0.00040 0.00033 -0.00013
Cl12 0.01523 0.03071 -0.00965
Cl13 0.00048 0.00058 0.00015
Cl14 -0.00042 -0.00029 0.00011
Cl15 -0.00125 -0.00045 -0.00199
Cl16 0.00054 0.00304 0.00282
Cl17 -0.00117 0.00005 -0.00040
Cl18 -0.00229 -0.00136 -0.00202
Au1 -0.01119 -0.01520 0.01328
Au2 0.00077 -0.00013 0.00028
Au3 0.00026 -0.00029 0.00060
Au4 0.00044 0.00005 -0.00067
Au5 0.00037 0.00107 -0.00001
Au6 0.00123 -0.00346 -0.00082
F1 -0.00071 0.00024 0.00051
F2 0.00089 -0.00198 0.00116
F3 -0.00012 -0.00105 0.00083
F4 -0.00032 -0.00008 -0.00005
F5 0.00017 -0.00016 -0.00012
F6 -0.00004 0.00061 -0.00015
F7 0.00004 -0.00004 -0.00114
F8 0.00049 0.00033 0.00130
F9 0.00050 -0.00149 0.00088
Tl1 -0.00070 -0.00069 -0.00278
Tl2 -0.00113 0.00084 -0.00119
Tl3 0.00035 -0.00136 -0.00018
Tl4 -0.00034 -0.00004 -0.00132
Tl5 0.00006 0.00076 0.00037
K1 -0.00045 -0.00038 -0.00001
K2 0.00023 0.00070 0.00063
K3 -0.00012 -0.00126 -0.00005
K4 0.00092 0.00084 -0.00069
K5 0.00001 0.00057 0.00030

Cl12 moved by -0.00526 -0.00658 0.01241
Rb1 -0.00252 -0.00515 -0.00069
Rb2 0.00180 -0.00002 -0.00016
Rb3 0.00043 0.00012 -0.00006
Rb4 0.00232 0.00021 0.00324
Rb5 -0.00016 0.00159 -0.00208
Rb6 0.00103 0.00132 -0.00107
Cs1 0.00066 -0.00004 0.00149
Cs2 0.00000 -0.00096 -0.00040
Cs3 0.00066 0.00107 0.00061
Cs4 0.00082 -0.00048 -0.00080
Cs5 -0.00031 -0.00043 -0.00024
Cl1 -0.00001 0.00026 0.00035
Cl2 -0.00829 0.00091 0.00848
Cl3 -0.00325 -0.00089 -0.00031
Cl4 0.00020 0.00014 0.00094
Cl5 0.00051 -0.00075 0.00187
Cl6 0.00068 0.00139 0.00025
Cl7 -0.00044 -0.00071 0.00078
Cl8 0.00039 -0.00051 -0.00021
Cl9 -0.00105 -0.00090 0.00002
Cl10 0.00108 -0.00304 0.00124
Cl11 -0.00058 0.00008 -0.00002
Cl12 0.09521 0.02736 -0.12221
Cl13 0.00054 0.00051 0.00075
Cl14 -0.00057 -0.00014 0.00052
Cl15 -0.00036 -0.00036 -0.00142
Cl16 -0.00314 0.00398 0.00165
Cl17 -0.00096 -0.00026 -0.00026
Cl18 -0.00021 0.00157 -0.00059
Au1 -0.08297 -0.02769 0.11091
Au2 0.00068 -0.00006 -0.00007
Au3 0.00044 -0.00011 0.00016
Au4 0.00032 0.00007 -0.00060
Au5 0.00034 0.00117 -0.00058
Au6 -0.00228 0.00366 0.00139
F1 -0.00068 0.00048 0.00108
F2 0.00047 -0.00142 0.00101
F3 -0.00003 -0.00096 0.00126
F4 -0.00053 0.00003 -0.00029
F5 0.00029 -0.00056 -0.00029
F6 0.00001 0.00049 -0.00001
F7 -0.00129 -0.00005 0.00069
F8 0.00020 0.00062 0.00121
F9 -0.00151 -0.00060 -0.00042
Tl1 0.00044 -0.00127 -0.00380
Tl2 -0.00137 0.00072 -0.00175
Tl3 0.00053 -0.00179 -0.00041
Tl4 0.00131 0.00033 -0.00104
Tl5 -0.00037 0.00134 -0.00054
K1 -0.00050 -0.00018 -0.00003
K2 0.00018 0.00067 0.00054
K3 0.00014 -0.00163 -0.00014
K4 0.00147 0.00074 -0.00040
K5 0.00024 0.00013 0.00043

Cl12 moved by 0.00526 0.00658 -0.01241
Rb1 0.00067 0.00437 0.00036
Rb2 0.00090 -0.00020 0.00085
Rb3 0.00083 -0.00034 -0.00059
Rb4 -0.00182 -0.00018 -0.00369
Rb5 0.00101 0.00104 -0.00216
Rb6 0.00024 -0.00021 0.00003
Cs1 -0.00129 -0.00013 -0.00009
Cs2 -0.00052 -0.00112 0.00152
Cs3 0.00056 0.00000 0.00018
Cs4 0.00059 0.00032 0.00014
Cs5 -0.00003 -0.00069 -0.00087
Cl1 0.00079 0.00117 0.00094
Cl2 0.00868 -0.00049 -0.00850
Cl3 0.00227 -0.00058 -0.00008
Cl4 0.00015 -0.00017 0.00100
Cl5 0.00033 -0.00066 0.00137
Cl6 0.00070 0.00009 -0.00027
Cl7 0.00060 0.00077 -0.00167
Cl8 -0.00029 0.00010 -0.00008
Cl9 -0.00102 -0.00117 0.00010
Cl10 -0.00082 0.00176 -0.00040
Cl11 0.00009 0.00033 -0.00029
Cl12 -0.08710 -0.02850 0.11568
Cl13 0.00014 0.00028 -0.00029
Cl14 0.00030 0.00045 -0.00044
Cl15 -0.00119 -0.00089 -0.00125
Cl16 0.00077 0.00188 0.00399
Cl17 -0.00194 0.00040 -0.00114
Cl18 -0.00234 -0.00021 -0.00015
Au1 0.07594 0.02621 -0.10243
Au2 0.00076 0.00005 -0.00005
Au3 0.00015 0.00023 0.00081
Au4 -0.00077 -0.00076 -0.00031
Au5 0.00040 0.00117 -0.00011
Au6 0.00067 -0.00352 -0.00055
F1 0.00003 0.00066 -0.00132
F2 0.00100 -0.00170 0.00116
F3 -0.00027 -0.00128 -0.00045
F4 0.00038 0.00108 0.00006
F5 -0.00006 0.00152 -0.00058
F6 -0.00018 0.00105 -0.00052
F7 -0.00039 -0.00022 -0.00046
F8 0.00060 0.00060 0.00127
F9 0.00103 -0.00151 0.00110
Tl1 -0.00031 -0.00076 -0.00311
Tl2 -0.00084 0.00087 -0.00063
Tl3 0.00025 -0.00188 0.00028
Tl4 -0.00084 0.00139 -0.00168
Tl5 0.00070 0.00027 0.00247
K1 0.00009 -0.00066 0.00062
K2 0.00042 0.00041 0.00091
K3 -0.00034 -0.00122 -0.00027
K4 0.00056 0.00043 -0.00065
K5 -0.00019 0.00020 0.00026

Cl13 moved by 0.01500 0.00001 0.00002
Rb1 -0.00121 -0.00046 -0.00052
Rb2 0.00184 -0.00085 0.00110
Rb3 0.00091 -0.00034 0.00005
Rb4 0.00354 -0.00023 -0.00421
Rb5 0.00014 0.00168 -0.00232
Rb6 -0.00043 0.00060 -0.00060
Cs1 -0.00086 0.00007 0.00093
Cs2 -0.00230 -0.00098 0.00063
Cs3 0.00029 0.00021 0.00103
Cs4 0.00444 -0.00635 -0.00069
Cs5 -0.00048 -0.00070 -0.00133
Cl1 0.00064 0.00078 0.00099
Cl2 0.00183 0.00070 0.00071
Cl3 -0.00034 -0.00078 -0.00125
Cl4 0.00071 0.00060 0.00038
Cl5 -0.00004 -0.00066 0.00153
Cl6 0.00099 0.00086 0.00005
Cl7 0.00079 0.00079 -0.00078
Cl8 0.00088 -0.00017 -0.00023
Cl9 -0.00012 -0.00049 0.00090
Cl10 -0.00075 -0.00106 0.00095
Cl11 0.00239 -0.00090 -0.00110
Cl12 0.00048 -0.00115 0.00050
Cl13 -0.02754 -0.00135 0.00200
Cl14 0.00031 0.00051 0.00023
Cl15 -0.00074 -0.00053 -0.00126
Cl16 -0.00104 0.00278 0.00289
Cl17 -0.00351 -0.00121 -0.00106
Cl18 -0.00164 0.00079 -0.00038
Au1 -0.00013 -0.00022 0.00013
Au2 0.00030 -0.00051 0.00002
Au3 0.00043 -0.00037 0.00038
Au4 -0.00011 -0.00019 -0.00051
Au5 0.00053 0.00107 -0.00026
Au6 -0.00079 0.00034 0.00029
F1 0.00129 0.00075 -0.00229
F2 0.00086 -0.00152 0.00115
F3 0.00002 -0.00093 0.00069
F4 -0.00034 0.00193 -0.00155
F5 0.00188 -0.00011 0.00048
F6 -0.00021 0.00074 -0.00054
F7 -0.00128 -0.00015 -0.00040
F8 -0.00109 0.00101 0.00296
F9 -0.00059 -0.00135 0.00004
Tl1 -0.00077 -0.00102 -0.00337
Tl2 -0.00098 0.00017 -0.00141
Tl3 0.00205 -0.00306 0.00054
Tl4 0.00023 0.00126 -0.00101
Tl5 0.00909 0.01256 0.00064
K1 0.00009 0.00082 0.00051
K2 0.00806 -0.00192 0.00546
K3 0.00062 -0.00207 -0.00109
K4 0.00138 0.00058 -0.00052
K5 0.00030 0.00005 0.00051

Cl13 moved by -0.01500 -0.00001 -0.00002
Rb1 -0.00065 -0.00029 0.00026
Rb2 0.00087 0.00062 -0.00041
Rb3 0.00034 0.00012 -0.00069
Rb4 -0.00306 0.00024 0.00361
Rb5 0.00072 0.00093 -0.00189
Rb6 0.00169 0.00051 -0.00046
Cs1 0.00024 -0.00023 0.00047
Cs2 0.00177 -0.00109 0.00047
Cs3 0.00091 0.00081 -0.00022
Cs4 -0.00304 0.00633 0.00002
Cs5 0.00014 -0.00042 0.00022
Cl1 0.00013 0.00065 0.00029
Cl2 -0.00107 -0.00029 -0.00114
Cl3 -0.00071 -0.00068 0.00084
Cl4 -0.00036 -0.00062 0.00155
Cl5 0.00088 -0.00075 0.00171
Cl6 0.00039 0.00063 -0.00007
Cl7 -0.00064 -0.00076 -0.00005
Cl8 -0.00076 -0.00025 -0.00007
Cl9 -0.00194 -0.00157 -0.00077
Cl10 0.00101 -0.00020 -0.00012
Cl11 -0.00285 0.00129 0.00078
Cl12 0.00123 -0.00087 0.00048
Cl13 0.02791 0.00261 -0.00182
Cl14 -0.00057 -0.00020 -0.00014
Cl15 -0.00080 -0.00072 -0.00142
Cl16 -0.00134 0.00308 0.00274
Cl17 0.00061 0.00135 -0.00035
Cl18 -0.00090 0.00058 -0.00036
Au1 -0.00075 -0.00030 0.00105
Au2 0.00113 0.00049 -0.00014
Au3 0.00016 0.00048 0.00059
Au4 -0.00033 -0.00050 -0.00040
Au5 0.00021 0.00126 -0.00043
Au6 -0.00085 -0.00019 0.00059
F1 -0.00197 0.00034 0.00209
F2 0.00060 -0.00160 0.00102
F3 -0.00031 -0.00130 0.00013
F4 0.00017 -0.00083 0.00131
F5 -0.00163 0.00105 -0.00136
F6 0.00004 0.00079 0.00002
F7 -0.00041 -0.00013 0.00062
F8 0.00186 0.00021 -0.00049
F9 0.00009 -0.00076 0.00064
Tl1 0.00091 -0.00102 -0.00354
Tl2 -0.00124 0.00140 -0.00099
Tl3 -0.00128 -0.00059 -0.00063
Tl4 0.00026 0.00043 -0.00171
Tl5 -0.00886 -0.01131 0.00130
K1 -0.00051 -0.00165 0.00008
K2 -0.00705 0.00283 -0.00364
K3 -0.00081 -0.00078 0.00069
K4 0.00067 0.00059 -0.00052
K5 -0.00024 0.00028 0.00019

Cl13 moved by -0.00004 0.01500 0.00002
Rb1 -0.00104 -0.00047 -0.00073
Rb2 0.00164 -0.00290 0.00110
Rb3 0.00095 -0.00078 -0.00048
Rb4 -0.00041 0.00106 0.00098
Rb5 0.00058 0.00109 -0.00177
Rb6 -0.00036 0.00012 -0.00104
Cs1 -0.00046 -0.00010 0.00042
Cs2 -0.00062 -0.00006 0.00071
Cs3 0.00034 0.00078 0.00157
Cs4 -0.00438 0.00947 -0.00058
Cs5 -0.00028 -0.00063 -0.00065
Cl1 0.00068 0.00080 0.00120
Cl2 0.00100 -0.00134 0.00105
Cl3 -0.00037 -0.00051 -0.00084
Cl4 0.00058 0.00026 0.00051
Cl5 0.00070 0.00017 0.00165
Cl6 0.00002 0.00167 0.00057
Cl7 0.00142 0.00206 -0.00126
Cl8 -0.00084 -0.00021 0.00034
Cl9 -0.00028 -0.00114 0.00078
Cl10 -0.00048 -0.00056 0.00157
Cl11 -0.00078 -0.00040 0.00016
Cl12 0.00072 -0.00120 0.00048
Cl13 -0.00097 -0.03641 0.00440
Cl14 0.00034 0.00211 -0.00034
Cl15 -0.00070 -0.00040 -0.00121
Cl16 -0.00137 0.00259 0.00257
Cl17 -0.00329 0.00142 -0.00244
Cl18 -0.00178 0.00107 -0.00176
Au1 -0.00015 0.00002 0.00031
Au2 0.00029 -0.00016 -0.00015
Au3 0.00046 -0.00144 0.00020
Au4 -0.00084 -0.00076 -0.00030
Au5 0.00028 0.00093 -0.00052
Au6 -0.00005 0.00068 0.00072
F1 0.00098 -0.00387 -0.00439
F2 0.00084 -0.00125 0.00072
F3 -0.00023 0.00004 0.00069
F4 -0.00004 -0.00092 0.00115
F5 -0.00016 0.00023 -0.00075
F6 -0.00026 0.00134 -0.00026
F7 -0.00107 0.00144 0.00199
F8 0.00076 -0.00037 0.00170
F9 -0.00032 -0.00081 0.00076
Tl1 -0.00017 -0.00136 -0.00291
Tl2 -0.00103 -0.00044 -0.00138
Tl3 0.00150 0.00176 -0.00059
Tl4 0.00084 0.00048 -0.00210
Tl5 0.00984 0.02588 0.00150
K1 0.00094 -0.00162 -0.00012
K2 -0.00320 0.00377 -0.00174
K3 -0.00052 -0.00217 -0.00193
K4 0.00090 0.00107 0.00041
K5 -0.00012 -0.00001 0.00003

Cl13 moved by 0.00004 -0.01500 -0.00002
Rb1 -0.00082 -0.00029 0.00047
Rb2 0.00106 0.00268 -0.00043
Rb3 0.00030 0.00056 -0.00015
Rb4 0.00083 -0.00104 -0.00140
Rb5 0.00028 0.00152 -0.00244
Rb6 0.00165 0.00098 -0.00002
Cs1 -0.00016 -0.00007 0.00097
Cs2 0.00010 -0.00201 0.00041
Cs3 0.00086 0.00024 -0.00077
Cs4 0.00543 -0.00903 -0.00008
Cs5 -0.00006 -0.00049 -0.00044
Cl1 0.00009 0.00063 0.00009
Cl2 -0.00020 0.00179 -0.00146
Cl3 -0.00068 -0.00096 0.00046
Cl4 -0.00024 -0.00029 0.00142
Cl5 0.00015 -0.00158 0.00160
Cl6 0.00135 -0.00018 -0.00058
Cl7 -0.00129 -0.00205 0.00045
Cl8 0.00096 -0.00021 -0.00065
Cl9 -0.00179 -0.00094 -0.00065
Cl10 0.00076 -0.00069 -0.00075
Cl11 0.00027 0.00082 -0.00046
Cl12 0.00099 -0.00082 0.00051
Cl13 0.00282 0.03779 -0.00412
Cl14 -0.00061 -0.00181 0.00042
Cl15 -0.00084 -0.00085 -0.00146
Cl16 -0.00101 0.00326 0.00307
Cl17 0.00041 -0.00129 0.00106
Cl18 -0.00076 0.00029 0.00100
Au1 -0.00073 -0.00055 0.00087
Au2 0.00114 0.00015 0.00003
Au3 0.00013 0.00156 0.00077
Au4 0.00039 0.00008 -0.00059
Au5 0.00045 0.00141 -0.00017
Au6 -0.00159 -0.00052 0.00016
F1 -0.00163 0.00505 0.00417
F2 0.00062 -0.00186 0.00145
F3 -0.00007 -0.00226 0.00013
F4 -0.00013 0.00203 -0.00140
F5 0.00038 0.00073 -0.00014
F6 0.00010 0.00020 -0.00027
F7 -0.00061 -0.00172 -0.00174
F8 0.00003 0.00159 0.00075
F9 -0.00017 -0.00131 -0.00008
Tl1 0.00032 -0.00068 -0.00400
Tl2 -0.00120 0.00202 -0.00101
Tl3 -0.00074 -0.00544 0.00048
Tl4 -0.00035 0.00123 -0.00063
Tl5 -0.01032 -0.02556 0.00048
K1 -0.00136 0.00078 0.00071
K2 0.00386 -0.00266 0.00324
K3 0.00032 -0.00067 0.00152
K4 0.00115 0.00009 -0.00145
K5 0.00018 0.00034 0.00067

Cl13 moved by -0.00526 -0.00658 0.01241
Rb1 -0.00068 -0.00084 -0.00001
Rb2 0.00117 0.00131 -0.00030
Rb3 0.00062 0.00040 -0.00105
Rb4 -0.00487 -0.00014 0.00900
Rb5 0.00031 0.00158 -0.00240
Rb6 0.00147 0.00048 -0.00027
Cs1 -0.00011 -0.00050 0.00038
Cs2 0.00080 -0.00141 0.00115
Cs3 0.00118 0.00137 -0.00084
Cs4 0.00117 -0.00154 0.00086
Cs5 -0.00022 -0.00033 -0.00073
Cl1 0.00034 0.00103 0.00056
Cl2 0.00044 0.00142 -0.00153
Cl3 -0.00108 -0.00087 0.00155
Cl4 -0.00053 -0.00074 0.00120
Cl5 0.00046 -0.00114 0.00160
Cl6 0.00086 0.00054 -0.00036
Cl7 -0.00074 -0.00110 0.00010
Cl8 -0.00174 -0.00023 0.00050
Cl9 -0.00140 -0.00087 -0.00091
Cl10 0.00106 0.00001 -0.00039
Cl11 -0.00171 0.00118 -0.00060
Cl12 0.00118 -0.00081 0.00111
Cl13 0.01253 0.02121 -0.02105
Cl14 -0.00048 -0.00083 0.00010
Cl15 -0.00072 -0.00067 -0.00129
Cl16 -0.00080 0.00296 0.00309
Cl17 -0.00012 -0.00117 0.00003
Cl18 -0.00061 -0.00026 0.00075
Au1 -0.00107 -0.00052 0.00086
Au2 0.00118 0.00021 0.00055
Au3 0.00018 0.00074 0.00060
Au4 -0.00021 -0.00049 -0.00048
Au5 0.00033 0.00132 -0.00032
Au6 -0.00160 -0.00020 0.00014
F1 -0.00286 0.00005 0.00193
F2 0.00078 -0.00211 0.00175
F3 -0.00011 -0.00169 0.00008
F4 -0.00001 -0.00144 0.00195
F5 0.00032 0.00032 -0.00031
F6 0.00003 0.00059 0.00012
F7 -0.00079 -0.00028 -0.00066
F8 0.00155 0.00089 0.00227
F9 -0.00010 -0.00019 0.00076
Tl1 0.00036 -0.00054 -0.00379
Tl2 -0.00125 0.00163 -0.00103
Tl3 0.00044 -0.00013 -0.00068
Tl4 0.00045 -0.00012 -0.00148
Tl5 -0.00796 -0.01500 0.00398
K1 -0.00074 -0.00076 0.00069
K2 0.00349 -0.00163 0.00463
K3 -0.00071 -0.00206 0.00018
K4 0.00079 0.00124 -0.00156
K5 -0.00027 0.00017 -0.00044

Cl13 moved by 0.00526 0.00658 -0.01241
Rb1 -0.00118 0.00009 -0.00024
Rb2 0.00154 -0.00154 0.00099
Rb3 0.00063 -0.00062 0.00041
Rb4 0.00567 0.00010 -0.01012
Rb5 0.00056 0.00104 -0.00180
Rb6 -0.00020 0.00062 -0.00080
Cs1 -0.00051 0.00034 0.00102
Cs2 -0.00133 -0.00066 -0.00003
Cs3 0.00001 -0.00034 0.00166
Cs4 0.00024 0.00137 -0.00153
Cs5 -0.00012 -0.00079 -0.00036
Cl1 0.00044 0.00040 0.00073
Cl2 0.00036 -0.00098 0.00113
Cl3 0.00004 -0.00059 -0.00197
Cl4 0.00088 0.00072 0.00074
Cl5 0.00038 -0.00027 0.00165
Cl6 0.00052 0.00095 0.00035
Cl7 0.00088 0.00113 -0.00093
Cl8 0.00183 -0.00019 -0.00079
Cl9 -0.00067 -0.00121 0.00103
Cl10 -0.00079 -0.00128 0.00121
Cl11 0.00122 -0.00078 0.00031
Cl12 0.00051 -0.00121 -0.00013
Cl13 -0.01186 -0.01981 0.02212
Cl14 0.00021 0.00113 0.00000
Cl15 -0.00082 -0.00057 -0.00139
Cl16 -0.00159 0.00290 0.00254
Cl17 -0.00277 0.00130 -0.00143
Cl18 -0.00194 0.00165 -0.00151
Au1 0.00021 -0.00001 0.00032
Au2 0.00025 -0.00021 -0.00068
Au3 0.00041 -0.00062 0.00037
Au4 -0.00023 -0.00019 -0.00042
Au5 0.00041 0.00102 -0.00037
Au6 -0.00003 0.00036 0.00075
F1 0.00213 0.00103 -0.00214
F2 0.00068 -0.00101 0.00043
F3 -0.00019 -0.00053 0.00074
F4 -0.00015 0.00252 -0.00218
F5 -0.00010 0.00062 -0.00058
F6 -0.00019 0.00095 -0.00064
F7 -0.00088 0.00000 0.00088
F8 -0.00075 0.00034 0.00020
F9 -0.00040 -0.00192 -0.00008
Tl1 -0.00022 -0.00150 -0.00313
Tl2 -0.00098 -0.00006 -0.00137
Tl3 0.00030 -0.00348 0.00065
Tl4 0.00004 0.00182 -0.00123
Tl5 0.00797 0.01606 -0.00213
K1 0.00033 -0.00009 -0.00011
K2 -0.00281 0.00272 -0.00317
K3 0.00051 -0.00078 -0.00057
K4 0.00126 -0.00007 0.00052
K5 0.00031 0.00016 0.00113

Cl14 moved by 0.01500 0.00001 0.00002
Rb1 -0.00062 -0.00060 0.00082
Rb2 0.00176 -0.00019 -0.00049
Rb3 -0.00047 0.00051 0.00003
Rb4 -0.00020 -0.00056 -0.00026
Rb5 0.00015 0.00141 -0.00192
Rb6 0.00194 -0.00039 -0.00053
Cs1 -0.00042 -0.00008 0.00052
Cs2 -0.00011 -0.00113 0.00075
Cs3 0.00067 0.00074 0.00059
Cs4 0.00233 -0.00174 0.00052
Cs5 0.00064 -0.00051 -0.00106
Cl1 -0.00089 0.00015 0.00097
Cl2 -0.00003 0.00035 -0.00021
Cl3 -0.00048 -0.00059 -0.00007
Cl4 0.00097 0.00002 0.00123
Cl5 0.00279 -0.00142 0.00355
Cl6 0.00069 0.00169 -0.00060
Cl7 -0.00005 -0.00154 -0.00167
Cl8 0.00002 -0.00033 -0.00073
Cl9 -0.00092 -0.00096 -0.00012
Cl10 0.00381 0.01026 -0.00465
Cl11 0.00036 0.00008 -0.00007
Cl12 0.00080 -0.00073 0.00010
Cl13 0.00077 0.00086 0.00026
Cl14 -0.08550 -0.06799 0.03698
Cl15 -0.00059 -0.00059 -0.00118
Cl16 -0.00163 0.00313 0.00319
Cl17 -0.00111 0.00009 -0.00038
Cl18 -0.00114 -0.00006 -0.00074
Au1 -0.00028 -0.00049 0.00060
Au2 0.00079 0.00007 -0.00009
Au3 0.00071 0.00039 -0.00061
Au4 0.07589 0.06103 -0.03166
Au5 0.00042 0.00105 -0.00155
Au6 -0.00033 0.00017 0.00068
F1 -0.00092 0.00091 0.00060
F2 0.00164 -0.00066 0.00250
F3 0.00048 -0.00139 0.00020
F4 0.00019 0.00034 -0.00005
F5 0.00017 0.00042 -0.00046
F6 0.00089 0.00056 0.00004
F7 -0.00060 -0.00022 0.00012
F8 0.00054 0.00059 0.00150
F9 -0.00014 -0.00108 0.00040
Tl1 -0.00040 -0.00173 -0.00396
Tl2 -0.00222 0.00096 -0.00101
Tl3 0.00024 -0.00186 -0.00027
Tl4 0.00020 0.00073 -0.00101
Tl5 0.00069 0.00054 0.00047
K1 -0.00136 -0.00029 -0.00019
K2 0.00006 0.00044 0.00065
K3 -0.00029 -0.00136 -0.00031
K4 0.00083 0.00048 -0.00096
K5 -0.00078 0.00047 -0.00047

Cl14 moved by -0.01500 -0.00001 -0.00002
Rb1 -0.00125 -0.00015 -0.00109
Rb2 0.00096 -0.00004 0.00121
Rb3 0.00174 -0.00074 -0.00067
Rb4 0.00064 0.00056 -0.00019
Rb5 0.00071 0.00120 -0.00228
Rb6 -0.00076 0.00160 -0.00053
Cs1 -0.00020 -0.00008 0.00088
Cs2 -0.00042 -0.00094 0.00035
Cs3 0.00053 0.00029 0.00022
Cs4 -0.00092 0.00154 -0.00117
Cs5 -0.00100 -0.00063 -0.00006
Cl1 0.00170 0.00128 0.00032
Cl2 0.00083 0.00007 -0.00020
Cl3 -0.00056 -0.00088 -0.00033
Cl4 -0.00064 -0.00004 0.00070
Cl5 -0.00193 0.00001 -0.00030
Cl6 0.00069 -0.00021 0.00059
Cl7 0.00021 0.00158 0.00085
Cl8 0.00008 -0.00009 0.00045
Cl9 -0.00115 -0.00111 0.00025
Cl10 -0.00343 -0.01127 0.00534
Cl11 -0.00086 0.00033 -0.00024
Cl12 0.00090 -0.00130 0.00089
Cl13 -0.00010 -0.00009 0.00021
Cl14 0.08263 0.06433 -0.03499
Cl15 -0.00095 -0.00066 -0.00149
Cl16 -0.00074 0.00273 0.00243
Cl17 -0.00179 0.00005 -0.00103
Cl18 -0.00139 0.00142 -0.00001
Au1 -0.00060 -0.00004 0.00058
Au2 0.00065 -0.00008 -0.00003
Au3 -0.00011 -0.00028 0.00158
Au4 -0.07382 -0.05805 0.02892
Au5 0.00031 0.00129 0.00086
Au6 -0.00132 -0.00001 0.00020
F1 0.00027 0.00021 -0.00083
F2 -0.00020 -0.00247 -0.00036
F3 -0.00077 -0.00083 0.00062
F4 -0.00037 0.00076 -0.00018
F5 0.00007 0.00052 -0.00042
F6 -0.00107 0.00097 -0.00057
F7 -0.00109 -0.00006 0.00010
F8 0.00025 0.00064 0.00098
F9 -0.00036 -0.00104 0.00027
Tl1 0.00055 -0.00031 -0.00294
Tl2 -0.00001 0.00060 -0.00139
Tl3 0.00055 -0.00181 0.00013
Tl4 0.00028 0.00097 -0.00171
Tl5 -0.00036 0.00110 0.00145
K1 0.00096 -0.00055 0.00078
K2 0.00054 0.00065 0.00080
K3 0.00009 -0.00148 -0.00010
K4 0.00122 0.00069 -0.00008
K5 0.00084 -0.00015 0.00118

Cl14 moved by -0.00004 0.01500 0.00002
Rb1 -0.00096 -0.00066 0.00093
Rb2 0.00139 0.00070 0.00013
Rb3 0.00030 0.00082 -0.00029
Rb4 0.00016 -0.00081 -0.00020
Rb5 0.00042 0.00138 -0.00234
Rb6 -0.00051 0.00321 -0.00099
Cs1 -0.00023 -0.00074 0.00083
Cs2 -0.00020 -0.00144 0.00062
Cs3 0.00075 0.00059 0.00005
Cs4 -0.00017 0.00222 -0.00118
Cs5 0.00003 0.00032 -0.00103
Cl1 -0.00164 0.00187 -0.00239
Cl2 0.00032 0.00081 -0.00040
Cl3 -0.00051 -0.00051 -0.00012
Cl4 0.00100 -0.00003 0.00107
Cl5 0.00087 -0.00132 0.00218
Cl6 0.00097 0.00117 -0.00074
Cl7 -0.00063 -0.00014 0.00118
Cl8 0.00011 -0.00043 -0.00060
Cl9 -0.00097 -0.00093 -0.00021
Cl10 0.00920 0.00213 -0.00393
Cl11 -0.00031 0.00082 0.00002
Cl12 0.00076 -0.00057 0.00034
Cl13 0.00069 0.00234 0.00024
Cl14 -0.06796 -0.08791 0.03769
Cl15 -0.00072 -0.00049 -0.00157
Cl16 -0.00142 0.00330 0.00332
Cl17 -0.00107 -0.00008 -0.00024
Cl18 -0.00188 0.00129 0.00019
Au1 -0.00038 -0.00058 0.00078
Au2 0.00088 -0.00006 0.00005
Au3 0.00038 0.00040 0.00051
Au4 0.06356 0.07533 -0.03191
Au5 0.00053 0.00105 -0.00051
Au6 -0.00078 -0.00038 0.00044
F1 -0.00091 0.00128 0.00097
F2 0.00160 -0.00183 0.00248
F3 -0.00025 -0.00220 0.00070
F4 0.00006 0.00045 -0.00024
F5 0.00009 0.00054 -0.00026
F6 0.00009 -0.00009 0.00021
F7 -0.00064 -0.00047 -0.00107
F8 0.00043 0.00044 0.00129
F9 -0.00055 -0.00096 0.00000
Tl1 -0.00112 -0.00096 -0.00425
Tl2 -0.00161 0.00222 -0.00148
Tl3 0.00020 -0.00215 -0.00009
Tl4 0.00007 0.00068 -0.00051
Tl5 0.00027 0.00001 0.00044
K1 -0.00077 -0.00008 -0.00033
K2 0.00019 0.00037 0.00057
K3 0.00008 -0.00142 0.00032
K4 0.00081 0.00057 -0.00099
K5 0.00000 0.00095 0.00033

Cl14 moved by 0.00004 -0.01500 -0.00002
Rb1 -0.00090 -0.00009 -0.00120
Rb2 0.00133 -0.00093 0.00058
Rb3 0.00097 -0.00106 -0.00036
Rb4 0.00028 0.00083 -0.00024
Rb5 0.00044 0.00123 -0.00186
Rb6 0.00163 -0.00197 -0.00007
Cs1 -0.00039 0.00058 0.00057
Cs2 -0.00033 -0.00063 0.00049
Cs3 0.00044 0.00044 0.00076
Cs4 0.00166 -0.00254 0.00060
Cs5 -0.00038 -0.00146 -0.00008
Cl1 0.00242 -0.00045 0.00368
Cl2 0.00048 -0.00039 -0.00001
Cl3 -0.00053 -0.00096 -0.00029
Cl4 -0.00068 0.00001 0.00087
Cl5 -0.00005 -0.00008 0.00105
Cl6 0.00041 0.00032 0.00074
Cl7 0.00077 0.00016 -0.00200
Cl8 -0.00001 0.00001 0.00031
Cl9 -0.00110 -0.00114 0.00033
Cl10 -0.00866 -0.00335 0.00464
Cl11 -0.00018 -0.00041 -0.00032
Cl12 0.00095 -0.00146 0.00065
Cl13 -0.00001 -0.00158 0.00023
Cl14 0.06383 0.08546 -0.03566
Cl15 -0.00082 -0.00076 -0.00111
Cl16 -0.00096 0.00255 0.00230
Cl17 -0.00183 0.00021 -0.00117
Cl18 -0.00064 0.00006 -0.00095
Au1 -0.00050 0.00006 0.00040
Au2 0.00056 0.00006 -0.00017
Au3 0.00022 -0.00027 0.00044
Au4 -0.06034 -0.07325 0.02910
Au5 0.00021 0.00129 -0.00017
Au6 -0.00087 0.00054 0.00043
F1 0.00025 -0.00016 -0.00120
F2 -0.00015 -0.00126 -0.00034
F3 -0.00005 -0.00002 0.00012
F4 -0.00023 0.00065 0.00002
F5 0.00014 0.00041 -0.00062
F6 -0.00026 0.00163 -0.00074
F7 -0.00104 0.00020 0.00130
F8 0.00036 0.00079 0.00119
F9 0.00005 -0.00116 0.00068
Tl1 0.00127 -0.00112 -0.00264
Tl2 -0.00061 -0.00066 -0.00091
Tl3 0.00060 -0.00151 -0.00005
Tl4 0.00042 0.00102 -0.00221
Tl5 0.00007 0.00164 0.00149
K1 0.00036 -0.00075 0.00093
K2 0.00040 0.00072 0.00088
K3 -0.00028 -0.00143 -0.00073
K4 0.00124 0.00060 -0.00005
K5 0.00004 -0.00063 0.00036

Cl14 moved by -0.00526 -0.00658 0.01241
Rb1 -0.00070 0.00027 -0.00172
Rb2 0.00043 -0.00077 0.00014
Rb3 0.00159 -0.00101 -0.00044
Rb4 0.00052 0.00080 -0.00023
Rb5 0.00087 0.00095 -0.00231
Rb6 0.00045 -0.00027 0.00058
Cs1 -0.00050 0.00048 0.00064
Cs2 -0.00022 -0.00075 0.00036
Cs3 0.00058 0.00007 0.00016
Cs4 0.00100 -0.00160 0.00084
Cs5 -0.00030 -0.00140 -0.00039
Cl1 0.00312 -0.00130 0.00382
Cl2 0.00059 -0.00016 -0.00027
Cl3 -0.00047 -0.00088 0.00006
Cl4 -0.00066 -0.00006 0.00067
Cl5 -0.00043 -0.00007 0.00044
Cl6 0.00029 -0.00105 0.00090
Cl7 -0.00042 0.00341 0.00149
Cl8 -0.00031 -0.00013 0.00070
Cl9 -0.00117 -0.00121 0.00044
Cl10 -0.00906 -0.00980 0.00056
Cl11 -0.00053 -0.00010 -0.00037
Cl12 0.00074 -0.00136 0.00109
Cl13 0.00018 -0.00096 0.00018
Cl14 0.08547 0.08926 -0.05584
Cl15 -0.00094 -0.00080 -0.00106
Cl16 -0.00081 0.00272 0.00234
Cl17 -0.00163 0.00035 -0.00105
Cl18 -0.00136 0.00109 -0.00051
Au1 -0.00045 0.00008 0.00043
Au2 0.00061 0.00000 -0.00007
Au3 -0.00103 -0.00080 0.00293
Au4 -0.07692 -0.07627 0.04548
Au5 0.00021 0.00130 0.00013
Au6 -0.00102 0.00013 0.00031
F1 0.00032 0.00021 -0.00097
F2 0.00089 -0.00062 -0.00023
F3 -0.00058 -0.00036 0.00012
F4 -0.00018 0.00071 0.00016
F5 -0.00023 0.00094 0.00013
F6 -0.00059 0.00156 -0.00112
F7 -0.00094 -0.00020 0.00119
F8 0.00073 0.00070 0.00143
F9 0.00037 -0.00135 0.00077
Tl1 0.00090 -0.00102 -0.00160
Tl2 -0.00023 -0.00022 -0.00053
Tl3 0.00050 -0.00162 -0.00024
Tl4 0.00013 0.00126 -0.00248
Tl5 -0.00025 0.00122 0.00173
K1 0.00072 -0.00081 0.00113
K2 0.00036 0.00064 0.00061
K3 -0.00037 -0.00127 -0.00081
K4 0.00100 0.00044 -0.00027
K5 -0.00026 -0.00034 0.00051

Cl14 moved by 0.00526 0.00658 -0.01241
Rb1 -0.00115 -0.00101 0.00145
Rb2 0.00227 0.00054 0.00057
Rb3 -0.00031 0.00078 -0.00021
Rb4 -0.00008 -0.00080 -0.00022
Rb5 0.00000 0.00167 -0.00189
Rb6 0.00080 0.00137 -0.00162
Cs1 -0.00012 -0.00064 0.00076
Cs2 -0.00030 -0.00132 0.00075
Cs3 0.00061 0.00095 0.00065
Cs4 0.00044 0.00137 -0.00148
Cs5 -0.00006 0.00026 -0.00080
Cl1 -0.00235 0.00274 -0.00255
Cl2 0.00020 0.00058 -0.00014
Cl3 -0.00057 -0.00058 -0.00047
Cl4 0.00099 0.00003 0.00126
Cl5 0.00126 -0.00133 0.00278
Cl6 0.00107 0.00248 -0.00089
Cl7 0.00056 -0.00329 -0.00228
Cl8 0.00041 -0.00029 -0.00098
Cl9 -0.00090 -0.00086 -0.00032
Cl10 0.00967 0.00882 0.00025
Cl11 0.00004 0.00050 0.00007
Cl12 0.00096 -0.00067 -0.00009
Cl13 0.00049 0.00172 0.00029
Cl14 -0.09117 -0.09433 0.05760
Cl15 -0.00061 -0.00045 -0.00162
Cl16 -0.00157 0.00314 0.00329
Cl17 -0.00127 -0.00021 -0.00035
Cl18 -0.00117 0.00029 -0.00024
Au1 -0.00042 -0.00061 0.00075
Au2 0.00083 0.00000 -0.00004
Au3 0.00157 0.00089 -0.00186
Au4 0.08162 0.08073 -0.04821
Au5 0.00053 0.00104 -0.00080
Au6 -0.00062 0.00003 0.00057
F1 -0.00098 0.00092 0.00073
F2 0.00059 -0.00246 0.00240
F3 0.00028 -0.00186 0.00069
F4 0.00001 0.00039 -0.00038
F5 0.00046 0.00000 -0.00101
F6 0.00043 -0.00002 0.00058
F7 -0.00074 -0.00007 -0.00095
F8 0.00006 0.00052 0.00105
F9 -0.00085 -0.00077 -0.00009
Tl1 -0.00075 -0.00104 -0.00528
Tl2 -0.00199 0.00178 -0.00185
Tl3 0.00029 -0.00204 0.00010
Tl4 0.00034 0.00044 -0.00025
Tl5 0.00058 0.00042 0.00020
K1 -0.00113 -0.00002 -0.00054
K2 0.00024 0.00045 0.00084
K3 0.00017 -0.00158 0.00040
K4 0.00105 0.00073 -0.00078
K5 0.00030 0.00066 0.00018

Cl15 moved by 0.01500 0.00001 0.00002
Rb1 0.00610 -0.00578 0.00332
Rb2 0.00019 0.00040 0.00014
Rb3 0.00065 -0.00013 -0.00082
Rb4 -0.00006 -0.00001 -0.00032
Rb5 0.00224 0.00532 -0.00262
Rb6 0.00074 0.00049 -0.00035
Cs1 0.00226 -0.00025 -0.00180
Cs2 -0.00032 -0.00103 0.00071
Cs3 0.00028 0.00037 0.00031
Cs4 0.00015 -0.00042 -0.00056
Cs5 0.00003 -0.00053 -0.00065
Cl1 -0.00035 0.00035 0.00091
Cl2 0.00022 0.00014 -0.00002
Cl3 -0.00007 -0.00089 -0.00035
Cl4 0.00004 0.00003 0.00084
Cl5 -0.00119 -0.00131 0.01221
Cl6 0.00102 0.00052 -0.00026
Cl7 0.00035 0.00017 -0.00054
Cl8 0.00059 -0.00072 -0.00016
Cl9 -0.00158 -0.00163 -0.00074
Cl10 0.00031 -0.00080 0.00074
Cl11 -0.00017 0.00017 -0.00054
Cl12 0.00197 -0.00052 0.00173
Cl13 0.00037 0.00046 0.00035
Cl14 0.00005 0.00020 -0.00005
Cl15 -0.05527 0.00031 -0.07003
Cl16 -0.00158 0.00304 0.00289
Cl17 -0.00143 -0.00078 -0.00061
Cl18 -0.00109 0.00089 -0.00020
Au1 -0.00012 -0.00021 0.00011
Au2 0.00073 -0.00002 0.00042
Au3 0.00010 -0.00004 0.00077
Au4 -0.00019 -0.00039 -0.00056
Au5 0.04033 -0.00118 0.05753
Au6 -0.00087 -0.00020 0.00035
F1 -0.00011 0.00074 -0.00007
F2 0.00060 -0.00147 0.00104
F3 -0.00060 -0.00141 -0.00013
F4 -0.00003 0.00066 -0.00003
F5 0.00012 0.00142 -0.00047
F6 -0.00048 0.00096 -0.00053
F7 0.00136 0.00044 -0.00009
F8 0.00030 0.00111 0.00117
F9 0.00043 -0.00101 0.00014
Tl1 0.00021 -0.00109 -0.00344
Tl2 -0.00014 0.00070 -0.00065
Tl3 0.00002 -0.00201 -0.00008
Tl4 -0.00122 0.00095 -0.00102
Tl5 -0.00010 0.00090 0.00080
K1 0.00009 -0.00007 0.00025
K2 0.00057 0.00053 0.00078
K3 0.00334 0.00195 0.00003
K4 0.00110 0.00067 -0.00039
K5 0.00015 0.00001 0.00053

Cl15 moved by -0.01500 -0.00001 -0.00002
Rb1 -0.00769 0.00476 -0.00339
Rb2 0.00251 -0.00063 0.00056
Rb3 0.00060 -0.00009 0.00017
Rb4 0.00050 0.00001 -0.00013
Rb5 -0.00139 -0.00264 -0.00158
Rb6 0.00054 0.00062 -0.00072
Cs1 -0.00292 0.00009 0.00331
Cs2 -0.00020 -0.00105 0.00040
Cs3 0.00091 0.00066 0.00050
Cs4 0.00125 0.00025 -0.00011
Cs5 -0.00037 -0.00059 -0.00045
Cl1 0.00111 0.00108 0.00037
Cl2 0.00057 0.00029 -0.00038
Cl3 -0.00097 -0.00058 -0.00005
Cl4 0.00030 -0.00005 0.00110
Cl5 0.00202 -0.00007 -0.00911
Cl6 0.00037 0.00096 0.00023
Cl7 -0.00020 -0.00014 -0.00029
Cl8 -0.00048 0.00029 -0.00014
Cl9 -0.00051 -0.00041 0.00085
Cl10 -0.00004 -0.00047 0.00009
Cl11 -0.00032 0.00024 0.00023
Cl12 -0.00023 -0.00149 -0.00072
Cl13 0.00031 0.00033 0.00013
Cl14 -0.00031 0.00010 0.00014
Cl15 0.05347 -0.00123 0.06874
Cl16 -0.00080 0.00282 0.00274
Cl17 -0.00146 0.00091 -0.00079
Cl18 -0.00145 0.00048 -0.00055
Au1 -0.00075 -0.00031 0.00107
Au2 0.00071 0.00001 -0.00054
Au3 0.00050 0.00015 0.00019
Au4 -0.00025 -0.00030 -0.00035
Au5 -0.03946 0.00353 -0.05977
Au6 -0.00077 0.00035 0.00053
F1 -0.00056 0.00040 -0.00016
F2 0.00087 -0.00164 0.00114
F3 0.00029 -0.00083 0.00095
F4 -0.00014 0.00043 -0.00020
F5 0.00011 -0.00047 -0.00041
F6 0.00032 0.00058 0.00001
F7 -0.00304 -0.00072 0.00030
F8 0.00049 0.00011 0.00131
F9 -0.00092 -0.00111 0.00054
Tl1 -0.00005 -0.00095 -0.00348
Tl2 -0.00209 0.00088 -0.00173
Tl3 0.00077 -0.00165 -0.00006
Tl4 0.00170 0.00075 -0.00170
Tl5 0.00043 0.00072 0.00111
K1 -0.00051 -0.00075 0.00033
K2 0.00003 0.00056 0.00067
K3 -0.00363 -0.00499 -0.00043
K4 0.00095 0.00050 -0.00066
K5 -0.00010 0.00031 0.00016

Cl15 moved by -0.00004 0.01500 0.00002
Rb1 -0.00654 0.00395 -0.00269
Rb2 0.00178 0.00015 0.00044
Rb3 0.00057 -0.00021 -0.00016
Rb4 0.00015 0.00001 -0.00033
Rb5 0.00537 0.01271 -0.00425
Rb6 0.00045 0.00055 -0.00014
Cs1 -0.00051 0.00046 0.00101
Cs2 -0.00019 -0.00144 0.00058
Cs3 0.00035 0.00025 0.00033
Cs4 0.00066 0.00001 -0.00066
Cs5 -0.00004 -0.00121 -0.00059
Cl1 0.00035 0.00174 -0.00150
Cl2 0.00030 0.00019 -0.00021
Cl3 -0.00067 -0.00091 -0.00007
Cl4 0.00016 -0.00018 0.00126
Cl5 -0.00086 -0.00739 -0.00034
Cl6 0.00062 0.00053 0.00012
Cl7 0.00027 -0.00018 -0.00055
Cl8 -0.00005 0.00014 -0.00016
Cl9 -0.00179 0.00266 0.00265
Cl10 0.00005 -0.00070 0.00024
Cl11 -0.00024 0.00039 -0.00017
Cl12 0.00117 -0.00118 0.00086
Cl13 0.00043 0.00062 0.00033
Cl14 -0.00010 0.00029 -0.00008
Cl15 -0.00031 -0.03521 0.00740
Cl16 -0.00092 0.00388 0.00413
Cl17 -0.00214 0.00094 -0.00115
Cl18 -0.00116 0.00067 -0.00034
Au1 -0.00044 -0.00015 0.00044
Au2 0.00036 0.00061 -0.00064
Au3 0.00026 0.00044 0.00053
Au4 -0.00015 -0.00046 -0.00035
Au5 -0.00096 0.01331 -0.00338
Au6 -0.00129 0.00010 0.00032
F1 -0.00029 0.00093 0.00002
F2 0.00067 -0.00129 0.00109
F3 0.00031 -0.00154 -0.00078
F4 -0.00005 0.00079 -0.00020
F5 0.00021 0.00253 -0.00043
F6 0.00000 0.00073 -0.00049
F7 -0.00030 -0.00059 0.00039
F8 0.00048 0.00154 0.00117
F9 0.00032 -0.00127 -0.00004
Tl1 0.00026 -0.00116 -0.00376
Tl2 -0.00127 0.00162 -0.00082
Tl3 0.00020 -0.00220 -0.00011
Tl4 -0.00006 0.00112 -0.00136
Tl5 0.00037 0.00054 0.00110
K1 -0.00011 -0.00051 0.00078
K2 0.00031 -0.00024 0.00073
K3 0.00290 0.00365 -0.00016
K4 0.00124 0.00015 -0.00069
K5 -0.00014 -0.00015 0.00064

Cl15 moved by 0.00004 -0.01500 -0.00002
Rb1 0.00485 -0.00476 0.00253
Rb2 0.00092 -0.00037 0.00025
Rb3 0.00068 -0.00001 -0.00049
Rb4 0.00029 0.00000 -0.00012
Rb5 -0.00419 -0.00946 -0.00009
Rb6 0.00082 0.00056 -0.00092
Cs1 -0.00009 -0.00063 0.00037
Cs2 -0.00034 -0.00064 0.00054
Cs3 0.00084 0.00078 0.00048
Cs4 0.00074 -0.00018 -0.00002
Cs5 -0.00030 0.00009 -0.00052
Cl1 0.00043 -0.00033 0.00281
Cl2 0.00049 0.00024 -0.00020
Cl3 -0.00037 -0.00055 -0.00033
Cl4 0.00018 0.00016 0.00068
Cl5 0.00168 0.00598 0.00360
Cl6 0.00076 0.00097 -0.00014
Cl7 -0.00012 0.00020 -0.00029
Cl8 0.00016 -0.00056 -0.00013
Cl9 -0.00026 -0.00484 -0.00263
Cl10 0.00022 -0.00057 0.00059
Cl11 -0.00025 0.00001 -0.00014
Cl12 0.00053 -0.00084 0.00013
Cl13 0.00025 0.00017 0.00014
Cl14 -0.00017 0.00002 0.00017
Cl15 -0.00200 0.03387 -0.01091
Cl16 -0.00146 0.00201 0.00153
Cl17 -0.00076 -0.00080 -0.00026
Cl18 -0.00137 0.00070 -0.00040
Au1 -0.00044 -0.00038 0.00075
Au2 0.00108 -0.00062 0.00053
Au3 0.00033 -0.00032 0.00044
Au4 -0.00029 -0.00023 -0.00057
Au5 0.00220 -0.01108 0.00362
Au6 -0.00035 0.00006 0.00056
F1 -0.00037 0.00020 -0.00025
F2 0.00079 -0.00182 0.00109
F3 -0.00061 -0.00070 0.00159
F4 -0.00012 0.00031 -0.00003
F5 0.00003 -0.00156 -0.00045
F6 -0.00015 0.00080 -0.00003
F7 -0.00137 0.00033 -0.00017
F8 0.00030 -0.00032 0.00131
F9 -0.00082 -0.00084 0.00072
Tl1 -0.00011 -0.00089 -0.00317
Tl2 -0.00097 -0.00003 -0.00157
Tl3 0.00059 -0.00146 -0.00003
Tl4 0.00054 0.00057 -0.00135
Tl5 -0.00003 0.00108 0.00082
K1 -0.00031 -0.00032 -0.00019
K2 0.00029 0.00133 0.00072
K3 -0.00335 -0.00679 -0.00025
K4 0.00081 0.00102 -0.00036
K5 0.00019 0.00048 0.00004

Cl15 moved by -0.00526 -0.00658 0.01241
Rb1 0.00103 -0.00171 0.00101
Rb2 0.00114 -0.00014 0.00112
Rb3 0.00068 -0.00002 -0.00121
Rb4 0.00022 -0.00021 -0.00050
Rb5 -0.00317 -0.00728 0.00003
Rb6 0.00104 0.00120 -0.00143
Cs1 -0.00240 -0.00018 0.00356
Cs2 -0.00013 -0.00101 0.00046
Cs3 0.00073 0.00051 0.00054
Cs4 0.00048 -0.00057 -0.00006
Cs5 -0.00037 -0.00006 -0.00040
Cl1 0.00062 -0.00219 0.00405
Cl2 0.00059 0.00022 0.00023
Cl3 -0.00090 -0.00029 -0.00054
Cl4 0.00017 0.00036 0.00110
Cl5 0.00709 0.00218 0.00703
Cl6 0.00059 0.00103 -0.00029
Cl7 -0.00009 -0.00009 -0.00043
Cl8 0.00024 -0.00061 -0.00013
Cl9 -0.00107 -0.00031 -0.00089
Cl10 0.00023 -0.00090 0.00071
Cl11 -0.00064 0.00007 0.00076
Cl12 0.00152 -0.00056 0.00060
Cl13 0.00035 0.00037 0.00029
Cl14 -0.00009 -0.00012 0.00037
Cl15 -0.03796 0.02190 -0.11248
Cl16 -0.00095 0.00378 0.00339
Cl17 -0.00086 -0.00085 -0.00081
Cl18 -0.00093 0.00097 -0.00015
Au1 -0.00062 -0.00032 0.00035
Au2 0.00061 -0.00002 0.00051
Au3 0.00043 -0.00008 0.00038
Au4 -0.00022 -0.00022 -0.00065
Au5 0.03831 -0.00800 0.09374
Au6 -0.00130 -0.00016 0.00033
F1 -0.00039 0.00026 -0.00029
F2 0.00060 -0.00165 0.00156
F3 -0.00095 -0.00192 0.00130
F4 -0.00021 0.00047 0.00015
F5 0.00006 -0.00074 -0.00060
F6 0.00028 -0.00020 0.00091
F7 -0.00094 0.00029 -0.00105
F8 0.00033 -0.00017 0.00116
F9 -0.00144 -0.00147 0.00041
Tl1 0.00036 -0.00131 -0.00421
Tl2 -0.00287 0.00115 -0.00035
Tl3 0.00059 -0.00152 0.00000
Tl4 0.00103 0.00073 -0.00087
Tl5 -0.00011 0.00116 0.00074
K1 -0.00027 0.00037 -0.00017
K2 0.00019 0.00082 0.00077
K3 -0.00210 -0.00420 0.00060
K4 0.00105 0.00055 -0.00044
K5 0.00043 0.00075 -0.00024

Cl15 moved by 0.00526 0.00658 -0.01241
Rb1 -0.00289 0.00097 -0.00128
Rb2 0.00156 -0.00008 -0.00043
Rb3 0.00057 -0.00019 0.00057
Rb4 0.00022 0.00021 0.00004
Rb5 0.00416 0.01026 -0.00421
Rb6 0.00023 -0.00009 0.00036
Cs1 0.00164 0.00005 -0.00196
Cs2 -0.00039 -0.00107 0.00065
Cs3 0.00047 0.00051 0.00028
Cs4 0.00092 0.00040 -0.00062
Cs5 0.00002 -0.00105 -0.00070
Cl1 0.00016 0.00352 -0.00267
Cl2 0.00021 0.00021 -0.00064
Cl3 -0.00015 -0.00117 0.00013
Cl4 0.00017 -0.00038 0.00084
Cl5 -0.00649 -0.00363 -0.00393
Cl6 0.00079 0.00046 0.00027
Cl7 0.00024 0.00011 -0.00040
Cl8 -0.00013 0.00019 -0.00017
Cl9 -0.00100 -0.00172 0.00101
Cl10 0.00003 -0.00037 0.00012
Cl11 0.00015 0.00034 -0.00106
Cl12 0.00018 -0.00146 0.00037
Cl13 0.00033 0.00042 0.00018
Cl14 -0.00018 0.00042 -0.00027
Cl15 0.03917 -0.02297 0.11333
Cl16 -0.00143 0.00209 0.00224
Cl17 -0.00203 0.00097 -0.00059
Cl18 -0.00160 0.00040 -0.00060
Au1 -0.00027 -0.00021 0.00083
Au2 0.00083 0.00001 -0.00064
Au3 0.00017 0.00020 0.00058
Au4 -0.00022 -0.00047 -0.00026
Au5 -0.03998 0.01000 -0.09801
Au6 -0.00034 0.00031 0.00055
F1 -0.00028 0.00087 0.00007
F2 0.00086 -0.00147 0.00062
F3 0.00065 -0.00031 -0.00048
F4 0.00004 0.00063 -0.00038
F5 0.00018 0.00170 -0.00028
F6 -0.00044 0.00173 -0.00142
F7 -0.00073 -0.00055 0.00126
F8 0.00045 0.00139 0.00132
F9 0.00092 -0.00066 0.00027
Tl1 -0.00021 -0.00073 -0.00272
Tl2 0.00069 0.00044 -0.00210
Tl3 0.00020 -0.00214 -0.00014
Tl4 -0.00053 0.00096 -0.00184
Tl5 0.00044 0.00047 0.00116
K1 -0.00015 -0.00119 0.00075
K2 0.00040 0.00027 0.00068
K3 0.00180 0.00121 -0.00102
K4 0.00100 0.00062 -0.00061
K5 -0.00037 -0.00042 0.00092

Cl16 moved by 0.01500 0.00001 0.00002
Rb1 -0.00079 0.00008 0.00036
Rb2 0.00103 -0.00033 -0.00016
Rb3 -0.00009 -0.00054 -0.00012
Rb4 -0.00101 0.00030 -0.00027
Rb5 0.00424 0.00118 -0.00716
Rb6 0.00094 0.00057 -0.00026
Cs1 0.00213 0.00351 -0.00003
Cs2 -0.00013 -0.00118 0.00061
Cs3 -0.00044 0.00032 0.00106
Cs4 0.00107 -0.00025 -0.00122
Cs5 0.00084 0.00040 -0.00094
Cl1 -0.00039 0.00100 0.00065
Cl2 -0.00101 -0.00081 0.00161
Cl3 0.00118 -0.00023 0.00003
Cl4 0.00060 -0.00014 0.00058
Cl5 0.00067 -0.00056 0.00201
Cl6 0.00063 0.00065 -0.00030
Cl7 0.00017 -0.00010 -0.00050
Cl8 0.00029 -0.00009 -0.00035
Cl9 -0.00112 -0.00096 -0.00004
Cl10 0.00045 -0.00117 0.00059
Cl11 -0.00006 0.00021 -0.00061
Cl12 0.00373 -0.00276 -0.00158
Cl13 0.00049 0.00021 0.00068
Cl14 -0.00058 -0.00008 0.00020
Cl15 -0.00116 -0.00035 -0.00106
Cl16 -0.14165 -0.03175 -0.05356
Cl17 -0.00108 -0.00012 0.00086
Cl18 0.00667 0.00384 0.00696
Au1 0.00296 -0.00701 0.00319
Au2 0.00066 -0.00005 0.00016
Au3 0.00030 0.00021 0.00053
Au4 0.00002 -0.00019 -0.00061
Au5 0.00016 0.00116 -0.00068
Au6 0.11350 0.04389 0.04848
F1 -0.00013 0.00078 0.00006
F2 0.00060 -0.00532 -0.00101
F3 -0.00025 -0.00151 -0.00016
F4 0.00124 -0.00037 -0.00019
F5 -0.00019 0.00071 -0.00080
F6 0.00013 0.00077 -0.00035
F7 -0.00058 0.00005 0.00030
F8 0.00019 -0.00019 0.00158
F9 0.00059 -0.00052 0.00097
Tl1 -0.00022 0.00006 0.00000
Tl2 -0.00112 0.00109 -0.00106
Tl3 -0.00007 -0.00161 -0.00053
Tl4 -0.00057 0.00075 -0.00155
Tl5 -0.00030 0.00116 0.00015
K1 -0.00029 -0.00051 0.00011
K2 0.00053 0.00077 0.00056
K3 -0.00004 -0.00156 -0.00043
K4 0.00737 -0.00400 0.00280
K5 -0.00010 0.00061 0.00044

Cl16 moved by -0.01500 -0.00001 -0.00002
Rb1 -0.00108 -0.00084 -0.00062
Rb2 0.00169 0.00010 0.00085
Rb3 0.00135 0.00032 -0.00052
Rb4 0.00147 -0.00030 -0.00018
Rb5 -0.00335 0.00143 0.00279
Rb6 0.00033 0.00053 -0.00080
Cs1 -0.00278 -0.00377 0.00145
Cs2 -0.00039 -0.00089 0.00050
Cs3 0.00165 0.00071 -0.00025
Cs4 0.00035 0.00008 0.00055
Cs5 -0.00119 -0.00148 -0.00018
Cl1 0.00118 0.00041 0.00064
Cl2 0.00180 0.00124 -0.00202
Cl3 -0.00227 -0.00126 -0.00044
Cl4 -0.00026 0.00012 0.00137
Cl5 0.00017 -0.00085 0.00123
Cl6 0.00074 0.00084 0.00028
Cl7 -0.00003 0.00012 -0.00033
Cl8 -0.00019 -0.00033 0.00006
Cl9 -0.00095 -0.00110 0.00016
Cl10 -0.00019 -0.00009 0.00024
Cl11 -0.00043 0.00019 0.00031
Cl12 -0.00199 0.00071 0.00255
Cl13 0.00019 0.00058 -0.00021
Cl14 0.00031 0.00038 -0.00011
Cl15 -0.00038 -0.00089 -0.00161
Cl16 0.13249 0.03456 0.05533
Cl17 -0.00182 0.00026 -0.00228
Cl18 -0.00883 -0.00222 -0.00746
Au1 -0.00382 0.00642 -0.00196
Au2 0.00078 0.00005 -0.00029
Au3 0.00029 -0.00009 0.00044
Au4 -0.00046 -0.00049 -0.00031
Au5 0.00058 0.00118 -0.00001
Au6 -0.10845 -0.04107 -0.04363
F1 -0.00054 0.00035 -0.00028
F2 0.00090 0.00224 0.00320
F3 -0.00004 -0.00073 0.00098
F4 -0.00143 0.00148 -0.00004
F5 0.00043 0.00023 -0.00007
F6 -0.00029 0.00076 -0.00017
F7 -0.00110 -0.00032 -0.00008
F8 0.00060 0.00143 0.00090
F9 -0.00110 -0.00160 -0.00030
Tl1 0.00033 -0.00212 -0.00698
Tl2 -0.00110 0.00049 -0.00134
Tl3 0.00086 -0.00206 0.00040
Tl4 0.00106 0.00095 -0.00117
Tl5 0.00065 0.00046 0.00178
K1 -0.00013 -0.00032 0.00048
K2 0.00006 0.00032 0.00089
K3 -0.00016 -0.00128 0.00003
K4 -0.00564 0.00545 -0.00405
K5 0.00015 -0.00029 0.00025

Cl16 moved by -0.00004 0.01500 0.00002
Rb1 -0.00084 -0.00091 -0.00034
Rb2 0.00126 -0.00018 0.00010
Rb3 0.00058 -0.00052 -0.00034
Rb4 0.00025 0.00066 0.00003
Rb5 0.00039 0.00169 -0.00196
Rb6 0.00058 0.00005 -0.00031
Cs1 0.00450 0.00784 -0.00133
Cs2 -0.00042 -0.00087 0.00088
Cs3 0.00042 0.00081 0.00074
Cs4 0.00063 -0.00007 -0.00080
Cs5 -0.00054 -0.00036 -0.00064
Cl1 0.00009 0.00166 0.00082
Cl2 0.00052 0.00097 -0.00208
Cl3 -0.00007 -0.00100 0.00002
Cl4 0.00012 -0.00016 0.00102
Cl5 0.00048 -0.00065 0.00187
Cl6 0.00076 0.00099 0.00057
Cl7 0.00008 0.00012 -0.00038
Cl8 0.00028 0.00001 -0.00025
Cl9 -0.00107 -0.00095 0.00019
Cl10 0.00008 -0.00016 0.00034
Cl11 -0.00001 0.00011 -0.00068
Cl12 -0.00035 -0.00113 0.00119
Cl13 0.00019 0.00006 0.00003
Cl14 0.00007 0.00052 0.00008
Cl15 -0.00066 0.00030 0.00020
Cl16 -0.03386 -0.04308 -0.01659
Cl17 -0.00158 -0.00017 -0.00073
Cl18 0.00537 -0.00362 0.00280
Au1 -0.00250 0.00196 -0.00074
Au2 0.00057 0.00006 -0.00019
Au3 0.00030 -0.00017 0.00039
Au4 -0.00047 -0.00059 -0.00026
Au5 -0.00005 0.00139 -0.00082
Au6 0.03450 0.02286 0.01596
F1 -0.00026 0.00045 -0.00041
F2 -0.00206 0.00477 0.00414
F3 -0.00020 -0.00046 0.00064
F4 -0.00034 0.00084 -0.00028
F5 0.00048 0.00031 -0.00115
F6 -0.00016 0.00112 -0.00027
F7 -0.00084 0.00000 0.00048
F8 0.00006 0.00100 0.00088
F9 0.00026 -0.00008 0.00084
Tl1 -0.00159 0.00149 -0.00053
Tl2 -0.00105 0.00023 -0.00143
Tl3 0.00050 -0.00194 0.00020
Tl4 0.00000 0.00071 -0.00172
Tl5 0.00044 0.00076 0.00151
K1 -0.00017 -0.00060 0.00034
K2 0.00037 0.00055 0.00122
K3 -0.00005 -0.00188 -0.00040
K4 -0.00533 0.00596 -0.00328
K5 0.00035 -0.00068 0.00043

Cl16 moved by 0.00004 -0.01500 -0.00002
Rb1 -0.00103 0.00015 0.00009
Rb2 0.00145 -0.00004 0.00059
Rb3 0.00067 0.00031 -0.00031
Rb4 0.00020 -0.00066 -0.00048
Rb5 0.00043 0.00093 -0.00220
Rb6 0.00069 0.00106 -0.00076
Cs1 -0.00540 -0.00836 0.00281
Cs2 -0.00010 -0.00121 0.00023
Cs3 0.00078 0.00021 0.00006
Cs4 0.00078 -0.00010 0.00013
Cs5 0.00021 -0.00069 -0.00047
Cl1 0.00069 -0.00024 0.00046
Cl2 0.00027 -0.00056 0.00171
Cl3 -0.00099 -0.00046 -0.00043
Cl4 0.00023 0.00013 0.00092
Cl5 0.00036 -0.00076 0.00136
Cl6 0.00062 0.00051 -0.00059
Cl7 0.00006 -0.00009 -0.00045
Cl8 -0.00017 -0.00043 -0.00005
Cl9 -0.00100 -0.00112 -0.00008
Cl10 0.00018 -0.00111 0.00050
Cl11 -0.00048 0.00030 0.00039
Cl12 0.00208 -0.00088 -0.00020
Cl13 0.00049 0.00073 0.00044
Cl14 -0.00034 -0.00023 0.00002
Cl15 -0.00088 -0.00157 -0.00292
Cl16 0.03170 0.04949 0.02183
Cl17 -0.00131 0.00031 -0.00067
Cl18 -0.00782 0.00498 -0.00352
Au1 0.00165 -0.00247 0.00194
Au2 0.00087 -0.00006 0.00007
Au3 0.00029 0.00029 0.00058
Au4 0.00002 -0.00009 -0.00066
Au5 0.00079 0.00094 0.00014
Au6 -0.03589 -0.02317 -0.01492
F1 -0.00040 0.00068 0.00019
F2 0.00342 -0.00769 -0.00186
F3 -0.00009 -0.00177 0.00019
F4 0.00018 0.00025 0.00005
F5 -0.00024 0.00063 0.00027
F6 0.00000 0.00041 -0.00025
F7 -0.00084 -0.00027 -0.00026
F8 0.00073 0.00021 0.00160
F9 -0.00077 -0.00205 -0.00018
Tl1 0.00172 -0.00351 -0.00631
Tl2 -0.00118 0.00135 -0.00097
Tl3 0.00029 -0.00172 -0.00035
Tl4 0.00050 0.00099 -0.00099
Tl5 -0.00011 0.00086 0.00040
K1 -0.00025 -0.00023 0.00025
K2 0.00022 0.00054 0.00023
K3 -0.00015 -0.00096 0.00000
K4 0.00717 -0.00474 0.00213
K5 -0.00029 0.00101 0.00026

Cl16 moved by -0.00526 -0.00658 0.01241
Rb1 -0.00085 -0.00030 -0.00010
Rb2 0.00124 -0.00031 0.00033
Rb3 0.00084 0.00007 -0.00020
Rb4 0.00051 -0.00022 -0.00019
Rb5 -0.00380 0.00116 0.00408
Rb6 0.00070 0.00072 -0.00081
Cs1 -0.00449 -0.00736 0.00228
Cs2 0.00003 -0.00066 -0.00010
Cs3 0.00116 0.00057 0.00027
Cs4 0.00026 -0.00005 -0.00015
Cs5 -0.00023 0.00015 0.00023
Cl1 0.00068 0.00017 0.00036
Cl2 0.00063 -0.00087 0.00134
Cl3 -0.00061 -0.00039 -0.00042
Cl4 -0.00040 0.00007 0.00100
Cl5 0.00027 -0.00069 0.00158
Cl6 0.00079 0.00099 0.00067
Cl7 -0.00017 0.00031 -0.00022
Cl8 -0.00017 -0.00046 -0.00006
Cl9 -0.00107 -0.00112 0.00033
Cl10 0.00026 -0.00076 0.00040
Cl11 -0.00048 0.00008 0.00028
Cl12 0.00083 -0.00034 -0.00005
Cl13 0.00041 0.00040 0.00036
Cl14 0.00025 0.00049 -0.00014
Cl15 -0.00062 -0.00005 -0.00094
Cl16 0.01671 0.01920 -0.01107
Cl17 -0.00057 0.00016 0.00023
Cl18 -0.00300 0.00209 -0.00764
Au1 0.00119 -0.00195 0.00090
Au2 0.00066 0.00003 -0.00025
Au3 0.00025 -0.00037 0.00042
Au4 -0.00031 -0.00037 -0.00033
Au5 0.00019 0.00109 -0.00043
Au6 -0.01182 -0.00791 0.00569
F1 -0.00038 0.00051 0.00011
F2 0.00144 -0.00089 -0.00180
F3 -0.00026 0.00034 0.00212
F4 0.00009 0.00015 -0.00024
F5 -0.00064 -0.00074 0.00049
F6 -0.00020 0.00094 -0.00045
F7 -0.00082 -0.00014 0.00003
F8 0.00078 0.00008 0.00131
F9 -0.00066 -0.00168 -0.00012
Tl1 -0.00127 -0.00050 0.00170
Tl2 -0.00110 -0.00026 -0.00128
Tl3 0.00030 -0.00163 -0.00022
Tl4 0.00043 0.00083 -0.00119
Tl5 -0.00026 0.00101 0.00042
K1 -0.00016 -0.00044 -0.00006
K2 0.00014 0.00111 0.00002
K3 -0.00021 -0.00123 -0.00009
K4 0.00357 -0.00141 0.00094
K5 -0.00006 0.00036 0.00062

Cl16 moved by 0.00526 0.00658 -0.01241
Rb1 -0.00101 -0.00046 -0.00016
Rb2 0.00147 0.00009 0.00036
Rb3 0.00042 -0.00029 -0.00044
Rb4 -0.00006 0.00022 -0.00026
Rb5 0.00493 0.00140 -0.00871
Rb6 0.00057 0.00039 -0.00025
Cs1 0.00373 0.00695 -0.00090
Cs2 -0.00056 -0.00142 0.00122
Cs3 0.00003 0.00046 0.00054
Cs4 0.00115 -0.00012 -0.00052
Cs5 -0.00010 -0.00126 -0.00134
Cl1 0.00009 0.00126 0.00093
Cl2 0.00018 0.00127 -0.00172
Cl3 -0.00045 -0.00108 0.00002
Cl4 0.00074 -0.00009 0.00094
Cl5 0.00057 -0.00072 0.00166
Cl6 0.00059 0.00051 -0.00068
Cl7 0.00032 -0.00028 -0.00061
Cl8 0.00027 0.00004 -0.00024
Cl9 -0.00100 -0.00094 -0.00022
Cl10 0.00001 -0.00051 0.00043
Cl11 -0.00001 0.00033 -0.00059
Cl12 0.00085 -0.00167 0.00105
Cl13 0.00027 0.00039 0.00011
Cl14 -0.00051 -0.00018 0.00023
Cl15 -0.00092 -0.00120 -0.00173
Cl16 -0.01850 -0.01274 0.01719
Cl17 -0.00233 -0.00002 -0.00164
Cl18 0.00047 -0.00070 0.00689
Au1 -0.00206 0.00146 0.00026
Au2 0.00079 -0.00004 0.00013
Au3 0.00034 0.00048 0.00055
Au4 -0.00014 -0.00032 -0.00058
Au5 0.00055 0.00124 -0.00026
Au6 0.00944 0.00769 -0.00498
F1 -0.00028 0.00063 -0.00034
F2 0.00004 -0.00227 0.00394
F3 -0.00004 -0.00258 -0.00132
F4 -0.00026 0.00095 0.00001
F5 0.00088 0.00170 -0.00138
F6 0.00004 0.00060 -0.00008
F7 -0.00086 -0.00013 0.00019
F8 0.00000 0.00115 0.00118
F9 0.00016 -0.00044 0.00079
Tl1 0.00141 -0.00146 -0.00849
Tl2 -0.00113 0.00183 -0.00111
Tl3 0.00049 -0.00203 0.00008
Tl4 0.00006 0.00087 -0.00153
Tl5 0.00059 0.00060 0.00149
K1 -0.00026 -0.00040 0.00065
K2 0.00046 -0.00003 0.00143
K3 0.00001 -0.00162 -0.00032
K4 -0.00154 0.00256 -0.00196
K5 0.00011 -0.00003 0.00007

Cl17 moved by 0.01500 0.00001 0.00002
Rb1 -0.00129 -0.00032 -0.00043
Rb2 0.01084 0.00817 0.00094
Rb3 0.00086 -0.00007 0.00007
Rb4 0.00060 -0.00002 0.00000
Rb5 0.00328 0.00135 -0.00150
Rb6 -0.00072 0.00032 -0.00022
Cs1 -0.00022 -0.00013 0.00071
Cs2 -0.00189 -0.00126 0.00099
Cs3 -0.00078 0.00053 0.00092
Cs4 0.00078 -0.00001 -0.00057
Cs5 -0.00031 -0.00130 -0.00163
Cl1 0.00051 0.00084 0.00094
Cl2 0.00261 -0.00171 0.00230
Cl3 -0.00018 -0.00003 -0.00152
Cl4 0.00009 -0.00006 0.00063
Cl5 -0.00036 -0.00081 0.00129
Cl6 0.00090 0.00085 0.00012
Cl7 0.00119 0.00028 -0.00069
Cl8 0.00050 -0.00013 -0.00014
Cl9 -0.00078 -0.00066 -0.00002
Cl10 -0.00066 -0.00050 0.00080
Cl11 0.00048 0.00094 -0.00138
Cl12 0.00098 -0.00130 0.00099
Cl13 -0.00171 -0.00146 -0.00001
Cl14 0.00021 0.00053 0.00018
Cl15 -0.00076 -0.00131 -0.00099
Cl16 -0.00083 0.00280 0.00397
Cl17 -0.03118 -0.01330 0.00278
Cl18 -0.00111 0.00066 -0.00031
Au1 0.00007 -0.00009 -0.00005
Au2 0.00080 -0.00001 0.00026
Au3 0.00039 -0.00017 0.00044
Au4 -0.00030 -0.00042 -0.00063
Au5 0.00092 0.00158 -0.00008
Au6 -0.00136 0.00010 0.00028
F1 0.00091 -0.00124 -0.00213
F2 0.00047 -0.00163 0.00101
F3 0.00231 -0.00368 -0.00151
F4 -0.00004 0.00037 -0.00064
F5 0.00266 0.00242 0.00039
F6 0.00029 0.00008 -0.00086
F7 -0.00145 0.00092 -0.00023
F8 -0.00100 0.00098 0.00168
F9 -0.00056 -0.00101 0.00006
Tl1 -0.00010 -0.00105 -0.00357
Tl2 -0.00160 0.00242 -0.00071
Tl3 0.00068 -0.00059 0.00082
Tl4 0.00017 0.00052 -0.00104
Tl5 0.00409 0.00328 0.00320
K1 0.00253 -0.00070 -0.00233
K2 0.00501 0.00649 0.00018
K3 0.00048 -0.00137 -0.00034
K4 0.00342 -0.00026 -0.00298
K5 0.00016 0.00020 0.00059

Cl17 moved by -0.01500 -0.00001 -0.00002
Rb1 -0.00058 -0.00044 0.00018
Rb2 -0.00844 -0.00884 -0.00028
Rb3 0.00039 -0.00015 -0.00071
Rb4 -0.00016 0.00002 -0.00045
Rb5 -0.00206 0.00117 -0.00258
Rb6 0.00200 0.00079 -0.00084
Cs1 -0.00040 -0.00004 0.00070
Cs2 0.00137 -0.00082 0.00012
Cs3 0.00197 0.00049 -0.00012
Cs4 0.00063 -0.00016 -0.00010
Cs5 -0.00003 0.00018 0.00053
Cl1 0.00027 0.00059 0.00034
Cl2 -0.00184 0.00216 -0.00274
Cl3 -0.00086 -0.00144 0.00111
Cl4 0.00025 0.00004 0.00131
Cl5 0.00120 -0.00059 0.00196
Cl6 0.00048 0.00064 -0.00014
Cl7 -0.00104 -0.00025 -0.00014
Cl8 -0.00039 -0.00029 -0.00016
Cl9 -0.00129 -0.00140 0.00013
Cl10 0.00094 -0.00076 0.00003
Cl11 -0.00098 -0.00053 0.00108
Cl12 0.00073 -0.00073 0.00000
Cl13 0.00241 0.00225 0.00050
Cl14 -0.00048 -0.00023 -0.00008
Cl15 -0.00079 0.00007 -0.00169
Cl16 -0.00157 0.00306 0.00166
Cl17 0.02837 0.01370 -0.00398
Cl18 -0.00143 0.00071 -0.00043
Au1 -0.00095 -0.00044 0.00124
Au2 0.00064 0.00001 -0.00037
Au3 0.00020 0.00029 0.00052
Au4 -0.00014 -0.00027 -0.00028
Au5 -0.00018 0.00076 -0.00060
Au6 -0.00028 0.00006 0.00061
F1 -0.00158 0.00238 0.00191
F2 0.00098 -0.00148 0.00115
F3 -0.00259 0.00143 0.00231
F4 -0.00011 0.00072 0.00041
F5 -0.00242 -0.00146 -0.00126
F6 -0.00046 0.00145 0.00034
F7 -0.00022 -0.00120 0.00046
F8 0.00179 0.00022 0.00080
F9 0.00007 -0.00111 0.00062
Tl1 0.00025 -0.00099 -0.00334
Tl2 -0.00062 -0.00084 -0.00168
Tl3 0.00010 -0.00307 -0.00096
Tl4 0.00032 0.00118 -0.00168
Tl5 -0.00400 -0.00158 -0.00147
K1 -0.00293 -0.00016 0.00281
K2 -0.00437 -0.00519 0.00125
K3 -0.00068 -0.00148 -0.00006
K4 -0.00135 0.00144 0.00196
K5 -0.00011 0.00013 0.00010

Cl17 moved by -0.00004 0.01500 0.00002
Rb1 -0.00076 -0.00076 0.00004
Rb2 0.00971 0.00905 0.00103
Rb3 0.00068 -0.00020 -0.00111
Rb4 -0.00001 -0.00019 0.00053
Rb5 -0.00025 0.00343 -0.00226
Rb6 0.00095 0.00103 -0.00065
Cs1 -0.00027 -0.00029 0.00151
Cs2 -0.00048 -0.00135 0.00065
Cs3 0.00080 0.00112 0.00018
Cs4 0.00056 -0.00123 -0.00058
Cs5 -0.00066 -0.00092 -0.00144
Cl1 0.00043 0.00102 0.00062
Cl2 -0.00025 0.00088 -0.00123
Cl3 0.00018 -0.00090 -0.00140
Cl4 0.00016 0.00018 0.00107
Cl5 0.00068 0.00049 0.00310
Cl6 0.00068 0.00109 -0.00001
Cl7 0.00024 -0.00056 -0.00026
Cl8 -0.00017 0.00003 0.00016
Cl9 -0.00087 0.00039 -0.00020
Cl10 0.00042 -0.00083 0.00023
Cl11 0.00027 -0.00010 -0.00115
Cl12 0.00092 -0.00099 0.00013
Cl13 -0.00095 0.00176 -0.00110
Cl14 -0.00011 0.00001 0.00031
Cl15 -0.00161 0.00024 -0.00233
Cl16 -0.00139 0.00269 0.00271
Cl17 -0.01486 -0.03520 -0.00400
Cl18 -0.00125 0.00080 -0.00032
Au1 -0.00071 -0.00033 0.00101
Au2 0.00075 -0.00023 0.00024
Au3 0.00034 -0.00003 0.00053
Au4 -0.00021 -0.00021 -0.00055
Au5 0.00040 0.00049 0.00005
Au6 -0.00071 0.00003 0.00047
F1 -0.00093 0.00086 0.00027
F2 0.00094 -0.00163 0.00198
F3 -0.00123 -0.00111 0.00106
F4 -0.00072 0.00079 0.00042
F5 0.00187 -0.00029 0.00024
F6 -0.00024 0.00068 0.00036
F7 -0.00048 0.00149 -0.00054
F8 -0.00011 0.00310 0.00300
F9 -0.00044 -0.00062 0.00027
Tl1 0.00011 -0.00098 -0.00391
Tl2 -0.00043 0.00046 -0.00196
Tl3 0.00166 -0.00294 -0.00072
Tl4 -0.00002 0.00020 -0.00078
Tl5 0.00081 0.00230 0.00130
K1 -0.00089 0.00142 0.00195
K2 0.00712 0.01580 -0.00064
K3 -0.00019 -0.00281 -0.00003
K4 0.00037 0.00314 0.00208
K5 0.00019 -0.00028 -0.00037

Cl17 moved by 0.00004 -0.01500 -0.00002
Rb1 -0.00111 0.00000 -0.00030
Rb2 -0.00745 -0.00965 -0.00037
Rb3 0.00057 -0.00002 0.00047
Rb4 0.00045 0.00020 -0.00098
Rb5 0.00112 -0.00082 -0.00194
Rb6 0.00032 0.00007 -0.00042
Cs1 -0.00035 0.00012 -0.00012
Cs2 -0.00005 -0.00072 0.00046
Cs3 0.00040 -0.00009 0.00064
Cs4 0.00086 0.00106 -0.00009
Cs5 0.00031 -0.00020 0.00034
Cl1 0.00035 0.00040 0.00067
Cl2 0.00106 -0.00046 0.00084
Cl3 -0.00123 -0.00056 0.00100
Cl4 0.00019 -0.00020 0.00086
Cl5 0.00015 -0.00192 0.00010
Cl6 0.00070 0.00041 -0.00001
Cl7 -0.00010 0.00059 -0.00057
Cl8 0.00027 -0.00045 -0.00045
Cl9 -0.00119 -0.00245 0.00032
Cl10 -0.00015 -0.00043 0.00060
Cl11 -0.00076 0.00050 0.00084
Cl12 0.00078 -0.00103 0.00085
Cl13 0.00161 -0.00096 0.00154
Cl14 -0.00016 0.00030 -0.00022
Cl15 0.00009 -0.00150 -0.00032
Cl16 -0.00100 0.00317 0.00291
Cl17 0.01195 0.03482 0.00265
Cl18 -0.00129 0.00057 -0.00043
Au1 -0.00016 -0.00019 0.00017
Au2 0.00068 0.00023 -0.00035
Au3 0.00025 0.00014 0.00043
Au4 -0.00023 -0.00048 -0.00036
Au5 0.00035 0.00184 -0.00075
Au6 -0.00093 0.00013 0.00041
F1 0.00027 0.00026 -0.00052
F2 0.00052 -0.00149 0.00019
F3 0.00093 -0.00110 -0.00023
F4 0.00056 0.00030 -0.00065
F5 -0.00164 0.00121 -0.00112
F6 0.00007 0.00086 -0.00088
F7 -0.00121 -0.00177 0.00077
F8 0.00090 -0.00186 -0.00050
F9 -0.00006 -0.00149 0.00041
Tl1 0.00004 -0.00106 -0.00300
Tl2 -0.00180 0.00110 -0.00043
Tl3 -0.00086 -0.00071 0.00058
Tl4 0.00051 0.00150 -0.00195
Tl5 -0.00049 -0.00065 0.00061
K1 0.00047 -0.00224 -0.00135
K2 -0.00602 -0.01385 0.00201
K3 -0.00001 -0.00004 -0.00038
K4 0.00165 -0.00197 -0.00305
K5 -0.00013 0.00061 0.00106

Cl17 moved by -0.00526 -0.00658 0.01241
Rb1 -0.00097 -0.00020 -0.00031
Rb2 -0.00517 -0.00651 0.00078
Rb3 0.00068 -0.00059 -0.00074
Rb4 0.00037 0.00056 -0.00139
Rb5 -0.00013 0.00052 -0.00049
Rb6 0.00103 0.00021 -0.00077
Cs1 -0.00046 0.00066 -0.00042
Cs2 0.00011 -0.00071 0.00086
Cs3 0.00143 0.00002 0.00051
Cs4 0.00060 0.00049 -0.00007
Cs5 -0.00050 -0.00085 -0.00025
Cl1 0.00049 0.00066 0.00089
Cl2 0.00100 -0.00065 0.00113
Cl3 -0.00228 -0.00231 0.00176
Cl4 0.00015 -0.00008 0.00143
Cl5 0.00056 -0.00032 0.00107
Cl6 0.00060 0.00066 -0.00005
Cl7 -0.00018 0.00043 -0.00078
Cl8 -0.00004 -0.00020 -0.00021
Cl9 -0.00119 -0.00180 0.00009
Cl10 0.00057 -0.00051 0.00084
Cl11 -0.00140 -0.00071 0.00107
Cl12 0.00073 -0.00117 0.00076
Cl13 0.00132 -0.00099 0.00074
Cl14 0.00000 0.00047 -0.00015
Cl15 -0.00033 -0.00113 -0.00130
Cl16 0.00007 0.00306 0.00393
Cl17 0.01770 0.01734 -0.02345
Cl18 -0.00102 0.00072 -0.00021
Au1 -0.00022 -0.00013 0.00008
Au2 0.00065 0.00015 -0.00042
Au3 0.00028 0.00005 0.00043
Au4 -0.00055 -0.00070 -0.00037
Au5 0.00037 0.00136 0.00005
Au6 -0.00164 -0.00006 0.00030
F1 -0.00040 0.00005 -0.00257
F2 0.00131 -0.00114 0.00217
F3 -0.00163 0.00070 0.00007
F4 -0.00102 0.00188 -0.00023
F5 -0.00068 0.00081 -0.00163
F6 -0.00102 0.00220 0.00019
F7 -0.00082 -0.00129 0.00031
F8 0.00102 0.00135 0.00016
F9 -0.00010 -0.00127 0.00064
Tl1 0.00006 -0.00095 -0.00429
Tl2 -0.00090 -0.00055 -0.00082
Tl3 0.00055 -0.00220 0.00091
Tl4 0.00050 0.00162 -0.00174
Tl5 0.00010 0.00072 0.00415
K1 -0.00377 -0.00017 0.00884
K2 -0.00484 -0.00936 0.00305
K3 -0.00025 -0.00100 -0.00010
K4 -0.00085 0.00124 0.00551
K5 0.00010 -0.00036 0.00001

Cl17 moved by 0.00526 0.00658 -0.01241
Rb1 -0.00089 -0.00055 0.00005
Rb2 0.00769 0.00609 -0.00017
Rb3 0.00058 0.00037 0.00010
Rb4 0.00008 -0.00055 0.00094
Rb5 0.00097 0.00210 -0.00372
Rb6 0.00023 0.00089 -0.00029
Cs1 -0.00017 -0.00082 0.00181
Cs2 -0.00064 -0.00136 0.00025
Cs3 -0.00023 0.00101 0.00031
Cs4 0.00081 -0.00066 -0.00061
Cs5 0.00016 -0.00027 -0.00085
Cl1 0.00028 0.00077 0.00039
Cl2 -0.00020 0.00107 -0.00153
Cl3 0.00121 0.00082 -0.00214
Cl4 0.00019 0.00006 0.00051
Cl5 0.00028 -0.00108 0.00218
Cl6 0.00078 0.00083 0.00003
Cl7 0.00032 -0.00040 -0.00005
Cl8 0.00014 -0.00022 -0.00009
Cl9 -0.00088 -0.00026 0.00002
Cl10 -0.00031 -0.00075 -0.00001
Cl11 0.00093 0.00112 -0.00138
Cl12 0.00098 -0.00085 0.00022
Cl13 -0.00066 0.00179 -0.00027
Cl14 -0.00027 -0.00016 0.00024
Cl15 -0.00121 -0.00012 -0.00138
Cl16 -0.00244 0.00281 0.00171
Cl17 -0.02067 -0.01741 0.02225
Cl18 -0.00152 0.00065 -0.00054
Au1 -0.00065 -0.00039 0.00110
Au2 0.00079 -0.00016 0.00030
Au3 0.00032 0.00006 0.00053
Au4 0.00011 0.00001 -0.00054
Au5 0.00036 0.00098 -0.00073
Au6 -0.00001 0.00022 0.00058
F1 -0.00026 0.00108 0.00234
F2 0.00015 -0.00197 0.00000
F3 0.00133 -0.00293 0.00077
F4 0.00085 -0.00078 0.00000
F5 0.00091 0.00013 0.00075
F6 0.00086 -0.00068 -0.00072
F7 -0.00086 0.00102 -0.00009
F8 -0.00023 -0.00014 0.00232
F9 -0.00039 -0.00085 0.00003
Tl1 0.00009 -0.00109 -0.00263
Tl2 -0.00132 0.00212 -0.00159
Tl3 0.00023 -0.00146 -0.00104
Tl4 -0.00001 0.00008 -0.00097
Tl5 0.00020 0.00092 -0.00226
K1 0.00358 -0.00081 -0.00876
K2 0.00561 0.01084 -0.00155
K3 0.00005 -0.00185 -0.00030
K4 0.00281 0.00008 -0.00626
K5 -0.00005 0.00069 0.00068

Cl18 moved by 0.01500 0.00001 0.00002
Rb1 -0.00075 -0.00074 -0.00040
Rb2 0.00136 -0.00008 0.00030
Rb3 0.00152 0.00094 -0.00053
Rb4 0.00085 0.00006 -0.00022
Rb5 0.00086 0.00128 -0.00298
Rb6 0.00041 0.00041 -0.00037
Cs1 -0.00103 -0.00069 0.00074
Cs2 -0.00022 -0.00110 0.00090
Cs3 0.00116 0.00048 -0.00213
Cs4 0.00287 0.00005 -0.00622
Cs5 0.00055 -0.00084 -0.00043
Cl1 0.00051 0.00078 0.00063
Cl2 0.00073 0.00079 -0.00097
Cl3 0.00024 -0.00113 -0.00043
Cl4 0.00452 -0.00012 0.00240
Cl5 0.00106 -0.00016 0.00294
Cl6 0.00067 0.00066 -0.00013
Cl7 -0.00003 -0.00035 -0.00062
Cl8 -0.00035 0.00027 -0.00055
Cl9 -0.00101 -0.00109 0.00048
Cl10 -0.00028 -0.00034 0.00041
Cl11 0.00025 0.00002 -0.00008
Cl12 -0.00065 0.00002 0.00170
Cl13 -0.00003 -0.00012 0.00061
Cl14 -0.00001 -0.00047 -0.00034
Cl15 -0.00059 -0.00052 -0.00080
Cl16 0.00637 0.00944 0.00736
Cl17 -0.00129 0.00009 -0.00033
Cl18 -0.13770 -0.05085 -0.04075
Au1 0.00029 0.00226 0.00059
Au2 0.00080 0.00014 -0.00101
Au3 0.00031 0.00024 0.00044
Au4 0.00000 -0.00020 -0.00047
Au5 -0.00006 0.00146 -0.00105
Au6 0.11917 0.04010 0.04341
F1 0.00011 0.00091 -0.00087
F2 0.00132 -0.00220 0.00115
F3 -0.00011 -0.00103 0.00065
F4 0.00082 0.00085 -0.00093
F5 -0.00033 0.00035 -0.00006
F6 0.00065 0.00091 0.00020
F7 -0.00096 -0.00035 -0.00011
F8 0.00082 0.00047 0.00146
F9 -0.00004 -0.00076 0.00036
Tl1 -0.00098 -0.00023 -0.00273
Tl2 -0.00136 0.00077 -0.00162
Tl3 0.00007 -0.00221 0.00030
Tl4 0.00024 0.00081 -0.00128
Tl5 0.00038 0.00103 0.00145
K1 -0.00029 -0.00061 0.00010
K2 0.00020 0.00071 0.00043
K3 -0.00017 -0.00148 -0.00039
K4 -0.00022 0.00123 -0.00070
K5 -0.00062 0.00016 0.00044

Cl18 moved by -0.01500 -0.00001 -0.00002
Rb1 -0.00112 -0.00001 0.00014
Rb2 0.00136 -0.00014 0.00038
Rb3 -0.00022 -0.00109 -0.00012
Rb4 -0.00037 -0.00010 -0.00022
Rb5 0.00000 0.00133 -0.00123
Rb6 0.00085 0.00069 -0.00069
Cs1 0.00041 0.00053 0.00065
Cs2 -0.00030 -0.00098 0.00022
Cs3 0.00003 0.00055 0.00292
Cs4 -0.00141 -0.00021 0.00559
Cs5 -0.00091 -0.00024 -0.00070
Cl1 0.00027 0.00064 0.00066
Cl2 0.00007 -0.00035 0.00055
Cl3 -0.00128 -0.00034 0.00002
Cl4 -0.00402 0.00009 -0.00041
Cl5 -0.00022 -0.00123 0.00032
Cl6 0.00071 0.00083 0.00011
Cl7 0.00017 0.00038 -0.00021
Cl8 0.00045 -0.00069 0.00025
Cl9 -0.00105 -0.00097 -0.00035
Cl10 0.00054 -0.00092 0.00042
Cl11 -0.00074 0.00039 -0.00023
Cl12 0.00235 -0.00204 -0.00071
Cl13 0.00070 0.00091 -0.00014
Cl14 -0.00027 0.00077 0.00044
Cl15 -0.00095 -0.00073 -0.00187
Cl16 -0.00914 -0.00379 -0.00202
Cl17 -0.00161 0.00005 -0.00108
Cl18 0.14269 0.05610 0.04367
Au1 -0.00116 -0.00279 0.00060
Au2 0.00064 -0.00014 0.00087
Au3 0.00028 -0.00012 0.00052
Au4 -0.00044 -0.00049 -0.00044
Au5 0.00079 0.00088 0.00035
Au6 -0.12816 -0.04370 -0.04595
F1 -0.00078 0.00022 0.00064
F2 0.00016 -0.00091 0.00102
F3 -0.00018 -0.00120 0.00018
F4 -0.00098 0.00025 0.00068
F5 0.00057 0.00059 -0.00081
F6 -0.00080 0.00062 -0.00072
F7 -0.00072 0.00008 0.00034
F8 -0.00003 0.00076 0.00103
F9 -0.00046 -0.00136 0.00031
Tl1 0.00106 -0.00181 -0.00418
Tl2 -0.00087 0.00081 -0.00079
Tl3 0.00072 -0.00146 -0.00043
Tl4 0.00025 0.00088 -0.00144
Tl5 -0.00004 0.00059 0.00047
K1 -0.00013 -0.00022 0.00049
K2 0.00040 0.00038 0.00101
K3 -0.00003 -0.00137 -0.00002
K4 0.00226 -0.00006 -0.00035
K5 0.00066 0.00017 0.00025

Cl18 moved by -0.00004 0.01500 0.00002
Rb1 -0.00085 -0.00113 -0.00039
Rb2 0.00139 -0.00025 0.00004
Rb3 0.00203 0.00269 -0.00100
Rb4 -0.00052 0.00283 -0.00010
Rb5 0.00042 0.00142 -0.00253
Rb6 0.00065 0.00016 -0.00052
Cs1 -0.00053 -0.00040 0.00056
Cs2 -0.00031 -0.00095 0.00097
Cs3 0.00044 0.00087 0.00115
Cs4 0.00098 -0.00017 -0.00076
Cs5 0.00082 -0.00061 0.00008
Cl1 0.00041 0.00120 0.00065
Cl2 0.00089 0.00063 -0.00089
Cl3 -0.00058 -0.00084 0.00013
Cl4 0.00114 -0.00037 0.00127
Cl5 0.00102 -0.00041 0.00276
Cl6 0.00066 0.00080 0.00005
Cl7 0.00001 -0.00001 -0.00037
Cl8 0.00020 0.00034 -0.00095
Cl9 -0.00104 -0.00107 0.00012
Cl10 0.00008 0.00007 0.00033
Cl11 -0.00045 0.00039 -0.00044
Cl12 0.00028 0.00105 0.00241
Cl13 0.00045 0.00078 -0.00066
Cl14 -0.00088 0.00077 0.00055
Cl15 -0.00056 -0.00064 -0.00092
Cl16 0.00178 -0.00133 0.00347
Cl17 -0.00148 0.00019 -0.00061
Cl18 -0.05401 -0.03566 -0.02165
Au1 -0.00006 0.00279 0.00069
Au2 0.00078 0.00007 -0.00028
Au3 0.00035 0.00004 0.00032
Au4 -0.00039 -0.00078 -0.00024
Au5 0.00005 0.00144 -0.00093
Au6 0.04663 0.02854 0.01968
F1 -0.00033 0.00047 -0.00033
F2 0.00072 -0.00196 0.00123
F3 -0.00010 -0.00095 0.00055
F4 0.00040 0.00042 -0.00077
F5 0.00003 0.00023 -0.00070
F6 0.00052 0.00094 0.00021
F7 -0.00102 -0.00011 0.00031
F8 0.00035 0.00054 0.00108
F9 -0.00030 -0.00076 0.00026
Tl1 -0.00005 -0.00051 -0.00343
Tl2 -0.00129 0.00084 -0.00151
Tl3 0.00011 -0.00185 0.00046
Tl4 0.00046 0.00055 -0.00148
Tl5 0.00016 0.00034 0.00130
K1 -0.00028 -0.00081 0.00015
K2 0.00041 0.00061 0.00094
K3 -0.00010 -0.00148 -0.00025
K4 0.00075 0.00100 -0.00049
K5 -0.00024 0.00006 0.00046

Cl18 moved by 0.00004 -0.01500 -0.00002
Rb1 -0.00101 0.00037 0.00014
Rb2 0.00132 0.00003 0.00064
Rb3 -0.00064 -0.00275 0.00033
Rb4 0.00109 -0.00300 -0.00034
Rb5 0.00043 0.00119 -0.00168
Rb6 0.00062 0.00094 -0.00054
Cs1 -0.00010 0.00024 0.00084
Cs2 -0.00021 -0.00113 0.00015
Cs3 0.00074 0.00017 -0.00028
Cs4 0.00047 0.00001 0.00001
Cs5 -0.00116 -0.00050 -0.00118
Cl1 0.00036 0.00022 0.00064
Cl2 -0.00010 -0.00020 0.00047
Cl3 -0.00047 -0.00062 -0.00054
Cl4 -0.00079 0.00033 0.00068
Cl5 -0.00016 -0.00098 0.00051
Cl6 0.00072 0.00070 -0.00007
Cl7 0.00013 0.00004 -0.00046
Cl8 -0.00010 -0.00076 0.00064
Cl9 -0.00103 -0.00099 -0.00001
Cl10 0.00018 -0.00133 0.00050
Cl11 -0.00003 0.00002 0.00014
Cl12 0.00141 -0.00310 -0.00145
Cl13 0.00023 0.00000 0.00114
Cl14 0.00059 -0.00046 -0.00044
Cl15 -0.00098 -0.00061 -0.00176
Cl16 -0.00425 0.00728 0.00211
Cl17 -0.00142 -0.00005 -0.00079
Cl18 0.05213 0.03683 0.02128
Au1 -0.00083 -0.00332 0.00049
Au2 0.00066 -0.00007 0.00016
Au3 0.00025 0.00008 0.00064
Au4 -0.00005 0.00009 -0.00068
Au5 0.00068 0.00090 0.00023
Au6 -0.04909 -0.02826 -0.01910
F1 -0.00034 0.00066 0.00011
F2 0.00074 -0.00116 0.00095
F3 -0.00019 -0.00128 0.00027
F4 -0.00056 0.00067 0.00052
F5 0.00021 0.00071 -0.00018
F6 -0.00067 0.00060 -0.00072
F7 -0.00067 -0.00016 -0.00009
F8 0.00043 0.00068 0.00140
F9 -0.00020 -0.00135 0.00042
Tl1 0.00019 -0.00152 -0.00349
Tl2 -0.00094 0.00074 -0.00090
Tl3 0.00068 -0.00182 -0.00059
Tl4 0.00003 0.00115 -0.00123
Tl5 0.00017 0.00128 0.00062
K1 -0.00014 -0.00002 0.00043
K2 0.00018 0.00047 0.00051
K3 -0.00010 -0.00136 -0.00015
K4 0.00129 0.00017 -0.00057
K5 0.00028 0.00027 0.00023

Cl18 moved by -0.00526 -0.00658 0.01241
Rb1 -0.00106 0.00004 -0.00004
Rb2 0.00144 -0.00051 0.00015
Rb3 -0.00052 -0.00223 0.00071
Rb4 0.00017 -0.00104 0.00047
Rb5 0.00005 0.00096 -0.00216
Rb6 0.00072 0.00065 -0.00060
Cs1 -0.00008 -0.00002 0.00075
Cs2 -0.00026 -0.00075 -0.00009
Cs3 -0.00232 0.00091 0.00975
Cs4 -0.00444 -0.00043 0.01327
Cs5 -0.00119 -0.00038 -0.00051
Cl1 0.00035 0.00043 0.00055
Cl2 0.00009 -0.00013 0.00009
Cl3 -0.00088 -0.00010 -0.00032
Cl4 -0.00090 0.00015 0.00041
Cl5 0.00050 -0.00064 0.00134
Cl6 0.00023 0.00101 0.00025
Cl7 0.00014 0.00065 -0.00006
Cl8 -0.00015 -0.00118 0.00053
Cl9 -0.00098 -0.00107 0.00005
Cl10 0.00030 -0.00092 0.00037
Cl11 -0.00017 0.00015 -0.00007
Cl12 0.00143 -0.00089 -0.00034
Cl13 0.00041 -0.00075 0.00102
Cl14 -0.00016 0.00057 -0.00005
Cl15 -0.00078 -0.00063 -0.00141
Cl16 0.00073 0.00514 -0.00251
Cl17 -0.00144 0.00005 -0.00067
Cl18 0.03618 0.01737 -0.02336
Au1 -0.00074 -0.00192 0.00064
Au2 0.00055 -0.00006 0.00018
Au3 0.00024 -0.00038 0.00059
Au4 -0.00035 -0.00040 -0.00041
Au5 0.00042 0.00110 -0.00027
Au6 -0.02857 -0.01308 0.00226
F1 -0.00129 -0.00029 0.00125
F2 0.00068 -0.00112 0.00053
F3 -0.00011 -0.00100 0.00045
F4 -0.00096 -0.00022 0.00054
F5 0.00064 0.00041 0.00001
F6 -0.00056 0.00071 -0.00073
F7 -0.00054 0.00059 0.00158
F8 0.00046 0.00054 0.00144
F9 -0.00026 -0.00124 0.00048
Tl1 0.00044 -0.00148 -0.00300
Tl2 -0.00103 0.00059 -0.00095
Tl3 0.00108 -0.00102 -0.00091
Tl4 0.00048 0.00087 -0.00185
Tl5 0.00059 0.00122 0.00035
K1 -0.00023 -0.00028 0.00041
K2 0.00004 0.00061 0.00048
K3 -0.00024 -0.00128 -0.00042
K4 0.00154 0.00044 -0.00054
K5 0.00029 0.00027 0.00034

Cl18 moved by 0.00526 0.00658 -0.01241
Rb1 -0.00080 -0.00080 -0.00022
Rb2 0.00127 0.00028 0.00054
Rb3 0.00185 0.00212 -0.00134
Rb4 0.00029 0.00104 -0.00092
Rb5 0.00082 0.00166 -0.00206
Rb6 0.00055 0.00045 -0.00046
Cs1 -0.00055 -0.00015 0.00065
Cs2 -0.00025 -0.00133 0.00121
Cs3 0.00369 0.00008 -0.00947
Cs4 0.00562 0.00032 -0.01326
Cs5 0.00085 -0.00074 -0.00061
Cl1 0.00043 0.00100 0.00074
Cl2 0.00070 0.00056 -0.00051
Cl3 -0.00017 -0.00137 -0.00008
Cl4 0.00126 -0.00018 0.00154
Cl5 0.00034 -0.00077 0.00190
Cl6 0.00114 0.00049 -0.00027
Cl7 0.00001 -0.00063 -0.00078
Cl8 0.00025 0.00077 -0.00083
Cl9 -0.00109 -0.00100 0.00007
Cl10 -0.00004 -0.00035 0.00046
Cl11 -0.00032 0.00026 -0.00024
Cl12 0.00026 -0.00111 0.00134
Cl13 0.00027 0.00152 -0.00054
Cl14 -0.00011 -0.00027 0.00014
Cl15 -0.00076 -0.00062 -0.00127
Cl16 -0.00311 0.00076 0.00807
Cl17 -0.00145 0.00008 -0.00074
Cl18 -0.03928 -0.01639 0.02251
Au1 -0.00013 0.00141 0.00054
Au2 0.00089 0.00005 -0.00030
Au3 0.00035 0.00050 0.00037
Au4 -0.00010 -0.00028 -0.00050
Au5 0.00032 0.00123 -0.00042
Au6 0.02741 0.01342 -0.00139
F1 0.00063 0.00143 -0.00150
F2 0.00078 -0.00200 0.00165
F3 -0.00019 -0.00123 0.00037
F4 0.00080 0.00131 -0.00076
F5 -0.00041 0.00053 -0.00089
F6 0.00041 0.00082 0.00021
F7 -0.00113 -0.00084 -0.00133
F8 0.00033 0.00068 0.00104
F9 -0.00024 -0.00088 0.00020
Tl1 -0.00031 -0.00056 -0.00391
Tl2 -0.00120 0.00099 -0.00145
Tl3 -0.00030 -0.00264 0.00077
Tl4 0.00001 0.00083 -0.00088
Tl5 -0.00026 0.00040 0.00158
K1 -0.00019 -0.00056 0.00018
K2 0.00056 0.00048 0.00097
K3 0.00004 -0.00157 0.00001
K4 0.00050 0.00073 -0.00051
K5 -0.00024 0.00005 0.00035

Au1 moved by 0.01500 0.00001 0.00002
Rb1 -0.00157 -0.00206 -0.00078
Rb2 0.00156 0.00009 0.00022
Rb3 0.00074 -0.00023 -0.00031
Rb4 0.00430 0.00101 0.00150
Rb5 -0.00041 0.00208 -0.00269
Rb6 0.00126 0.00159 -0.00081
Cs1 0.00195 0.00039 0.00183
Cs2 0.00038 -0.00113 -0.00047
Cs3 0.00100 0.00151 0.00007
Cs4 0.00061 -0.00045 -0.00052
Cs5 -0.00033 -0.00066 -0.00052
Cl1 0.00075 0.00039 0.00027
Cl2 0.06698 0.01145 -0.06305
Cl3 -0.00104 -0.00072 -0.00027
Cl4 0.00000 -0.00003 0.00094
Cl5 0.00043 -0.00069 0.00168
Cl6 0.00065 0.00110 0.00025
Cl7 -0.00015 -0.00043 0.00020
Cl8 0.00004 0.00004 0.00016
Cl9 -0.00111 -0.00087 0.00013
Cl10 0.00068 -0.00087 0.00022
Cl11 -0.00076 0.00020 -0.00026
Cl12 0.06545 0.01049 -0.06425
Cl13 0.00064 0.00069 -0.00027
Cl14 0.00003 0.00021 0.00012
Cl15 -0.00045 -0.00062 -0.00141
Cl16 0.00221 0.00088 0.00510
Cl17 -0.00093 -0.00020 -0.00037
Cl18 -0.00055 0.00107 -0.00023
Au1 -0.13889 -0.02037 0.12559
Au2 0.00070 -0.00001 -0.00005
Au3 0.00036 0.00002 0.00040
Au4 -0.00063 -0.00058 -0.00034
Au5 0.00038 0.00121 -0.00050
Au6 -0.00293 -0.00168 0.00059
F1 -0.00005 0.00051 0.00068
F2 0.00062 -0.00128 0.00085
F3 -0.00022 -0.00116 0.00077
F4 -0.00031 0.00042 -0.00005
F5 -0.00002 -0.00006 -0.00011
F6 -0.00024 0.00062 -0.00020
F7 -0.00120 -0.00008 0.00051
F8 0.00034 0.00066 0.00122
F9 -0.00093 -0.00097 0.00000
Tl1 0.00029 -0.00151 -0.00346
Tl2 -0.00121 0.00082 -0.00142
Tl3 0.00035 -0.00204 -0.00040
Tl4 0.00124 0.00045 -0.00149
Tl5 -0.00169 0.00146 -0.00001
K1 -0.00009 -0.00031 0.00045
K2 0.00037 0.00051 0.00069
K3 -0.00004 -0.00153 -0.00013
K4 0.00127 0.00055 -0.00048
K5 0.00017 0.00014 0.00036

Au1 moved by -0.01500 -0.00001 -0.00002
Rb1 -0.00028 0.00131 0.00051
Rb2 0.00114 -0.00031 0.00048
Rb3 0.00052 0.00001 -0.00034
Rb4 -0.00368 -0.00096 -0.00192
Rb5 0.00128 0.00054 -0.00152
Rb6 0.00001 -0.00046 -0.00024
Cs1 -0.00266 -0.00057 -0.00043
Cs2 -0.00089 -0.00095 0.00156
Cs3 0.00019 -0.00050 0.00074
Cs4 0.00080 0.00029 -0.00015
Cs5 -0.00002 -0.00046 -0.00059
Cl1 0.00003 0.00103 0.00101
Cl2 -0.06828 -0.01173 0.06655
Cl3 0.00001 -0.00074 -0.00013
Cl4 0.00035 0.00000 0.00100
Cl5 0.00041 -0.00072 0.00156
Cl6 0.00073 0.00039 -0.00027
Cl7 0.00030 0.00046 -0.00104
Cl8 0.00006 -0.00046 -0.00045
Cl9 -0.00096 -0.00119 -0.00001
Cl10 -0.00043 -0.00040 0.00062
Cl11 0.00025 0.00020 -0.00005
Cl12 -0.06201 -0.01181 0.06159
Cl13 0.00003 0.00010 0.00071
Cl14 -0.00029 0.00010 -0.00003
Cl15 -0.00109 -0.00063 -0.00126
Cl16 -0.00457 0.00502 0.00049
Cl17 -0.00196 0.00034 -0.00103
Cl18 -0.00201 0.00029 -0.00052
Au1 0.13828 0.01986 -0.12464
Au2 0.00074 0.00001 -0.00007
Au3 0.00023 0.00010 0.00057
Au4 0.00018 -0.00012 -0.00057
Au5 0.00035 0.00113 -0.00019
Au6 0.00133 0.00181 0.00028
F1 -0.00060 0.00062 -0.00091
F2 0.00085 -0.00184 0.00131
F3 -0.00008 -0.00108 0.00006
F4 0.00014 0.00068 -0.00018
F5 0.00025 0.00100 -0.00076
F6 0.00007 0.00091 -0.00032
F7 -0.00047 -0.00020 -0.00029
F8 0.00045 0.00056 0.00126
F9 0.00044 -0.00115 0.00069
Tl1 -0.00015 -0.00053 -0.00344
Tl2 -0.00102 0.00076 -0.00097
Tl3 0.00043 -0.00163 0.00026
Tl4 -0.00077 0.00126 -0.00123
Tl5 0.00198 0.00015 0.00193
K1 -0.00032 -0.00052 0.00014
K2 0.00024 0.00057 0.00076
K3 -0.00017 -0.00131 -0.00028
K4 0.00077 0.00062 -0.00057
K5 -0.00013 0.00019 0.00033

Au1 moved by -0.00004 0.01500 0.00002
Rb1 -0.00147 0.00090 0.00196
Rb2 0.00137 0.00000 0.00024
Rb3 0.00054 0.00011 -0.00030
Rb4 0.00105 -0.00030 0.00009
Rb5 0.00054 0.00144 -0.00252
Rb6 0.00079 0.00067 -0.00078
Cs1 -0.00001 -0.00037 0.00101
Cs2 -0.00015 -0.00085 0.00038
Cs3 0.00066 0.00049 0.00020
Cs4 0.00069 -0.00014 -0.00023
Cs5 -0.00021 0.00001 -0.00069
Cl1 -0.00002 0.00025 0.00038
Cl2 0.01058 0.01441 -0.01105
Cl3 -0.00044 -0.00080 -0.00019
Cl4 0.00027 0.00000 0.00095
Cl5 0.00052 -0.00079 0.00177
Cl6 0.00069 0.00084 -0.00003
Cl7 0.00003 -0.00012 -0.00043
Cl8 0.00009 -0.00018 -0.00011
Cl9 -0.00109 -0.00095 0.00001
Cl10 -0.00047 -0.00025 0.00049
Cl11 -0.00037 0.00013 -0.00020
Cl12 0.01599 0.01390 -0.01723
Cl13 0.00038 0.00068 0.00009
Cl14 -0.00036 -0.00016 0.00020
Cl15 -0.00072 -0.00051 -0.00132
Cl16 -0.00795 0.00514 -0.00095
Cl17 -0.00127 0.00000 -0.00051
Cl18 0.00128 0.00378 0.00032
Au1 -0.02000 -0.05392 0.03074
Au2 0.00075 -0.00003 0.00000
Au3 0.00033 0.00016 0.00045
Au4 0.00021 -0.00023 -0.00054
Au5 0.00032 0.00121 -0.00048
Au6 -0.00173 0.01758 0.00042
F1 -0.00029 0.00064 0.00019
F2 0.00071 -0.00177 0.00106
F3 -0.00010 -0.00124 0.00053
F4 -0.00002 0.00049 -0.00012
F5 -0.00010 0.00012 -0.00011
F6 0.00003 0.00065 -0.00014
F7 -0.00099 -0.00017 0.00024
F8 0.00042 0.00054 0.00126
F9 -0.00065 -0.00084 0.00010
Tl1 -0.00020 -0.00084 -0.00309
Tl2 -0.00116 0.00092 -0.00131
Tl3 0.00027 -0.00195 -0.00016
Tl4 0.00062 0.00073 -0.00123
Tl5 -0.00017 0.00093 0.00029
K1 -0.00040 -0.00033 0.00013
K2 0.00034 0.00055 0.00067
K3 -0.00002 -0.00151 -0.00012
K4 0.00083 0.00072 -0.00065
K5 0.00007 0.00027 0.00033

Au1 moved by 0.00004 -0.01500 -0.00002
Rb1 -0.00038 -0.00170 -0.00229
Rb2 0.00133 -0.00022 0.00045
Rb3 0.00072 -0.00033 -0.00034
Rb4 -0.00061 0.00029 -0.00055
Rb5 0.00033 0.00117 -0.00169
Rb6 0.00048 0.00046 -0.00027
Cs1 -0.00061 0.00021 0.00041
Cs2 -0.00036 -0.00123 0.00071
Cs3 0.00054 0.00052 0.00061
Cs4 0.00072 -0.00003 -0.00044
Cs5 -0.00013 -0.00112 -0.00042
Cl1 0.00081 0.00117 0.00091
Cl2 -0.00964 -0.01382 0.01046
Cl3 -0.00059 -0.00067 -0.00021
Cl4 0.00007 -0.00002 0.00099
Cl5 0.00032 -0.00062 0.00147
Cl6 0.00069 0.00065 0.00001
Cl7 0.00012 0.00015 -0.00041
Cl8 0.00001 -0.00024 -0.00018
Cl9 -0.00098 -0.00111 0.00011
Cl10 0.00074 -0.00101 0.00033
Cl11 -0.00014 0.00027 -0.00011
Cl12 -0.01435 -0.01627 0.01829
Cl13 0.00030 0.00011 0.00037
Cl14 0.00010 0.00047 -0.00011
Cl15 -0.00082 -0.00074 -0.00136
Cl16 0.00548 0.00073 0.00654
Cl17 -0.00161 0.00014 -0.00089
Cl18 -0.00377 -0.00234 -0.00104
Au1 0.01924 0.05187 -0.02912
Au2 0.00069 0.00003 -0.00011
Au3 0.00026 -0.00004 0.00052
Au4 -0.00067 -0.00045 -0.00037
Au5 0.00042 0.00113 -0.00020
Au6 -0.00009 -0.01578 0.00022
F1 -0.00037 0.00049 -0.00041
F2 0.00076 -0.00134 0.00111
F3 -0.00020 -0.00100 0.00029
F4 -0.00015 0.00061 -0.00011
F5 0.00033 0.00082 -0.00075
F6 -0.00020 0.00088 -0.00039
F7 -0.00069 -0.00010 -0.00002
F8 0.00037 0.00068 0.00123
F9 0.00016 -0.00129 0.00059
Tl1 0.00033 -0.00120 -0.00380
Tl2 -0.00106 0.00066 -0.00108
Tl3 0.00052 -0.00172 0.00001
Tl4 -0.00015 0.00098 -0.00148
Tl5 0.00047 0.00071 0.00161
K1 -0.00001 -0.00050 0.00047
K2 0.00026 0.00054 0.00078
K3 -0.00018 -0.00134 -0.00029
K4 0.00121 0.00046 -0.00040
K5 -0.00003 0.00006 0.00036

Au1 moved by -0.00526 -0.00658 0.01241
Rb1 -0.00046 0.00226 0.00040
Rb2 0.00114 -0.00044 0.00079
Rb3 0.00061 -0.00031 -0.00043
Rb4 -0.00168 0.00000 -0.00247
Rb5 0.00113 0.00038 -0.00080
Rb6 -0.00026 -0.00115 -0.00005
Cs1 -0.00177 -0.00005 -0.00106
Cs2 -0.00103 -0.00088 0.00240
Cs3 0.00008 -0.00099 0.00116
Cs4 0.00083 0.00042 -0.00027
Cs5 0.00000 -0.00090 -0.00051
Cl1 0.00011 0.00097 0.00144
Cl2 -0.08534 -0.02082 0.10616
Cl3 0.00089 -0.00066 -0.00023
Cl4 0.00031 0.00000 0.00112
Cl5 0.00034 -0.00063 0.00141
Cl6 0.00071 0.00039 -0.00029
Cl7 0.00027 0.00045 -0.00108
Cl8 0.00007 -0.00044 -0.00050
Cl9 -0.00094 -0.00129 -0.00004
Cl10 -0.00003 -0.00049 0.00059
Cl11 0.00110 0.00023 -0.00004
Cl12 -0.07837 -0.02202 0.10516
Cl13 -0.00016 -0.00006 0.00046
Cl14 -0.00008 0.00043 -0.00013
Cl15 -0.00130 -0.00080 -0.00179
Cl16 0.00268 0.00158 0.00431
Cl17 -0.00223 0.00054 -0.00145
Cl18 -0.00263 -0.00071 -0.00061
Au1 0.16090 0.05489 -0.21201
Au2 0.00071 0.00005 -0.00015
Au3 0.00023 0.00008 0.00062
Au4 -0.00025 -0.00035 -0.00040
Au5 0.00045 0.00109 0.00008
Au6 0.00073 -0.00975 -0.00018
F1 -0.00039 0.00047 -0.00135
F2 0.00082 -0.00161 0.00156
F3 -0.00003 -0.00085 -0.00024
F4 0.00012 0.00089 -0.00021
F5 0.00035 0.00133 -0.00116
F6 0.00001 0.00113 -0.00037
F7 -0.00028 -0.00018 -0.00061
F8 0.00041 0.00062 0.00113
F9 0.00085 -0.00138 0.00100
Tl1 0.00008 -0.00067 -0.00415
Tl2 -0.00104 0.00053 -0.00085
Tl3 0.00046 -0.00159 0.00051
Tl4 -0.00132 0.00163 -0.00124
Tl5 0.00242 -0.00040 0.00338
K1 -0.00018 -0.00073 0.00034
K2 0.00030 0.00056 0.00102
K3 -0.00020 -0.00119 -0.00027
K4 0.00097 0.00032 -0.00038
K5 -0.00011 0.00010 0.00027

Au1 moved by 0.00526 0.00658 -0.01241
Rb1 -0.00139 -0.00305 -0.00070
Rb2 0.00157 0.00022 -0.00010
Rb3 0.00065 0.00009 -0.00021
Rb4 0.00219 0.00001 0.00202
Rb5 -0.00025 0.00223 -0.00341
Rb6 0.00153 0.00227 -0.00100
Cs1 0.00111 -0.00012 0.00247
Cs2 0.00052 -0.00121 -0.00132
Cs3 0.00111 0.00200 -0.00036
Cs4 0.00057 -0.00058 -0.00039
Cs5 -0.00034 -0.00022 -0.00060
Cl1 0.00067 0.00045 -0.00017
Cl2 0.07973 0.02055 -0.09956
Cl3 -0.00192 -0.00080 -0.00017
Cl4 0.00003 -0.00002 0.00082
Cl5 0.00050 -0.00078 0.00183
Cl6 0.00067 0.00110 0.00027
Cl7 -0.00012 -0.00042 0.00025
Cl8 0.00003 0.00002 0.00021
Cl9 -0.00113 -0.00077 0.00016
Cl10 0.00029 -0.00075 0.00023
Cl11 -0.00161 0.00018 -0.00028
Cl12 0.08638 0.02089 -0.11153
Cl13 0.00085 0.00086 0.00001
Cl14 -0.00018 -0.00012 0.00021
Cl15 -0.00024 -0.00044 -0.00088
Cl16 -0.00509 0.00427 0.00136
Cl17 -0.00065 -0.00041 0.00006
Cl18 0.00010 0.00209 -0.00010
Au1 -0.16161 -0.05606 0.21350
Au2 0.00073 -0.00006 0.00003
Au3 0.00036 0.00004 0.00035
Au4 -0.00020 -0.00034 -0.00050
Au5 0.00029 0.00125 -0.00078
Au6 -0.00245 0.01037 0.00105
F1 -0.00027 0.00067 0.00114
F2 0.00064 -0.00150 0.00060
F3 -0.00027 -0.00139 0.00106
F4 -0.00029 0.00021 -0.00002
F5 -0.00013 -0.00039 0.00030
F6 -0.00018 0.00041 -0.00016
F7 -0.00140 -0.00009 0.00083
F8 0.00038 0.00060 0.00136
F9 -0.00134 -0.00074 -0.00032
Tl1 0.00006 -0.00137 -0.00274
Tl2 -0.00118 0.00105 -0.00154
Tl3 0.00032 -0.00208 -0.00066
Tl4 0.00179 0.00007 -0.00148
Tl5 -0.00212 0.00200 -0.00145
K1 -0.00024 -0.00010 0.00025
K2 0.00030 0.00052 0.00043
K3 0.00000 -0.00166 -0.00013
K4 0.00107 0.00085 -0.00067
K5 0.00016 0.00023 0.00042

Au2 moved by 0.01500 0.00001 0.00002
Rb1 -0.00072 -0.00047 -0.00005
Rb2 0.00138 -0.00006 0.00033
Rb3 0.00063 -0.00010 -0.00023
Rb4 0.00052 0.00052 0.00031
Rb5 0.00040 0.00132 -0.00199
Rb6 0.00070 0.00053 -0.00052
Cs1 -0.00033 0.00012 0.00075
Cs2 0.00039 -0.00157 0.00092
Cs3 0.00056 0.00051 0.00031
Cs4 0.00050 -0.00012 -0.00053
Cs5 0.00000 -0.00079 -0.00029
Cl1 0.00035 0.00065 0.00035
Cl2 0.00033 0.00020 -0.00018
Cl3 -0.00065 -0.00088 -0.00032
Cl4 0.01319 -0.00267 0.00922
Cl5 0.00136 -0.00139 0.00227
Cl6 0.00076 0.00070 0.00005
Cl7 0.00007 -0.00007 -0.00039
Cl8 0.00023 -0.00026 -0.00011
Cl9 0.01350 -0.00445 0.01478
Cl10 0.00017 -0.00064 0.00039
Cl11 -0.00008 0.00029 -0.00003
Cl12 0.00088 -0.00106 0.00043
Cl13 -0.00006 -0.00003 0.00040
Cl14 -0.00006 0.00031 0.00003
Cl15 -0.00076 -0.00098 -0.00166
Cl16 -0.00125 0.00278 0.00263
Cl17 -0.00136 0.00010 -0.00074
Cl18 -0.00118 0.00075 -0.00051
Au1 -0.00046 -0.00023 0.00059
Au2 -0.03035 0.00298 -0.02518
Au3 0.00009 0.00015 0.00031
Au4 -0.00025 -0.00037 -0.00039
Au5 -0.00002 0.00290 0.00005
Au6 -0.00087 0.00014 0.00043
F1 -0.00040 0.00065 -0.00005
F2 0.00091 -0.00125 0.00123
F3 -0.00024 -0.00099 0.00050
F4 -0.00025 0.00065 -0.00023
F5 0.00006 0.00053 -0.00054
F6 0.00001 0.00049 -0.00002
F7 -0.00071 -0.00023 0.00021
F8 0.00100 0.00111 0.00101
F9 -0.00012 -0.00110 0.00024
Tl1 0.00193 -0.00140 -0.00344
Tl2 -0.00043 0.00372 -0.00102
Tl3 0.00022 -0.00194 -0.00008
Tl4 0.00017 0.00092 -0.00133
Tl5 0.00026 0.00091 0.00090
K1 -0.00031 -0.00042 0.00031
K2 0.00014 0.00032 0.00037
K3 -0.00068 -0.00109 -0.00010
K4 0.00087 0.00039 0.00012
K5 -0.00004 -0.00009 0.00047

Au2 moved by -0.01500 -0.00001 -0.00002
Rb1 -0.00116 -0.00029 -0.00021
Rb2 0.00133 -0.00016 0.00036
Rb3 0.00062 -0.00014 -0.00042
Rb4 -0.00007 -0.00051 -0.00078
Rb5 0.00045 0.00130 -0.00221
Rb6 0.00057 0.00058 -0.00055
Cs1 -0.00029 -0.00028 0.00065
Cs2 -0.00090 -0.00053 0.00021
Cs3 0.00064 0.00052 0.00051
Cs4 0.00090 -0.00005 -0.00015
Cs5 -0.00034 -0.00032 -0.00082
Cl1 0.00042 0.00078 0.00095
Cl2 0.00046 0.00022 -0.00023
Cl3 -0.00039 -0.00060 -0.00009
Cl4 -0.01271 0.00254 -0.00679
Cl5 -0.00053 -0.00001 0.00097
Cl6 0.00063 0.00081 -0.00006
Cl7 0.00007 0.00009 -0.00044
Cl8 -0.00012 -0.00016 -0.00019
Cl9 -0.01579 0.00245 -0.01508
Cl10 0.00009 -0.00063 0.00044
Cl11 -0.00040 0.00012 -0.00028
Cl12 0.00082 -0.00096 0.00055
Cl13 0.00076 0.00083 0.00007
Cl14 -0.00021 -0.00001 0.00007
Cl15 -0.00078 -0.00026 -0.00102
Cl16 -0.00114 0.00308 0.00300
Cl17 -0.00153 0.00003 -0.00067
Cl18 -0.00135 0.00062 -0.00024
Au1 -0.00042 -0.00029 0.00059
Au2 0.03182 -0.00289 0.02498
Au3 0.00050 -0.00003 0.00065
Au4 -0.00020 -0.00032 -0.00052
Au5 0.00076 -0.00059 -0.00075
Au6 -0.00078 0.00002 0.00045
F1 -0.00026 0.00048 -0.00018
F2 0.00054 -0.00188 0.00097
F3 -0.00004 -0.00127 0.00031
F4 0.00008 0.00046 -0.00003
F5 0.00018 0.00040 -0.00035
F6 -0.00016 0.00104 -0.00048
F7 -0.00096 -0.00004 0.00001
F8 -0.00022 0.00012 0.00147
F9 -0.00039 -0.00102 0.00043
Tl1 -0.00173 -0.00065 -0.00349
Tl2 -0.00186 -0.00212 -0.00138
Tl3 0.00057 -0.00173 -0.00005
Tl4 0.00032 0.00078 -0.00139
Tl5 0.00007 0.00071 0.00102
K1 -0.00011 -0.00041 0.00028
K2 0.00047 0.00078 0.00109
K3 0.00050 -0.00177 -0.00030
K4 0.00116 0.00078 -0.00116
K5 0.00009 0.00042 0.00022

Au2 moved by -0.00004 0.01500 0.00002
Rb1 -0.00142 -0.00071 -0.00055
Rb2 0.00124 -0.00006 0.00031
Rb3 0.00063 -0.00009 -0.00074
Rb4 0.00049 0.00004 0.00072
Rb5 0.00048 0.00140 -0.00204
Rb6 0.00066 0.00057 -0.00054
Cs1 -0.00024 -0.00033 0.00081
Cs2 -0.00092 -0.00049 0.00028
Cs3 0.00051 0.00069 0.00022
Cs4 0.00064 -0.00021 -0.00022
Cs5 -0.00016 -0.00027 -0.00062
Cl1 0.00028 0.00074 0.00100
Cl2 0.00046 0.00026 -0.00028
Cl3 -0.00046 -0.00015 0.00028
Cl4 -0.00402 0.01523 -0.02827
Cl5 -0.00067 0.00013 0.00082
Cl6 0.00075 0.00084 -0.00013
Cl7 0.00016 0.00013 -0.00031
Cl8 0.00016 -0.00032 -0.00004
Cl9 -0.00410 0.01584 -0.02488
Cl10 0.00018 -0.00064 0.00047
Cl11 -0.00016 -0.00039 -0.00044
Cl12 0.00087 -0.00088 0.00050
Cl13 -0.00015 0.00024 0.00019
Cl14 -0.00006 0.00009 0.00004
Cl15 -0.00079 0.00000 -0.00103
Cl16 -0.00124 0.00299 0.00287
Cl17 -0.00145 -0.00017 -0.00064
Cl18 -0.00114 0.00075 -0.00035
Au1 -0.00045 -0.00029 0.00064
Au2 0.00362 -0.03923 0.05454
Au3 -0.00012 -0.00002 0.00011
Au4 -0.00021 -0.00036 -0.00049
Au5 0.00082 -0.00056 -0.00038
Au6 -0.00086 -0.00001 0.00046
F1 -0.00031 0.00048 -0.00005
F2 0.00068 -0.00173 0.00143
F3 -0.00090 -0.00138 0.00068
F4 -0.00011 0.00054 -0.00035
F5 0.00013 0.00046 -0.00026
F6 -0.00023 -0.00032 0.00036
F7 -0.00079 0.00004 -0.00004
F8 0.00035 0.00042 0.00144
F9 -0.00040 -0.00103 0.00042
Tl1 0.00143 -0.00102 -0.00387
Tl2 0.00386 0.00791 -0.00086
Tl3 0.00043 -0.00180 -0.00011
Tl4 0.00023 0.00068 -0.00133
Tl5 0.00020 0.00098 0.00093
K1 -0.00023 -0.00001 0.00023
K2 0.00056 0.00157 0.00003
K3 0.00061 -0.00168 -0.00033
K4 0.00111 0.00093 -0.00078
K5 0.00008 0.00022 0.00014

Au2 moved by 0.00004 -0.01500 -0.00002
Rb1 -0.00045 -0.00006 0.00029
Rb2 0.00147 -0.00016 0.00038
Rb3 0.00062 -0.00014 0.00009
Rb4 -0.00007 -0.00004 -0.00120
Rb5 0.00038 0.00122 -0.00215
Rb6 0.00062 0.00053 -0.00053
Cs1 -0.00038 0.00016 0.00058
Cs2 0.00041 -0.00159 0.00086
Cs3 0.00069 0.00034 0.00060
Cs4 0.00077 0.00004 -0.00045
Cs5 -0.00018 -0.00084 -0.00050
Cl1 0.00049 0.00069 0.00030
Cl2 0.00033 0.00017 -0.00013
Cl3 -0.00058 -0.00133 -0.00069
Cl4 0.00437 -0.01579 0.03022
Cl5 0.00148 -0.00151 0.00242
Cl6 0.00063 0.00066 0.00011
Cl7 -0.00002 -0.00010 -0.00052
Cl8 -0.00005 -0.00010 -0.00026
Cl9 0.00203 -0.01768 0.02507
Cl10 0.00009 -0.00063 0.00037
Cl11 -0.00033 0.00082 0.00013
Cl12 0.00083 -0.00114 0.00048
Cl13 0.00085 0.00055 0.00027
Cl14 -0.00021 0.00022 0.00005
Cl15 -0.00076 -0.00124 -0.00163
Cl16 -0.00114 0.00287 0.00277
Cl17 -0.00144 0.00030 -0.00077
Cl18 -0.00141 0.00061 -0.00040
Au1 -0.00043 -0.00023 0.00054
Au2 -0.00228 0.03932 -0.05475
Au3 0.00071 0.00013 0.00085
Au4 -0.00023 -0.00033 -0.00043
Au5 -0.00008 0.00286 -0.00032
Au6 -0.00078 0.00017 0.00042
F1 -0.00035 0.00065 -0.00018
F2 0.00079 -0.00138 0.00076
F3 0.00060 -0.00090 0.00012
F4 -0.00006 0.00058 0.00010
F5 0.00011 0.00047 -0.00063
F6 0.00008 0.00182 -0.00084
F7 -0.00089 -0.00031 0.00027
F8 0.00042 0.00079 0.00105
F9 -0.00010 -0.00109 0.00026
Tl1 -0.00131 -0.00103 -0.00307
Tl2 -0.00594 -0.00601 -0.00154
Tl3 0.00036 -0.00187 -0.00002
Tl4 0.00026 0.00102 -0.00139
Tl5 0.00013 0.00065 0.00098
K1 -0.00020 -0.00082 0.00036
K2 0.00004 -0.00049 0.00147
K3 -0.00078 -0.00118 -0.00008
K4 0.00092 0.00024 -0.00025
K5 -0.00002 0.00010 0.00053

Au2 moved by -0.00526 -0.00658 0.01241
Rb1 0.00003 0.00063 0.00131
Rb2 0.00139 -0.00005 0.00050
Rb3 0.00160 -0.00163 0.00038
Rb4 0.00139 0.00182 -0.00053
Rb5 0.00042 0.00118 -0.00199
Rb6 0.00048 0.00052 -0.00060
Cs1 -0.00068 0.00057 0.00087
Cs2 0.00127 -0.00223 0.00006
Cs3 0.00123 0.00022 0.00143
Cs4 0.00090 -0.00001 -0.00078
Cs5 -0.00045 -0.00140 0.00063
Cl1 0.00068 0.00056 -0.00017
Cl2 0.00035 0.00007 0.00001
Cl3 -0.00056 -0.00182 -0.00126
Cl4 0.00803 -0.02338 0.12908
Cl5 0.00025 -0.00054 0.00183
Cl6 0.00032 0.00037 0.00055
Cl7 -0.00001 -0.00025 -0.00054
Cl8 -0.00083 0.00020 -0.00086
Cl9 0.00898 -0.03277 0.13078
Cl10 -0.00007 -0.00061 0.00033
Cl11 -0.00012 0.00017 0.00063
Cl12 0.00070 -0.00133 0.00029
Cl13 0.00077 0.00054 0.00079
Cl14 -0.00022 0.00022 0.00008
Cl15 -0.00037 -0.00124 -0.00087
Cl16 -0.00097 0.00285 0.00269
Cl17 -0.00121 0.00040 -0.00084
Cl18 -0.00213 0.00045 -0.00052
Au1 -0.00042 -0.00021 0.00051
Au2 -0.01044 0.06182 -0.25733
Au3 0.00043 0.00043 0.00067
Au4 -0.00015 -0.00032 -0.00040
Au5 0.00002 0.00074 -0.00124
Au6 -0.00055 0.00045 0.00052
F1 -0.00059 0.00083 -0.00035
F2 0.00236 -0.00104 0.00048
F3 0.00033 -0.00126 0.00037
F4 -0.00013 0.00176 -0.00178
F5 -0.00021 0.00148 -0.00090
F6 0.00032 0.00197 -0.00012
F7 -0.00055 -0.00043 0.00021
F8 0.00139 0.00137 0.00033
F9 0.00006 -0.00108 -0.00006
Tl1 -0.00585 -0.00103 -0.00438
Tl2 -0.00458 -0.00470 -0.00385
Tl3 0.00030 -0.00231 0.00057
Tl4 0.00028 0.00119 -0.00116
Tl5 0.00014 0.00065 0.00089
K1 -0.00015 -0.00069 0.00008
K2 -0.00076 -0.00195 0.00079
K3 -0.00213 -0.00071 0.00091
K4 0.00019 0.00015 0.00089
K5 -0.00048 -0.00061 0.00106

Au2 moved by 0.00526 0.00658 -0.01241
Rb1 -0.00191 -0.00139 -0.00157
Rb2 0.00131 -0.00017 0.00019
Rb3 -0.00034 0.00139 -0.00103
Rb4 -0.00096 -0.00183 0.00005
Rb5 0.00043 0.00144 -0.00220
Rb6 0.00080 0.00059 -0.00047
Cs1 0.00006 -0.00073 0.00053
Cs2 -0.00179 0.00014 0.00108
Cs3 -0.00003 0.00081 -0.00061
Cs4 0.00050 -0.00016 0.00011
Cs5 0.00010 0.00029 -0.00176
Cl1 0.00009 0.00087 0.00147
Cl2 0.00044 0.00036 -0.00042
Cl3 -0.00048 0.00034 0.00085
Cl4 -0.00906 0.02429 -0.13575
Cl5 0.00061 -0.00088 0.00143
Cl6 0.00106 0.00112 -0.00058
Cl7 0.00016 0.00027 -0.00029
Cl8 0.00094 -0.00062 0.00056
Cl9 -0.00942 0.02924 -0.12229
Cl10 0.00033 -0.00065 0.00050
Cl11 -0.00037 0.00025 -0.00094
Cl12 0.00101 -0.00070 0.00069
Cl13 -0.00008 0.00025 -0.00033
Cl14 -0.00005 0.00009 0.00002
Cl15 -0.00117 0.00001 -0.00181
Cl16 -0.00142 0.00301 0.00294
Cl17 -0.00168 -0.00027 -0.00057
Cl18 -0.00040 0.00092 -0.00022
Au1 -0.00046 -0.00031 0.00067
Au2 0.01144 -0.06149 0.25739
Au3 0.00017 -0.00031 0.00029
Au4 -0.00029 -0.00036 -0.00052
Au5 0.00071 0.00162 0.00056
Au6 -0.00109 -0.00029 0.00036
F1 -0.00008 0.00030 0.00012
F2 -0.00091 -0.00208 0.00172
F3 -0.00063 -0.00098 0.00043
F4 -0.00005 -0.00065 0.00153
F5 0.00045 -0.00055 0.00001
F6 -0.00046 -0.00047 -0.00036
F7 -0.00113 0.00016 0.00001
F8 -0.00062 -0.00016 0.00215
F9 -0.00057 -0.00104 0.00074
Tl1 0.00612 -0.00100 -0.00260
Tl2 0.00240 0.00655 0.00152
Tl3 0.00049 -0.00136 -0.00070
Tl4 0.00021 0.00050 -0.00156
Tl5 0.00019 0.00097 0.00103
K1 -0.00027 -0.00014 0.00051
K2 0.00135 0.00302 0.00070
K3 0.00196 -0.00216 -0.00131
K4 0.00184 0.00102 -0.00192
K5 0.00053 0.00093 -0.00038

Au3 moved by 0.01500 0.00001 0.00002
Rb1 -0.00068 0.00006 -0.00047
Rb2 0.00862 0.00205 0.00108
Rb3 0.00065 -0.00005 -0.00042
Rb4 0.00017 -0.00003 -0.00023
Rb5 0.00055 0.00058 -0.00225
Rb6 0.00035 0.00048 -0.00082
Cs1 -0.00035 -0.00008 0.00064
Cs2 0.00002 -0.00079 0.00047
Cs3 0.00087 0.00062 0.00055
Cs4 0.00099 -0.00061 -0.00035
Cs5 -0.00022 -0.00057 -0.00058
Cl1 0.00043 0.00064 0.00077
Cl2 0.00029 0.00018 -0.00018
Cl3 -0.00062 -0.00072 -0.00032
Cl4 0.00025 0.00021 0.00118
Cl5 0.00061 -0.00072 0.00158
Cl6 0.01266 0.01108 -0.00206
Cl7 0.01490 0.01447 -0.00080
Cl8 -0.00016 -0.00033 -0.00009
Cl9 -0.00064 -0.00115 0.00016
Cl10 0.00004 -0.00076 0.00043
Cl11 -0.00015 0.00018 -0.00008
Cl12 0.00088 -0.00098 0.00069
Cl13 0.00048 0.00056 0.00024
Cl14 0.00027 0.00023 -0.00130
Cl15 -0.00097 -0.00066 -0.00129
Cl16 -0.00118 0.00294 0.00277
Cl17 -0.00135 0.00011 -0.00066
Cl18 -0.00125 0.00074 -0.00041
Au1 -0.00038 -0.00023 0.00056
Au2 0.00051 -0.00042 -0.00021
Au3 -0.03914 -0.02633 0.00195
Au4 -0.00004 -0.00008 -0.00052
Au5 0.00009 0.00120 -0.00015
Au6 -0.00081 0.00006 0.00042
F1 -0.00055 0.00068 -0.00013
F2 0.00075 -0.00146 0.00109
F3 0.00064 -0.00139 0.00063
F4 -0.00017 0.00036 0.00010
F5 0.00040 0.00031 -0.00059
F6 -0.00039 0.00050 -0.00030
F7 -0.00071 -0.00011 0.00009
F8 0.00059 0.00058 0.00128
F9 0.00022 -0.00120 0.00045
Tl1 0.00013 -0.00123 -0.00328
Tl2 0.00214 0.00124 0.00033
Tl3 0.00038 -0.00156 -0.00026
Tl4 0.00005 0.00123 -0.00123
Tl5 0.00018 0.00064 0.00101
K1 -0.00021 -0.00040 0.00029
K2 0.00015 0.00055 0.00070
K3 -0.00021 -0.00141 -0.00020
K4 0.00100 0.00060 -0.00057
K5 -0.00006 0.00020 0.00028

Au3 moved by -0.01500 -0.00001 -0.00002
Rb1 -0.00118 -0.00083 0.00022
Rb2 -0.00561 -0.00216 -0.00036
Rb3 0.00060 -0.00017 -0.00023
Rb4 0.00027 0.00003 -0.00022
Rb5 0.00030 0.00207 -0.00194
Rb6 0.00094 0.00063 -0.00023
Cs1 -0.00027 -0.00008 0.00076
Cs2 -0.00052 -0.00128 0.00064
Cs3 0.00033 0.00040 0.00024
Cs4 0.00042 0.00042 -0.00033
Cs5 -0.00012 -0.00055 -0.00053
Cl1 0.00035 0.00078 0.00052
Cl2 0.00050 0.00025 -0.00024
Cl3 -0.00042 -0.00075 -0.00008
Cl4 0.00009 -0.00023 0.00077
Cl5 0.00023 -0.00069 0.00167
Cl6 -0.01101 -0.00904 0.00205
Cl7 -0.01490 -0.01479 -0.00001
Cl8 0.00026 -0.00009 -0.00019
Cl9 -0.00142 -0.00090 -0.00005
Cl10 0.00022 -0.00051 0.00040
Cl11 -0.00035 0.00023 -0.00023
Cl12 0.00083 -0.00105 0.00029
Cl13 0.00021 0.00023 0.00023
Cl14 -0.00055 0.00006 0.00140
Cl15 -0.00057 -0.00059 -0.00139
Cl16 -0.00120 0.00292 0.00286
Cl17 -0.00154 0.00002 -0.00074
Cl18 -0.00129 0.00063 -0.00034
Au1 -0.00050 -0.00030 0.00063
Au2 0.00092 0.00042 0.00009
Au3 0.03949 0.02613 -0.00093
Au4 -0.00040 -0.00060 -0.00039
Au5 0.00064 0.00113 -0.00055
Au6 -0.00083 0.00010 0.00046
F1 -0.00009 0.00047 -0.00009
F2 0.00071 -0.00165 0.00108
F3 -0.00096 -0.00083 0.00018
F4 0.00001 0.00074 -0.00032
F5 -0.00017 0.00063 -0.00029
F6 0.00023 0.00102 -0.00019
F7 -0.00096 -0.00016 0.00014
F8 0.00020 0.00064 0.00120
F9 -0.00072 -0.00091 0.00023
Tl1 0.00002 -0.00082 -0.00363
Tl2 -0.00453 0.00033 -0.00286
Tl3 0.00040 -0.00211 0.00012
Tl4 0.00043 0.00047 -0.00149
Tl5 0.00014 0.00097 0.00092
K1 -0.00021 -0.00042 0.00030
K2 0.00045 0.00054 0.00075
K3 0.00001 -0.00144 -0.00020
K4 0.00104 0.00057 -0.00048
K5 0.00011 0.00012 0.00040

Au3 moved by -0.00004 0.01500 0.00002
Rb1 0.00019 -0.00058 -0.00249
Rb2 0.00584 -0.00128 0.00074
Rb3 0.00062 -0.00009 -0.00047
Rb4 0.00029 0.00010 -0.00010
Rb5 -0.00173 0.00160 -0.00092
Rb6 -0.00016 0.00094 -0.00291
Cs1 -0.00036 -0.00011 0.00053
Cs2 -0.00016 0.00169 0.00057
Cs3 0.00082 0.00223 0.00230
Cs4 -0.00150 0.00019 0.00096
Cs5 -0.00020 -0.00034 -0.00060
Cl1 0.00011 0.00074 0.00126
Cl2 0.00048 -0.00019 -0.00005
Cl3 -0.00084 0.00013 -0.00090
Cl4 -0.00002 0.00013 0.00080
Cl5 0.00052 -0.00038 0.00166
Cl6 0.00764 0.15463 -0.00305
Cl7 0.01746 0.15702 0.00111
Cl8 0.00028 -0.00147 0.00081
Cl9 -0.00200 -0.00141 -0.00014
Cl10 0.00005 -0.00062 0.00077
Cl11 -0.00014 -0.00030 -0.00017
Cl12 0.00086 -0.00067 0.00047
Cl13 -0.00008 -0.00110 0.00008
Cl14 0.00020 0.00047 -0.00066
Cl15 -0.00086 -0.00024 -0.00135
Cl16 -0.00104 0.00270 0.00224
Cl17 -0.00168 -0.00002 -0.00085
Cl18 -0.00109 0.00067 -0.00084
Au1 -0.00049 -0.00017 0.00066
Au2 0.00081 -0.00008 0.00038
Au3 -0.02623 -0.31257 0.00194
Au4 -0.00017 -0.00023 -0.00046
Au5 0.00028 0.00103 -0.00027
Au6 -0.00075 0.00016 0.00039
F1 -0.00111 -0.00163 -0.00049
F2 0.00054 -0.00072 0.00023
F3 0.00090 0.00135 0.00139
F4 -0.00040 -0.00020 0.00018
F5 0.00039 -0.00075 -0.00045
F6 -0.00002 0.00093 0.00010
F7 -0.00027 0.00073 0.00026
F8 0.00056 0.00036 0.00132
F9 0.00004 -0.00134 0.00063
Tl1 0.00028 -0.00181 -0.00156
Tl2 0.00088 -0.00200 -0.00039
Tl3 0.00029 -0.00051 -0.00005
Tl4 -0.00150 0.00056 -0.00353
Tl5 0.00135 0.00239 0.00049
K1 -0.00040 -0.00045 0.00006
K2 0.00037 0.00110 0.00080
K3 -0.00007 -0.00150 -0.00040
K4 0.00121 0.00086 -0.00019
K5 0.00002 0.00005 0.00013

Au3 moved by 0.00004 -0.01500 -0.00002
Rb1 -0.00207 -0.00021 0.00227
Rb2 -0.00305 0.00108 -0.00005
Rb3 0.00063 -0.00013 -0.00019
Rb4 0.00015 -0.00010 -0.00035
Rb5 0.00258 0.00107 -0.00327
Rb6 0.00143 0.00020 0.00185
Cs1 -0.00026 -0.00005 0.00087
Cs2 -0.00034 -0.00376 0.00054
Cs3 0.00038 -0.00121 -0.00152
Cs4 0.00293 -0.00040 -0.00165
Cs5 -0.00014 -0.00079 -0.00051
Cl1 0.00067 0.00068 0.00003
Cl2 0.00032 0.00062 -0.00038
Cl3 -0.00020 -0.00160 0.00050
Cl4 0.00036 -0.00014 0.00116
Cl5 0.00033 -0.00103 0.00158
Cl6 -0.00684 -0.16546 0.00321
Cl7 -0.01562 -0.14539 -0.00183
Cl8 -0.00017 0.00105 -0.00109
Cl9 -0.00008 -0.00064 0.00025
Cl10 0.00021 -0.00065 0.00006
Cl11 -0.00035 0.00070 -0.00014
Cl12 0.00084 -0.00136 0.00051
Cl13 0.00077 0.00190 0.00039
Cl14 -0.00047 -0.00020 0.00074
Cl15 -0.00067 -0.00100 -0.00133
Cl16 -0.00134 0.00316 0.00339
Cl17 -0.00122 0.00015 -0.00055
Cl18 -0.00145 0.00070 0.00009
Au1 -0.00040 -0.00037 0.00053
Au2 0.00063 0.00007 -0.00050
Au3 0.02574 0.31343 -0.00124
Au4 -0.00027 -0.00045 -0.00045
Au5 0.00045 0.00131 -0.00042
Au6 -0.00089 0.00000 0.00049
F1 0.00047 0.00278 0.00027
F2 0.00092 -0.00239 0.00194
F3 -0.00122 -0.00359 -0.00057
F4 0.00023 0.00130 -0.00040
F5 -0.00017 0.00169 -0.00042
F6 -0.00015 0.00058 -0.00060
F7 -0.00141 -0.00099 -0.00003
F8 0.00023 0.00086 0.00116
F9 -0.00054 -0.00078 0.00005
Tl1 -0.00012 -0.00025 -0.00535
Tl2 -0.00323 0.00360 -0.00212
Tl3 0.00049 -0.00316 -0.00010
Tl4 0.00202 0.00110 0.00088
Tl5 -0.00105 -0.00079 0.00144
K1 -0.00003 -0.00037 0.00053
K2 0.00023 -0.00001 0.00066
K3 -0.00013 -0.00136 0.00000
K4 0.00084 0.00031 -0.00087
K5 0.00003 0.00027 0.00055

Au3 moved by -0.00526 -0.00658 0.01241
Rb1 -0.00177 -0.00120 0.00165
Rb2 -0.00270 -0.00028 -0.00073
Rb3 0.00051 -0.00010 -0.00031
Rb4 0.00025 -0.00002 -0.00024
Rb5 0.00103 0.00181 -0.00249
Rb6 0.00114 -0.00010 0.00050
Cs1 -0.00028 -0.00010 0.00080
Cs2 -0.00049 -0.00226 0.00096
Cs3 0.00043 -0.00002 -0.00022
Cs4 0.00143 0.00041 -0.00098
Cs5 -0.00009 -0.00059 -0.00035
Cl1 0.00043 0.00088 0.00018
Cl2 0.00036 0.00042 -0.00022
Cl3 -0.00052 -0.00131 0.00004
Cl4 0.00025 -0.00005 0.00110
Cl5 0.00063 -0.00091 0.00177
Cl6 -0.00818 -0.07258 0.01082
Cl7 -0.01322 -0.07215 0.01056
Cl8 0.00007 0.00013 -0.00028
Cl9 -0.00077 -0.00084 0.00011
Cl10 0.00027 -0.00041 0.00025
Cl11 -0.00028 0.00046 -0.00014
Cl12 0.00093 -0.00127 0.00009
Cl13 0.00039 0.00076 0.00026
Cl14 -0.00131 -0.00002 0.00279
Cl15 -0.00042 -0.00074 -0.00133
Cl16 -0.00122 0.00295 0.00300
Cl17 -0.00141 0.00013 -0.00069
Cl18 -0.00138 0.00054 -0.00013
Au1 -0.00052 -0.00035 0.00067
Au2 0.00061 -0.00013 -0.00023
Au3 0.02655 0.14769 -0.02536
Au4 -0.00065 -0.00094 -0.00029
Au5 0.00020 0.00123 -0.00038
Au6 -0.00080 0.00011 0.00048
F1 0.00003 0.00152 -0.00016
F2 0.00075 -0.00217 0.00155
F3 -0.00052 -0.00214 0.00020
F4 0.00019 0.00099 -0.00038
F5 -0.00009 0.00104 -0.00057
F6 -0.00030 0.00077 -0.00046
F7 -0.00126 -0.00056 0.00024
F8 0.00025 0.00073 0.00114
F9 -0.00043 -0.00085 0.00012
Tl1 0.00006 -0.00031 -0.00443
Tl2 -0.00079 0.00185 -0.00122
Tl3 0.00035 -0.00250 0.00015
Tl4 0.00135 0.00103 0.00005
Tl5 -0.00017 0.00032 0.00121
K1 -0.00015 -0.00042 0.00031
K2 0.00031 0.00032 0.00075
K3 -0.00005 -0.00145 -0.00010
K4 0.00093 0.00052 -0.00063
K5 0.00009 0.00017 0.00053

Au3 moved by 0.00526 0.00658 -0.01241
Rb1 -0.00012 0.00040 -0.00188
Rb2 0.00545 0.00008 0.00145
Rb3 0.00074 -0.00012 -0.00034
Rb4 0.00020 0.00002 -0.00020
Rb5 -0.00017 0.00082 -0.00172
Rb6 0.00013 0.00123 -0.00155
Cs1 -0.00034 -0.00007 0.00060
Cs2 -0.00002 0.00019 0.00016
Cs3 0.00076 0.00104 0.00099
Cs4 -0.00003 -0.00060 0.00031
Cs5 -0.00025 -0.00054 -0.00077
Cl1 0.00035 0.00053 0.00111
Cl2 0.00044 0.00001 -0.00020
Cl3 -0.00052 -0.00016 -0.00044
Cl4 0.00009 0.00003 0.00085
Cl5 0.00021 -0.00049 0.00147
Cl6 0.00979 0.07190 -0.01158
Cl7 0.01341 0.07451 -0.01061
Cl8 0.00003 -0.00055 0.00000
Cl9 -0.00131 -0.00122 0.00001
Cl10 -0.00001 -0.00086 0.00058
Cl11 -0.00021 -0.00006 -0.00018
Cl12 0.00078 -0.00075 0.00088
Cl13 0.00029 0.00003 0.00021
Cl14 0.00108 0.00028 -0.00283
Cl15 -0.00112 -0.00051 -0.00135
Cl16 -0.00116 0.00291 0.00264
Cl17 -0.00148 0.00000 -0.00071
Cl18 -0.00115 0.00083 -0.00061
Au1 -0.00037 -0.00018 0.00052
Au2 0.00083 0.00012 0.00011
Au3 -0.02632 -0.14769 0.02629
Au4 0.00023 0.00028 -0.00062
Au5 0.00054 0.00111 -0.00030
Au6 -0.00084 0.00005 0.00040
F1 -0.00067 -0.00037 -0.00007
F2 0.00072 -0.00094 0.00063
F3 0.00020 -0.00010 0.00062
F4 -0.00036 0.00011 0.00015
F5 0.00031 -0.00010 -0.00029
F6 0.00013 0.00075 -0.00005
F7 -0.00042 0.00030 -0.00002
F8 0.00054 0.00049 0.00134
F9 -0.00006 -0.00127 0.00056
Tl1 0.00008 -0.00175 -0.00248
Tl2 -0.00142 -0.00025 -0.00117
Tl3 0.00043 -0.00117 -0.00030
Tl4 -0.00085 0.00067 -0.00275
Tl5 0.00048 0.00129 0.00072
K1 -0.00027 -0.00040 0.00028
K2 0.00029 0.00077 0.00071
K3 -0.00014 -0.00141 -0.00031
K4 0.00111 0.00065 -0.00042
K5 -0.00004 0.00016 0.00015

Au4 moved by 0.01500 0.00001 0.00002
Rb1 -0.00225 -0.00055 -0.00116
Rb2 0.00090 -0.00040 0.00010
Rb3 0.00395 -0.00307 -0.00168
Rb4 0.00069 0.00125 -0.00009
Rb5 0.00055 0.00132 -0.00213
Rb6 0.00240 -0.00050 -0.00121
Cs1 0.00007 -0.00039 0.00065
Cs2 -0.00032 -0.00096 0.00053
Cs3 0.00050 0.00046 0.00038
Cs4 -0.00006 0.00073 -0.00089
Cs5 -0.00032 0.00016 0.00098
Cl1 0.00061 0.00093 0.00028
Cl2 0.00076 0.00025 -0.00026
Cl3 -0.00072 -0.00093 -0.00011
Cl4 -0.00025 -0.00005 0.00087
Cl5 0.00115 -0.00115 0.00191
Cl6 0.00061 0.00052 0.00043
Cl7 0.00000 0.00036 0.00003
Cl8 0.00032 0.00021 0.00038
Cl9 -0.00106 -0.00105 0.00001
Cl10 0.07810 0.05940 -0.03244
Cl11 -0.00083 0.00007 -0.00030
Cl12 0.00116 -0.00167 0.00094
Cl13 0.00044 -0.00023 -0.00003
Cl14 0.07347 0.06039 -0.03004
Cl15 -0.00074 -0.00055 -0.00129
Cl16 -0.00095 0.00269 0.00268
Cl17 -0.00153 0.00008 -0.00113
Cl18 -0.00104 0.00052 -0.00052
Au1 -0.00084 0.00018 0.00062
Au2 0.00069 0.00001 0.00002
Au3 0.00048 0.00011 0.00004
Au4 -0.15748 -0.11931 0.06128
Au5 0.00058 0.00103 -0.00010
Au6 -0.00090 0.00036 0.00040
F1 -0.00006 0.00034 -0.00046
F2 0.00034 -0.00184 0.00084
F3 -0.00074 -0.00085 0.00037
F4 -0.00032 0.00059 -0.00007
F5 0.00020 0.00036 -0.00073
F6 -0.00098 0.00115 -0.00036
F7 -0.00147 0.00000 0.00105
F8 0.00010 0.00048 0.00094
F9 -0.00103 -0.00086 0.00026
Tl1 0.00094 -0.00031 -0.00307
Tl2 -0.00059 0.00050 -0.00105
Tl3 0.00063 -0.00175 -0.00005
Tl4 0.00122 0.00084 -0.00226
Tl5 -0.00040 0.00191 0.00267
K1 0.00135 -0.00084 0.00144
K2 0.00042 0.00069 0.00098
K3 0.00025 -0.00152 0.00014
K4 0.00119 0.00072 -0.00031
K5 0.00081 0.00022 0.00049

Au4 moved by -0.01500 -0.00001 -0.00002
Rb1 0.00041 -0.00019 0.00088
Rb2 0.00180 0.00017 0.00061
Rb3 -0.00256 0.00277 0.00097
Rb4 -0.00024 -0.00126 -0.00037
Rb5 0.00031 0.00130 -0.00208
Rb6 -0.00119 0.00161 0.00017
Cs1 -0.00070 0.00024 0.00075
Cs2 -0.00020 -0.00111 0.00058
Cs3 0.00069 0.00057 0.00043
Cs4 0.00146 -0.00089 0.00022
Cs5 -0.00003 -0.00131 -0.00211
Cl1 0.00017 0.00052 0.00098
Cl2 0.00003 0.00017 -0.00015
Cl3 -0.00033 -0.00053 -0.00029
Cl4 0.00059 0.00003 0.00107
Cl5 -0.00031 -0.00028 0.00133
Cl6 0.00076 0.00097 -0.00044
Cl7 0.00014 -0.00032 -0.00086
Cl8 -0.00023 -0.00064 -0.00067
Cl9 -0.00101 -0.00101 0.00011
Cl10 -0.07468 -0.05672 0.03115
Cl11 0.00036 0.00034 0.00000
Cl12 0.00054 -0.00035 0.00005
Cl13 0.00023 0.00100 0.00051
Cl14 -0.07624 -0.06398 0.03209
Cl15 -0.00080 -0.00070 -0.00139
Cl16 -0.00143 0.00317 0.00295
Cl17 -0.00137 0.00006 -0.00028
Cl18 -0.00149 0.00086 -0.00023
Au1 -0.00003 -0.00071 0.00056
Au2 0.00074 -0.00001 -0.00014
Au3 0.00012 0.00001 0.00090
Au4 0.15628 0.11861 -0.06195
Au5 0.00016 0.00131 -0.00057
Au6 -0.00074 -0.00020 0.00048
F1 -0.00059 0.00079 0.00022
F2 0.00112 -0.00126 0.00132
F3 0.00044 -0.00138 0.00046
F4 0.00016 0.00051 -0.00016
F5 0.00003 0.00058 -0.00014
F6 0.00082 0.00038 -0.00016
F7 -0.00019 -0.00027 -0.00083
F8 0.00069 0.00075 0.00155
F9 0.00055 -0.00127 0.00041
Tl1 -0.00077 -0.00171 -0.00383
Tl2 -0.00162 0.00107 -0.00135
Tl3 0.00016 -0.00191 -0.00009
Tl4 -0.00075 0.00086 -0.00045
Tl5 0.00073 -0.00027 -0.00075
K1 -0.00176 0.00002 -0.00087
K2 0.00018 0.00040 0.00047
K3 -0.00045 -0.00133 -0.00056
K4 0.00086 0.00045 -0.00074
K5 -0.00077 0.00010 0.00020

Au4 moved by -0.00004 0.01500 0.00002
Rb1 -0.00144 -0.00008 -0.00168
Rb2 0.00085 -0.00032 -0.00059
Rb3 -0.00045 -0.00064 0.00039
Rb4 0.00036 0.00077 -0.00019
Rb5 0.00061 0.00121 -0.00222
Rb6 0.00111 -0.00062 -0.00014
Cs1 -0.00021 0.00015 0.00067
Cs2 -0.00029 -0.00098 0.00054
Cs3 0.00053 0.00031 0.00029
Cs4 0.00019 0.00095 -0.00088
Cs5 -0.00012 -0.00038 0.00088
Cl1 0.00108 0.00112 0.00095
Cl2 0.00063 -0.00002 -0.00030
Cl3 -0.00058 -0.00101 -0.00002
Cl4 -0.00005 -0.00011 0.00080
Cl5 -0.00023 -0.00021 0.00099
Cl6 0.00063 0.00033 0.00048
Cl7 0.00002 0.00069 0.00005
Cl8 0.00019 0.00022 0.00019
Cl9 -0.00108 -0.00111 0.00022
Cl10 0.06306 0.06870 -0.03130
Cl11 -0.00066 0.00002 -0.00040
Cl12 0.00083 -0.00140 0.00078
Cl13 0.00049 -0.00004 -0.00010
Cl14 0.05725 0.07304 -0.02900
Cl15 -0.00081 -0.00074 -0.00126
Cl16 -0.00104 0.00268 0.00271
Cl17 -0.00152 0.00021 -0.00109
Cl18 -0.00112 0.00025 -0.00061
Au1 -0.00066 -0.00016 0.00055
Au2 0.00069 -0.00002 -0.00006
Au3 0.00056 0.00017 -0.00010
Au4 -0.11857 -0.14448 0.05864
Au5 0.00003 0.00135 -0.00032
Au6 -0.00079 0.00030 0.00038
F1 -0.00042 0.00059 -0.00007
F2 0.00031 -0.00190 0.00057
F3 -0.00062 -0.00064 0.00030
F4 -0.00023 0.00070 0.00007
F5 0.00013 0.00050 -0.00055
F6 -0.00085 0.00145 -0.00087
F7 -0.00146 -0.00024 0.00122
F8 0.00029 0.00071 0.00118
F9 -0.00040 -0.00108 0.00068
Tl1 0.00058 0.00017 -0.00312
Tl2 -0.00026 0.00035 -0.00098
Tl3 0.00051 -0.00189 -0.00022
Tl4 0.00080 0.00112 -0.00253
Tl5 -0.00063 0.00149 0.00277
K1 0.00086 -0.00102 0.00160
K2 0.00038 0.00062 0.00085
K3 -0.00005 -0.00141 -0.00047
K4 0.00112 0.00061 -0.00037
K5 0.00047 -0.00026 0.00065

Au4 moved by 0.00004 -0.01500 -0.00002
Rb1 -0.00042 -0.00067 0.00142
Rb2 0.00185 0.00008 0.00129
Rb3 0.00176 0.00040 -0.00106
Rb4 0.00008 -0.00078 -0.00027
Rb5 0.00025 0.00141 -0.00199
Rb6 0.00013 0.00172 -0.00091
Cs1 -0.00042 -0.00031 0.00073
Cs2 -0.00023 -0.00109 0.00057
Cs3 0.00067 0.00072 0.00053
Cs4 0.00121 -0.00111 0.00020
Cs5 -0.00025 -0.00076 -0.00201
Cl1 -0.00028 0.00030 0.00037
Cl2 0.00015 0.00045 -0.00011
Cl3 -0.00046 -0.00045 -0.00039
Cl4 0.00039 0.00009 0.00114
Cl5 0.00108 -0.00120 0.00225
Cl6 0.00075 0.00116 -0.00049
Cl7 0.00012 -0.00065 -0.00088
Cl8 -0.00009 -0.00064 -0.00048
Cl9 -0.00099 -0.00095 -0.00010
Cl10 -0.05925 -0.06801 0.03042
Cl11 0.00017 0.00039 0.00010
Cl12 0.00087 -0.00062 0.00021
Cl13 0.00018 0.00079 0.00057
Cl14 -0.06136 -0.07552 0.03105
Cl15 -0.00073 -0.00051 -0.00142
Cl16 -0.00134 0.00318 0.00292
Cl17 -0.00138 -0.00007 -0.00032
Cl18 -0.00141 0.00111 -0.00014
Au1 -0.00021 -0.00038 0.00063
Au2 0.00074 0.00002 -0.00006
Au3 0.00004 -0.00006 0.00104
Au4 0.11838 0.14462 -0.05986
Au5 0.00072 0.00099 -0.00035
Au6 -0.00085 -0.00013 0.00050
F1 -0.00025 0.00054 -0.00015
F2 0.00115 -0.00121 0.00159
F3 0.00033 -0.00159 0.00052
F4 0.00006 0.00040 -0.00030
F5 0.00011 0.00045 -0.00033
F6 0.00068 0.00009 0.00035
F7 -0.00021 -0.00003 -0.00101
F8 0.00049 0.00052 0.00130
F9 -0.00009 -0.00104 0.00000
Tl1 -0.00041 -0.00219 -0.00378
Tl2 -0.00196 0.00122 -0.00141
Tl3 0.00028 -0.00177 0.00008
Tl4 -0.00033 0.00058 -0.00017
Tl5 0.00095 0.00017 -0.00082
K1 -0.00126 0.00020 -0.00102
K2 0.00022 0.00047 0.00060
K3 -0.00015 -0.00144 0.00006
K4 0.00093 0.00056 -0.00067
K5 -0.00041 0.00059 0.00005

Au4 moved by -0.00526 -0.00658 0.01241
Rb1 -0.00032 -0.00073 0.00187
Rb2 0.00192 0.00021 0.00150
Rb3 -0.00085 0.00216 -0.00018
Rb4 -0.00012 -0.00149 -0.00026
Rb5 0.00032 0.00134 -0.00206
Rb6 -0.00052 0.00195 -0.00074
Cs1 -0.00045 -0.00038 0.00078
Cs2 -0.00023 -0.00114 0.00059
Cs3 0.00069 0.00062 0.00040
Cs4 0.00132 -0.00127 0.00050
Cs5 0.00009 -0.00027 -0.00155
Cl1 -0.00032 0.00033 0.00057
Cl2 0.00017 0.00036 0.00002
Cl3 -0.00041 -0.00044 -0.00044
Cl4 0.00069 0.00011 0.00112
Cl5 0.00095 -0.00132 0.00207
Cl6 0.00075 0.00085 -0.00045
Cl7 0.00027 -0.00032 -0.00094
Cl8 -0.00002 -0.00082 -0.00071
Cl9 -0.00102 -0.00095 -0.00015
Cl10 -0.07612 -0.07211 0.04787
Cl11 0.00044 0.00051 0.00022
Cl12 0.00072 -0.00043 0.00015
Cl13 0.00018 0.00090 0.00050
Cl14 -0.08023 -0.08230 0.04781
Cl15 -0.00086 -0.00051 -0.00158
Cl16 -0.00147 0.00329 0.00307
Cl17 -0.00153 -0.00007 -0.00041
Cl18 -0.00142 0.00112 -0.00008
Au1 -0.00009 -0.00054 0.00065
Au2 0.00079 -0.00002 -0.00002
Au3 0.00007 -0.00002 0.00102
Au4 0.15791 0.15450 -0.09677
Au5 0.00074 0.00108 -0.00023
Au6 -0.00082 -0.00032 0.00050
F1 -0.00059 0.00060 0.00019
F2 0.00138 -0.00124 0.00196
F3 0.00040 -0.00174 0.00053
F4 0.00008 0.00041 -0.00013
F5 0.00006 0.00048 -0.00023
F6 0.00074 -0.00003 0.00021
F7 -0.00035 -0.00008 -0.00096
F8 0.00055 0.00048 0.00138
F9 -0.00011 -0.00109 -0.00002
Tl1 -0.00113 -0.00257 -0.00402
Tl2 -0.00182 0.00138 -0.00126
Tl3 0.00022 -0.00181 -0.00001
Tl4 -0.00031 0.00061 -0.00016
Tl5 0.00077 -0.00010 -0.00060
K1 -0.00161 0.00055 -0.00133
K2 0.00021 0.00042 0.00049
K3 -0.00013 -0.00142 0.00011
K4 0.00085 0.00052 -0.00081
K5 -0.00044 0.00074 0.00001

Au4 moved by 0.00526 0.00658 -0.01241
Rb1 -0.00153 0.00000 -0.00217
Rb2 0.00079 -0.00045 -0.00077
Rb3 0.00216 -0.00240 -0.00048
Rb4 0.00056 0.00148 -0.00020
Rb5 0.00054 0.00127 -0.00214
Rb6 0.00177 -0.00085 -0.00031
Cs1 -0.00017 0.00022 0.00062
Cs2 -0.00030 -0.00093 0.00052
Cs3 0.00051 0.00040 0.00042
Cs4 0.00007 0.00111 -0.00117
Cs5 -0.00044 -0.00087 0.00042
Cl1 0.00113 0.00107 0.00074
Cl2 0.00062 0.00006 -0.00043
Cl3 -0.00064 -0.00102 0.00004
Cl4 -0.00036 -0.00013 0.00082
Cl5 -0.00010 -0.00009 0.00116
Cl6 0.00062 0.00064 0.00043
Cl7 -0.00013 0.00035 0.00012
Cl8 0.00012 0.00039 0.00041
Cl9 -0.00105 -0.00112 0.00027
Cl10 0.08178 0.07550 -0.04870
Cl11 -0.00093 -0.00010 -0.00052
Cl12 0.00097 -0.00159 0.00083
Cl13 0.00048 -0.00014 -0.00002
Cl14 0.07470 0.07735 -0.04601
Cl15 -0.00069 -0.00074 -0.00111
Cl16 -0.00091 0.00257 0.00256
Cl17 -0.00137 0.00021 -0.00100
Cl18 -0.00111 0.00026 -0.00067
Au1 -0.00077 0.00001 0.00053
Au2 0.00065 0.00002 -0.00010
Au3 0.00053 0.00013 -0.00007
Au4 -0.15860 -0.15457 0.09582
Au5 0.00001 0.00126 -0.00045
Au6 -0.00082 0.00047 0.00038
F1 -0.00006 0.00051 -0.00045
F2 0.00009 -0.00186 0.00020
F3 -0.00070 -0.00049 0.00029
F4 -0.00025 0.00069 -0.00010
F5 0.00017 0.00047 -0.00064
F6 -0.00090 0.00156 -0.00073
F7 -0.00131 -0.00019 0.00117
F8 0.00024 0.00074 0.00111
F9 -0.00037 -0.00103 0.00069
Tl1 0.00130 0.00054 -0.00288
Tl2 -0.00039 0.00019 -0.00113
Tl3 0.00057 -0.00185 -0.00012
Tl4 0.00077 0.00109 -0.00254
Tl5 -0.00043 0.00175 0.00254
K1 0.00121 -0.00137 0.00191
K2 0.00039 0.00067 0.00095
K3 -0.00008 -0.00143 -0.00052
K4 0.00120 0.00065 -0.00023
K5 0.00049 -0.00042 0.00069

Au5 moved by 0.01500 0.00001 0.00002
Rb1 0.00035 -0.00102 0.00050
Rb2 0.00801 -0.00381 -0.00146
Rb3 0.00039 0.00001 0.00064
Rb4 0.00014 0.00003 -0.00022
Rb5 0.00133 0.00324 -0.00173
Rb6 0.00069 0.00021 -0.00051
Cs1 -0.00118 -0.00001 0.00147
Cs2 -0.00004 -0.00105 0.00057
Cs3 0.00074 0.00068 0.00056
Cs4 0.00156 0.00088 -0.00008
Cs5 -0.00010 -0.00065 -0.00036
Cl1 0.00032 0.00163 -0.00023
Cl2 0.00029 0.00021 -0.00038
Cl3 -0.00037 -0.00074 0.00013
Cl4 0.00038 -0.00022 0.00113
Cl5 0.05156 -0.00555 0.06514
Cl6 0.00022 0.00093 0.00015
Cl7 -0.00016 -0.00002 -0.00032
Cl8 -0.00023 -0.00011 -0.00048
Cl9 -0.00072 -0.00172 0.00094
Cl10 -0.00001 -0.00028 0.00022
Cl11 -0.00004 0.00035 -0.00030
Cl12 0.00078 -0.00101 0.00042
Cl13 0.00051 0.00031 0.00021
Cl14 -0.00009 0.00031 -0.00003
Cl15 0.03902 -0.00218 0.06316
Cl16 -0.00140 0.00251 0.00229
Cl17 -0.00089 0.00009 -0.00044
Cl18 -0.00170 0.00037 -0.00066
Au1 -0.00042 -0.00031 0.00067
Au2 0.00033 0.00044 -0.00041
Au3 0.00003 -0.00002 0.00011
Au4 -0.00001 -0.00069 -0.00010
Au5 -0.10659 0.00779 -0.12175
Au6 -0.00032 0.00026 0.00060
F1 -0.00049 0.00057 -0.00010
F2 0.00090 -0.00175 0.00082
F3 0.00056 0.00071 0.00087
F4 0.00019 0.00033 -0.00054
F5 0.00003 0.00009 -0.00048
F6 0.00058 0.00075 0.00020
F7 -0.00096 -0.00055 0.00089
F8 0.00063 0.00079 0.00119
F9 0.00025 -0.00089 0.00047
Tl1 -0.00015 -0.00034 -0.00307
Tl2 0.00654 0.00066 -0.00781
Tl3 0.00031 -0.00183 0.00004
Tl4 0.00066 0.00085 -0.00211
Tl5 0.00031 0.00063 0.00094
K1 -0.00116 -0.00113 -0.00018
K2 0.00010 0.00041 0.00069
K3 -0.00128 -0.00078 -0.00138
K4 0.00088 0.00071 -0.00051
K5 -0.00027 -0.00007 0.00063

Au5 moved by -0.01500 -0.00001 -0.00002
Rb1 -0.00224 0.00028 -0.00074
Rb2 -0.00557 0.00374 0.00218
Rb3 0.00085 -0.00023 -0.00125
Rb4 0.00030 -0.00003 -0.00024
Rb5 -0.00046 -0.00061 -0.00245
Rb6 0.00059 0.00090 -0.00056
Cs1 0.00058 -0.00016 -0.00008
Cs2 -0.00047 -0.00103 0.00054
Cs3 0.00046 0.00035 0.00026
Cs4 -0.00015 -0.00105 -0.00062
Cs5 -0.00024 -0.00047 -0.00074
Cl1 0.00044 -0.00022 0.00152
Cl2 0.00050 0.00022 -0.00003
Cl3 -0.00067 -0.00073 -0.00053
Cl4 -0.00003 0.00019 0.00081
Cl5 -0.05176 0.00446 -0.06493
Cl6 0.00115 0.00057 -0.00017
Cl7 0.00030 0.00005 -0.00051
Cl8 0.00033 -0.00031 0.00018
Cl9 -0.00135 -0.00036 -0.00084
Cl10 0.00028 -0.00097 0.00060
Cl11 -0.00045 0.00006 -0.00001
Cl12 0.00094 -0.00101 0.00057
Cl13 0.00018 0.00048 0.00027
Cl14 -0.00020 -0.00001 0.00013
Cl15 -0.04076 0.00090 -0.06388
Cl16 -0.00098 0.00336 0.00335
Cl17 -0.00200 0.00004 -0.00095
Cl18 -0.00084 0.00100 -0.00009
Au1 -0.00045 -0.00021 0.00051
Au2 0.00111 -0.00046 0.00029
Au3 0.00058 0.00014 0.00085
Au4 -0.00043 0.00000 -0.00080
Au5 0.10841 -0.00592 0.12244
Au6 -0.00132 -0.00010 0.00028
F1 -0.00018 0.00057 -0.00012
F2 0.00056 -0.00137 0.00136
F3 -0.00084 -0.00292 -0.00007
F4 -0.00036 0.00077 0.00030
F5 0.00021 0.00085 -0.00040
F6 -0.00071 0.00077 -0.00071
F7 -0.00074 0.00027 -0.00063
F8 0.00016 0.00044 0.00129
F9 -0.00075 -0.00122 0.00020
Tl1 0.00030 -0.00170 -0.00387
Tl2 -0.00834 0.00096 0.00502
Tl3 0.00047 -0.00184 -0.00017
Tl4 -0.00019 0.00085 -0.00058
Tl5 0.00003 0.00099 0.00097
K1 0.00071 0.00030 0.00076
K2 0.00049 0.00068 0.00076
K3 0.00110 -0.00209 0.00100
K4 0.00117 0.00046 -0.00054
K5 0.00033 0.00039 0.00006

Au5 moved by -0.00004 0.01500 0.00002
Rb1 -0.00094 -0.00030 -0.00042
Rb2 -0.00220 0.00020 0.00095
Rb3 0.00069 0.00008 -0.00050
Rb4 0.00026 0.00001 -0.00021
Rb5 0.00162 0.00232 -0.00087
Rb6 0.00079 0.00063 -0.00066
Cs1 -0.00029 0.00002 0.00061
Cs2 -0.00036 -0.00087 0.00052
Cs3 0.00059 0.00052 0.00042
Cs4 0.00075 -0.00012 0.00024
Cs5 -0.00018 -0.00051 -0.00058
Cl1 0.00043 0.00120 0.00021
Cl2 0.00045 0.00013 -0.00010
Cl3 -0.00039 -0.00061 -0.00039
Cl4 0.00004 0.00021 0.00136
Cl5 -0.00411 0.01201 -0.00741
Cl6 0.00077 0.00083 0.00000
Cl7 0.00002 0.00010 -0.00044
Cl8 0.00005 -0.00021 -0.00008
Cl9 -0.00185 0.00062 -0.00133
Cl10 0.00022 -0.00043 0.00033
Cl11 -0.00030 -0.00007 -0.00009
Cl12 0.00106 -0.00091 0.00063
Cl13 0.00025 0.00015 0.00025
Cl14 -0.00027 0.00003 0.00008
Cl15 -0.00333 0.01166 -0.00706
Cl16 -0.00120 0.00316 0.00284
Cl17 -0.00103 -0.00061 -0.00065
Cl18 -0.00098 0.00096 -0.00018
Au1 -0.00039 -0.00022 0.00053
Au2 0.00244 -0.00168 -0.00074
Au3 0.00033 -0.00008 0.00050
Au4 -0.00036 -0.00016 -0.00052
Au5 0.00746 -0.03138 0.01924
Au6 -0.00101 0.00001 0.00038
F1 -0.00028 0.00040 -0.00018
F2 0.00069 -0.00145 0.00097
F3 0.00020 0.00098 0.00077
F4 -0.00006 0.00049 -0.00010
F5 0.00002 0.00022 -0.00044
F6 -0.00012 0.00095 -0.00015
F7 -0.00183 0.00013 0.00033
F8 0.00035 0.00032 0.00127
F9 -0.00029 -0.00113 0.00054
Tl1 -0.00001 -0.00111 -0.00331
Tl2 -0.00103 -0.00136 -0.00175
Tl3 0.00041 -0.00167 -0.00007
Tl4 0.00054 0.00082 -0.00169
Tl5 -0.00017 0.00106 0.00069
K1 -0.00022 0.00061 -0.00105
K2 0.00050 0.00103 0.00070
K3 0.00132 0.00215 -0.00344
K4 0.00097 0.00070 -0.00022
K5 0.00001 0.00018 0.00027

Au5 moved by 0.00004 -0.01500 -0.00002
Rb1 -0.00094 -0.00043 0.00017
Rb2 0.00489 -0.00046 -0.00027
Rb3 0.00056 -0.00029 -0.00012
Rb4 0.00018 0.00000 -0.00024
Rb5 -0.00071 0.00032 -0.00328
Rb6 0.00049 0.00048 -0.00041
Cs1 -0.00031 -0.00019 0.00077
Cs2 -0.00015 -0.00121 0.00059
Cs3 0.00060 0.00051 0.00039
Cs4 0.00066 -0.00003 -0.00092
Cs5 -0.00016 -0.00061 -0.00052
Cl1 0.00034 0.00022 0.00108
Cl2 0.00034 0.00029 -0.00030
Cl3 -0.00065 -0.00085 -0.00002
Cl4 0.00031 -0.00024 0.00058
Cl5 0.00520 -0.01354 0.01111
Cl6 0.00060 0.00067 -0.00002
Cl7 0.00012 -0.00007 -0.00039
Cl8 0.00006 -0.00021 -0.00022
Cl9 -0.00020 -0.00273 0.00146
Cl10 0.00004 -0.00083 0.00050
Cl11 -0.00019 0.00048 -0.00020
Cl12 0.00066 -0.00111 0.00036
Cl13 0.00044 0.00063 0.00022
Cl14 -0.00002 0.00027 0.00001
Cl15 0.00147 -0.01272 0.00383
Cl16 -0.00118 0.00270 0.00279
Cl17 -0.00185 0.00073 -0.00075
Cl18 -0.00156 0.00041 -0.00057
Au1 -0.00048 -0.00031 0.00065
Au2 -0.00105 0.00173 0.00065
Au3 0.00026 0.00019 0.00046
Au4 -0.00008 -0.00053 -0.00038
Au5 -0.00654 0.03371 -0.01999
Au6 -0.00063 0.00014 0.00050
F1 -0.00039 0.00073 -0.00005
F2 0.00077 -0.00166 0.00121
F3 -0.00050 -0.00320 0.00007
F4 -0.00010 0.00060 -0.00014
F5 0.00022 0.00072 -0.00045
F6 -0.00002 0.00058 -0.00037
F7 0.00015 -0.00042 -0.00010
F8 0.00045 0.00090 0.00121
F9 -0.00022 -0.00099 0.00014
Tl1 0.00017 -0.00094 -0.00362
Tl2 -0.00127 0.00292 -0.00063
Tl3 0.00038 -0.00199 -0.00007
Tl4 -0.00005 0.00088 -0.00103
Tl5 0.00049 0.00056 0.00121
K1 -0.00021 -0.00141 0.00159
K2 0.00010 0.00006 0.00075
K3 -0.00157 -0.00508 0.00314
K4 0.00107 0.00047 -0.00082
K5 0.00004 0.00015 0.00042

Au5 moved by -0.00526 -0.00658 0.01241
Rb1 0.00004 -0.00146 0.00047
Rb2 0.00078 0.00090 -0.00123
Rb3 0.00029 -0.00030 0.00145
Rb4 0.00029 0.00010 0.00001
Rb5 0.00025 0.00206 -0.00344
Rb6 0.00050 0.00057 -0.00040
Cs1 -0.00088 -0.00010 0.00154
Cs2 -0.00022 -0.00109 0.00053
Cs3 0.00071 0.00066 0.00046
Cs4 0.00150 0.00076 -0.00121
Cs5 -0.00009 -0.00059 -0.00043
Cl1 0.00028 0.00094 0.00017
Cl2 0.00034 0.00033 -0.00050
Cl3 -0.00040 -0.00100 -0.00006
Cl4 0.00043 -0.00043 0.00105
Cl5 0.04254 -0.01378 0.08035
Cl6 0.00049 0.00088 0.00009
Cl7 -0.00010 -0.00010 -0.00033
Cl8 -0.00014 0.00006 -0.00034
Cl9 -0.00070 -0.00149 0.00075
Cl10 0.00003 -0.00034 0.00010
Cl11 0.00000 0.00045 -0.00032
Cl12 0.00031 -0.00133 -0.00013
Cl13 0.00040 0.00039 0.00022
Cl14 -0.00110 0.00000 0.00003
Cl15 0.03597 -0.00810 0.09554
Cl16 -0.00139 0.00258 0.00258
Cl17 -0.00160 0.00067 -0.00016
Cl18 -0.00183 0.00019 -0.00078
Au1 -0.00059 -0.00038 0.00090
Au2 0.00043 0.00054 -0.00040
Au3 0.00054 0.00021 0.00066
Au4 -0.00004 -0.00029 -0.00035
Au5 -0.06597 0.02917 -0.18389
Au6 -0.00028 0.00034 0.00059
F1 -0.00046 0.00077 0.00010
F2 0.00078 -0.00159 0.00122
F3 -0.00055 -0.00328 0.00050
F4 -0.00001 0.00052 -0.00035
F5 0.00016 0.00025 -0.00038
F6 0.00108 0.00104 -0.00087
F7 -0.00050 -0.00048 0.00100
F8 0.00048 0.00092 0.00126
F9 0.00000 -0.00076 0.00003
Tl1 0.00017 -0.00131 -0.00365
Tl2 -0.01057 0.00172 0.00336
Tl3 0.00037 -0.00201 -0.00010
Tl4 -0.00010 0.00080 -0.00105
Tl5 0.00052 0.00046 0.00100
K1 -0.00080 -0.00239 0.00131
K2 0.00014 0.00034 0.00061
K3 -0.00214 -0.00669 0.00266
K4 0.00092 0.00062 -0.00069
K5 -0.00021 0.00008 0.00049

Au5 moved by 0.00526 0.00658 -0.01241
Rb1 -0.00193 0.00072 -0.00072
Rb2 0.00192 -0.00110 0.00190
Rb3 0.00094 0.00008 -0.00208
Rb4 0.00015 -0.00010 -0.00047
Rb5 0.00062 0.00057 -0.00072
Rb6 0.00079 0.00054 -0.00068
Cs1 0.00029 -0.00006 -0.00016
Cs2 -0.00030 -0.00099 0.00058
Cs3 0.00049 0.00037 0.00036
Cs4 -0.00009 -0.00092 0.00051
Cs5 -0.00025 -0.00053 -0.00067
Cl1 0.00049 0.00046 0.00112
Cl2 0.00045 0.00010 0.00010
Cl3 -0.00064 -0.00047 -0.00035
Cl4 -0.00008 0.00041 0.00090
Cl5 -0.04427 0.01221 -0.07943
Cl6 0.00090 0.00061 -0.00011
Cl7 0.00024 0.00013 -0.00050
Cl8 0.00025 -0.00048 0.00004
Cl9 -0.00136 -0.00058 -0.00066
Cl10 0.00024 -0.00092 0.00073
Cl11 -0.00049 -0.00005 0.00002
Cl12 0.00140 -0.00069 0.00111
Cl13 0.00029 0.00040 0.00025
Cl14 0.00082 0.00030 0.00007
Cl15 -0.03499 0.00728 -0.09447
Cl16 -0.00100 0.00328 0.00306
Cl17 -0.00128 -0.00056 -0.00125
Cl18 -0.00071 0.00117 0.00003
Au1 -0.00029 -0.00014 0.00028
Au2 0.00102 -0.00058 0.00029
Au3 0.00005 -0.00009 0.00030
Au4 -0.00040 -0.00040 -0.00056
Au5 0.06629 -0.02694 0.18204
Au6 -0.00137 -0.00018 0.00029
F1 -0.00021 0.00037 -0.00033
F2 0.00068 -0.00152 0.00096
F3 0.00026 0.00109 0.00036
F4 -0.00016 0.00058 0.00012
F5 0.00008 0.00070 -0.00050
F6 -0.00120 0.00047 0.00037
F7 -0.00118 0.00020 -0.00080
F8 0.00031 0.00030 0.00122
F9 -0.00050 -0.00136 0.00065
Tl1 -0.00001 -0.00073 -0.00328
Tl2 0.00884 -0.00016 -0.00614
Tl3 0.00042 -0.00166 -0.00004
Tl4 0.00058 0.00089 -0.00165
Tl5 -0.00019 0.00116 0.00091
K1 0.00037 0.00161 -0.00077
K2 0.00045 0.00075 0.00084
K3 0.00189 0.00365 -0.00292
K4 0.00113 0.00055 -0.00036
K5 0.00026 0.00025 0.00019

Au6 moved by 0.01500 0.00001 0.00002
Rb1 -0.00119 -0.00038 -0.00021
Rb2 0.00158 0.00017 0.00071
Rb3 0.00172 0.00110 -0.00068
Rb4 0.00146 -0.00126 -0.00012
Rb5 -0.00094 0.00158 -0.00013
Rb6 0.00055 0.00074 -0.00067
Cs1 0.00063 0.00181 0.00035
Cs2 -0.00044 -0.00117 0.00045
Cs3 0.00222 0.00085 -0.00205
Cs4 -0.00010 0.00006 0.00162
Cs5 -0.00166 -0.00346 -0.00005
Cl1 0.00068 0.00057 0.00072
Cl2 0.00090 0.00031 -0.00043
Cl3 -0.00187 -0.00081 -0.00016
Cl4 -0.00046 0.00015 0.00108
Cl5 -0.00005 -0.00103 0.00077
Cl6 0.00080 0.00070 -0.00002
Cl7 0.00018 0.00004 -0.00037
Cl8 0.00018 -0.00054 0.00025
Cl9 -0.00100 -0.00102 -0.00018
Cl10 0.00015 -0.00067 0.00034
Cl11 -0.00061 0.00031 -0.00001
Cl12 0.00278 -0.00311 -0.00157
Cl13 0.00037 0.00116 -0.00029
Cl14 0.00036 0.00020 0.00004
Cl15 -0.00082 -0.00109 -0.00219
Cl16 0.10638 0.03700 0.05376
Cl17 -0.00199 0.00018 -0.00186
Cl18 0.12607 0.05085 0.04554
Au1 -0.00259 -0.00106 0.00115
Au2 0.00068 -0.00004 0.00022
Au3 0.00030 0.00012 0.00054
Au4 -0.00030 -0.00031 -0.00048
Au5 0.00087 0.00098 0.00042
Au6 -0.24015 -0.07675 -0.08823
F1 -0.00052 0.00046 0.00017
F2 0.00066 -0.00015 0.00252
F3 -0.00007 -0.00167 -0.00020
F4 -0.00100 0.00085 0.00015
F5 0.00079 0.00109 -0.00083
F6 -0.00048 0.00059 -0.00033
F7 -0.00103 -0.00038 -0.00036
F8 0.00007 0.00115 0.00093
F9 -0.00075 -0.00139 0.00003
Tl1 0.00325 -0.00487 -0.01141
Tl2 -0.00108 0.00128 -0.00096
Tl3 0.00073 -0.00191 0.00004
Tl4 0.00057 0.00095 -0.00115
Tl5 0.00019 0.00045 0.00103
K1 -0.00009 -0.00022 0.00058
K2 0.00040 0.00012 0.00112
K3 0.00002 -0.00132 0.00007
K4 0.00326 -0.00114 0.00005
K5 0.00043 -0.00006 0.00024

Au6 moved by -0.01500 -0.00001 -0.00002
Rb1 -0.00068 -0.00039 -0.00006
Rb2 0.00113 -0.00040 -0.00002
Rb3 -0.00048 -0.00134 0.00004
Rb4 -0.00101 0.00128 -0.00032
Rb5 0.00178 0.00103 -0.00410
Rb6 0.00071 0.00036 -0.00039
Cs1 -0.00125 -0.00195 0.00104
Cs2 -0.00009 -0.00090 0.00066
Cs3 -0.00096 0.00019 0.00283
Cs4 0.00154 -0.00022 -0.00228
Cs5 0.00133 0.00237 -0.00107
Cl1 0.00010 0.00085 0.00057
Cl2 -0.00010 0.00013 0.00000
Cl3 0.00081 -0.00067 -0.00025
Cl4 0.00084 -0.00018 0.00087
Cl5 0.00089 -0.00038 0.00248
Cl6 0.00058 0.00080 0.00001
Cl7 -0.00004 -0.00001 -0.00046
Cl8 -0.00008 0.00012 -0.00056
Cl9 -0.00106 -0.00105 0.00030
Cl10 0.00011 -0.00059 0.00049
Cl11 0.00013 0.00009 -0.00030
Cl12 -0.00110 0.00103 0.00254
Cl13 0.00031 -0.00038 0.00076
Cl14 -0.00063 0.00010 0.00005
Cl15 -0.00072 -0.00016 -0.00049
Cl16 -0.11556 -0.03398 -0.05232
Cl17 -0.00091 -0.00004 0.00045
Cl18 -0.12125 -0.04557 -0.04277
Au1 0.00167 0.00057 0.00000
Au2 0.00076 0.00004 -0.00035
Au3 0.00029 -0.00001 0.00042
Au4 -0.00014 -0.00038 -0.00044
Au5 -0.00014 0.00136 -0.00112
Au6 0.23818 0.07568 0.08966
F1 -0.00015 0.00068 -0.00040
F2 0.00079 -0.00295 -0.00035
F3 -0.00022 -0.00054 0.00103
F4 0.00083 0.00026 -0.00039
F5 -0.00055 -0.00014 -0.00003
F6 0.00033 0.00095 -0.00019
F7 -0.00065 0.00011 0.00059
F8 0.00073 0.00007 0.00155
F9 0.00025 -0.00073 0.00064
Tl1 -0.00336 0.00294 0.00471
Tl2 -0.00115 0.00028 -0.00144
Tl3 0.00006 -0.00176 -0.00017
Tl4 -0.00008 0.00075 -0.00157
Tl5 0.00016 0.00117 0.00089
K1 -0.00032 -0.00062 0.00001
K2 0.00019 0.00097 0.00033
K3 -0.00022 -0.00152 -0.00047
K4 -0.00121 0.00228 -0.00110
K5 -0.00038 0.00039 0.00045

Au6 moved by -0.00004 0.01500 0.00002
Rb1 -0.00104 0.00038 0.00041
Rb2 0.00137 0.00005 0.00045
Rb3 0.00109 0.00086 -0.00039
Rb4 0.00005 -0.00144 -0.00056
Rb5 0.00039 0.00097 -0.00125
Rb6 0.00078 0.00083 -0.00062
Cs1 0.00026 0.00022 0.00083
Cs2 -0.00013 -0.00111 0.00026
Cs3 0.00132 0.00026 -0.00092
Cs4 0.00034 -0.00004 0.00125
Cs5 -0.00268 0.00732 -0.00492
Cl1 0.00019 0.00017 0.00058
Cl2 0.00165 0.00175 -0.00183
Cl3 -0.00065 -0.00060 -0.00016
Cl4 -0.00097 0.00007 0.00052
Cl5 0.00030 -0.00089 0.00136
Cl6 0.00080 0.00065 -0.00020
Cl7 0.00013 0.00002 -0.00045
Cl8 -0.00005 -0.00067 0.00013
Cl9 -0.00105 -0.00100 -0.00018
Cl10 0.00029 -0.00126 0.00059
Cl11 -0.00040 0.00028 -0.00012
Cl12 -0.00358 0.00251 0.00478
Cl13 0.00060 0.00099 0.00033
Cl14 -0.00004 -0.00030 -0.00010
Cl15 -0.00104 -0.00060 -0.00172
Cl16 0.04061 0.02624 0.02335
Cl17 -0.00143 0.00002 -0.00089
Cl18 0.04087 0.02909 0.01658
Au1 -0.00210 0.01560 -0.00337
Au2 0.00078 -0.00009 0.00036
Au3 0.00028 0.00014 0.00055
Au4 0.00005 -0.00013 -0.00070
Au5 0.00054 0.00111 0.00000
Au6 -0.07667 -0.07952 -0.03255
F1 -0.00049 0.00062 0.00029
F2 0.00075 -0.00134 0.00125
F3 -0.00012 -0.00144 0.00022
F4 -0.00046 0.00057 0.00011
F5 0.00020 0.00060 0.00011
F6 -0.00017 0.00059 -0.00028
F7 -0.00075 -0.00028 -0.00039
F8 0.00045 0.00069 0.00127
F9 -0.00018 -0.00118 0.00039
Tl1 -0.00066 -0.00084 -0.00286
Tl2 -0.00106 0.00107 -0.00106
Tl3 0.00048 -0.00189 -0.00016
Tl4 -0.00004 0.00098 -0.00116
Tl5 -0.00011 0.00078 0.00036
K1 -0.00028 -0.00028 0.00031
K2 0.00024 0.00041 0.00073
K3 -0.00003 -0.00138 -0.00005
K4 0.00128 0.00014 -0.00075
K5 0.00009 0.00031 0.00027

Au6 moved by 0.00004 -0.01500 -0.00002
Rb1 -0.00082 -0.00115 -0.00068
Rb2 0.00135 -0.00027 0.00024
Rb3 0.00015 -0.00111 -0.00024
Rb4 0.00040 0.00146 0.00011
Rb5 0.00045 0.00165 -0.00294
Rb6 0.00048 0.00027 -0.00044
Cs1 -0.00088 -0.00035 0.00056
Cs2 -0.00039 -0.00097 0.00086
Cs3 -0.00012 0.00077 0.00175
Cs4 0.00108 -0.00013 -0.00194
Cs5 0.00226 -0.00821 0.00366
Cl1 0.00060 0.00125 0.00070
Cl2 -0.00088 -0.00135 0.00147
Cl3 -0.00041 -0.00088 -0.00024
Cl4 0.00134 -0.00010 0.00144
Cl5 0.00054 -0.00052 0.00189
Cl6 0.00058 0.00084 0.00019
Cl7 0.00002 0.00000 -0.00038
Cl8 0.00014 0.00025 -0.00043
Cl9 -0.00101 -0.00106 0.00030
Cl10 -0.00003 0.00001 0.00024
Cl11 -0.00009 0.00013 -0.00018
Cl12 0.00540 -0.00459 -0.00387
Cl13 0.00008 -0.00021 0.00014
Cl14 -0.00023 0.00062 0.00020
Cl15 -0.00049 -0.00065 -0.00095
Cl16 -0.04374 -0.01981 -0.01806
Cl17 -0.00147 0.00012 -0.00053
Cl18 -0.04223 -0.02767 -0.01691
Au1 0.00139 -0.01776 0.00478
Au2 0.00066 0.00009 -0.00049
Au3 0.00031 -0.00002 0.00041
Au4 -0.00050 -0.00057 -0.00021
Au5 0.00019 0.00124 -0.00070
Au6 0.07439 0.08057 0.03330
F1 -0.00018 0.00051 -0.00052
F2 0.00072 -0.00175 0.00093
F3 -0.00017 -0.00079 0.00060
F4 0.00029 0.00053 -0.00034
F5 0.00004 0.00035 -0.00098
F6 0.00001 0.00095 -0.00024
F7 -0.00093 0.00001 0.00063
F8 0.00035 0.00054 0.00122
F9 -0.00033 -0.00094 0.00029
Tl1 0.00079 -0.00124 -0.00410
Tl2 -0.00117 0.00051 -0.00134
Tl3 0.00031 -0.00178 0.00003
Tl4 0.00054 0.00072 -0.00156
Tl5 0.00045 0.00084 0.00157
K1 -0.00014 -0.00055 0.00028
K2 0.00036 0.00068 0.00072
K3 -0.00017 -0.00146 -0.00035
K4 0.00078 0.00100 -0.00030
K5 -0.00004 0.00001 0.00042

Au6 moved by -0.00526 -0.00658 0.01241
Rb1 -0.00081 -0.00060 -0.00047
Rb2 0.00133 -0.00027 0.00029
Rb3 0.00050 -0.00038 -0.00005
Rb4 0.00032 0.00060 -0.00014
Rb5 0.00073 0.00151 -0.00137
Rb6 0.00048 0.00037 -0.00046
Cs1 -0.00074 -0.00012 0.00069
Cs2 -0.00036 -0.00092 0.00062
Cs3 -0.00059 0.00020 0.00153
Cs4 0.00127 0.00025 -0.00025
Cs5 0.00153 -0.00636 0.00209
Cl1 0.00059 0.00083 0.00063
Cl2 -0.00057 -0.00093 0.00111
Cl3 -0.00059 -0.00079 -0.00035
Cl4 0.00005 -0.00003 0.00074
Cl5 0.00051 -0.00045 0.00190
Cl6 0.00069 0.00080 0.00013
Cl7 0.00008 0.00008 -0.00042
Cl8 0.00007 -0.00007 -0.00021
Cl9 -0.00101 -0.00109 0.00026
Cl10 -0.00001 -0.00032 0.00034
Cl11 -0.00016 0.00014 -0.00012
Cl12 0.00086 -0.00077 0.00034
Cl13 0.00009 0.00009 0.00014
Cl14 -0.00015 0.00035 0.00007
Cl15 -0.00071 -0.00057 -0.00106
Cl16 -0.02043 -0.00665 0.00330
Cl17 -0.00141 0.00008 -0.00041
Cl18 -0.02617 -0.01264 0.00282
Au1 0.00124 -0.00735 0.00164
Au2 0.00070 0.00007 -0.00027
Au3 0.00028 -0.00004 0.00045
Au4 -0.00035 -0.00050 -0.00033
Au5 0.00025 0.00122 -0.00059
Au6 0.04281 0.03455 -0.01330
F1 -0.00027 0.00049 -0.00028
F2 0.00067 -0.00170 0.00095
F3 -0.00017 -0.00067 0.00055
F4 -0.00001 0.00048 -0.00013
F5 0.00011 0.00054 -0.00065
F6 -0.00012 0.00090 -0.00042
F7 -0.00089 -0.00008 0.00036
F8 0.00046 0.00056 0.00128
F9 -0.00028 -0.00113 0.00031
Tl1 -0.00071 0.00059 -0.00066
Tl2 -0.00107 0.00025 -0.00125
Tl3 0.00039 -0.00173 -0.00009
Tl4 0.00034 0.00086 -0.00146
Tl5 0.00033 0.00082 0.00129
K1 -0.00013 -0.00053 0.00030
K2 0.00034 0.00066 0.00065
K3 -0.00015 -0.00136 -0.00032
K4 0.00085 0.00066 -0.00017
K5 -0.00003 0.00012 0.00043

Au6 moved by 0.00526 0.00658 -0.01241
Rb1 -0.00105 -0.00016 0.00021
Rb2 0.00138 0.00005 0.00040
Rb3 0.00075 0.00015 -0.00059
Rb4 0.00012 -0.00058 -0.00032
Rb5 0.00011 0.00109 -0.00287
Rb6 0.00078 0.00073 -0.00060
Cs1 0.00012 -0.00002 0.00070
Cs2 -0.00017 -0.00116 0.00050
Cs3 0.00185 0.00084 -0.00074
Cs4 0.00016 -0.00040 -0.00040
Cs5 -0.00193 0.00536 -0.00323
Cl1 0.00019 0.00060 0.00066
Cl2 0.00136 0.00134 -0.00152
Cl3 -0.00047 -0.00068 -0.00005
Cl4 0.00032 0.00000 0.00121
Cl5 0.00033 -0.00096 0.00135
Cl6 0.00069 0.00070 -0.00015
Cl7 0.00006 -0.00006 -0.00041
Cl8 0.00003 -0.00035 -0.00009
Cl9 -0.00105 -0.00098 -0.00014
Cl10 0.00027 -0.00094 0.00049
Cl11 -0.00032 0.00026 -0.00019
Cl12 0.00079 -0.00122 0.00070
Cl13 0.00059 0.00069 0.00033
Cl14 -0.00012 -0.00004 0.00002
Cl15 -0.00083 -0.00068 -0.00162
Cl16 0.01850 0.01279 0.00217
Cl17 -0.00149 0.00006 -0.00100
Cl18 0.02341 0.01391 -0.00351
Au1 -0.00204 0.00652 -0.00049
Au2 0.00074 -0.00007 0.00014
Au3 0.00031 0.00016 0.00052
Au4 -0.00009 -0.00019 -0.00058
Au5 0.00049 0.00112 -0.00010
Au6 -0.04469 -0.03443 0.01429
F1 -0.00040 0.00065 0.00005
F2 0.00080 -0.00142 0.00125
F3 -0.00012 -0.00156 0.00026
F4 -0.00015 0.00062 -0.00011
F5 0.00013 0.00041 -0.00023
F6 -0.00004 0.00063 -0.00010
F7 -0.00079 -0.00019 -0.00013
F8 0.00033 0.00066 0.00121
F9 -0.00022 -0.00099 0.00037
Tl1 0.00080 -0.00260 -0.00624
Tl2 -0.00115 0.00132 -0.00115
Tl3 0.00040 -0.00194 -0.00005
Tl4 0.00015 0.00084 -0.00126
Tl5 0.00001 0.00080 0.00064
K1 -0.00029 -0.00030 0.00029
K2 0.00025 0.00043 0.00080
K3 -0.00004 -0.00149 -0.00009
K4 0.00121 0.00049 -0.00088
K5 0.00007 0.00021 0.00026

F1 moved by 0.01500 0.00001 0.00002
Rb1 -0.00091 -0.00020 0.00035
Rb2 0.00180 0.00032 0.00000
Rb3 0.00088 0.00047 -0.00015
Rb4 -0.00011 -0.00042 0.00030
Rb5 -0.00057 0.00059 -0.00210
Rb6 0.00084 0.00004 -0.00133
Cs1 -0.00043 -0.00036 0.00038
Cs2 0.00338 -0.00266 0.00228
Cs3 0.00406 0.00227 -0.00202
Cs4 0.00116 -0.00032 0.00026
Cs5 -0.00099 -0.00015 0.00021
Cl1 0.00043 0.00078 0.00060
Cl2 -0.00133 0.00114 0.00002
Cl3 -0.00107 -0.00002 -0.00005
Cl4 0.00023 -0.00003 0.00109
Cl5 0.00064 -0.00085 0.00170
Cl6 0.00046 0.00071 -0.00010
Cl7 -0.00017 0.00160 0.00000
Cl8 -0.00142 -0.00260 -0.00176
Cl9 0.00002 -0.00181 -0.00008
Cl10 0.00080 -0.00092 -0.00103
Cl11 0.00095 0.00076 0.00085
Cl12 0.00085 -0.00063 0.00027
Cl13 0.00198 0.00170 -0.00141
Cl14 -0.00073 -0.00043 0.00027
Cl15 -0.00055 -0.00058 -0.00129
Cl16 -0.00098 0.00300 0.00288
Cl17 -0.00021 -0.00053 -0.00059
Cl18 -0.00082 0.00069 -0.00134
Au1 -0.00016 -0.00023 0.00065
Au2 0.00065 0.00002 -0.00038
Au3 0.00007 -0.00073 0.00040
Au4 0.00004 -0.00043 -0.00071
Au5 0.00022 0.00122 -0.00053
Au6 -0.00100 -0.00008 0.00036
F1 -0.03086 -0.00496 0.01292
F2 0.00106 -0.00192 0.00161
F3 0.00036 -0.00092 0.00065
F4 -0.00137 -0.00078 0.00151
F5 0.00277 0.00122 -0.00185
F6 0.00011 0.00056 0.00015
F7 -0.00072 0.00083 -0.00009
F8 0.00126 0.00054 0.00137
F9 -0.00003 0.00023 0.00118
Tl1 0.00004 -0.00060 -0.00392
Tl2 -0.00139 0.00093 -0.00148
Tl3 0.01146 0.01214 0.00482
Tl4 0.00118 -0.00051 -0.00154
Tl5 0.01267 -0.00783 -0.01175
K1 -0.00120 -0.00028 0.00033
K2 -0.00175 0.00038 0.00071
K3 -0.00134 -0.00187 -0.00013
K4 0.00024 0.00114 -0.00200
K5 -0.00049 0.00038 -0.00049

F1 moved by -0.01500 -0.00001 -0.00002
Rb1 -0.00096 -0.00055 -0.00061
Rb2 0.00091 -0.00055 0.00069
Rb3 0.00037 -0.00069 -0.00048
Rb4 0.00056 0.00042 -0.00075
Rb5 0.00143 0.00204 -0.00210
Rb6 0.00043 0.00108 0.00028
Cs1 -0.00019 0.00020 0.00103
Cs2 -0.00434 0.00081 -0.00134
Cs3 -0.00289 -0.00131 0.00295
Cs4 0.00025 0.00016 -0.00094
Cs5 0.00066 -0.00098 -0.00132
Cl1 0.00035 0.00064 0.00068
Cl2 0.00212 -0.00071 -0.00043
Cl3 0.00003 -0.00145 -0.00036
Cl4 0.00012 0.00001 0.00085
Cl5 0.00020 -0.00055 0.00155
Cl6 0.00092 0.00079 0.00008
Cl7 0.00032 -0.00158 -0.00083
Cl8 0.00153 0.00219 0.00149
Cl9 -0.00211 -0.00025 0.00020
Cl10 -0.00053 -0.00034 0.00187
Cl11 -0.00146 -0.00036 -0.00117
Cl12 0.00086 -0.00139 0.00072
Cl13 -0.00128 -0.00091 0.00184
Cl14 0.00046 0.00073 -0.00018
Cl15 -0.00100 -0.00066 -0.00138
Cl16 -0.00140 0.00286 0.00275
Cl17 -0.00269 0.00066 -0.00083
Cl18 -0.00171 0.00068 0.00059
Au1 -0.00072 -0.00030 0.00053
Au2 0.00079 -0.00003 0.00027
Au3 0.00053 0.00085 0.00057
Au4 -0.00049 -0.00025 -0.00020
Au5 0.00052 0.00111 -0.00015
Au6 -0.00064 0.00024 0.00052
F1 0.03047 0.00583 -0.01270
F2 0.00039 -0.00119 0.00055
F3 -0.00066 -0.00132 0.00017
F4 0.00120 0.00190 -0.00178
F5 -0.00256 -0.00029 0.00099
F6 -0.00028 0.00098 -0.00068
F7 -0.00096 -0.00112 0.00032
F8 -0.00052 0.00071 0.00111
F9 -0.00047 -0.00237 -0.00051
Tl1 0.00011 -0.00144 -0.00299
Tl2 -0.00083 0.00065 -0.00092
Tl3 -0.01063 -0.01547 -0.00472
Tl4 -0.00070 0.00221 -0.00118
Tl5 -0.01216 0.00916 0.01310
K1 0.00079 -0.00056 0.00026
K2 0.00237 0.00071 0.00074
K3 0.00117 -0.00096 -0.00027
K4 0.00181 0.00003 0.00095
K5 0.00055 -0.00006 0.00120

F1 moved by -0.00004 0.01500 0.00002
Rb1 -0.00073 -0.00096 -0.00059
Rb2 0.00185 -0.00247 0.00074
Rb3 0.00146 0.00007 -0.00168
Rb4 0.00060 0.00012 -0.00019
Rb5 0.00012 0.00125 -0.00199
Rb6 -0.00007 0.00043 -0.00129
Cs1 -0.00074 -0.00079 0.00033
Cs2 -0.00297 0.00207 -0.00019
Cs3 0.00287 0.00493 -0.00231
Cs4 0.00059 -0.00115 0.00153
Cs5 -0.00059 -0.00018 -0.00107
Cl1 0.00108 0.00100 0.00143
Cl2 0.00163 -0.00084 0.00025
Cl3 -0.00069 0.00085 -0.00078
Cl4 0.00016 -0.00001 0.00093
Cl5 0.00035 -0.00037 0.00157
Cl6 0.00037 0.00221 -0.00018
Cl7 0.00053 0.00294 -0.00034
Cl8 -0.00281 -0.00034 0.00180
Cl9 -0.00104 -0.00075 -0.00036
Cl10 -0.00094 -0.00004 0.00265
Cl11 -0.00060 -0.00022 -0.00044
Cl12 0.00081 -0.00069 0.00054
Cl13 0.00055 -0.00407 -0.00262
Cl14 0.00022 0.00088 0.00015
Cl15 -0.00060 -0.00026 -0.00145
Cl16 -0.00098 0.00281 0.00277
Cl17 -0.00327 0.00037 -0.00194
Cl18 -0.00092 0.00059 -0.00132
Au1 -0.00049 -0.00019 0.00049
Au2 0.00081 -0.00009 0.00026
Au3 0.00040 -0.00214 0.00050
Au4 -0.00045 -0.00031 -0.00048
Au5 0.00037 0.00101 -0.00018
Au6 -0.00093 0.00014 0.00033
F1 -0.00607 -0.04087 -0.01655
F2 0.00106 -0.00217 0.00164
F3 0.00003 -0.00058 0.00074
F4 -0.00143 -0.00528 0.00295
F5 0.00021 -0.00082 0.00001
F6 -0.00020 0.00087 0.00069
F7 -0.00083 0.00289 -0.00058
F8 0.00580 -0.00258 0.00193
F9 0.00005 0.00221 0.00253
Tl1 -0.00021 -0.00090 -0.00353
Tl2 -0.00131 0.00039 -0.00161
Tl3 0.01016 0.03021 0.00809
Tl4 0.00221 -0.00252 -0.00191
Tl5 -0.00397 0.01305 0.00938
K1 0.00090 -0.00089 -0.00012
K2 0.00031 0.00161 0.00143
K3 -0.00293 -0.00335 -0.00011
K4 0.00151 0.00233 0.00043
K5 -0.00124 0.00062 -0.00229

F1 moved by 0.00004 -0.01500 -0.00002
Rb1 -0.00114 0.00021 0.00033
Rb2 0.00084 0.00224 -0.00004
Rb3 -0.00020 -0.00028 0.00103
Rb4 -0.00015 -0.00011 -0.00027
Rb5 0.00074 0.00135 -0.00221
Rb6 0.00133 0.00067 0.00023
Cs1 0.00011 0.00062 0.00106
Cs2 0.00232 -0.00412 0.00127
Cs3 -0.00176 -0.00394 0.00327
Cs4 0.00082 0.00098 -0.00219
Cs5 0.00024 -0.00094 -0.00004
Cl1 -0.00030 0.00042 -0.00013
Cl2 -0.00085 0.00127 -0.00065
Cl3 -0.00035 -0.00230 0.00038
Cl4 0.00018 -0.00001 0.00101
Cl5 0.00049 -0.00104 0.00167
Cl6 0.00101 -0.00073 0.00016
Cl7 -0.00040 -0.00297 -0.00049
Cl8 0.00289 -0.00009 -0.00209
Cl9 -0.00102 -0.00132 0.00047
Cl10 0.00120 -0.00123 -0.00182
Cl11 0.00012 0.00063 0.00014
Cl12 0.00089 -0.00133 0.00045
Cl13 0.00014 0.00486 0.00310
Cl14 -0.00048 -0.00057 -0.00006
Cl15 -0.00094 -0.00099 -0.00123
Cl16 -0.00140 0.00305 0.00286
Cl17 0.00036 -0.00023 0.00052
Cl18 -0.00161 0.00078 0.00057
Au1 -0.00038 -0.00034 0.00069
Au2 0.00063 0.00008 -0.00037
Au3 0.00018 0.00227 0.00046
Au4 0.00000 -0.00036 -0.00042
Au5 0.00036 0.00133 -0.00050
Au6 -0.00071 0.00002 0.00055
F1 0.00448 0.04065 0.01562
F2 0.00041 -0.00095 0.00054
F3 -0.00033 -0.00164 0.00008
F4 0.00123 0.00630 -0.00319
F5 0.00004 0.00176 -0.00090
F6 0.00003 0.00066 -0.00121
F7 -0.00085 -0.00313 0.00080
F8 -0.00495 0.00375 0.00055
F9 -0.00054 -0.00429 -0.00182
Tl1 0.00035 -0.00113 -0.00339
Tl2 -0.00092 0.00118 -0.00078
Tl3 -0.00849 -0.03225 -0.00726
Tl4 -0.00169 0.00418 -0.00081
Tl5 0.00456 -0.01155 -0.00788
K1 -0.00131 0.00005 0.00071
K2 0.00029 -0.00051 0.00003
K3 0.00270 0.00048 -0.00029
K4 0.00055 -0.00116 -0.00147
K5 0.00127 -0.00028 0.00295

F1 moved by -0.00526 -0.00658 0.01241
Rb1 -0.00079 -0.00052 -0.00059
Rb2 0.00068 -0.00014 0.00153
Rb3 0.00076 -0.00123 -0.00152
Rb4 0.00058 0.00079 -0.00146
Rb5 0.00149 0.00180 -0.00177
Rb6 0.00021 0.00033 -0.00017
Cs1 -0.00058 0.00017 0.00043
Cs2 0.00107 -0.00245 0.00307
Cs3 -0.00497 -0.00510 0.01007
Cs4 0.00060 0.00064 -0.00040
Cs5 0.00046 -0.00106 -0.00104
Cl1 0.00061 0.00081 0.00096
Cl2 0.00077 -0.00025 0.00102
Cl3 0.00040 -0.00248 0.00022
Cl4 0.00024 -0.00014 0.00139
Cl5 0.00026 -0.00054 0.00158
Cl6 0.00073 0.00042 -0.00005
Cl7 0.00021 -0.00157 -0.00124
Cl8 -0.00009 0.00228 0.00069
Cl9 -0.00118 -0.00111 0.00004
Cl10 -0.00078 -0.00021 0.00245
Cl11 -0.00061 0.00009 -0.00016
Cl12 0.00031 -0.00182 0.00124
Cl13 -0.00210 -0.00165 0.00143
Cl14 0.00051 0.00094 -0.00019
Cl15 -0.00089 -0.00069 -0.00141
Cl16 -0.00122 0.00271 0.00296
Cl17 -0.00276 0.00048 -0.00319
Cl18 -0.00221 0.00054 0.00141
Au1 0.00015 -0.00006 -0.00022
Au2 0.00076 0.00008 -0.00027
Au3 0.00031 0.00099 0.00029
Au4 -0.00050 -0.00029 -0.00013
Au5 0.00043 0.00116 -0.00016
Au6 -0.00047 0.00045 0.00063
F1 0.02338 0.00766 -0.03464
F2 0.00091 -0.00149 0.00146
F3 -0.00057 -0.00104 0.00005
F4 0.00249 0.00548 0.00150
F5 -0.00152 0.00109 -0.00115
F6 -0.00013 0.00114 -0.00019
F7 -0.00080 -0.00018 0.00000
F8 0.00018 0.00107 0.00093
F9 -0.00017 -0.00153 0.00019
Tl1 -0.00003 -0.00103 -0.00378
Tl2 -0.00097 0.00068 -0.00107
Tl3 -0.00614 -0.01423 0.00087
Tl4 -0.00007 0.00145 -0.00148
Tl5 -0.01001 0.00898 0.01899
K1 0.00099 -0.00098 0.00026
K2 0.00110 0.00055 0.00137
K3 0.00002 -0.00134 -0.00021
K4 -0.00098 0.00073 -0.00099
K5 -0.00009 -0.00037 0.00046

F1 moved by 0.00526 0.00658 -0.01241
Rb1 -0.00108 -0.00023 0.00034
Rb2 0.00203 -0.00008 -0.00084
Rb3 0.00048 0.00099 0.00088
Rb4 -0.00014 -0.00077 0.00100
Rb5 -0.00061 0.00082 -0.00243
Rb6 0.00106 0.00077 -0.00089
Cs1 -0.00003 -0.00033 0.00097
Cs2 -0.00160 0.00036 -0.00194
Cs3 0.00569 0.00566 -0.00842
Cs4 0.00081 -0.00080 -0.00030
Cs5 -0.00079 -0.00007 -0.00006
Cl1 0.00016 0.00061 0.00033
Cl2 0.00002 0.00067 -0.00143
Cl3 -0.00143 0.00099 -0.00062
Cl4 0.00011 0.00011 0.00056
Cl5 0.00058 -0.00087 0.00167
Cl6 0.00065 0.00106 0.00003
Cl7 -0.00008 0.00159 0.00040
Cl8 0.00021 -0.00268 -0.00100
Cl9 -0.00089 -0.00096 0.00008
Cl10 0.00106 -0.00105 -0.00162
Cl11 0.00013 0.00032 -0.00014
Cl12 0.00139 -0.00022 -0.00025
Cl13 0.00285 0.00245 -0.00100
Cl14 -0.00078 -0.00064 0.00029
Cl15 -0.00066 -0.00056 -0.00127
Cl16 -0.00117 0.00315 0.00267
Cl17 -0.00013 -0.00033 0.00180
Cl18 -0.00035 0.00083 -0.00212
Au1 -0.00102 -0.00047 0.00140
Au2 0.00068 -0.00008 0.00014
Au3 0.00028 -0.00087 0.00067
Au4 0.00006 -0.00039 -0.00077
Au5 0.00031 0.00117 -0.00053
Au6 -0.00116 -0.00028 0.00025
F1 -0.02416 -0.00537 0.03427
F2 0.00055 -0.00161 0.00071
F3 0.00027 -0.00119 0.00077
F4 -0.00260 -0.00432 -0.00172
F5 0.00174 -0.00013 0.00025
F6 -0.00003 0.00040 -0.00034
F7 -0.00088 -0.00012 0.00023
F8 0.00056 0.00018 0.00153
F9 -0.00033 -0.00062 0.00047
Tl1 0.00018 -0.00101 -0.00315
Tl2 -0.00126 0.00090 -0.00133
Tl3 0.00688 0.01043 -0.00089
Tl4 0.00054 0.00028 -0.00123
Tl5 0.01088 -0.00799 -0.01787
K1 -0.00142 0.00015 0.00033
K2 -0.00050 0.00053 0.00008
K3 -0.00019 -0.00149 -0.00020
K4 0.00302 0.00043 -0.00005
K5 0.00014 0.00069 0.00026

F2 moved by 0.01500 0.00001 0.00002
Rb1 -0.00109 -0.00075 0.00006
Rb2 0.00119 -0.00021 0.00002
Rb3 -0.00152 0.00035 -0.00013
Rb4 -0.00024 -0.00027 -0.00024
Rb5 0.00050 0.00168 -0.00159
Rb6 0.00128 0.00080 -0.00039
Cs1 0.00021 0.00021 0.00088
Cs2 -0.00046 -0.00093 0.00056
Cs3 -0.00054 0.00038 0.00028
Cs4 0.00044 0.00001 -0.00074
Cs5 0.00853 0.00287 -0.00467
Cl1 -0.00077 0.00124 0.00076
Cl2 0.00046 -0.00013 -0.00002
Cl3 -0.00023 -0.00001 -0.00011
Cl4 0.00161 0.00233 -0.00270
Cl5 0.00063 -0.00070 0.00154
Cl6 0.00072 0.00117 0.00042
Cl7 0.00005 0.00008 -0.00035
Cl8 0.00200 0.00008 -0.00039
Cl9 -0.00136 -0.00083 -0.00086
Cl10 0.00054 -0.00053 0.00035
Cl11 -0.00048 0.00013 -0.00026
Cl12 0.00118 -0.00117 0.00023
Cl13 0.00047 0.00050 0.00041
Cl14 0.00079 0.00103 0.00109
Cl15 -0.00091 -0.00068 -0.00158
Cl16 -0.00136 0.00020 0.00215
Cl17 -0.00170 0.00028 0.00000
Cl18 -0.00069 0.00067 -0.00019
Au1 -0.00055 -0.00029 0.00064
Au2 0.00090 -0.00006 0.00196
Au3 0.00032 -0.00013 0.00041
Au4 -0.00061 -0.00076 -0.00006
Au5 0.00054 0.00113 -0.00024
Au6 -0.00087 0.00010 0.00034
F1 0.00000 0.00089 0.00042
F2 -0.02993 0.01574 -0.01380
F3 -0.00020 -0.00163 0.00001
F4 0.00274 -0.00047 0.00252
F5 0.00045 -0.00052 -0.00211
F6 0.00059 -0.00007 -0.00259
F7 -0.00074 -0.00021 0.00031
F8 -0.00143 0.00001 0.00275
F9 0.00057 -0.00320 0.00113
Tl1 0.00729 -0.01196 0.00975
Tl2 -0.00076 0.00083 0.00109
Tl3 -0.00053 -0.00108 -0.00174
Tl4 -0.00044 0.00110 -0.00166
Tl5 -0.00005 0.00070 0.00044
K1 -0.00047 -0.00014 0.00046
K2 0.00094 0.00053 0.00102
K3 0.00039 -0.00110 -0.00055
K4 0.00536 0.00163 0.00180
K5 0.00727 -0.00888 0.00318

F2 moved by -0.01500 -0.00001 -0.00002
Rb1 -0.00078 -0.00001 -0.00032
Rb2 0.00152 -0.00002 0.00067
Rb3 0.00279 -0.00058 -0.00051
Rb4 0.00068 0.00027 -0.00021
Rb5 0.00036 0.00094 -0.00261
Rb6 -0.00002 0.00031 -0.00067
Cs1 -0.00083 -0.00038 0.00052
Cs2 -0.00006 -0.00115 0.00056
Cs3 0.00174 0.00065 0.00054
Cs4 0.00099 -0.00017 0.00007
Cs5 -0.00843 -0.00377 0.00322
Cl1 0.00154 0.00019 0.00053
Cl2 0.00032 0.00057 -0.00038
Cl3 -0.00081 -0.00146 -0.00029
Cl4 -0.00132 -0.00240 0.00470
Cl5 0.00022 -0.00071 0.00171
Cl6 0.00066 0.00031 -0.00046
Cl7 0.00010 -0.00005 -0.00048
Cl8 -0.00188 -0.00050 0.00009
Cl9 -0.00071 -0.00123 0.00098
Cl10 -0.00027 -0.00074 0.00048
Cl11 0.00000 0.00027 -0.00005
Cl12 0.00052 -0.00086 0.00075
Cl13 0.00021 0.00028 0.00006
Cl14 -0.00105 -0.00072 -0.00098
Cl15 -0.00064 -0.00056 -0.00110
Cl16 -0.00106 0.00566 0.00349
Cl17 -0.00119 -0.00014 -0.00141
Cl18 -0.00185 0.00069 -0.00055
Au1 -0.00032 -0.00024 0.00054
Au2 0.00053 0.00005 -0.00209
Au3 0.00027 0.00026 0.00056
Au4 0.00017 0.00008 -0.00085
Au5 0.00020 0.00121 -0.00046
Au6 -0.00074 0.00006 0.00054
F1 -0.00067 0.00024 -0.00065
F2 0.03142 -0.01944 0.01673
F3 -0.00009 -0.00061 0.00081
F4 -0.00293 0.00158 -0.00279
F5 -0.00020 0.00145 0.00121
F6 -0.00075 0.00161 0.00209
F7 -0.00094 -0.00006 -0.00009
F8 0.00222 0.00120 -0.00025
F9 -0.00108 0.00109 -0.00045
Tl1 -0.00742 0.01004 -0.01681
Tl2 -0.00147 0.00075 -0.00351
Tl3 0.00131 -0.00259 0.00161
Tl4 0.00094 0.00059 -0.00106
Tl5 0.00039 0.00092 0.00148
K1 0.00005 -0.00070 0.00013
K2 -0.00034 0.00056 0.00043
K3 -0.00059 -0.00175 0.00014
K4 -0.00338 -0.00056 -0.00303
K5 -0.00729 0.00960 -0.00261

F2 moved by -0.00004 0.01500 0.00002
Rb1 -0.00135 -0.00101 0.00036
Rb2 0.00132 -0.00021 0.00013
Rb3 0.00197 0.00058 -0.00078
Rb4 0.00020 -0.00044 -0.00019
Rb5 0.00066 0.00152 -0.00282
Rb6 0.00054 -0.00081 -0.00199
Cs1 -0.00059 -0.00186 0.00050
Cs2 -0.00053 -0.00183 0.00180
Cs3 0.00069 0.00115 0.00022
Cs4 0.00169 0.00032 0.00048
Cs5 0.00015 0.00211 -0.00030
Cl1 0.00183 0.00320 0.00039
Cl2 0.00016 0.00121 -0.00023
Cl3 -0.00027 -0.00023 0.00005
Cl4 0.00233 0.00001 -0.00005
Cl5 0.00046 -0.00103 0.00186
Cl6 0.00057 -0.00053 -0.00228
Cl7 0.00003 -0.00022 -0.00016
Cl8 0.00062 0.00009 -0.00065
Cl9 -0.00090 -0.00087 -0.00084
Cl10 0.00013 -0.00023 0.00041
Cl11 -0.00012 0.00082 -0.00016
Cl12 0.00052 -0.00059 0.00074
Cl13 0.00038 0.00069 -0.00025
Cl14 0.00077 -0.00013 0.00139
Cl15 -0.00069 -0.00036 -0.00128
Cl16 -0.00492 0.00906 0.00530
Cl17 -0.00152 0.00000 -0.00027
Cl18 -0.00191 0.00028 -0.00033
Au1 -0.00016 -0.00048 0.00053
Au2 0.00104 -0.00018 0.00061
Au3 0.00039 0.00089 0.00022
Au4 -0.00051 -0.00069 -0.00039
Au5 0.00018 0.00127 -0.00041
Au6 0.00058 0.00028 0.00098
F1 -0.00070 -0.00005 -0.00052
F2 0.01855 -0.06890 0.04227
F3 -0.00010 -0.00153 0.00084
F4 -0.00138 -0.00112 -0.00152
F5 0.00064 -0.00055 -0.00186
F6 -0.00176 0.00072 0.00375
F7 -0.00103 0.00000 -0.00056
F8 -0.00033 0.00017 -0.00286
F9 -0.00218 0.00286 -0.00121
Tl1 -0.01054 0.03252 -0.04048
Tl2 -0.00121 0.00271 -0.00413
Tl3 0.00149 -0.00152 0.00140
Tl4 0.00142 -0.00014 -0.00056
Tl5 0.00024 0.00062 0.00116
K1 0.00005 -0.00076 -0.00024
K2 0.00015 0.00076 0.00153
K3 -0.00027 -0.00257 0.00128
K4 0.00342 0.00692 0.00399
K5 -0.01018 0.01806 -0.00486

F2 moved by 0.00004 -0.01500 -0.00002
Rb1 -0.00052 0.00025 -0.00062
Rb2 0.00139 -0.00002 0.00056
Rb3 -0.00071 -0.00078 0.00014
Rb4 0.00024 0.00044 -0.00026
Rb5 0.00020 0.00109 -0.00138
Rb6 0.00073 0.00190 0.00091
Cs1 -0.00003 0.00168 0.00090
Cs2 0.00002 -0.00024 -0.00069
Cs3 0.00050 -0.00012 0.00059
Cs4 -0.00029 -0.00048 -0.00115
Cs5 -0.00045 -0.00323 -0.00082
Cl1 -0.00103 -0.00177 0.00088
Cl2 0.00063 -0.00078 -0.00018
Cl3 -0.00077 -0.00122 -0.00045
Cl4 -0.00200 -0.00003 0.00198
Cl5 0.00038 -0.00038 0.00138
Cl6 0.00081 0.00203 0.00228
Cl7 0.00011 0.00025 -0.00067
Cl8 -0.00053 -0.00051 0.00035
Cl9 -0.00117 -0.00120 0.00096
Cl10 0.00013 -0.00104 0.00042
Cl11 -0.00037 -0.00040 -0.00015
Cl12 0.00119 -0.00143 0.00024
Cl13 0.00030 0.00009 0.00072
Cl14 -0.00104 0.00043 -0.00129
Cl15 -0.00086 -0.00088 -0.00141
Cl16 0.00265 -0.00340 0.00024
Cl17 -0.00137 0.00014 -0.00113
Cl18 -0.00062 0.00109 -0.00042
Au1 -0.00072 -0.00005 0.00065
Au2 0.00041 0.00017 -0.00072
Au3 0.00020 -0.00078 0.00075
Au4 0.00007 0.00000 -0.00053
Au5 0.00056 0.00106 -0.00028
Au6 -0.00222 -0.00014 -0.00010
F1 0.00003 0.00118 0.00030
F2 -0.01677 0.06577 -0.04136
F3 -0.00019 -0.00071 -0.00001
F4 0.00122 0.00218 0.00130
F5 -0.00041 0.00150 0.00098
F6 0.00158 0.00081 -0.00425
F7 -0.00065 -0.00027 0.00078
F8 0.00113 0.00102 0.00534
F9 0.00166 -0.00492 0.00186
Tl1 0.01117 -0.03548 0.03558
Tl2 -0.00102 -0.00112 0.00172
Tl3 -0.00069 -0.00213 -0.00154
Tl4 -0.00092 0.00183 -0.00215
Tl5 0.00009 0.00100 0.00075
K1 -0.00046 -0.00008 0.00083
K2 0.00044 0.00033 -0.00009
K3 0.00007 -0.00029 -0.00166
K4 -0.00149 -0.00579 -0.00525
K5 0.00938 -0.01655 0.00512

F2 moved by -0.00526 -0.00658 0.01241
Rb1 -0.00047 0.00061 -0.00080
Rb2 0.00124 -0.00048 0.00014
Rb3 0.00037 -0.00064 0.00086
Rb4 0.00051 0.00053 0.00003
Rb5 0.00070 0.00038 -0.00239
Rb6 0.00045 0.00083 0.00049
Cs1 -0.00027 0.00094 0.00121
Cs2 0.00023 0.00028 -0.00166
Cs3 0.00042 -0.00029 0.00049
Cs4 -0.00073 -0.00031 -0.00128
Cs5 -0.00413 -0.00382 0.00257
Cl1 -0.00026 -0.00184 0.00005
Cl2 0.00114 -0.00107 -0.00063
Cl3 -0.00024 -0.00027 -0.00055
Cl4 -0.00361 -0.00128 0.00220
Cl5 0.00014 -0.00031 0.00145
Cl6 0.00098 0.00204 0.00275
Cl7 0.00019 0.00061 -0.00043
Cl8 -0.00165 -0.00101 0.00060
Cl9 -0.00124 -0.00154 0.00179
Cl10 0.00014 -0.00074 0.00024
Cl11 -0.00052 -0.00042 -0.00005
Cl12 0.00092 -0.00120 0.00038
Cl13 0.00033 -0.00008 0.00091
Cl14 0.00032 0.00113 -0.00110
Cl15 -0.00080 -0.00072 -0.00083
Cl16 -0.00125 0.00367 -0.00036
Cl17 -0.00139 0.00077 0.00032
Cl18 -0.00113 0.00098 -0.00093
Au1 -0.00071 -0.00018 0.00100
Au2 0.00064 0.00038 -0.00148
Au3 0.00025 -0.00095 0.00071
Au4 -0.00016 -0.00046 -0.00006
Au5 0.00017 0.00104 -0.00038
Au6 -0.00022 0.00012 0.00068
F1 0.00015 0.00117 0.00068
F2 -0.00960 0.05772 -0.07101
F3 -0.00040 0.00077 0.00079
F4 0.00214 0.00055 0.00031
F5 -0.00126 0.00186 0.00249
F6 0.00020 0.00181 -0.00298
F7 -0.00078 -0.00031 0.00105
F8 0.00262 -0.00202 0.00708
F9 0.00121 -0.00365 0.00126
Tl1 0.01425 -0.04634 0.05510
Tl2 -0.00054 -0.00197 -0.00075
Tl3 -0.00122 -0.00158 -0.00184
Tl4 -0.00068 0.00160 -0.00215
Tl5 -0.00015 0.00095 0.00032
K1 0.00001 -0.00057 0.00041
K2 0.00067 0.00066 -0.00135
K3 -0.00010 0.00018 -0.00152
K4 0.00003 -0.00133 0.00176
K5 0.00308 -0.00615 0.00440

F2 moved by 0.00526 0.00658 -0.01241
Rb1 -0.00140 -0.00138 0.00054
Rb2 0.00147 0.00025 0.00054
Rb3 0.00086 0.00042 -0.00151
Rb4 -0.00007 -0.00053 -0.00048
Rb5 0.00017 0.00224 -0.00182
Rb6 0.00082 0.00029 -0.00154
Cs1 -0.00035 -0.00111 0.00019
Cs2 -0.00075 -0.00234 0.00276
Cs3 0.00076 0.00132 0.00032
Cs4 0.00212 0.00013 0.00060
Cs5 0.00433 0.00290 -0.00399
Cl1 0.00102 0.00327 0.00125
Cl2 -0.00034 0.00149 0.00021
Cl3 -0.00079 -0.00118 0.00015
Cl4 0.00387 0.00123 -0.00025
Cl5 0.00071 -0.00109 0.00179
Cl6 0.00040 -0.00053 -0.00275
Cl7 -0.00005 -0.00058 -0.00040
Cl8 0.00178 0.00060 -0.00090
Cl9 -0.00083 -0.00052 -0.00168
Cl10 0.00012 -0.00053 0.00060
Cl11 0.00003 0.00082 -0.00026
Cl12 0.00078 -0.00082 0.00060
Cl13 0.00035 0.00086 -0.00044
Cl14 -0.00061 -0.00084 0.00119
Cl15 -0.00074 -0.00053 -0.00185
Cl16 -0.00119 0.00224 0.00598
Cl17 -0.00151 -0.00063 -0.00171
Cl18 -0.00140 0.00039 0.00018
Au1 -0.00017 -0.00035 0.00019
Au2 0.00082 -0.00038 0.00137
Au3 0.00034 0.00106 0.00026
Au4 -0.00028 -0.00022 -0.00087
Au5 0.00057 0.00130 -0.00031
Au6 -0.00141 0.00005 0.00023
F1 -0.00081 -0.00004 -0.00090
F2 0.00952 -0.05827 0.06996
F3 0.00010 -0.00300 0.00003
F4 -0.00227 0.00053 -0.00050
F5 0.00150 -0.00094 -0.00339
F6 -0.00034 -0.00029 0.00243
F7 -0.00090 0.00005 -0.00082
F8 -0.00188 0.00327 -0.00465
F9 -0.00170 0.00151 -0.00058
Tl1 -0.01273 0.04130 -0.05837
Tl2 -0.00170 0.00354 -0.00159
Tl3 0.00201 -0.00207 0.00168
Tl4 0.00117 0.00010 -0.00057
Tl5 0.00048 0.00068 0.00159
K1 -0.00043 -0.00026 0.00018
K2 -0.00007 0.00043 0.00281
K3 -0.00010 -0.00304 0.00111
K4 0.00196 0.00246 -0.00290
K5 -0.00323 0.00671 -0.00372

F3 moved by 0.01500 0.00001 0.00002
Rb1 -0.00080 -0.00045 -0.00034
Rb2 -0.00019 -0.00010 0.00054
Rb3 0.00055 -0.00069 -0.00103
Rb4 0.00027 0.00041 -0.00034
Rb5 0.00192 0.00132 -0.00283
Rb6 0.00875 0.00430 -0.00601
Cs1 -0.00018 -0.00036 0.00113
Cs2 -0.00014 -0.00135 0.00043
Cs3 0.00051 0.00005 -0.00012
Cs4 0.00015 -0.00020 -0.00033
Cs5 -0.00015 -0.00042 -0.00041
Cl1 0.00086 0.00063 -0.00062
Cl2 0.00089 0.00051 -0.00026
Cl3 -0.00022 -0.00077 -0.00020
Cl4 -0.00022 -0.00057 0.00007
Cl5 0.00087 0.00024 0.00203
Cl6 0.00056 0.00044 -0.00022
Cl7 0.00645 -0.00002 0.00247
Cl8 0.00014 -0.00016 0.00005
Cl9 -0.00136 -0.00107 0.00047
Cl10 0.00135 -0.00054 0.00116
Cl11 -0.00174 -0.00071 0.00012
Cl12 0.00070 -0.00104 0.00056
Cl13 0.00051 0.00032 0.00032
Cl14 0.00049 0.00005 -0.00026
Cl15 -0.00121 -0.00017 -0.00225
Cl16 -0.00130 0.00288 0.00261
Cl17 0.00099 -0.00099 -0.00201
Cl18 -0.00123 0.00073 -0.00029
Au1 -0.00051 -0.00021 0.00074
Au2 0.00062 -0.00075 0.00008
Au3 0.00111 0.00113 0.00096
Au4 -0.00081 -0.00082 -0.00029
Au5 0.00107 0.00153 -0.00035
Au6 -0.00075 0.00011 0.00046
F1 0.00018 0.00075 -0.00030
F2 0.00068 -0.00151 0.00079
F3 -0.03538 0.00683 -0.00532
F4 0.00003 0.00066 -0.00004
F5 -0.00055 0.00021 -0.00038
F6 -0.00282 0.00332 0.00290
F7 0.00009 -0.00005 -0.00021
F8 0.00041 0.00042 0.00109
F9 -0.00009 -0.00122 0.00042
Tl1 -0.00024 -0.00088 -0.00308
Tl2 0.00287 -0.00592 -0.00208
Tl3 0.00016 -0.00183 -0.00012
Tl4 -0.00027 0.00104 -0.00149
Tl5 -0.00124 0.00100 0.00083
K1 0.01667 -0.00672 0.00930
K2 0.00051 0.00160 0.00093
K3 -0.00015 -0.00193 0.00023
K4 0.00083 0.00075 0.00001
K5 0.00036 0.00024 0.00046

F3 moved by -0.01500 -0.00001 -0.00002
Rb1 -0.00106 -0.00031 0.00009
Rb2 0.00290 -0.00012 0.00014
Rb3 0.00069 0.00048 0.00039
Rb4 0.00016 -0.00042 -0.00011
Rb5 -0.00106 0.00126 -0.00152
Rb6 -0.00715 -0.00297 0.00452
Cs1 -0.00044 0.00019 0.00027
Cs2 -0.00038 -0.00073 0.00069
Cs3 0.00069 0.00098 0.00092
Cs4 0.00126 0.00004 -0.00034
Cs5 -0.00019 -0.00069 -0.00069
Cl1 -0.00008 0.00079 0.00190
Cl2 -0.00010 -0.00007 -0.00015
Cl3 -0.00083 -0.00070 -0.00019
Cl4 0.00058 0.00056 0.00189
Cl5 -0.00005 -0.00167 0.00120
Cl6 0.00081 0.00106 0.00019
Cl7 -0.00609 0.00007 -0.00320
Cl8 -0.00004 -0.00027 -0.00036
Cl9 -0.00071 -0.00099 -0.00036
Cl10 -0.00111 -0.00072 -0.00034
Cl11 0.00126 0.00111 -0.00041
Cl12 0.00100 -0.00098 0.00042
Cl13 0.00018 0.00047 0.00015
Cl14 -0.00076 0.00025 0.00035
Cl15 -0.00032 -0.00108 -0.00042
Cl16 -0.00108 0.00299 0.00303
Cl17 -0.00391 0.00115 0.00063
Cl18 -0.00131 0.00064 -0.00046
Au1 -0.00037 -0.00032 0.00045
Au2 0.00082 0.00075 -0.00020
Au3 -0.00049 -0.00100 0.00002
Au4 0.00037 0.00014 -0.00062
Au5 -0.00033 0.00082 -0.00033
Au6 -0.00089 0.00005 0.00042
F1 -0.00085 0.00039 0.00008
F2 0.00078 -0.00160 0.00139
F3 0.03563 -0.01002 0.00722
F4 -0.00019 0.00044 -0.00019
F5 0.00078 0.00071 -0.00050
F6 0.00272 -0.00177 -0.00337
F7 -0.00177 -0.00023 0.00044
F8 0.00038 0.00080 0.00139
F9 -0.00041 -0.00090 0.00026
Tl1 0.00041 -0.00117 -0.00387
Tl2 -0.00525 0.00770 -0.00023
Tl3 0.00063 -0.00183 -0.00002
Tl4 0.00075 0.00066 -0.00123
Tl5 0.00158 0.00060 0.00109
K1 -0.01810 0.00641 -0.00948
K2 0.00008 -0.00051 0.00052
K3 -0.00005 -0.00092 -0.00063
K4 0.00121 0.00042 -0.00107
K5 -0.00030 0.00009 0.00022

F3 moved by -0.00004 0.01500 0.00002
Rb1 -0.00081 -0.00040 0.00057
Rb2 0.00124 0.00094 0.00041
Rb3 0.00004 0.00065 -0.00078
Rb4 0.00024 -0.00127 -0.00011
Rb5 0.00086 0.00354 -0.00072
Rb6 0.00023 0.00339 0.00035
Cs1 -0.00054 -0.00053 0.00177
Cs2 -0.00102 -0.00325 0.00031
Cs3 0.00004 0.00025 -0.00045
Cs4 0.00069 -0.00037 -0.00032
Cs5 0.00025 -0.00084 -0.00123
Cl1 0.00082 0.00047 -0.00075
Cl2 0.00071 0.00096 -0.00067
Cl3 -0.00055 -0.00065 0.00006
Cl4 0.00155 0.00225 0.00378
Cl5 0.00131 -0.00149 0.00217
Cl6 -0.00030 0.00084 -0.00101
Cl7 0.00158 -0.00259 0.00026
Cl8 0.00014 0.00007 -0.00003
Cl9 -0.00103 0.00027 -0.00152
Cl10 -0.00070 -0.00093 -0.00017
Cl11 -0.00097 0.00515 -0.00263
Cl12 0.00091 -0.00107 0.00068
Cl13 0.00052 0.00154 0.00022
Cl14 -0.00041 -0.00093 0.00025
Cl15 -0.00105 -0.00104 -0.00265
Cl16 -0.00158 0.00358 0.00475
Cl17 -0.00400 0.00005 0.00040
Cl18 -0.00118 0.00085 -0.00011
Au1 -0.00048 -0.00038 0.00083
Au2 0.00087 -0.00021 -0.00030
Au3 0.00002 0.00250 0.00044
Au4 0.00004 0.00013 -0.00085
Au5 0.00214 0.00323 -0.00108
Au6 -0.00138 -0.00025 0.00056
F1 -0.00013 0.00109 0.00035
F2 0.00022 -0.00196 0.00292
F3 0.00823 -0.06326 -0.01909
F4 0.00006 0.00056 0.00046
F5 0.00037 0.00302 0.00149
F6 0.00131 -0.00449 0.00247
F7 -0.00005 -0.00011 -0.00046
F8 0.00027 0.00107 0.00160
F9 -0.00048 -0.00119 -0.00017
Tl1 0.00263 -0.00252 -0.00675
Tl2 -0.01095 0.05334 0.01708
Tl3 0.00026 -0.00221 -0.00042
Tl4 0.00036 0.00078 -0.00071
Tl5 0.00046 0.00006 0.00111
K1 -0.00296 0.00387 -0.00097
K2 0.00125 -0.00211 0.00006
K3 -0.00041 -0.00175 0.00045
K4 0.00121 0.00028 -0.00172
K5 0.00016 0.00109 -0.00018

F3 moved by 0.00004 -0.01500 -0.00002
Rb1 -0.00106 -0.00036 -0.00082
Rb2 0.00147 -0.00117 0.00028
Rb3 0.00121 -0.00089 0.00013
Rb4 0.00021 0.00129 -0.00033
Rb5 -0.00001 -0.00093 -0.00347
Rb6 0.00113 -0.00226 -0.00149
Cs1 -0.00009 0.00037 -0.00037
Cs2 0.00048 0.00117 0.00079
Cs3 0.00116 0.00079 0.00127
Cs4 0.00072 0.00019 -0.00036
Cs5 -0.00060 -0.00028 0.00013
Cl1 -0.00005 0.00095 0.00204
Cl2 0.00008 -0.00055 0.00026
Cl3 -0.00050 -0.00082 -0.00048
Cl4 -0.00124 -0.00231 -0.00189
Cl5 -0.00048 0.00009 0.00107
Cl6 0.00169 0.00066 0.00102
Cl7 -0.00150 0.00261 -0.00111
Cl8 -0.00003 -0.00049 -0.00027
Cl9 -0.00104 -0.00234 0.00166
Cl10 0.00097 -0.00034 0.00100
Cl11 0.00047 -0.00471 0.00229
Cl12 0.00079 -0.00095 0.00030
Cl13 0.00015 -0.00076 0.00025
Cl14 0.00015 0.00125 -0.00016
Cl15 -0.00048 -0.00020 -0.00002
Cl16 -0.00080 0.00227 0.00085
Cl17 0.00112 0.00007 -0.00181
Cl18 -0.00135 0.00052 -0.00064
Au1 -0.00040 -0.00014 0.00035
Au2 0.00059 0.00027 0.00018
Au3 0.00059 -0.00243 0.00053
Au4 -0.00049 -0.00082 -0.00006
Au5 -0.00149 -0.00096 0.00044
Au6 -0.00025 0.00041 0.00032
F1 -0.00053 0.00003 -0.00057
F2 0.00124 -0.00114 -0.00078
F3 -0.00892 0.06514 0.02173
F4 -0.00024 0.00055 -0.00069
F5 -0.00014 -0.00210 -0.00235
F6 -0.00146 0.00614 -0.00290
F7 -0.00163 -0.00016 0.00068
F8 0.00052 0.00015 0.00088
F9 -0.00002 -0.00093 0.00085
Tl1 -0.00254 0.00052 -0.00011
Tl2 0.00932 -0.05596 -0.02123
Tl3 0.00053 -0.00145 0.00028
Tl4 0.00013 0.00091 -0.00201
Tl5 -0.00013 0.00158 0.00080
K1 0.00240 -0.00469 0.00147
K2 -0.00064 0.00319 0.00138
K3 0.00021 -0.00110 -0.00086
K4 0.00084 0.00089 0.00069
K5 -0.00010 -0.00078 0.00086

F3 moved by -0.00526 -0.00658 0.01241
Rb1 -0.00111 0.00005 -0.00054
Rb2 0.00189 -0.00039 0.00037
Rb3 0.00010 -0.00068 -0.00054
Rb4 -0.00020 0.00044 -0.00062
Rb5 -0.00052 0.00516 0.01981
Rb6 -0.00645 -0.00474 0.00750
Cs1 -0.00002 0.00074 -0.00061
Cs2 -0.00013 -0.00051 0.00132
Cs3 0.00017 0.00027 0.00045
Cs4 0.00093 0.00017 -0.00024
Cs5 -0.00005 -0.00116 -0.00091
Cl1 -0.00045 0.00079 0.00270
Cl2 -0.00042 -0.00054 0.00020
Cl3 -0.00056 -0.00090 0.00004
Cl4 -0.00005 -0.00040 0.00086
Cl5 0.00001 -0.00060 0.00058
Cl6 0.00071 0.00083 0.00007
Cl7 -0.00021 0.00103 -0.00187
Cl8 0.00011 -0.00020 -0.00008
Cl9 -0.00084 -0.00134 -0.00012
Cl10 0.00058 -0.00064 0.00072
Cl11 0.00067 -0.00270 0.00049
Cl12 0.00104 -0.00132 0.00113
Cl13 0.00044 0.00015 0.00011
Cl14 -0.00040 0.00090 -0.00017
Cl15 -0.00094 -0.00159 -0.00024
Cl16 -0.00146 0.00285 0.00366
Cl17 -0.00277 0.00098 -0.00147
Cl18 -0.00112 0.00071 -0.00034
Au1 -0.00010 -0.00013 -0.00004
Au2 0.00078 0.00060 0.00012
Au3 0.00033 -0.00059 0.00063
Au4 -0.00017 -0.00048 -0.00029
Au5 -0.00030 0.00041 0.00038
Au6 -0.00111 0.00006 0.00023
F1 -0.00040 0.00054 -0.00038
F2 0.00064 -0.00105 0.00081
F3 0.00317 0.00676 -0.04352
F4 -0.00004 0.00081 0.00014
F5 0.00056 0.00258 -0.00134
F6 0.00206 0.00859 0.00612
F7 -0.00179 -0.00039 0.00069
F8 0.00032 0.00076 0.00145
F9 0.00005 -0.00134 0.00119
Tl1 -0.00009 -0.00099 -0.00317
Tl2 0.00091 -0.00948 0.00070
Tl3 0.00045 -0.00181 -0.00013
Tl4 0.00017 0.00110 -0.00199
Tl5 0.00060 0.00079 0.00147
K1 0.00326 -0.00342 0.00544
K2 0.00014 0.00041 0.00149
K3 0.00011 -0.00072 -0.00091
K4 0.00131 0.00028 -0.00067
K5 0.00020 -0.00064 -0.00071

F3 moved by 0.00526 0.00658 -0.01241
Rb1 -0.00077 -0.00080 0.00029
Rb2 0.00083 0.00016 0.00031
Rb3 0.00115 0.00046 -0.00010
Rb4 0.00064 -0.00044 0.00017
Rb5 0.00142 -0.00217 -0.02304
Rb6 0.00852 0.00623 -0.00929
Cs1 -0.00059 -0.00092 0.00202
Cs2 -0.00039 -0.00157 -0.00021
Cs3 0.00102 0.00076 0.00036
Cs4 0.00049 -0.00034 -0.00044
Cs5 -0.00030 0.00004 -0.00019
Cl1 0.00124 0.00062 -0.00145
Cl2 0.00122 0.00098 -0.00061
Cl3 -0.00049 -0.00056 -0.00044
Cl4 0.00040 0.00039 0.00111
Cl5 0.00082 -0.00081 0.00265
Cl6 0.00066 0.00067 -0.00009
Cl7 0.00031 -0.00101 0.00103
Cl8 -0.00001 -0.00022 -0.00022
Cl9 -0.00123 -0.00072 0.00022
Cl10 -0.00031 -0.00062 0.00012
Cl11 -0.00118 0.00314 -0.00079
Cl12 0.00067 -0.00070 -0.00014
Cl13 0.00025 0.00064 0.00036
Cl14 0.00014 -0.00060 0.00027
Cl15 -0.00060 0.00033 -0.00240
Cl16 -0.00093 0.00301 0.00199
Cl17 -0.00012 -0.00084 0.00006
Cl18 -0.00141 0.00066 -0.00041
Au1 -0.00078 -0.00040 0.00122
Au2 0.00067 -0.00060 -0.00024
Au3 0.00026 0.00070 0.00033
Au4 -0.00028 -0.00021 -0.00063
Au5 0.00101 0.00192 -0.00107
Au6 -0.00054 0.00010 0.00065
F1 -0.00027 0.00059 0.00016
F2 0.00082 -0.00208 0.00138
F3 -0.00409 -0.00988 0.04416
F4 -0.00012 0.00028 -0.00037
F5 -0.00032 -0.00162 0.00045
F6 -0.00231 -0.00717 -0.00673
F7 0.00010 0.00012 -0.00047
F8 0.00046 0.00046 0.00103
F9 -0.00056 -0.00077 -0.00052
Tl1 0.00026 -0.00106 -0.00378
Tl2 -0.00314 0.01128 -0.00309
Tl3 0.00034 -0.00185 -0.00001
Tl4 0.00033 0.00060 -0.00072
Tl5 -0.00027 0.00083 0.00043
K1 -0.00375 0.00258 -0.00482
K2 0.00046 0.00068 -0.00003
K3 -0.00030 -0.00212 0.00051
K4 0.00074 0.00089 -0.00039
K5 -0.00014 0.00098 0.00140

F4 moved by 0.01500 0.00001 0.00002
Rb1 -0.00147 0.00008 -0.00011
Rb2 0.00167 0.00001 0.00048
Rb3 0.00910 -0.00445 -0.00819
Rb4 0.00048 -0.00013 -0.00001
Rb5 -0.00046 0.00118 -0.00222
Rb6 0.00044 0.00038 -0.00105
Cs1 -0.00031 -0.00015 0.00061
Cs2 -0.00050 -0.00080 -0.00036
Cs3 0.00660 0.00277 0.00123
Cs4 0.00057 -0.00020 -0.00011
Cs5 -0.00270 -0.00063 -0.00028
Cl1 0.00153 0.00142 0.00071
Cl2 0.00047 0.00019 -0.00020
Cl3 -0.00172 -0.00097 -0.00030
Cl4 -0.00005 0.00003 0.00124
Cl5 0.00021 -0.00060 0.00077
Cl6 0.00068 0.00083 0.00014
Cl7 0.00007 0.00071 0.00023
Cl8 0.00463 -0.00423 0.00229
Cl9 -0.00076 -0.00098 0.00009
Cl10 0.00038 -0.00102 0.00020
Cl11 -0.00018 0.00022 -0.00013
Cl12 0.00112 -0.00078 0.00018
Cl13 0.00007 0.00045 0.00025
Cl14 0.00015 0.00030 0.00013
Cl15 -0.00072 -0.00059 -0.00145
Cl16 0.00015 0.00267 0.00347
Cl17 -0.00141 -0.00057 -0.00216
Cl18 -0.00037 0.00117 -0.00080
Au1 -0.00066 -0.00020 0.00078
Au2 0.00055 -0.00003 -0.00019
Au3 0.00021 -0.00026 0.00061
Au4 -0.00046 -0.00049 -0.00043
Au5 0.00064 0.00119 -0.00012
Au6 -0.00174 -0.00030 -0.00006
F1 -0.00160 -0.00075 0.00173
F2 0.00358 -0.00286 0.00428
F3 -0.00004 -0.00097 0.00058
F4 -0.05221 0.01558 0.00832
F5 0.00152 0.00024 -0.00021
F6 -0.00173 0.00066 0.00081
F7 -0.00107 0.00001 0.00005
F8 0.00539 0.00437 -0.00362
F9 -0.00133 0.00028 -0.00016
Tl1 -0.00055 0.00011 -0.00535
Tl2 -0.00108 0.00075 -0.00167
Tl3 0.00760 -0.00132 0.00030
Tl4 0.00109 0.00072 -0.00130
Tl5 0.00079 0.00071 0.00096
K1 0.00000 -0.00017 0.00068
K2 -0.00052 0.00060 0.00167
K3 -0.00004 -0.00249 0.00046
K4 0.01924 -0.01245 -0.00353
K5 0.00476 0.00077 0.00075

F4 moved by -0.01500 -0.00001 -0.00002
Rb1 -0.00040 -0.00083 -0.00014
Rb2 0.00104 -0.00023 0.00021
Rb3 -0.00798 0.00442 0.00792
Rb4 -0.00004 0.00014 -0.00045
Rb5 0.00132 0.00144 -0.00198
Rb6 0.00083 0.00073 -0.00002
Cs1 -0.00031 -0.00001 0.00079
Cs2 -0.00003 -0.00128 0.00148
Cs3 -0.00573 -0.00202 -0.00053
Cs4 0.00084 0.00005 -0.00059
Cs5 0.00235 -0.00049 -0.00082
Cl1 -0.00076 0.00001 0.00057
Cl2 0.00032 0.00023 -0.00021
Cl3 0.00067 -0.00051 -0.00010
Cl4 0.00039 -0.00005 0.00069
Cl5 0.00062 -0.00081 0.00248
Cl6 0.00070 0.00065 -0.00016
Cl7 0.00008 -0.00069 -0.00107
Cl8 -0.00464 0.00391 -0.00264
Cl9 -0.00131 -0.00109 0.00002
Cl10 -0.00011 -0.00024 0.00064
Cl11 -0.00031 0.00019 -0.00017
Cl12 0.00058 -0.00125 0.00080
Cl13 0.00059 0.00036 0.00025
Cl14 -0.00041 0.00001 -0.00003
Cl15 -0.00082 -0.00066 -0.00123
Cl16 -0.00252 0.00318 0.00218
Cl17 -0.00149 0.00071 0.00074
Cl18 -0.00217 0.00020 0.00006
Au1 -0.00021 -0.00033 0.00040
Au2 0.00089 0.00002 0.00008
Au3 0.00039 0.00038 0.00036
Au4 0.00002 -0.00020 -0.00048
Au5 0.00010 0.00115 -0.00056
Au6 0.00009 0.00045 0.00094
F1 0.00097 0.00192 -0.00194
F2 -0.00210 -0.00026 -0.00208
F3 -0.00026 -0.00127 0.00023
F4 0.05130 -0.01370 -0.00881
F5 -0.00128 0.00071 -0.00068
F6 0.00156 0.00087 -0.00134
F7 -0.00061 -0.00031 0.00017
F8 -0.00449 -0.00307 0.00600
F9 0.00082 -0.00241 0.00082
Tl1 0.00070 -0.00215 -0.00159
Tl2 -0.00114 0.00083 -0.00072
Tl3 -0.00680 -0.00252 -0.00027
Tl4 -0.00062 0.00099 -0.00141
Tl5 -0.00045 0.00089 0.00094
K1 -0.00042 -0.00066 -0.00009
K2 0.00112 0.00049 -0.00020
K3 -0.00014 -0.00036 -0.00085
K4 -0.01630 0.01268 0.00228
K5 -0.00444 -0.00020 0.00011

F4 moved by -0.00004 0.01500 0.00002
Rb1 -0.00068 -0.00086 -0.00014
Rb2 0.00137 -0.00101 -0.00028
Rb3 -0.00485 0.00523 0.00655
Rb4 -0.00017 -0.00073 0.00064
Rb5 0.00016 0.00085 -0.00257
Rb6 0.00057 0.00040 -0.00098
Cs1 -0.00025 -0.00113 0.00071
Cs2 0.00053 -0.00026 0.00065
Cs3 0.00226 0.00410 0.00026
Cs4 0.00063 -0.00127 0.00127
Cs5 -0.00009 0.00040 -0.00049
Cl1 0.00100 0.00121 0.00074
Cl2 0.00047 0.00028 -0.00050
Cl3 -0.00041 0.00261 -0.00019
Cl4 -0.00013 0.00006 -0.00122
Cl5 0.00067 -0.00068 0.00213
Cl6 0.00038 0.00151 -0.00019
Cl7 0.00009 0.00085 0.00030
Cl8 -0.00383 -0.00043 -0.00039
Cl9 -0.00100 -0.00093 -0.00078
Cl10 -0.00004 -0.00042 0.00056
Cl11 -0.00022 0.00038 -0.00024
Cl12 0.00099 -0.00038 0.00026
Cl13 0.00172 -0.00108 -0.00235
Cl14 -0.00034 0.00006 0.00011
Cl15 -0.00066 -0.00039 -0.00126
Cl16 -0.00212 0.00322 0.00210
Cl17 -0.00162 0.00031 0.00096
Cl18 -0.00097 0.00056 -0.00124
Au1 -0.00056 -0.00032 0.00092
Au2 0.00081 -0.00002 0.00142
Au3 0.00010 -0.00069 0.00054
Au4 -0.00018 -0.00019 -0.00053
Au5 0.00015 0.00112 -0.00050
Au6 -0.00052 0.00010 0.00050
F1 -0.00167 -0.00523 0.00218
F2 -0.00030 -0.00320 -0.00022
F3 -0.00003 -0.00111 0.00078
F4 0.01440 -0.04490 0.01006
F5 0.00065 -0.00043 0.00006
F6 0.00018 0.00051 0.00139
F7 -0.00073 0.00160 0.00025
F8 0.00284 -0.00211 0.00117
F9 -0.00036 0.00099 0.00027
Tl1 0.00062 -0.00104 -0.00236
Tl2 -0.00142 0.00134 -0.00162
Tl3 0.00060 0.02410 -0.02098
Tl4 0.00119 -0.00150 -0.00171
Tl5 0.00034 0.00205 0.00057
K1 -0.00020 -0.00064 -0.00027
K2 -0.00010 0.00124 0.00048
K3 -0.00142 -0.00228 -0.00020
K4 -0.01043 0.01262 0.00165
K5 0.00257 0.00553 0.00171

F4 moved by 0.00004 -0.01500 -0.00002
Rb1 -0.00119 0.00011 -0.00012
Rb2 0.00133 0.00079 0.00098
Rb3 0.00599 -0.00548 -0.00703
Rb4 0.00062 0.00074 -0.00109
Rb5 0.00070 0.00177 -0.00163
Rb6 0.00070 0.00071 -0.00008
Cs1 -0.00037 0.00097 0.00068
Cs2 -0.00105 -0.00182 0.00046
Cs3 -0.00128 -0.00324 0.00048
Cs4 0.00077 0.00110 -0.00194
Cs5 -0.00026 -0.00152 -0.00061
Cl1 -0.00022 0.00021 0.00054
Cl2 0.00032 0.00015 0.00009
Cl3 -0.00064 -0.00410 -0.00022
Cl4 0.00047 -0.00009 0.00317
Cl5 0.00017 -0.00073 0.00110
Cl6 0.00099 -0.00002 0.00017
Cl7 0.00006 -0.00083 -0.00113
Cl8 0.00393 -0.00001 0.00009
Cl9 -0.00107 -0.00113 0.00090
Cl10 0.00030 -0.00085 0.00027
Cl11 -0.00027 0.00003 -0.00007
Cl12 0.00071 -0.00164 0.00073
Cl13 -0.00103 0.00186 0.00282
Cl14 0.00007 0.00025 -0.00001
Cl15 -0.00089 -0.00086 -0.00142
Cl16 -0.00026 0.00264 0.00354
Cl17 -0.00127 -0.00018 -0.00237
Cl18 -0.00156 0.00081 0.00049
Au1 -0.00031 -0.00020 0.00026
Au2 0.00063 0.00002 -0.00154
Au3 0.00049 0.00081 0.00043
Au4 -0.00026 -0.00050 -0.00039
Au5 0.00059 0.00122 -0.00019
Au6 -0.00112 0.00006 0.00038
F1 0.00100 0.00635 -0.00238
F2 0.00175 0.00010 0.00239
F3 -0.00026 -0.00112 0.00004
F4 -0.01519 0.04597 -0.00926
F5 -0.00042 0.00138 -0.00095
F6 -0.00036 0.00102 -0.00193
F7 -0.00095 -0.00189 -0.00002
F8 -0.00210 0.00332 0.00133
F9 -0.00014 -0.00310 0.00040
Tl1 -0.00047 -0.00101 -0.00456
Tl2 -0.00080 0.00023 -0.00077
Tl3 0.00018 -0.02722 0.01969
Tl4 -0.00070 0.00320 -0.00101
Tl5 0.00000 -0.00043 0.00134
K1 -0.00022 -0.00019 0.00086
K2 0.00070 -0.00015 0.00097
K3 0.00123 -0.00056 -0.00021
K4 0.01322 -0.01189 -0.00283
K5 -0.00226 -0.00502 -0.00087

F4 moved by -0.00526 -0.00658 0.01241
Rb1 -0.00112 -0.00027 0.00008
Rb2 0.00141 0.00025 0.00039
Rb3 -0.00625 0.00333 0.00995
Rb4 0.00070 0.00086 -0.00092
Rb5 0.00078 0.00136 -0.00190
Rb6 0.00035 0.00024 -0.00054
Cs1 -0.00028 0.00042 0.00085
Cs2 -0.00187 -0.00152 0.00043
Cs3 -0.00043 -0.00053 0.00324
Cs4 0.00101 0.00196 -0.00308
Cs5 0.00039 -0.00093 -0.00003
Cl1 0.00024 0.00071 0.00025
Cl2 0.00045 0.00016 0.00030
Cl3 -0.00035 -0.00274 -0.00064
Cl4 0.00093 -0.00077 0.00438
Cl5 0.00026 -0.00100 0.00295
Cl6 0.00133 -0.00038 0.00025
Cl7 0.00017 -0.00050 -0.00091
Cl8 0.00211 0.00121 -0.00343
Cl9 -0.00115 -0.00133 0.00138
Cl10 -0.00037 0.00019 0.00061
Cl11 -0.00028 0.00019 0.00015
Cl12 0.00083 -0.00143 0.00055
Cl13 -0.00135 0.00206 0.00348
Cl14 -0.00009 0.00004 0.00023
Cl15 -0.00077 -0.00081 -0.00108
Cl16 -0.00132 0.00276 0.00267
Cl17 -0.00182 0.00063 -0.00097
Cl18 -0.00238 0.00003 0.00023
Au1 -0.00025 -0.00026 0.00031
Au2 0.00066 -0.00017 -0.00246
Au3 0.00059 0.00074 0.00035
Au4 -0.00011 -0.00021 -0.00035
Au5 0.00002 0.00120 -0.00073
Au6 -0.00040 0.00039 0.00078
F1 0.00206 0.00609 0.00179
F2 0.00236 -0.00152 0.00124
F3 -0.00017 -0.00069 0.00072
F4 0.01905 0.02220 -0.05219
F5 -0.00046 0.00110 -0.00101
F6 0.00177 0.00159 0.00130
F7 -0.00112 -0.00308 -0.00019
F8 -0.00549 0.00026 0.00120
F9 -0.00042 -0.00165 -0.00120
Tl1 -0.00096 -0.00060 -0.00432
Tl2 -0.00164 0.00086 -0.00262
Tl3 -0.00223 -0.03094 0.03355
Tl4 -0.00080 0.00303 0.00028
Tl5 0.00044 -0.00133 -0.00071
K1 -0.00007 -0.00122 -0.00036
K2 0.00151 0.00006 0.00032
K3 0.00197 0.00009 0.00052
K4 -0.00416 0.00298 0.00241
K5 -0.00325 -0.00310 0.00253

F4 moved by 0.00526 0.00658 -0.01241
Rb1 -0.00075 -0.00047 -0.00033
Rb2 0.00130 -0.00049 0.00029
Rb3 0.00710 -0.00319 -0.01004
Rb4 -0.00026 -0.00085 0.00048
Rb5 0.00008 0.00125 -0.00231
Rb6 0.00092 0.00087 -0.00052
Cs1 -0.00034 -0.00058 0.00055
Cs2 0.00136 -0.00054 0.00068
Cs3 0.00156 0.00150 -0.00244
Cs4 0.00039 -0.00216 0.00244
Cs5 -0.00073 -0.00019 -0.00107
Cl1 0.00052 0.00070 0.00103
Cl2 0.00034 0.00027 -0.00072
Cl3 -0.00068 0.00130 0.00023
Cl4 -0.00058 0.00074 -0.00240
Cl5 0.00058 -0.00041 0.00030
Cl6 0.00004 0.00189 -0.00026
Cl7 -0.00002 0.00053 0.00008
Cl8 -0.00196 -0.00168 0.00316
Cl9 -0.00092 -0.00074 -0.00125
Cl10 0.00064 -0.00145 0.00022
Cl11 -0.00021 0.00021 -0.00046
Cl12 0.00087 -0.00059 0.00043
Cl13 0.00205 -0.00130 -0.00303
Cl14 -0.00018 0.00027 -0.00014
Cl15 -0.00077 -0.00044 -0.00160
Cl16 -0.00108 0.00311 0.00295
Cl17 -0.00108 -0.00049 -0.00041
Cl18 -0.00016 0.00133 -0.00099
Au1 -0.00063 -0.00026 0.00088
Au2 0.00079 0.00016 0.00232
Au3 0.00000 -0.00063 0.00061
Au4 -0.00033 -0.00048 -0.00056
Au5 0.00071 0.00113 0.00004
Au6 -0.00123 -0.00023 0.00011
F1 -0.00273 -0.00501 -0.00199
F2 -0.00093 -0.00156 0.00088
F3 -0.00012 -0.00153 0.00010
F4 -0.01868 -0.02349 0.05417
F5 0.00070 -0.00016 0.00014
F6 -0.00192 -0.00005 -0.00185
F7 -0.00056 0.00285 0.00043
F8 0.00635 0.00095 0.00130
F9 -0.00007 -0.00049 0.00191
Tl1 0.00111 -0.00146 -0.00257
Tl2 -0.00058 0.00070 0.00023
Tl3 0.00286 0.02940 -0.03659
Tl4 0.00130 -0.00135 -0.00303
Tl5 -0.00010 0.00296 0.00262
K1 -0.00035 0.00038 0.00095
K2 -0.00091 0.00104 0.00112
K3 -0.00218 -0.00293 -0.00095
K4 0.00613 -0.00180 -0.00339
K5 0.00334 0.00347 -0.00178

F5 moved by 0.01500 0.00001 0.00002
Rb1 -0.00030 -0.00053 -0.00027
Rb2 0.00073 -0.00035 0.00051
Rb3 0.00035 -0.00029 -0.00105
Rb4 0.00015 0.00017 -0.00075
Rb5 0.00320 0.00393 -0.00240
Rb6 0.00082 0.00089 0.00010
Cs1 -0.00042 -0.00008 0.00079
Cs2 0.00769 0.00397 -0.00476
Cs3 -0.00253 0.00194 -0.00155
Cs4 0.00029 -0.00015 -0.00022
Cs5 0.00280 -0.00204 -0.00381
Cl1 0.00053 -0.00003 0.00031
Cl2 0.00110 0.00005 -0.00088
Cl3 0.00030 -0.00122 -0.00011
Cl4 0.00020 -0.00007 0.00120
Cl5 0.00047 -0.00059 0.00177
Cl6 0.00055 0.00113 -0.00009
Cl7 0.00008 -0.00102 -0.00074
Cl8 0.00113 0.00202 0.00141
Cl9 -0.00181 -0.00167 0.00064
Cl10 0.00013 -0.00061 0.00061
Cl11 -0.00158 -0.00002 0.00050
Cl12 0.00064 -0.00106 0.00059
Cl13 0.00209 0.00013 0.00109
Cl14 -0.00008 0.00013 -0.00036
Cl15 -0.00076 -0.00052 -0.00136
Cl16 -0.00150 0.00328 0.00195
Cl17 0.00109 0.00182 0.00034
Cl18 -0.00172 0.00059 0.00002
Au1 -0.00057 -0.00048 0.00071
Au2 0.00066 0.00000 -0.00049
Au3 0.00058 0.00034 0.00051
Au4 -0.00014 -0.00034 -0.00049
Au5 0.00028 0.00107 -0.00039
Au6 -0.00015 0.00016 0.00075
F1 0.00234 0.00066 -0.00090
F2 0.00106 -0.00102 -0.00016
F3 -0.00081 -0.00085 0.00080
F4 0.00132 0.00109 0.00007
F5 -0.02317 -0.00522 0.00519
F6 0.00000 0.00094 -0.00026
F7 -0.00047 -0.00009 -0.00004
F8 0.00352 -0.00122 -0.00003
F9 0.00026 -0.00121 0.00047
Tl1 0.00024 -0.00154 -0.00242
Tl2 -0.00093 0.00058 -0.00114
Tl3 -0.00212 -0.00238 -0.00008
Tl4 -0.00027 0.00082 -0.00136
Tl5 -0.00176 0.00120 0.00134
K1 -0.00014 -0.00091 -0.00056
K2 0.00894 -0.00126 0.00394
K3 -0.00058 -0.00080 -0.00013
K4 -0.00108 0.00027 0.00051
K5 -0.00062 0.00041 0.00067

F5 moved by -0.01500 -0.00001 -0.00002
Rb1 -0.00156 -0.00023 0.00002
Rb2 0.00198 0.00013 0.00018
Rb3 0.00091 0.00007 0.00041
Rb4 0.00029 -0.00016 0.00030
Rb5 -0.00230 -0.00124 -0.00181
Rb6 0.00045 0.00022 -0.00117
Cs1 -0.00020 -0.00008 0.00061
Cs2 -0.00798 -0.00577 0.00555
Cs3 0.00377 -0.00091 0.00237
Cs4 0.00112 -0.00002 -0.00045
Cs5 -0.00312 0.00094 0.00274
Cl1 0.00025 0.00144 0.00097
Cl2 -0.00031 0.00038 0.00046
Cl3 -0.00133 -0.00026 -0.00029
Cl4 0.00014 0.00004 0.00074
Cl5 0.00037 -0.00082 0.00147
Cl6 0.00083 0.00037 0.00008
Cl7 0.00006 0.00104 -0.00009
Cl8 -0.00103 -0.00242 -0.00170
Cl9 -0.00025 -0.00040 -0.00051
Cl10 0.00013 -0.00066 0.00022
Cl11 0.00110 0.00042 -0.00080
Cl12 0.00106 -0.00096 0.00039
Cl13 -0.00142 0.00066 -0.00063
Cl14 -0.00019 0.00018 0.00045
Cl15 -0.00077 -0.00071 -0.00131
Cl16 -0.00088 0.00258 0.00368
Cl17 -0.00399 -0.00170 -0.00175
Cl18 -0.00082 0.00078 -0.00077
Au1 -0.00031 -0.00005 0.00048
Au2 0.00078 -0.00001 0.00036
Au3 0.00001 -0.00022 0.00045
Au4 -0.00030 -0.00035 -0.00043
Au5 0.00045 0.00127 -0.00030
Au6 -0.00149 0.00000 0.00013
F1 -0.00300 0.00047 0.00067
F2 0.00041 -0.00208 0.00232
F3 0.00052 -0.00136 0.00004
F4 -0.00148 0.00002 -0.00029
F5 0.02381 0.00543 -0.00533
F6 -0.00016 0.00060 -0.00026
F7 -0.00121 -0.00018 0.00027
F8 -0.00274 0.00246 0.00254
F9 -0.00075 -0.00090 0.00021
Tl1 -0.00009 -0.00051 -0.00449
Tl2 -0.00129 0.00098 -0.00126
Tl3 0.00291 -0.00130 -0.00006
Tl4 0.00076 0.00087 -0.00136
Tl5 0.00209 0.00043 0.00059
K1 -0.00029 0.00008 0.00115
K2 -0.00909 0.00268 -0.00297
K3 0.00038 -0.00206 -0.00027
K4 0.00313 0.00091 -0.00158
K5 0.00067 -0.00008 0.00001

F5 moved by -0.00004 0.01500 0.00002
Rb1 -0.00089 -0.00177 -0.00027
Rb2 0.00131 -0.00041 0.00024
Rb3 0.00043 0.00006 -0.00083
Rb4 0.00037 -0.00003 0.00019
Rb5 0.00265 0.02389 -0.00330
Rb6 0.00111 0.00069 -0.00158
Cs1 -0.00045 -0.00047 0.00099
Cs2 0.00438 0.00607 -0.00405
Cs3 0.00240 0.00253 0.00103
Cs4 0.00060 -0.00045 -0.00016
Cs5 -0.00106 0.00490 0.00555
Cl1 0.00010 0.00177 0.00102
Cl2 0.00109 0.00012 -0.00106
Cl3 -0.00058 -0.00035 -0.00044
Cl4 0.00024 0.00012 0.00060
Cl5 0.00056 -0.00056 0.00194
Cl6 0.00077 0.00182 -0.00004
Cl7 -0.00074 0.00106 0.00010
Cl8 0.00225 0.00080 0.00103
Cl9 -0.00167 0.00063 -0.00156
Cl10 0.00022 -0.00046 0.00057
Cl11 -0.00044 -0.00078 -0.00050
Cl12 0.00076 -0.00038 -0.00046
Cl13 -0.00024 0.00014 -0.00032
Cl14 -0.00019 0.00022 0.00063
Cl15 0.00016 0.00141 -0.00133
Cl16 -0.00095 0.00277 0.00137
Cl17 0.00049 -0.00067 0.00014
Cl18 -0.00138 0.00045 -0.00063
Au1 -0.00097 -0.00061 0.00122
Au2 0.00078 -0.00001 0.00119
Au3 0.00014 -0.00117 0.00046
Au4 -0.00033 -0.00032 -0.00048
Au5 -0.00001 0.00092 -0.00090
Au6 -0.00021 0.00020 0.00084
F1 0.00041 -0.00072 0.00027
F2 -0.00026 -0.00259 0.00181
F3 -0.00040 0.00144 0.00417
F4 -0.00032 -0.00036 0.00007
F5 -0.00502 -0.04426 -0.00143
F6 -0.00005 0.00092 0.00040
F7 -0.00071 0.00027 -0.00004
F8 -0.00104 0.00057 0.00155
F9 -0.00042 -0.00071 0.00037
Tl1 -0.00018 -0.00055 -0.00333
Tl2 -0.00093 -0.00114 -0.00227
Tl3 0.00000 -0.00138 -0.00016
Tl4 0.00024 0.00033 -0.00121
Tl5 -0.00021 0.00179 0.00089
K1 -0.00078 -0.00030 -0.00074
K2 -0.00260 0.00540 -0.00097
K3 0.00024 -0.00238 -0.00024
K4 0.00082 0.00157 -0.00021
K5 0.00053 -0.00004 -0.00009

F5 moved by 0.00004 -0.01500 -0.00002
Rb1 -0.00098 0.00103 0.00001
Rb2 0.00140 0.00018 0.00045
Rb3 0.00082 -0.00028 0.00020
Rb4 0.00007 0.00004 -0.00064
Rb5 -0.00207 -0.02323 -0.00085
Rb6 0.00016 0.00041 0.00052
Cs1 -0.00016 0.00030 0.00040
Cs2 -0.00467 -0.00801 0.00493
Cs3 -0.00118 -0.00154 -0.00020
Cs4 0.00081 0.00029 -0.00051
Cs5 0.00064 -0.00594 -0.00639
Cl1 0.00068 -0.00036 0.00027
Cl2 -0.00030 0.00031 0.00065
Cl3 -0.00046 -0.00111 0.00003
Cl4 0.00011 -0.00015 0.00134
Cl5 0.00027 -0.00085 0.00130
Cl6 0.00061 -0.00033 0.00002
Cl7 0.00089 -0.00103 -0.00093
Cl8 -0.00214 -0.00123 -0.00132
Cl9 -0.00040 -0.00269 0.00166
Cl10 0.00005 -0.00081 0.00027
Cl11 -0.00005 0.00119 0.00022
Cl12 0.00094 -0.00165 0.00145
Cl13 0.00093 0.00064 0.00080
Cl14 -0.00008 0.00009 -0.00054
Cl15 -0.00173 -0.00269 -0.00135
Cl16 -0.00143 0.00309 0.00427
Cl17 -0.00338 0.00083 -0.00154
Cl18 -0.00115 0.00092 -0.00012
Au1 0.00009 0.00008 -0.00004
Au2 0.00065 0.00001 -0.00130
Au3 0.00046 0.00128 0.00051
Au4 -0.00011 -0.00037 -0.00043
Au5 0.00075 0.00142 0.00023
Au6 -0.00143 -0.00005 0.00003
F1 -0.00109 0.00185 -0.00049
F2 0.00172 -0.00052 0.00035
F3 0.00011 -0.00367 -0.00339
F4 0.00015 0.00146 -0.00030
F5 0.00546 0.04698 0.00054
F6 -0.00012 0.00062 -0.00093
F7 -0.00097 -0.00054 0.00027
F8 0.00185 0.00064 0.00093
F9 -0.00008 -0.00141 0.00031
Tl1 0.00033 -0.00150 -0.00358
Tl2 -0.00129 0.00272 -0.00011
Tl3 0.00079 -0.00228 0.00002
Tl4 0.00025 0.00137 -0.00151
Tl5 0.00054 -0.00017 0.00102
K1 0.00036 -0.00055 0.00133
K2 0.00307 -0.00430 0.00235
K3 -0.00043 -0.00046 -0.00016
K4 0.00122 -0.00040 -0.00084
K5 -0.00048 0.00037 0.00079

F5 moved by -0.00526 -0.00658 0.01241
Rb1 -0.00135 -0.00024 0.00041
Rb2 0.00154 -0.00004 0.00036
Rb3 0.00044 -0.00030 -0.00025
Rb4 -0.00030 0.00035 -0.00079
Rb5 -0.00186 -0.01099 0.00086
Rb6 0.00107 -0.00046 -0.00141
Cs1 0.00016 0.00008 0.00004
Cs2 -0.00856 -0.00935 0.01101
Cs3 -0.00078 -0.00041 0.00197
Cs4 0.00099 0.00036 -0.00084
Cs5 -0.00233 0.00211 0.00835
Cl1 -0.00021 0.00248 0.00118
Cl2 -0.00081 0.00019 0.00149
Cl3 -0.00065 -0.00105 -0.00008
Cl4 0.00007 -0.00021 0.00141
Cl5 0.00045 -0.00078 0.00157
Cl6 0.00068 -0.00022 0.00004
Cl7 0.00032 0.00028 -0.00069
Cl8 0.00029 -0.00035 -0.00230
Cl9 -0.00019 -0.00237 0.00025
Cl10 0.00034 -0.00053 0.00046
Cl11 0.00085 0.00062 0.00241
Cl12 0.00103 -0.00154 0.00090
Cl13 0.00075 0.00035 0.00052
Cl14 -0.00015 0.00028 0.00057
Cl15 -0.00121 -0.00154 -0.00151
Cl16 -0.00149 0.00228 0.00425
Cl17 -0.00249 0.00035 -0.00204
Cl18 -0.00074 0.00061 0.00006
Au1 0.00011 0.00023 -0.00020
Au2 0.00063 0.00015 -0.00086
Au3 0.00014 0.00048 0.00029
Au4 -0.00045 -0.00045 -0.00039
Au5 0.00053 0.00132 -0.00003
Au6 -0.00166 0.00045 0.00004
F1 -0.00276 0.00146 -0.00099
F2 -0.00032 -0.00247 0.00293
F3 0.00024 -0.00072 -0.00141
F4 -0.00029 0.00117 -0.00054
F5 0.01476 0.02131 -0.02627
F6 -0.00012 0.00090 -0.00006
F7 -0.00099 -0.00027 0.00011
F8 -0.00106 0.00139 -0.00023
F9 -0.00054 -0.00097 0.00027
Tl1 0.00057 -0.00039 -0.00553
Tl2 -0.00130 0.00125 -0.00104
Tl3 0.00153 -0.00170 0.00100
Tl4 0.00037 0.00102 -0.00129
Tl5 0.00107 -0.00012 0.00054
K1 -0.00059 -0.00115 0.00044
K2 0.00073 -0.00175 0.00513
K3 0.00003 -0.00138 0.00027
K4 0.00263 0.00052 -0.00065
K5 0.00089 -0.00023 0.00022

F5 moved by 0.00526 0.00658 -0.01241
Rb1 -0.00051 -0.00051 -0.00067
Rb2 0.00117 -0.00019 0.00033
Rb3 0.00081 0.00008 -0.00039
Rb4 0.00074 -0.00034 0.00034
Rb5 0.00269 0.01316 -0.00515
Rb6 0.00020 0.00157 0.00034
Cs1 -0.00077 -0.00024 0.00136
Cs2 0.00884 0.00795 -0.01065
Cs3 0.00201 0.00143 -0.00114
Cs4 0.00041 -0.00054 0.00016
Cs5 0.00188 -0.00297 -0.00911
Cl1 0.00098 -0.00105 0.00010
Cl2 0.00162 0.00024 -0.00192
Cl3 -0.00040 -0.00041 -0.00033
Cl4 0.00027 0.00019 0.00053
Cl5 0.00039 -0.00063 0.00167
Cl6 0.00070 0.00174 -0.00006
Cl7 -0.00018 -0.00024 -0.00014
Cl8 -0.00021 -0.00010 0.00200
Cl9 -0.00189 0.00030 -0.00012
Cl10 -0.00007 -0.00074 0.00038
Cl11 -0.00136 -0.00022 -0.00272
Cl12 0.00068 -0.00048 0.00007
Cl13 -0.00005 0.00044 -0.00003
Cl14 -0.00012 0.00002 -0.00048
Cl15 -0.00033 0.00030 -0.00117
Cl16 -0.00090 0.00357 0.00138
Cl17 -0.00037 -0.00020 0.00064
Cl18 -0.00179 0.00077 -0.00082
Au1 -0.00099 -0.00076 0.00139
Au2 0.00081 -0.00016 0.00074
Au3 0.00045 -0.00038 0.00068
Au4 0.00001 -0.00023 -0.00053
Au5 0.00021 0.00102 -0.00066
Au6 0.00001 -0.00029 0.00083
F1 0.00212 -0.00035 0.00079
F2 0.00178 -0.00064 -0.00077
F3 -0.00054 -0.00149 0.00224
F4 0.00011 -0.00008 0.00031
F5 -0.01516 -0.02087 0.02588
F6 -0.00005 0.00064 -0.00046
F7 -0.00069 0.00000 0.00012
F8 0.00187 -0.00018 0.00270
F9 0.00004 -0.00114 0.00041
Tl1 -0.00041 -0.00166 -0.00138
Tl2 -0.00092 0.00032 -0.00136
Tl3 -0.00075 -0.00197 -0.00115
Tl4 0.00012 0.00068 -0.00143
Tl5 -0.00076 0.00174 0.00137
K1 0.00017 0.00032 0.00014
K2 -0.00021 0.00285 -0.00369
K3 -0.00023 -0.00146 -0.00067
K4 -0.00057 0.00065 -0.00039
K5 -0.00084 0.00055 0.00048

F6 moved by 0.01500 0.00001 0.00002
Rb1 -0.00147 -0.00014 -0.00056
Rb2 0.00103 -0.00024 0.00064
Rb3 0.00790 0.00197 0.00096
Rb4 0.00036 0.00030 -0.00018
Rb5 0.00068 0.00101 -0.00226
Rb6 0.00110 -0.00050 -0.00124
Cs1 0.00005 -0.00054 0.00084
Cs2 -0.00042 -0.00103 0.00026
Cs3 0.00043 -0.00013 -0.00016
Cs4 0.00033 -0.00022 -0.00014
Cs5 -0.00105 -0.00035 -0.00030
Cl1 0.00156 0.00111 -0.00007
Cl2 0.00084 0.00044 -0.00029
Cl3 -0.00063 -0.00068 -0.00026
Cl4 -0.00052 0.00031 -0.00020
Cl5 0.00145 0.00094 -0.00158
Cl6 0.00141 0.00006 0.00043
Cl7 0.00038 0.00017 -0.00001
Cl8 0.00073 -0.00063 0.00154
Cl9 -0.00114 -0.00142 0.00041
Cl10 0.00179 -0.00106 0.00055
Cl11 -0.00141 -0.00034 -0.00014
Cl12 0.00093 -0.00105 0.00062
Cl13 0.00022 0.00021 0.00022
Cl14 0.00084 0.00033 -0.00005
Cl15 -0.00117 -0.00055 -0.00103
Cl16 -0.00098 0.00285 0.00272
Cl17 -0.00107 -0.00009 -0.00176
Cl18 -0.00054 0.00127 -0.00034
Au1 -0.00060 -0.00015 0.00070
Au2 0.00081 -0.00016 0.00037
Au3 -0.00002 0.00012 0.00012
Au4 -0.00112 -0.00111 -0.00026
Au5 0.00101 0.00112 0.00127
Au6 -0.00122 -0.00001 0.00017
F1 -0.00014 0.00046 -0.00015
F2 0.00139 -0.00322 0.00081
F3 -0.00293 0.00025 0.00259
F4 -0.00172 0.00081 0.00155
F5 0.00020 0.00051 -0.00043
F6 -0.02854 0.01062 0.00050
F7 -0.00119 -0.00015 0.00013
F8 0.00034 0.00007 0.00002
F9 -0.00149 -0.00087 0.00061
Tl1 -0.00043 0.00004 -0.00355
Tl2 0.00779 -0.00619 0.00854
Tl3 0.00110 -0.00154 -0.00060
Tl4 0.00038 0.00116 -0.00192
Tl5 -0.00038 0.00109 0.00104
K1 0.00626 -0.00411 -0.00189
K2 0.00045 0.00104 0.00095
K3 0.00021 -0.00164 0.00018
K4 0.00139 0.00088 -0.00016
K5 0.00682 -0.00098 -0.00925

F6 moved by -0.01500 -0.00001 -0.00002
Rb1 -0.00040 -0.00062 0.00031
Rb2 0.00169 0.00001 0.00004
Rb3 -0.00719 -0.00247 -0.00194
Rb4 0.00008 -0.00030 -0.00027
Rb5 0.00017 0.00161 -0.00193
Rb6 0.00034 0.00172 0.00022
Cs1 -0.00066 0.00038 0.00056
Cs2 -0.00010 -0.00105 0.00085
Cs3 0.00076 0.00117 0.00098
Cs4 0.00109 0.00005 -0.00054
Cs5 0.00071 -0.00077 -0.00080
Cl1 -0.00079 0.00031 0.00135
Cl2 -0.00005 -0.00001 -0.00013
Cl3 -0.00042 -0.00079 -0.00014
Cl4 0.00087 -0.00032 0.00214
Cl5 -0.00065 -0.00237 0.00486
Cl6 -0.00005 0.00146 -0.00045
Cl7 -0.00024 -0.00015 -0.00082
Cl8 -0.00063 0.00022 -0.00186
Cl9 -0.00093 -0.00064 -0.00029
Cl10 -0.00153 -0.00020 0.00028
Cl11 0.00092 0.00075 -0.00018
Cl12 0.00078 -0.00097 0.00036
Cl13 0.00047 0.00057 0.00025
Cl14 -0.00112 -0.00003 0.00015
Cl15 -0.00037 -0.00070 -0.00165
Cl16 -0.00141 0.00301 0.00292
Cl17 -0.00182 0.00023 0.00036
Cl18 -0.00200 0.00009 -0.00041
Au1 -0.00028 -0.00038 0.00048
Au2 0.00063 0.00015 -0.00048
Au3 0.00060 -0.00001 0.00084
Au4 0.00068 0.00043 -0.00066
Au5 -0.00028 0.00122 -0.00197
Au6 -0.00041 0.00017 0.00071
F1 -0.00053 0.00068 -0.00008
F2 0.00006 0.00010 0.00136
F3 0.00260 -0.00250 -0.00183
F4 0.00157 0.00029 -0.00179
F5 0.00004 0.00043 -0.00045
F6 0.02905 -0.00898 -0.00087
F7 -0.00050 -0.00013 0.00010
F8 0.00045 0.00116 0.00247
F9 0.00100 -0.00126 0.00009
Tl1 0.00058 -0.00208 -0.00338
Tl2 -0.01005 0.00762 -0.01070
Tl3 -0.00032 -0.00213 0.00046
Tl4 0.00011 0.00054 -0.00080
Tl5 0.00072 0.00053 0.00087
K1 -0.00687 0.00357 0.00272
K2 0.00015 0.00005 0.00050
K3 -0.00040 -0.00120 -0.00059
K4 0.00066 0.00029 -0.00089
K5 -0.00676 0.00126 0.00965

F6 moved by -0.00004 0.01500 0.00002
Rb1 -0.00096 -0.00049 0.00072
Rb2 0.00161 0.00038 0.00039
Rb3 0.00466 0.00450 0.00160
Rb4 0.00039 -0.00100 -0.00005
Rb5 0.00021 0.00181 -0.00267
Rb6 -0.00309 0.00100 -0.00198
Cs1 -0.00104 -0.00162 0.00177
Cs2 -0.00043 -0.00172 0.00013
Cs3 0.00054 0.00046 0.00020
Cs4 0.00089 -0.00033 -0.00042
Cs5 -0.00017 -0.00035 -0.00057
Cl1 0.00134 0.00054 -0.00047
Cl2 0.00077 0.00074 -0.00042
Cl3 -0.00069 -0.00040 -0.00034
Cl4 0.00025 0.00122 0.00089
Cl5 0.00150 -0.00129 0.00145
Cl6 -0.00075 0.00230 -0.00111
Cl7 -0.00010 -0.00130 -0.00009
Cl8 0.00013 -0.00032 0.00007
Cl9 -0.00090 -0.00037 -0.00070
Cl10 -0.00123 -0.00098 0.00011
Cl11 0.00001 0.00316 0.00062
Cl12 0.00086 -0.00085 0.00024
Cl13 0.00032 0.00097 0.00031
Cl14 -0.00034 -0.00071 0.00045
Cl15 -0.00058 -0.00066 -0.00244
Cl16 -0.00119 0.00328 0.00321
Cl17 -0.00214 -0.00002 0.00071
Cl18 -0.00112 0.00086 -0.00029
Au1 -0.00058 -0.00038 0.00091
Au2 0.00044 -0.00107 0.00072
Au3 0.00003 0.00023 0.00048
Au4 0.00017 0.00034 -0.00090
Au5 0.00036 0.00135 0.00009
Au6 -0.00100 -0.00010 0.00043
F1 -0.00054 0.00067 0.00030
F2 -0.00011 -0.00159 0.00197
F3 0.00239 -0.00645 0.00818
F4 -0.00018 0.00030 0.00071
F5 0.00029 0.00063 -0.00013
F6 0.00985 -0.03086 0.00025
F7 -0.00050 0.00008 -0.00070
F8 0.00036 0.00064 0.00120
F9 -0.00089 0.00001 -0.00326
Tl1 0.00116 -0.00185 -0.00424
Tl2 -0.00794 0.02157 -0.01545
Tl3 0.00058 -0.00169 -0.00029
Tl4 0.00161 -0.00004 0.00041
Tl5 0.00050 0.00045 0.00060
K1 -0.00331 0.00658 0.00257
K2 0.00034 -0.00021 0.00020
K3 -0.00048 -0.00147 0.00054
K4 0.00117 0.00038 -0.00119
K5 -0.00245 0.00366 0.00528

F6 moved by 0.00004 -0.01500 -0.00002
Rb1 -0.00090 -0.00026 -0.00097
Rb2 0.00110 -0.00060 0.00030
Rb3 -0.00352 -0.00471 -0.00231
Rb4 0.00005 0.00100 -0.00039
Rb5 0.00065 0.00081 -0.00154
Rb6 0.00442 0.00018 0.00094
Cs1 0.00041 0.00144 -0.00036
Cs2 -0.00009 -0.00036 0.00098
Cs3 0.00065 0.00056 0.00061
Cs4 0.00052 0.00016 -0.00025
Cs5 -0.00017 -0.00078 -0.00054
Cl1 -0.00057 0.00087 0.00175
Cl2 0.00002 -0.00031 0.00001
Cl3 -0.00035 -0.00107 -0.00007
Cl4 0.00009 -0.00126 0.00107
Cl5 -0.00066 -0.00011 0.00178
Cl6 0.00214 -0.00082 0.00110
Cl7 0.00025 0.00134 -0.00073
Cl8 -0.00002 -0.00011 -0.00036
Cl9 -0.00117 -0.00169 0.00082
Cl10 0.00149 -0.00029 0.00072
Cl11 -0.00050 -0.00273 -0.00092
Cl12 0.00085 -0.00117 0.00075
Cl13 0.00036 -0.00018 0.00016
Cl14 0.00007 0.00101 -0.00036
Cl15 -0.00096 -0.00059 -0.00023
Cl16 -0.00120 0.00258 0.00242
Cl17 -0.00076 0.00016 -0.00210
Cl18 -0.00141 0.00052 -0.00046
Au1 -0.00030 -0.00015 0.00028
Au2 0.00100 0.00108 -0.00085
Au3 0.00055 -0.00012 0.00048
Au4 -0.00061 -0.00103 -0.00002
Au5 0.00039 0.00098 -0.00078
Au6 -0.00064 0.00026 0.00045
F1 -0.00012 0.00047 -0.00052
F2 0.00158 -0.00151 0.00019
F3 -0.00271 0.00419 -0.00740
F4 0.00002 0.00081 -0.00092
F5 -0.00005 0.00032 -0.00075
F6 -0.00994 0.03243 -0.00199
F7 -0.00118 -0.00035 0.00092
F8 0.00042 0.00059 0.00131
F9 0.00040 -0.00215 0.00392
Tl1 -0.00102 -0.00019 -0.00268
Tl2 0.00610 -0.02046 0.01395
Tl3 0.00021 -0.00197 0.00014
Tl4 -0.00113 0.00174 -0.00313
Tl5 -0.00016 0.00116 0.00131
K1 0.00255 -0.00708 -0.00166
K2 0.00026 0.00129 0.00124
K3 0.00029 -0.00137 -0.00095
K4 0.00087 0.00078 0.00014
K5 0.00246 -0.00328 -0.00451

F6 moved by -0.00526 -0.00658 0.01241
Rb1 -0.00080 0.00004 -0.00110
Rb2 0.00135 -0.00040 -0.00003
Rb3 -0.00263 -0.00239 0.00101
Rb4 0.00021 0.00051 -0.00007
Rb5 0.00054 0.00051 -0.00292
Rb6 0.00235 0.00111 0.00356
Cs1 0.00032 0.00190 0.00012
Cs2 -0.00043 -0.00062 0.00055
Cs3 0.00025 -0.00008 0.00014
Cs4 0.00061 0.00043 -0.00033
Cs5 0.00095 -0.00116 -0.00109
Cl1 -0.00199 -0.00039 0.00152
Cl2 0.00008 -0.00013 -0.00025
Cl3 -0.00037 -0.00098 0.00008
Cl4 -0.00006 -0.00039 -0.00023
Cl5 -0.00188 -0.00143 0.00261
Cl6 0.00252 -0.00133 0.00139
Cl7 0.00054 0.00130 -0.00053
Cl8 0.00042 -0.00036 0.00023
Cl9 -0.00126 -0.00187 0.00103
Cl10 0.00063 -0.00056 0.00008
Cl11 0.00022 -0.00091 -0.00115
Cl12 0.00086 -0.00116 0.00079
Cl13 0.00016 0.00021 0.00049
Cl14 -0.00014 0.00086 -0.00063
Cl15 -0.00094 -0.00082 0.00001
Cl16 -0.00134 0.00279 0.00246
Cl17 -0.00177 0.00067 -0.00044
Cl18 -0.00120 0.00079 -0.00053
Au1 -0.00027 -0.00015 0.00039
Au2 0.00100 0.00103 -0.00009
Au3 0.00046 0.00025 0.00053
Au4 -0.00016 -0.00088 -0.00017
Au5 0.00052 0.00119 -0.00151
Au6 -0.00066 0.00017 0.00034
F1 0.00003 0.00134 0.00036
F2 -0.00108 0.00235 -0.00097
F3 0.00231 0.00300 0.00495
F4 0.00141 0.00194 0.00163
F5 0.00001 0.00094 -0.00009
F6 0.00562 0.01275 -0.06071
F7 -0.00123 -0.00079 0.00144
F8 -0.00047 0.00169 0.00470
F9 0.00172 -0.00525 0.00511
Tl1 -0.00033 -0.00186 -0.00012
Tl2 0.00602 -0.01663 0.02196
Tl3 -0.00063 -0.00198 -0.00187
Tl4 -0.00212 0.00259 -0.00378
Tl5 0.00038 0.00054 0.00102
K1 -0.00495 0.00249 0.00702
K2 0.00059 0.00054 0.00034
K3 0.00074 -0.00030 -0.00221
K4 0.00115 -0.00087 -0.00094
K5 -0.00728 -0.00023 0.01590

F6 moved by 0.00526 0.00658 -0.01241
Rb1 -0.00106 -0.00079 0.00084
Rb2 0.00135 0.00017 0.00072
Rb3 0.00390 0.00218 -0.00168
Rb4 0.00023 -0.00050 -0.00038
Rb5 0.00032 0.00210 -0.00127
Rb6 -0.00102 0.00003 -0.00463
Cs1 -0.00095 -0.00208 0.00128
Cs2 -0.00009 -0.00145 0.00056
Cs3 0.00094 0.00111 0.00066
Cs4 0.00079 -0.00059 -0.00034
Cs5 -0.00131 0.00004 -0.00001
Cl1 0.00278 0.00182 -0.00023
Cl2 0.00071 0.00056 -0.00016
Cl3 -0.00067 -0.00049 -0.00048
Cl4 0.00040 0.00038 0.00216
Cl5 0.00267 0.00000 0.00066
Cl6 -0.00112 0.00280 -0.00139
Cl7 -0.00039 -0.00126 -0.00030
Cl8 -0.00032 -0.00007 -0.00051
Cl9 -0.00081 -0.00020 -0.00092
Cl10 -0.00035 -0.00071 0.00076
Cl11 -0.00071 0.00130 0.00084
Cl12 0.00084 -0.00086 0.00020
Cl13 0.00052 0.00058 -0.00002
Cl14 -0.00013 -0.00055 0.00072
Cl15 -0.00060 -0.00042 -0.00269
Cl16 -0.00104 0.00306 0.00317
Cl17 -0.00112 -0.00054 -0.00098
Cl18 -0.00133 0.00059 -0.00021
Au1 -0.00061 -0.00038 0.00079
Au2 0.00045 -0.00101 -0.00002
Au3 0.00011 -0.00014 0.00042
Au4 -0.00029 0.00019 -0.00074
Au5 0.00022 0.00114 0.00084
Au6 -0.00098 -0.00001 0.00054
F1 -0.00070 -0.00022 -0.00059
F2 0.00253 -0.00547 0.00317
F3 -0.00257 -0.00514 -0.00409
F4 -0.00161 -0.00085 -0.00184
F5 0.00022 0.00000 -0.00079
F6 -0.00723 -0.01007 0.05990
F7 -0.00044 0.00052 -0.00122
F8 0.00127 -0.00048 -0.00227
F9 -0.00223 0.00317 -0.00447
Tl1 0.00048 -0.00018 -0.00678
Tl2 -0.00740 0.01707 -0.02290
Tl3 0.00143 -0.00168 0.00173
Tl4 0.00262 -0.00090 0.00107
Tl5 -0.00006 0.00109 0.00090
K1 0.00444 -0.00316 -0.00638
K2 0.00000 0.00055 0.00112
K3 -0.00094 -0.00256 0.00182
K4 0.00090 0.00205 -0.00011
K5 0.00794 0.00029 -0.01648

F7 moved by 0.01500 0.00001 0.00002
Rb1 -0.00361 -0.00044 -0.00051
Rb2 0.00403 -0.00433 0.00125
Rb3 0.00084 -0.00065 0.00061
Rb4 0.00031 0.00083 0.00076
Rb5 -0.00022 0.00064 -0.00242
Rb6 0.00040 0.00036 -0.00063
Cs1 0.00050 -0.00052 -0.00086
Cs2 -0.00067 -0.00112 0.00038
Cs3 0.00054 0.00066 0.00041
Cs4 0.00416 0.00251 0.00453
Cs5 -0.00071 -0.00035 -0.00071
Cl1 0.00118 0.00068 0.00180
Cl2 0.00062 0.00031 -0.00036
Cl3 -0.00197 -0.00245 0.00015
Cl4 0.00017 -0.00011 0.00057
Cl5 0.00015 0.00006 -0.00066
Cl6 0.00188 0.00079 0.00097
Cl7 0.00009 -0.00032 -0.00023
Cl8 0.00043 0.00096 0.00014
Cl9 -0.00015 -0.00138 -0.00047
Cl10 0.00139 0.00047 -0.00082
Cl11 -0.00043 0.00016 -0.00040
Cl12 0.00226 -0.00189 0.00008
Cl13 -0.00010 0.00017 -0.00001
Cl14 0.00011 0.00035 0.00014
Cl15 0.00145 -0.00008 -0.00024
Cl16 -0.00093 0.00293 0.00295
Cl17 -0.00207 0.00043 -0.00075
Cl18 -0.00139 0.00051 -0.00015
Au1 -0.00080 -0.00042 0.00103
Au2 0.00084 0.00005 0.00037
Au3 0.00042 0.00063 0.00033
Au4 -0.00086 -0.00097 -0.00048
Au5 0.00026 0.00016 -0.00050
Au6 -0.00101 0.00017 0.00035
F1 -0.00021 0.00058 0.00000
F2 0.00083 -0.00175 0.00110
F3 0.00079 -0.00032 0.00008
F4 -0.00031 0.00067 -0.00051
F5 0.00049 0.00061 -0.00039
F6 -0.00043 0.00111 -0.00071
F7 -0.03758 0.00683 0.00932
F8 -0.00050 -0.00139 0.00137
F9 -0.00759 0.00028 0.00293
Tl1 -0.00035 -0.00077 -0.00343
Tl2 -0.00256 0.00084 -0.00027
Tl3 0.00156 -0.00172 -0.00007
Tl4 0.02763 -0.00002 -0.02092
Tl5 0.00042 0.00087 0.00106
K1 -0.00002 -0.00124 0.00106
K2 0.00018 0.00094 0.00095
K3 0.00858 -0.00542 0.00246
K4 0.00134 0.00083 -0.00057
K5 0.00062 0.00028 -0.00007

F7 moved by -0.01500 -0.00001 -0.00002
Rb1 0.00173 -0.00031 0.00025
Rb2 -0.00127 0.00408 -0.00056
Rb3 0.00042 0.00043 -0.00125
Rb4 0.00014 -0.00083 -0.00121
Rb5 0.00108 0.00197 -0.00178
Rb6 0.00086 0.00075 -0.00043
Cs1 -0.00111 0.00035 0.00226
Cs2 0.00014 -0.00095 0.00073
Cs3 0.00065 0.00037 0.00040
Cs4 -0.00270 -0.00270 -0.00526
Cs5 0.00037 -0.00077 -0.00040
Cl1 -0.00040 0.00074 -0.00050
Cl2 0.00018 0.00012 -0.00005
Cl3 0.00093 0.00098 -0.00058
Cl4 0.00017 0.00009 0.00136
Cl5 0.00067 -0.00146 0.00387
Cl6 -0.00052 0.00069 -0.00099
Cl7 0.00006 0.00035 -0.00060
Cl8 -0.00031 -0.00138 -0.00044
Cl9 -0.00192 -0.00069 0.00058
Cl10 -0.00113 -0.00174 0.00166
Cl11 -0.00006 0.00025 0.00009
Cl12 -0.00056 -0.00013 0.00091
Cl13 0.00077 0.00062 0.00048
Cl14 -0.00038 -0.00005 -0.00004
Cl15 -0.00295 -0.00116 -0.00242
Cl16 -0.00145 0.00293 0.00268
Cl17 -0.00084 -0.00030 -0.00065
Cl18 -0.00115 0.00086 -0.00059
Au1 -0.00007 -0.00011 0.00015
Au2 0.00060 -0.00006 -0.00048
Au3 0.00017 -0.00052 0.00063
Au4 0.00042 0.00029 -0.00043
Au5 0.00048 0.00214 -0.00018
Au6 -0.00063 -0.00001 0.00053
F1 -0.00045 0.00057 -0.00021
F2 0.00063 -0.00137 0.00108
F3 -0.00107 -0.00190 0.00074
F4 0.00014 0.00044 0.00025
F5 -0.00025 0.00034 -0.00049
F6 0.00026 0.00043 0.00018
F7 0.03621 -0.00652 -0.01069
F8 0.00127 0.00259 0.00111
F9 0.00711 -0.00239 -0.00233
Tl1 0.00049 -0.00127 -0.00348
Tl2 0.00032 0.00073 -0.00210
Tl3 -0.00077 -0.00196 -0.00006
Tl4 -0.02814 0.00170 0.01961
Tl5 -0.00009 0.00075 0.00084
K1 -0.00040 0.00040 -0.00047
K2 0.00042 0.00015 0.00050
K3 -0.00821 0.00208 -0.00255
K4 0.00071 0.00034 -0.00047
K5 -0.00056 0.00005 0.00076

F7 moved by -0.00004 0.01500 0.00002
Rb1 -0.00075 -0.00014 -0.00014
Rb2 -0.00094 0.01868 -0.00483
Rb3 0.00045 0.00006 0.00034
Rb4 0.00053 0.00001 -0.00061
Rb5 0.00029 0.00101 -0.00238
Rb6 0.00060 0.00041 -0.00016
Cs1 -0.00069 0.00063 -0.00016
Cs2 -0.00064 -0.00127 0.00041
Cs3 0.00057 -0.00041 0.00031
Cs4 0.00276 0.00438 0.00436
Cs5 0.00006 -0.00076 -0.00041
Cl1 -0.00012 0.00041 -0.00019
Cl2 0.00031 0.00042 -0.00024
Cl3 -0.00167 -0.00037 0.00194
Cl4 0.00022 -0.00011 0.00104
Cl5 0.00082 -0.00112 0.00052
Cl6 0.00115 -0.00013 -0.00020
Cl7 -0.00083 0.00015 -0.00046
Cl8 0.00085 -0.00073 -0.00076
Cl9 -0.00140 -0.00118 0.00062
Cl10 0.00002 -0.00062 0.00043
Cl11 -0.00025 0.00034 -0.00004
Cl12 0.00097 -0.00111 0.00059
Cl13 0.00033 0.00198 0.00090
Cl14 -0.00021 -0.00018 -0.00025
Cl15 -0.00020 -0.00108 -0.00083
Cl16 -0.00100 0.00306 0.00297
Cl17 -0.00038 0.00171 -0.00078
Cl18 -0.00148 0.00071 0.00041
Au1 -0.00038 -0.00030 0.00054
Au2 0.00063 0.00017 -0.00037
Au3 0.00033 0.00093 0.00043
Au4 -0.00008 -0.00045 -0.00039
Au5 -0.00005 0.00145 -0.00079
Au6 -0.00107 -0.00007 0.00033
F1 0.00063 0.00356 0.00184
F2 0.00066 -0.00143 0.00091
F3 -0.00006 -0.00110 0.00015
F4 0.00008 0.00229 -0.00268
F5 0.00016 0.00088 -0.00037
F6 -0.00009 0.00098 -0.00094
F7 0.00582 -0.03587 0.00606
F8 -0.00055 0.00213 0.00088
F9 0.00155 -0.00209 -0.00304
Tl1 -0.00013 -0.00084 -0.00346
Tl2 -0.00133 0.00082 -0.00050
Tl3 -0.00100 -0.00444 0.00121
Tl4 -0.00138 0.00613 -0.00207
Tl5 0.00047 -0.00104 0.00062
K1 -0.00039 -0.00065 0.00067
K2 0.00061 -0.00017 0.00047
K3 -0.00501 0.00512 -0.00268
K4 0.00113 -0.00054 -0.00067
K5 0.00012 -0.00019 0.00144

F7 moved by 0.00004 -0.01500 -0.00002
Rb1 -0.00114 -0.00062 -0.00011
Rb2 0.00346 -0.01749 0.00506
Rb3 0.00080 -0.00029 -0.00099
Rb4 -0.00009 0.00001 0.00017
Rb5 0.00056 0.00161 -0.00183
Rb6 0.00067 0.00070 -0.00090
Cs1 0.00008 -0.00078 0.00156
Cs2 0.00012 -0.00081 0.00070
Cs3 0.00064 0.00144 0.00049
Cs4 -0.00139 -0.00456 -0.00519
Cs5 -0.00041 -0.00036 -0.00070
Cl1 0.00090 0.00101 0.00147
Cl2 0.00048 0.00001 -0.00018
Cl3 0.00061 -0.00111 -0.00231
Cl4 0.00013 0.00009 0.00090
Cl5 0.00003 -0.00030 0.00272
Cl6 0.00023 0.00162 0.00020
Cl7 0.00095 -0.00013 -0.00037
Cl8 -0.00075 0.00033 0.00047
Cl9 -0.00067 -0.00088 -0.00050
Cl10 0.00026 -0.00063 0.00039
Cl11 -0.00024 0.00006 -0.00027
Cl12 0.00075 -0.00092 0.00039
Cl13 0.00035 -0.00118 -0.00043
Cl14 -0.00005 0.00049 0.00034
Cl15 -0.00135 -0.00017 -0.00185
Cl16 -0.00138 0.00279 0.00267
Cl17 -0.00249 -0.00156 -0.00062
Cl18 -0.00105 0.00066 -0.00116
Au1 -0.00050 -0.00023 0.00065
Au2 0.00081 -0.00018 0.00025
Au3 0.00027 -0.00079 0.00053
Au4 -0.00037 -0.00025 -0.00053
Au5 0.00078 0.00090 0.00010
Au6 -0.00057 0.00023 0.00056
F1 -0.00131 -0.00246 -0.00209
F2 0.00080 -0.00169 0.00127
F3 -0.00024 -0.00114 0.00067
F4 -0.00025 -0.00121 0.00250
F5 0.00008 0.00007 -0.00051
F6 -0.00007 0.00055 0.00041
F7 -0.00777 0.03435 -0.00529
F8 0.00135 -0.00090 0.00161
F9 -0.00208 0.00003 0.00372
Tl1 0.00028 -0.00120 -0.00346
Tl2 -0.00090 0.00076 -0.00190
Tl3 0.00181 0.00079 -0.00138
Tl4 0.00202 -0.00443 -0.00079
Tl5 -0.00013 0.00264 0.00132
K1 -0.00003 -0.00018 -0.00007
K2 -0.00002 0.00126 0.00099
K3 0.00518 -0.00817 0.00245
K4 0.00091 0.00171 -0.00039
K5 -0.00007 0.00051 -0.00076

F7 moved by -0.00526 -0.00658 0.01241
Rb1 0.00176 -0.00027 0.00045
Rb2 0.00167 -0.00916 0.00521
Rb3 0.00083 0.00078 -0.00190
Rb4 0.00041 -0.00117 -0.00156
Rb5 0.00088 0.00183 -0.00158
Rb6 0.00061 0.00098 -0.00116
Cs1 -0.00193 -0.00138 0.00022
Cs2 -0.00003 -0.00105 0.00095
Cs3 0.00080 0.00080 0.00049
Cs4 0.00190 0.00119 0.00539
Cs5 -0.00007 -0.00024 -0.00071
Cl1 0.00077 0.00059 0.00102
Cl2 0.00046 0.00019 0.00035
Cl3 0.00074 0.00212 -0.00148
Cl4 0.00022 0.00022 0.00133
Cl5 -0.00085 -0.00181 0.00411
Cl6 0.00051 0.00069 -0.00179
Cl7 0.00070 -0.00002 -0.00062
Cl8 -0.00077 -0.00163 -0.00029
Cl9 -0.00116 -0.00072 -0.00046
Cl10 -0.00146 -0.00204 0.00207
Cl11 -0.00023 0.00027 0.00048
Cl12 -0.00095 0.00038 0.00119
Cl13 0.00008 0.00133 -0.00010
Cl14 -0.00018 -0.00076 0.00070
Cl15 -0.00196 -0.00038 -0.00304
Cl16 -0.00121 0.00318 0.00285
Cl17 -0.00197 -0.00132 -0.00085
Cl18 -0.00132 0.00090 0.00068
Au1 0.00000 -0.00008 -0.00007
Au2 0.00080 -0.00022 -0.00001
Au3 0.00022 -0.00040 0.00075
Au4 0.00073 0.00085 -0.00072
Au5 0.00121 0.00157 0.00116
Au6 -0.00104 -0.00031 0.00038
F1 -0.00097 -0.00132 -0.00149
F2 0.00089 -0.00210 0.00187
F3 -0.00078 -0.00188 0.00085
F4 -0.00012 -0.00014 0.00087
F5 -0.00016 0.00012 -0.00062
F6 0.00006 -0.00012 0.00117
F7 0.01846 0.01745 -0.04876
F8 0.00119 0.00005 0.00106
F9 0.00291 -0.00421 0.00614
Tl1 0.00003 -0.00100 -0.00426
Tl2 -0.00011 0.00106 -0.00245
Tl3 0.00048 -0.00050 0.00053
Tl4 -0.02410 -0.00209 0.02679
Tl5 -0.00048 0.00148 0.00104
K1 -0.00006 0.00055 -0.00083
K2 0.00038 0.00073 0.00095
K3 0.00220 -0.00545 0.00457
K4 0.00064 0.00090 -0.00039
K5 -0.00063 0.00156 -0.00051

F7 moved by 0.00526 0.00658 -0.01241
Rb1 -0.00360 -0.00048 -0.00070
Rb2 0.00093 0.00949 -0.00462
Rb3 0.00042 -0.00099 0.00127
Rb4 0.00003 0.00116 0.00110
Rb5 -0.00002 0.00079 -0.00262
Rb6 0.00066 0.00012 0.00009
Cs1 0.00132 0.00122 0.00121
Cs2 -0.00050 -0.00102 0.00016
Cs3 0.00039 0.00023 0.00033
Cs4 -0.00057 -0.00148 -0.00628
Cs5 -0.00027 -0.00089 -0.00039
Cl1 -0.00001 0.00083 0.00025
Cl2 0.00032 0.00024 -0.00076
Cl3 -0.00177 -0.00358 0.00106
Cl4 0.00012 -0.00024 0.00062
Cl5 0.00172 0.00043 -0.00093
Cl6 0.00087 0.00080 0.00177
Cl7 -0.00056 0.00004 -0.00021
Cl8 0.00089 0.00121 -0.00002
Cl9 -0.00091 -0.00134 0.00059
Cl10 0.00171 0.00076 -0.00123
Cl11 -0.00026 0.00014 -0.00078
Cl12 0.00264 -0.00239 -0.00020
Cl13 0.00061 -0.00053 0.00057
Cl14 -0.00009 0.00105 -0.00060
Cl15 0.00041 -0.00087 0.00038
Cl16 -0.00118 0.00268 0.00278
Cl17 -0.00092 0.00145 -0.00055
Cl18 -0.00122 0.00047 -0.00141
Au1 -0.00087 -0.00044 0.00124
Au2 0.00064 0.00022 -0.00011
Au3 0.00038 0.00052 0.00022
Au4 -0.00116 -0.00153 -0.00019
Au5 -0.00048 0.00076 -0.00187
Au6 -0.00060 0.00046 0.00051
F1 0.00030 0.00247 0.00128
F2 0.00057 -0.00101 0.00030
F3 0.00049 -0.00035 -0.00003
F4 -0.00005 0.00125 -0.00112
F5 0.00040 0.00083 -0.00026
F6 -0.00022 0.00165 -0.00169
F7 -0.01823 -0.01814 0.04717
F8 -0.00041 0.00120 0.00142
F9 -0.00338 0.00204 -0.00532
Tl1 0.00012 -0.00104 -0.00266
Tl2 -0.00213 0.00053 0.00005
Tl3 0.00030 -0.00321 -0.00066
Tl4 0.02267 0.00387 -0.02751
Tl5 0.00081 0.00013 0.00087
K1 -0.00036 -0.00139 0.00141
K2 0.00022 0.00035 0.00050
K3 -0.00227 0.00253 -0.00497
K4 0.00141 0.00027 -0.00066
K5 0.00068 -0.00123 0.00121

F8 moved by 0.01500 0.00001 0.00002
Rb1 -0.00208 -0.00061 -0.00010
Rb2 0.00157 0.00000 0.00012
Rb3 -0.00008 -0.00007 0.00116
Rb4 0.00037 0.00007 -0.00001
Rb5 0.00008 0.00227 -0.00196
Rb6 0.00071 0.00065 -0.00069
Cs1 0.00017 -0.00008 0.00090
Cs2 -0.00285 -0.00149 0.00033
Cs3 -0.00096 -0.00064 0.00077
Cs4 0.00101 0.00071 -0.00156
Cs5 -0.00046 -0.00042 -0.00128
Cl1 0.00014 0.00227 0.00202
Cl2 0.00049 0.00019 0.00007
Cl3 -0.00074 -0.00077 -0.00040
Cl4 -0.00005 0.00016 0.00018
Cl5 0.00023 -0.00074 0.00144
Cl6 0.00121 0.00027 0.00021
Cl7 0.00017 0.00008 -0.00030
Cl8 0.00626 0.00021 -0.00318
Cl9 -0.00035 0.00029 -0.00235
Cl10 0.00034 -0.00060 0.00037
Cl11 0.00010 0.00001 -0.00104
Cl12 0.00115 -0.00111 0.00032
Cl13 -0.00112 0.00075 0.00120
Cl14 0.00001 0.00019 0.00053
Cl15 -0.00087 -0.00053 -0.00141
Cl16 -0.00140 0.00259 0.00302
Cl17 -0.00284 -0.00042 -0.00079
Cl18 -0.00084 0.00064 -0.00014
Au1 -0.00049 -0.00024 0.00060
Au2 0.00133 -0.00004 0.00139
Au3 0.00049 0.00022 0.00048
Au4 -0.00052 -0.00045 -0.00045
Au5 0.00060 0.00112 -0.00017
Au6 -0.00115 0.00013 0.00041
F1 0.00056 0.00591 0.00287
F2 -0.00111 -0.00229 0.00261
F3 -0.00013 -0.00124 0.00027
F4 0.00481 0.00301 -0.00381
F5 0.00324 -0.00097 -0.00166
F6 -0.00013 0.00074 -0.00136
F7 -0.00171 -0.00109 0.00020
F8 -0.02094 0.00225 0.01232
F9 -0.00102 -0.00238 -0.00011
Tl1 0.00010 -0.00063 -0.00412
Tl2 -0.00092 0.00050 -0.00093
Tl3 -0.00320 -0.00709 0.00071
Tl4 -0.00003 0.00235 -0.00097
Tl5 0.00099 -0.00029 -0.00070
K1 -0.00006 -0.00011 0.00067
K2 0.00549 -0.00035 -0.00168
K3 0.00421 -0.00305 -0.00012
K4 0.00571 0.00110 -0.00087
K5 0.00454 -0.00095 -0.00302

F8 moved by -0.01500 -0.00001 -0.00002
Rb1 0.00022 -0.00015 -0.00015
Rb2 0.00113 -0.00022 0.00056
Rb3 0.00132 -0.00015 -0.00182
Rb4 0.00007 -0.00007 -0.00044
Rb5 0.00079 0.00036 -0.00224
Rb6 0.00057 0.00046 -0.00037
Cs1 -0.00079 -0.00008 0.00051
Cs2 0.00235 -0.00058 0.00080
Cs3 0.00215 0.00169 0.00004
Cs4 0.00039 -0.00088 0.00090
Cs5 0.00040 -0.00074 0.00030
Cl1 0.00061 -0.00085 -0.00075
Cl2 0.00030 0.00024 -0.00049
Cl3 -0.00029 -0.00069 0.00000
Cl4 0.00039 -0.00019 0.00176
Cl5 0.00062 -0.00067 0.00181
Cl6 0.00016 0.00124 -0.00022
Cl7 -0.00003 -0.00005 -0.00053
Cl8 -0.00619 -0.00063 0.00291
Cl9 -0.00173 -0.00235 0.00245
Cl10 -0.00007 -0.00066 0.00046
Cl11 -0.00059 0.00040 0.00073
Cl12 0.00055 -0.00091 0.00066
Cl13 0.00183 0.00003 -0.00072
Cl14 -0.00028 0.00012 -0.00043
Cl15 -0.00068 -0.00072 -0.00127
Cl16 -0.00099 0.00327 0.00261
Cl17 -0.00005 0.00058 -0.00059
Cl18 -0.00169 0.00072 -0.00061
Au1 -0.00039 -0.00029 0.00058
Au2 0.00012 0.00004 -0.00150
Au3 0.00010 -0.00011 0.00049
Au4 0.00007 -0.00024 -0.00047
Au5 0.00013 0.00122 -0.00052
Au6 -0.00049 0.00003 0.00048
F1 -0.00121 -0.00484 -0.00312
F2 0.00254 -0.00080 -0.00050
F3 -0.00016 -0.00099 0.00055
F4 -0.00507 -0.00197 0.00367
F5 -0.00301 0.00190 0.00076
F6 -0.00002 0.00080 0.00081
F7 0.00006 0.00082 0.00004
F8 0.02193 -0.00091 -0.00975
F9 0.00056 0.00024 0.00079
Tl1 0.00006 -0.00142 -0.00277
Tl2 -0.00130 0.00107 -0.00146
Tl3 0.00352 0.00359 -0.00100
Tl4 0.00050 -0.00066 -0.00176
Tl5 -0.00068 0.00191 0.00262
K1 -0.00036 -0.00072 -0.00008
K2 -0.00473 0.00132 0.00284
K3 -0.00441 0.00022 -0.00028
K4 -0.00370 -0.00003 -0.00013
K5 -0.00449 0.00132 0.00384

F8 moved by -0.00004 0.01500 0.00002
Rb1 -0.00139 -0.00053 -0.00025
Rb2 0.00109 -0.00112 0.00025
Rb3 0.00075 0.00033 -0.00019
Rb4 0.00018 -0.00007 -0.00021
Rb5 0.00109 0.00024 -0.00229
Rb6 0.00073 0.00038 -0.00108
Cs1 -0.00023 -0.00142 0.00016
Cs2 0.00029 -0.00053 0.00056
Cs3 0.00019 0.00063 0.00022
Cs4 0.00098 -0.00010 0.00054
Cs5 0.00048 0.00235 -0.00009
Cl1 0.00180 0.00137 0.00252
Cl2 0.00059 0.00029 -0.00006
Cl3 0.00011 0.00088 -0.00032
Cl4 0.00015 0.00006 0.00024
Cl5 0.00036 -0.00050 0.00150
Cl6 0.00070 0.00089 -0.00022
Cl7 0.00011 0.00024 -0.00032
Cl8 -0.00120 -0.00056 0.00068
Cl9 -0.00014 -0.00105 -0.00170
Cl10 0.00017 -0.00057 0.00059
Cl11 -0.00066 0.00030 0.00056
Cl12 0.00076 -0.00073 0.00061
Cl13 0.00075 -0.00058 0.00023
Cl14 -0.00016 -0.00002 0.00005
Cl15 -0.00026 0.00031 -0.00158
Cl16 -0.00200 0.00333 0.00204
Cl17 -0.00107 0.00254 0.00166
Cl18 -0.00141 0.00062 -0.00056
Au1 -0.00039 -0.00033 0.00058
Au2 0.00121 -0.00019 0.00097
Au3 0.00027 -0.00019 0.00048
Au4 -0.00035 -0.00025 -0.00062
Au5 0.00054 0.00088 -0.00005
Au6 -0.00028 0.00016 0.00065
F1 -0.00042 -0.00260 -0.00129
F2 0.00015 -0.00197 -0.00259
F3 -0.00034 -0.00065 0.00075
F4 0.00363 -0.00213 -0.00038
F5 -0.00174 0.00044 -0.00029
F6 -0.00063 0.00079 0.00083
F7 -0.00285 0.00138 -0.00064
F8 0.00214 -0.02969 -0.00157
F9 -0.00268 0.00060 0.00157
Tl1 0.00018 -0.00152 -0.00190
Tl2 -0.00121 0.00074 -0.00130
Tl3 -0.00134 0.00588 -0.00188
Tl4 0.00189 -0.00028 -0.00141
Tl5 -0.00093 0.00121 0.00035
K1 0.00008 -0.00087 -0.00040
K2 -0.00056 0.00526 0.00234
K3 0.00109 0.00801 -0.00105
K4 0.00069 0.00350 0.00019
K5 -0.00086 0.00489 0.00313

F8 moved by 0.00004 -0.01500 -0.00002
Rb1 -0.00048 -0.00022 0.00000
Rb2 0.00162 0.00089 0.00045
Rb3 0.00050 -0.00055 -0.00044
Rb4 0.00026 0.00007 -0.00024
Rb5 -0.00024 0.00237 -0.00191
Rb6 0.00054 0.00073 0.00002
Cs1 -0.00039 0.00125 0.00122
Cs2 -0.00082 -0.00154 0.00055
Cs3 0.00101 0.00039 0.00060
Cs4 0.00044 -0.00006 -0.00121
Cs5 -0.00081 -0.00348 -0.00100
Cl1 -0.00102 0.00004 -0.00122
Cl2 0.00020 0.00014 -0.00035
Cl3 -0.00117 -0.00236 -0.00008
Cl4 0.00019 -0.00008 0.00170
Cl5 0.00048 -0.00091 0.00173
Cl6 0.00068 0.00059 0.00020
Cl7 0.00004 -0.00021 -0.00051
Cl8 0.00133 0.00013 -0.00100
Cl9 -0.00192 -0.00102 0.00182
Cl10 0.00009 -0.00070 0.00024
Cl11 0.00017 0.00011 -0.00086
Cl12 0.00094 -0.00129 0.00037
Cl13 -0.00006 0.00137 0.00026
Cl14 -0.00011 0.00032 0.00004
Cl15 -0.00126 -0.00155 -0.00110
Cl16 -0.00038 0.00254 0.00360
Cl17 -0.00183 -0.00242 -0.00309
Cl18 -0.00112 0.00075 -0.00019
Au1 -0.00049 -0.00019 0.00060
Au2 0.00023 0.00018 -0.00109
Au3 0.00033 0.00031 0.00048
Au4 -0.00009 -0.00044 -0.00030
Au5 0.00020 0.00146 -0.00063
Au6 -0.00136 0.00000 0.00023
F1 -0.00026 0.00376 0.00107
F2 0.00132 -0.00111 0.00476
F3 0.00005 -0.00158 0.00007
F4 -0.00378 0.00328 0.00014
F5 0.00197 0.00052 -0.00059
F6 0.00047 0.00074 -0.00137
F7 0.00113 -0.00164 0.00085
F8 -0.00119 0.03034 0.00398
F9 0.00216 -0.00272 -0.00087
Tl1 -0.00003 -0.00053 -0.00502
Tl2 -0.00101 0.00083 -0.00109
Tl3 0.00203 -0.00958 0.00174
Tl4 -0.00138 0.00199 -0.00131
Tl5 0.00127 0.00039 0.00157
K1 -0.00050 0.00004 0.00099
K2 0.00122 -0.00419 -0.00098
K3 -0.00125 -0.00971 0.00052
K4 0.00118 -0.00292 -0.00102
K5 0.00088 -0.00457 -0.00235

F8 moved by -0.00526 -0.00658 0.01241
Rb1 -0.00060 -0.00027 0.00030
Rb2 0.00125 0.00010 0.00053
Rb3 0.00178 -0.00030 -0.00111
Rb4 0.00029 0.00015 -0.00092
Rb5 0.00045 0.00114 -0.00175
Rb6 0.00055 0.00012 -0.00101
Cs1 -0.00037 0.00014 0.00076
Cs2 0.00070 -0.00109 0.00049
Cs3 0.00145 0.00086 0.00082
Cs4 0.00014 0.00026 -0.00070
Cs5 -0.00185 -0.00160 0.00195
Cl1 0.00098 0.00148 -0.00022
Cl2 0.00044 0.00012 0.00004
Cl3 -0.00097 -0.00179 -0.00015
Cl4 0.00009 -0.00037 0.00214
Cl5 0.00045 -0.00082 0.00193
Cl6 0.00052 0.00059 0.00010
Cl7 0.00009 -0.00001 -0.00049
Cl8 0.00045 0.00005 -0.00086
Cl9 -0.00254 -0.00248 0.00238
Cl10 0.00011 -0.00050 0.00047
Cl11 -0.00079 0.00057 0.00095
Cl12 0.00087 -0.00115 0.00048
Cl13 0.00210 0.00108 0.00175
Cl14 0.00004 0.00026 0.00018
Cl15 -0.00102 -0.00112 -0.00134
Cl16 -0.00048 0.00258 0.00312
Cl17 -0.00076 0.00062 -0.00186
Cl18 -0.00118 0.00060 -0.00017
Au1 -0.00046 -0.00023 0.00048
Au2 0.00010 0.00025 -0.00192
Au3 0.00027 0.00018 0.00043
Au4 -0.00031 -0.00040 -0.00039
Au5 0.00017 0.00134 -0.00052
Au6 -0.00120 0.00005 0.00030
F1 -0.00050 0.00066 -0.00059
F2 0.00289 -0.00452 0.00678
F3 -0.00019 -0.00098 0.00062
F4 -0.00749 0.00078 -0.00046
F5 -0.00123 0.00125 -0.00185
F6 -0.00085 0.00071 0.00267
F7 0.00045 -0.00076 0.00012
F8 0.01644 0.01106 -0.03290
F9 -0.00007 0.00049 -0.00119
Tl1 -0.00022 0.00052 -0.00597
Tl2 -0.00137 0.00139 -0.00230
Tl3 0.00091 -0.00520 0.00583
Tl4 0.00004 0.00083 -0.00079
Tl5 -0.00057 -0.00002 0.00122
K1 -0.00011 -0.00094 -0.00013
K2 -0.00332 0.00025 0.00800
K3 -0.00228 -0.00528 0.00324
K4 -0.00060 -0.00073 0.00271
K5 -0.00272 0.00009 0.00878

F8 moved by 0.00526 0.00658 -0.01241
Rb1 -0.00127 -0.00048 -0.00056
Rb2 0.00146 -0.00032 0.00016
Rb3 -0.00052 0.00008 0.00047
Rb4 0.00016 -0.00015 0.00048
Rb5 0.00041 0.00147 -0.00245
Rb6 0.00072 0.00099 -0.00005
Cs1 -0.00026 -0.00030 0.00064
Cs2 -0.00124 -0.00099 0.00061
Cs3 -0.00025 0.00016 -0.00001
Cs4 0.00128 -0.00042 0.00002
Cs5 0.00152 0.00047 -0.00305
Cl1 -0.00021 -0.00007 0.00149
Cl2 0.00035 0.00030 -0.00045
Cl3 -0.00008 0.00031 -0.00025
Cl4 0.00025 0.00035 -0.00020
Cl5 0.00039 -0.00058 0.00132
Cl6 0.00087 0.00090 -0.00012
Cl7 0.00005 0.00004 -0.00034
Cl8 -0.00032 -0.00047 0.00054
Cl9 0.00050 0.00044 -0.00229
Cl10 0.00015 -0.00077 0.00036
Cl11 0.00031 -0.00017 -0.00126
Cl12 0.00083 -0.00087 0.00051
Cl13 -0.00144 -0.00031 -0.00129
Cl14 -0.00031 0.00005 -0.00009
Cl15 -0.00053 -0.00012 -0.00133
Cl16 -0.00190 0.00328 0.00252
Cl17 -0.00213 -0.00047 0.00047
Cl18 -0.00136 0.00077 -0.00058
Au1 -0.00042 -0.00029 0.00071
Au2 0.00134 -0.00026 0.00181
Au3 0.00032 -0.00006 0.00053
Au4 -0.00013 -0.00029 -0.00052
Au5 0.00057 0.00100 -0.00017
Au6 -0.00044 0.00011 0.00058
F1 -0.00016 0.00051 0.00039
F2 -0.00139 0.00138 -0.00454
F3 -0.00010 -0.00125 0.00020
F4 0.00719 0.00031 0.00023
F5 0.00147 -0.00030 0.00099
F6 0.00067 0.00082 -0.00318
F7 -0.00214 0.00049 0.00011
F8 -0.01554 -0.00964 0.03500
F9 -0.00044 -0.00261 0.00186
Tl1 0.00036 -0.00255 -0.00096
Tl2 -0.00086 0.00018 -0.00010
Tl3 -0.00017 0.00147 -0.00593
Tl4 0.00045 0.00088 -0.00193
Tl5 0.00091 0.00164 0.00068
K1 -0.00031 0.00011 0.00072
K2 0.00422 0.00061 -0.00701
K3 0.00209 0.00273 -0.00365
K4 0.00250 0.00146 -0.00358
K5 0.00258 0.00048 -0.00749

F9 moved by 0.01500 0.00001 0.00002
Rb1 -0.00423 -0.00113 0.00074
Rb2 0.00267 0.00077 -0.00061
Rb3 0.00080 -0.00117 0.00044
Rb4 0.00049 0.00035 0.00058
Rb5 -0.00006 0.00138 -0.00203
Rb6 0.00034 0.00091 -0.00287
Cs1 0.00265 -0.00006 0.00162
Cs2 -0.00071 -0.00130 0.00020
Cs3 0.00048 0.00084 0.00053
Cs4 0.00135 -0.00041 -0.00103
Cs5 -0.00138 0.00033 -0.00021
Cl1 0.00795 -0.00023 0.00246
Cl2 0.00121 0.00046 0.00004
Cl3 -0.00298 -0.00310 -0.00161
Cl4 0.00009 0.00010 0.00085
Cl5 0.00020 -0.00072 0.00149
Cl6 0.00237 0.00198 0.00284
Cl7 0.00020 -0.00084 0.00000
Cl8 0.00063 0.00083 0.00000
Cl9 -0.00002 -0.00110 -0.00083
Cl10 0.00106 -0.00009 -0.00013
Cl11 -0.00093 0.00029 0.00053
Cl12 0.00250 -0.00176 -0.00074
Cl13 0.00000 0.00032 0.00024
Cl14 -0.00002 -0.00015 0.00067
Cl15 -0.00010 -0.00005 -0.00218
Cl16 -0.00035 0.00345 0.00295
Cl17 -0.00176 -0.00012 -0.00076
Cl18 -0.00106 0.00063 -0.00032
Au1 -0.00112 -0.00067 0.00141
Au2 0.00085 -0.00015 0.00030
Au3 0.00077 0.00035 0.00062
Au4 -0.00101 -0.00050 -0.00071
Au5 0.00087 0.00113 0.00016
Au6 -0.00132 0.00015 0.00024
F1 -0.00010 0.00088 0.00024
F2 0.00155 -0.00347 0.00217
F3 0.00001 -0.00135 0.00072
F4 -0.00116 0.00045 -0.00085
F5 0.00062 0.00030 -0.00066
F6 -0.00133 0.00013 0.00123
F7 -0.00816 0.00163 0.00179
F8 -0.00040 -0.00181 -0.00014
F9 -0.05638 0.02292 -0.01364
Tl1 -0.00014 -0.00059 -0.00459
Tl2 -0.00181 0.00151 -0.00218
Tl3 0.00210 -0.00224 0.00051
Tl4 0.04099 -0.01676 0.01319
Tl5 0.00026 0.00095 0.00066
K1 0.00017 -0.00042 0.00062
K2 0.00021 0.00092 0.00108
K3 0.00796 -0.00282 -0.00620
K4 0.00156 0.00138 -0.00028
K5 0.00362 -0.00233 0.00140

F9 moved by -0.01500 -0.00001 -0.00002
Rb1 0.00236 0.00038 -0.00100
Rb2 0.00003 -0.00100 0.00130
Rb3 0.00043 0.00094 -0.00108
Rb4 -0.00005 -0.00034 -0.00104
Rb5 0.00092 0.00123 -0.00217
Rb6 0.00095 0.00019 0.00181
Cs1 -0.00318 0.00006 -0.00016
Cs2 0.00018 -0.00077 0.00092
Cs3 0.00071 0.00018 0.00028
Cs4 0.00005 0.00025 0.00035
Cs5 0.00104 -0.00144 -0.00089
Cl1 -0.00705 0.00162 -0.00113
Cl2 -0.00042 -0.00004 -0.00045
Cl3 0.00196 0.00165 0.00123
Cl4 0.00025 -0.00012 0.00109
Cl5 0.00064 -0.00069 0.00175
Cl6 -0.00101 -0.00051 -0.00288
Cl7 -0.00006 0.00088 -0.00084
Cl8 -0.00052 -0.00125 -0.00030
Cl9 -0.00205 -0.00097 0.00094
Cl10 -0.00079 -0.00117 0.00096
Cl11 0.00044 0.00011 -0.00085
Cl12 -0.00080 -0.00026 0.00173
Cl13 0.00068 0.00047 0.00024
Cl14 -0.00024 0.00045 -0.00058
Cl15 -0.00145 -0.00119 -0.00050
Cl16 -0.00204 0.00241 0.00268
Cl17 -0.00113 0.00026 -0.00064
Cl18 -0.00148 0.00074 -0.00042
Au1 0.00025 0.00014 -0.00023
Au2 0.00059 0.00015 -0.00042
Au3 -0.00017 -0.00024 0.00037
Au4 0.00056 -0.00019 -0.00020
Au5 -0.00013 0.00120 -0.00084
Au6 -0.00032 0.00000 0.00064
F1 -0.00055 0.00029 -0.00045
F2 -0.00010 0.00038 -0.00001
F3 -0.00031 -0.00088 0.00009
F4 0.00100 0.00067 0.00061
F5 -0.00039 0.00064 -0.00022
F6 0.00116 0.00144 -0.00180
F7 0.00654 -0.00195 -0.00149
F8 0.00117 0.00303 0.00264
F9 0.05737 -0.02634 0.01613
Tl1 0.00029 -0.00145 -0.00232
Tl2 -0.00040 0.00005 -0.00019
Tl3 -0.00133 -0.00147 -0.00068
Tl4 -0.04266 0.01993 -0.01737
Tl5 0.00008 0.00066 0.00125
K1 -0.00059 -0.00041 -0.00002
K2 0.00039 0.00017 0.00037
K3 -0.00775 -0.00015 0.00522
K4 0.00049 -0.00022 -0.00077
K5 -0.00356 0.00250 -0.00066

F9 moved by -0.00004 0.01500 0.00002
Rb1 0.00053 0.00041 -0.00059
Rb2 0.00106 -0.00088 0.00123
Rb3 -0.00168 -0.00149 0.00112
Rb4 0.00071 -0.00048 -0.00098
Rb5 0.00051 0.00100 -0.00194
Rb6 0.00093 0.00144 0.00008
Cs1 0.00326 0.00828 0.00362
Cs2 -0.00062 -0.00100 0.00010
Cs3 0.00018 -0.00061 0.00050
Cs4 0.00042 0.00056 -0.00003
Cs5 0.00092 -0.00102 -0.00071
Cl1 -0.00162 -0.00133 0.00020
Cl2 0.00097 0.00008 0.00053
Cl3 -0.00113 0.00060 -0.00055
Cl4 0.00014 0.00028 0.00087
Cl5 0.00046 -0.00063 0.00116
Cl6 -0.00051 0.00002 -0.00217
Cl7 0.00000 0.00052 -0.00061
Cl8 0.00091 -0.00120 -0.00010
Cl9 -0.00142 -0.00112 0.00034
Cl10 0.00011 -0.00113 0.00069
Cl11 -0.00060 0.00009 0.00106
Cl12 0.00023 -0.00059 0.00100
Cl13 0.00005 0.00064 0.00129
Cl14 -0.00016 0.00025 -0.00026
Cl15 -0.00073 -0.00084 -0.00192
Cl16 -0.00065 0.00392 0.00282
Cl17 -0.00140 0.00050 -0.00071
Cl18 -0.00097 0.00098 -0.00031
Au1 -0.00035 -0.00004 0.00037
Au2 0.00068 0.00003 -0.00009
Au3 0.00015 -0.00022 0.00053
Au4 -0.00001 -0.00037 -0.00042
Au5 0.00053 0.00110 0.00005
Au6 -0.00115 -0.00004 0.00016
F1 0.00096 0.00381 0.00160
F2 -0.00140 0.00231 -0.00087
F3 -0.00031 -0.00124 -0.00007
F4 0.00125 0.00259 0.00083
F5 -0.00004 0.00082 -0.00022
F6 0.00012 0.00186 -0.00468
F7 0.00051 -0.00121 -0.00363
F8 -0.00091 0.00228 0.00342
F9 0.02442 -0.04009 0.01498
Tl1 0.00052 -0.00232 -0.00229
Tl2 -0.00039 -0.00022 0.00075
Tl3 -0.00209 -0.00489 -0.00258
Tl4 -0.01951 0.01453 -0.01036
Tl5 0.00025 0.00024 0.00007
K1 -0.00037 0.00015 0.00078
K2 0.00082 0.00016 0.00008
K3 -0.00085 0.00204 0.00031
K4 0.00124 -0.00148 -0.00074
K5 -0.00397 0.01295 -0.00372

F9 moved by 0.00004 -0.01500 -0.00002
Rb1 -0.00240 -0.00117 0.00034
Rb2 0.00166 0.00067 -0.00055
Rb3 0.00295 0.00127 -0.00178
Rb4 -0.00026 0.00049 0.00054
Rb5 0.00034 0.00162 -0.00226
Rb6 0.00034 -0.00034 -0.00114
Cs1 -0.00355 -0.00797 -0.00199
Cs2 0.00010 -0.00108 0.00101
Cs3 0.00102 0.00165 0.00031
Cs4 0.00099 -0.00073 -0.00065
Cs5 -0.00128 -0.00010 -0.00039
Cl1 0.00235 0.00277 0.00107
Cl2 -0.00017 0.00035 -0.00093
Cl3 0.00006 -0.00208 0.00013
Cl4 0.00020 -0.00030 0.00108
Cl5 0.00038 -0.00078 0.00209
Cl6 0.00189 0.00148 0.00215
Cl7 0.00014 -0.00050 -0.00022
Cl8 -0.00081 0.00078 -0.00019
Cl9 -0.00065 -0.00094 -0.00022
Cl10 0.00017 -0.00013 0.00014
Cl11 0.00011 0.00031 -0.00137
Cl12 0.00149 -0.00144 -0.00002
Cl13 0.00064 0.00014 -0.00082
Cl14 -0.00011 0.00006 0.00036
Cl15 -0.00082 -0.00041 -0.00076
Cl16 -0.00173 0.00194 0.00281
Cl17 -0.00150 -0.00037 -0.00070
Cl18 -0.00157 0.00039 -0.00044
Au1 -0.00053 -0.00049 0.00082
Au2 0.00076 -0.00003 -0.00004
Au3 0.00045 0.00033 0.00044
Au4 -0.00043 -0.00032 -0.00049
Au5 0.00021 0.00124 -0.00074
Au6 -0.00050 0.00020 0.00072
F1 -0.00163 -0.00270 -0.00184
F2 0.00289 -0.00548 0.00307
F3 0.00002 -0.00099 0.00089
F4 -0.00144 -0.00151 -0.00108
F5 0.00028 0.00012 -0.00067
F6 -0.00029 -0.00031 0.00418
F7 -0.00221 0.00091 0.00389
F8 0.00172 -0.00105 -0.00097
F9 -0.02510 0.03863 -0.01466
Tl1 -0.00038 0.00028 -0.00465
Tl2 -0.00184 0.00180 -0.00316
Tl3 0.00290 0.00125 0.00249
Tl4 0.01937 -0.01275 0.00727
Tl5 0.00008 0.00139 0.00185
K1 -0.00005 -0.00098 -0.00018
K2 -0.00022 0.00092 0.00138
K3 0.00065 -0.00488 -0.00069
K4 0.00081 0.00267 -0.00030
K5 0.00452 -0.01379 0.00487

F9 moved by -0.00526 -0.00658 0.01241
Rb1 -0.00141 -0.00081 0.00028
Rb2 0.00122 0.00079 -0.00018
Rb3 0.00281 0.00218 -0.00112
Rb4 0.00044 -0.00032 0.00005
Rb5 0.00046 0.00156 -0.00230
Rb6 -0.00069 0.00027 -0.00186
Cs1 -0.00267 -0.00377 0.00124
Cs2 -0.00032 -0.00119 0.00049
Cs3 0.00070 0.00091 0.00055
Cs4 0.00048 -0.00037 -0.00135
Cs5 -0.00052 -0.00055 -0.00019
Cl1 0.00104 0.00161 -0.00092
Cl2 0.00034 0.00033 -0.00047
Cl3 -0.00039 -0.00129 -0.00041
Cl4 0.00021 -0.00024 0.00122
Cl5 0.00030 -0.00095 0.00225
Cl6 0.00104 0.00075 0.00069
Cl7 0.00019 -0.00020 -0.00023
Cl8 -0.00012 0.00012 -0.00077
Cl9 -0.00172 -0.00082 0.00087
Cl10 -0.00060 -0.00056 0.00040
Cl11 0.00004 0.00113 0.00035
Cl12 0.00133 -0.00138 0.00003
Cl13 0.00034 0.00066 0.00028
Cl14 -0.00011 -0.00007 0.00027
Cl15 -0.00119 -0.00104 -0.00096
Cl16 -0.00120 0.00273 0.00276
Cl17 -0.00159 -0.00011 -0.00050
Cl18 -0.00146 0.00050 -0.00031
Au1 -0.00052 -0.00042 0.00084
Au2 0.00061 0.00010 -0.00057
Au3 0.00029 0.00032 0.00037
Au4 -0.00009 0.00001 -0.00062
Au5 0.00024 0.00137 -0.00087
Au6 -0.00075 0.00015 0.00052
F1 -0.00028 0.00085 0.00013
F2 0.00204 -0.00387 0.00210
F3 -0.00006 -0.00140 0.00118
F4 -0.00070 -0.00036 -0.00204
F5 0.00012 0.00041 -0.00047
F6 0.00049 -0.00248 0.00449
F7 0.00327 -0.00306 0.00626
F8 0.00087 0.00174 -0.00038
F9 -0.00369 0.02007 -0.03179
Tl1 -0.00019 -0.00031 -0.00416
Tl2 -0.00176 0.00229 -0.00338
Tl3 0.00013 -0.00230 0.00206
Tl4 0.00831 -0.00674 0.00946
Tl5 0.00024 0.00067 0.00083
K1 0.00058 -0.00047 -0.00169
K2 0.00042 0.00024 0.00056
K3 -0.00876 -0.00130 0.01202
K4 0.00094 0.00133 -0.00012
K5 0.00133 -0.00671 0.00510

F9 moved by 0.00526 0.00658 -0.01241
Rb1 -0.00047 0.00005 -0.00053
Rb2 0.00150 -0.00102 0.00086
Rb3 -0.00153 -0.00237 0.00048
Rb4 0.00000 0.00032 -0.00049
Rb5 0.00040 0.00105 -0.00190
Rb6 0.00194 0.00083 0.00079
Cs1 0.00204 0.00361 0.00019
Cs2 -0.00020 -0.00088 0.00062
Cs3 0.00050 0.00012 0.00026
Cs4 0.00094 0.00021 0.00068
Cs5 0.00017 -0.00057 -0.00091
Cl1 -0.00029 -0.00017 0.00220
Cl2 0.00045 0.00010 0.00005
Cl3 -0.00067 -0.00020 0.00000
Cl4 0.00014 0.00021 0.00072
Cl5 0.00054 -0.00046 0.00099
Cl6 0.00036 0.00075 -0.00068
Cl7 -0.00005 0.00022 -0.00060
Cl8 0.00022 -0.00054 0.00046
Cl9 -0.00033 -0.00125 -0.00076
Cl10 0.00085 -0.00070 0.00043
Cl11 -0.00053 -0.00071 -0.00065
Cl12 0.00038 -0.00065 0.00095
Cl13 0.00034 0.00013 0.00020
Cl14 -0.00016 0.00037 -0.00017
Cl15 -0.00035 -0.00020 -0.00172
Cl16 -0.00119 0.00312 0.00288
Cl17 -0.00131 0.00025 -0.00090
Cl18 -0.00108 0.00086 -0.00044
Au1 -0.00036 -0.00010 0.00035
Au2 0.00083 -0.00011 0.00046
Au3 0.00031 -0.00020 0.00060
Au4 -0.00034 -0.00069 -0.00030
Au5 0.00050 0.00096 0.00018
Au6 -0.00089 0.00001 0.00036
F1 -0.00038 0.00030 -0.00034
F2 -0.00057 0.00074 0.00009
F3 -0.00023 -0.00083 -0.00035
F4 0.00053 0.00146 0.00179
F5 0.00012 0.00054 -0.00041
F6 -0.00063 0.00396 -0.00495
F7 -0.00505 0.00287 -0.00623
F8 -0.00009 -0.00052 0.00286
F9 0.00255 -0.02162 0.03316
Tl1 0.00033 -0.00172 -0.00276
Tl2 -0.00048 -0.00070 0.00096
Tl3 0.00066 -0.00138 -0.00218
Tl4 -0.00792 0.00841 -0.01211
Tl5 0.00010 0.00094 0.00108
K1 -0.00099 -0.00037 0.00225
K2 0.00018 0.00086 0.00089
K3 0.00923 -0.00179 -0.01313
K4 0.00110 -0.00016 -0.00093
K5 -0.00111 0.00671 -0.00435

Tl1 moved by 0.01500 0.00001 0.00002
Rb1 -0.00115 -0.00069 -0.00065
Rb2 0.00163 -0.00012 0.00065
Rb3 0.00205 -0.00076 0.00012
Rb4 0.00171 0.00093 0.00025
Rb5 0.00036 0.00105 -0.00329
Rb6 -0.00032 0.00022 -0.00035
Cs1 -0.00104 -0.00018 0.00069
Cs2 -0.00092 -0.00100 0.00088
Cs3 0.00151 0.00077 0.00027
Cs4 0.00345 -0.00010 0.00204
Cs5 -0.00081 0.00051 -0.00185
Cl1 0.00093 0.00078 0.00097
Cl2 0.00051 0.00107 -0.00067
Cl3 -0.00077 -0.00132 -0.00082
Cl4 0.00563 -0.00082 0.00605
Cl5 -0.00027 -0.00052 0.00160
Cl6 0.00120 0.00018 -0.00015
Cl7 0.00024 0.00009 -0.00043
Cl8 -0.00017 -0.00026 -0.00008
Cl9 -0.00083 -0.00143 0.00166
Cl10 -0.00051 -0.00071 0.00058
Cl11 0.00001 -0.00040 -0.00015
Cl12 0.00012 -0.00023 0.00106
Cl13 -0.00050 0.00015 0.00010
Cl14 -0.00060 -0.00104 0.00021
Cl15 -0.00064 -0.00044 -0.00084
Cl16 -0.00146 0.00126 0.00019
Cl17 -0.00162 0.00010 -0.00078
Cl18 -0.00227 0.00057 -0.00042
Au1 -0.00022 -0.00052 0.00056
Au2 0.00250 0.00136 -0.00570
Au3 0.00035 0.00025 0.00060
Au4 0.00064 0.00016 -0.00129
Au5 0.00014 0.00108 -0.00038
Au6 0.00254 -0.00067 0.00049
F1 -0.00037 0.00028 -0.00040
F2 0.00820 -0.01248 0.01483
F3 -0.00047 0.00146 0.00143
F4 -0.00072 0.00110 -0.00134
F5 0.00028 0.00022 0.00008
F6 -0.00059 0.00185 -0.00038
F7 -0.00126 -0.00034 -0.00023
F8 0.00041 0.00072 0.00094
F9 -0.00047 -0.00061 0.00017
Tl1 -0.02053 0.01521 -0.01646
Tl2 0.00050 -0.00469 -0.00448
Tl3 0.00073 -0.00201 0.00056
Tl4 0.00056 0.00084 -0.00128
Tl5 0.00056 0.00094 0.00153
K1 0.00035 -0.00074 0.00036
K2 0.00038 0.00106 0.00050
K3 0.00023 -0.00159 -0.00045
K4 0.00071 0.00105 0.00210
K5 0.00010 -0.00159 0.00141

Tl1 moved by -0.01500 -0.00001 -0.00002
Rb1 -0.00071 -0.00007 0.00040
Rb2 0.00109 -0.00011 0.00003
Rb3 -0.00080 0.00055 -0.00077
Rb4 -0.00127 -0.00094 -0.00070
Rb5 0.00050 0.00157 -0.00091
Rb6 0.00159 0.00088 -0.00072
Cs1 0.00043 0.00002 0.00071
Cs2 0.00040 -0.00107 0.00023
Cs3 -0.00031 0.00026 0.00054
Cs4 -0.00198 -0.00006 -0.00266
Cs5 0.00043 -0.00164 0.00076
Cl1 -0.00015 0.00065 0.00031
Cl2 0.00029 -0.00064 0.00026
Cl3 -0.00028 -0.00014 0.00043
Cl4 -0.00583 0.00081 -0.00429
Cl5 0.00110 -0.00089 0.00164
Cl6 0.00018 0.00131 0.00012
Cl7 -0.00010 -0.00006 -0.00040
Cl8 0.00028 -0.00016 -0.00021
Cl9 -0.00124 -0.00064 -0.00156
Cl10 0.00078 -0.00055 0.00025
Cl11 -0.00050 0.00081 -0.00016
Cl12 0.00158 -0.00179 -0.00007
Cl13 0.00118 0.00064 0.00037
Cl14 0.00035 0.00137 -0.00012
Cl15 -0.00090 -0.00081 -0.00184
Cl16 -0.00093 0.00456 0.00539
Cl17 -0.00128 0.00004 -0.00063
Cl18 -0.00023 0.00081 -0.00033
Au1 -0.00066 0.00000 0.00062
Au2 -0.00118 -0.00141 0.00575
Au3 0.00024 -0.00014 0.00036
Au4 -0.00108 -0.00085 0.00039
Au5 0.00060 0.00126 -0.00030
Au6 -0.00405 0.00076 0.00027
F1 -0.00030 0.00085 0.00018
F2 -0.00651 0.00925 -0.01253
F3 0.00018 -0.00369 -0.00061
F4 0.00054 0.00000 0.00111
F5 -0.00004 0.00073 -0.00097
F6 0.00042 -0.00032 -0.00014
F7 -0.00042 0.00007 0.00045
F8 0.00037 0.00051 0.00152
F9 -0.00004 -0.00150 0.00050
Tl1 0.02087 -0.01710 0.00951
Tl2 -0.00274 0.00633 0.00213
Tl3 0.00007 -0.00165 -0.00070
Tl4 -0.00007 0.00085 -0.00143
Tl5 -0.00022 0.00068 0.00038
K1 -0.00076 -0.00010 0.00023
K2 0.00021 0.00002 0.00096
K3 -0.00043 -0.00127 0.00005
K4 0.00137 0.00013 -0.00313
K5 -0.00002 0.00189 -0.00071

Tl1 moved by -0.00004 0.01500 0.00002
Rb1 -0.00074 0.00004 -0.00035
Rb2 0.00142 -0.00004 0.00076
Rb3 -0.00007 -0.00048 -0.00035
Rb4 0.00027 0.00024 -0.00026
Rb5 0.00028 0.00140 -0.00110
Rb6 0.00060 0.00203 -0.00014
Cs1 0.00012 0.00173 0.00142
Cs2 -0.00003 -0.00025 -0.00092
Cs3 0.00017 0.00013 0.00066
Cs4 -0.00018 -0.00108 -0.00109
Cs5 0.00324 -0.00018 -0.00394
Cl1 0.00014 -0.00074 0.00095
Cl2 0.00120 -0.00107 -0.00007
Cl3 -0.00073 -0.00065 -0.00069
Cl4 -0.00002 0.00137 0.00127
Cl5 0.00045 -0.00037 0.00143
Cl6 0.00061 0.00224 0.00215
Cl7 0.00009 -0.00009 -0.00080
Cl8 -0.00020 -0.00028 0.00030
Cl9 -0.00121 -0.00085 0.00021
Cl10 -0.00012 -0.00137 0.00069
Cl11 -0.00082 -0.00079 0.00014
Cl12 0.00120 -0.00135 0.00016
Cl13 0.00034 0.00005 0.00064
Cl14 -0.00081 0.00028 -0.00020
Cl15 -0.00084 -0.00076 -0.00179
Cl16 -0.00010 0.00542 0.00517
Cl17 -0.00148 0.00011 -0.00061
Cl18 -0.00048 0.00119 -0.00033
Au1 -0.00092 -0.00009 0.00090
Au2 0.00035 0.00000 -0.00024
Au3 0.00009 -0.00073 0.00085
Au4 0.00048 0.00085 -0.00141
Au5 0.00106 0.00108 -0.00046
Au6 -0.00473 0.00029 0.00081
F1 0.00008 0.00068 0.00011
F2 -0.01050 0.03292 -0.03952
F3 0.00000 -0.00262 -0.00029
F4 0.00104 0.00054 0.00087
F5 -0.00040 0.00095 0.00035
F6 0.00099 -0.00006 -0.00127
F7 -0.00059 0.00004 0.00034
F8 0.00079 0.00012 0.00300
F9 0.00018 -0.00236 0.00069
Tl1 0.01651 -0.04397 0.03540
Tl2 -0.00415 0.00391 0.00283
Tl3 -0.00016 -0.00167 -0.00100
Tl4 -0.00007 0.00120 -0.00149
Tl5 -0.00020 0.00137 0.00061
K1 -0.00039 0.00012 0.00049
K2 0.00052 0.00050 0.00013
K3 -0.00012 -0.00101 -0.00064
K4 0.00015 -0.00197 -0.00260
K5 -0.00229 0.00406 -0.00179

Tl1 moved by 0.00004 -0.01500 -0.00002
Rb1 -0.00112 -0.00080 0.00009
Rb2 0.00129 -0.00019 -0.00007
Rb3 0.00133 0.00026 -0.00029
Rb4 0.00018 -0.00022 -0.00019
Rb5 0.00058 0.00121 -0.00310
Rb6 0.00066 -0.00092 -0.00091
Cs1 -0.00075 -0.00191 -0.00003
Cs2 -0.00049 -0.00183 0.00206
Cs3 0.00103 0.00090 0.00015
Cs4 0.00157 0.00092 0.00041
Cs5 -0.00357 -0.00095 0.00282
Cl1 0.00063 0.00216 0.00034
Cl2 -0.00043 0.00151 -0.00034
Cl3 -0.00031 -0.00082 0.00029
Cl4 0.00037 -0.00140 0.00069
Cl5 0.00038 -0.00103 0.00181
Cl6 0.00077 -0.00074 -0.00213
Cl7 0.00005 0.00013 -0.00003
Cl8 0.00030 -0.00015 -0.00060
Cl9 -0.00086 -0.00122 -0.00009
Cl10 0.00039 0.00010 0.00014
Cl11 0.00034 0.00121 -0.00045
Cl12 0.00050 -0.00068 0.00083
Cl13 0.00033 0.00073 -0.00017
Cl14 0.00060 0.00011 0.00029
Cl15 -0.00070 -0.00049 -0.00088
Cl16 -0.00227 0.00042 0.00040
Cl17 -0.00142 0.00003 -0.00079
Cl18 -0.00207 0.00017 -0.00042
Au1 0.00005 -0.00044 0.00027
Au2 0.00110 0.00000 0.00009
Au3 0.00050 0.00083 0.00012
Au4 -0.00093 -0.00152 0.00050
Au5 -0.00031 0.00125 -0.00024
Au6 0.00311 -0.00010 0.00006
F1 -0.00075 0.00045 -0.00034
F2 0.01148 -0.03508 0.03958
F3 -0.00029 0.00043 0.00112
F4 -0.00121 0.00056 -0.00111
F5 0.00064 0.00000 -0.00123
F6 -0.00114 0.00160 0.00072
F7 -0.00109 -0.00031 -0.00011
F8 0.00000 0.00111 -0.00051
F9 -0.00067 0.00024 0.00000
Tl1 -0.01586 0.04082 -0.04021
Tl2 0.00184 -0.00233 -0.00514
Tl3 0.00095 -0.00199 0.00086
Tl4 0.00055 0.00050 -0.00124
Tl5 0.00054 0.00024 0.00131
K1 -0.00003 -0.00096 0.00010
K2 0.00008 0.00059 0.00132
K3 -0.00007 -0.00183 0.00023
K4 0.00190 0.00314 0.00157
K5 0.00232 -0.00372 0.00245

Tl1 moved by -0.00526 -0.00658 0.01241
Rb1 -0.00129 -0.00054 0.00102
Rb2 0.00146 0.00032 0.00042
Rb3 0.00083 -0.00001 -0.00104
Rb4 -0.00062 -0.00035 -0.00090
Rb5 -0.00007 0.00191 -0.00061
Rb6 0.00118 0.00003 -0.00162
Cs1 0.00018 -0.00001 0.00006
Cs2 -0.00033 -0.00289 0.00271
Cs3 0.00050 0.00068 0.00092
Cs4 0.00253 0.00031 -0.00038
Cs5 -0.00519 -0.00340 0.00461
Cl1 0.00074 0.00224 0.00053
Cl2 -0.00077 0.00106 0.00100
Cl3 -0.00100 -0.00139 -0.00009
Cl4 -0.00027 -0.00072 0.00157
Cl5 0.00096 -0.00115 0.00198
Cl6 0.00045 -0.00076 -0.00125
Cl7 -0.00013 -0.00085 -0.00036
Cl8 0.00057 0.00035 -0.00098
Cl9 -0.00058 -0.00074 -0.00104
Cl10 0.00041 -0.00049 0.00037
Cl11 0.00018 0.00124 0.00008
Cl12 0.00148 -0.00171 0.00002
Cl13 0.00071 0.00108 0.00005
Cl14 -0.00007 -0.00010 0.00139
Cl15 -0.00077 -0.00088 -0.00218
Cl16 0.00129 0.00474 0.01015
Cl17 -0.00146 -0.00033 -0.00179
Cl18 -0.00063 0.00054 0.00034
Au1 -0.00031 0.00005 -0.00009
Au2 0.00026 -0.00082 0.00097
Au3 0.00051 0.00191 0.00020
Au4 -0.00052 -0.00076 -0.00002
Au5 0.00048 0.00137 -0.00026
Au6 -0.00687 0.00073 0.00044
F1 -0.00089 0.00056 -0.00061
F2 0.01325 -0.04265 0.05648
F3 0.00024 -0.00410 -0.00066
F4 -0.00191 0.00127 -0.00117
F5 0.00115 0.00047 -0.00262
F6 -0.00044 0.00009 0.00317
F7 -0.00078 -0.00014 -0.00065
F8 -0.00034 0.00208 -0.00148
F9 -0.00130 0.00032 -0.00034
Tl1 -0.00982 0.04176 -0.07622
Tl2 -0.00234 0.00632 -0.00319
Tl3 0.00126 -0.00244 0.00136
Tl4 0.00096 0.00055 -0.00051
Tl5 0.00039 0.00044 0.00108
K1 -0.00064 -0.00029 0.00007
K2 -0.00013 -0.00008 0.00204
K3 -0.00033 -0.00213 0.00091
K4 0.00467 0.00221 0.00444
K5 0.00321 -0.00488 0.00166

Tl1 moved by 0.00526 0.00658 -0.01241
Rb1 -0.00057 -0.00020 -0.00127
Rb2 0.00125 -0.00055 0.00026
Rb3 0.00042 -0.00021 0.00041
Rb4 0.00106 0.00036 0.00044
Rb5 0.00093 0.00070 -0.00358
Rb6 0.00010 0.00108 0.00056
Cs1 -0.00079 -0.00014 0.00134
Cs2 -0.00018 0.00079 -0.00158
Cs3 0.00069 0.00034 -0.00010
Cs4 -0.00115 -0.00047 -0.00034
Cs5 0.00491 0.00231 -0.00578
Cl1 0.00003 -0.00084 0.00075
Cl2 0.00156 -0.00064 -0.00141
Cl3 -0.00005 -0.00008 -0.00031
Cl4 0.00058 0.00071 0.00036
Cl5 -0.00012 -0.00025 0.00126
Cl6 0.00092 0.00224 0.00125
Cl7 0.00028 0.00087 -0.00047
Cl8 -0.00048 -0.00077 0.00068
Cl9 -0.00149 -0.00133 0.00116
Cl10 -0.00014 -0.00077 0.00045
Cl11 -0.00066 -0.00083 -0.00038
Cl12 0.00023 -0.00033 0.00096
Cl13 -0.00002 -0.00030 0.00042
Cl14 -0.00017 0.00047 -0.00132
Cl15 -0.00077 -0.00037 -0.00050
Cl16 -0.00371 0.00099 -0.00477
Cl17 -0.00143 0.00048 0.00039
Cl18 -0.00186 0.00085 -0.00109
Au1 -0.00057 -0.00057 0.00127
Au2 0.00117 0.00081 -0.00110
Au3 0.00008 -0.00177 0.00076
Au4 0.00007 0.00007 -0.00087
Au5 0.00026 0.00097 -0.00043
Au6 0.00536 -0.00060 0.00040
F1 0.00022 0.00058 0.00039
F2 -0.01319 0.04257 -0.05805
F3 -0.00053 0.00187 0.00147
F4 0.00175 -0.00017 0.00094
F5 -0.00091 0.00049 0.00175
F6 0.00029 0.00144 -0.00370
F7 -0.00090 -0.00013 0.00089
F8 0.00114 -0.00086 0.00398
F9 0.00080 -0.00245 0.00101
Tl1 0.01125 -0.04676 0.07345
Tl2 0.00012 -0.00474 0.00077
Tl3 -0.00047 -0.00123 -0.00151
Tl4 -0.00047 0.00115 -0.00221
Tl5 -0.00006 0.00117 0.00083
K1 0.00022 -0.00054 0.00052
K2 0.00073 0.00116 -0.00060
K3 0.00012 -0.00071 -0.00131
K4 -0.00266 -0.00107 -0.00553
K5 -0.00318 0.00525 -0.00098

Tl2 moved by 0.01500 0.00001 0.00002
Rb1 -0.00129 -0.00041 0.00044
Rb2 0.00311 -0.00033 0.00006
Rb3 0.00272 0.00038 0.00261
Rb4 0.00013 -0.00024 -0.00032
Rb5 -0.00053 0.00107 -0.00240
Rb6 0.00028 0.00469 -0.00257
Cs1 -0.00030 -0.00022 0.00050
Cs2 -0.00026 -0.00124 0.00057
Cs3 0.00071 0.00089 0.00077
Cs4 0.00174 0.00012 -0.00047
Cs5 -0.00018 -0.00059 -0.00064
Cl1 0.00059 0.00058 0.00095
Cl2 0.00033 0.00020 -0.00017
Cl3 -0.00079 -0.00071 -0.00016
Cl4 0.00209 0.00134 0.00564
Cl5 0.00423 -0.00175 0.00464
Cl6 0.00208 -0.00234 0.00179
Cl7 0.00048 0.00034 -0.00018
Cl8 -0.00024 -0.00005 -0.00067
Cl9 -0.00047 -0.00013 -0.00144
Cl10 -0.00057 -0.00068 0.00030
Cl11 0.00011 0.00092 0.00002
Cl12 0.00105 -0.00099 0.00026
Cl13 0.00047 0.00048 0.00017
Cl14 -0.00124 -0.00036 0.00038
Cl15 0.00021 -0.00077 -0.00311
Cl16 -0.00120 0.00300 0.00287
Cl17 -0.00194 0.00075 -0.00030
Cl18 -0.00152 0.00051 -0.00047
Au1 -0.00054 -0.00031 0.00061
Au2 0.00146 0.00488 -0.00138
Au3 0.00374 0.00215 0.00349
Au4 0.00030 0.00052 -0.00066
Au5 0.00756 0.00132 -0.00856
Au6 -0.00079 0.00014 0.00053
F1 -0.00061 0.00037 -0.00016
F2 0.00110 -0.00166 0.00189
F3 0.00402 -0.01132 -0.00080
F4 -0.00006 0.00024 -0.00091
F5 0.00030 0.00066 -0.00050
F6 0.00886 -0.00615 0.00780
F7 -0.00229 -0.00036 0.00061
F8 0.00058 0.00051 0.00095
F9 -0.00097 -0.00032 -0.00036
Tl1 0.00170 -0.00403 -0.00588
Tl2 -0.03883 0.01495 -0.00725
Tl3 0.00058 -0.00189 0.00036
Tl4 0.00150 0.00038 -0.00105
Tl5 0.00064 0.00075 0.00097
K1 0.00224 -0.00586 0.00016
K2 0.00010 0.00005 0.00079
K3 -0.00011 -0.00072 -0.00050
K4 0.00100 0.00066 -0.00069
K5 -0.00126 0.00063 0.00142

Tl2 moved by -0.01500 -0.00001 -0.00002
Rb1 -0.00059 -0.00034 -0.00069
Rb2 -0.00037 0.00011 0.00063
Rb3 -0.00145 -0.00059 -0.00326
Rb4 0.00032 0.00024 -0.00012
Rb5 0.00138 0.00154 -0.00184
Rb6 0.00092 -0.00356 0.00151
Cs1 -0.00032 0.00006 0.00090
Cs2 -0.00027 -0.00085 0.00054
Cs3 0.00049 0.00014 0.00005
Cs4 -0.00032 -0.00029 -0.00021
Cs5 -0.00017 -0.00054 -0.00047
Cl1 0.00020 0.00084 0.00034
Cl2 0.00046 0.00023 -0.00024
Cl3 -0.00026 -0.00076 -0.00025
Cl4 -0.00173 -0.00140 -0.00375
Cl5 -0.00367 0.00037 -0.00152
Cl6 -0.00069 0.00378 -0.00178
Cl7 -0.00032 -0.00031 -0.00063
Cl8 0.00034 -0.00037 0.00037
Cl9 -0.00159 -0.00195 0.00157
Cl10 0.00082 -0.00059 0.00053
Cl11 -0.00059 -0.00050 -0.00033
Cl12 0.00066 -0.00103 0.00072
Cl13 0.00021 0.00031 0.00030
Cl14 0.00097 0.00065 -0.00028
Cl15 -0.00175 -0.00048 0.00052
Cl16 -0.00118 0.00287 0.00278
Cl17 -0.00096 -0.00061 -0.00111
Cl18 -0.00102 0.00086 -0.00028
Au1 -0.00035 -0.00022 0.00057
Au2 0.00003 -0.00493 0.00126
Au3 -0.00293 -0.00197 -0.00229
Au4 -0.00073 -0.00119 -0.00026
Au5 -0.00732 0.00102 0.00842
Au6 -0.00085 0.00002 0.00035
F1 -0.00006 0.00076 -0.00007
F2 0.00038 -0.00147 0.00029
F3 -0.00411 0.00881 0.00155
F4 -0.00012 0.00085 0.00067
F5 -0.00006 0.00030 -0.00038
F6 -0.00899 0.00785 -0.00858
F7 0.00058 0.00008 -0.00039
F8 0.00020 0.00071 0.00152
F9 0.00045 -0.00178 0.00102
Tl1 -0.00153 0.00192 -0.00112
Tl2 0.03681 -0.01319 0.00451
Tl3 0.00022 -0.00177 -0.00050
Tl4 -0.00099 0.00131 -0.00166
Tl5 -0.00030 0.00087 0.00094
K1 -0.00262 0.00505 0.00043
K2 0.00051 0.00104 0.00065
K3 -0.00009 -0.00212 0.00010
K4 0.00105 0.00051 -0.00036
K5 0.00130 -0.00030 -0.00070

Tl2 moved by -0.00004 0.01500 0.00002
Rb1 -0.00093 -0.00043 -0.00137
Rb2 0.00127 -0.00081 0.00051
Rb3 -0.00097 -0.00230 -0.00161
Rb4 0.00061 0.00134 0.00005
Rb5 -0.00008 0.00288 0.00453
Rb6 0.01047 0.00973 -0.00614
Cs1 -0.00023 0.00097 -0.00001
Cs2 -0.00037 0.00074 0.00052
Cs3 0.00087 0.00059 0.00097
Cs4 0.00037 -0.00016 -0.00036
Cs5 -0.00028 -0.00061 -0.00048
Cl1 -0.00061 0.00066 0.00217
Cl2 0.00007 -0.00066 0.00010
Cl3 -0.00047 -0.00094 -0.00061
Cl4 0.00137 0.00089 0.00410
Cl5 -0.00003 0.00086 0.00075
Cl6 0.00173 0.00062 0.00070
Cl7 -0.00075 0.00255 -0.00101
Cl8 0.00030 -0.00055 0.00042
Cl9 -0.00118 -0.00070 0.00004
Cl10 0.00111 -0.00062 0.00085
Cl11 0.00010 -0.00363 0.00020
Cl12 0.00078 -0.00106 0.00035
Cl13 -0.00027 -0.00084 0.00034
Cl14 0.00006 0.00160 -0.00033
Cl15 -0.00086 0.00020 -0.00049
Cl16 -0.00089 0.00237 0.00139
Cl17 0.00020 -0.00025 -0.00179
Cl18 -0.00129 0.00073 -0.00060
Au1 -0.00041 -0.00013 0.00036
Au2 0.00355 0.00675 -0.00190
Au3 0.00072 -0.00276 0.00044
Au4 -0.00051 -0.00079 -0.00008
Au5 0.00023 -0.00096 -0.00042
Au6 -0.00032 0.00036 0.00016
F1 -0.00019 0.00017 -0.00039
F2 0.00078 0.00034 -0.00122
F3 -0.00732 0.05573 0.01479
F4 -0.00012 0.00110 0.00026
F5 -0.00008 -0.00146 -0.00099
F6 -0.00723 0.02207 -0.01286
F7 -0.00078 -0.00011 0.00047
F8 0.00011 0.00056 0.00182
F9 0.00049 -0.00207 0.00192
Tl1 -0.00541 0.00210 0.00249
Tl2 0.01366 -0.10207 -0.00218
Tl3 0.00033 -0.00151 -0.00041
Tl4 -0.00074 0.00140 -0.00242
Tl5 0.00004 0.00172 0.00099
K1 -0.00982 0.00660 -0.00147
K2 0.00022 0.00252 0.00080
K3 0.00046 -0.00151 -0.00109
K4 0.00095 0.00049 0.00052
K5 0.00127 -0.00173 -0.00276

Tl2 moved by 0.00004 -0.01500 -0.00002
Rb1 -0.00094 -0.00031 0.00111
Rb2 0.00143 0.00057 0.00017
Rb3 0.00223 0.00208 0.00098
Rb4 -0.00018 -0.00134 -0.00051
Rb5 0.00094 -0.00027 -0.00867
Rb6 -0.00903 -0.00848 0.00497
Cs1 -0.00039 -0.00114 0.00140
Cs2 -0.00013 -0.00282 0.00060
Cs3 0.00032 0.00044 -0.00016
Cs4 0.00104 0.00001 -0.00031
Cs5 -0.00007 -0.00051 -0.00061
Cl1 0.00139 0.00077 -0.00088
Cl2 0.00071 0.00108 -0.00050
Cl3 -0.00058 -0.00052 0.00022
Cl4 -0.00109 -0.00098 -0.00227
Cl5 0.00087 -0.00228 0.00250
Cl6 -0.00035 0.00083 -0.00072
Cl7 0.00089 -0.00246 0.00018
Cl8 -0.00020 0.00012 -0.00072
Cl9 -0.00090 -0.00140 0.00011
Cl10 -0.00083 -0.00063 -0.00001
Cl11 -0.00059 0.00402 -0.00049
Cl12 0.00092 -0.00096 0.00064
Cl13 0.00097 0.00163 0.00012
Cl14 -0.00031 -0.00128 0.00041
Cl15 -0.00068 -0.00145 -0.00217
Cl16 -0.00150 0.00348 0.00424
Cl17 -0.00307 0.00039 0.00038
Cl18 -0.00125 0.00064 -0.00015
Au1 -0.00047 -0.00039 0.00082
Au2 -0.00230 -0.00717 0.00183
Au3 -0.00018 0.00285 0.00049
Au4 0.00006 0.00009 -0.00082
Au5 0.00059 0.00332 -0.00034
Au6 -0.00133 -0.00020 0.00073
F1 -0.00048 0.00096 0.00017
F2 0.00070 -0.00349 0.00338
F3 0.00643 -0.05360 -0.01224
F4 -0.00004 -0.00001 -0.00049
F5 0.00031 0.00240 0.00010
F6 0.00661 -0.01996 0.01143
F7 -0.00090 -0.00017 -0.00024
F8 0.00068 0.00066 0.00065
F9 -0.00098 -0.00005 -0.00124
Tl1 0.00564 -0.00413 -0.00950
Tl2 -0.01480 0.09902 -0.00075
Tl3 0.00046 -0.00215 0.00027
Tl4 0.00122 0.00031 -0.00031
Tl5 0.00029 -0.00011 0.00092
K1 0.00926 -0.00736 0.00202
K2 0.00037 -0.00143 0.00066
K3 -0.00067 -0.00132 0.00069
K4 0.00109 0.00068 -0.00156
K5 -0.00121 0.00205 0.00348

Tl2 moved by -0.00526 -0.00658 0.01241
Rb1 -0.00070 -0.00101 0.00109
Rb2 0.00088 0.00070 0.00027
Rb3 0.00442 0.00139 0.00184
Rb4 0.00038 -0.00031 -0.00011
Rb5 0.00065 0.00288 -0.00241
Rb6 -0.00586 -0.00807 -0.00003
Cs1 -0.00069 -0.00095 0.00166
Cs2 -0.00024 -0.00171 0.00047
Cs3 0.00080 0.00096 0.00064
Cs4 0.00072 -0.00046 -0.00079
Cs5 -0.00066 -0.00034 -0.00005
Cl1 0.00155 0.00150 -0.00079
Cl2 0.00073 0.00072 -0.00038
Cl3 -0.00054 -0.00090 -0.00054
Cl4 0.00009 -0.00085 -0.00017
Cl5 -0.00286 -0.00109 0.00197
Cl6 0.00085 0.00008 0.00032
Cl7 0.00033 -0.00104 0.00018
Cl8 -0.00026 0.00017 -0.00089
Cl9 -0.00112 -0.00170 0.00191
Cl10 -0.00054 -0.00037 0.00022
Cl11 -0.00036 0.00185 0.00009
Cl12 0.00082 -0.00100 0.00008
Cl13 0.00039 0.00075 0.00022
Cl14 0.00034 -0.00053 0.00069
Cl15 -0.00063 -0.00062 0.00021
Cl16 -0.00121 0.00296 0.00329
Cl17 -0.00160 -0.00067 -0.00015
Cl18 -0.00151 0.00047 -0.00027
Au1 -0.00060 -0.00040 0.00090
Au2 -0.00068 -0.00456 -0.00129
Au3 0.00024 0.00129 0.00038
Au4 -0.00015 -0.00028 -0.00046
Au5 -0.00776 0.00160 0.00508
Au6 -0.00086 0.00005 0.00062
F1 -0.00053 0.00047 -0.00012
F2 0.00249 -0.00477 0.00174
F3 0.00064 -0.00582 0.00482
F4 -0.00047 0.00006 -0.00177
F5 0.00019 0.00037 -0.00047
F6 0.00730 -0.01756 0.02080
F7 0.00040 0.00051 -0.00084
F8 0.00067 0.00058 0.00004
F9 -0.00113 0.00074 -0.00176
Tl1 -0.00081 0.00196 -0.00662
Tl2 0.00190 0.03885 -0.03712
Tl3 0.00062 -0.00215 0.00092
Tl4 0.00107 0.00003 0.00018
Tl5 0.00015 0.00071 0.00072
K1 0.00433 -0.00377 -0.00268
K2 0.00027 0.00015 0.00063
K3 -0.00066 -0.00266 0.00113
K4 0.00089 0.00132 -0.00014
K5 -0.00166 0.00049 0.00675

Tl2 moved by 0.00526 0.00658 -0.01241
Rb1 -0.00115 0.00026 -0.00134
Rb2 0.00181 -0.00092 0.00041
Rb3 -0.00320 -0.00162 -0.00250
Rb4 0.00006 0.00031 -0.00034
Rb5 0.00022 -0.00027 -0.00183
Rb6 0.00720 0.00932 -0.00099
Cs1 0.00007 0.00079 -0.00026
Cs2 -0.00028 -0.00037 0.00064
Cs3 0.00040 0.00006 0.00016
Cs4 0.00068 0.00030 0.00012
Cs5 0.00033 -0.00079 -0.00105
Cl1 -0.00079 -0.00008 0.00207
Cl2 0.00006 -0.00029 -0.00003
Cl3 -0.00050 -0.00057 0.00015
Cl4 0.00026 0.00085 0.00214
Cl5 0.00364 -0.00031 0.00124
Cl6 0.00054 0.00139 -0.00033
Cl7 -0.00018 0.00108 -0.00101
Cl8 0.00037 -0.00059 0.00060
Cl9 -0.00096 -0.00039 -0.00175
Cl10 0.00081 -0.00089 0.00061
Cl11 -0.00013 -0.00144 -0.00040
Cl12 0.00088 -0.00102 0.00091
Cl13 0.00030 0.00004 0.00025
Cl14 -0.00059 0.00085 -0.00061
Cl15 -0.00091 -0.00063 -0.00280
Cl16 -0.00117 0.00290 0.00234
Cl17 -0.00130 0.00080 -0.00125
Cl18 -0.00102 0.00090 -0.00048
Au1 -0.00027 -0.00013 0.00028
Au2 0.00209 0.00442 0.00108
Au3 0.00034 -0.00116 0.00057
Au4 -0.00029 -0.00042 -0.00045
Au5 0.00794 0.00078 -0.00542
Au6 -0.00079 0.00011 0.00026
F1 -0.00014 0.00067 -0.00010
F2 -0.00104 0.00168 0.00040
F3 -0.00095 0.00332 -0.00409
F4 0.00030 0.00104 0.00155
F5 0.00005 0.00059 -0.00040
F6 -0.00841 0.02029 -0.02283
F7 -0.00207 -0.00078 0.00107
F8 0.00011 0.00065 0.00245
F9 0.00065 -0.00287 0.00246
Tl1 0.00095 -0.00399 -0.00025
Tl2 -0.00258 -0.03827 0.03594
Tl3 0.00017 -0.00151 -0.00107
Tl4 -0.00060 0.00167 -0.00290
Tl5 0.00018 0.00090 0.00120
K1 -0.00473 0.00293 0.00332
K2 0.00033 0.00093 0.00082
K3 0.00045 -0.00019 -0.00153
K4 0.00116 -0.00015 -0.00092
K5 0.00173 -0.00016 -0.00613

Tl3 moved by 0.01500 0.00001 0.00002
Rb1 0.00038 -0.00184 -0.00022
Rb2 0.00091 0.00016 0.00026
Rb3 -0.00080 0.00015 -0.00277
Rb4 0.00027 0.00002 -0.00081
Rb5 0.00111 0.00142 -0.00204
Rb6 0.00088 0.00077 -0.00001
Cs1 -0.00021 0.00035 0.00099
Cs2 0.00451 -0.00063 0.00390
Cs3 0.00191 0.00558 -0.00215
Cs4 -0.00029 0.00047 -0.00096
Cs5 0.00372 -0.00055 -0.00024
Cl1 -0.00081 0.00015 0.00000
Cl2 0.00061 0.00024 -0.00066
Cl3 0.00014 -0.00079 -0.00001
Cl4 0.00024 -0.00011 0.00105
Cl5 0.00045 -0.00078 0.00193
Cl6 0.00084 0.00146 -0.00023
Cl7 0.00008 -0.00036 -0.00064
Cl8 0.00368 0.00179 -0.00111
Cl9 -0.00210 -0.00115 0.00041
Cl10 0.00026 -0.00037 0.00067
Cl11 -0.00094 0.00014 -0.00029
Cl12 0.00081 -0.00097 0.00067
Cl13 0.00203 0.00151 0.00161
Cl14 -0.00029 -0.00005 0.00000
Cl15 -0.00115 -0.00082 -0.00136
Cl16 -0.00166 0.00304 0.00256
Cl17 -0.00115 0.00133 0.00029
Cl18 -0.00159 0.00040 0.00017
Au1 -0.00048 -0.00039 0.00060
Au2 0.00055 0.00003 -0.00024
Au3 0.00029 -0.00004 0.00038
Au4 0.00002 -0.00023 -0.00050
Au5 0.00029 0.00118 -0.00040
Au6 -0.00049 0.00016 0.00062
F1 0.01068 0.00969 0.00153
F2 -0.00019 -0.00046 -0.00069
F3 -0.00039 -0.00125 0.00030
F4 0.00712 0.00084 -0.00007
F5 -0.00240 0.00008 -0.00034
F6 0.00063 0.00095 -0.00111
F7 0.00034 -0.00154 -0.00002
F8 -0.00271 -0.00114 -0.00036
F9 0.00148 -0.00356 -0.00058
Tl1 0.00041 -0.00158 -0.00256
Tl2 -0.00093 0.00072 -0.00089
Tl3 -0.03011 -0.01823 -0.00759
Tl4 -0.00255 0.00125 -0.00112
Tl5 -0.00422 0.00070 0.00387
K1 -0.00036 -0.00050 -0.00001
K2 0.00422 -0.00103 -0.00180
K3 0.00557 0.00708 0.00051
K4 0.00096 -0.00451 0.00210
K5 0.00046 0.00122 0.00736

Tl3 moved by -0.01500 -0.00001 -0.00002
Rb1 -0.00225 0.00110 -0.00003
Rb2 0.00180 -0.00039 0.00043
Rb3 0.00208 -0.00038 0.00211
Rb4 0.00018 -0.00001 0.00036
Rb5 -0.00024 0.00119 -0.00216
Rb6 0.00039 0.00034 -0.00105
Cs1 -0.00042 -0.00050 0.00041
Cs2 -0.00506 -0.00146 -0.00284
Cs3 -0.00067 -0.00457 0.00296
Cs4 0.00169 -0.00067 0.00032
Cs5 -0.00405 -0.00058 -0.00084
Cl1 0.00158 0.00127 0.00127
Cl2 0.00018 0.00019 0.00025
Cl3 -0.00118 -0.00068 -0.00039
Cl4 0.00011 0.00009 0.00090
Cl5 0.00039 -0.00062 0.00132
Cl6 0.00052 0.00004 0.00021
Cl7 0.00007 0.00038 -0.00019
Cl8 -0.00411 -0.00223 0.00106
Cl9 0.00003 -0.00092 -0.00028
Cl10 0.00000 -0.00090 0.00015
Cl11 0.00046 0.00027 -0.00001
Cl12 0.00089 -0.00106 0.00032
Cl13 -0.00130 -0.00073 -0.00117
Cl14 0.00002 0.00035 0.00009
Cl15 -0.00040 -0.00043 -0.00132
Cl16 -0.00073 0.00283 0.00307
Cl17 -0.00173 -0.00118 -0.00168
Cl18 -0.00094 0.00097 -0.00092
Au1 -0.00040 -0.00014 0.00059
Au2 0.00089 -0.00003 0.00011
Au3 0.00030 0.00016 0.00059
Au4 -0.00046 -0.00046 -0.00041
Au5 0.00045 0.00115 -0.00029
Au6 -0.00115 -0.00001 0.00026
F1 -0.01143 -0.00905 -0.00203
F2 0.00166 -0.00264 0.00284
F3 0.00009 -0.00098 0.00052
F4 -0.00728 0.00039 -0.00030
F5 0.00263 0.00088 -0.00054
F6 -0.00079 0.00058 0.00058
F7 -0.00200 0.00126 0.00025
F8 0.00402 0.00224 0.00296
F9 -0.00195 0.00144 0.00125
Tl1 -0.00026 -0.00046 -0.00435
Tl2 -0.00129 0.00086 -0.00151
Tl3 0.03082 0.01497 0.00743
Tl4 0.00304 0.00042 -0.00161
Tl5 0.00452 0.00096 -0.00189
K1 -0.00006 -0.00034 0.00059
K2 -0.00358 0.00209 0.00320
K3 -0.00564 -0.00972 -0.00089
K4 0.00102 0.00564 -0.00312
K5 -0.00046 -0.00090 -0.00658

Tl3 moved by -0.00004 0.01500 0.00002
Rb1 -0.00147 0.00002 0.00021
Rb2 0.00141 0.00166 0.00017
Rb3 0.00159 -0.00186 -0.00153
Rb4 0.00019 0.00029 -0.00033
Rb5 0.00051 0.00178 -0.00203
Rb6 0.00085 0.00074 -0.00010
Cs1 0.00019 0.00088 0.00123
Cs2 0.00178 -0.00301 0.00090
Cs3 0.00633 0.00583 -0.00299
Cs4 0.00096 0.00296 -0.00561
Cs5 -0.00029 -0.00111 -0.00055
Cl1 -0.00002 0.00074 0.00004
Cl2 0.00017 0.00055 -0.00085
Cl3 -0.00065 -0.00336 0.00000
Cl4 0.00032 -0.00012 0.00166
Cl5 0.00027 -0.00104 0.00190
Cl6 0.00139 -0.00049 0.00041
Cl7 -0.00011 -0.00140 -0.00067
Cl8 0.00334 0.00240 -0.00201
Cl9 -0.00134 -0.00083 0.00063
Cl10 0.00052 -0.00065 -0.00040
Cl11 -0.00036 0.00017 -0.00048
Cl12 0.00105 -0.00148 0.00037
Cl13 -0.00089 0.00399 0.00360
Cl14 -0.00016 -0.00017 0.00012
Cl15 -0.00095 -0.00099 -0.00123
Cl16 -0.00096 0.00282 0.00310
Cl17 -0.00021 -0.00105 -0.00121
Cl18 -0.00165 0.00067 0.00044
Au1 -0.00064 -0.00038 0.00075
Au2 0.00062 0.00003 -0.00065
Au3 0.00057 0.00139 0.00050
Au4 -0.00015 -0.00040 -0.00043
Au5 0.00037 0.00133 -0.00047
Au6 -0.00089 0.00002 0.00051
F1 0.01287 0.03087 0.00683
F2 0.00149 -0.00126 0.00187
F3 -0.00014 -0.00150 0.00023
F4 0.00048 0.02589 -0.02196
F5 -0.00041 0.00092 -0.00026
F6 0.00021 0.00091 -0.00024
F7 -0.00072 -0.00276 0.00042
F8 -0.00483 0.00835 -0.00093
F9 -0.00064 -0.00413 -0.00202
Tl1 -0.00011 -0.00086 -0.00419
Tl2 -0.00118 0.00111 -0.00145
Tl3 -0.01571 -0.08063 0.01643
Tl4 -0.00244 0.00629 -0.00003
Tl5 -0.00398 0.00368 0.00921
K1 -0.00056 -0.00024 0.00070
K2 -0.00003 -0.00035 0.00090
K3 0.00772 0.00269 0.00067
K4 -0.00406 0.00442 -0.00334
K5 0.00038 -0.00332 0.00218

Tl3 moved by 0.00004 -0.01500 -0.00002
Rb1 -0.00041 -0.00079 -0.00046
Rb2 0.00130 -0.00187 0.00050
Rb3 -0.00032 0.00164 0.00086
Rb4 0.00025 -0.00029 -0.00010
Rb5 0.00035 0.00085 -0.00217
Rb6 0.00042 0.00036 -0.00096
Cs1 -0.00080 -0.00103 0.00018
Cs2 -0.00231 0.00094 0.00022
Cs3 -0.00519 -0.00484 0.00386
Cs4 0.00046 -0.00311 0.00483
Cs5 -0.00007 -0.00001 -0.00056
Cl1 0.00079 0.00070 0.00124
Cl2 0.00062 -0.00012 0.00043
Cl3 -0.00041 0.00188 -0.00041
Cl4 0.00003 0.00009 0.00028
Cl5 0.00056 -0.00037 0.00135
Cl6 0.00001 0.00197 -0.00042
Cl7 0.00026 0.00142 -0.00016
Cl8 -0.00317 -0.00278 0.00167
Cl9 -0.00073 -0.00123 -0.00052
Cl10 -0.00025 -0.00061 0.00122
Cl11 -0.00013 0.00023 0.00017
Cl12 0.00066 -0.00054 0.00060
Cl13 0.00159 -0.00319 -0.00320
Cl14 -0.00011 0.00047 -0.00002
Cl15 -0.00059 -0.00025 -0.00145
Cl16 -0.00142 0.00303 0.00254
Cl17 -0.00269 0.00118 -0.00018
Cl18 -0.00089 0.00070 -0.00118
Au1 -0.00024 -0.00015 0.00044
Au2 0.00082 -0.00004 0.00053
Au3 0.00002 -0.00126 0.00047
Au4 -0.00030 -0.00028 -0.00048
Au5 0.00037 0.00101 -0.00022
Au6 -0.00075 0.00013 0.00037
F1 -0.01466 -0.03161 -0.00822
F2 -0.00002 -0.00187 0.00032
F3 -0.00015 -0.00073 0.00059
F4 -0.00071 -0.02543 0.02311
F5 0.00066 0.00001 -0.00062
F6 -0.00037 0.00062 -0.00027
F7 -0.00096 0.00246 -0.00019
F8 0.00583 -0.00710 0.00346
F9 0.00013 0.00200 0.00266
Tl1 0.00025 -0.00117 -0.00274
Tl2 -0.00105 0.00048 -0.00097
Tl3 0.01732 0.07938 -0.01664
Tl4 0.00288 -0.00448 -0.00263
Tl5 0.00434 -0.00206 -0.00734
K1 0.00014 -0.00059 -0.00011
K2 0.00059 0.00146 0.00057
K3 -0.00777 -0.00555 -0.00105
K4 0.00615 -0.00324 0.00232
K5 -0.00035 0.00360 -0.00156

Tl3 moved by -0.00526 -0.00658 0.01241
Rb1 -0.00137 0.00059 -0.00028
Rb2 0.00141 -0.00069 0.00010
Rb3 -0.00199 0.00146 0.00648
Rb4 -0.00035 -0.00047 0.00108
Rb5 0.00010 0.00103 -0.00237
Rb6 0.00084 0.00085 -0.00038
Cs1 -0.00034 -0.00039 0.00065
Cs2 0.00049 -0.00052 -0.00105
Cs3 -0.00469 -0.00659 -0.00004
Cs4 0.00081 -0.00558 0.00540
Cs5 -0.00129 -0.00051 -0.00066
Cl1 0.00043 0.00033 0.00092
Cl2 0.00015 0.00014 -0.00073
Cl3 -0.00060 0.00117 -0.00030
Cl4 -0.00006 0.00045 -0.00034
Cl5 0.00068 -0.00037 0.00088
Cl6 -0.00002 0.00155 0.00007
Cl7 -0.00003 0.00045 0.00004
Cl8 -0.00485 -0.00302 0.00483
Cl9 -0.00052 -0.00088 -0.00026
Cl10 0.00037 -0.00123 -0.00005
Cl11 0.00022 0.00003 -0.00036
Cl12 0.00087 -0.00072 0.00022
Cl13 0.00080 -0.00200 -0.00245
Cl14 -0.00023 0.00035 -0.00022
Cl15 -0.00057 -0.00043 -0.00133
Cl16 -0.00151 0.00317 0.00259
Cl17 -0.00135 -0.00042 0.00018
Cl18 -0.00068 0.00123 -0.00140
Au1 -0.00061 -0.00024 0.00096
Au2 0.00081 -0.00007 0.00088
Au3 0.00002 -0.00047 0.00068
Au4 -0.00032 -0.00048 -0.00045
Au5 0.00048 0.00109 -0.00026
Au6 -0.00082 -0.00001 0.00032
F1 -0.00629 -0.01005 0.00184
F2 -0.00067 -0.00086 -0.00033
F3 -0.00010 -0.00119 0.00030
F4 -0.00259 -0.02882 0.03754
F5 0.00123 0.00034 0.00048
F6 -0.00090 0.00046 -0.00206
F7 -0.00130 0.00257 0.00118
F8 0.00464 -0.00367 0.00816
F9 -0.00018 -0.00091 0.00291
Tl1 0.00056 -0.00166 -0.00221
Tl2 -0.00079 0.00039 -0.00021
Tl3 0.01220 0.05390 -0.05828
Tl4 0.00197 -0.00080 -0.00365
Tl5 0.00203 0.00487 0.00116
K1 -0.00040 0.00018 0.00074
K2 -0.00209 0.00168 0.00046
K3 -0.00524 -0.00546 -0.00273
K4 0.00685 -0.00344 -0.00111
K5 0.00483 0.00372 0.00242

Tl3 moved by 0.00526 0.00658 -0.01241
Rb1 -0.00050 -0.00135 0.00002
Rb2 0.00130 0.00047 0.00059
Rb3 0.00321 -0.00165 -0.00704
Rb4 0.00079 0.00048 -0.00154
Rb5 0.00076 0.00159 -0.00183
Rb6 0.00043 0.00026 -0.00068
Cs1 -0.00028 0.00022 0.00075
Cs2 -0.00096 -0.00155 0.00218
Cs3 0.00583 0.00755 0.00081
Cs4 0.00059 0.00554 -0.00620
Cs5 0.00094 -0.00061 -0.00045
Cl1 0.00035 0.00109 0.00036
Cl2 0.00065 0.00029 0.00031
Cl3 -0.00044 -0.00261 -0.00010
Cl4 0.00040 -0.00047 0.00227
Cl5 0.00015 -0.00104 0.00236
Cl6 0.00140 -0.00005 -0.00009
Cl7 0.00017 -0.00043 -0.00087
Cl8 0.00463 0.00260 -0.00498
Cl9 -0.00155 -0.00118 0.00037
Cl10 -0.00010 -0.00004 0.00088
Cl11 -0.00072 0.00038 0.00005
Cl12 0.00084 -0.00129 0.00076
Cl13 -0.00008 0.00282 0.00289
Cl14 -0.00003 -0.00005 0.00031
Cl15 -0.00098 -0.00082 -0.00135
Cl16 -0.00087 0.00269 0.00304
Cl17 -0.00153 0.00055 -0.00158
Cl18 -0.00185 0.00014 0.00066
Au1 -0.00027 -0.00029 0.00023
Au2 0.00063 0.00007 -0.00099
Au3 0.00057 0.00059 0.00028
Au4 -0.00012 -0.00021 -0.00046
Au5 0.00026 0.00124 -0.00042
Au6 -0.00082 0.00016 0.00056
F1 0.00568 0.01122 -0.00215
F2 0.00212 -0.00226 0.00251
F3 -0.00019 -0.00104 0.00052
F4 0.00255 0.02762 -0.03465
F5 -0.00099 0.00060 -0.00136
F6 0.00073 0.00107 0.00153
F7 -0.00036 -0.00285 -0.00098
F8 -0.00380 0.00492 -0.00570
F9 -0.00030 -0.00117 -0.00222
Tl1 -0.00041 -0.00038 -0.00471
Tl2 -0.00143 0.00119 -0.00219
Tl3 -0.01137 -0.05545 0.05498
Tl4 -0.00148 0.00245 0.00094
Tl5 -0.00176 -0.00326 0.00084
K1 -0.00002 -0.00101 -0.00015
K2 0.00270 -0.00059 0.00102
K3 0.00507 0.00262 0.00238
K4 -0.00476 0.00460 0.00003
K5 -0.00473 -0.00335 -0.00174

Tl4 moved by 0.01500 0.00001 0.00002
Rb1 0.00875 0.00129 -0.00090
Rb2 -0.00054 0.00361 -0.00141
Rb3 -0.00063 -0.00006 -0.00056
Rb4 -0.00052 -0.00082 -0.00145
Rb5 0.00115 0.00122 -0.00192
Rb6 0.00127 0.00025 0.00078
Cs1 0.00456 0.00492 0.00495
Cs2 -0.00011 -0.00061 0.00100
Cs3 0.00004 0.00015 0.00039
Cs4 -0.00086 -0.00104 -0.00332
Cs5 0.00088 -0.00076 -0.00064
Cl1 -0.00244 0.00103 0.00009
Cl2 -0.00036 -0.00002 0.00004
Cl3 0.00421 0.00207 0.00009
Cl4 0.00011 -0.00005 0.00086
Cl5 0.00014 -0.00092 0.00218
Cl6 0.00076 0.00131 -0.00128
Cl7 0.00028 0.00110 -0.00082
Cl8 0.00027 -0.00316 -0.00054
Cl9 -0.00192 -0.00100 0.00033
Cl10 -0.00082 -0.00170 0.00177
Cl11 0.00007 -0.00008 -0.00096
Cl12 -0.00036 -0.00043 0.00159
Cl13 0.00032 0.00098 0.00079
Cl14 -0.00018 -0.00002 -0.00019
Cl15 -0.00223 -0.00093 -0.00117
Cl16 -0.00200 0.00268 0.00256
Cl17 -0.00152 -0.00019 -0.00057
Cl18 -0.00127 0.00090 0.00002
Au1 0.00056 0.00012 -0.00065
Au2 0.00064 -0.00001 -0.00006
Au3 0.00011 -0.00170 0.00080
Au4 0.00076 0.00022 -0.00039
Au5 0.00079 0.00146 -0.00042
Au6 -0.00050 -0.00021 0.00054
F1 0.00059 0.00251 0.00094
F2 0.00004 -0.00039 0.00030
F3 -0.00065 -0.00100 0.00016
F4 0.00077 0.00149 -0.00051
F5 -0.00040 0.00047 -0.00051
F6 0.00006 0.00214 -0.00234
F7 0.02761 -0.00176 -0.01788
F8 0.00013 0.00225 0.00175
F9 0.04274 -0.02122 0.01839
Tl1 0.00039 -0.00133 -0.00263
Tl2 0.00013 -0.00018 -0.00018
Tl3 -0.00239 -0.00448 -0.00058
Tl4 -0.08961 0.02133 0.00211
Tl5 -0.00001 0.00034 0.00033
K1 -0.00068 -0.00027 0.00035
K2 0.00066 0.00035 0.00058
K3 0.00874 -0.00601 -0.00330
K4 0.00108 0.00008 -0.00043
K5 0.00138 -0.00393 0.00191

Tl4 moved by -0.01500 -0.00001 -0.00002
Rb1 -0.01089 -0.00211 0.00067
Rb2 0.00321 -0.00386 0.00214
Rb3 0.00189 -0.00015 -0.00008
Rb4 0.00098 0.00081 0.00098
Rb5 -0.00030 0.00140 -0.00229
Rb6 0.00000 0.00086 -0.00184
Cs1 -0.00516 -0.00503 -0.00351
Cs2 -0.00041 -0.00147 0.00011
Cs3 0.00117 0.00087 0.00042
Cs4 0.00226 0.00088 0.00266
Cs5 -0.00122 -0.00037 -0.00047
Cl1 0.00322 0.00040 0.00118
Cl2 0.00115 0.00045 -0.00046
Cl3 -0.00522 -0.00336 -0.00047
Cl4 0.00024 0.00003 0.00109
Cl5 0.00071 -0.00049 0.00106
Cl6 0.00059 0.00017 0.00126
Cl7 -0.00014 -0.00108 -0.00002
Cl8 -0.00018 0.00278 0.00024
Cl9 -0.00014 -0.00107 -0.00020
Cl10 0.00107 0.00043 -0.00096
Cl11 -0.00054 0.00049 0.00066
Cl12 0.00207 -0.00161 -0.00061
Cl13 0.00036 -0.00020 -0.00032
Cl14 -0.00010 0.00033 0.00028
Cl15 0.00069 -0.00032 -0.00150
Cl16 -0.00037 0.00318 0.00308
Cl17 -0.00137 0.00033 -0.00084
Cl18 -0.00127 0.00047 -0.00077
Au1 -0.00145 -0.00066 0.00185
Au2 0.00080 0.00001 -0.00006
Au3 0.00048 0.00183 0.00017
Au4 -0.00121 -0.00091 -0.00053
Au5 -0.00006 0.00087 -0.00027
Au6 -0.00114 0.00037 0.00034
F1 -0.00127 -0.00139 -0.00118
F2 0.00142 -0.00272 0.00188
F3 0.00036 -0.00123 0.00066
F4 -0.00094 -0.00039 0.00029
F5 0.00064 0.00048 -0.00037
F6 -0.00021 -0.00061 0.00182
F7 -0.02816 0.00145 0.01661
F8 0.00067 -0.00101 0.00073
F9 -0.04091 0.01751 -0.01622
Tl1 -0.00025 -0.00071 -0.00430
Tl2 -0.00236 0.00177 -0.00222
Tl3 0.00319 0.00084 0.00044
Tl4 0.08681 -0.01809 -0.00490
Tl5 0.00035 0.00128 0.00159
K1 0.00026 -0.00056 0.00023
K2 -0.00007 0.00074 0.00087
K3 -0.00883 0.00309 0.00285
K4 0.00095 0.00107 -0.00062
K5 -0.00133 0.00423 -0.00121

Tl4 moved by -0.00004 0.01500 0.00002
Rb1 -0.00063 -0.00162 0.00007
Rb2 0.00327 0.00224 -0.00420
Rb3 0.00118 0.00107 -0.00162
Rb4 -0.00041 0.00006 0.00178
Rb5 0.00028 0.00157 -0.00221
Rb6 0.00038 0.00052 -0.00121
Cs1 0.00091 -0.00309 0.00155
Cs2 0.00015 -0.00087 0.00105
Cs3 0.00026 0.00263 0.00005
Cs4 0.00072 -0.00072 0.00052
Cs5 -0.00022 -0.00017 -0.00069
Cl1 0.00146 0.00114 0.00097
Cl2 0.00056 0.00029 -0.00060
Cl3 0.00014 -0.00064 -0.00089
Cl4 0.00011 -0.00020 0.00056
Cl5 0.00033 -0.00064 0.00198
Cl6 0.00144 0.00151 0.00164
Cl7 0.00040 -0.00007 -0.00002
Cl8 -0.00127 -0.00061 -0.00008
Cl9 -0.00086 -0.00088 -0.00038
Cl10 0.00006 -0.00019 0.00027
Cl11 -0.00037 0.00051 -0.00039
Cl12 0.00065 -0.00013 0.00023
Cl13 0.00076 0.00001 -0.00096
Cl14 -0.00025 -0.00002 0.00040
Cl15 -0.00066 -0.00034 -0.00129
Cl16 -0.00129 0.00279 0.00268
Cl17 -0.00178 -0.00058 -0.00025
Cl18 -0.00130 0.00038 -0.00053
Au1 -0.00085 -0.00039 0.00131
Au2 0.00079 -0.00017 0.00030
Au3 0.00069 -0.00023 0.00073
Au4 -0.00023 -0.00008 -0.00061
Au5 0.00036 0.00113 -0.00042
Au6 -0.00072 0.00021 0.00057
F1 -0.00169 -0.00279 -0.00176
F2 0.00099 -0.00255 0.00158
F3 0.00005 -0.00118 0.00076
F4 -0.00022 -0.00181 0.00123
F5 0.00010 -0.00005 -0.00052
F6 0.00022 -0.00013 0.00150
F7 -0.00184 0.00517 -0.00095
F8 0.00190 -0.00053 0.00125
F9 -0.01831 0.01256 -0.00919
Tl1 0.00007 -0.00067 -0.00364
Tl2 -0.00158 0.00133 -0.00210
Tl3 0.00082 0.00353 0.00098
Tl4 0.01984 -0.02317 0.00816
Tl5 -0.00009 0.00162 0.00152
K1 -0.00010 -0.00048 -0.00037
K2 0.00005 0.00090 0.00102
K3 -0.00393 -0.00169 0.00191
K4 0.00137 0.00264 -0.00065
K5 -0.00169 0.00291 -0.00105

Tl4 moved by 0.00004 -0.01500 -0.00002
Rb1 -0.00121 0.00085 -0.00034
Rb2 -0.00051 -0.00248 0.00481
Rb3 0.00007 -0.00128 0.00099
Rb4 0.00084 -0.00005 -0.00219
Rb5 0.00057 0.00105 -0.00200
Rb6 0.00089 0.00059 0.00015
Cs1 -0.00153 0.00287 -0.00016
Cs2 -0.00067 -0.00120 0.00006
Cs3 0.00092 -0.00158 0.00076
Cs4 0.00069 0.00058 -0.00114
Cs5 -0.00012 -0.00095 -0.00041
Cl1 -0.00068 0.00029 0.00032
Cl2 0.00023 0.00014 0.00018
Cl3 -0.00111 -0.00057 0.00052
Cl4 0.00023 0.00018 0.00137
Cl5 0.00052 -0.00077 0.00126
Cl6 -0.00010 0.00001 -0.00170
Cl7 -0.00025 0.00011 -0.00080
Cl8 0.00134 0.00011 -0.00022
Cl9 -0.00121 -0.00119 0.00049
Cl10 0.00021 -0.00107 0.00056
Cl11 -0.00012 -0.00010 0.00008
Cl12 0.00104 -0.00188 0.00075
Cl13 -0.00008 0.00076 0.00143
Cl14 -0.00002 0.00033 -0.00030
Cl15 -0.00087 -0.00090 -0.00139
Cl16 -0.00110 0.00307 0.00295
Cl17 -0.00112 0.00072 -0.00114
Cl18 -0.00123 0.00098 -0.00023
Au1 -0.00003 -0.00014 -0.00011
Au2 0.00065 0.00016 -0.00041
Au3 -0.00008 0.00030 0.00025
Au4 -0.00021 -0.00061 -0.00031
Au5 0.00037 0.00120 -0.00027
Au6 -0.00091 -0.00005 0.00032
F1 0.00102 0.00393 0.00154
F2 0.00047 -0.00057 0.00059
F3 -0.00034 -0.00105 0.00006
F4 0.00005 0.00290 -0.00146
F5 0.00014 0.00099 -0.00036
F6 -0.00039 0.00166 -0.00202
F7 0.00006 -0.00539 0.00125
F8 -0.00112 0.00174 0.00123
F9 0.01853 -0.01473 0.01030
Tl1 0.00008 -0.00137 -0.00327
Tl2 -0.00065 0.00024 -0.00030
Tl3 -0.00001 -0.00725 -0.00114
Tl4 -0.02001 0.02471 -0.01137
Tl5 0.00043 0.00000 0.00038
K1 -0.00032 -0.00035 0.00095
K2 0.00055 0.00019 0.00043
K3 0.00369 -0.00112 -0.00232
K4 0.00069 -0.00145 -0.00040
K5 0.00175 -0.00257 0.00174

Tl4 moved by -0.00526 -0.00658 0.01241
Rb1 -0.00547 -0.00033 -0.00127
Rb2 0.00009 -0.00787 0.00492
Rb3 0.00048 -0.00195 0.00100
Rb4 0.00023 0.00154 0.00042
Rb5 0.00031 0.00096 -0.00238
Rb6 0.00086 0.00030 0.00019
Cs1 0.00087 0.00197 -0.00053
Cs2 -0.00027 -0.00095 0.00025
Cs3 0.00090 -0.00027 0.00025
Cs4 0.00110 0.00232 0.00497
Cs5 -0.00050 -0.00085 -0.00059
Cl1 0.00006 0.00069 0.00085
Cl2 0.00038 0.00018 -0.00051
Cl3 -0.00240 -0.00251 0.00221
Cl4 0.00009 -0.00008 0.00088
Cl5 0.00093 -0.00029 0.00057
Cl6 0.00148 0.00235 0.00247
Cl7 -0.00038 0.00022 -0.00051
Cl8 0.00070 0.00166 0.00097
Cl9 -0.00087 -0.00128 0.00016
Cl10 0.00155 0.00022 -0.00048
Cl11 -0.00052 -0.00021 -0.00092
Cl12 0.00139 -0.00163 0.00055
Cl13 0.00045 -0.00026 0.00024
Cl14 0.00022 0.00100 -0.00064
Cl15 -0.00002 -0.00064 -0.00082
Cl16 -0.00102 0.00277 0.00291
Cl17 -0.00102 0.00093 -0.00096
Cl18 -0.00118 0.00064 -0.00095
Au1 -0.00072 -0.00024 0.00085
Au2 0.00074 0.00010 0.00001
Au3 0.00030 -0.00102 0.00075
Au4 -0.00132 -0.00164 -0.00005
Au5 -0.00041 0.00081 -0.00039
Au6 -0.00080 0.00029 0.00041
F1 -0.00021 0.00089 -0.00019
F2 0.00061 -0.00087 0.00060
F3 -0.00016 -0.00059 -0.00005
F4 -0.00029 0.00096 0.00096
F5 0.00031 0.00083 -0.00025
F6 -0.00073 0.00214 -0.00215
F7 -0.02600 -0.00254 0.02536
F8 0.00016 0.00049 0.00174
F9 0.00581 -0.00751 0.01077
Tl1 0.00002 -0.00116 -0.00286
Tl2 -0.00109 0.00002 0.00002
Tl3 0.00140 -0.00217 -0.00198
Tl4 0.02442 0.01251 -0.04749
Tl5 0.00033 0.00067 0.00145
K1 -0.00015 -0.00097 0.00174
K2 0.00011 0.00058 0.00076
K3 -0.00310 0.00187 -0.00319
K4 0.00091 -0.00001 -0.00069
K5 0.00144 -0.00205 0.00066

Tl4 moved by 0.00526 0.00658 -0.01241
Rb1 0.00358 -0.00041 0.00100
Rb2 0.00265 0.00780 -0.00432
Rb3 0.00078 0.00172 -0.00164
Rb4 0.00022 -0.00153 -0.00089
Rb5 0.00055 0.00166 -0.00182
Rb6 0.00041 0.00081 -0.00126
Cs1 -0.00153 -0.00215 0.00192
Cs2 -0.00025 -0.00113 0.00086
Cs3 0.00030 0.00128 0.00056
Cs4 0.00031 -0.00252 -0.00570
Cs5 0.00015 -0.00027 -0.00051
Cl1 0.00073 0.00072 0.00044
Cl2 0.00042 0.00024 0.00010
Cl3 0.00139 0.00116 -0.00261
Cl4 0.00026 0.00006 0.00106
Cl5 -0.00010 -0.00112 0.00267
Cl6 -0.00013 -0.00090 -0.00251
Cl7 0.00052 -0.00018 -0.00033
Cl8 -0.00059 -0.00208 -0.00125
Cl9 -0.00120 -0.00079 -0.00004
Cl10 -0.00129 -0.00150 0.00134
Cl11 0.00003 0.00061 0.00061
Cl12 0.00029 -0.00038 0.00045
Cl13 0.00023 0.00105 0.00023
Cl14 -0.00048 -0.00069 0.00074
Cl15 -0.00152 -0.00060 -0.00187
Cl16 -0.00136 0.00309 0.00272
Cl17 -0.00188 -0.00080 -0.00045
Cl18 -0.00135 0.00073 0.00021
Au1 -0.00015 -0.00028 0.00033
Au2 0.00070 -0.00011 -0.00013
Au3 0.00029 0.00115 0.00022
Au4 0.00087 0.00095 -0.00085
Au5 0.00115 0.00153 -0.00029
Au6 -0.00084 -0.00013 0.00047
F1 -0.00045 0.00023 -0.00004
F2 0.00085 -0.00224 0.00157
F3 -0.00014 -0.00164 0.00087
F4 0.00011 0.00014 -0.00119
F5 -0.00007 0.00012 -0.00063
F6 0.00056 -0.00061 0.00162
F7 0.02643 0.00213 -0.02723
F8 0.00064 0.00073 0.00074
F9 -0.00617 0.00540 -0.01019
Tl1 0.00012 -0.00087 -0.00407
Tl2 -0.00113 0.00155 -0.00242
Tl3 -0.00060 -0.00148 0.00185
Tl4 -0.02614 -0.01088 0.04709
Tl5 0.00000 0.00095 0.00047
K1 -0.00026 0.00014 -0.00114
K2 0.00048 0.00051 0.00069
K3 0.00290 -0.00475 0.00283
K4 0.00113 0.00117 -0.00036
K5 -0.00139 0.00239 0.00003

Tl5 moved by 0.01500 0.00001 0.00002
Rb1 -0.00087 -0.00025 -0.00017
Rb2 -0.00073 -0.00095 0.00059
Rb3 0.00064 -0.00036 -0.00092
Rb4 0.00085 0.00059 -0.00227
Rb5 0.00217 0.00109 -0.00172
Rb6 0.00237 0.00168 0.00008
Cs1 0.00034 -0.00015 0.00124
Cs2 0.00378 -0.00273 -0.00024
Cs3 0.00140 0.00130 -0.00224
Cs4 -0.00036 0.00062 -0.00005
Cs5 0.00019 -0.00049 -0.00037
Cl1 0.00045 0.00035 0.00023
Cl2 0.00492 -0.00220 0.00052
Cl3 -0.00002 -0.00065 -0.00018
Cl4 -0.00008 -0.00017 0.00108
Cl5 0.00034 -0.00031 0.00174
Cl6 0.00074 0.00046 -0.00018
Cl7 0.00056 -0.00127 -0.00069
Cl8 0.00005 0.00032 0.00049
Cl9 -0.00166 -0.00104 -0.00010
Cl10 0.00119 -0.00014 0.00031
Cl11 -0.00244 -0.00001 0.00020
Cl12 0.00141 -0.00089 0.00015
Cl13 0.00939 0.01072 -0.00024
Cl14 0.00039 0.00025 -0.00018
Cl15 -0.00104 -0.00042 -0.00168
Cl16 -0.00167 0.00321 0.00225
Cl17 0.00273 0.00068 0.00142
Cl18 -0.00106 0.00068 0.00022
Au1 -0.00227 -0.00059 0.00239
Au2 0.00081 0.00004 -0.00003
Au3 0.00031 0.00125 0.00074
Au4 -0.00078 -0.00113 -0.00040
Au5 0.00051 0.00084 -0.00004
Au6 -0.00080 -0.00020 0.00049
F1 0.01199 -0.00348 -0.00937
F2 0.00051 -0.00148 0.00065
F3 -0.00156 -0.00082 0.00050
F4 0.00054 0.00072 0.00057
F5 -0.00181 0.00009 -0.00036
F6 -0.00063 0.00110 -0.00005
F7 -0.00058 0.00016 -0.00040
F8 0.00123 -0.00049 0.00012
F9 -0.00016 -0.00097 0.00051
Tl1 0.00047 -0.00139 -0.00322
Tl2 -0.00064 0.00066 -0.00108
Tl3 -0.00397 -0.00600 -0.00185
Tl4 0.00007 0.00059 -0.00138
Tl5 -0.03305 0.00107 0.01042
K1 0.00238 -0.00218 -0.00129
K2 0.00368 0.00211 0.00228
K3 -0.00038 -0.00130 0.00036
K4 0.00024 0.00119 0.00088
K5 -0.00007 0.00034 0.00028

Tl5 moved by -0.01500 -0.00001 -0.00002
Rb1 -0.00099 -0.00051 -0.00008
Rb2 0.00343 0.00076 0.00008
Rb3 0.00060 0.00015 0.00028
Rb4 -0.00041 -0.00058 0.00182
Rb5 -0.00130 0.00152 -0.00248
Rb6 -0.00110 -0.00059 -0.00116
Cs1 -0.00096 -0.00002 0.00016
Cs2 -0.00432 0.00067 0.00137
Cs3 -0.00020 -0.00026 0.00306
Cs4 0.00177 -0.00079 -0.00063
Cs5 -0.00053 -0.00063 -0.00072
Cl1 0.00032 0.00108 0.00106
Cl2 -0.00430 0.00278 -0.00109
Cl3 -0.00102 -0.00082 -0.00022
Cl4 0.00043 0.00015 0.00087
Cl5 0.00051 -0.00110 0.00151
Cl6 0.00063 0.00104 0.00017
Cl7 -0.00046 0.00128 -0.00012
Cl8 0.00005 -0.00074 -0.00080
Cl9 -0.00040 -0.00103 0.00022
Cl10 -0.00091 -0.00112 0.00050
Cl11 0.00194 0.00041 -0.00050
Cl12 0.00029 -0.00113 0.00084
Cl13 -0.00856 -0.00950 0.00069
Cl14 -0.00066 0.00005 0.00028
Cl15 -0.00051 -0.00082 -0.00100
Cl16 -0.00072 0.00265 0.00338
Cl17 -0.00536 -0.00064 -0.00261
Cl18 -0.00147 0.00069 -0.00097
Au1 0.00140 0.00006 -0.00120
Au2 0.00063 -0.00004 -0.00010
Au3 0.00028 -0.00115 0.00023
Au4 0.00034 0.00045 -0.00052
Au5 0.00023 0.00150 -0.00065
Au6 -0.00083 0.00036 0.00039
F1 -0.01284 0.00494 0.00973
F2 0.00095 -0.00163 0.00152
F3 0.00126 -0.00140 0.00033
F4 -0.00070 0.00038 -0.00079
F5 0.00204 0.00085 -0.00053
F6 0.00047 0.00044 -0.00046
F7 -0.00110 -0.00043 0.00062
F8 -0.00044 0.00171 0.00236
F9 -0.00034 -0.00114 0.00017
Tl1 -0.00032 -0.00064 -0.00370
Tl2 -0.00158 0.00092 -0.00133
Tl3 0.00476 0.00232 0.00168
Tl4 0.00043 0.00110 -0.00134
Tl5 0.03333 -0.00026 -0.00910
K1 -0.00277 0.00132 0.00186
K2 -0.00306 -0.00099 -0.00081
K3 0.00018 -0.00155 -0.00077
K4 0.00180 -0.00002 -0.00192
K5 0.00012 -0.00001 0.00041

Tl5 moved by -0.00004 0.01500 0.00002
Rb1 -0.00081 -0.00039 0.00032
Rb2 0.00086 0.00687 -0.00332
Rb3 0.00005 0.00064 0.00061
Rb4 0.00138 -0.00026 -0.00242
Rb5 -0.00008 0.00114 -0.00271
Rb6 0.00187 0.00006 0.00020
Cs1 -0.00045 -0.00016 0.00032
Cs2 -0.00260 -0.00086 0.00088
Cs3 0.00019 -0.00089 0.00071
Cs4 -0.00009 0.00326 -0.00018
Cs5 -0.00007 -0.00033 0.00009
Cl1 -0.00016 0.00093 0.00001
Cl2 -0.00393 0.00473 -0.00292
Cl3 -0.00093 -0.00094 0.00112
Cl4 -0.00009 -0.00037 0.00098
Cl5 0.00074 -0.00164 0.00166
Cl6 0.00094 -0.00043 -0.00021
Cl7 -0.00094 -0.00128 0.00021
Cl8 0.00133 -0.00067 -0.00138
Cl9 -0.00121 -0.00146 -0.00008
Cl10 -0.00021 -0.00103 -0.00019
Cl11 -0.00056 0.00121 0.00007
Cl12 0.00071 -0.00096 0.00110
Cl13 0.01271 0.02685 0.00014
Cl14 -0.00042 -0.00066 -0.00002
Cl15 -0.00068 -0.00089 -0.00103
Cl16 -0.00084 0.00288 0.00318
Cl17 0.00098 0.00153 0.00099
Cl18 -0.00104 0.00022 -0.00004
Au1 0.00021 -0.00015 -0.00052
Au2 0.00082 0.00016 -0.00012
Au3 0.00013 0.00164 0.00066
Au4 0.00087 0.00032 -0.00077
Au5 0.00019 0.00142 -0.00071
Au6 -0.00118 0.00005 0.00029
F1 -0.00905 0.01293 0.01335
F2 0.00062 -0.00174 0.00110
F3 0.00005 -0.00188 0.00007
F4 -0.00018 0.00180 -0.00209
F5 0.00050 0.00145 -0.00088
F6 0.00020 0.00041 -0.00066
F7 -0.00078 -0.00197 -0.00003
F8 -0.00071 0.00102 -0.00001
F9 -0.00011 -0.00163 -0.00007
Tl1 0.00021 -0.00046 -0.00355
Tl2 -0.00118 0.00170 -0.00086
Tl3 0.00025 0.00103 0.00633
Tl4 -0.00023 0.00165 -0.00130
Tl5 0.00070 -0.05239 -0.01202
K1 -0.00246 -0.00031 0.00111
K2 0.00221 -0.00142 0.00208
K3 0.00038 -0.00046 0.00035
K4 0.00160 -0.00061 -0.00109
K5 0.00031 0.00036 0.00118

Tl5 moved by 0.00004 -0.01500 -0.00002
Rb1 -0.00105 -0.00036 -0.00058
Rb2 0.00187 -0.00724 0.00412
Rb3 0.00121 -0.00086 -0.00126
Rb4 -0.00093 0.00026 0.00196
Rb5 0.00094 0.00147 -0.00149
Rb6 -0.00060 0.00106 -0.00126
Cs1 -0.00017 0.00000 0.00108
Cs2 0.00210 -0.00123 0.00023
Cs3 0.00102 0.00193 0.00008
Cs4 0.00150 -0.00341 -0.00049
Cs5 -0.00027 -0.00080 -0.00120
Cl1 0.00094 0.00049 0.00128
Cl2 0.00461 -0.00424 0.00239
Cl3 -0.00011 -0.00054 -0.00153
Cl4 0.00043 0.00035 0.00096
Cl5 0.00009 0.00024 0.00159
Cl6 0.00044 0.00193 0.00020
Cl7 0.00109 0.00130 -0.00105
Cl8 -0.00122 0.00025 0.00109
Cl9 -0.00085 -0.00060 0.00019
Cl10 0.00048 -0.00024 0.00102
Cl11 0.00006 -0.00080 -0.00038
Cl12 0.00100 -0.00106 -0.00012
Cl13 -0.01110 -0.02461 0.00026
Cl14 0.00015 0.00096 0.00011
Cl15 -0.00087 -0.00035 -0.00165
Cl16 -0.00154 0.00298 0.00245
Cl17 -0.00387 -0.00143 -0.00240
Cl18 -0.00149 0.00115 -0.00071
Au1 -0.00111 -0.00037 0.00171
Au2 0.00062 -0.00017 0.00000
Au3 0.00046 -0.00153 0.00030
Au4 -0.00132 -0.00101 -0.00016
Au5 0.00055 0.00091 0.00003
Au6 -0.00046 0.00011 0.00059
F1 0.00807 -0.01164 -0.01302
F2 0.00084 -0.00137 0.00107
F3 -0.00035 -0.00036 0.00075
F4 0.00001 -0.00069 0.00186
F5 -0.00027 -0.00051 0.00000
F6 -0.00036 0.00112 0.00014
F7 -0.00090 0.00171 0.00024
F8 0.00150 0.00020 0.00249
F9 -0.00039 -0.00049 0.00074
Tl1 -0.00006 -0.00159 -0.00337
Tl2 -0.00105 -0.00013 -0.00154
Tl3 0.00050 -0.00474 -0.00644
Tl4 0.00071 0.00004 -0.00141
Tl5 -0.00089 0.05256 0.01351
K1 0.00205 -0.00052 -0.00052
K2 -0.00161 0.00250 -0.00062
K3 -0.00058 -0.00239 -0.00075
K4 0.00044 0.00177 0.00003
K5 -0.00026 -0.00004 -0.00049

Tl5 moved by -0.00526 -0.00658 0.01241
Rb1 -0.00111 -0.00004 0.00058
Rb2 0.00233 -0.00556 0.00148
Rb3 0.00028 0.00024 0.00039
Rb4 -0.00148 -0.00093 0.00206
Rb5 0.00038 0.00097 -0.00156
Rb6 0.00059 0.00099 -0.00158
Cs1 0.00032 0.00002 0.00137
Cs2 -0.00276 0.00035 -0.00082
Cs3 -0.00163 -0.00060 0.00447
Cs4 0.00151 -0.00176 -0.00129
Cs5 -0.00027 -0.00040 -0.00012
Cl1 0.00002 0.00032 0.00032
Cl2 0.00261 -0.00223 0.00191
Cl3 -0.00055 0.00027 -0.00166
Cl4 0.00034 0.00030 0.00082
Cl5 0.00048 -0.00049 0.00195
Cl6 0.00062 0.00128 0.00020
Cl7 -0.00012 0.00134 0.00020
Cl8 0.00063 -0.00098 -0.00096
Cl9 -0.00063 -0.00104 0.00027
Cl10 -0.00135 -0.00167 0.00166
Cl11 0.00070 -0.00002 0.00020
Cl12 0.00122 -0.00058 -0.00069
Cl13 -0.00814 -0.01370 0.00362
Cl14 -0.00060 0.00004 0.00052
Cl15 -0.00084 -0.00046 -0.00156
Cl16 -0.00185 0.00331 0.00228
Cl17 -0.00197 -0.00054 0.00205
Cl18 -0.00103 0.00117 -0.00103
Au1 -0.00089 -0.00074 0.00223
Au2 0.00059 -0.00011 -0.00014
Au3 0.00040 -0.00146 0.00036
Au4 0.00091 0.00112 -0.00053
Au5 0.00038 0.00095 -0.00037
Au6 -0.00061 -0.00031 0.00058
F1 -0.01154 0.00410 0.01573
F2 0.00042 -0.00134 0.00050
F3 0.00016 -0.00076 0.00107
F4 -0.00025 -0.00037 -0.00132
F5 0.00094 0.00012 -0.00059
F6 0.00006 0.00051 -0.00022
F7 -0.00087 0.00027 0.00032
F8 -0.00079 0.00031 0.00160
F9 -0.00059 -0.00158 -0.00016
Tl1 0.00035 -0.00141 -0.00334
Tl2 -0.00123 0.00048 -0.00163
Tl3 0.00436 0.00523 0.00256
Tl4 0.00000 0.00105 -0.00086
Tl5 0.01975 0.01245 -0.03078
K1 -0.00123 0.00065 -0.00062
K2 -0.00090 0.00168 -0.00105
K3 0.00037 -0.00139 -0.00053
K4 0.00219 0.00062 0.00124
K5 0.00038 0.00037 0.00084

Tl5 moved by 0.00526 0.00658 -0.01241
Rb1 -0.00075 -0.00072 -0.00084
Rb2 0.00041 0.00525 -0.00078
Rb3 0.00097 -0.00046 -0.00102
Rb4 0.00194 0.00094 -0.00251
Rb5 0.00047 0.00165 -0.00265
Rb6 0.00069 0.00012 0.00051
Cs1 -0.00094 -0.00018 0.00002
Cs2 0.00224 -0.00242 0.00192
Cs3 0.00281 0.00163 -0.00362
Cs4 -0.00010 0.00159 0.00061
Cs5 -0.00007 -0.00072 -0.00098
Cl1 0.00076 0.00111 0.00096
Cl2 -0.00191 0.00271 -0.00236
Cl3 -0.00050 -0.00172 0.00125
Cl4 0.00000 -0.00033 0.00112
Cl5 0.00037 -0.00092 0.00129
Cl6 0.00076 0.00022 -0.00022
Cl7 0.00022 -0.00133 -0.00101
Cl8 -0.00052 0.00055 0.00065
Cl9 -0.00143 -0.00102 -0.00015
Cl10 0.00166 0.00039 -0.00090
Cl11 -0.00119 0.00043 -0.00051
Cl12 0.00049 -0.00144 0.00167
Cl13 0.00916 0.01514 -0.00307
Cl14 0.00033 0.00026 -0.00042
Cl15 -0.00069 -0.00079 -0.00112
Cl16 -0.00053 0.00255 0.00336
Cl17 -0.00086 0.00066 -0.00339
Cl18 -0.00151 0.00019 0.00028
Au1 0.00000 0.00022 -0.00106
Au2 0.00084 0.00010 0.00003
Au3 0.00019 0.00156 0.00060
Au4 -0.00136 -0.00183 -0.00039
Au5 0.00035 0.00138 -0.00032
Au6 -0.00103 0.00047 0.00031
F1 0.01032 -0.00230 -0.01512
F2 0.00104 -0.00178 0.00167
F3 -0.00044 -0.00147 -0.00025
F4 0.00008 0.00146 0.00108
F5 -0.00069 0.00082 -0.00029
F6 -0.00022 0.00102 -0.00030
F7 -0.00081 -0.00055 -0.00009
F8 0.00157 0.00091 0.00089
F9 0.00009 -0.00054 0.00084
Tl1 -0.00021 -0.00061 -0.00359
Tl2 -0.00099 0.00112 -0.00079
Tl3 -0.00356 -0.00888 -0.00269
Tl4 0.00050 0.00064 -0.00185
Tl5 -0.01918 -0.01206 0.03178
K1 0.00080 -0.00148 0.00123
K2 0.00148 -0.00061 0.00250
K3 -0.00057 -0.00146 0.00013
K4 -0.00013 0.00055 -0.00228
K5 -0.00032 -0.00004 -0.00015

K1 moved by 0.01500 0.00001 0.00002
Rb1 -0.00060 -0.00052 0.00059
Rb2 0.00246 0.00081 -0.00077
Rb3 -0.00101 0.00082 0.00034
Rb4 -0.00067 -0.00056 -0.00014
Rb5 0.00015 0.00139 0.00061
Rb6 0.00780 0.00079 -0.00215
Cs1 0.00012 0.00042 -0.00013
Cs2 0.00051 -0.00069 0.00100
Cs3 0.00086 0.00070 0.00041
Cs4 0.00098 0.00000 -0.00046
Cs5 0.00001 -0.00041 -0.00030
Cl1 -0.00068 0.00085 0.00093
Cl2 -0.00052 0.00039 -0.00046
Cl3 -0.00051 -0.00085 0.00019
Cl4 0.00046 0.00018 0.00136
Cl5 0.00256 0.00074 0.00211
Cl6 0.00039 0.00102 -0.00019
Cl7 -0.00070 -0.00001 -0.00068
Cl8 -0.00003 -0.00040 -0.00059
Cl9 -0.00092 -0.00096 -0.00025
Cl10 0.00386 -0.00209 0.00505
Cl11 0.00508 0.00546 -0.00071
Cl12 0.00083 -0.00077 0.00025
Cl13 0.00064 0.00154 0.00032
Cl14 -0.00129 -0.00041 0.00038
Cl15 -0.00047 -0.00052 -0.00123
Cl16 -0.00127 0.00297 0.00287
Cl17 0.00127 -0.00059 -0.00426
Cl18 -0.00135 0.00061 -0.00047
Au1 -0.00032 -0.00046 0.00057
Au2 0.00062 -0.00002 -0.00004
Au3 0.00029 -0.00013 0.00046
Au4 0.00133 0.00072 -0.00094
Au5 -0.00057 0.00116 -0.00146
Au6 -0.00071 0.00001 0.00056
F1 -0.00133 0.00166 0.00149
F2 0.00047 -0.00130 0.00138
F3 0.01776 -0.00403 0.01103
F4 0.00012 0.00056 0.00014
F5 0.00020 -0.00010 -0.00117
F6 0.00659 -0.00229 -0.00480
F7 -0.00065 -0.00032 0.00028
F8 0.00055 0.00090 0.00158
F9 0.00013 -0.00122 0.00136
Tl1 0.00063 -0.00120 -0.00384
Tl2 0.00132 -0.00879 0.00024
Tl3 0.00025 -0.00218 -0.00054
Tl4 -0.00022 0.00095 -0.00143
Tl5 0.00273 -0.00142 -0.00036
K1 -0.04730 0.00885 -0.00646
K2 -0.00109 0.00036 0.00100
K3 -0.00020 -0.00147 -0.00043
K4 0.00106 0.00034 -0.00118
K5 0.00037 -0.00045 -0.00108

K1 moved by -0.01500 -0.00001 -0.00002
Rb1 -0.00127 -0.00024 -0.00084
Rb2 0.00025 -0.00104 0.00147
Rb3 0.00228 -0.00102 -0.00097
Rb4 0.00112 0.00056 -0.00030
Rb5 0.00070 0.00122 -0.00480
Rb6 -0.00644 0.00033 0.00106
Cs1 -0.00075 -0.00058 0.00153
Cs2 -0.00104 -0.00138 0.00011
Cs3 0.00034 0.00033 0.00040
Cs4 0.00043 -0.00017 -0.00022
Cs5 -0.00036 -0.00072 -0.00080
Cl1 0.00146 0.00057 0.00037
Cl2 0.00131 0.00003 0.00005
Cl3 -0.00054 -0.00062 -0.00060
Cl4 -0.00011 -0.00020 0.00058
Cl5 -0.00174 -0.00222 0.00115
Cl6 0.00098 0.00047 0.00017
Cl7 0.00085 0.00005 -0.00016
Cl8 0.00013 -0.00002 0.00029
Cl9 -0.00115 -0.00110 0.00037
Cl10 -0.00382 0.00087 -0.00448
Cl11 -0.00546 -0.00481 0.00038
Cl12 0.00087 -0.00125 0.00073
Cl13 0.00003 -0.00076 0.00015
Cl14 0.00102 0.00072 -0.00028
Cl15 -0.00107 -0.00072 -0.00145
Cl16 -0.00111 0.00289 0.00277
Cl17 -0.00419 0.00075 0.00297
Cl18 -0.00119 0.00076 -0.00028
Au1 -0.00056 -0.00007 0.00061
Au2 0.00082 0.00001 -0.00008
Au3 0.00030 0.00024 0.00051
Au4 -0.00178 -0.00141 0.00001
Au5 0.00130 0.00118 0.00076
Au6 -0.00093 0.00015 0.00033
F1 0.00067 -0.00054 -0.00174
F2 0.00099 -0.00181 0.00079
F3 -0.01701 0.00127 -0.00941
F4 -0.00029 0.00054 -0.00037
F5 0.00004 0.00104 0.00029
F6 -0.00655 0.00351 0.00404
F7 -0.00103 0.00004 -0.00005
F8 0.00024 0.00033 0.00091
F9 -0.00063 -0.00090 -0.00069
Tl1 -0.00048 -0.00084 -0.00308
Tl2 -0.00355 0.01029 -0.00264
Tl3 0.00055 -0.00148 0.00041
Tl4 0.00071 0.00074 -0.00128
Tl5 -0.00242 0.00307 0.00230
K1 0.04571 -0.00902 0.00667
K2 0.00169 0.00072 0.00043
K3 0.00001 -0.00138 0.00002
K4 0.00099 0.00083 0.00013
K5 -0.00032 0.00078 0.00177

K1 moved by -0.00004 0.01500 0.00002
Rb1 -0.00115 -0.00026 -0.00043
Rb2 0.00196 -0.00084 -0.00040
Rb3 0.00192 0.00161 0.00330
Rb4 -0.00054 0.00212 -0.00163
Rb5 0.00053 -0.00007 -0.00242
Rb6 0.00066 -0.00169 -0.00054
Cs1 0.00045 -0.00018 -0.00054
Cs2 0.00034 -0.00045 0.00125
Cs3 0.00060 0.00059 0.00067
Cs4 0.00101 0.00076 -0.00033
Cs5 -0.00025 -0.00039 -0.00015
Cl1 0.00039 0.00093 0.00074
Cl2 0.00026 0.00004 0.00022
Cl3 -0.00047 -0.00078 0.00024
Cl4 0.00015 -0.00081 0.00080
Cl5 0.00238 0.00326 0.00210
Cl6 0.00095 0.00040 0.00024
Cl7 0.00029 0.00048 -0.00038
Cl8 -0.00007 -0.00023 -0.00066
Cl9 -0.00096 -0.00176 0.00018
Cl10 -0.00019 0.00063 -0.00056
Cl11 0.00473 0.01020 -0.00105
Cl12 0.00098 -0.00105 0.00082
Cl13 0.00159 -0.00081 -0.00028
Cl14 0.00000 0.00049 -0.00019
Cl15 -0.00043 -0.00072 -0.00031
Cl16 -0.00129 0.00274 0.00266
Cl17 -0.00173 0.00189 0.00055
Cl18 -0.00146 0.00029 -0.00050
Au1 -0.00033 -0.00018 0.00031
Au2 0.00071 0.00040 -0.00018
Au3 0.00031 0.00002 0.00045
Au4 -0.00065 -0.00096 0.00019
Au5 -0.00034 0.00216 -0.00251
Au6 -0.00062 0.00021 0.00046
F1 -0.00019 0.00010 -0.00099
F2 0.00101 -0.00190 0.00084
F3 -0.00667 0.00317 -0.00372
F4 0.00016 0.00033 -0.00110
F5 -0.00038 0.00060 -0.00147
F6 -0.00376 0.00742 0.00498
F7 -0.00166 -0.00038 0.00081
F8 0.00070 0.00016 0.00049
F9 -0.00025 -0.00049 0.00057
Tl1 -0.00025 -0.00048 -0.00316
Tl2 -0.00653 0.00775 -0.00385
Tl3 0.00031 -0.00166 0.00071
Tl4 0.00039 0.00078 -0.00200
Tl5 -0.00159 0.00091 0.00156
K1 0.00843 -0.03748 -0.00047
K2 0.00019 0.00296 0.00354
K3 0.00008 -0.00091 -0.00047
K4 0.00089 0.00086 0.00001
K5 -0.00061 0.00021 0.00159

K1 moved by 0.00004 -0.01500 -0.00002
Rb1 -0.00072 -0.00049 0.00018
Rb2 0.00075 0.00062 0.00109
Rb3 -0.00068 -0.00183 -0.00397
Rb4 0.00097 -0.00209 0.00116
Rb5 0.00032 0.00269 -0.00180
Rb6 0.00058 0.00280 -0.00051
Cs1 -0.00107 0.00002 0.00194
Cs2 -0.00086 -0.00162 -0.00014
Cs3 0.00059 0.00043 0.00014
Cs4 0.00040 -0.00093 -0.00035
Cs5 -0.00010 -0.00073 -0.00095
Cl1 0.00038 0.00050 0.00054
Cl2 0.00053 0.00039 -0.00064
Cl3 -0.00058 -0.00069 -0.00064
Cl4 0.00019 0.00078 0.00114
Cl5 -0.00172 -0.00501 0.00119
Cl6 0.00043 0.00110 -0.00026
Cl7 -0.00014 -0.00046 -0.00045
Cl8 0.00018 -0.00020 0.00036
Cl9 -0.00111 -0.00031 -0.00007
Cl10 0.00047 -0.00191 0.00141
Cl11 -0.00479 -0.00917 0.00065
Cl12 0.00073 -0.00097 0.00017
Cl13 -0.00089 0.00159 0.00075
Cl14 -0.00027 -0.00019 0.00029
Cl15 -0.00111 -0.00053 -0.00238
Cl16 -0.00110 0.00312 0.00298
Cl17 -0.00117 -0.00177 -0.00196
Cl18 -0.00107 0.00108 -0.00025
Au1 -0.00055 -0.00035 0.00088
Au2 0.00072 -0.00041 0.00006
Au3 0.00028 0.00010 0.00051
Au4 0.00022 0.00028 -0.00110
Au5 0.00108 0.00015 0.00185
Au6 -0.00102 -0.00006 0.00042
F1 -0.00048 0.00104 0.00077
F2 0.00045 -0.00122 0.00134
F3 0.00651 -0.00537 0.00460
F4 -0.00033 0.00077 0.00087
F5 0.00062 0.00035 0.00059
F6 0.00398 -0.00622 -0.00585
F7 -0.00002 0.00010 -0.00059
F8 0.00009 0.00107 0.00199
F9 -0.00024 -0.00162 0.00010
Tl1 0.00040 -0.00156 -0.00376
Tl2 0.00439 -0.00623 0.00149
Tl3 0.00048 -0.00201 -0.00084
Tl4 0.00010 0.00091 -0.00071
Tl5 0.00193 0.00069 0.00036
K1 -0.00969 0.03676 0.00136
K2 0.00041 -0.00186 -0.00206
K3 -0.00028 -0.00194 0.00007
K4 0.00115 0.00030 -0.00107
K5 0.00066 0.00012 -0.00090

K1 moved by -0.00526 -0.00658 0.01241
Rb1 -0.00060 -0.00058 0.00029
Rb2 -0.00036 -0.00099 0.00132
Rb3 0.00160 0.00175 -0.00024
Rb4 0.00103 -0.00171 0.00039
Rb5 0.00216 0.00160 -0.00015
Rb6 -0.00271 0.00136 -0.00151
Cs1 -0.00140 -0.00093 0.00200
Cs2 -0.00057 -0.00115 -0.00004
Cs3 0.00058 0.00065 0.00061
Cs4 0.00031 -0.00047 -0.00033
Cs5 -0.00013 -0.00030 -0.00032
Cl1 0.00083 0.00066 0.00016
Cl2 0.00100 0.00013 0.00004
Cl3 -0.00029 -0.00022 -0.00099
Cl4 0.00020 0.00024 0.00119
Cl5 -0.00140 -0.00348 0.00229
Cl6 0.00066 0.00078 -0.00016
Cl7 0.00011 0.00000 -0.00026
Cl8 0.00001 -0.00035 -0.00037
Cl9 -0.00125 -0.00075 0.00013
Cl10 0.00171 -0.00204 0.00392
Cl11 -0.00452 -0.00633 0.00223
Cl12 0.00065 -0.00083 0.00017
Cl13 -0.00013 0.00017 0.00073
Cl14 -0.00019 -0.00032 0.00043
Cl15 -0.00106 -0.00021 -0.00209
Cl16 -0.00127 0.00303 0.00247
Cl17 -0.00454 0.00093 0.00889
Cl18 -0.00132 0.00077 -0.00030
Au1 -0.00040 -0.00037 0.00075
Au2 0.00077 -0.00023 -0.00025
Au3 0.00029 -0.00005 0.00042
Au4 0.00038 0.00064 -0.00121
Au5 0.00062 -0.00039 0.00131
Au6 -0.00071 0.00005 0.00050
F1 -0.00001 0.00004 -0.00049
F2 0.00084 -0.00194 0.00103
F3 0.00443 -0.00306 0.00652
F4 0.00005 0.00018 -0.00054
F5 -0.00040 -0.00024 -0.00033
F6 -0.00257 0.00047 0.00572
F7 0.00008 0.00034 -0.00094
F8 0.00052 0.00014 0.00085
F9 -0.00012 -0.00085 -0.00176
Tl1 0.00007 -0.00103 -0.00358
Tl2 0.00031 -0.00033 -0.00436
Tl3 0.00023 -0.00145 0.00028
Tl4 0.00039 0.00029 0.00012
Tl5 -0.00127 0.00223 0.00003
K1 0.00681 0.01186 -0.02683
K2 0.00104 0.00176 -0.00002
K3 -0.00045 -0.00176 0.00050
K4 0.00074 0.00104 0.00037
K5 -0.00074 0.00124 0.00143

K1 moved by 0.00526 0.00658 -0.01241
Rb1 -0.00127 -0.00018 -0.00054
Rb2 0.00305 0.00076 -0.00062
Rb3 -0.00035 -0.00196 -0.00038
Rb4 -0.00059 0.00173 -0.00083
Rb5 -0.00128 0.00102 -0.00405
Rb6 0.00397 -0.00027 0.00047
Cs1 0.00079 0.00078 -0.00060
Cs2 0.00004 -0.00093 0.00115
Cs3 0.00062 0.00038 0.00021
Cs4 0.00110 0.00030 -0.00035
Cs5 -0.00022 -0.00083 -0.00078
Cl1 -0.00006 0.00077 0.00113
Cl2 -0.00021 0.00030 -0.00046
Cl3 -0.00075 -0.00126 0.00059
Cl4 0.00014 -0.00027 0.00075
Cl5 0.00216 0.00191 0.00096
Cl6 0.00072 0.00072 0.00014
Cl7 0.00004 0.00003 -0.00057
Cl8 0.00010 -0.00007 0.00007
Cl9 -0.00082 -0.00131 -0.00001
Cl10 -0.00153 0.00077 -0.00311
Cl11 0.00424 0.00709 -0.00253
Cl12 0.00105 -0.00119 0.00081
Cl13 0.00081 0.00061 -0.00025
Cl14 -0.00008 0.00063 -0.00033
Cl15 -0.00048 -0.00103 -0.00059
Cl16 -0.00111 0.00283 0.00316
Cl17 0.00142 -0.00064 -0.00978
Cl18 -0.00122 0.00060 -0.00045
Au1 -0.00048 -0.00016 0.00043
Au2 0.00067 0.00022 0.00013
Au3 0.00030 0.00017 0.00055
Au4 -0.00082 -0.00133 0.00030
Au5 0.00011 0.00267 -0.00198
Au6 -0.00093 0.00010 0.00038
F1 -0.00065 0.00109 0.00027
F2 0.00063 -0.00117 0.00114
F3 -0.00464 0.00082 -0.00573
F4 -0.00022 0.00092 0.00031
F5 0.00063 0.00119 -0.00054
F6 0.00250 0.00093 -0.00628
F7 -0.00176 -0.00061 0.00117
F8 0.00027 0.00109 0.00163
F9 -0.00039 -0.00127 0.00246
Tl1 0.00008 -0.00101 -0.00334
Tl2 -0.00255 0.00197 0.00194
Tl3 0.00055 -0.00221 -0.00041
Tl4 0.00009 0.00141 -0.00285
Tl5 0.00161 -0.00061 0.00187
K1 -0.00719 -0.01291 0.02692
K2 -0.00044 -0.00068 0.00146
K3 0.00026 -0.00110 -0.00091
K4 0.00131 0.00013 -0.00141
K5 0.00080 -0.00092 -0.00074

K2 moved by 0.01500 0.00001 0.00002
Rb1 -0.00074 -0.00010 0.00020
Rb2 0.00173 0.00045 0.00029
Rb3 0.00075 -0.00006 -0.00048
Rb4 -0.00067 -0.00003 0.00051
Rb5 0.00003 -0.00188 -0.00136
Rb6 0.00123 0.00012 -0.00094
Cs1 -0.00021 -0.00013 0.00019
Cs2 0.00688 0.00070 -0.00083
Cs3 0.00181 0.00044 0.00065
Cs4 0.00125 -0.00095 -0.00015
Cs5 -0.00166 0.00062 0.00318
Cl1 0.00061 0.00061 0.00068
Cl2 -0.00044 0.00042 -0.00025
Cl3 -0.00067 -0.00090 0.00005
Cl4 0.00028 -0.00012 0.00149
Cl5 0.00066 -0.00082 0.00161
Cl6 0.00045 0.00055 -0.00002
Cl7 -0.00032 0.00005 -0.00032
Cl8 -0.00165 -0.00064 -0.00039
Cl9 0.00214 0.00460 0.00135
Cl10 0.00019 -0.00074 0.00014
Cl11 0.00193 0.00008 -0.00009
Cl12 0.00075 -0.00094 0.00035
Cl13 0.00768 -0.00303 0.00520
Cl14 -0.00037 0.00005 -0.00004
Cl15 -0.00050 -0.00061 -0.00134
Cl16 -0.00095 0.00301 0.00276
Cl17 0.00323 0.00655 -0.00153
Cl18 -0.00137 0.00080 -0.00067
Au1 -0.00037 -0.00022 0.00063
Au2 0.00056 0.00026 -0.00126
Au3 0.00014 0.00013 0.00047
Au4 -0.00010 -0.00026 -0.00047
Au5 0.00018 0.00137 -0.00051
Au6 -0.00071 0.00002 0.00051
F1 -0.00239 0.00057 -0.00001
F2 0.00137 -0.00170 0.00173
F3 0.00007 -0.00017 0.00081
F4 -0.00091 0.00015 0.00078
F5 0.00952 -0.00252 0.00270
F6 0.00007 0.00080 0.00017
F7 -0.00096 0.00018 0.00032
F8 0.00543 -0.00020 -0.00145
F9 -0.00034 -0.00054 0.00072
Tl1 0.00016 -0.00080 -0.00383
Tl2 -0.00132 0.00071 -0.00137
Tl3 0.00428 -0.00212 -0.00146
Tl4 0.00061 0.00060 -0.00156
Tl5 0.00353 0.00271 0.00195
K1 -0.00160 -0.00052 0.00055
K2 -0.04005 -0.00513 -0.00498
K3 -0.00070 -0.00316 -0.00079
K4 0.00151 0.00197 -0.00315
K5 0.00001 -0.00018 -0.00077

K2 moved by -0.01500 -0.00001 -0.00002
Rb1 -0.00113 -0.00065 -0.00046
Rb2 0.00098 -0.00068 0.00039
Rb3 0.00051 -0.00016 -0.00016
Rb4 0.00112 0.00003 -0.00095
Rb5 0.00081 0.00448 -0.00284
Rb6 0.00004 0.00099 -0.00012
Cs1 -0.00041 -0.00004 0.00121
Cs2 -0.00730 -0.00274 0.00192
Cs3 -0.00061 0.00058 0.00017
Cs4 0.00016 0.00079 -0.00053
Cs5 0.00129 -0.00173 -0.00428
Cl1 0.00016 0.00081 0.00061
Cl2 0.00123 0.00001 -0.00016
Cl3 -0.00038 -0.00056 -0.00045
Cl4 0.00006 0.00010 0.00044
Cl5 0.00018 -0.00059 0.00163
Cl6 0.00093 0.00094 0.00001
Cl7 0.00046 -0.00002 -0.00051
Cl8 0.00175 0.00021 0.00008
Cl9 -0.00420 -0.00654 -0.00122
Cl10 0.00008 -0.00053 0.00069
Cl11 -0.00237 0.00030 -0.00029
Cl12 0.00095 -0.00108 0.00064
Cl13 -0.00744 0.00400 -0.00510
Cl14 0.00011 0.00026 0.00013
Cl15 -0.00104 -0.00063 -0.00133
Cl16 -0.00143 0.00285 0.00287
Cl17 -0.00616 -0.00662 0.00015
Cl18 -0.00117 0.00057 -0.00008
Au1 -0.00050 -0.00030 0.00055
Au2 0.00088 -0.00027 0.00115
Au3 0.00045 -0.00001 0.00049
Au4 -0.00034 -0.00042 -0.00045
Au5 0.00056 0.00097 -0.00018
Au6 -0.00093 0.00014 0.00037
F1 0.00172 0.00056 -0.00021
F2 0.00009 -0.00141 0.00045
F3 -0.00036 -0.00205 0.00002
F4 0.00074 0.00095 -0.00102
F5 -0.00852 0.00312 -0.00311
F6 -0.00023 0.00073 -0.00070
F7 -0.00073 -0.00045 -0.00010
F8 -0.00479 0.00154 0.00422
F9 -0.00017 -0.00158 -0.00004
Tl1 -0.00001 -0.00124 -0.00309
Tl2 -0.00091 0.00086 -0.00103
Tl3 -0.00351 -0.00153 0.00134
Tl4 -0.00012 0.00110 -0.00116
Tl5 -0.00321 -0.00112 -0.00006
K1 0.00118 -0.00030 0.00005
K2 0.04041 0.00634 0.00609
K3 0.00052 0.00031 0.00038
K4 0.00055 -0.00081 0.00211
K5 0.00004 0.00051 0.00146

K2 moved by -0.00004 0.01500 0.00002
Rb1 -0.00058 0.00006 0.00045
Rb2 0.00198 0.00095 0.00040
Rb3 0.00049 0.00010 -0.00016
Rb4 0.00028 -0.00052 -0.00074
Rb5 -0.00172 0.00500 -0.00352
Rb6 0.00025 0.00089 -0.00010
Cs1 -0.00040 0.00024 0.00093
Cs2 0.00021 -0.00291 0.00062
Cs3 0.00033 0.00026 0.00011
Cs4 0.00035 0.00036 -0.00058
Cs5 0.00057 -0.00233 -0.00017
Cl1 0.00030 0.00046 0.00000
Cl2 0.00023 0.00050 -0.00046
Cl3 -0.00083 -0.00105 0.00022
Cl4 0.00005 -0.00033 0.00193
Cl5 0.00050 -0.00125 0.00157
Cl6 0.00042 0.00030 -0.00004
Cl7 0.00018 -0.00040 -0.00050
Cl8 0.00021 0.00003 -0.00043
Cl9 0.00499 0.01224 0.00277
Cl10 -0.00009 -0.00076 0.00015
Cl11 -0.00013 0.00205 -0.00043
Cl12 0.00093 -0.00116 0.00060
Cl13 -0.00206 0.00359 -0.00171
Cl14 -0.00023 -0.00002 0.00003
Cl15 -0.00079 -0.00140 -0.00143
Cl16 -0.00097 0.00294 0.00360
Cl17 0.00412 0.01444 -0.00252
Cl18 -0.00110 0.00075 -0.00019
Au1 -0.00047 -0.00026 0.00061
Au2 0.00050 0.00104 -0.00262
Au3 0.00030 0.00061 0.00051
Au4 -0.00007 -0.00027 -0.00051
Au5 0.00023 0.00166 -0.00039
Au6 -0.00125 -0.00005 0.00033
F1 -0.00049 0.00162 0.00039
F2 0.00072 -0.00134 0.00134
F3 0.00091 -0.00376 -0.00071
F4 -0.00003 0.00125 -0.00032
F5 -0.00182 0.00532 -0.00146
F6 0.00041 0.00002 -0.00045
F7 -0.00044 -0.00085 0.00013
F8 -0.00049 0.00534 0.00323
F9 0.00013 -0.00144 -0.00008
Tl1 0.00060 -0.00107 -0.00401
Tl2 -0.00161 0.00276 -0.00084
Tl3 -0.00117 -0.00274 0.00016
Tl4 0.00005 0.00120 -0.00121
Tl5 0.00171 -0.00114 0.00196
K1 -0.00039 0.00198 0.00295
K2 -0.00526 -0.04412 0.00070
K3 -0.00158 0.00141 0.00155
K4 0.00227 -0.00042 -0.00267
K5 -0.00020 0.00021 0.00102

K2 moved by 0.00004 -0.01500 -0.00002
Rb1 -0.00128 -0.00082 -0.00070
Rb2 0.00073 -0.00118 0.00029
Rb3 0.00076 -0.00032 -0.00049
Rb4 0.00016 0.00052 0.00030
Rb5 0.00261 -0.00241 -0.00066
Rb6 0.00102 0.00022 -0.00097
Cs1 -0.00022 -0.00041 0.00047
Cs2 -0.00076 0.00083 0.00049
Cs3 0.00086 0.00077 0.00070
Cs4 0.00106 -0.00053 -0.00009
Cs5 -0.00092 0.00119 -0.00096
Cl1 0.00048 0.00096 0.00128
Cl2 0.00056 -0.00008 0.00005
Cl3 -0.00021 -0.00042 -0.00062
Cl4 0.00029 0.00030 0.00002
Cl5 0.00034 -0.00016 0.00167
Cl6 0.00096 0.00120 0.00002
Cl7 -0.00004 0.00042 -0.00033
Cl8 -0.00010 -0.00045 0.00013
Cl9 -0.00666 -0.01352 -0.00258
Cl10 0.00035 -0.00050 0.00069
Cl11 -0.00035 -0.00165 0.00011
Cl12 0.00078 -0.00086 0.00038
Cl13 0.00272 -0.00284 0.00217
Cl14 -0.00003 0.00033 0.00007
Cl15 -0.00076 0.00016 -0.00125
Cl16 -0.00141 0.00292 0.00203
Cl17 -0.00753 -0.01520 0.00121
Cl18 -0.00144 0.00061 -0.00056
Au1 -0.00041 -0.00027 0.00058
Au2 0.00095 -0.00102 0.00248
Au3 0.00029 -0.00050 0.00046
Au4 -0.00037 -0.00042 -0.00040
Au5 0.00050 0.00068 -0.00030
Au6 -0.00039 0.00021 0.00056
F1 -0.00017 -0.00050 -0.00062
F2 0.00074 -0.00178 0.00084
F3 -0.00121 0.00154 0.00154
F4 -0.00014 -0.00015 0.00009
F5 0.00215 -0.00438 0.00063
F6 -0.00058 0.00152 -0.00006
F7 -0.00123 0.00058 0.00009
F8 0.00122 -0.00410 -0.00066
F9 -0.00062 -0.00068 0.00075
Tl1 -0.00044 -0.00097 -0.00291
Tl2 -0.00062 -0.00119 -0.00156
Tl3 0.00197 -0.00093 -0.00030
Tl4 0.00044 0.00049 -0.00151
Tl5 -0.00137 0.00278 -0.00004
K1 -0.00003 -0.00283 -0.00240
K2 0.00599 0.04533 0.00048
K3 0.00137 -0.00423 -0.00193
K4 -0.00022 0.00161 0.00162
K5 0.00025 0.00011 -0.00033

K2 moved by -0.00526 -0.00658 0.01241
Rb1 -0.00102 -0.00031 -0.00049
Rb2 0.00093 -0.00072 0.00025
Rb3 0.00065 -0.00011 0.00012
Rb4 0.00110 -0.00046 0.00165
Rb5 0.00201 -0.00081 -0.00244
Rb6 0.00001 0.00115 -0.00033
Cs1 -0.00071 -0.00010 0.00156
Cs2 -0.00345 -0.00081 -0.00088
Cs3 0.00053 0.00031 0.00047
Cs4 0.00091 -0.00035 -0.00046
Cs5 0.00227 0.00090 0.00291
Cl1 0.00040 -0.00001 0.00026
Cl2 0.00091 0.00011 -0.00039
Cl3 -0.00025 -0.00023 -0.00080
Cl4 0.00040 0.00052 0.00023
Cl5 0.00026 -0.00045 0.00169
Cl6 0.00088 0.00090 0.00005
Cl7 0.00009 0.00014 -0.00025
Cl8 0.00026 -0.00044 0.00005
Cl9 -0.00414 -0.00759 -0.00045
Cl10 -0.00009 -0.00080 0.00041
Cl11 -0.00091 -0.00038 0.00155
Cl12 0.00072 -0.00089 0.00029
Cl13 0.00247 -0.00184 0.00369
Cl14 -0.00007 0.00014 -0.00012
Cl15 -0.00082 -0.00028 -0.00123
Cl16 -0.00151 0.00331 0.00194
Cl17 -0.00619 -0.01005 0.00192
Cl18 -0.00155 0.00079 -0.00061
Au1 -0.00048 -0.00033 0.00083
Au2 0.00059 -0.00113 0.00109
Au3 0.00033 -0.00015 0.00052
Au4 -0.00012 -0.00030 -0.00052
Au5 0.00047 0.00086 -0.00041
Au6 -0.00034 0.00016 0.00053
F1 0.00045 0.00068 0.00058
F2 0.00075 -0.00093 -0.00087
F3 -0.00051 -0.00084 0.00130
F4 0.00096 0.00018 -0.00052
F5 0.00070 -0.00203 0.00390
F6 -0.00016 0.00065 -0.00087
F7 -0.00079 -0.00015 0.00022
F8 -0.00308 0.00034 0.00907
F9 -0.00009 -0.00161 0.00006
Tl1 -0.00037 -0.00157 -0.00211
Tl2 -0.00077 0.00001 -0.00134
Tl3 -0.00236 -0.00119 -0.00077
Tl4 0.00008 0.00103 -0.00124
Tl5 -0.00041 0.00212 -0.00048
K1 0.00059 0.00089 -0.00037
K2 0.01254 0.02228 -0.02333
K3 0.00023 -0.00014 -0.00087
K4 -0.00171 -0.00137 0.00326
K5 -0.00057 0.00091 0.00173

K2 moved by 0.00526 0.00658 -0.01241
Rb1 -0.00085 -0.00045 0.00023
Rb2 0.00178 0.00050 0.00043
Rb3 0.00060 -0.00011 -0.00076
Rb4 -0.00067 0.00046 -0.00212
Rb5 -0.00114 0.00344 -0.00178
Rb6 0.00126 -0.00005 -0.00073
Cs1 0.00010 -0.00007 -0.00016
Cs2 0.00293 -0.00128 0.00202
Cs3 0.00066 0.00072 0.00034
Cs4 0.00050 0.00018 -0.00021
Cs5 -0.00258 -0.00201 -0.00401
Cl1 0.00037 0.00143 0.00103
Cl2 -0.00012 0.00032 -0.00002
Cl3 -0.00079 -0.00123 0.00040
Cl4 -0.00005 -0.00055 0.00171
Cl5 0.00058 -0.00096 0.00155
Cl6 0.00050 0.00059 -0.00007
Cl7 0.00005 -0.00012 -0.00058
Cl8 -0.00016 0.00002 -0.00035
Cl9 0.00213 0.00570 0.00062
Cl10 0.00036 -0.00046 0.00042
Cl11 0.00055 0.00072 -0.00210
Cl12 0.00098 -0.00113 0.00069
Cl13 -0.00183 0.00262 -0.00321
Cl14 -0.00020 0.00016 0.00022
Cl15 -0.00073 -0.00097 -0.00144
Cl16 -0.00088 0.00256 0.00369
Cl17 0.00310 0.00978 -0.00338
Cl18 -0.00099 0.00058 -0.00014
Au1 -0.00040 -0.00020 0.00036
Au2 0.00086 0.00116 -0.00120
Au3 0.00027 0.00027 0.00045
Au4 -0.00032 -0.00038 -0.00040
Au5 0.00027 0.00148 -0.00028
Au6 -0.00130 0.00000 0.00035
F1 -0.00112 0.00046 -0.00080
F2 0.00070 -0.00218 0.00303
F3 0.00022 -0.00140 -0.00049
F4 -0.00112 0.00091 0.00029
F5 -0.00040 0.00298 -0.00478
F6 0.00000 0.00088 0.00035
F7 -0.00090 -0.00012 0.00001
F8 0.00353 0.00115 -0.00609
F9 -0.00041 -0.00051 0.00062
Tl1 0.00053 -0.00047 -0.00481
Tl2 -0.00146 0.00157 -0.00106
Tl3 0.00314 -0.00246 0.00062
Tl4 0.00041 0.00067 -0.00148
Tl5 0.00076 -0.00050 0.00239
K1 -0.00102 -0.00172 0.00097
K2 -0.01162 -0.02118 0.02447
K3 -0.00042 -0.00272 0.00046
K4 0.00372 0.00252 -0.00426
K5 0.00062 -0.00058 -0.00104

K3 moved by 0.01500 0.00001 0.00002
Rb1 0.00226 0.00011 0.00056
Rb2 0.00113 -0.00138 0.00108
Rb3 0.00093 0.00022 -0.00107
Rb4 0.00013 -0.00031 -0.00056
Rb5 0.00069 0.00164 -0.00211
Rb6 0.00039 0.00062 -0.00030
Cs1 -0.00235 -0.00083 -0.00001
Cs2 0.00090 -0.00132 0.00067
Cs3 0.00114 0.00081 0.00020
Cs4 0.00143 -0.00012 0.00267
Cs5 0.00071 -0.00227 0.00021
Cl1 0.00324 0.00051 0.00194
Cl2 0.00031 0.00012 -0.00032
Cl3 -0.00033 0.00020 0.00018
Cl4 0.00024 -0.00030 0.00204
Cl5 0.00104 -0.00070 0.00202
Cl6 -0.00019 0.00062 -0.00035
Cl7 -0.00013 0.00000 -0.00054
Cl8 -0.00181 -0.00019 0.00028
Cl9 0.00906 -0.00438 -0.00415
Cl10 -0.00031 -0.00086 0.00051
Cl11 -0.00017 0.00047 0.00025
Cl12 0.00035 -0.00099 0.00058
Cl13 0.00105 -0.00003 -0.00042
Cl14 -0.00032 0.00033 -0.00026
Cl15 0.00276 0.00260 -0.00056
Cl16 -0.00113 0.00298 0.00274
Cl17 -0.00087 -0.00002 -0.00068
Cl18 -0.00134 0.00069 -0.00057
Au1 -0.00037 -0.00018 0.00054
Au2 0.00014 0.00069 -0.00242
Au3 0.00019 0.00009 0.00051
Au4 0.00013 -0.00029 -0.00031
Au5 -0.00083 0.00261 -0.00252
Au6 -0.00070 0.00015 0.00046
F1 -0.00158 -0.00225 -0.00201
F2 0.00122 -0.00173 0.00121
F3 -0.00020 -0.00143 0.00047
F4 -0.00004 -0.00077 0.00171
F5 -0.00036 0.00081 -0.00032
F6 0.00022 0.00038 0.00068
F7 0.00727 -0.00496 0.00354
F8 0.00470 0.00179 0.00105
F9 0.00741 -0.00171 -0.00728
Tl1 0.00040 -0.00104 -0.00361
Tl2 -0.00112 0.00135 -0.00157
Tl3 0.00594 0.00585 0.00018
Tl4 0.00897 -0.00290 -0.00324
Tl5 -0.00011 0.00129 0.00166
K1 -0.00031 -0.00024 -0.00008
K2 -0.00032 -0.00092 0.00009
K3 -0.04763 0.00202 0.01010
K4 0.00043 0.00076 -0.00069
K5 -0.00223 0.00243 -0.00217

K3 moved by -0.01500 -0.00001 -0.00002
Rb1 -0.00410 -0.00086 -0.00080
Rb2 0.00159 0.00116 -0.00040
Rb3 0.00033 -0.00044 0.00043
Rb4 0.00031 0.00032 0.00012
Rb5 0.00016 0.00098 -0.00210
Rb6 0.00088 0.00049 -0.00077
Cs1 0.00174 0.00064 0.00140
Cs2 -0.00142 -0.00076 0.00044
Cs3 0.00006 0.00022 0.00061
Cs4 -0.00001 -0.00005 -0.00337
Cs5 -0.00107 0.00113 -0.00131
Cl1 -0.00238 0.00092 -0.00051
Cl2 0.00048 0.00031 -0.00009
Cl3 -0.00072 -0.00168 -0.00058
Cl4 0.00010 0.00028 -0.00010
Cl5 -0.00020 -0.00071 0.00122
Cl6 0.00157 0.00087 0.00034
Cl7 0.00027 0.00003 -0.00029
Cl8 0.00191 -0.00022 -0.00057
Cl9 -0.01065 0.00215 0.00390
Cl10 0.00057 -0.00040 0.00032
Cl11 -0.00032 -0.00007 -0.00056
Cl12 0.00136 -0.00103 0.00040
Cl13 -0.00038 0.00081 0.00089
Cl14 0.00006 -0.00003 0.00036
Cl15 -0.00421 -0.00367 -0.00212
Cl16 -0.00125 0.00288 0.00290
Cl17 -0.00203 0.00015 -0.00072
Cl18 -0.00120 0.00068 -0.00018
Au1 -0.00050 -0.00034 0.00065
Au2 0.00131 -0.00070 0.00228
Au3 0.00041 0.00003 0.00046
Au4 -0.00057 -0.00040 -0.00061
Au5 0.00155 -0.00028 0.00183
Au6 -0.00094 0.00001 0.00042
F1 0.00092 0.00338 0.00179
F2 0.00024 -0.00139 0.00097
F3 -0.00009 -0.00080 0.00035
F4 -0.00014 0.00188 -0.00194
F5 0.00060 0.00014 -0.00056
F6 -0.00039 0.00115 -0.00119
F7 -0.00951 0.00519 -0.00362
F8 -0.00392 -0.00057 0.00142
F9 -0.00831 -0.00027 0.00852
Tl1 -0.00026 -0.00100 -0.00332
Tl2 -0.00111 0.00023 -0.00083
Tl3 -0.00527 -0.00968 -0.00034
Tl4 -0.00860 0.00466 0.00057
Tl5 0.00045 0.00033 0.00025
K1 -0.00011 -0.00059 0.00067
K2 0.00090 0.00202 0.00137
K3 0.04794 -0.00543 -0.01048
K4 0.00163 0.00042 -0.00036
K5 0.00232 -0.00208 0.00282

K3 moved by -0.00004 0.01500 0.00002
Rb1 -0.00061 -0.00144 0.00005
Rb2 0.00054 0.00153 -0.00032
Rb3 0.00097 -0.00028 -0.00120
Rb4 0.00001 0.00015 0.00031
Rb5 0.00066 0.00254 -0.00202
Rb6 0.00078 0.00054 -0.00063
Cs1 -0.00032 0.00196 0.00425
Cs2 -0.00023 -0.00094 0.00101
Cs3 0.00083 0.00131 0.00026
Cs4 0.00037 -0.00154 -0.00122
Cs5 -0.00224 0.00061 -0.00189
Cl1 0.00057 0.00296 0.00115
Cl2 0.00020 0.00022 -0.00055
Cl3 -0.00004 -0.00176 -0.00044
Cl4 0.00013 0.00010 0.00081
Cl5 0.00065 -0.00088 0.00266
Cl6 0.00087 0.00125 0.00017
Cl7 0.00008 -0.00025 -0.00038
Cl8 -0.00081 0.00026 0.00054
Cl9 -0.00391 0.00034 0.00080
Cl10 0.00030 -0.00055 0.00029
Cl11 0.00007 -0.00002 -0.00099
Cl12 0.00090 -0.00118 0.00018
Cl13 -0.00030 -0.00036 -0.00120
Cl14 -0.00007 0.00015 0.00026
Cl15 0.00282 0.00476 -0.00037
Cl16 -0.00133 0.00247 0.00275
Cl17 -0.00139 -0.00131 -0.00090
Cl18 -0.00133 0.00062 -0.00026
Au1 -0.00055 -0.00035 0.00078
Au2 0.00106 -0.00026 0.00084
Au3 0.00031 -0.00001 0.00043
Au4 -0.00032 -0.00033 -0.00049
Au5 0.00105 0.00483 -0.00444
Au6 -0.00072 0.00012 0.00058
F1 -0.00078 -0.00135 -0.00122
F2 0.00105 -0.00269 0.00256
F3 -0.00065 -0.00144 0.00086
F4 -0.00114 -0.00031 0.00079
F5 0.00074 -0.00048 -0.00063
F6 -0.00030 0.00072 0.00098
F7 -0.00480 0.00662 -0.00288
F8 -0.00125 0.00888 0.00046
F9 -0.00162 0.00239 0.00191
Tl1 -0.00009 -0.00061 -0.00416
Tl2 -0.00041 0.00069 -0.00245
Tl3 0.00870 0.00228 0.00079
Tl4 -0.00432 0.00055 0.00056
Tl5 0.00029 0.00177 0.00156
K1 -0.00026 0.00010 0.00015
K2 -0.00142 0.00334 0.00302
K3 0.00386 -0.03938 0.00397
K4 0.00128 0.00266 -0.00104
K5 0.00210 0.00098 -0.00607

K3 moved by 0.00004 -0.01500 -0.00002
Rb1 -0.00127 0.00068 -0.00030
Rb2 0.00216 -0.00175 0.00100
Rb3 0.00028 0.00007 0.00056
Rb4 0.00043 -0.00014 -0.00076
Rb5 0.00020 0.00007 -0.00218
Rb6 0.00049 0.00056 -0.00044
Cs1 -0.00030 -0.00213 -0.00282
Cs2 -0.00029 -0.00113 0.00010
Cs3 0.00037 -0.00029 0.00055
Cs4 0.00105 0.00137 0.00056
Cs5 0.00192 -0.00174 0.00080
Cl1 0.00020 -0.00155 0.00013
Cl2 0.00059 0.00020 0.00014
Cl3 -0.00099 0.00029 0.00004
Cl4 0.00021 -0.00013 0.00113
Cl5 0.00019 -0.00053 0.00058
Cl6 0.00050 0.00024 -0.00019
Cl7 0.00006 0.00028 -0.00045
Cl8 0.00092 -0.00069 -0.00084
Cl9 0.00182 -0.00237 -0.00068
Cl10 -0.00003 -0.00071 0.00054
Cl11 -0.00055 0.00043 0.00069
Cl12 0.00081 -0.00084 0.00081
Cl13 0.00099 0.00114 0.00169
Cl14 -0.00020 0.00015 -0.00017
Cl15 -0.00409 -0.00569 -0.00231
Cl16 -0.00105 0.00339 0.00288
Cl17 -0.00150 0.00145 -0.00050
Cl18 -0.00121 0.00074 -0.00049
Au1 -0.00033 -0.00018 0.00040
Au2 0.00038 0.00025 -0.00095
Au3 0.00028 0.00013 0.00054
Au4 -0.00013 -0.00035 -0.00043
Au5 -0.00027 -0.00240 0.00364
Au6 -0.00092 0.00004 0.00030
F1 0.00011 0.00248 0.00100
F2 0.00041 -0.00042 -0.00040
F3 0.00036 -0.00079 -0.00004
F4 0.00098 0.00141 -0.00102
F5 -0.00052 0.00143 -0.00025
F6 0.00014 0.00081 -0.00151
F7 0.00273 -0.00668 0.00292
F8 0.00204 -0.00882 0.00214
F9 0.00111 -0.00453 -0.00127
Tl1 0.00023 -0.00143 -0.00275
Tl2 -0.00181 0.00088 0.00005
Tl3 -0.00806 -0.00597 -0.00095
Tl4 0.00483 0.00112 -0.00327
Tl5 0.00004 -0.00016 0.00035
K1 -0.00016 -0.00094 0.00044
K2 0.00205 -0.00229 -0.00161
K3 -0.00387 0.03716 -0.00425
K4 0.00076 -0.00151 -0.00001
K5 -0.00207 -0.00062 0.00683

K3 moved by -0.00526 -0.00658 0.01241
Rb1 -0.00160 0.00005 -0.00119
Rb2 0.00217 -0.00088 0.00017
Rb3 -0.00001 -0.00054 0.00070
Rb4 0.00022 0.00031 0.00010
Rb5 0.00009 0.00047 -0.00233
Rb6 0.00049 0.00045 0.00058
Cs1 0.00039 0.00270 0.00116
Cs2 -0.00094 -0.00069 0.00035
Cs3 0.00030 0.00009 0.00047
Cs4 0.00238 0.00033 0.00083
Cs5 0.00134 -0.00158 -0.00073
Cl1 0.00040 -0.00027 0.00399
Cl2 0.00025 0.00008 -0.00041
Cl3 -0.00057 -0.00105 -0.00001
Cl4 0.00029 0.00015 0.00013
Cl5 0.00017 -0.00019 0.00063
Cl6 0.00099 0.00085 0.00037
Cl7 0.00009 0.00019 -0.00042
Cl8 0.00076 -0.00031 -0.00025
Cl9 -0.00788 0.00095 0.00360
Cl10 0.00012 -0.00061 0.00027
Cl11 -0.00007 -0.00014 -0.00060
Cl12 0.00103 -0.00107 0.00061
Cl13 -0.00037 -0.00056 0.00040
Cl14 -0.00018 0.00052 -0.00035
Cl15 -0.00327 -0.00391 -0.00112
Cl16 -0.00134 0.00295 0.00282
Cl17 -0.00179 0.00085 -0.00049
Cl18 -0.00137 0.00067 -0.00066
Au1 -0.00035 -0.00018 0.00052
Au2 0.00086 -0.00024 0.00147
Au3 0.00033 -0.00009 0.00052
Au4 -0.00001 -0.00059 -0.00018
Au5 -0.00046 -0.00356 0.00306
Au6 -0.00068 0.00016 0.00042
F1 0.00036 0.00247 0.00110
F2 0.00013 0.00023 -0.00040
F3 0.00045 -0.00032 -0.00008
F4 0.00091 0.00140 -0.00018
F5 0.00007 0.00074 0.00007
F6 0.00023 0.00154 -0.00270
F7 -0.00012 -0.00337 0.00466
F8 -0.00033 -0.00450 0.00481
F9 -0.00751 -0.00181 0.01357
Tl1 -0.00018 -0.00156 -0.00227
Tl2 -0.00166 -0.00011 0.00032
Tl3 -0.00468 -0.00566 -0.00250
Tl4 -0.00338 0.00406 -0.00471
Tl5 0.00068 0.00068 0.00056
K1 -0.00034 -0.00092 0.00100
K2 0.00078 0.00128 -0.00017
K3 0.02373 0.01747 -0.03571
K4 0.00103 -0.00070 -0.00042
K5 -0.00195 -0.00622 0.00857

K3 moved by 0.00526 0.00658 -0.01241
Rb1 -0.00027 -0.00081 0.00094
Rb2 0.00053 0.00065 0.00052
Rb3 0.00125 0.00032 -0.00135
Rb4 0.00022 -0.00031 -0.00055
Rb5 0.00077 0.00215 -0.00187
Rb6 0.00079 0.00066 -0.00164
Cs1 -0.00100 -0.00286 0.00022
Cs2 0.00042 -0.00138 0.00076
Cs3 0.00089 0.00094 0.00034
Cs4 -0.00098 -0.00050 -0.00150
Cs5 -0.00168 0.00046 -0.00039
Cl1 0.00045 0.00170 -0.00257
Cl2 0.00054 0.00035 0.00000
Cl3 -0.00048 -0.00041 -0.00039
Cl4 0.00006 -0.00017 0.00181
Cl5 0.00067 -0.00122 0.00261
Cl6 0.00038 0.00064 -0.00039
Cl7 0.00005 -0.00017 -0.00041
Cl8 -0.00066 -0.00011 -0.00005
Cl9 0.00608 -0.00313 -0.00362
Cl10 0.00015 -0.00066 0.00056
Cl11 -0.00042 0.00054 0.00029
Cl12 0.00067 -0.00095 0.00038
Cl13 0.00105 0.00134 0.00006
Cl14 -0.00009 -0.00022 0.00044
Cl15 0.00184 0.00280 -0.00153
Cl16 -0.00104 0.00291 0.00282
Cl17 -0.00110 -0.00072 -0.00091
Cl18 -0.00117 0.00070 -0.00009
Au1 -0.00053 -0.00034 0.00066
Au2 0.00059 0.00023 -0.00159
Au3 0.00026 0.00020 0.00045
Au4 -0.00043 -0.00010 -0.00074
Au5 0.00126 0.00609 -0.00387
Au6 -0.00096 -0.00001 0.00046
F1 -0.00103 -0.00134 -0.00133
F2 0.00132 -0.00332 0.00257
F3 -0.00074 -0.00191 0.00090
F4 -0.00107 -0.00030 -0.00003
F5 0.00017 0.00020 -0.00095
F6 -0.00039 -0.00001 0.00215
F7 -0.00164 0.00313 -0.00442
F8 0.00113 0.00539 -0.00232
F9 0.00631 -0.00007 -0.01216
Tl1 0.00033 -0.00049 -0.00465
Tl2 -0.00055 0.00168 -0.00271
Tl3 0.00545 0.00199 0.00231
Tl4 0.00388 -0.00235 0.00196
Tl5 -0.00034 0.00094 0.00136
K1 -0.00008 0.00010 -0.00041
K2 -0.00020 -0.00017 0.00163
K3 -0.02363 -0.02036 0.03457
K4 0.00101 0.00186 -0.00063
K5 0.00197 0.00641 -0.00772

K4 moved by 0.01500 0.00001 0.00002
Rb1 -0.00055 -0.00043 -0.00025
Rb2 0.00093 0.00030 0.00121
Rb3 0.00174 -0.00110 -0.00192
Rb4 0.00068 0.00029 -0.00078
Rb5 0.00197 0.00040 -0.00315
Rb6 0.00059 0.00054 -0.00041
Cs1 -0.00122 -0.00045 0.00057
Cs2 0.00046 -0.00102 0.00078
Cs3 0.00598 0.00129 0.00102
Cs4 0.00080 -0.00020 0.00023
Cs5 0.00355 0.00206 -0.00026
Cl1 0.00059 0.00026 0.00048
Cl2 0.00040 0.00049 -0.00050
Cl3 0.00135 -0.00113 -0.00010
Cl4 0.00106 -0.00015 0.00221
Cl5 0.00053 -0.00065 0.00183
Cl6 0.00055 0.00068 -0.00033
Cl7 -0.00017 -0.00030 -0.00070
Cl8 -0.00135 0.00016 -0.00005
Cl9 -0.00106 -0.00123 0.00064
Cl10 -0.00006 -0.00058 0.00047
Cl11 -0.00020 0.00009 0.00010
Cl12 0.00023 -0.00091 0.00083
Cl13 0.00070 0.00027 0.00004
Cl14 -0.00033 -0.00006 -0.00018
Cl15 -0.00070 -0.00040 -0.00116
Cl16 0.00549 -0.00346 0.00547
Cl17 0.00093 -0.00057 -0.00225
Cl18 -0.00251 0.00041 -0.00042
Au1 -0.00019 -0.00045 0.00054
Au2 0.00057 0.00009 -0.00107
Au3 0.00028 0.00024 0.00046
Au4 -0.00006 -0.00025 -0.00055
Au5 0.00022 0.00112 -0.00056
Au6 0.00142 0.00032 0.00130
F1 -0.00112 0.00105 -0.00259
F2 0.00514 0.00096 0.00319
F3 -0.00034 -0.00093 0.00077
F4 0.01722 -0.01073 -0.00492
F5 -0.00199 0.00026 0.00050
F6 0.00028 0.00092 0.00013
F7 -0.00053 -0.00002 -0.00016
F8 0.00510 0.00042 0.00124
F9 0.00028 -0.00084 0.00058
Tl1 -0.00026 -0.00190 0.00037
Tl2 -0.00114 0.00072 -0.00141
Tl3 0.00038 -0.00692 0.00421
Tl4 0.00031 0.00119 -0.00128
Tl5 -0.00060 0.00138 0.00233
K1 -0.00018 -0.00054 -0.00010
K2 0.00077 0.00179 -0.00169
K3 -0.00070 -0.00117 -0.00031
K4 -0.04247 0.01855 -0.00447
K5 -0.00273 0.00015 0.00005

K4 moved by -0.01500 -0.00001 -0.00002
Rb1 -0.00132 -0.00032 -0.00001
Rb2 0.00179 -0.00052 -0.00052
Rb3 -0.00049 0.00090 0.00129
Rb4 -0.00024 -0.00029 0.00033
Rb5 -0.00111 0.00220 -0.00106
Rb6 0.00067 0.00056 -0.00065
Cs1 0.00060 0.00029 0.00083
Cs2 -0.00098 -0.00105 0.00032
Cs3 -0.00485 -0.00028 -0.00022
Cs4 0.00061 0.00004 -0.00090
Cs5 -0.00387 -0.00314 -0.00084
Cl1 0.00019 0.00116 0.00080
Cl2 0.00039 -0.00006 0.00009
Cl3 -0.00246 -0.00044 -0.00029
Cl4 -0.00072 0.00013 -0.00026
Cl5 0.00031 -0.00076 0.00141
Cl6 0.00083 0.00081 0.00032
Cl7 0.00032 0.00033 -0.00012
Cl8 0.00145 -0.00059 -0.00025
Cl9 -0.00101 -0.00083 -0.00052
Cl10 0.00032 -0.00069 0.00036
Cl11 -0.00029 0.00032 -0.00041
Cl12 0.00148 -0.00111 0.00015
Cl13 -0.00002 0.00051 0.00043
Cl14 0.00006 0.00037 0.00027
Cl15 -0.00084 -0.00084 -0.00152
Cl16 -0.00753 0.00901 0.00038
Cl17 -0.00384 0.00069 0.00081
Cl18 -0.00002 0.00096 -0.00033
Au1 -0.00069 -0.00007 0.00064
Au2 0.00086 -0.00010 0.00095
Au3 0.00032 -0.00013 0.00050
Au4 -0.00038 -0.00044 -0.00037
Au5 0.00052 0.00122 -0.00013
Au6 -0.00305 -0.00019 -0.00042
F1 0.00045 0.00008 0.00239
F2 -0.00360 -0.00398 -0.00081
F3 0.00005 -0.00130 0.00005
F4 -0.01832 0.01281 0.00491
F5 0.00222 0.00068 -0.00136
F6 -0.00045 0.00062 -0.00065
F7 -0.00116 -0.00025 0.00038
F8 -0.00431 0.00088 0.00122
F9 -0.00078 -0.00127 0.00009
Tl1 0.00039 -0.00013 -0.00729
Tl2 -0.00109 0.00086 -0.00099
Tl3 0.00044 0.00330 -0.00437
Tl4 0.00018 0.00051 -0.00143
Tl5 0.00095 0.00023 -0.00042
K1 -0.00024 -0.00029 0.00070
K2 -0.00019 -0.00070 0.00314
K3 0.00050 -0.00168 -0.00009
K4 0.04514 -0.01813 0.00283
K5 0.00279 0.00014 0.00062

K4 moved by -0.00004 0.01500 0.00002
Rb1 -0.00086 0.00021 -0.00010
Rb2 0.00193 0.00123 0.00201
Rb3 -0.00069 0.00022 0.00113
Rb4 0.00069 0.00016 -0.00122
Rb5 -0.00056 0.00119 -0.00150
Rb6 0.00067 0.00088 -0.00018
Cs1 -0.00082 0.00218 0.00004
Cs2 -0.00049 -0.00123 0.00012
Cs3 0.00054 -0.00182 0.00051
Cs4 0.00075 0.00031 -0.00079
Cs5 0.00293 -0.00061 -0.00022
Cl1 -0.00008 -0.00048 0.00026
Cl2 0.00028 0.00015 0.00012
Cl3 -0.00101 -0.00044 -0.00010
Cl4 0.00022 0.00030 0.00144
Cl5 0.00044 -0.00081 0.00129
Cl6 0.00066 0.00039 -0.00009
Cl7 -0.00009 -0.00003 -0.00061
Cl8 0.00093 -0.00050 -0.00040
Cl9 -0.00115 -0.00138 0.00057
Cl10 0.00010 -0.00092 0.00036
Cl11 -0.00023 0.00018 0.00034
Cl12 0.00082 -0.00127 0.00053
Cl13 0.00033 0.00089 0.00129
Cl14 -0.00023 0.00014 -0.00018
Cl15 -0.00069 -0.00106 -0.00158
Cl16 -0.00582 0.00824 0.00129
Cl17 -0.00230 0.00262 0.00097
Cl18 -0.00062 0.00111 -0.00006
Au1 -0.00047 -0.00013 0.00033
Au2 0.00053 0.00034 -0.00048
Au3 0.00031 0.00033 0.00055
Au4 -0.00008 -0.00032 -0.00047
Au5 0.00049 0.00129 -0.00019
Au6 -0.00253 -0.00036 -0.00041
F1 0.00022 0.00232 0.00123
F2 0.00187 0.00482 0.00273
F3 0.00002 -0.00142 -0.00005
F4 -0.01309 0.01302 0.00400
F5 -0.00019 0.00146 -0.00014
F6 0.00022 0.00057 -0.00202
F7 -0.00060 -0.00126 0.00001
F8 0.00104 0.00414 0.00175
F9 0.00056 -0.00314 0.00048
Tl1 0.00053 -0.00357 -0.00266
Tl2 -0.00104 0.00069 -0.00033
Tl3 -0.00471 0.00201 -0.00509
Tl4 -0.00025 0.00289 -0.00119
Tl5 0.00078 -0.00038 0.00063
K1 -0.00046 -0.00014 0.00089
K2 0.00169 -0.00048 -0.00156
K3 0.00008 0.00067 -0.00057
K4 0.01970 -0.04089 -0.00768
K5 -0.00023 0.00768 0.00499

K4 moved by 0.00004 -0.01500 -0.00002
Rb1 -0.00101 -0.00096 -0.00016
Rb2 0.00077 -0.00146 -0.00134
Rb3 0.00193 -0.00044 -0.00176
Rb4 -0.00026 -0.00015 0.00077
Rb5 0.00142 0.00143 -0.00270
Rb6 0.00060 0.00022 -0.00088
Cs1 0.00021 -0.00236 0.00137
Cs2 -0.00003 -0.00085 0.00100
Cs3 0.00068 0.00285 0.00031
Cs4 0.00066 -0.00048 0.00011
Cs5 -0.00326 -0.00053 -0.00088
Cl1 0.00085 0.00190 0.00103
Cl2 0.00051 0.00028 -0.00053
Cl3 -0.00017 -0.00126 -0.00029
Cl4 0.00012 -0.00032 0.00051
Cl5 0.00040 -0.00060 0.00195
Cl6 0.00072 0.00110 0.00007
Cl7 0.00024 0.00006 -0.00022
Cl8 -0.00082 0.00008 0.00009
Cl9 -0.00092 -0.00069 -0.00044
Cl10 0.00016 -0.00034 0.00046
Cl11 -0.00026 0.00022 -0.00065
Cl12 0.00089 -0.00076 0.00045
Cl13 0.00035 -0.00010 -0.00081
Cl14 -0.00003 0.00017 0.00028
Cl15 -0.00086 -0.00019 -0.00110
Cl16 0.00366 -0.00247 0.00445
Cl17 -0.00058 -0.00249 -0.00244
Cl18 -0.00192 0.00027 -0.00069
Au1 -0.00040 -0.00039 0.00086
Au2 0.00091 -0.00034 0.00036
Au3 0.00028 -0.00022 0.00041
Au4 -0.00036 -0.00037 -0.00045
Au5 0.00025 0.00105 -0.00050
Au6 0.00089 0.00051 0.00129
F1 -0.00089 -0.00116 -0.00146
F2 -0.00029 -0.00788 -0.00035
F3 -0.00031 -0.00081 0.00087
F4 0.01215 -0.01148 -0.00410
F5 0.00044 -0.00051 -0.00075
F6 -0.00038 0.00097 0.00148
F7 -0.00108 0.00099 0.00022
F8 -0.00007 -0.00228 0.00050
F9 -0.00105 0.00101 0.00020
Tl1 -0.00040 0.00154 -0.00430
Tl2 -0.00118 0.00088 -0.00206
Tl3 0.00543 -0.00566 0.00490
Tl4 0.00073 -0.00120 -0.00153
Tl5 -0.00044 0.00200 0.00129
K1 0.00004 -0.00069 -0.00030
K2 -0.00109 0.00155 0.00301
K3 -0.00027 -0.00351 0.00016
K4 -0.01723 0.04115 0.00647
K5 0.00028 -0.00726 -0.00421

K4 moved by -0.00526 -0.00658 0.01241
Rb1 -0.00103 -0.00063 -0.00007
Rb2 0.00193 0.00061 -0.00027
Rb3 0.00000 0.00078 -0.00034
Rb4 -0.00049 -0.00073 0.00060
Rb5 -0.00060 0.00225 -0.00234
Rb6 0.00070 0.00065 -0.00047
Cs1 0.00018 -0.00146 0.00091
Cs2 -0.00024 -0.00132 0.00095
Cs3 -0.00062 0.00135 -0.00104
Cs4 0.00082 -0.00035 0.00007
Cs5 -0.00201 -0.00112 -0.00227
Cl1 0.00035 0.00121 0.00098
Cl2 0.00010 0.00059 -0.00076
Cl3 -0.00123 -0.00114 0.00136
Cl4 -0.00027 0.00011 -0.00145
Cl5 0.00053 -0.00101 0.00143
Cl6 0.00065 0.00082 -0.00019
Cl7 0.00006 -0.00017 -0.00027
Cl8 -0.00030 -0.00022 0.00031
Cl9 -0.00096 -0.00046 -0.00118
Cl10 0.00018 -0.00064 0.00023
Cl11 0.00002 0.00056 -0.00093
Cl12 0.00096 -0.00080 0.00050
Cl13 0.00022 0.00099 -0.00079
Cl14 -0.00038 -0.00016 0.00012
Cl15 -0.00073 -0.00065 -0.00124
Cl16 0.00145 0.00055 0.00407
Cl17 -0.00392 0.00120 0.00507
Cl18 -0.00126 0.00063 -0.00055
Au1 -0.00047 -0.00036 0.00083
Au2 0.00138 -0.00041 0.00200
Au3 0.00026 0.00015 0.00048
Au4 -0.00016 -0.00026 -0.00057
Au5 0.00038 0.00138 -0.00036
Au6 -0.00038 -0.00001 0.00096
F1 -0.00152 0.00042 -0.00040
F2 0.00074 -0.00137 0.00494
F3 0.00030 -0.00204 0.00001
F4 -0.00316 0.00114 0.00266
F5 0.00186 0.00038 -0.00053
F6 -0.00004 0.00025 -0.00021
F7 -0.00110 0.00020 0.00031
F8 -0.00174 0.00002 0.00416
F9 -0.00058 -0.00040 0.00059
Tl1 0.00216 -0.00130 -0.00018
Tl2 -0.00127 0.00172 -0.00072
Tl3 0.00477 -0.00406 -0.00026
Tl4 0.00052 -0.00027 -0.00164
Tl5 0.00132 0.00067 0.00262
K1 -0.00066 -0.00005 0.00107
K2 -0.00263 -0.00122 0.00445
K3 -0.00010 -0.00285 -0.00018
K4 0.00516 0.00619 -0.02018
K5 0.00087 0.00063 -0.00231

K4 moved by 0.00526 0.00658 -0.01241
Rb1 -0.00084 -0.00013 -0.00018
Rb2 0.00078 -0.00083 0.00097
Rb3 0.00125 -0.00099 -0.00032
Rb4 0.00093 0.00073 -0.00105
Rb5 0.00146 0.00036 -0.00186
Rb6 0.00057 0.00045 -0.00060
Cs1 -0.00080 0.00129 0.00048
Cs2 -0.00027 -0.00075 0.00016
Cs3 0.00184 -0.00031 0.00185
Cs4 0.00058 0.00018 -0.00074
Cs5 0.00166 -0.00001 0.00118
Cl1 0.00043 0.00021 0.00030
Cl2 0.00069 -0.00016 0.00036
Cl3 0.00011 -0.00046 -0.00176
Cl4 0.00060 -0.00014 0.00340
Cl5 0.00031 -0.00041 0.00181
Cl6 0.00073 0.00067 0.00017
Cl7 0.00009 0.00020 -0.00056
Cl8 0.00040 -0.00020 -0.00061
Cl9 -0.00111 -0.00161 0.00129
Cl10 0.00009 -0.00063 0.00060
Cl11 -0.00051 -0.00015 0.00063
Cl12 0.00074 -0.00122 0.00048
Cl13 0.00047 -0.00020 0.00126
Cl14 0.00011 0.00046 -0.00003
Cl15 -0.00082 -0.00060 -0.00144
Cl16 -0.00380 0.00533 0.00154
Cl17 0.00111 -0.00123 -0.00679
Cl18 -0.00127 0.00074 -0.00019
Au1 -0.00040 -0.00017 0.00035
Au2 0.00006 0.00040 -0.00210
Au3 0.00033 -0.00004 0.00048
Au4 -0.00028 -0.00043 -0.00035
Au5 0.00036 0.00096 -0.00033
Au6 -0.00127 0.00016 -0.00009
F1 0.00085 0.00072 0.00017
F2 0.00078 -0.00171 -0.00271
F3 -0.00059 -0.00019 0.00081
F4 0.00311 -0.00009 -0.00296
F5 -0.00164 0.00057 -0.00036
F6 -0.00012 0.00128 -0.00031
F7 -0.00058 -0.00047 -0.00009
F8 0.00268 0.00167 -0.00186
F9 0.00009 -0.00171 0.00009
Tl1 -0.00199 -0.00072 -0.00675
Tl2 -0.00095 -0.00014 -0.00168
Tl3 -0.00402 0.00039 0.00016
Tl4 -0.00003 0.00197 -0.00108
Tl5 -0.00100 0.00095 -0.00071
K1 0.00024 -0.00079 -0.00048
K2 0.00327 0.00234 -0.00305
K3 -0.00010 0.00001 -0.00022
K4 -0.00349 -0.00519 0.01967
K5 -0.00082 -0.00036 0.00299

K5 moved by 0.01500 0.00001 0.00002
Rb1 0.00015 -0.00020 -0.00052
Rb2 0.00134 -0.00021 0.00054
Rb3 0.00940 0.00204 -0.00347
Rb4 0.00034 -0.00003 -0.00027
Rb5 0.00053 0.00110 -0.00233
Rb6 -0.00047 0.00131 0.00125
Cs1 -0.00143 0.00012 0.00056
Cs2 0.00018 -0.00096 0.00071
Cs3 0.00151 0.00128 0.00068
Cs4 0.00083 -0.00026 0.00008
Cs5 0.00612 -0.00290 -0.00322
Cl1 0.00750 0.00506 0.00059
Cl2 0.00028 0.00015 -0.00043
Cl3 -0.00024 -0.00062 -0.00011
Cl4 0.00069 -0.00048 0.00158
Cl5 0.00039 -0.00079 0.00223
Cl6 0.00058 0.00065 -0.00022
Cl7 0.00005 0.00002 -0.00060
Cl8 -0.00179 -0.00022 -0.00065
Cl9 -0.00108 -0.00119 0.00073
Cl10 -0.00085 -0.00060 0.00061
Cl11 0.00003 0.00036 0.00001
Cl12 0.00056 -0.00100 0.00064
Cl13 0.00061 0.00024 -0.00008
Cl14 -0.00094 0.00013 -0.00065
Cl15 -0.00065 -0.00079 -0.00089
Cl16 -0.00132 0.00325 0.00283
Cl17 -0.00131 0.00023 -0.00047
Cl18 -0.00191 0.00042 -0.00047
Au1 -0.00029 -0.00021 0.00052
Au2 0.00065 0.00005 -0.00067
Au3 0.00021 0.00005 0.00052
Au4 0.00057 0.00010 -0.00045
Au5 0.00007 0.00115 -0.00077
Au6 -0.00042 0.00014 0.00059
F1 -0.00085 -0.00069 -0.00114
F2 0.00805 -0.01152 0.00288
F3 0.00018 -0.00099 0.00082
F4 0.00437 0.00284 -0.00095
F5 -0.00053 0.00098 0.00061
F6 0.00670 -0.00164 -0.00770
F7 -0.00025 -0.00004 -0.00038
F8 0.00490 -0.00025 -0.00051
F9 0.00335 -0.00523 0.00108
Tl1 0.00013 -0.00332 -0.00080
Tl2 -0.00239 0.00203 -0.00314
Tl3 0.00087 -0.00148 0.00608
Tl4 0.00161 -0.00087 0.00002
Tl5 0.00007 0.00109 0.00149
K1 0.00014 -0.00105 -0.00082
K2 0.00028 0.00032 -0.00011
K3 -0.00239 0.00064 -0.00241
K4 -0.00174 0.00036 -0.00081
K5 -0.04241 0.01144 0.00741

K5 moved by -0.01500 -0.00001 -0.00002
Rb1 -0.00202 -0.00055 0.00027
Rb2 0.00137 -0.00001 0.00015
Rb3 -0.00833 -0.00232 0.00291
Rb4 0.00010 0.00004 -0.00018
Rb5 0.00033 0.00151 -0.00187
Rb6 0.00172 -0.00021 -0.00232
Cs1 0.00080 -0.00029 0.00084
Cs2 -0.00070 -0.00111 0.00040
Cs3 -0.00031 -0.00026 0.00013
Cs4 0.00058 0.00009 -0.00075
Cs5 -0.00637 0.00173 0.00207
Cl1 -0.00631 -0.00328 0.00070
Cl2 0.00051 0.00028 0.00002
Cl3 -0.00080 -0.00085 -0.00030
Cl4 -0.00035 0.00046 0.00036
Cl5 0.00045 -0.00061 0.00101
Cl6 0.00080 0.00084 0.00020
Cl7 0.00009 0.00001 -0.00023
Cl8 0.00189 -0.00020 0.00037
Cl9 -0.00098 -0.00088 -0.00061
Cl10 0.00112 -0.00067 0.00021
Cl11 -0.00052 0.00005 -0.00032
Cl12 0.00114 -0.00102 0.00035
Cl13 0.00007 0.00054 0.00055
Cl14 0.00067 0.00017 0.00074
Cl15 -0.00090 -0.00046 -0.00179
Cl16 -0.00106 0.00261 0.00281
Cl17 -0.00158 -0.00009 -0.00093
Cl18 -0.00063 0.00095 -0.00028
Au1 -0.00059 -0.00031 0.00066
Au2 0.00078 -0.00005 0.00055
Au3 0.00038 0.00006 0.00045
Au4 -0.00101 -0.00079 -0.00047
Au5 0.00067 0.00119 0.00008
Au6 -0.00123 0.00001 0.00029
F1 0.00018 0.00182 0.00091
F2 -0.00651 0.00799 -0.00058
F3 -0.00048 -0.00124 0.00001
F4 -0.00484 -0.00202 0.00053
F5 0.00076 -0.00003 -0.00147
F6 -0.00687 0.00321 0.00746
F7 -0.00143 -0.00023 0.00060
F8 -0.00413 0.00146 0.00294
F9 -0.00383 0.00323 -0.00044
Tl1 0.00001 0.00129 -0.00613
Tl2 0.00017 -0.00044 0.00072
Tl3 -0.00005 -0.00219 -0.00626
Tl4 -0.00110 0.00257 -0.00273
Tl5 0.00026 0.00053 0.00042
K1 -0.00055 0.00021 0.00141
K2 0.00031 0.00077 0.00156
K3 0.00216 -0.00351 0.00204
K4 0.00378 0.00086 -0.00023
K5 0.04238 -0.01082 -0.00685

K5 moved by -0.00004 0.01500 0.00002
Rb1 -0.00063 -0.00049 -0.00049
Rb2 0.00147 0.00034 0.00018
Rb3 0.00277 -0.00270 -0.00143
Rb4 0.00015 0.00064 -0.00008
Rb5 0.00029 0.00168 -0.00180
Rb6 0.00169 0.00097 0.00255
Cs1 0.00050 0.00361 0.00102
Cs2 -0.00025 -0.00090 0.00074
Cs3 0.00122 0.00113 0.00085
Cs4 0.00056 -0.00035 -0.00085
Cs5 -0.00346 -0.00190 0.00044
Cl1 0.00346 0.00546 0.00089
Cl2 0.00014 -0.00021 -0.00039
Cl3 -0.00063 -0.00231 -0.00021
Cl4 -0.00009 -0.00064 0.00231
Cl5 0.00041 -0.00056 0.00178
Cl6 0.00088 0.00113 0.00068
Cl7 0.00004 -0.00002 -0.00064
Cl8 0.00002 0.00053 -0.00016
Cl9 -0.00112 -0.00090 0.00072
Cl10 0.00042 -0.00046 0.00017
Cl11 0.00002 -0.00061 -0.00095
Cl12 0.00106 -0.00142 0.00032
Cl13 0.00023 0.00022 0.00010
Cl14 0.00018 0.00094 0.00000
Cl15 -0.00092 -0.00094 -0.00086
Cl16 -0.00074 0.00208 0.00279
Cl17 -0.00141 -0.00038 -0.00155
Cl18 -0.00127 0.00058 -0.00030
Au1 -0.00046 -0.00016 0.00056
Au2 0.00047 0.00006 -0.00106
Au3 0.00034 -0.00006 0.00045
Au4 -0.00017 -0.00077 0.00004
Au5 0.00014 0.00118 -0.00054
Au6 -0.00104 0.00023 0.00037
F1 -0.00011 0.00101 -0.00042
F2 -0.00810 0.01513 -0.00123
F3 -0.00007 -0.00018 -0.00004
F4 0.00027 0.00572 -0.00116
F5 0.00037 0.00027 -0.00092
F6 -0.00121 0.00422 0.00079
F7 -0.00073 -0.00049 0.00166
F8 -0.00075 0.00535 0.00301
F9 -0.00293 0.01291 -0.00194
Tl1 -0.00165 0.00286 -0.00825
Tl2 -0.00065 -0.00109 -0.00162
Tl3 0.00148 -0.00528 0.00284
Tl4 -0.00385 0.00360 -0.00434
Tl5 0.00034 0.00101 0.00138
K1 -0.00083 -0.00038 0.00137
K2 -0.00005 0.00060 0.00152
K3 0.00218 -0.00064 -0.00646
K4 0.00103 0.00801 0.00399
K5 0.01106 -0.05761 0.00416

K5 moved by 0.00004 -0.01500 -0.00002
Rb1 -0.00123 -0.00026 0.00023
Rb2 0.00124 -0.00057 0.00050
Rb3 -0.00146 0.00251 0.00078
Rb4 0.00029 -0.00064 -0.00037
Rb5 0.00057 0.00094 -0.00240
Rb6 -0.00042 0.00012 -0.00360
Cs1 -0.00111 -0.00373 0.00038
Cs2 -0.00027 -0.00118 0.00037
Cs3 -0.00003 -0.00010 -0.00004
Cs4 0.00085 0.00018 0.00018
Cs5 0.00311 0.00080 -0.00155
Cl1 -0.00246 -0.00389 0.00039
Cl2 0.00065 0.00064 -0.00003
Cl3 -0.00041 0.00084 -0.00019
Cl4 0.00043 0.00062 -0.00038
Cl5 0.00043 -0.00085 0.00147
Cl6 0.00050 0.00036 -0.00069
Cl7 0.00011 0.00005 -0.00019
Cl8 0.00008 -0.00095 -0.00014
Cl9 -0.00095 -0.00116 -0.00061
Cl10 -0.00016 -0.00080 0.00066
Cl11 -0.00050 0.00102 0.00063
Cl12 0.00065 -0.00060 0.00066
Cl13 0.00046 0.00057 0.00037
Cl14 -0.00044 -0.00064 0.00010
Cl15 -0.00062 -0.00031 -0.00181
Cl16 -0.00165 0.00378 0.00284
Cl17 -0.00149 0.00051 0.00016
Cl18 -0.00127 0.00079 -0.00045
Au1 -0.00041 -0.00037 0.00063
Au2 0.00098 -0.00006 0.00095
Au3 0.00026 0.00017 0.00052
Au4 -0.00028 0.00008 -0.00096
Au5 0.00060 0.00116 -0.00015
Au6 -0.00059 -0.00007 0.00051
F1 -0.00056 0.00011 0.00019
F2 0.01044 -0.01948 0.00385
F3 -0.00022 -0.00205 0.00087
F4 -0.00067 -0.00482 0.00077
F5 -0.00013 0.00068 0.00004
F6 0.00109 -0.00273 -0.00136
F7 -0.00095 0.00021 -0.00143
F8 0.00156 -0.00412 -0.00060
F9 0.00194 -0.01384 0.00218
Tl1 0.00182 -0.00493 0.00136
Tl2 -0.00159 0.00270 -0.00082
Tl3 -0.00065 0.00163 -0.00293
Tl4 0.00431 -0.00188 0.00160
Tl5 -0.00001 0.00061 0.00053
K1 0.00041 -0.00047 -0.00078
K2 0.00064 0.00049 -0.00006
K3 -0.00235 -0.00224 0.00600
K4 0.00102 -0.00694 -0.00513
K5 -0.01153 0.05809 -0.00307

K5 moved by -0.00526 -0.00658 0.01241
Rb1 -0.00137 -0.00064 0.00013
Rb2 0.00132 -0.00023 0.00065
Rb3 -0.00652 -0.00063 -0.00100
Rb4 0.00002 -0.00032 -0.00033
Rb5 0.00035 0.00158 -0.00177
Rb6 0.00231 0.00243 -0.00024
Cs1 -0.00041 -0.00173 0.00002
Cs2 -0.00005 -0.00107 0.00092
Cs3 0.00050 0.00057 -0.00004
Cs4 0.00083 -0.00043 0.00035
Cs5 -0.00263 0.00138 -0.00138
Cl1 -0.00314 -0.00243 0.00236
Cl2 0.00034 0.00034 -0.00006
Cl3 -0.00057 -0.00016 -0.00009
Cl4 0.00027 0.00109 -0.00002
Cl5 0.00084 -0.00057 0.00102
Cl6 0.00029 0.00112 -0.00059
Cl7 -0.00010 -0.00012 -0.00058
Cl8 -0.00021 -0.00041 0.00075
Cl9 -0.00069 -0.00069 -0.00136
Cl10 0.00056 -0.00095 0.00056
Cl11 -0.00027 -0.00010 -0.00016
Cl12 0.00078 -0.00080 0.00058
Cl13 0.00043 0.00026 -0.00046
Cl14 -0.00067 -0.00020 0.00018
Cl15 -0.00060 -0.00018 -0.00209
Cl16 -0.00127 0.00326 0.00317
Cl17 -0.00131 -0.00039 -0.00097
Cl18 -0.00096 0.00092 -0.00030
Au1 -0.00046 -0.00034 0.00055
Au2 0.00095 -0.00021 0.00128
Au3 0.00026 -0.00007 0.00056
Au4 -0.00041 -0.00006 -0.00084
Au5 0.00081 0.00111 0.00010
Au6 -0.00095 -0.00007 0.00044
F1 -0.00095 -0.00136 -0.00096
F2 0.00473 -0.00994 0.00448
F3 -0.00020 -0.00201 -0.00078
F4 -0.00166 -0.00155 0.00338
F5 0.00051 0.00002 -0.00081
F6 -0.01013 0.00428 0.01760
F7 -0.00143 0.00089 -0.00092
F8 -0.00343 0.00097 0.00886
F9 0.00031 -0.00879 0.00415
Tl1 0.00170 -0.00367 -0.00154
Tl2 0.00001 -0.00141 0.00514
Tl3 0.00552 0.00109 0.00186
Tl4 0.00285 -0.00090 -0.00028
Tl5 0.00007 0.00131 0.00142
K1 -0.00125 0.00082 0.00135
K2 -0.00047 0.00115 0.00196
K3 -0.00234 -0.00779 0.00768
K4 0.00176 0.00123 -0.00314
K5 0.01612 0.02439 -0.05082

K5 moved by 0.00526 0.00658 -0.01241
Rb1 -0.00050 -0.00012 -0.00038
Rb2 0.00139 0.00001 0.00004
Rb3 0.00770 0.00042 0.00032
Rb4 0.00042 0.00033 -0.00012
Rb5 0.00050 0.00104 -0.00243
Rb6 -0.00104 -0.00132 -0.00084
Cs1 -0.00021 0.00156 0.00139
Cs2 -0.00047 -0.00100 0.00019
Cs3 0.00070 0.00046 0.00086
Cs4 0.00058 0.00026 -0.00103
Cs5 0.00226 -0.00252 0.00030
Cl1 0.00408 0.00398 -0.00104
Cl2 0.00045 0.00009 -0.00035
Cl3 -0.00048 -0.00131 -0.00031
Cl4 0.00007 -0.00110 0.00195
Cl5 0.00001 -0.00084 0.00222
Cl6 0.00109 0.00037 0.00057
Cl7 0.00025 0.00015 -0.00026
Cl8 0.00031 -0.00001 -0.00105
Cl9 -0.00138 -0.00138 0.00148
Cl10 -0.00029 -0.00031 0.00027
Cl11 -0.00022 0.00051 -0.00015
Cl12 0.00093 -0.00122 0.00040
Cl13 0.00025 0.00053 0.00093
Cl14 0.00040 0.00051 -0.00009
Cl15 -0.00095 -0.00107 -0.00059
Cl16 -0.00111 0.00260 0.00246
Cl17 -0.00159 0.00052 -0.00044
Cl18 -0.00157 0.00045 -0.00045
Au1 -0.00041 -0.00019 0.00063
Au2 0.00048 0.00020 -0.00139
Au3 0.00033 0.00018 0.00040
Au4 -0.00004 -0.00062 -0.00008
Au5 -0.00007 0.00123 -0.00079
Au6 -0.00069 0.00023 0.00044
F1 0.00028 0.00249 0.00074
F2 -0.00307 0.00661 -0.00231
F3 -0.00010 -0.00024 0.00159
F4 0.00147 0.00265 -0.00365
F5 -0.00027 0.00092 -0.00008
F6 0.00934 -0.00242 -0.01681
F7 -0.00023 -0.00117 0.00114
F8 0.00443 0.00000 -0.00703
F9 -0.00100 0.00705 -0.00354
Tl1 -0.00154 0.00163 -0.00540
Tl2 -0.00223 0.00298 -0.00746
Tl3 -0.00476 -0.00479 -0.00197
Tl4 -0.00236 0.00260 -0.00242
Tl5 0.00027 0.00031 0.00049
K1 0.00082 -0.00164 -0.00075
K2 0.00107 -0.00007 -0.00051
K3 0.00218 0.00507 -0.00824
K4 0.00029 -0.00001 0.00211
K5 -0.01575 -0.02456 0.05099
```

### The modes' shifts

Each relaxed mode's eigenvector was applied to the two cells' dynamical matrices, which gives its frequency in each to first order and keeps the modes paired. The bulk modulus from the two cells is 0.3636/0.02400 = 15.1 GPa. For the highest mode the slope is (352.68 − 349.49)/0.3636 = 8.80 cm⁻¹ per GPa, and its Grüneisen parameter, the modulus times the slope over the frequency, is 15.1 × 8.80/351.2 = 0.38. An error bar is half the difference between the slopes from squeezing and from stretching, so it holds both the noise and the curvature.

| cm⁻¹ | Symmetry | Squeezed | Stretched | Slope (cm⁻¹ per GPa) | Grüneisen parameter | Kinetic energy and motion |
| --- | --- | --- | --- | --- | --- | --- |
| 15.25 | A | 14.96 | 15.88 | -2.53 ± 1.04 | -2.52 | Tl 39%, Au 31% |
| 16.23 | A | 17.12 | 15.63 | 4.08 ± 0.69 | 3.81 | Au 48%, Cl 22% |
| 19.03 | A | 19.40 | 18.86 | 1.50 ± 0.48 | 1.19 | Au 49%, Cl 21% |
| 20.26 | A | 20.95 | 19.68 | 3.50 ± 0.23 | 2.62 | Au 49%, Cl 21%, Tl 17% |
| 20.42 | A | 21.10 | 19.89 | 3.34 ± 0.31 | 2.48 | Tl 42%, Au 27% |
| 23.15 | A | 23.78 | 22.65 | 3.12 ± 0.28 | 2.04 | Au 34%, Tl 25%, Cs 16% |
| 25.07 | A | 25.63 | 24.59 | 2.84 ± 0.14 | 1.72 | Tl 33%, Au 28%, Cs 17% |
| 25.51 | A | 26.05 | 25.09 | 2.64 ± 0.28 | 1.57 | Tl 37%, Au 19%, Cs 19% |
| 27.37 | A | 27.86 | 26.96 | 2.47 ± 0.15 | 1.37 | Tl 41%, Au 21%, Cs 18% |
| 27.55 | A | 28.31 | 26.99 | 3.64 ± 0.41 | 2.00 | Tl 24%, Au 24%, Cs 21% |
| 29.11 | A | 29.66 | 28.63 | 2.82 ± 0.13 | 1.47 | Tl 34%, Au 30% |
| 29.37 | A | 29.94 | 28.87 | 2.97 ± 0.08 | 1.53 | Au 37%, Tl 24%, Cl 16% |
| 29.99 | A | 30.74 | 29.31 | 3.93 ± 0.07 | 1.98 | Au 32%, Tl 30%, Cs 17% |
| 30.17 | A | 30.85 | 29.61 | 3.43 ± 0.20 | 1.72 | Au 34%, Cs 29%, Cl 15% |
| 31.81 | A | 32.46 | 31.24 | 3.33 ± 0.13 | 1.59 | Tl 47%, Au 21% |
| 32.41 | A | 33.09 | 31.82 | 3.47 ± 0.15 | 1.62 | Au 41%, Tl 25% |
| 32.75 | A | 33.47 | 32.09 | 3.81 ± 0.06 | 1.76 | Tl 44%, Au 25% |
| 33.65 | A | 34.54 | 32.88 | 4.58 ± 0.22 | 2.06 | Au 40%, Tl 17% |
| 34.92 | A | 35.59 | 34.36 | 3.38 ± 0.18 | 1.47 | Au 25%, Cs 22%, Rb 20% |
| 35.12 | A | 35.73 | 34.61 | 3.10 ± 0.19 | 1.34 | Cs 26%, Tl 25%, Au 20% |
| 35.87 | A | 36.60 | 35.21 | 3.81 ± 0.08 | 1.61 | Tl 38%, Au 27%, Cs 16% |
| 37.19 | A | 37.84 | 36.59 | 3.44 ± 0.04 | 1.40 | Au 34%, Tl 26% |
| 37.93 | A | 38.62 | 37.31 | 3.62 ± 0.07 | 1.45 | Au 40%, Tl 25%, Cs 17% |
| 39.14 | A | 39.98 | 38.39 | 4.37 ± 0.12 | 1.69 | Au 37%, Tl 25% |
| 39.84 | A | 40.45 | 39.29 | 3.20 ± 0.07 | 1.22 | Tl 30%, Au 30%, Cs 18% |
| 40.78 | A | 41.62 | 40.03 | 4.37 ± 0.08 | 1.62 | Cs 27%, Tl 20%, Rb 18% |
| 41.57 | A | 42.31 | 40.89 | 3.90 ± 0.05 | 1.42 | Au 31%, Tl 26%, Cs 23% |
| 41.84 | A | 42.62 | 41.12 | 4.13 ± 0.03 | 1.50 | Au 28%, Tl 21%, Cs 21% |
| 43.25 | A | 43.96 | 42.62 | 3.69 ± 0.09 | 1.29 | Tl 27%, Au 19%, Rb 16% |
| 43.59 | A | 44.40 | 42.84 | 4.28 ± 0.04 | 1.49 | Tl 37%, Cs 22%, Au 16% |
| 45.00 | A | 45.68 | 44.38 | 3.59 ± 0.08 | 1.21 | Au 37%, Rb 23%, Cl 16% |
| 45.70 | A | 46.65 | 44.83 | 4.99 ± 0.07 | 1.65 | Cs 32%, Au 19%, Tl 17% |
| 46.36 | A | 47.01 | 45.76 | 3.45 ± 0.03 | 1.13 | Au 31%, Cs 28%, Tl 15% |
| 47.65 | A | 48.31 | 47.06 | 3.45 ± 0.10 | 1.10 | Tl 25%, Cs 22%, Rb 16% |
| 48.75 | A | 49.48 | 48.09 | 3.81 ± 0.07 | 1.18 | Rb 23%, Tl 22%, Cs 19% |
| 49.23 | A | 50.09 | 48.46 | 4.49 ± 0.10 | 1.38 | Tl 28%, Cs 21%, Rb 19% |
| 50.52 | A | 51.41 | 49.68 | 4.77 ± 0.01 | 1.43 | Cs 33%, Rb 23% |
| 50.99 | A | 51.89 | 50.16 | 4.77 ± 0.05 | 1.42 | Au 30%, Rb 25%, Tl 19% |
| 51.77 | A | 52.77 | 50.84 | 5.29 ± 0.04 | 1.55 | Rb 32%, Au 23%, Cs 15% |
| 52.96 | A | 53.85 | 52.12 | 4.77 ± 0.02 | 1.37 | Rb 27%, Cs 21%, Tl 20% |
| 53.14 | A | 54.07 | 52.27 | 4.95 ± 0.01 | 1.41 | Au 28%, Rb 25%, Cs 22% |
| 54.97 | A | 55.96 | 54.06 | 5.23 ± 0.05 | 1.44 | Rb 38%, Cl 18%, Cs 18% |
| 55.76 | A | 56.51 | 55.05 | 4.02 ± 0.02 | 1.09 | Tl 26%, Rb 24%, Au 15% |
| 57.01 | A | 58.16 | 55.96 | 6.04 ± 0.09 | 1.61 | Rb 31%, Tl 22%, Au 16% |
| 57.60 | A | 58.73 | 56.53 | 6.05 ± 0.01 | 1.59 | Rb 34%, Cs 31% |
| 58.34 | A | 59.17 | 57.57 | 4.41 ± 0.05 | 1.15 | Rb 33%, Cs 22%, Au 16% |
| 59.10 | A | 60.14 | 58.13 | 5.55 ± 0.02 | 1.42 | Rb 23%, Cs 21%, Tl 20% |
| 60.06 | A | 61.00 | 59.18 | 4.99 ± 0.03 | 1.26 | Cs 30%, Rb 25% |
| 60.42 | A | 61.57 | 59.33 | 6.17 ± 0.01 | 1.55 | Rb 22%, Tl 19%, Cl 19% |
| 63.62 | A | 64.70 | 62.62 | 5.72 ± 0.03 | 1.36 | Cs 25%, Au 20%, Rb 20% |
| 64.93 | A | 66.17 | 63.74 | 6.69 ± 0.06 | 1.56 | Cs 43%, Rb 20% |
| 65.29 | A | 66.25 | 64.38 | 5.14 ± 0.01 | 1.19 | Rb 27%, Cs 24%, Au 19% |
| 66.32 | A | 67.54 | 65.17 | 6.51 ± 0.03 | 1.49 | Rb 40%, Cl 17%, Cs 16% |
| 67.82 | A | 68.94 | 66.74 | 6.05 ± 0.08 | 1.35 | Cs 36%, Rb 20% |
| 68.40 | A | 69.59 | 67.27 | 6.38 ± 0.04 | 1.41 | Cl 26%, Cs 20%, Rb 20% |
| 70.23 | A | 71.46 | 69.06 | 6.59 ± 0.04 | 1.42 | Rb 43%, Cs 19% |
| 71.14 | A | 72.22 | 70.13 | 5.75 ± 0.03 | 1.22 | Cl 30%, Cs 22%, Rb 18% |
| 72.61 | A | 73.70 | 71.58 | 5.83 ± 0.02 | 1.22 | Rb 41%, Cl 16% |
| 73.52 | A | 74.56 | 72.52 | 5.61 ± 0.05 | 1.16 | Rb 35%, Cs 25%, Cl 17% |
| 74.48 | A | 75.77 | 73.28 | 6.84 ± 0.04 | 1.39 | Cl 42%, K 20%, Rb 17% |
| 75.49 | A | 77.11 | 73.96 | 8.66 ± 0.02 | 1.74 | Cl 48%, Rb 26% |
| 77.24 | A | 78.42 | 76.13 | 6.30 ± 0.02 | 1.23 | Cl 28%, Cs 20%, Rb 17% |
| 78.46 | A | 79.81 | 77.16 | 7.28 ± 0.07 | 1.41 | Cl 39% |
| 80.15 | A | 81.28 | 79.07 | 6.09 ± 0.03 | 1.15 | Cl 36%, Rb 23%, K 20% |
| 80.86 | A | 82.32 | 79.47 | 7.83 ± 0.05 | 1.47 | Cl 38%, Rb 24%, Cs 16% |
| 82.68 | A | 84.15 | 81.27 | 7.91 ± 0.07 | 1.45 | Cl 34%, Cs 24% |
| 83.65 | A | 85.20 | 82.18 | 8.31 ± 0.05 | 1.51 | Cl 40% |
| 85.15 | A | 86.27 | 84.08 | 6.02 ± 0.07 | 1.07 | Cl 45%, Rb 16% |
| 85.45 | A | 86.59 | 84.36 | 6.15 ± 0.07 | 1.09 | Cl 48%, Cs 17% |
| 87.29 | A | 90.21 | 84.51 | 15.66 ± 0.12 | 2.72 | Cl 40%, Rb 30%, K 16% |
| 89.25 | A | 90.39 | 88.17 | 6.10 ± 0.02 | 1.04 | Cl 45% |
| 90.31 | A | 91.86 | 88.84 | 8.32 ± 0.06 | 1.40 | Cl 61% |
| 91.41 | A | 92.71 | 90.19 | 6.93 ± 0.03 | 1.15 | Cl 46%, Rb 24% |
| 93.14 | A | 94.51 | 91.84 | 7.34 ± 0.06 | 1.19 | Cl 39%, Rb 20%, K 19% |
| 94.07 | A | 95.60 | 92.61 | 8.23 ± 0.07 | 1.32 | Cl 45%, Rb 25%, K 15% |
| 94.51 | A | 95.67 | 93.40 | 6.25 ± 0.08 | 1.00 | Cl 31%, Rb 21%, K 20% |
| 97.45 | A | 99.01 | 95.96 | 8.39 ± 0.09 | 1.30 | Cl 51%, Rb 20% |
| 98.59 | A | 100.08 | 97.16 | 8.02 ± 0.10 | 1.23 | Cl 52%, Rb 19%, K 18% |
| 99.47 | A | 101.79 | 97.26 | 12.45 ± 0.09 | 1.90 | Cl 69% |
| 101.59 | A | 103.15 | 100.11 | 8.38 ± 0.07 | 1.25 | Cl 59%, Rb 21% |
| 103.35 | A | 105.38 | 101.38 | 11.00 ± 0.17 | 1.61 | Cl 58%, Rb 17% |
| 104.47 | A | 106.19 | 102.81 | 9.29 ± 0.14 | 1.35 | Cl 44%, K 27% |
| 106.49 | A | 108.39 | 104.69 | 10.17 ± 0.08 | 1.45 | Cl 53%, K 19% |
| 108.80 | A | 111.23 | 106.36 | 13.40 ± 0.43 | 1.87 | Cl 74% |
| 109.50 | A | 112.32 | 106.79 | 15.20 ± 0.21 | 2.10 | Cl 47%, K 30% |
| 110.48 | A | 112.33 | 108.71 | 9.95 ± 0.11 | 1.36 | Cl 52%, K 16% |
| 112.73 | A | 114.36 | 111.16 | 8.80 ± 0.12 | 1.18 | Cl 72% |
| 113.66 | A | 115.30 | 112.10 | 8.80 ± 0.11 | 1.17 | Cl 40%, K 28%, F 18% |
| 116.01 | A | 117.47 | 114.60 | 7.90 ± 0.14 | 1.03 | Cl 41%, K 19%, F 17% |
| 116.85 | A | 118.42 | 115.32 | 8.51 ± 0.20 | 1.10 | Cl 43%, K 22% |
| 117.26 | A | 118.74 | 115.82 | 8.01 ± 0.14 | 1.03 | Cl 62%, Rb 17% |
| 118.93 | A | 121.00 | 116.89 | 11.31 ± 0.26 | 1.44 | Cl 58% |
| 121.14 | A | 122.89 | 119.44 | 9.48 ± 0.16 | 1.19 | Cl 57% |
| 121.71 | A | 123.47 | 119.97 | 9.61 ± 0.24 | 1.20 | Cl 63% |
| 123.04 | A | 124.99 | 121.13 | 10.60 ± 0.24 | 1.30 | Cl 43%, F 28%, K 19% |
| 123.74 | A | 125.62 | 121.92 | 10.18 ± 0.20 | 1.25 | Cl 61% |
| 126.50 | A | 128.09 | 124.96 | 8.60 ± 0.14 | 1.03 | Cl 48%, F 25% |
| 126.80 | A | 128.66 | 124.99 | 10.09 ± 0.21 | 1.20 | Cl 44%, F 27% |
| 127.62 | A | 129.35 | 125.99 | 9.24 ± 0.02 | 1.10 | Cl 77% |
| 129.71 | A | 131.41 | 128.06 | 9.22 ± 0.15 | 1.08 | Cl 63%, F 17% |
| 131.71 | A | 133.75 | 129.74 | 11.02 ± 0.16 | 1.27 | Cl 64%, F 18% |
| 132.78 | A | 134.59 | 131.01 | 9.84 ± 0.22 | 1.12 | Cl 48%, K 27%, F 16% |
| 135.29 | A | 137.32 | 133.34 | 10.95 ± 0.12 | 1.23 | Cl 59%, F 20% |
| 136.47 | A | 138.44 | 134.55 | 10.70 ± 0.22 | 1.19 | Cl 62%, F 17% |
| 138.32 | A | 140.52 | 136.17 | 11.96 ± 0.25 | 1.31 | Cl 68% |
| 140.04 | A | 141.75 | 138.38 | 9.27 ± 0.21 | 1.00 | Cl 62%, F 19% |
| 140.70 | A | 142.65 | 138.79 | 10.60 ± 0.25 | 1.14 | Cl 55%, K 25% |
| 141.57 | A | 143.59 | 139.62 | 10.94 ± 0.16 | 1.17 | Cl 60%, F 20% |
| 142.85 | A | 144.75 | 141.01 | 10.27 ± 0.19 | 1.09 | Cl 57%, K 18%, F 16% |
| 143.45 | A | 145.88 | 141.11 | 13.11 ± 0.20 | 1.38 | Cl 66%, F 17% |
| 144.29 | A | 146.47 | 142.15 | 11.88 ± 0.27 | 1.25 | Cl 71% |
| 146.42 | A | 148.86 | 144.05 | 13.22 ± 0.27 | 1.37 | Cl 51%, K 29% |
| 148.44 | A | 149.79 | 147.12 | 7.33 ± 0.18 | 0.75 | Cl 65%, F 20% |
| 149.80 | A | 151.63 | 148.00 | 9.99 ± 0.21 | 1.01 | Cl 51%, F 21%, K 16% |
| 151.18 | A | 153.33 | 149.11 | 11.60 ± 0.15 | 1.16 | Cl 52%, F 25% |
| 151.31 | A | 153.47 | 149.18 | 11.80 ± 0.28 | 1.18 | Cl 55%, K 20%, F 17% |
| 153.70 | A | 156.29 | 151.15 | 14.13 ± 0.38 | 1.39 | Cl 62%, K 19% |
| 154.85 | A | 157.62 | 152.12 | 15.13 ± 0.41 | 1.48 | Cl 74% |
| 156.89 | A | 159.21 | 154.58 | 12.74 ± 0.37 | 1.23 | Cl 59%, K 20% |
| 157.58 | A | 160.35 | 154.84 | 15.16 ± 0.44 | 1.46 | Cl 51%, F 24%, K 17% |
| 159.26 | A | 160.77 | 157.75 | 8.31 ± 0.26 | 0.79 | F 54%, Cl 25% |
| 161.41 | A | 164.19 | 158.69 | 15.12 ± 0.32 | 1.42 | Cl 58%, F 21% |
| 163.36 | A | 165.21 | 161.56 | 10.03 ± 0.16 | 0.93 | F 40%, K 28%, Cl 27% |
| 165.35 | A | 168.10 | 162.63 | 15.03 ± 0.39 | 1.38 | K 38%, Cl 37% |
| 168.91 | A | 170.12 | 167.76 | 6.49 ± 0.09 | 0.58 | K 40%, F 38%, Cl 19% |
| 172.29 | A | 173.24 | 171.37 | 5.16 ± 0.09 | 0.45 | F 55%, Cl 20%, K 19% |
| 175.29 | A | 177.73 | 172.87 | 13.37 ± 0.35 | 1.16 | F 52%, K 24%, Cl 18% |
| 176.63 | A | 178.83 | 174.41 | 12.14 ± 0.46 | 1.04 | F 67%, K 21% |
| 186.10 | A | 187.86 | 184.32 | 9.74 ± 0.34 | 0.79 | F 59%, K 19%, Cl 18% |
| 189.24 | A | 191.68 | 186.79 | 13.44 ± 0.44 | 1.08 | K 38%, Cl 35%, F 24% |
| 189.49 | A | 190.74 | 188.21 | 6.96 ± 0.33 | 0.56 | F 55%, K 36% |
| 193.68 | A | 195.25 | 192.15 | 8.53 ± 0.19 | 0.67 | F 68%, K 20% |
| 202.67 | A | 204.59 | 200.71 | 10.66 ± 0.46 | 0.80 | F 80% |
| 205.76 | A | 207.80 | 203.73 | 11.20 ± 0.35 | 0.82 | F 70%, K 22% |
| 208.26 | A | 210.00 | 206.51 | 9.61 ± 0.35 | 0.70 | F 74%, K 18% |
| 221.75 | A | 224.56 | 218.94 | 15.48 ± 0.52 | 1.06 | F 85% |
| 222.97 | A | 225.46 | 220.46 | 13.75 ± 0.51 | 0.93 | F 88% |
| 228.77 | A | 231.68 | 225.86 | 16.01 ± 0.48 | 1.06 | F 75%, K 21% |
| 234.03 | A | 234.45 | 233.61 | 2.30 ± 0.05 | 0.15 | F 91%; stretches Tl–F |
| 242.83 | A | 244.21 | 241.40 | 7.74 ± 0.39 | 0.48 | F 91%; stretches Tl–F |
| 249.18 | A | 250.63 | 247.69 | 8.09 ± 0.37 | 0.49 | F 82% |
| 267.63 | A | 269.28 | 265.92 | 9.24 ± 0.48 | 0.52 | F 90%; stretches Tl–F |
| 270.58 | A | 273.11 | 267.97 | 14.16 ± 0.69 | 0.79 | F 86% |
| 274.81 | A | 277.08 | 272.47 | 12.67 ± 0.58 | 0.70 | F 83% |
| 297.47 | A | 298.60 | 296.33 | 6.25 ± 0.23 | 0.32 | F 79%; stretches Tl–F |
| 303.09 | A | 305.01 | 301.14 | 10.65 ± 0.43 | 0.53 | F 65%, Cl 30% |
| 303.97 | A | 304.26 | 303.64 | 1.72 ± 0.14 | 0.09 | Cl 89%; stretches Au–Cl |
| 305.62 | A | 304.99 | 306.20 | -3.33 ± 0.03 | -0.16 | Cl 97%; stretches Au–Cl |
| 310.24 | A | 310.84 | 309.62 | 3.36 ± 0.13 | 0.16 | Cl 80%, F 19%; stretches Au–Cl |
| 313.59 | A | 314.37 | 312.80 | 4.32 ± 0.15 | 0.21 | Cl 98%; stretches Au–Cl |
| 315.95 | A | 316.87 | 315.04 | 5.03 ± 0.12 | 0.24 | Cl 88%; stretches Au–Cl |
| 324.78 | A | 324.61 | 324.90 | -0.80 ± 0.11 | -0.04 | Cl 76%, Au 23%; stretches Au–Cl |
| 326.91 | A | 327.32 | 326.46 | 2.37 ± 0.18 | 0.11 | Cl 75%, Au 24%; stretches Au–Cl |
| 329.70 | A | 330.61 | 328.68 | 5.30 ± 0.48 | 0.24 | Cl 96%; stretches Au–Cl |
| 330.52 | A | 330.88 | 330.16 | 2.00 ± 0.06 | 0.09 | Cl 76%, Au 24%; stretches Au–Cl |
| 335.77 | A | 336.72 | 334.84 | 5.18 ± 0.10 | 0.23 | Cl 74%, Au 24%; stretches Au–Cl |
| 336.32 | A | 337.48 | 335.16 | 6.36 ± 0.22 | 0.29 | Cl 76%, Au 24%; stretches Au–Cl |
| 349.21 | A | 350.25 | 348.06 | 6.03 ± 0.53 | 0.26 | Cl 76%, Au 24%; stretches Au–Cl |
| 351.23 | A | 352.68 | 349.49 | 8.80 ± 1.07 | 0.38 | F 90%; stretches Tl–F |

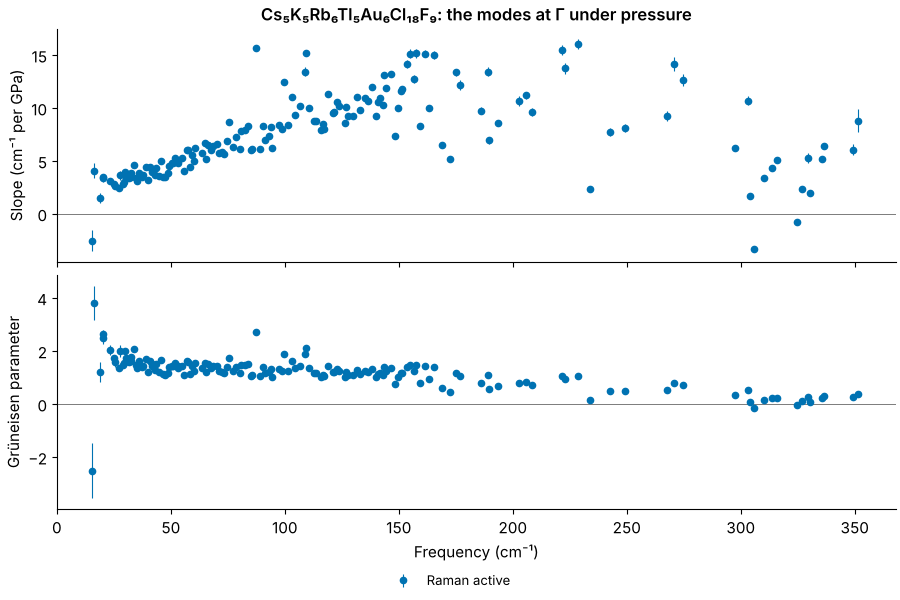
The slope with pressure (top) and the Grüneisen parameter (bottom) of each mode at Γ of ordering F1-176 (P1). An error bar is half the difference between the slopes from squeezing and from stretching.

The error bars are numerical, and rounded up. They leave out the functional's own error, which is usually the larger, and all effects of temperature.


```
Our DFT code, r²SCAN+rVV10, the forces in the squeezed cell: 54 atoms (P1 at rest), 2×2×2 k-points, 500 eV, 6 s (median of 325 runs) on one NVIDIA GB200 GPU
Our DFT code, r²SCAN+rVV10, the forces in the stretched cell: 54 atoms (P1 at rest), 2×2×2 k-points, 500 eV, 6 s (median of 325 runs) on one NVIDIA GB200 GPU
```

## Thermal expansion and heat capacity of polymorph F1

The phonons here are calculated in the learned interatomic potential that was used for the structure search.

A harmonic crystal doesn't expand. A real one does because its frequencies change with strain, so that straining it can lower the phonons' free energy at the cost of some elastic energy. Two routes are taken. The first expands to first order about the static structure, which gives every direction. The second finds the least of the free energy over several volumes, which also gives the bulk modulus against temperature, but it keeps the static shape of the cell at each volume. Neither includes the change of frequency that the phonons' own amplitudes bring.

Polymorph F1 is an ensemble of orderings. The values are for ordering F1-176 (P1, 54 atoms) and ordering F1-1 (P1, 54 atoms), which stand for 93% and 7% of its weight at 300 K, each for itself and for any uncalculated orderings that are assigned to it. Its values are their averages with those weights, scaled to add up to one, at every temperature, and a spread is their weighted standard deviation. Each is a periodic ordering, so disorder within a crystal isn't included.

### Ordering F1-176

The ordering (P1, 54 atoms) was taken from DFT and relaxed again in the learned potential, since phonons need a structure at rest in the forces that are used. Its volume went from 28.748 to 29.071 Å³ per atom, a change of 1.1%, and the furthest that an atom moved within the cell was 0.199 Å. The conventional cell is then a = 11.610, b = 12.629 and c = 12.940 Å, with α = 116.3°, β = 110.5° and γ = 89.3°.

The force constants come from moving each of the 54 atoms of the primitive cell by ±0.02 Å along three axes, in a supercell of 1620 atoms whose shortest repeat is 37.5 Å. On a mesh of 6×6×6 wave vectors, which avoids Γ, the frequencies reach 10.93 THz and average 3.63 THz. The lowest is 0.08 THz, so none is imaginary.

The mesh's modes are spread as follows, per atom of the crystal. Each mode is divided among the elements by their shares of its kinetic energy.

| Frequency (THz) | All | Rb | Cs | Cl | Au | F | Tl | K |
| --- | --- | --- | --- | --- | --- | --- | --- | --- |
| 0.00 to 0.36 | 0.0247 | 0.0027 | 0.0031 | 0.0040 | 0.0074 | 0.0010 | 0.0057 | 0.0009 |
| 0.36 to 0.73 | 0.1732 | 0.0154 | 0.0196 | 0.0271 | 0.0558 | 0.0047 | 0.0471 | 0.0035 |
| 0.73 to 1.09 | 0.2596 | 0.0230 | 0.0366 | 0.0341 | 0.0790 | 0.0066 | 0.0758 | 0.0046 |
| 1.09 to 1.46 | 0.2601 | 0.0348 | 0.0529 | 0.0275 | 0.0672 | 0.0083 | 0.0625 | 0.0069 |
| 1.46 to 1.82 | 0.2447 | 0.0640 | 0.0572 | 0.0314 | 0.0406 | 0.0068 | 0.0372 | 0.0076 |
| 1.82 to 2.19 | 0.1953 | 0.0538 | 0.0435 | 0.0432 | 0.0227 | 0.0062 | 0.0134 | 0.0126 |
| 2.19 to 2.55 | 0.1629 | 0.0353 | 0.0251 | 0.0534 | 0.0070 | 0.0085 | 0.0104 | 0.0233 |
| 2.55 to 2.92 | 0.1684 | 0.0288 | 0.0134 | 0.0822 | 0.0078 | 0.0092 | 0.0045 | 0.0225 |
| 2.92 to 3.28 | 0.1602 | 0.0248 | 0.0076 | 0.0848 | 0.0038 | 0.0113 | 0.0025 | 0.0253 |
| 3.28 to 3.65 | 0.1445 | 0.0139 | 0.0049 | 0.0760 | 0.0048 | 0.0191 | 0.0026 | 0.0232 |
| 3.65 to 4.01 | 0.1564 | 0.0085 | 0.0048 | 0.0927 | 0.0034 | 0.0237 | 0.0018 | 0.0215 |
| 4.01 to 4.37 | 0.1734 | 0.0096 | 0.0028 | 0.1131 | 0.0037 | 0.0189 | 0.0011 | 0.0241 |
| 4.37 to 4.74 | 0.1586 | 0.0084 | 0.0032 | 0.0917 | 0.0018 | 0.0325 | 0.0022 | 0.0188 |
| 4.74 to 5.10 | 0.0849 | 0.0042 | 0.0011 | 0.0209 | 0.0002 | 0.0346 | 0.0012 | 0.0227 |
| 5.10 to 5.47 | 0.0592 | 0.0010 | 0.0005 | 0.0089 | 0.0001 | 0.0305 | 0.0006 | 0.0177 |
| 5.47 to 5.83 | 0.0542 | 0.0012 | 0.0007 | 0.0089 | 0.0001 | 0.0275 | 0.0004 | 0.0155 |
| 5.83 to 6.20 | 0.0369 | 0.0009 | 0.0002 | 0.0022 | 0.0000 | 0.0236 | 0.0006 | 0.0093 |
| 6.20 to 6.56 | 0.0386 | 0.0004 | 0.0002 | 0.0009 | 0.0000 | 0.0321 | 0.0014 | 0.0035 |
| 6.56 to 6.93 | 0.0420 | 0.0013 | 0.0002 | 0.0006 | 0.0000 | 0.0354 | 0.0003 | 0.0042 |
| 6.93 to 7.29 | 0.0328 | 0.0003 | 0.0001 | 0.0008 | 0.0000 | 0.0282 | 0.0009 | 0.0023 |
| 7.29 to 7.65 | 0.0216 | 0.0002 | 0.0001 | 0.0005 | 0.0000 | 0.0189 | 0.0008 | 0.0012 |
| 7.65 to 8.02 | 0.0333 | 0.0005 | 0.0000 | 0.0006 | 0.0000 | 0.0281 | 0.0009 | 0.0031 |
| 8.02 to 8.38 | 0.0247 | 0.0001 | 0.0000 | 0.0005 | 0.0000 | 0.0216 | 0.0009 | 0.0016 |
| 8.38 to 8.75 | 0.0123 | 0.0000 | 0.0000 | 0.0003 | 0.0000 | 0.0107 | 0.0004 | 0.0009 |
| 8.75 to 9.11 | 0.0170 | 0.0001 | 0.0000 | 0.0010 | 0.0000 | 0.0149 | 0.0006 | 0.0003 |
| 9.11 to 9.48 | 0.0384 | 0.0001 | 0.0000 | 0.0192 | 0.0001 | 0.0178 | 0.0009 | 0.0004 |
| 9.48 to 9.84 | 0.0742 | 0.0000 | 0.0000 | 0.0723 | 0.0003 | 0.0015 | 0.0001 | 0.0001 |
| 9.84 to 10.21 | 0.0279 | 0.0000 | 0.0000 | 0.0245 | 0.0030 | 0.0004 | 0.0000 | 0.0000 |
| 10.21 to 10.57 | 0.0832 | 0.0000 | 0.0000 | 0.0595 | 0.0188 | 0.0045 | 0.0002 | 0.0001 |
| 10.57 to 10.94 | 0.0370 | 0.0000 | 0.0000 | 0.0176 | 0.0055 | 0.0130 | 0.0007 | 0.0002 |

#### Heat capacity and entropy

With x = hν/kT, a mode adds k·x²eˣ/(eˣ − 1)² to the heat capacity, k[x/(eˣ − 1) − ln(1 − e⁻ˣ)] to the entropy, and hν/2 + kT ln(1 − e⁻ˣ) to the free energy. These are averaged over the mesh, and given per atom. The mean square frequency is 20.60 THz², which corresponds to a Debye temperature of (h/k)·√(5⟨ν²⟩/3) = 281 K.

| T (K) | Free energy (meV) | Energy (meV) | Entropy (k) | Cv (k) | Cv (J/(g K)) |
| --- | --- | --- | --- | --- | --- |
| 0 | 22.51 | 22.51 | 0.0000 | 0.0000 | 0.0000 |
| 30 | 21.84 | 23.63 | 0.6944 | 0.9957 | 0.1019 |
| 40 | 21.10 | 24.63 | 1.0243 | 1.3033 | 0.1334 |
| 50 | 20.08 | 25.86 | 1.3433 | 1.5565 | 0.1593 |
| 75 | 16.38 | 29.74 | 2.0667 | 2.0052 | 0.2053 |
| 100 | 11.25 | 34.39 | 2.6850 | 2.2862 | 0.2340 |
| 125 | 4.88 | 39.52 | 3.2163 | 2.4708 | 0.2529 |
| 150 | −2.56 | 44.99 | 3.6786 | 2.5963 | 0.2658 |
| 200 | −20.13 | 56.54 | 4.4486 | 2.7473 | 0.2813 |
| 250 | −40.69 | 68.57 | 5.0713 | 2.8291 | 0.2896 |
| 300 | −63.69 | 80.87 | 5.5917 | 2.8775 | 0.2946 |
| 350 | −88.76 | 93.34 | 6.0377 | 2.9081 | 0.2977 |
| 400 | −115.64 | 105.91 | 6.4275 | 2.9287 | 0.2998 |
| 450 | −144.09 | 118.57 | 6.7733 | 2.9431 | 0.3013 |
| 500 | −173.95 | 131.27 | 7.0840 | 2.9535 | 0.3024 |
| 600 | −237.39 | 156.79 | 7.6238 | 2.9673 | 0.3038 |
| 700 | −305.11 | 182.40 | 8.0819 | 2.9758 | 0.3046 |
| 800 | −376.51 | 208.07 | 8.4796 | 2.9813 | 0.3052 |
| 900 | −451.12 | 233.77 | 8.8310 | 2.9851 | 0.3056 |
| 1000 | −528.60 | 259.51 | 9.1457 | 2.9879 | 0.3059 |

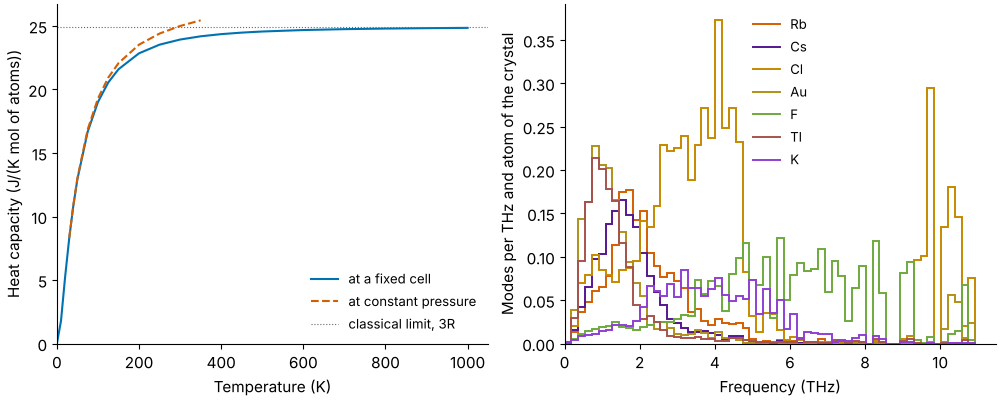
The lattice's heat capacity in ordering F1-176 (left), and the density of the phonons from which it comes, divided among the elements by their shares of each mode's kinetic energy (right). The curve at constant pressure ends before the strain from warming passes 1.7% in the mean or 3% in one direction.

#### Stiffness

The cell was strained by ±0.6% in each of the six Voigt directions, with shears as engineering strains, and its atoms were relaxed each time. x, y and z are the Cartesian axes in which the conventional cell's unit vectors are a = (−1.000, −0.003, −0.007), b = (−0.009, −1.000, 0.001), c = (0.343, 0.441, 0.830). Stresses are in GPa, and positive in tension.

| Strain | xx | yy | zz | yz | xz | xy | Energy (meV/atom) | Largest shift (Å) |
| --- | --- | --- | --- | --- | --- | --- | --- | --- |
| +xx | 0.110 | 0.052 | 0.065 | −0.004 | 0.012 | −0.007 | 0.060 | 0.051 |
| −xx | −0.120 | −0.054 | −0.066 | 0.003 | −0.013 | 0.005 | 0.065 | 0.043 |
| +yy | 0.052 | 0.113 | 0.055 | 0.001 | 0.006 | −0.007 | 0.060 | 0.037 |
| −yy | −0.054 | −0.118 | −0.057 | −0.001 | −0.005 | 0.007 | 0.063 | 0.038 |
| +zz | 0.062 | 0.053 | 0.133 | −0.007 | 0.013 | −0.008 | 0.072 | 0.038 |
| −zz | −0.067 | −0.058 | −0.142 | 0.007 | −0.013 | 0.007 | 0.077 | 0.034 |
| +yz | −0.004 | 0.000 | −0.008 | 0.030 | −0.003 | 0.001 | 0.017 | 0.018 |
| −yz | 0.003 | −0.002 | 0.006 | −0.030 | 0.004 | −0.002 | 0.015 | 0.020 |
| +xz | 0.013 | 0.005 | 0.012 | −0.003 | 0.033 | 0.001 | 0.018 | 0.026 |
| −xz | −0.012 | −0.005 | −0.013 | 0.004 | −0.033 | −0.001 | 0.018 | 0.023 |
| +xy | −0.007 | −0.008 | −0.008 | 0.002 | 0.001 | 0.028 | 0.015 | 0.020 |
| −xy | 0.005 | 0.007 | 0.007 | −0.002 | −0.001 | −0.028 | 0.015 | 0.020 |

Each column of the stiffness is the difference between two such stresses over 0.012. So C₁₁ = (0.110 − (−0.120))/0.012 = 19.2 GPa. Making the matrix symmetric and giving it the relaxed structure's symmetry changes no entry by more than 0.1 GPa.

| C (GPa) | xx | yy | zz | yz | xz | xy |
| --- | --- | --- | --- | --- | --- | --- |
| xx | 19.2 | 8.9 | 10.8 | −0.6 | 2.1 | −1.0 |
| yy | 8.9 | 19.2 | 9.3 | 0.2 | 0.8 | −1.2 |
| zz | 10.8 | 9.3 | 22.9 | −1.2 | 2.1 | −1.3 |
| yz | −0.6 | 0.2 | −1.2 | 5.1 | −0.6 | 0.3 |
| xz | 2.1 | 0.8 | 2.1 | −0.6 | 5.6 | 0.2 |
| xy | −1.0 | −1.2 | −1.3 | 0.3 | 0.2 | 4.7 |

Its least eigenvalue is 4.2 GPa, so it resists every strain. Its inverse is the compliance S, and one over the sum of S's upper left nine entries is the static bulk modulus under even pressure, 12.3 GPa.

#### Grüneisen parameters

The force constants were calculated again in each of the twelve strained cells. A mode with eigenvector e and angular frequency ω then has γᵢ = −⟨e|∂D/∂εᵢ|e⟩/(2ω²) = −∂ln ω/∂εᵢ, where D is the dynamical matrix, and its volume parameter is the mean of γ along x, y and z. The optical modes at Γ are these. Modes within 0.005 THz share their mean. No separate long-range electric term is added to the phonons, so the splitting of longitudinal from transverse optical modes is missing at Γ and rough near it.

| Mode | THz | Mostly | γ xx | γ yy | γ zz | γ volume |
| --- | --- | --- | --- | --- | --- | --- |
| 4 | 0.42 | Au 51% | 7.49 | −2.69 | −3.85 | 0.31 |
| 5 | 0.51 | Au 39% | 3.20 | −0.58 | −1.84 | 0.26 |
| 6 | 0.53 | Tl 42% | 1.97 | 0.68 | −3.80 | −0.39 |
| 7 | 0.56 | Au 43% | 1.06 | 1.60 | 2.39 | 1.68 |
| 8 | 0.62 | Au 36% | −0.90 | 1.38 | −0.92 | −0.15 |
| 9 | 0.64 | Tl 51% | 2.51 | 1.54 | −3.10 | 0.31 |
| 10 | 0.72 | Tl 35% | −0.03 | 3.42 | 0.94 | 1.44 |
| 11 | 0.75 | Au 30% | 1.54 | 1.49 | 0.23 | 1.09 |
| 12 | 0.77 | Tl 30% | 0.56 | 2.04 | −0.03 | 0.86 |
| 13 | 0.80 | Tl 35% | 1.33 | 1.97 | −0.28 | 1.01 |
| 14 | 0.82 | Au 36% | 1.85 | 3.01 | 2.08 | 2.31 |
| 15 | 0.83 | Cs 28% | 0.37 | 1.82 | −0.12 | 0.69 |
| 16 | 0.86 | Au 38% | 1.08 | 3.44 | 2.07 | 2.20 |
| 17 | 0.88 | Au 35% | 0.73 | 1.70 | 1.35 | 1.26 |
| 18 | 0.91 | Tl 40% | 0.98 | 0.75 | 0.92 | 0.88 |
| 19 | 0.93 | Cs 31% | 1.15 | 1.19 | 0.30 | 0.88 |
| 20 | 0.95 | Au 32% | 1.97 | 1.27 | 0.90 | 1.38 |
| 21 | 0.96 | Au 33% | 1.18 | 0.97 | 0.30 | 0.81 |
| 22 | 1.00 | Au 41% | 1.56 | 0.33 | 0.86 | 0.92 |
| 23 | 1.03 | Tl 42% | 1.70 | 0.95 | 1.23 | 1.29 |
| 24 | 1.06 | Tl 34% | 1.95 | 2.40 | 1.54 | 1.97 |
| 25 | 1.08 | Tl 31% | 1.31 | 1.46 | 1.28 | 1.35 |
| 26 | 1.12 | Tl 33% | 2.05 | 0.85 | 0.93 | 1.28 |
| 27 | 1.14 | Au 45% | 2.41 | 1.63 | 3.14 | 2.39 |
| 28 | 1.17 | Au 36% | 1.55 | 1.05 | 1.77 | 1.46 |
| 29 | 1.18 | Au 25% | 2.49 | 1.85 | 1.93 | 2.09 |
| 30 | 1.22 | Au 32% | 1.68 | 1.10 | 1.01 | 1.26 |
| 31 | 1.23 | Cs 35% | 1.80 | 1.52 | 1.40 | 1.57 |
| 32 | 1.27 | Au 31% | 1.01 | 1.08 | 0.58 | 0.89 |
| 33 | 1.30 | Tl 29% | 0.99 | 0.80 | 0.97 | 0.92 |
| 34 | 1.31 | Au 27% | 1.40 | 1.46 | 0.66 | 1.17 |
| 35 | 1.33 | Cs 26% | 1.85 | 0.54 | 1.21 | 1.20 |
| 36 | 1.37 | Tl 26% | 1.70 | 0.60 | 1.17 | 1.16 |
| 37 | 1.39 | Au 25% | 1.54 | 1.36 | 0.89 | 1.26 |
| 38 | 1.42 | Au 34% | 1.84 | 0.98 | 1.70 | 1.50 |
| 39 | 1.44 | Tl 24% | 1.75 | 0.76 | 1.03 | 1.18 |
| 40 | 1.49 | Rb 24% | 1.81 | 1.41 | 1.13 | 1.45 |
| 41 | 1.51 | Tl 25% | 1.56 | 1.61 | 1.38 | 1.52 |
| 42 | 1.52 | Cs 30% | 1.51 | 0.93 | 0.86 | 1.10 |
| 43 | 1.55 | Rb 25% | 1.71 | 1.20 | 1.14 | 1.35 |
| 44 | 1.57 | Cs 33% | 1.27 | 0.79 | 2.49 | 1.52 |
| 45 | 1.62 | Rb 31% | 1.64 | 1.55 | 1.52 | 1.57 |
| 46 | 1.63 | Rb 35% | 1.89 | 1.79 | 1.04 | 1.57 |
| 47 | 1.65 | Rb 36% | 0.86 | 1.16 | 1.36 | 1.13 |
| 48 | 1.68 | Au 26% | 1.45 | 1.27 | 1.82 | 1.52 |
| 49 | 1.72 | Rb 25% | 1.81 | 0.96 | 1.27 | 1.35 |
| 50 | 1.73 | Rb 23% | 1.67 | 1.25 | 1.23 | 1.38 |
| 51 | 1.76 | Rb 36% | 1.66 | 0.87 | 0.79 | 1.11 |
| 52 | 1.78 | Cs 41% | 0.64 | 0.88 | 0.84 | 0.79 |
| 53 | 1.85 | Cs 34% | 1.33 | 2.15 | 1.57 | 1.68 |
| 54 | 1.87 | Au 25% | 1.96 | 1.55 | 1.23 | 1.58 |
| 55 | 1.93 | Rb 28% | 1.33 | 1.84 | 1.33 | 1.50 |
| 56 | 1.96 | Rb 41% | 1.41 | 1.25 | 1.14 | 1.26 |
| 57 | 1.97 | Rb 27% | 1.35 | 1.28 | 1.83 | 1.49 |
| 58 | 2.02 | Rb 37% | 1.62 | 1.38 | 1.31 | 1.44 |
| 59 | 2.07 | Rb 34% | 1.35 | 1.24 | 0.98 | 1.19 |
| 60 | 2.11 | Cs 32% | 1.17 | 1.56 | 1.26 | 1.33 |
| 61 | 2.13 | Rb 34% | 1.24 | 1.23 | 1.08 | 1.18 |
| 62 | 2.15 | Rb 35% | 1.70 | 1.93 | 1.27 | 1.64 |
| 63 | 2.20 | Rb 34% | 1.41 | 1.08 | 1.26 | 1.25 |
| 64 | 2.22 | Cl 41% | 1.03 | 0.85 | 0.95 | 0.94 |
| 65 | 2.26 | Cl 30% | 2.72 | 1.23 | 0.93 | 1.62 |
| 66 | 2.31 | Cl 38% | 3.42 | 0.51 | 0.97 | 1.63 |
| 67 | 2.34 | Cs 27% | 1.42 | 0.60 | 0.81 | 0.95 |
| 68 | 2.40 | Cl 35% | 1.01 | 0.98 | 1.19 | 1.06 |
| 69 | 2.44 | Cl 24% | 1.55 | 0.80 | 1.18 | 1.18 |
| 70 | 2.46 | Cl 35% | 1.88 | 1.42 | 1.80 | 1.70 |
| 71 | 2.49 | Cl 44% | 1.18 | 1.01 | 0.62 | 0.94 |
| 72 | 2.55 | Cl 51% | 1.92 | 0.50 | 0.80 | 1.07 |
| 73 | 2.61 | Cl 51% | 1.04 | 0.65 | 1.00 | 0.90 |
| 74 | 2.65 | Cl 54% | 1.26 | 1.11 | 1.72 | 1.36 |
| 75 | 2.68 | Cl 43% | 1.02 | 1.36 | 1.20 | 1.20 |
| 76 | 2.72 | Cl 55% | 1.43 | 1.35 | 0.94 | 1.24 |
| 77 | 2.76 | Cl 36% | 1.26 | 1.08 | 0.46 | 0.94 |
| 78 | 2.79 | Cl 63% | 2.13 | 1.55 | 1.78 | 1.82 |
| 79 | 2.81 | Cl 30% | 0.85 | 0.43 | 1.24 | 0.84 |
| 80 | 2.87 | Cl 60% | 1.41 | 1.49 | 1.23 | 1.38 |
| 81 | 2.90 | Cl 58% | 1.54 | 1.08 | 1.66 | 1.43 |
| 82 | 2.92 | Cl 47% | 0.76 | 1.26 | 0.90 | 0.97 |
| 83 | 3.01 | Cl 55% | 1.61 | 1.02 | 1.16 | 1.26 |
| 84 | 3.03 | Cl 54% | 1.22 | 1.11 | 0.83 | 1.06 |
| 85 | 3.06 | Cl 55% | 2.20 | 1.69 | 2.58 | 2.16 |
| 86 | 3.14 | Cl 57% | 1.35 | 1.27 | 1.97 | 1.53 |
| 87 | 3.19 | Cl 55% | 1.58 | 1.76 | 1.34 | 1.56 |
| 88 | 3.22 | Cl 41% | 1.53 | 0.87 | 1.11 | 1.17 |
| 89 | 3.26 | Cl 48% | 1.43 | 1.35 | 1.36 | 1.38 |
| 90 | 3.29 | Cl 41% | 1.53 | 1.90 | 1.18 | 1.54 |
| 91 | 3.32 | Cl 65% | 1.59 | 1.17 | 1.71 | 1.49 |
| 92 | 3.46 | Cl 55% | 0.92 | 1.19 | 1.39 | 1.16 |
| 93 | 3.48 | Cl 64% | 1.14 | 1.44 | 1.80 | 1.46 |
| 94 | 3.50 | Cl 62% | 1.23 | 0.85 | 1.12 | 1.07 |
| 95 | 3.51 | Cl 51% | 1.31 | 0.80 | 1.12 | 1.08 |
| 96 | 3.58 | Cl 38% | 1.28 | 0.75 | 1.70 | 1.24 |
| 97 | 3.60 | Cl 44% | 0.71 | 1.02 | 0.77 | 0.83 |
| 98 | 3.68 | Cl 61% | 1.04 | 1.16 | 1.73 | 1.31 |
| 99 | 3.72 | Cl 69% | 0.28 | 1.82 | 0.90 | 1.00 |
| 100 | 3.75 | Cl 64% | 1.20 | 0.67 | 1.00 | 0.96 |
| 101 | 3.79 | Cl 53% | 0.71 | 1.10 | 1.44 | 1.09 |
| 102 | 3.81 | Cl 50% | 0.77 | 0.90 | 0.92 | 0.86 |
| 103 | 3.88 | Cl 64% | 0.62 | 0.88 | 1.50 | 1.00 |
| 104 | 3.89 | Cl 67% | 1.20 | 0.61 | 0.51 | 0.77 |
| 105 | 3.94 | Cl 52% | 1.07 | 1.09 | 1.52 | 1.23 |
| 106 | 4.01 | Cl 58% | 1.53 | 1.01 | 1.31 | 1.28 |
| 107 | 4.06 | Cl 70% | 0.54 | 0.57 | 1.68 | 0.93 |
| 108 | 4.08 | Cl 59% | 1.26 | 0.96 | 1.14 | 1.12 |
| 109 | 4.15 | Cl 76% | 1.07 | 1.50 | 0.94 | 1.17 |
| 110 | 4.16 | Cl 71% | 1.05 | 1.22 | 1.43 | 1.23 |
| 111 | 4.18 | Cl 67% | 0.98 | 1.27 | 1.07 | 1.11 |
| 112 | 4.20 | Cl 57% | 0.80 | 1.99 | 1.46 | 1.42 |
| 113 | 4.23 | Cl 60% | 0.82 | 1.32 | 1.06 | 1.07 |
| 114 | 4.30 | Cl 71% | 1.40 | 1.07 | 1.68 | 1.38 |
| 115 | 4.33 | Cl 72% | 1.22 | 0.91 | 1.42 | 1.18 |
| 116 | 4.41 | Cl 50% | 1.42 | 1.29 | 1.38 | 1.36 |
| 117 | 4.47 | Cl 64% | 1.09 | 1.09 | 1.62 | 1.27 |
| 118 | 4.48 | Cl 69% | 0.52 | 1.42 | 0.88 | 0.94 |
| 119 | 4.53 | Cl 57% | 1.00 | 1.29 | 1.21 | 1.17 |
| 120 | 4.54 | Cl 74% | 0.74 | 1.18 | 2.30 | 1.41 |
| 121 | 4.60 | Cl 39% | 1.12 | 1.20 | 1.01 | 1.11 |
| 122 | 4.66 | Cl 61% | 1.33 | 1.51 | 0.95 | 1.26 |
| 123 | 4.69 | Cl 53% | 0.72 | 0.87 | 1.24 | 0.95 |
| 124 | 4.76 | F 46% | 0.66 | 0.74 | 1.06 | 0.82 |
| 125 | 4.79 | Cl 39% | 0.56 | 0.60 | 1.90 | 1.02 |
| 126 | 4.88 | F 50% | 0.45 | 0.80 | 1.03 | 0.76 |
| 127 | 5.02 | K 39% | 0.69 | 0.90 | 1.34 | 0.98 |
| 128 | 5.07 | F 50% | 0.28 | 0.53 | 1.17 | 0.66 |
| 129 | 5.25 | F 50% | −1.16 | 1.09 | −0.42 | −0.16 |
| 130 | 5.28 | F 50% | 0.51 | 1.08 | 0.33 | 0.64 |
| 131 | 5.31 | F 56% | −1.60 | 1.16 | −0.61 | −0.35 |
| 132 | 5.53 | Cl 41% | 1.21 | 1.74 | −0.11 | 0.94 |
| 133 | 5.66 | F 64% | 0.52 | 1.34 | 0.05 | 0.64 |
| 134 | 5.73 | F 66% | 0.57 | 0.86 | 0.02 | 0.48 |
| 135 | 5.92 | F 70% | 0.23 | 0.38 | 0.82 | 0.48 |
| 136 | 6.12 | F 59% | 0.42 | 0.92 | 0.39 | 0.58 |
| 137 | 6.26 | F 85% | 0.34 | 0.55 | 1.05 | 0.64 |
| 138 | 6.41 | F 83% | 0.32 | 0.14 | 1.89 | 0.79 |
| 139 | 6.64 | F 84% | 1.06 | 0.64 | 0.90 | 0.87 |
| 140 | 6.77 | F 87% | 0.11 | 1.43 | 0.92 | 0.82 |
| 141 | 6.92 | F 78% | 0.55 | 0.85 | 1.86 | 1.09 |
| 142 | 7.15 | F 92% | 0.34 | −0.08 | 0.83 | 0.36 |
| 143 | 7.28 | F 90% | 0.53 | 0.38 | 1.07 | 0.66 |
| 144 | 7.60 | F 84% | 0.60 | 0.20 | 0.97 | 0.59 |
| 145 | 7.92 | F 85% | 1.79 | 0.91 | 1.10 | 1.27 |
| 146 | 8.24 | F 89% | 0.39 | 0.64 | 1.26 | 0.76 |
| 147 | 8.37 | F 86% | 0.78 | 0.63 | 1.12 | 0.85 |
| 148 | 9.04 | F 89% | 0.61 | 0.47 | 0.45 | 0.51 |
| 149 | 9.14 | F 86% | 0.68 | 0.14 | 0.47 | 0.43 |
| 150 | 9.46 | Cl 96% | 0.20 | −0.31 | 0.18 | 0.02 |
| 151 | 9.56 | Cl 99% | −0.21 | −0.26 | −0.07 | −0.18 |
| 152 | 9.66 | Cl 97% | 0.07 | −0.15 | 0.25 | 0.06 |
| 153 | 9.73 | Cl 99% | 0.35 | 0.02 | 0.18 | 0.18 |
| 154 | 9.77 | Cl 95% | 0.05 | 0.27 | 0.11 | 0.14 |
| 155 | 10.17 | Cl 88% | 0.01 | −0.06 | 0.35 | 0.10 |
| 156 | 10.22 | Cl 81% | 0.03 | −0.06 | 0.30 | 0.09 |
| 157 | 10.22 | Cl 75% | 0.16 | −0.24 | 0.23 | 0.05 |
| 158 | 10.38 | Cl 74% | 0.09 | −0.06 | 0.26 | 0.10 |
| 159 | 10.42 | Cl 67% | 0.11 | 0.34 | 0.11 | 0.19 |
| 160 | 10.47 | Cl 75% | 0.37 | 0.15 | 0.20 | 0.24 |
| 161 | 10.59 | F 78% | 0.14 | 0.45 | 0.25 | 0.28 |
| 162 | 10.86 | Cl 76% | 0.19 | 0.09 | 0.58 | 0.28 |

Over the whole mesh, with the branches numbered by frequency at each wave vector:

| Branch | Range (THz) | Mean γ | Its standard deviation | Heat capacity at 300 K (k) | Mostly |
| --- | --- | --- | --- | --- | --- |
| 1 | 0.08 to 0.39 | −0.74 | 2.58 | 0.991 | Au 31% |
| 2 | 0.09 to 0.44 | 0.94 | 0.99 | 0.990 | Au 31% |
| 3 | 0.18 to 0.48 | 0.48 | 1.34 | 1.000 | Au 37% |
| 4 | 0.43 to 0.52 | 0.57 | 0.90 | 1.000 | Au 36% |
| 5 | 0.48 to 0.58 | 0.47 | 0.70 | 0.999 | Au 33% |
| 6 | 0.51 to 0.60 | 0.71 | 0.57 | 0.999 | Au 32% |
| 7 | 0.53 to 0.63 | 0.55 | 0.61 | 0.999 | Au 32% |
| 8 | 0.58 to 0.66 | 0.60 | 0.59 | 0.999 | Tl 32% |
| 9 | 0.61 to 0.69 | 0.97 | 0.53 | 0.999 | Tl 31% |
| 10 | 0.66 to 0.72 | 0.99 | 0.41 | 0.999 | Au 30% |
| 11 | 0.69 to 0.74 | 1.22 | 0.40 | 0.999 | Au 30% |
| 12 | 0.73 to 0.78 | 1.18 | 0.41 | 0.999 | Au 30% |
| 13 | 0.75 to 0.80 | 1.35 | 0.47 | 0.999 | Tl 31% |
| 14 | 0.78 to 0.83 | 1.55 | 0.44 | 0.999 | Au 30% |
| 15 | 0.80 to 0.85 | 1.49 | 0.35 | 0.999 | Au 31% |
| 16 | 0.83 to 0.88 | 1.55 | 0.30 | 0.998 | Au 31% |
| 17 | 0.85 to 0.90 | 1.47 | 0.33 | 0.998 | Au 34% |
| 18 | 0.88 to 0.93 | 1.50 | 0.30 | 0.998 | Au 33% |
| 19 | 0.90 to 0.96 | 1.45 | 0.29 | 0.998 | Tl 31% |
| 20 | 0.93 to 0.98 | 1.47 | 0.28 | 0.998 | Au 30% |
| 21 | 0.96 to 1.00 | 1.47 | 0.29 | 0.998 | Au 30% |
| 22 | 0.98 to 1.02 | 1.59 | 0.31 | 0.998 | Au 30% |
| 23 | 1.01 to 1.06 | 1.62 | 0.35 | 0.998 | Tl 29% |
| 24 | 1.03 to 1.09 | 1.51 | 0.33 | 0.998 | Tl 29% |
| 25 | 1.07 to 1.11 | 1.54 | 0.30 | 0.997 | Au 29% |
| 26 | 1.10 to 1.14 | 1.46 | 0.23 | 0.997 | Au 31% |
| 27 | 1.12 to 1.17 | 1.45 | 0.24 | 0.997 | Au 30% |
| 28 | 1.14 to 1.19 | 1.39 | 0.20 | 0.997 | Au 30% |
| 29 | 1.17 to 1.23 | 1.45 | 0.22 | 0.997 | Au 28% |
| 30 | 1.19 to 1.24 | 1.35 | 0.16 | 0.997 | Au 29% |
| 31 | 1.23 to 1.27 | 1.30 | 0.21 | 0.997 | Au 26% |
| 32 | 1.25 to 1.29 | 1.26 | 0.15 | 0.997 | Tl 25% |
| 33 | 1.28 to 1.32 | 1.30 | 0.18 | 0.996 | Tl 26% |
| 34 | 1.30 to 1.35 | 1.28 | 0.17 | 0.996 | Tl 25% |
| 35 | 1.32 to 1.38 | 1.28 | 0.20 | 0.996 | Tl 25% |
| 36 | 1.35 to 1.39 | 1.24 | 0.18 | 0.996 | Cs 24% |
| 37 | 1.37 to 1.41 | 1.26 | 0.21 | 0.996 | Au 24% |
| 38 | 1.40 to 1.44 | 1.34 | 0.18 | 0.996 | Au 24% |
| 39 | 1.43 to 1.48 | 1.29 | 0.18 | 0.996 | Au 23% |
| 40 | 1.45 to 1.51 | 1.33 | 0.18 | 0.995 | Rb 21% |
| 41 | 1.49 to 1.53 | 1.32 | 0.16 | 0.995 | Cs 27% |
| 42 | 1.51 to 1.56 | 1.30 | 0.18 | 0.995 | Cs 25% |
| 43 | 1.53 to 1.58 | 1.35 | 0.18 | 0.995 | Rb 26% |
| 44 | 1.56 to 1.61 | 1.43 | 0.18 | 0.995 | Rb 27% |
| 45 | 1.59 to 1.64 | 1.43 | 0.18 | 0.994 | Rb 28% |
| 46 | 1.61 to 1.65 | 1.51 | 0.15 | 0.994 | Rb 26% |
| 47 | 1.64 to 1.68 | 1.44 | 0.17 | 0.994 | Rb 29% |
| 48 | 1.67 to 1.71 | 1.47 | 0.17 | 0.994 | Rb 28% |
| 49 | 1.69 to 1.73 | 1.41 | 0.16 | 0.994 | Rb 31% |
| 50 | 1.72 to 1.78 | 1.35 | 0.16 | 0.994 | Rb 30% |
| 51 | 1.76 to 1.80 | 1.33 | 0.14 | 0.993 | Cs 26% |
| 52 | 1.78 to 1.84 | 1.28 | 0.14 | 0.993 | Cs 28% |
| 53 | 1.82 to 1.87 | 1.31 | 0.14 | 0.993 | Cs 27% |
| 54 | 1.85 to 1.90 | 1.34 | 0.15 | 0.993 | Cs 28% |
| 55 | 1.88 to 1.94 | 1.38 | 0.15 | 0.992 | Rb 28% |
| 56 | 1.91 to 1.98 | 1.35 | 0.13 | 0.992 | Rb 30% |
| 57 | 1.94 to 2.01 | 1.34 | 0.11 | 0.992 | Rb 27% |
| 58 | 1.98 to 2.04 | 1.38 | 0.11 | 0.991 | Cl 27% |
| 59 | 2.02 to 2.07 | 1.39 | 0.10 | 0.991 | Cl 34% |
| 60 | 2.06 to 2.12 | 1.32 | 0.15 | 0.991 | Rb 31% |
| 61 | 2.09 to 2.14 | 1.44 | 0.18 | 0.991 | Rb 30% |
| 62 | 2.12 to 2.18 | 1.44 | 0.17 | 0.990 | Rb 26% |
| 63 | 2.15 to 2.22 | 1.46 | 0.23 | 0.990 | Rb 28% |
| 64 | 2.20 to 2.25 | 1.60 | 0.37 | 0.989 | Cl 30% |
| 65 | 2.24 to 2.29 | 1.23 | 0.21 | 0.989 | Cl 31% |
| 66 | 2.28 to 2.35 | 1.27 | 0.22 | 0.989 | Cl 28% |
| 67 | 2.32 to 2.38 | 1.27 | 0.19 | 0.988 | Cl 30% |
| 68 | 2.35 to 2.43 | 1.22 | 0.17 | 0.988 | Cl 33% |
| 69 | 2.39 to 2.47 | 1.30 | 0.15 | 0.987 | Cl 35% |
| 70 | 2.45 to 2.50 | 1.19 | 0.20 | 0.987 | Cl 36% |
| 71 | 2.48 to 2.57 | 0.99 | 0.22 | 0.987 | Cl 39% |
| 72 | 2.51 to 2.59 | 1.04 | 0.20 | 0.986 | Cl 44% |
| 73 | 2.57 to 2.64 | 1.14 | 0.15 | 0.986 | Cl 50% |
| 74 | 2.61 to 2.68 | 1.24 | 0.20 | 0.985 | Cl 50% |
| 75 | 2.66 to 2.71 | 1.23 | 0.19 | 0.985 | Cl 49% |
| 76 | 2.69 to 2.74 | 1.16 | 0.14 | 0.984 | Cl 48% |
| 77 | 2.73 to 2.78 | 1.11 | 0.13 | 0.984 | Cl 45% |
| 78 | 2.76 to 2.80 | 1.20 | 0.17 | 0.984 | Cl 51% |
| 79 | 2.79 to 2.86 | 1.36 | 0.18 | 0.983 | Cl 53% |
| 80 | 2.82 to 2.90 | 1.17 | 0.14 | 0.983 | Cl 47% |
| 81 | 2.88 to 2.97 | 1.14 | 0.12 | 0.982 | Cl 49% |
| 82 | 2.93 to 3.00 | 1.36 | 0.17 | 0.981 | Cl 51% |
| 83 | 2.99 to 3.04 | 1.29 | 0.16 | 0.981 | Cl 54% |
| 84 | 3.04 to 3.08 | 1.64 | 0.45 | 0.980 | Cl 57% |
| 85 | 3.06 to 3.13 | 1.42 | 0.29 | 0.980 | Cl 53% |
| 86 | 3.11 to 3.17 | 1.40 | 0.16 | 0.979 | Cl 48% |
| 87 | 3.15 to 3.21 | 1.50 | 0.15 | 0.979 | Cl 53% |
| 88 | 3.21 to 3.25 | 1.37 | 0.17 | 0.978 | Cl 59% |
| 89 | 3.23 to 3.30 | 1.40 | 0.23 | 0.978 | Cl 51% |
| 90 | 3.26 to 3.34 | 1.49 | 0.17 | 0.977 | Cl 49% |
| 91 | 3.32 to 3.38 | 1.33 | 0.10 | 0.976 | Cl 48% |
| 92 | 3.40 to 3.46 | 1.37 | 0.14 | 0.975 | Cl 63% |
| 93 | 3.43 to 3.49 | 1.08 | 0.14 | 0.975 | Cl 52% |
| 94 | 3.50 to 3.54 | 1.08 | 0.08 | 0.974 | Cl 57% |
| 95 | 3.51 to 3.58 | 1.16 | 0.13 | 0.974 | Cl 53% |
| 96 | 3.57 to 3.64 | 1.11 | 0.16 | 0.973 | Cl 48% |
| 97 | 3.61 to 3.66 | 1.03 | 0.15 | 0.972 | Cl 48% |
| 98 | 3.66 to 3.71 | 1.24 | 0.13 | 0.972 | Cl 59% |
| 99 | 3.69 to 3.75 | 1.00 | 0.10 | 0.971 | Cl 61% |
| 100 | 3.73 to 3.79 | 1.01 | 0.11 | 0.970 | Cl 61% |
| 101 | 3.77 to 3.83 | 1.01 | 0.08 | 0.970 | Cl 67% |
| 102 | 3.81 to 3.86 | 0.93 | 0.11 | 0.969 | Cl 60% |
| 103 | 3.87 to 3.92 | 1.06 | 0.12 | 0.968 | Cl 58% |
| 104 | 3.90 to 3.97 | 1.11 | 0.13 | 0.968 | Cl 54% |
| 105 | 3.93 to 3.99 | 1.02 | 0.14 | 0.967 | Cl 57% |
| 106 | 3.99 to 4.04 | 1.08 | 0.14 | 0.966 | Cl 59% |
| 107 | 4.04 to 4.09 | 1.03 | 0.11 | 0.966 | Cl 59% |
| 108 | 4.07 to 4.13 | 1.11 | 0.12 | 0.965 | Cl 63% |
| 109 | 4.12 to 4.15 | 1.26 | 0.12 | 0.964 | Cl 70% |
| 110 | 4.14 to 4.17 | 1.29 | 0.11 | 0.964 | Cl 72% |
| 111 | 4.16 to 4.20 | 1.20 | 0.12 | 0.964 | Cl 67% |
| 112 | 4.19 to 4.22 | 1.17 | 0.09 | 0.963 | Cl 66% |
| 113 | 4.23 to 4.30 | 1.22 | 0.10 | 0.962 | Cl 62% |
| 114 | 4.29 to 4.33 | 1.31 | 0.08 | 0.961 | Cl 70% |
| 115 | 4.32 to 4.39 | 1.21 | 0.06 | 0.960 | Cl 59% |
| 116 | 4.40 to 4.45 | 1.30 | 0.08 | 0.959 | Cl 58% |
| 117 | 4.46 to 4.49 | 1.15 | 0.08 | 0.958 | Cl 61% |
| 118 | 4.49 to 4.53 | 1.26 | 0.10 | 0.958 | Cl 65% |
| 119 | 4.51 to 4.56 | 1.27 | 0.10 | 0.957 | Cl 63% |
| 120 | 4.54 to 4.60 | 1.23 | 0.12 | 0.957 | Cl 65% |
| 121 | 4.60 to 4.64 | 1.06 | 0.09 | 0.956 | Cl 61% |
| 122 | 4.64 to 4.68 | 1.12 | 0.11 | 0.955 | Cl 49% |
| 123 | 4.67 to 4.71 | 1.05 | 0.10 | 0.954 | Cl 49% |
| 124 | 4.72 to 4.77 | 0.65 | 0.08 | 0.953 | F 44% |
| 125 | 4.79 to 4.88 | 1.18 | 0.11 | 0.951 | Cl 40% |
| 126 | 4.88 to 4.93 | 0.78 | 0.13 | 0.950 | F 46% |
| 127 | 4.98 to 5.04 | 0.84 | 0.12 | 0.948 | K 39% |
| 128 | 5.05 to 5.14 | 0.55 | 0.14 | 0.947 | F 44% |
| 129 | 5.24 to 5.29 | 0.35 | 0.27 | 0.943 | F 59% |
| 130 | 5.29 to 5.32 | 0.35 | 0.26 | 0.942 | F 50% |
| 131 | 5.32 to 5.45 | −0.13 | 0.14 | 0.940 | F 47% |
| 132 | 5.48 to 5.55 | 0.85 | 0.13 | 0.938 | K 34% |
| 133 | 5.67 to 5.74 | 0.52 | 0.12 | 0.934 | F 64% |
| 134 | 5.73 to 5.85 | 0.59 | 0.13 | 0.931 | F 59% |
| 135 | 5.92 to 6.06 | 0.49 | 0.02 | 0.927 | F 67% |
| 136 | 6.07 to 6.22 | 0.55 | 0.02 | 0.923 | F 61% |
| 137 | 6.24 to 6.29 | 0.72 | 0.03 | 0.920 | F 86% |
| 138 | 6.42 to 6.46 | 0.79 | 0.02 | 0.916 | F 82% |
| 139 | 6.63 to 6.67 | 0.88 | 0.04 | 0.911 | F 84% |
| 140 | 6.77 to 6.85 | 0.88 | 0.13 | 0.907 | F 86% |
| 141 | 6.89 to 7.01 | 0.98 | 0.11 | 0.903 | F 79% |
| 142 | 7.11 to 7.24 | 0.44 | 0.11 | 0.897 | F 91% |
| 143 | 7.27 to 7.50 | 0.59 | 0.09 | 0.891 | F 88% |
| 144 | 7.59 to 7.87 | 0.73 | 0.07 | 0.882 | F 84% |
| 145 | 7.91 to 8.00 | 1.19 | 0.08 | 0.876 | F 85% |
| 146 | 8.24 to 8.38 | 0.81 | 0.05 | 0.865 | F 88% |
| 147 | 8.33 to 8.52 | 0.82 | 0.05 | 0.862 | F 86% |
| 148 | 9.03 to 9.14 | 0.66 | 0.09 | 0.841 | F 88% |
| 149 | 9.14 to 9.28 | 0.36 | 0.09 | 0.838 | F 85% |
| 150 | 9.45 to 9.48 | 0.03 | 0.01 | 0.829 | Cl 96% |
| 151 | 9.56 to 9.57 | −0.18 | 0.01 | 0.826 | Cl 99% |
| 152 | 9.66 to 9.67 | 0.06 | 0.00 | 0.822 | Cl 97% |
| 153 | 9.73 to 9.74 | 0.18 | 0.00 | 0.820 | Cl 99% |
| 154 | 9.76 to 9.78 | 0.14 | 0.00 | 0.819 | Cl 95% |
| 155 | 10.17 to 10.20 | 0.19 | 0.04 | 0.805 | Cl 93% |
| 156 | 10.20 to 10.22 | 0.05 | 0.04 | 0.805 | Cl 78% |
| 157 | 10.22 to 10.27 | 0.03 | 0.02 | 0.803 | Cl 72% |
| 158 | 10.35 to 10.40 | 0.10 | 0.01 | 0.799 | Cl 71% |
| 159 | 10.41 to 10.46 | 0.18 | 0.01 | 0.797 | Cl 66% |
| 160 | 10.47 to 10.53 | 0.24 | 0.01 | 0.795 | Cl 74% |
| 161 | 10.60 to 10.76 | 0.27 | 0.01 | 0.789 | F 68% |
| 162 | 10.86 to 10.93 | 0.28 | 0.00 | 0.781 | Cl 74% |

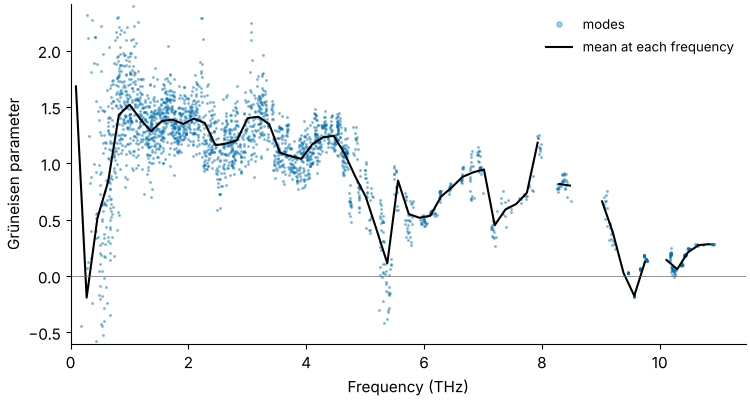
The volume Grüneisen parameters of 2,500 modes of ordering F1-176 picked at random from the mesh, of which 26 lie outside the plot. A positive one softens as the crystal swells. Modes with a negative one hold 2.5% of the heat capacity at 300 K.

#### Expansion to first order

Warming at a fixed cell builds up a thermal pressure, positive in compression, whose slope with temperature is Σ c·γᵢ/V over the modes, where c is a mode's heat capacity. Letting the cell yield turns that into α = S·Σ c·γ/V. At 300 K, Cv = 2.8775 k per atom and V = 29.071 Å³ per atom, so Cv/V = 1.3666 MPa/K.

| Direction | γ, weighted by heat capacity | Thermal pressure's slope (MPa/K) | α (10⁻⁶/K) |
| --- | --- | --- | --- |
| xx | 1.196 | 1.634 | 61.65 |
| yy | 1.055 | 1.441 | 42.74 |
| zz | 0.969 | 1.325 | 18.64 |
| yz | 0.090 | 0.123 | 28.55 |
| xz | 0.074 | 0.101 | −18.42 |
| xy | 0.147 | 0.200 | 71.81 |

The first three add up to a volume coefficient of 123.0×10⁻⁶/K, and the shears are engineering strains. The tensor's principal values are −0.2, 33.9, 89.4×10⁻⁶/K. Zero-point motion alone swells the static cell by 0.79% in volume. The heat capacity at constant pressure adds T·V·α·C·α, which is 0.1283 k per atom at 300 K.

| T (K) | γ = αBV/Cv | α along a (10⁻⁶/K) | along b | along c | α volume | Volume over the static one (%) | Cp (J/(K mol of atoms)) |
| --- | --- | --- | --- | --- | --- | --- | --- |
| 30 | 1.400 | 38.27 | 18.42 | 18.61 | 53.89 | 0.863 | 8.307 |
| 40 | 1.360 | 45.16 | 23.01 | 23.58 | 68.57 | 0.925 | 10.890 |
| 50 | 1.326 | 49.69 | 26.88 | 27.48 | 79.82 | 0.999 | 13.027 |
| 75 | 1.259 | 55.54 | 33.66 | 33.94 | 97.67 | 1.224 | 16.851 |
| 100 | 1.213 | 58.09 | 37.46 | 37.63 | 107.21 | 1.481 | 19.288 |
| 125 | 1.180 | 59.42 | 39.62 | 39.89 | 112.75 | 1.757 | 20.924 |
| 150 | 1.157 | 60.22 | 40.93 | 41.36 | 116.18 | 2.043 | 22.068 |
| 200 | 1.129 | 61.07 | 42.33 | 43.04 | 120.00 | 2.635 | 23.523 |
| 250 | 1.114 | 61.50 | 43.01 | 43.92 | 121.93 | 3.240 | 24.397 |
| 300 | 1.106 | 61.74 | 43.38 | 44.43 | 123.03 | 3.853 | 24.991 |
| 350 | 1.100 | 61.89 | 43.62 | 44.75 | 123.72 | 4.470 | 25.437 |

Under 30 K the mesh is too coarse for the few modes that count. By 400 K the strain from warming has passed 1.7% in the mean or 3% in one direction, and a theory of first order gives no value.

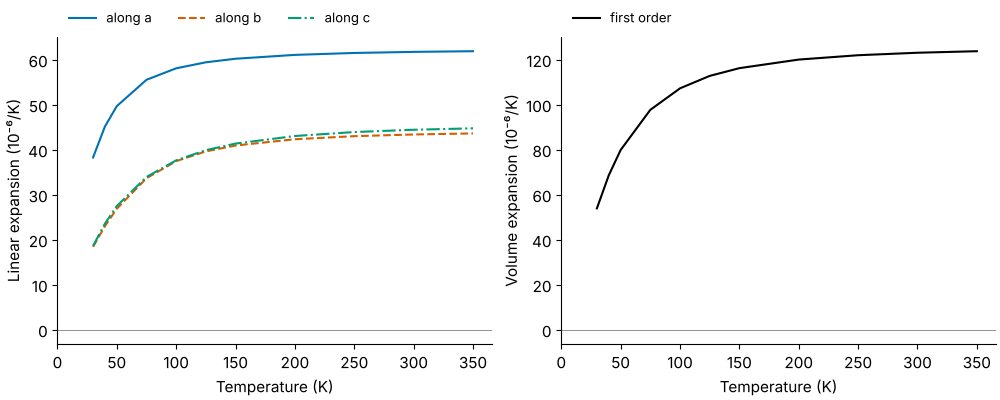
The coefficients of thermal expansion of ordering F1-176, along the conventional cell's axes to first order (left) and of its volume (right). The first-order curves end before the strain from warming passes 1.7% in the mean or 3% in one direction.

#### The quasi-harmonic approximation over volume

At each of these volumes the cell's shape and the atoms were relaxed in the static potential, and the phonons were calculated again. Energies are in meV per atom, the static one being measured from the static minimum.

| Change (%) | Volume (Å³/atom) | Static energy | Static pressure (GPa) | Lowest mode (THz) | Mean (THz) | Phonons' free energy at 0 K | 300 K | 600 K | 900 K | In the fit |
| --- | --- | --- | --- | --- | --- | --- | --- | --- | --- | --- |
| −3.5 | 28.054 | 1.52 | 0.506 | 0.09 | 3.737 | 23.18 | −60.41 | −230.95 | −441.48 | no |
| −2.0 | 28.490 | 0.47 | 0.269 | 0.08 | 3.688 | 22.88 | −61.84 | −233.75 | −445.68 | no |
| −1.0 | 28.781 | 0.11 | 0.129 | 0.08 | 3.658 | 22.69 | −62.77 | −235.59 | −448.43 | no |
| 0.0 | 29.071 | 0.00 | 0.000 | 0.08 | 3.628 | 22.51 | −63.66 | −237.34 | −451.04 | no |
| 1.0 | 29.362 | 0.11 | −0.118 | 0.19i | 3.599 | 22.32 | −63.97 | −237.60 | −451.13 | no |
| 2.0 | 29.653 | 0.42 | −0.229 | 0.08 | 3.575 | 22.18 | −65.21 | −240.38 | −455.59 | no |
| 3.5 | 30.089 | 1.25 | −0.380 | 0.08 | 3.536 | 21.94 | −66.45 | −242.83 | −459.26 | no |
| 5.0 | 30.525 | 2.48 | −0.516 | 0.07 | 3.498 | 21.70 | −67.69 | −245.27 | −462.90 | no |
| 7.0 | 31.106 | 4.63 | −0.665 | 0.06 | 3.456 | 21.44 | −68.97 | −247.79 | −466.67 | no |
| 9.5 | 31.833 | 8.00 | −0.821 | 0.07 | 3.409 | 21.15 | −70.27 | −250.36 | −470.51 | no |

Modes that are imaginary or under 0.1 THz are left out of the sums, and take their entropy with them. So the fit uses the longest run of volumes round the static one in which a real lowest mode keeps a third of its frequency, the share that is left out changes by under 0.05%, the cell relaxed, and the results lie on smooth curves.

Fewer than five volumes remain, or the least free energy lies outside them even at 0 K, so this route gives no value.

#### Error bars

The first-order calculation was repeated with a supercell of 648 atoms, a mesh of 6×4×6 and strains of ±1.0%. Its lowest mode is 0.11 THz. At 300 K the two runs give the following.

| Run | α along a (10⁻⁶/K) | along b | along c | α volume | γ = αBV/Cv | Static B (GPa) | Cp (J/(K mol of atoms)) | Entropy (J/(K mol of atoms)) |
| --- | --- | --- | --- | --- | --- | --- | --- | --- |
| Main | 61.74 | 43.38 | 44.43 | 123.03 | 1.11 | 12.28 | 24.99 | 46.49 |
| Repeated | 61.91 | 36.44 | 41.48 | 118.66 | 1.07 | 12.34 | 24.90 | 46.52 |

The potential was tested against r²SCAN+rVV10 in a cell of 54 atoms of ordering F1-176, at rest and with every atom moved at random by about 0.06 Å along each axis, one way and then the opposite way. The part of the forces that changes sign is harmonic, and the part that keeps its sign is anharmonic.

| Part | DFT's rms force (eV/Å) | The potential's over DFT's, by least squares | Rms miss |
| --- | --- | --- | --- |
| Harmonic | 0.2982 | 1.00 | 4% |
| Anharmonic | 0.0749 | 0.99 | 4% |

Scaling each set of constants to match DFT gives a further row. The expansion goes as the cubic constants over the square of the harmonic ones, γ as their plain ratio, B as the harmonic ones, and the entropy as −1.5R times their logarithm.

| Value | Source | Arithmetic | Change |
| --- | --- | --- | --- |
| Volume expansion, first order (10⁻⁶/K) | supercell, mesh and strain | 118.66 − 123.03 | −4.37 |
| Volume expansion, first order (10⁻⁶/K) | the overall force ratio to DFT | 123.03 × (1.00²/0.99 − 1) | 1.24 |
| Grüneisen parameter, αBV/Cv | supercell, mesh and strain | 1.07 − 1.11 | −0.04 |
| Grüneisen parameter, αBV/Cv | the overall force ratio to DFT | 1.11 × (1.00/0.99 − 1) | 0.01 |
| Cp (J/(K mol of atoms)) | supercell, mesh and strain | 24.90 − 24.99 | −0.09 |
| Cp (J/(K mol of atoms)) | the expansion's bar | 2 × 4.54/123.39 × 1.07, which is Cp − Cv; 123.39 is the sum of the principal expansions without their signs | 0.08 |
| Vibrational entropy (J/(K mol of atoms)) | supercell, mesh and strain | 46.52 − 46.49 | 0.03 |
| Vibrational entropy (J/(K mol of atoms)) | the overall force ratio to DFT | 1.5R × ln 1.00 | 0.00 |
| Static bulk modulus (GPa) | supercell, mesh and strain | 12.34 − 12.28 | 0.06 |
| Static bulk modulus (GPa) | the overall force ratio to DFT | 12.28 × (1/1.00 − 1) | 0.00 |

A value's bar is the root of the sum of the squares of its changes, and at least one in the last place that is printed.

### Ordering F1-1

The ordering (P1, 54 atoms) was taken from DFT and relaxed again in the learned potential, since phonons need a structure at rest in the forces that are used. Its volume went from 28.840 to 29.106 Å³ per atom, a change of 0.9%, and the furthest that an atom moved within the cell was 0.148 Å. The conventional cell is then a = 11.695, b = 12.510 and c = 12.937 Å, with α = 116.3°, β = 109.9° and γ = 89.7°.

The force constants come from moving each of the 54 atoms of the primitive cell by ±0.02 Å along three axes, in a supercell of 1620 atoms whose shortest repeat is 37.9 Å. On a mesh of 6×6×6 wave vectors, which avoids Γ, the frequencies reach 10.96 THz and average 3.64 THz. The lowest is 0.08 THz, so none is imaginary.

The mesh's modes are spread as follows, per atom of the crystal. Each mode is divided among the elements by their shares of its kinetic energy.

| Frequency (THz) | All | F | Cl | K | Rb | Cs | Au | Tl |
| --- | --- | --- | --- | --- | --- | --- | --- | --- |
| 0.00 to 0.37 | 0.0141 | 0.0005 | 0.0020 | 0.0006 | 0.0015 | 0.0021 | 0.0038 | 0.0035 |
| 0.37 to 0.73 | 0.1758 | 0.0044 | 0.0281 | 0.0039 | 0.0113 | 0.0221 | 0.0592 | 0.0466 |
| 0.73 to 1.10 | 0.2641 | 0.0063 | 0.0350 | 0.0046 | 0.0222 | 0.0381 | 0.0810 | 0.0768 |
| 1.10 to 1.46 | 0.2632 | 0.0078 | 0.0299 | 0.0085 | 0.0299 | 0.0622 | 0.0644 | 0.0606 |
| 1.46 to 1.83 | 0.2274 | 0.0076 | 0.0262 | 0.0117 | 0.0524 | 0.0559 | 0.0368 | 0.0368 |
| 1.83 to 2.19 | 0.2097 | 0.0068 | 0.0374 | 0.0173 | 0.0669 | 0.0376 | 0.0264 | 0.0173 |
| 2.19 to 2.56 | 0.1636 | 0.0054 | 0.0584 | 0.0190 | 0.0402 | 0.0216 | 0.0088 | 0.0101 |
| 2.56 to 2.92 | 0.1788 | 0.0072 | 0.0976 | 0.0190 | 0.0298 | 0.0137 | 0.0062 | 0.0053 |
| 2.92 to 3.29 | 0.1492 | 0.0097 | 0.0814 | 0.0232 | 0.0201 | 0.0079 | 0.0044 | 0.0025 |
| 3.29 to 3.65 | 0.1540 | 0.0188 | 0.0820 | 0.0252 | 0.0154 | 0.0057 | 0.0045 | 0.0023 |
| 3.65 to 4.02 | 0.1590 | 0.0252 | 0.0932 | 0.0191 | 0.0105 | 0.0047 | 0.0047 | 0.0015 |
| 4.02 to 4.39 | 0.1847 | 0.0288 | 0.1097 | 0.0269 | 0.0114 | 0.0029 | 0.0035 | 0.0016 |
| 4.39 to 4.75 | 0.1526 | 0.0333 | 0.0833 | 0.0200 | 0.0110 | 0.0016 | 0.0016 | 0.0017 |
| 4.75 to 5.12 | 0.0590 | 0.0241 | 0.0200 | 0.0095 | 0.0036 | 0.0005 | 0.0002 | 0.0012 |
| 5.12 to 5.48 | 0.0710 | 0.0308 | 0.0135 | 0.0227 | 0.0029 | 0.0002 | 0.0001 | 0.0008 |
| 5.48 to 5.85 | 0.0424 | 0.0256 | 0.0018 | 0.0130 | 0.0009 | 0.0003 | 0.0000 | 0.0008 |
| 5.85 to 6.21 | 0.0352 | 0.0225 | 0.0016 | 0.0099 | 0.0004 | 0.0002 | 0.0000 | 0.0005 |
| 6.21 to 6.58 | 0.0569 | 0.0449 | 0.0016 | 0.0082 | 0.0005 | 0.0002 | 0.0000 | 0.0015 |
| 6.58 to 6.94 | 0.0137 | 0.0113 | 0.0002 | 0.0018 | 0.0002 | 0.0000 | 0.0000 | 0.0002 |
| 6.94 to 7.31 | 0.0355 | 0.0304 | 0.0010 | 0.0030 | 0.0001 | 0.0001 | 0.0000 | 0.0009 |
| 7.31 to 7.67 | 0.0436 | 0.0363 | 0.0006 | 0.0052 | 0.0005 | 0.0001 | 0.0000 | 0.0008 |
| 7.67 to 8.04 | 0.0314 | 0.0270 | 0.0006 | 0.0019 | 0.0011 | 0.0000 | 0.0000 | 0.0007 |
| 8.04 to 8.41 | 0.0369 | 0.0325 | 0.0008 | 0.0019 | 0.0003 | 0.0000 | 0.0001 | 0.0013 |
| 8.41 to 8.77 | 0.0009 | 0.0007 | 0.0000 | 0.0000 | 0.0000 | 0.0000 | 0.0000 | 0.0000 |
| 8.77 to 9.14 | 0.0185 | 0.0165 | 0.0007 | 0.0003 | 0.0001 | 0.0000 | 0.0001 | 0.0009 |
| 9.14 to 9.50 | 0.0370 | 0.0156 | 0.0200 | 0.0008 | 0.0000 | 0.0000 | 0.0001 | 0.0006 |
| 9.50 to 9.87 | 0.0741 | 0.0022 | 0.0715 | 0.0001 | 0.0000 | 0.0000 | 0.0003 | 0.0001 |
| 9.87 to 10.23 | 0.0259 | 0.0006 | 0.0231 | 0.0000 | 0.0000 | 0.0000 | 0.0021 | 0.0000 |
| 10.23 to 10.60 | 0.0881 | 0.0098 | 0.0588 | 0.0002 | 0.0000 | 0.0000 | 0.0189 | 0.0005 |
| 10.60 to 10.96 | 0.0341 | 0.0074 | 0.0199 | 0.0001 | 0.0000 | 0.0000 | 0.0062 | 0.0004 |

#### Heat capacity and entropy

With x = hν/kT, a mode adds k·x²eˣ/(eˣ − 1)² to the heat capacity, k[x/(eˣ − 1) − ln(1 − e⁻ˣ)] to the entropy, and hν/2 + kT ln(1 − e⁻ˣ) to the free energy. These are averaged over the mesh, and given per atom. The mean square frequency is 20.71 THz², which corresponds to a Debye temperature of (h/k)·√(5⟨ν²⟩/3) = 282 K.

| T (K) | Free energy (meV) | Energy (meV) | Entropy (k) | Cv (k) | Cv (J/(g K)) |
| --- | --- | --- | --- | --- | --- |
| 0 | 22.58 | 22.58 | 0.0000 | 0.0000 | 0.0000 |
| 30 | 21.95 | 23.69 | 0.6749 | 0.9901 | 0.1014 |
| 40 | 21.22 | 24.68 | 1.0035 | 1.2997 | 0.1331 |
| 50 | 20.22 | 25.91 | 1.3218 | 1.5538 | 0.1591 |
| 75 | 16.57 | 29.79 | 2.0442 | 2.0029 | 0.2051 |
| 100 | 11.49 | 34.43 | 2.6619 | 2.2840 | 0.2338 |
| 125 | 5.17 | 39.56 | 3.1928 | 2.4689 | 0.2528 |
| 150 | −2.22 | 45.02 | 3.6548 | 2.5948 | 0.2656 |
| 200 | −19.69 | 56.56 | 4.4244 | 2.7464 | 0.2812 |
| 250 | −40.14 | 68.59 | 5.0469 | 2.8285 | 0.2896 |
| 300 | −63.03 | 80.89 | 5.5672 | 2.8771 | 0.2945 |
| 350 | −88.00 | 93.36 | 6.0132 | 2.9078 | 0.2977 |
| 400 | −114.77 | 105.93 | 6.4029 | 2.9285 | 0.2998 |
| 450 | −143.12 | 118.58 | 6.7487 | 2.9430 | 0.3013 |
| 500 | −172.88 | 131.29 | 7.0594 | 2.9535 | 0.3024 |
| 600 | −236.10 | 156.80 | 7.5992 | 2.9674 | 0.3038 |
| 700 | −303.61 | 182.41 | 8.0573 | 2.9758 | 0.3047 |
| 800 | −374.80 | 208.08 | 8.4551 | 2.9814 | 0.3052 |
| 900 | −449.20 | 233.79 | 8.8065 | 2.9852 | 0.3056 |
| 1000 | −526.47 | 259.53 | 9.1211 | 2.9880 | 0.3059 |

#### Stiffness

The cell was strained by ±0.6% in each of the six Voigt directions, with shears as engineering strains, and its atoms were relaxed each time. x, y and z are the Cartesian axes in which the conventional cell's unit vectors are a = (−1.000, 0.000, 0.000), b = (−0.006, −1.000, 0.000), c = (0.340, 0.441, 0.831). Stresses are in GPa, and positive in tension.

| Strain | xx | yy | zz | yz | xz | xy | Energy (meV/atom) | Largest shift (Å) |
| --- | --- | --- | --- | --- | --- | --- | --- | --- |
| +xx | 0.121 | 0.053 | 0.069 | −0.002 | 0.011 | −0.003 | 0.068 | 0.026 |
| −xx | −0.126 | −0.056 | −0.072 | 0.003 | −0.011 | 0.003 | 0.070 | 0.027 |
| +yy | 0.053 | 0.124 | 0.057 | −0.001 | 0.004 | −0.003 | 0.070 | 0.023 |
| −yy | −0.056 | −0.129 | −0.059 | 0.000 | −0.003 | 0.002 | 0.071 | 0.023 |
| +zz | 0.068 | 0.057 | 0.134 | −0.006 | 0.014 | −0.004 | 0.075 | 0.031 |
| −zz | −0.073 | −0.059 | −0.139 | 0.006 | −0.015 | 0.004 | 0.077 | 0.034 |
| +yz | −0.003 | −0.001 | −0.006 | 0.029 | −0.001 | 0.002 | 0.017 | 0.018 |
| −yz | 0.002 | 0.001 | 0.006 | −0.029 | 0.001 | −0.002 | 0.017 | 0.018 |
| +xz | 0.011 | 0.003 | 0.014 | −0.001 | 0.036 | 0.002 | 0.021 | 0.018 |
| −xz | −0.012 | −0.004 | −0.014 | 0.001 | −0.035 | −0.002 | 0.021 | 0.018 |
| +xy | −0.004 | −0.003 | −0.004 | 0.002 | 0.002 | 0.032 | 0.019 | 0.019 |
| −xy | 0.003 | 0.003 | 0.004 | −0.002 | −0.001 | −0.032 | 0.019 | 0.018 |

Each column of the stiffness is the difference between two such stresses over 0.012. So C₁₁ = (0.121 − (−0.126))/0.012 = 20.6 GPa. Making the matrix symmetric and giving it the relaxed structure's symmetry changes no entry by more than 0.1 GPa.

| C (GPa) | xx | yy | zz | yz | xz | xy |
| --- | --- | --- | --- | --- | --- | --- |
| xx | 20.6 | 9.0 | 11.8 | −0.4 | 1.9 | −0.5 |
| yy | 9.0 | 21.1 | 9.6 | −0.1 | 0.6 | −0.5 |
| zz | 11.8 | 9.6 | 22.8 | −1.0 | 2.4 | −0.7 |
| yz | −0.4 | −0.1 | −1.0 | 4.8 | −0.1 | 0.4 |
| xz | 1.9 | 0.6 | 2.4 | −0.1 | 5.9 | 0.3 |
| xy | −0.5 | −0.5 | −0.7 | 0.4 | 0.3 | 5.3 |

Its least eigenvalue is 4.5 GPa, so it resists every strain. Its inverse is the compliance S, and one over the sum of S's upper left nine entries is the static bulk modulus under even pressure, 13.3 GPa.

#### Grüneisen parameters

The force constants were calculated again in each of the twelve strained cells. A mode with eigenvector e and angular frequency ω then has γᵢ = −⟨e|∂D/∂εᵢ|e⟩/(2ω²) = −∂ln ω/∂εᵢ, where D is the dynamical matrix, and its volume parameter is the mean of γ along x, y and z. The optical modes at Γ are these. Modes within 0.005 THz share their mean. No separate long-range electric term is added to the phonons, so the splitting of longitudinal from transverse optical modes is missing at Γ and rough near it.

| Mode | THz | Mostly | γ xx | γ yy | γ zz | γ volume |
| --- | --- | --- | --- | --- | --- | --- |
| 4 | 0.51 | Tl 51% | 3.68 | 1.52 | −3.01 | 0.73 |
| 5 | 0.55 | Au 43% | 1.11 | 3.31 | 0.49 | 1.64 |
| 6 | 0.59 | Au 41% | 2.09 | 2.80 | 0.11 | 1.66 |
| 7 | 0.64 | Au 39% | 2.85 | 3.54 | 0.87 | 2.42 |
| 8 | 0.65 | Au 49% | 0.46 | 1.81 | 1.49 | 1.25 |
| 9 | 0.71 | Tl 32% | 0.29 | 0.07 | −0.28 | 0.03 |
| 10 | 0.74 | Tl 35% | 2.06 | 0.46 | 0.04 | 0.85 |
| 11 | 0.76 | Tl 43% | 1.66 | 1.26 | 1.78 | 1.57 |
| 12 | 0.80 | Tl 39% | 1.54 | 0.88 | 2.21 | 1.54 |
| 13 | 0.82 | Cs 31% | 1.22 | 0.98 | 0.51 | 0.90 |
| 14 | 0.86 | Au 43% | 1.42 | 1.01 | 1.36 | 1.27 |
| 15 | 0.87 | Au 29% | 1.37 | 1.51 | −0.19 | 0.90 |
| 16 | 0.88 | Tl 34% | 1.10 | 1.66 | 0.43 | 1.06 |
| 17 | 0.90 | Tl 32% | 1.39 | 0.56 | 0.00 | 0.65 |
| 18 | 0.94 | Au 32% | 1.15 | 1.98 | 0.32 | 1.15 |
| 19 | 0.95 | Au 36% | 2.07 | 1.09 | 1.60 | 1.59 |
| 20 | 0.96 | Tl 41% | 1.27 | 1.29 | 0.93 | 1.16 |
| 21 | 0.99 | Tl 41% | 1.87 | 0.93 | 0.84 | 1.21 |
| 22 | 1.00 | Au 39% | 1.38 | 1.71 | 0.56 | 1.22 |
| 23 | 1.03 | Au 34% | 2.00 | 1.01 | 0.95 | 1.32 |
| 24 | 1.06 | Au 35% | 1.08 | 0.84 | 1.54 | 1.15 |
| 25 | 1.08 | Tl 32% | 1.21 | 1.20 | 1.35 | 1.26 |
| 26 | 1.13 | Au 29% | 1.84 | 1.24 | 1.00 | 1.36 |
| 27 | 1.14 | Tl 28% | 1.82 | 1.05 | 1.56 | 1.48 |
| 28 | 1.15 | Au 44% | 1.79 | 0.57 | 1.32 | 1.23 |
| 29 | 1.19 | Au 26% | 2.44 | 1.44 | 1.53 | 1.80 |
| 30 | 1.20 | Tl 50% | 2.06 | 1.14 | 1.31 | 1.50 |
| 31 | 1.26 | Cs 37% | 1.80 | 0.86 | 1.16 | 1.27 |
| 32 | 1.29 | Tl 25% | 1.18 | 1.11 | 1.15 | 1.15 |
| 33 | 1.31 | Cs 34% | 1.36 | 2.38 | 0.63 | 1.46 |
| 34 | 1.33 | Au 31% | 1.82 | 1.58 | 1.36 | 1.59 |
| 35 | 1.35 | Cs 31% | 2.01 | 1.08 | 0.47 | 1.19 |
| 36 | 1.38 | Au 36% | 1.04 | 0.44 | 0.58 | 0.69 |
| 37 | 1.40 | Cs 28% | 1.45 | 0.80 | 1.01 | 1.09 |
| 38 | 1.44 | Rb 30% | 1.95 | 1.50 | 1.57 | 1.67 |
| 39 | 1.45 | Cs 22% | 1.88 | 1.06 | 0.73 | 1.22 |
| 40 | 1.47 | Cs 31% | 1.55 | 1.25 | 1.37 | 1.39 |
| 41 | 1.49 | Au 26% | 2.11 | 0.85 | 1.83 | 1.60 |
| 42 | 1.54 | Tl 40% | 1.24 | 1.26 | 0.98 | 1.16 |
| 43 | 1.54 | Cs 27% | 1.24 | 1.26 | 0.98 | 1.16 |
| 44 | 1.60 | Cs 25% | 1.69 | 1.13 | 1.07 | 1.30 |
| 45 | 1.61 | Tl 27% | 1.50 | 1.01 | 0.89 | 1.13 |
| 46 | 1.66 | Au 26% | 1.20 | 0.79 | 1.10 | 1.03 |
| 47 | 1.68 | Cs 29% | 1.41 | 0.80 | 1.03 | 1.08 |
| 48 | 1.70 | Cs 31% | 2.02 | 0.65 | 1.22 | 1.30 |
| 49 | 1.73 | Cs 36% | 1.59 | 1.74 | 0.88 | 1.41 |
| 50 | 1.79 | Cs 31% | 1.76 | 0.88 | 1.28 | 1.31 |
| 51 | 1.81 | Rb 44% | 1.43 | 1.00 | 0.99 | 1.14 |
| 52 | 1.85 | Cs 30% | 1.49 | 1.13 | 0.61 | 1.07 |
| 53 | 1.88 | Au 28% | 1.93 | 1.21 | 1.52 | 1.55 |
| 54 | 1.91 | Au 29% | 1.19 | 1.95 | 1.46 | 1.53 |
| 55 | 1.93 | Rb 35% | 1.83 | 1.76 | 1.36 | 1.65 |
| 56 | 1.95 | Rb 36% | 1.60 | 1.16 | 1.45 | 1.40 |
| 57 | 1.98 | Rb 37% | 1.63 | 1.63 | 1.14 | 1.47 |
| 58 | 2.03 | Rb 43% | 1.72 | 1.42 | 1.01 | 1.38 |
| 59 | 2.06 | Cs 38% | 1.33 | 1.34 | 0.82 | 1.16 |
| 60 | 2.10 | Rb 42% | 1.52 | 1.79 | 0.88 | 1.39 |
| 61 | 2.15 | Rb 49% | 1.65 | 1.15 | 0.97 | 1.26 |
| 62 | 2.17 | Rb 34% | 1.59 | 1.81 | 0.70 | 1.36 |
| 63 | 2.20 | Rb 39% | 2.20 | 0.32 | −0.03 | 0.83 |
| 64 | 2.25 | Rb 37% | 0.86 | 1.15 | 0.67 | 0.89 |
| 65 | 2.26 | Cl 36% | 1.09 | 0.82 | 0.75 | 0.89 |
| 66 | 2.32 | Cl 48% | 2.55 | 0.48 | 0.36 | 1.13 |
| 67 | 2.33 | Cl 40% | 2.06 | 0.48 | 1.68 | 1.40 |
| 68 | 2.38 | Rb 33% | 1.63 | 1.69 | 1.21 | 1.51 |
| 69 | 2.43 | Cl 40% | 2.04 | 0.66 | 0.98 | 1.22 |
| 70 | 2.48 | Cl 54% | 1.31 | 1.32 | 1.54 | 1.39 |
| 71 | 2.52 | Rb 34% | 1.62 | 1.02 | 1.24 | 1.29 |
| 72 | 2.58 | Rb 36% | 1.28 | 1.45 | 0.86 | 1.20 |
| 73 | 2.58 | Cl 66% | 1.35 | 1.54 | 1.68 | 1.52 |
| 74 | 2.64 | Cl 37% | 1.63 | 1.47 | 0.93 | 1.34 |
| 75 | 2.73 | Cl 53% | 1.80 | 1.84 | 0.93 | 1.52 |
| 76 | 2.76 | Cl 75% | 2.24 | 1.63 | 2.67 | 2.18 |
| 77 | 2.78 | Cl 70% | 1.81 | 2.80 | 1.27 | 1.96 |
| 78 | 2.83 | Cl 61% | 2.19 | 1.41 | 2.54 | 2.04 |
| 79 | 2.83 | Cl 63% | 1.53 | 1.45 | 1.17 | 1.38 |
| 80 | 2.84 | Cl 43% | 1.23 | 1.29 | 1.42 | 1.31 |
| 81 | 2.92 | Cl 52% | 1.61 | 1.52 | 1.62 | 1.58 |
| 82 | 2.94 | Cl 51% | 1.20 | 1.65 | 1.26 | 1.37 |
| 83 | 2.97 | Cl 59% | 1.97 | 1.47 | 1.04 | 1.49 |
| 84 | 3.02 | Cl 64% | 2.67 | 0.77 | 2.01 | 1.82 |
| 85 | 3.05 | Cl 54% | 2.15 | 1.59 | 1.95 | 1.90 |
| 86 | 3.09 | Cl 47% | 1.34 | 0.60 | 1.35 | 1.10 |
| 87 | 3.12 | Cl 48% | 2.04 | 1.35 | 2.15 | 1.85 |
| 88 | 3.18 | Cl 63% | 2.32 | 1.10 | 1.96 | 1.79 |
| 89 | 3.27 | K 38% | 1.27 | 1.10 | 1.07 | 1.14 |
| 90 | 3.30 | Cl 63% | 1.79 | 1.01 | 2.01 | 1.60 |
| 91 | 3.37 | Cl 50% | 1.05 | 0.79 | 1.07 | 0.97 |
| 92 | 3.41 | Cl 45% | 1.16 | 1.22 | 1.66 | 1.34 |
| 93 | 3.48 | Cl 50% | 1.30 | 0.67 | 1.15 | 1.04 |
| 94 | 3.51 | Cl 45% | 1.37 | 1.00 | 0.74 | 1.04 |
| 95 | 3.54 | Cl 48% | 1.13 | 0.83 | 1.12 | 1.02 |
| 96 | 3.59 | Cl 66% | 0.94 | 1.68 | 1.17 | 1.26 |
| 97 | 3.63 | Cl 66% | 0.83 | 1.64 | 1.27 | 1.24 |
| 98 | 3.68 | Cl 58% | 1.22 | 0.97 | 1.65 | 1.28 |
| 99 | 3.70 | Cl 47% | 1.06 | 0.61 | 0.86 | 0.84 |
| 100 | 3.74 | Cl 56% | 1.07 | 0.71 | 1.09 | 0.96 |
| 101 | 3.75 | Cl 64% | 1.02 | 0.57 | 1.02 | 0.87 |
| 102 | 3.80 | Cl 61% | 1.10 | 0.99 | 2.07 | 1.38 |
| 103 | 3.83 | Cl 69% | 1.51 | 1.17 | 1.12 | 1.27 |
| 104 | 3.84 | Cl 63% | 0.92 | 1.05 | 0.83 | 0.93 |
| 105 | 3.95 | Cl 47% | 1.43 | 0.97 | 1.30 | 1.23 |
| 106 | 3.99 | Cl 70% | 1.37 | 1.05 | 1.28 | 1.23 |
| 107 | 4.01 | Cl 64% | 0.91 | 0.82 | 1.61 | 1.11 |
| 108 | 4.09 | Cl 65% | 0.99 | 1.04 | 1.55 | 1.19 |
| 109 | 4.11 | Cl 61% | 1.27 | 0.85 | 1.15 | 1.09 |
| 110 | 4.18 | Cl 54% | 0.78 | 1.26 | 1.29 | 1.11 |
| 111 | 4.21 | Cl 52% | 1.12 | 0.75 | 1.86 | 1.24 |
| 112 | 4.25 | Cl 54% | 0.86 | 1.00 | 0.87 | 0.91 |
| 113 | 4.27 | Cl 64% | 1.00 | 1.29 | 1.05 | 1.11 |
| 114 | 4.31 | Cl 61% | 1.08 | 1.44 | 1.37 | 1.30 |
| 115 | 4.33 | Cl 60% | 1.04 | 1.21 | 1.07 | 1.11 |
| 116 | 4.36 | Cl 56% | 1.26 | 1.16 | 1.25 | 1.22 |
| 117 | 4.41 | Cl 58% | 1.55 | 1.19 | 1.56 | 1.43 |
| 118 | 4.43 | Cl 65% | 1.24 | 1.58 | 1.90 | 1.58 |
| 119 | 4.45 | Cl 61% | 1.11 | 1.11 | 1.92 | 1.38 |
| 120 | 4.47 | Cl 51% | 1.32 | 0.78 | 1.58 | 1.23 |
| 121 | 4.53 | Cl 54% | 1.41 | 0.87 | 1.56 | 1.28 |
| 122 | 4.58 | Cl 49% | 0.97 | 1.36 | 1.10 | 1.14 |
| 123 | 4.67 | Cl 62% | 0.91 | 1.53 | 0.48 | 0.97 |
| 124 | 4.70 | Cl 38% | 0.73 | 0.62 | 1.97 | 1.10 |
| 125 | 4.78 | Cl 51% | 0.59 | 1.57 | 0.48 | 0.88 |
| 126 | 4.86 | F 64% | 0.94 | 1.37 | 0.89 | 1.06 |
| 127 | 4.98 | F 38% | 0.94 | 0.88 | 0.75 | 0.86 |
| 128 | 5.12 | F 42% | 0.75 | 0.67 | 1.77 | 1.06 |
| 129 | 5.27 | F 53% | 0.68 | 1.32 | 0.98 | 0.99 |
| 130 | 5.36 | F 45% | 1.04 | 1.32 | 0.09 | 0.82 |
| 131 | 5.40 | Cl 34% | 0.93 | 1.76 | 0.07 | 0.92 |
| 132 | 5.67 | F 67% | 0.13 | 1.29 | 0.13 | 0.52 |
| 133 | 5.70 | F 56% | 0.60 | 1.72 | 0.34 | 0.89 |
| 134 | 5.80 | F 60% | −0.26 | 0.73 | 0.21 | 0.23 |
| 135 | 5.92 | F 66% | 0.25 | 1.31 | 0.39 | 0.65 |
| 136 | 6.24 | F 69% | 0.22 | 0.99 | 0.21 | 0.47 |
| 137 | 6.26 | F 82% | 0.24 | 0.86 | 0.60 | 0.57 |
| 138 | 6.40 | F 82% | 0.61 | 0.48 | 1.57 | 0.89 |
| 139 | 6.57 | F 83% | 0.74 | 0.61 | 0.49 | 0.61 |
| 140 | 7.10 | F 83% | 0.87 | 0.75 | 2.40 | 1.34 |
| 141 | 7.24 | F 88% | 0.77 | 0.51 | 1.42 | 0.90 |
| 142 | 7.41 | F 88% | 0.50 | 0.25 | 1.12 | 0.62 |
| 143 | 7.52 | F 76% | 0.15 | 1.68 | 0.75 | 0.86 |
| 144 | 7.65 | F 88% | 0.87 | 0.37 | 0.98 | 0.74 |
| 145 | 7.77 | F 86% | 1.39 | 0.56 | 0.94 | 0.96 |
| 146 | 8.19 | F 90% | 0.58 | 0.45 | 1.19 | 0.74 |
| 147 | 8.26 | F 87% | 0.91 | 0.53 | 1.34 | 0.93 |
| 148 | 8.88 | F 90% | 0.20 | 0.24 | 0.35 | 0.26 |
| 149 | 9.17 | F 84% | 0.56 | 0.59 | 0.61 | 0.59 |
| 150 | 9.49 | Cl 98% | 0.20 | −0.25 | 0.28 | 0.08 |
| 151 | 9.61 | Cl 99% | −0.03 | −0.05 | −0.01 | −0.03 |
| 152 | 9.64 | Cl 94% | 0.07 | −0.10 | 0.25 | 0.08 |
| 153 | 9.80 | Cl 98% | 0.35 | 0.13 | 0.18 | 0.22 |
| 154 | 9.80 | Cl 95% | 0.04 | 0.29 | 0.08 | 0.13 |
| 155 | 10.20 | Cl 93% | 0.15 | 0.04 | 0.42 | 0.20 |
| 156 | 10.24 | Cl 74% | 0.19 | −0.18 | 0.28 | 0.10 |
| 157 | 10.25 | Cl 74% | 0.05 | −0.04 | 0.14 | 0.05 |
| 158 | 10.35 | Cl 74% | 0.07 | −0.07 | 0.29 | 0.10 |
| 159 | 10.40 | Cl 58% | 0.05 | 0.37 | 0.12 | 0.18 |
| 160 | 10.52 | Cl 57% | 0.25 | 0.30 | 0.27 | 0.27 |
| 161 | 10.56 | Cl 45% | 0.22 | 0.30 | 0.21 | 0.24 |
| 162 | 10.90 | Cl 76% | 0.24 | 0.09 | 0.51 | 0.28 |

Over the whole mesh, with the branches numbered by frequency at each wave vector:

| Branch | Range (THz) | Mean γ | Its standard deviation | Heat capacity at 300 K (k) | Mostly |
| --- | --- | --- | --- | --- | --- |
| 1 | 0.08 to 0.46 | 0.39 | 1.00 | 0.990 | Au 27% |
| 2 | 0.10 to 0.48 | 0.82 | 0.55 | 1.000 | Au 29% |
| 3 | 0.20 to 0.53 | 0.87 | 0.64 | 1.000 | Tl 30% |
| 4 | 0.49 to 0.56 | 1.10 | 0.59 | 0.999 | Au 32% |
| 5 | 0.53 to 0.59 | 1.29 | 0.63 | 0.999 | Au 34% |
| 6 | 0.57 to 0.63 | 1.41 | 0.58 | 0.999 | Au 37% |
| 7 | 0.59 to 0.65 | 1.74 | 0.45 | 0.999 | Au 40% |
| 8 | 0.63 to 0.67 | 1.69 | 0.55 | 0.999 | Au 38% |
| 9 | 0.65 to 0.71 | 1.41 | 0.51 | 0.999 | Au 34% |
| 10 | 0.68 to 0.74 | 1.16 | 0.29 | 0.999 | Au 33% |
| 11 | 0.70 to 0.76 | 1.17 | 0.27 | 0.999 | Tl 32% |
| 12 | 0.73 to 0.80 | 1.19 | 0.23 | 0.999 | Tl 32% |
| 13 | 0.76 to 0.82 | 1.22 | 0.26 | 0.999 | Au 30% |
| 14 | 0.80 to 0.85 | 1.22 | 0.23 | 0.999 | Au 31% |
| 15 | 0.82 to 0.88 | 1.36 | 0.20 | 0.998 | Au 32% |
| 16 | 0.84 to 0.91 | 1.31 | 0.22 | 0.998 | Au 31% |
| 17 | 0.88 to 0.93 | 1.28 | 0.24 | 0.998 | Au 34% |
| 18 | 0.90 to 0.95 | 1.26 | 0.24 | 0.998 | Au 32% |
| 19 | 0.93 to 0.97 | 1.28 | 0.21 | 0.998 | Au 32% |
| 20 | 0.95 to 0.99 | 1.28 | 0.19 | 0.998 | Tl 31% |
| 21 | 0.98 to 1.02 | 1.30 | 0.20 | 0.998 | Au 31% |
| 22 | 1.00 to 1.04 | 1.36 | 0.18 | 0.998 | Tl 31% |
| 23 | 1.02 to 1.07 | 1.30 | 0.16 | 0.998 | Tl 31% |
| 24 | 1.06 to 1.10 | 1.32 | 0.14 | 0.998 | Tl 30% |
| 25 | 1.08 to 1.12 | 1.33 | 0.16 | 0.997 | Au 30% |
| 26 | 1.10 to 1.14 | 1.36 | 0.18 | 0.997 | Tl 31% |
| 27 | 1.12 to 1.16 | 1.36 | 0.17 | 0.997 | Tl 28% |
| 28 | 1.15 to 1.19 | 1.39 | 0.20 | 0.997 | Au 28% |
| 29 | 1.17 to 1.22 | 1.42 | 0.19 | 0.997 | Au 28% |
| 30 | 1.21 to 1.26 | 1.44 | 0.14 | 0.997 | Au 27% |
| 31 | 1.23 to 1.27 | 1.46 | 0.17 | 0.997 | Cs 26% |
| 32 | 1.26 to 1.30 | 1.33 | 0.17 | 0.997 | Cs 27% |
| 33 | 1.28 to 1.32 | 1.39 | 0.18 | 0.996 | Cs 29% |
| 34 | 1.30 to 1.35 | 1.31 | 0.22 | 0.996 | Cs 27% |
| 35 | 1.33 to 1.38 | 1.32 | 0.19 | 0.996 | Cs 25% |
| 36 | 1.35 to 1.40 | 1.26 | 0.21 | 0.996 | Cs 27% |
| 37 | 1.38 to 1.43 | 1.21 | 0.18 | 0.996 | Cs 27% |
| 38 | 1.41 to 1.46 | 1.35 | 0.17 | 0.996 | Cs 27% |
| 39 | 1.43 to 1.48 | 1.33 | 0.11 | 0.995 | Cs 25% |
| 40 | 1.46 to 1.51 | 1.29 | 0.16 | 0.995 | Cs 26% |
| 41 | 1.50 to 1.54 | 1.31 | 0.13 | 0.995 | Cs 25% |
| 42 | 1.52 to 1.56 | 1.24 | 0.13 | 0.995 | Cs 26% |
| 43 | 1.54 to 1.59 | 1.22 | 0.15 | 0.995 | Cs 26% |
| 44 | 1.58 to 1.62 | 1.27 | 0.14 | 0.995 | Cs 25% |
| 45 | 1.60 to 1.65 | 1.23 | 0.11 | 0.994 | Rb 25% |
| 46 | 1.64 to 1.67 | 1.19 | 0.14 | 0.994 | Rb 24% |
| 47 | 1.66 to 1.70 | 1.24 | 0.12 | 0.994 | Cs 26% |
| 48 | 1.69 to 1.73 | 1.21 | 0.12 | 0.994 | Cs 25% |
| 49 | 1.72 to 1.76 | 1.26 | 0.13 | 0.994 | Rb 26% |
| 50 | 1.75 to 1.80 | 1.26 | 0.12 | 0.993 | Rb 27% |
| 51 | 1.78 to 1.83 | 1.24 | 0.12 | 0.993 | Rb 26% |
| 52 | 1.82 to 1.86 | 1.28 | 0.10 | 0.993 | Rb 25% |
| 53 | 1.83 to 1.89 | 1.29 | 0.12 | 0.993 | Rb 26% |
| 54 | 1.87 to 1.93 | 1.38 | 0.15 | 0.992 | Rb 25% |
| 55 | 1.90 to 1.95 | 1.36 | 0.15 | 0.992 | Rb 27% |
| 56 | 1.93 to 1.98 | 1.39 | 0.13 | 0.992 | Rb 31% |
| 57 | 1.96 to 2.01 | 1.37 | 0.14 | 0.992 | Rb 33% |
| 58 | 1.99 to 2.05 | 1.36 | 0.14 | 0.991 | Rb 34% |
| 59 | 2.01 to 2.08 | 1.31 | 0.11 | 0.991 | Rb 33% |
| 60 | 2.05 to 2.12 | 1.30 | 0.14 | 0.991 | Rb 38% |
| 61 | 2.09 to 2.16 | 1.20 | 0.13 | 0.990 | Rb 38% |
| 62 | 2.14 to 2.20 | 1.21 | 0.13 | 0.990 | Rb 39% |
| 63 | 2.17 to 2.23 | 1.18 | 0.11 | 0.990 | Rb 36% |
| 64 | 2.20 to 2.27 | 1.16 | 0.12 | 0.989 | Rb 30% |
| 65 | 2.26 to 2.30 | 1.10 | 0.11 | 0.989 | Cl 37% |
| 66 | 2.28 to 2.33 | 1.21 | 0.15 | 0.989 | Cl 35% |
| 67 | 2.31 to 2.36 | 1.20 | 0.13 | 0.988 | Cl 36% |
| 68 | 2.36 to 2.42 | 1.23 | 0.12 | 0.988 | Cl 40% |
| 69 | 2.41 to 2.47 | 1.19 | 0.10 | 0.987 | Cl 35% |
| 70 | 2.45 to 2.50 | 1.31 | 0.09 | 0.987 | Cl 39% |
| 71 | 2.48 to 2.55 | 1.32 | 0.12 | 0.987 | Cl 45% |
| 72 | 2.53 to 2.60 | 1.52 | 0.26 | 0.986 | Cl 52% |
| 73 | 2.58 to 2.63 | 1.49 | 0.27 | 0.986 | Cl 48% |
| 74 | 2.63 to 2.68 | 1.46 | 0.14 | 0.985 | Cl 44% |
| 75 | 2.66 to 2.74 | 1.47 | 0.17 | 0.984 | Cl 53% |
| 76 | 2.72 to 2.77 | 1.56 | 0.22 | 0.984 | Cl 59% |
| 77 | 2.75 to 2.81 | 1.56 | 0.18 | 0.984 | Cl 58% |
| 78 | 2.78 to 2.84 | 1.66 | 0.21 | 0.983 | Cl 62% |
| 79 | 2.82 to 2.88 | 1.74 | 0.21 | 0.983 | Cl 61% |
| 80 | 2.85 to 2.90 | 1.74 | 0.17 | 0.982 | Cl 55% |
| 81 | 2.89 to 2.94 | 1.58 | 0.18 | 0.982 | Cl 54% |
| 82 | 2.92 to 2.98 | 1.53 | 0.15 | 0.982 | Cl 57% |
| 83 | 2.96 to 3.02 | 1.51 | 0.15 | 0.981 | Cl 57% |
| 84 | 2.99 to 3.07 | 1.69 | 0.22 | 0.981 | Cl 54% |
| 85 | 3.04 to 3.10 | 1.86 | 0.21 | 0.980 | Cl 56% |
| 86 | 3.07 to 3.13 | 1.65 | 0.24 | 0.980 | Cl 56% |
| 87 | 3.12 to 3.18 | 1.58 | 0.24 | 0.979 | Cl 55% |
| 88 | 3.16 to 3.23 | 1.41 | 0.16 | 0.979 | Cl 55% |
| 89 | 3.20 to 3.31 | 1.35 | 0.13 | 0.978 | Cl 45% |
| 90 | 3.29 to 3.34 | 1.34 | 0.11 | 0.977 | Cl 48% |
| 91 | 3.35 to 3.42 | 1.25 | 0.12 | 0.976 | Cl 51% |
| 92 | 3.41 to 3.46 | 1.06 | 0.13 | 0.975 | Cl 53% |
| 93 | 3.46 to 3.53 | 1.12 | 0.12 | 0.975 | Cl 45% |
| 94 | 3.49 to 3.55 | 1.13 | 0.10 | 0.974 | Cl 52% |
| 95 | 3.53 to 3.59 | 1.12 | 0.14 | 0.973 | Cl 53% |
| 96 | 3.57 to 3.62 | 1.16 | 0.11 | 0.973 | Cl 58% |
| 97 | 3.62 to 3.67 | 1.26 | 0.11 | 0.972 | Cl 66% |
| 98 | 3.63 to 3.69 | 1.21 | 0.10 | 0.972 | Cl 58% |
| 99 | 3.70 to 3.74 | 1.02 | 0.11 | 0.971 | Cl 58% |
| 100 | 3.73 to 3.78 | 1.00 | 0.10 | 0.970 | Cl 62% |
| 101 | 3.76 to 3.82 | 1.03 | 0.13 | 0.970 | Cl 63% |
| 102 | 3.80 to 3.84 | 1.06 | 0.15 | 0.969 | Cl 58% |
| 103 | 3.83 to 3.90 | 1.17 | 0.15 | 0.969 | Cl 56% |
| 104 | 3.85 to 3.95 | 1.18 | 0.12 | 0.968 | Cl 55% |
| 105 | 3.92 to 3.99 | 1.22 | 0.10 | 0.967 | Cl 53% |
| 106 | 3.99 to 4.04 | 1.21 | 0.07 | 0.966 | Cl 66% |
| 107 | 4.01 to 4.08 | 1.17 | 0.10 | 0.966 | Cl 64% |
| 108 | 4.05 to 4.11 | 1.16 | 0.10 | 0.965 | Cl 66% |
| 109 | 4.09 to 4.15 | 1.10 | 0.14 | 0.965 | Cl 58% |
| 110 | 4.14 to 4.19 | 1.00 | 0.12 | 0.964 | Cl 46% |
| 111 | 4.17 to 4.22 | 1.16 | 0.09 | 0.963 | Cl 55% |
| 112 | 4.21 to 4.26 | 1.09 | 0.10 | 0.963 | Cl 54% |
| 113 | 4.25 to 4.30 | 1.09 | 0.08 | 0.962 | Cl 59% |
| 114 | 4.29 to 4.33 | 1.15 | 0.07 | 0.961 | Cl 65% |
| 115 | 4.32 to 4.36 | 1.25 | 0.10 | 0.961 | Cl 65% |
| 116 | 4.35 to 4.40 | 1.27 | 0.12 | 0.960 | Cl 62% |
| 117 | 4.39 to 4.44 | 1.32 | 0.15 | 0.960 | Cl 57% |
| 118 | 4.42 to 4.45 | 1.31 | 0.12 | 0.959 | Cl 56% |
| 119 | 4.45 to 4.49 | 1.29 | 0.13 | 0.959 | Cl 56% |
| 120 | 4.47 to 4.52 | 1.30 | 0.12 | 0.958 | Cl 57% |
| 121 | 4.53 to 4.60 | 1.40 | 0.10 | 0.957 | Cl 54% |
| 122 | 4.59 to 4.67 | 1.21 | 0.09 | 0.955 | Cl 52% |
| 123 | 4.66 to 4.71 | 1.08 | 0.07 | 0.955 | Cl 56% |
| 124 | 4.69 to 4.76 | 1.15 | 0.09 | 0.954 | Cl 46% |
| 125 | 4.77 to 4.83 | 0.80 | 0.11 | 0.952 | Cl 51% |
| 126 | 4.85 to 4.91 | 1.06 | 0.07 | 0.951 | F 59% |
| 127 | 4.93 to 5.01 | 0.90 | 0.07 | 0.949 | F 37% |
| 128 | 5.10 to 5.16 | 1.03 | 0.08 | 0.946 | F 40% |
| 129 | 5.28 to 5.35 | 0.98 | 0.06 | 0.942 | F 44% |
| 130 | 5.34 to 5.38 | 0.80 | 0.07 | 0.941 | F 47% |
| 131 | 5.40 to 5.47 | 0.89 | 0.07 | 0.940 | F 41% |
| 132 | 5.62 to 5.69 | 0.58 | 0.07 | 0.935 | F 64% |
| 133 | 5.70 to 5.75 | 0.79 | 0.13 | 0.933 | F 57% |
| 134 | 5.81 to 5.96 | 0.42 | 0.11 | 0.929 | F 61% |
| 135 | 5.92 to 6.11 | 0.43 | 0.17 | 0.927 | F 64% |
| 136 | 6.19 to 6.29 | 0.61 | 0.09 | 0.921 | F 77% |
| 137 | 6.25 to 6.36 | 0.58 | 0.07 | 0.920 | F 77% |
| 138 | 6.40 to 6.48 | 0.87 | 0.04 | 0.916 | F 80% |
| 139 | 6.56 to 6.65 | 0.58 | 0.05 | 0.912 | F 83% |
| 140 | 7.10 to 7.14 | 1.32 | 0.03 | 0.899 | F 84% |
| 141 | 7.23 to 7.33 | 0.81 | 0.11 | 0.895 | F 88% |
| 142 | 7.40 to 7.51 | 0.62 | 0.10 | 0.890 | F 85% |
| 143 | 7.52 to 7.67 | 0.79 | 0.07 | 0.886 | F 81% |
| 144 | 7.64 to 7.74 | 1.01 | 0.14 | 0.883 | F 88% |
| 145 | 7.77 to 8.10 | 0.75 | 0.07 | 0.877 | F 84% |
| 146 | 8.20 to 8.28 | 0.86 | 0.09 | 0.867 | F 89% |
| 147 | 8.25 to 8.46 | 0.82 | 0.10 | 0.865 | F 88% |
| 148 | 8.88 to 9.06 | 0.29 | 0.02 | 0.845 | F 89% |
| 149 | 9.16 to 9.27 | 0.56 | 0.03 | 0.837 | F 83% |
| 150 | 9.48 to 9.49 | 0.08 | 0.00 | 0.828 | Cl 99% |
| 151 | 9.61 to 9.62 | −0.03 | 0.00 | 0.824 | Cl 99% |
| 152 | 9.64 to 9.65 | 0.08 | 0.00 | 0.823 | Cl 93% |
| 153 | 9.78 to 9.80 | 0.17 | 0.02 | 0.818 | Cl 97% |
| 154 | 9.80 to 9.81 | 0.18 | 0.02 | 0.818 | Cl 97% |
| 155 | 10.20 to 10.22 | 0.24 | 0.02 | 0.804 | Cl 95% |
| 156 | 10.22 to 10.25 | 0.08 | 0.02 | 0.804 | Cl 74% |
| 157 | 10.25 to 10.29 | 0.05 | 0.02 | 0.802 | Cl 69% |
| 158 | 10.32 to 10.37 | 0.10 | 0.01 | 0.800 | Cl 70% |
| 159 | 10.39 to 10.44 | 0.17 | 0.01 | 0.798 | Cl 62% |
| 160 | 10.52 to 10.59 | 0.28 | 0.01 | 0.793 | Cl 65% |
| 161 | 10.57 to 10.73 | 0.24 | 0.01 | 0.790 | F 44% |
| 162 | 10.90 to 10.96 | 0.27 | 0.00 | 0.780 | Cl 75% |

#### Expansion to first order

Warming at a fixed cell builds up a thermal pressure, positive in compression, whose slope with temperature is Σ c·γᵢ/V over the modes, where c is a mode's heat capacity. Letting the cell yield turns that into α = S·Σ c·γ/V. At 300 K, Cv = 2.8771 k per atom and V = 29.106 Å³ per atom, so Cv/V = 1.3647 MPa/K.

| Direction | γ, weighted by heat capacity | Thermal pressure's slope (MPa/K) | α (10⁻⁶/K) |
| --- | --- | --- | --- |
| xx | 1.281 | 1.748 | 61.78 |
| yy | 1.096 | 1.496 | 37.57 |
| zz | 1.027 | 1.402 | 18.23 |
| yz | 0.035 | 0.047 | 17.17 |
| xz | 0.006 | 0.009 | −29.67 |
| xy | 0.049 | 0.067 | 24.75 |

The first three add up to a volume coefficient of 117.6×10⁻⁶/K, and the shears are engineering strains. The tensor's principal values are 8.6, 39.7, 69.3×10⁻⁶/K. Zero-point motion alone swells the static cell by 0.79% in volume. The heat capacity at constant pressure adds T·V·α·C·α, which is 0.1214 k per atom at 300 K.

| T (K) | γ = αBV/Cv | α along a (10⁻⁶/K) | along b | along c | α volume | Volume over the static one (%) | Cp (J/(K mol of atoms)) |
| --- | --- | --- | --- | --- | --- | --- | --- |
| 30 | 1.386 | 33.06 | 15.87 | 6.86 | 48.80 | 0.855 | 8.253 |
| 40 | 1.362 | 40.73 | 19.88 | 10.61 | 62.95 | 0.911 | 10.850 |
| 50 | 1.339 | 46.08 | 23.19 | 13.74 | 74.00 | 0.980 | 12.991 |
| 75 | 1.289 | 53.50 | 28.97 | 19.19 | 91.81 | 1.190 | 16.813 |
| 100 | 1.249 | 56.93 | 32.27 | 22.45 | 101.45 | 1.432 | 19.246 |
| 125 | 1.220 | 58.74 | 34.21 | 24.48 | 107.08 | 1.694 | 20.881 |
| 150 | 1.199 | 59.80 | 35.40 | 25.81 | 110.58 | 1.966 | 22.024 |
| 200 | 1.172 | 60.93 | 36.70 | 27.36 | 114.48 | 2.530 | 23.475 |
| 250 | 1.158 | 61.48 | 37.35 | 28.17 | 116.46 | 3.108 | 24.344 |
| 300 | 1.149 | 61.78 | 37.71 | 28.64 | 117.58 | 3.693 | 24.931 |
| 350 | 1.144 | 61.97 | 37.94 | 28.94 | 118.28 | 4.283 | 25.368 |
| 400 | 1.140 | 62.09 | 38.08 | 29.13 | 118.74 | 4.875 | 25.720 |
| 450 | 1.138 | 62.18 | 38.19 | 29.27 | 119.06 | 5.470 | 26.019 |

Under 30 K the mesh is too coarse for the few modes that count. By 500 K the strain from warming has passed 1.7% in the mean or 3% in one direction, and a theory of first order gives no value.

#### The quasi-harmonic approximation over volume

At each of these volumes the cell's shape and the atoms were relaxed in the static potential, and the phonons were calculated again. Energies are in meV per atom, the static one being measured from the static minimum.

| Change (%) | Volume (Å³/atom) | Static energy | Static pressure (GPa) | Lowest mode (THz) | Mean (THz) | Phonons' free energy at 0 K | 300 K | 600 K | 900 K | In the fit |
| --- | --- | --- | --- | --- | --- | --- | --- | --- | --- | --- |
| −3.5 | 28.088 | 1.61 | 0.530 | 0.09 | 3.755 | 23.30 | −59.78 | −229.71 | −439.64 | yes |
| −2.0 | 28.524 | 0.51 | 0.286 | 0.08 | 3.703 | 22.97 | −61.30 | −232.69 | −444.10 | yes |
| −1.0 | 28.815 | 0.12 | 0.138 | 0.08 | 3.672 | 22.78 | −62.11 | −234.29 | −446.48 | yes |
| 0.0 | 29.106 | 0.00 | 0.000 | 0.08 | 3.641 | 22.58 | −63.03 | −236.10 | −449.20 | yes |
| 1.0 | 29.398 | 0.12 | −0.129 | 0.08 | 3.611 | 22.40 | −63.87 | −237.75 | −451.65 | yes |
| 2.0 | 29.689 | 0.47 | −0.251 | 0.08 | 3.581 | 22.22 | −64.72 | −239.42 | −454.15 | yes |
| 3.5 | 30.125 | 1.38 | −0.420 | 0.06 | 3.535 | 21.93 | −66.24 | −242.41 | −458.62 | yes |
| 5.0 | 30.562 | 2.73 | −0.567 | 0.06 | 3.493 | 21.67 | −67.63 | −245.15 | −462.73 | yes |
| 7.0 | 31.144 | 5.10 | −0.732 | 0.05 | 3.442 | 21.35 | −69.25 | −248.35 | −467.51 | yes |
| 9.5 | 31.872 | 8.81 | −0.893 | 0.05 | 3.386 | 21.00 | −71.11 | −252.01 | −472.98 | yes |

The static energy is fitted by a third-order Birch–Murnaghan curve, which gives the calculated pressures within 0.02 GPa, and the phonons' free energy by a parabola, which misses it at 300 K by at most 0.146 meV per atom. Their sum F is least at the equilibrium volume. There B = V·∂²F/∂V², α = (∂s/∂V)/B with s the entropy, and Cp = Cv + T·V·B·α².

| T (K) | Volume (Å³/atom) | B (GPa) | α volume (10⁻⁶/K) | The same to first order | Cp (J/(K mol of atoms)) |
| --- | --- | --- | --- | --- | --- |
| 0 | 29.3317 | 13.1 | 0.0 | 0.0 | 0.000 |
| 50 | 29.3913 | 13.0 | 78.8 | 74.0 | 13.103 |
| 75 | 29.4575 | 12.8 | 98.0 | 91.8 | 16.924 |
| 100 | 29.5341 | 12.6 | 109.1 | 101.5 | 19.355 |
| 125 | 29.6174 | 12.4 | 116.3 | 107.1 | 20.989 |
| 150 | 29.7063 | 12.2 | 121.5 | 110.6 | 22.135 |
| 200 | 29.8927 | 11.8 | 128.8 | 114.5 | 23.601 |
| 250 | 30.0904 | 11.4 | 134.4 | 116.5 | 24.499 |
| 300 | 30.2966 | 10.9 | 139.2 | 117.6 | 25.128 |
| 350 | 30.5123 | 10.5 | 143.8 | 118.3 | 25.619 |
| 400 | 30.7355 | 10.1 | 148.4 | 118.7 | 26.036 |
| 450 | 30.9682 | 9.7 | 153.0 | 119.1 | 26.413 |
| 500 | 31.2094 | 9.4 | 157.6 | none | 26.768 |
| 600 | 31.7203 | 8.6 | 167.3 | none | 27.454 |

By 700 K the least free energy has left the volumes in the fit, and no value is given.

#### Error bars

The first-order calculation was repeated with a supercell of 648 atoms, a mesh of 4×4×6 and strains of ±1.0%. Its lowest mode is 0.15 THz. At 300 K the two runs give the following.

| Run | α along a (10⁻⁶/K) | along b | along c | α volume | γ = αBV/Cv | Static B (GPa) | Cp (J/(K mol of atoms)) | Entropy (J/(K mol of atoms)) |
| --- | --- | --- | --- | --- | --- | --- | --- | --- |
| Main | 61.78 | 37.71 | 28.64 | 117.58 | 1.15 | 13.34 | 24.93 | 46.29 |
| Repeated | 54.55 | 40.22 | 30.95 | 118.13 | 1.16 | 13.36 | 24.92 | 46.31 |

The fit over volume was repeated without an outer volume.

| Fit | B (GPa) | α volume (10⁻⁶/K) |
| --- | --- | --- |
| All volumes | 10.95 | 139.22 |
| Without the smallest | 10.99 | 138.72 |
| Without the largest | 10.51 | 150.19 |

The potential was tested against r²SCAN+rVV10 in a cell of 54 atoms of ordering F1-1, at rest and with every atom moved at random by about 0.06 Å along each axis, one way and then the opposite way. The part of the forces that changes sign is harmonic, and the part that keeps its sign is anharmonic.

| Part | DFT's rms force (eV/Å) | The potential's over DFT's, by least squares | Rms miss |
| --- | --- | --- | --- |
| Harmonic | 0.3361 | 1.01 | 4% |
| Anharmonic | 0.0820 | 1.02 | 4% |

Scaling each set of constants to match DFT gives a further row. The expansion goes as the cubic constants over the square of the harmonic ones, γ as their plain ratio, B as the harmonic ones, and the entropy as −1.5R times their logarithm.

| Value | Source | Arithmetic | Change |
| --- | --- | --- | --- |
| Volume expansion, first order (10⁻⁶/K) | supercell, mesh and strain | 118.13 − 117.58 | 0.55 |
| Volume expansion, first order (10⁻⁶/K) | the two theories | 139.22 − 117.58 | 21.64 |
| Volume expansion, first order (10⁻⁶/K) | the overall force ratio to DFT | 117.58 × (1.01²/1.02 − 1) | 0.01 |
| Volume expansion, quasi-harmonic over volume (10⁻⁶/K) | the two theories | 117.58 − 139.22 | −21.64 |
| Volume expansion, quasi-harmonic over volume (10⁻⁶/K) | the fit's range | 150.19 − 139.22 | 10.97 |
| Volume expansion, quasi-harmonic over volume (10⁻⁶/K) | the overall force ratio to DFT | 139.22 × (1.01²/1.02 − 1) | 0.01 |
| Grüneisen parameter, αBV/Cv | supercell, mesh and strain | 1.16 − 1.15 | 0.01 |
| Grüneisen parameter, αBV/Cv | the two theories | 21.64 × 0.0098, which is BV/Cv in 10⁶ K | 0.21 |
| Grüneisen parameter, αBV/Cv | the overall force ratio to DFT | 1.15 × (1.01/1.02 − 1) | −0.01 |
| Cp (J/(K mol of atoms)) | supercell, mesh and strain | 24.92 − 24.93 | −0.01 |
| Cp (J/(K mol of atoms)) | the expansion's bar | 2 × 21.65/117.58 × 1.01, which is Cp − Cv | 0.37 |
| Vibrational entropy (J/(K mol of atoms)) | supercell, mesh and strain | 46.31 − 46.29 | 0.02 |
| Vibrational entropy (J/(K mol of atoms)) | the overall force ratio to DFT | 1.5R × ln 1.01 | 0.12 |
| Static bulk modulus (GPa) | supercell, mesh and strain | 13.36 − 13.34 | 0.02 |
| Static bulk modulus (GPa) | the overall force ratio to DFT | 13.34 × (1/1.01 − 1) | −0.13 |
| Bulk modulus, quasi-harmonic over volume (GPa) | the fit's range | 10.51 − 10.95 | −0.44 |
| Bulk modulus, quasi-harmonic over volume (GPa) | the overall force ratio to DFT | 10.95 × (1/1.01 − 1) | −0.11 |

A value's bar is the root of the sum of the squares of its changes, and at least one in the last place that is printed.

### The polymorph's values

| At 300 K | Value | Error bar | The bar covers | Spread among orderings |
| --- | --- | --- | --- | --- |
| Volume expansion, first order (10⁻⁶/K) | 122.7 | ±5.7 | supercell, mesh and strain; the overall force ratio to DFT; the two theories (for some orderings) | 1.4 |
| Grüneisen parameter, αBV/Cv | 1.11 | ±0.05 | supercell, mesh and strain; the overall force ratio to DFT; the two theories (for some orderings) | 0.01 |
| Cp (J/(K mol of atoms)) | 24.99 | ±0.14 | supercell, mesh and strain; the expansion's bar | 0.02 |
| Vibrational entropy (J/(K mol of atoms)) | 46.48 | ±0.04 | supercell, mesh and strain; the overall force ratio to DFT | 0.05 |
| Static bulk modulus (GPa) | 12.3 | ±0.1 | supercell, mesh and strain; the overall force ratio to DFT | 0.3 |
| Cp (J/(g K)) | 0.308 | ±0.002 | supercell, mesh and strain; the expansion's bar | 0.000 |
| Debye temperature of the hot limit, from the mean square frequency (K) | 281 | not calculated | nothing | 0 |

The linear expansion of ordering F1-176 at 300 K, to first order and in 10⁻⁶/K, is:

| Run | Along a | Along b | Along c | Least principal value | Middle | Greatest |
| --- | --- | --- | --- | --- | --- | --- |
| Main | 61.7 | 43.4 | 44.4 | −0.2 | 33.9 | 89.4 |
| Repeated with other settings | 61.9 | 36.4 | 41.5 | 0.4 | 42.3 | 75.9 |

As a test, six supercells were drawn from the harmonic phonons' own distribution of displacements, with zero-point motion. This is the rms force that the harmonic constants miss in them, as a share of the whole, at the first of 100, 300 and 600 K where it passes 40%. The test's supercell is smaller than the phonons', and has harmonic constants of its own. A large share need not shift an element's mean frequency much.

| T (K) | All atoms of ordering F1-176 | Rb | Cs | Cl | Au | F | Tl | K |
| --- | --- | --- | --- | --- | --- | --- | --- | --- |
| 300 | 63% | 47% | 53% | 55% | 33% | 76% | 83% | 54% |

| T (K) | All atoms of ordering F1-1 | F | Cl | K | Rb | Cs | Au | Tl |
| --- | --- | --- | --- | --- | --- | --- | --- | --- |
| 300 | 45% | 50% | 44% | 54% | 54% | 49% | 31% | 43% |

Each error bar is the weighted mean of the orderings' own. No bar covers anharmonicity beyond the quasi-harmonic level or the functional's error. The test against DFT enters only as overall ratios of the forces in a fixed cell, and strains nothing, so the potential's error can be far over these bars, most of all in the bulk modulus. For ordering F1-176 the route over volume gave too little to compare with, so the expansion's bar lacks the two theories' difference, which may be its largest part. In ordering F1-176 63% of the rms force at 300 K isn't harmonic, so its values at that temperature and above are rough. In ordering F1-1 45% of the rms force at 300 K isn't harmonic, so its values at that temperature and above are rough. No separate long-range electric term is added to the phonons, so the splitting of longitudinal from transverse optical modes is missing at Γ and rough near it. Values above room temperature assume that the phase survives.

## Local structure and the atoms' vibrations of polymorph F1

The phonons here are calculated in the learned interatomic potential that was used for the structure search.

Total scattering and X-ray absorption fine structure see distances between atoms, blurred by vibration. Neighbours tend to move together, so the blur is less than their separate motions would give. For two atoms joined by the unit vector d, the mean square relative displacement is σ² = d·U₁·d + d·U₂·d − 2⟨(d·u₁)(d·u₂)⟩, where U is an atom's own mean square displacement and the last term is summed over all the phonons with their phases.

Polymorph F1 is an ensemble of orderings. This covers ordering F1-176 (P1, 54 atoms) and ordering F1-1 (P1, 54 atoms), which stand for 93% and 7% of its weight at 300 K, each for itself and for any uncalculated orderings that are assigned to it.

### Ordering F1-176

The phonons are the learned potential's, from a supercell of 1620 atoms and a mesh of 6×6×6 wave vectors. Distances are those of its static structure, with no thermal expansion.

#### Near contacts

Each row is a set of contacts that symmetry makes equal, in the first shell of its two elements. Two elements are listed if their shortest distance is within 1.25 times the larger of their nearest-neighbour distances. A shell ends at the widest gap in their distances that begins within 1.35 times the shortest. σ² is in Å². The last column is the share of the two atoms' separate motion at 300 K that their moving together removes.

| Pair | Length (Å) | In the primitive cell | σ² at 20 K | σ² at 100 K | σ² at 200 K | σ² at 300 K | σ² at 450 K | σ² at 600 K | Correlation |
| --- | --- | --- | --- | --- | --- | --- | --- | --- | --- |
| K–F | 2.506 | 1 | 0.0054 | 0.0061 | 0.0084 | 0.0114 | 0.0162 | 0.0212 | 78% |
| K–F | 2.523 | 1 | 0.0054 | 0.0061 | 0.0085 | 0.0115 | 0.0164 | 0.0215 | 76% |
| K–F | 2.527 | 1 | 0.0060 | 0.0068 | 0.0097 | 0.0133 | 0.0191 | 0.0250 | 80% |
| K–F | 2.533 | 1 | 0.0055 | 0.0066 | 0.0095 | 0.0131 | 0.0187 | 0.0246 | 80% |
| K–F | 2.570 | 1 | 0.0068 | 0.0080 | 0.0119 | 0.0166 | 0.0240 | 0.0316 | 74% |
| K–F | 2.576 | 1 | 0.0064 | 0.0078 | 0.0117 | 0.0163 | 0.0236 | 0.0310 | 72% |
| K–F | 2.599 | 1 | 0.0064 | 0.0080 | 0.0122 | 0.0171 | 0.0247 | 0.0326 | 75% |
| K–F | 2.609 | 1 | 0.0081 | 0.0110 | 0.0177 | 0.0253 | 0.0372 | 0.0491 | 82% |
| K–F | 2.618 | 1 | 0.0072 | 0.0094 | 0.0147 | 0.0208 | 0.0303 | 0.0400 | 64% |
| K–F | 2.627 | 1 | 0.0073 | 0.0091 | 0.0141 | 0.0199 | 0.0290 | 0.0383 | 67% |
| K–F | 2.628 | 1 | 0.0077 | 0.0100 | 0.0158 | 0.0225 | 0.0329 | 0.0435 | 75% |
| K–F | 2.632 | 1 | 0.0067 | 0.0085 | 0.0131 | 0.0184 | 0.0267 | 0.0353 | 63% |
| K–F | 2.654 | 1 | 0.0078 | 0.0102 | 0.0162 | 0.0231 | 0.0338 | 0.0446 | 64% |
| K–F | 2.736 | 1 | 0.0100 | 0.0163 | 0.0283 | 0.0412 | 0.0609 | 0.0809 | 47% |
| K–F | 2.802 | 1 | 0.0102 | 0.0160 | 0.0277 | 0.0402 | 0.0594 | 0.0788 | 43% |
| Rb–F | 2.629 | 1 | 0.0052 | 0.0061 | 0.0090 | 0.0125 | 0.0180 | 0.0236 | 79% |
| Rb–F | 2.635 | 1 | 0.0049 | 0.0061 | 0.0092 | 0.0127 | 0.0184 | 0.0242 | 83% |
| Rb–F | 2.668 | 1 | 0.0053 | 0.0065 | 0.0099 | 0.0138 | 0.0200 | 0.0263 | 72% |
| Rb–F | 2.694 | 1 | 0.0059 | 0.0074 | 0.0114 | 0.0160 | 0.0233 | 0.0307 | 76% |
| Rb–F | 2.703 | 1 | 0.0063 | 0.0081 | 0.0128 | 0.0182 | 0.0266 | 0.0351 | 82% |
| Rb–F | 2.736 | 1 | 0.0071 | 0.0106 | 0.0179 | 0.0258 | 0.0380 | 0.0503 | 78% |
| Rb–F | 3.476 | 1 | 0.0253 | 0.0908 | 0.1780 | 0.2659 | 0.3982 | 0.5306 | −44% |
| Cs–F | 2.797 | 1 | 0.0057 | 0.0076 | 0.0120 | 0.0170 | 0.0248 | 0.0328 | 79% |
| Cs–F | 2.837 | 1 | 0.0059 | 0.0078 | 0.0125 | 0.0177 | 0.0259 | 0.0342 | 76% |
| Cs–F | 2.841 | 1 | 0.0061 | 0.0083 | 0.0134 | 0.0192 | 0.0281 | 0.0371 | 73% |
| Cs–F | 2.890 | 1 | 0.0062 | 0.0086 | 0.0140 | 0.0200 | 0.0294 | 0.0388 | 69% |
| Cs–F | 2.949 | 1 | 0.0071 | 0.0108 | 0.0183 | 0.0264 | 0.0390 | 0.0517 | 67% |
| Cs–F | 2.957 | 1 | 0.0080 | 0.0122 | 0.0211 | 0.0307 | 0.0454 | 0.0602 | 68% |
| Cs–F | 2.987 | 1 | 0.0079 | 0.0128 | 0.0224 | 0.0325 | 0.0481 | 0.0639 | 58% |
| Cs–F | 3.009 | 1 | 0.0085 | 0.0138 | 0.0243 | 0.0354 | 0.0524 | 0.0696 | 62% |
| Cs–F | 3.075 | 1 | 0.0116 | 0.0246 | 0.0459 | 0.0678 | 0.1010 | 0.1344 | 50% |
| Cs–F | 3.741 | 1 | 0.0219 | 0.0763 | 0.1493 | 0.2230 | 0.3338 | 0.4447 | −42% |
| Tl–F | 2.251 | 1 | 0.0030 | 0.0032 | 0.0039 | 0.0050 | 0.0070 | 0.0090 | 93% |
| Tl–F | 2.311 | 1 | 0.0035 | 0.0038 | 0.0050 | 0.0066 | 0.0093 | 0.0122 | 90% |
| Tl–F | 2.317 | 1 | 0.0035 | 0.0038 | 0.0051 | 0.0068 | 0.0095 | 0.0124 | 88% |
| Tl–F | 2.353 | 1 | 0.0039 | 0.0046 | 0.0064 | 0.0087 | 0.0124 | 0.0162 | 89% |
| Tl–F | 2.358 | 1 | 0.0039 | 0.0044 | 0.0061 | 0.0083 | 0.0118 | 0.0155 | 85% |
| Tl–F | 2.380 | 1 | 0.0042 | 0.0047 | 0.0065 | 0.0089 | 0.0127 | 0.0167 | 86% |
| Tl–F | 2.403 | 1 | 0.0046 | 0.0055 | 0.0081 | 0.0113 | 0.0163 | 0.0214 | 83% |
| Tl–F | 2.428 | 1 | 0.0045 | 0.0055 | 0.0081 | 0.0112 | 0.0162 | 0.0213 | 82% |
| Tl–F | 3.013 | 1 | 0.0208 | 0.0701 | 0.1370 | 0.2045 | 0.3061 | 0.4079 | −31% |
| K–Cl | 3.025 | 1 | 0.0055 | 0.0071 | 0.0113 | 0.0161 | 0.0236 | 0.0312 | 70% |
| K–Cl | 3.081 | 1 | 0.0066 | 0.0090 | 0.0150 | 0.0217 | 0.0319 | 0.0422 | 72% |
| K–Cl | 3.084 | 1 | 0.0058 | 0.0082 | 0.0136 | 0.0195 | 0.0287 | 0.0380 | 67% |
| K–Cl | 3.089 | 1 | 0.0065 | 0.0093 | 0.0156 | 0.0226 | 0.0333 | 0.0441 | 80% |
| K–Cl | 3.097 | 1 | 0.0061 | 0.0084 | 0.0139 | 0.0199 | 0.0293 | 0.0388 | 66% |
| K–Cl | 3.126 | 1 | 0.0068 | 0.0099 | 0.0167 | 0.0242 | 0.0357 | 0.0473 | 66% |
| K–Cl | 3.128 | 1 | 0.0061 | 0.0097 | 0.0165 | 0.0239 | 0.0353 | 0.0468 | 60% |
| K–Cl | 3.155 | 1 | 0.0071 | 0.0106 | 0.0182 | 0.0264 | 0.0390 | 0.0518 | 63% |
| K–Cl | 3.167 | 1 | 0.0072 | 0.0111 | 0.0193 | 0.0280 | 0.0414 | 0.0549 | 57% |
| K–Cl | 3.181 | 1 | 0.0069 | 0.0107 | 0.0185 | 0.0269 | 0.0397 | 0.0527 | 62% |
| K–Cl | 3.217 | 1 | 0.0085 | 0.0149 | 0.0268 | 0.0393 | 0.0583 | 0.0774 | 47% |
| K–Cl | 3.299 | 1 | 0.0083 | 0.0152 | 0.0274 | 0.0402 | 0.0598 | 0.0794 | 44% |
| K–Cl | 3.347 | 1 | 0.0098 | 0.0204 | 0.0378 | 0.0558 | 0.0831 | 0.1106 | 39% |
| K–Cl | 3.348 | 1 | 0.0095 | 0.0178 | 0.0325 | 0.0478 | 0.0711 | 0.0945 | 29% |
| K–Cl | 3.397 | 1 | 0.0144 | 0.0368 | 0.0704 | 0.1047 | 0.1564 | 0.2082 | 14% |
| K–Cl | 3.868 | 1 | 0.0147 | 0.0472 | 0.0916 | 0.1365 | 0.2041 | 0.2719 | 4% |
| Rb–Cl | 3.152 | 1 | 0.0048 | 0.0070 | 0.0118 | 0.0171 | 0.0252 | 0.0334 | 70% |
| Rb–Cl | 3.154 | 1 | 0.0048 | 0.0070 | 0.0118 | 0.0171 | 0.0252 | 0.0334 | 71% |
| Rb–Cl | 3.160 | 1 | 0.0053 | 0.0081 | 0.0141 | 0.0204 | 0.0302 | 0.0401 | 79% |
| Rb–Cl | 3.169 | 1 | 0.0043 | 0.0067 | 0.0113 | 0.0163 | 0.0241 | 0.0319 | 66% |
| Rb–Cl | 3.208 | 1 | 0.0054 | 0.0084 | 0.0145 | 0.0211 | 0.0312 | 0.0414 | 65% |
| Rb–Cl | 3.211 | 1 | 0.0055 | 0.0084 | 0.0145 | 0.0211 | 0.0313 | 0.0415 | 65% |
| Rb–Cl | 3.216 | 1 | 0.0058 | 0.0089 | 0.0155 | 0.0226 | 0.0335 | 0.0445 | 70% |
| Rb–Cl | 3.237 | 1 | 0.0052 | 0.0088 | 0.0154 | 0.0225 | 0.0333 | 0.0442 | 64% |
| Rb–Cl | 3.256 | 1 | 0.0058 | 0.0094 | 0.0166 | 0.0242 | 0.0359 | 0.0477 | 64% |
| Rb–Cl | 3.262 | 1 | 0.0055 | 0.0085 | 0.0148 | 0.0216 | 0.0319 | 0.0423 | 68% |
| Rb–Cl | 3.264 | 1 | 0.0058 | 0.0093 | 0.0164 | 0.0239 | 0.0354 | 0.0470 | 66% |
| Rb–Cl | 3.269 | 1 | 0.0062 | 0.0107 | 0.0191 | 0.0280 | 0.0416 | 0.0553 | 77% |
| Rb–Cl | 3.272 | 1 | 0.0056 | 0.0091 | 0.0160 | 0.0233 | 0.0346 | 0.0459 | 68% |
| Rb–Cl | 3.277 | 1 | 0.0058 | 0.0096 | 0.0170 | 0.0248 | 0.0368 | 0.0488 | 70% |
| Rb–Cl | 3.281 | 1 | 0.0062 | 0.0108 | 0.0194 | 0.0285 | 0.0422 | 0.0561 | 58% |
| Rb–Cl | 3.296 | 1 | 0.0066 | 0.0113 | 0.0202 | 0.0297 | 0.0441 | 0.0586 | 60% |
| Rb–Cl | 3.314 | 1 | 0.0065 | 0.0121 | 0.0219 | 0.0323 | 0.0480 | 0.0637 | 70% |
| Rb–Cl | 3.319 | 1 | 0.0063 | 0.0108 | 0.0194 | 0.0284 | 0.0422 | 0.0561 | 67% |
| Rb–Cl | 3.345 | 1 | 0.0071 | 0.0134 | 0.0245 | 0.0361 | 0.0537 | 0.0714 | 67% |
| Rb–Cl | 3.368 | 1 | 0.0066 | 0.0142 | 0.0262 | 0.0387 | 0.0577 | 0.0767 | 61% |
| Rb–Cl | 3.380 | 1 | 0.0073 | 0.0144 | 0.0265 | 0.0391 | 0.0582 | 0.0774 | 55% |
| Rb–Cl | 3.407 | 1 | 0.0081 | 0.0181 | 0.0339 | 0.0503 | 0.0749 | 0.0997 | 64% |
| Rb–Cl | 3.412 | 1 | 0.0084 | 0.0183 | 0.0343 | 0.0508 | 0.0757 | 0.1007 | 35% |
| Rb–Cl | 3.416 | 1 | 0.0086 | 0.0187 | 0.0350 | 0.0519 | 0.0774 | 0.1030 | 43% |
| Rb–Cl | 3.439 | 1 | 0.0079 | 0.0172 | 0.0320 | 0.0474 | 0.0706 | 0.0939 | 47% |
| Rb–Cl | 3.454 | 1 | 0.0091 | 0.0208 | 0.0393 | 0.0583 | 0.0870 | 0.1158 | 48% |
| Rb–Cl | 3.455 | 1 | 0.0082 | 0.0178 | 0.0333 | 0.0493 | 0.0735 | 0.0978 | 39% |
| Rb–Cl | 3.491 | 1 | 0.0095 | 0.0228 | 0.0432 | 0.0642 | 0.0958 | 0.1275 | 42% |
| Rb–Cl | 3.496 | 1 | 0.0091 | 0.0205 | 0.0387 | 0.0574 | 0.0857 | 0.1141 | 36% |
| Rb–Cl | 3.525 | 1 | 0.0102 | 0.0272 | 0.0522 | 0.0777 | 0.1161 | 0.1546 | 38% |
| Rb–Cl | 3.553 | 1 | 0.0099 | 0.0296 | 0.0571 | 0.0850 | 0.1271 | 0.1692 | 20% |
| Rb–Cl | 3.867 | 1 | 0.0143 | 0.0450 | 0.0877 | 0.1309 | 0.1959 | 0.2610 | −5% |
| Rb–Cl | 4.164 | 1 | 0.0205 | 0.0749 | 0.1475 | 0.2207 | 0.3305 | 0.4405 | −24% |
| Rb–Cl | 4.194 | 1 | 0.0181 | 0.0698 | 0.1374 | 0.2055 | 0.3078 | 0.4102 | −24% |
| Cs–Cl | 3.356 | 1 | 0.0052 | 0.0085 | 0.0151 | 0.0220 | 0.0327 | 0.0434 | 75% |
| Cs–Cl | 3.359 | 1 | 0.0051 | 0.0079 | 0.0138 | 0.0201 | 0.0298 | 0.0395 | 68% |
| Cs–Cl | 3.363 | 1 | 0.0048 | 0.0075 | 0.0130 | 0.0188 | 0.0279 | 0.0370 | 66% |
| Cs–Cl | 3.373 | 1 | 0.0050 | 0.0082 | 0.0145 | 0.0211 | 0.0313 | 0.0415 | 62% |
| Cs–Cl | 3.376 | 1 | 0.0048 | 0.0075 | 0.0131 | 0.0191 | 0.0282 | 0.0374 | 68% |
| Cs–Cl | 3.380 | 1 | 0.0047 | 0.0083 | 0.0147 | 0.0214 | 0.0317 | 0.0421 | 67% |
| Cs–Cl | 3.440 | 1 | 0.0059 | 0.0107 | 0.0193 | 0.0283 | 0.0421 | 0.0559 | 57% |
| Cs–Cl | 3.446 | 1 | 0.0056 | 0.0097 | 0.0174 | 0.0255 | 0.0378 | 0.0502 | 71% |
| Cs–Cl | 3.452 | 1 | 0.0051 | 0.0088 | 0.0157 | 0.0229 | 0.0339 | 0.0451 | 61% |
| Cs–Cl | 3.455 | 1 | 0.0054 | 0.0095 | 0.0171 | 0.0250 | 0.0371 | 0.0493 | 63% |
| Cs–Cl | 3.460 | 1 | 0.0066 | 0.0139 | 0.0258 | 0.0382 | 0.0568 | 0.0756 | 61% |
| Cs–Cl | 3.463 | 1 | 0.0056 | 0.0111 | 0.0203 | 0.0298 | 0.0444 | 0.0590 | 68% |
| Cs–Cl | 3.467 | 1 | 0.0058 | 0.0110 | 0.0199 | 0.0293 | 0.0435 | 0.0578 | 61% |
| Cs–Cl | 3.469 | 1 | 0.0061 | 0.0111 | 0.0201 | 0.0295 | 0.0438 | 0.0583 | 62% |
| Cs–Cl | 3.475 | 1 | 0.0061 | 0.0116 | 0.0211 | 0.0311 | 0.0463 | 0.0615 | 67% |
| Cs–Cl | 3.477 | 1 | 0.0064 | 0.0119 | 0.0217 | 0.0320 | 0.0476 | 0.0632 | 57% |
| Cs–Cl | 3.491 | 1 | 0.0051 | 0.0116 | 0.0215 | 0.0317 | 0.0472 | 0.0627 | 54% |
| Cs–Cl | 3.558 | 1 | 0.0068 | 0.0136 | 0.0252 | 0.0373 | 0.0555 | 0.0738 | 54% |
| Cs–Cl | 3.581 | 1 | 0.0072 | 0.0162 | 0.0303 | 0.0449 | 0.0670 | 0.0891 | 51% |
| Cs–Cl | 3.596 | 1 | 0.0074 | 0.0158 | 0.0295 | 0.0436 | 0.0651 | 0.0866 | 45% |
| Cs–Cl | 3.608 | 1 | 0.0074 | 0.0163 | 0.0306 | 0.0454 | 0.0676 | 0.0900 | 50% |
| Cs–Cl | 3.723 | 1 | 0.0086 | 0.0283 | 0.0550 | 0.0819 | 0.1225 | 0.1632 | 29% |
| Cs–Cl | 3.934 | 1 | 0.0116 | 0.0339 | 0.0658 | 0.0981 | 0.1468 | 0.1955 | 22% |
| Cs–Cl | 3.936 | 1 | 0.0083 | 0.0227 | 0.0434 | 0.0646 | 0.0965 | 0.1284 | 13% |
| Cs–Cl | 3.979 | 1 | 0.0085 | 0.0232 | 0.0444 | 0.0661 | 0.0987 | 0.1315 | 18% |
| Cs–Cl | 4.033 | 1 | 0.0116 | 0.0424 | 0.0830 | 0.1240 | 0.1856 | 0.2472 | −1% |
| Au–Cl | 2.262 | 1 | 0.0016 | 0.0016 | 0.0019 | 0.0024 | 0.0032 | 0.0042 | 97% |
| Au–Cl | 2.269 | 1 | 0.0016 | 0.0017 | 0.0020 | 0.0025 | 0.0033 | 0.0043 | 96% |
| Au–Cl | 2.271 | 1 | 0.0017 | 0.0017 | 0.0020 | 0.0025 | 0.0034 | 0.0044 | 98% |
| Au–Cl | 2.274 | 1 | 0.0017 | 0.0017 | 0.0020 | 0.0025 | 0.0035 | 0.0044 | 97% |
| Au–Cl | 2.275 | 1 | 0.0017 | 0.0017 | 0.0020 | 0.0026 | 0.0035 | 0.0045 | 99% |
| Au–Cl | 2.276 | 1 | 0.0017 | 0.0017 | 0.0021 | 0.0026 | 0.0036 | 0.0046 | 99% |
| Au–Cl | 2.279 | 1 | 0.0017 | 0.0017 | 0.0021 | 0.0026 | 0.0036 | 0.0046 | 99% |
| Au–Cl | 2.279 | 1 | 0.0017 | 0.0017 | 0.0021 | 0.0026 | 0.0035 | 0.0046 | 98% |
| Au–Cl | 2.280 | 1 | 0.0017 | 0.0018 | 0.0021 | 0.0026 | 0.0036 | 0.0046 | 99% |
| Au–Cl | 2.283 | 1 | 0.0017 | 0.0018 | 0.0021 | 0.0027 | 0.0036 | 0.0047 | 96% |
| Au–Cl | 2.284 | 1 | 0.0017 | 0.0018 | 0.0021 | 0.0027 | 0.0037 | 0.0047 | 96% |
| Au–Cl | 2.286 | 1 | 0.0017 | 0.0018 | 0.0021 | 0.0027 | 0.0037 | 0.0047 | 97% |
| Tl–Cl | 2.825 | 1 | 0.0039 | 0.0053 | 0.0088 | 0.0127 | 0.0187 | 0.0248 | 88% |

Where a shell is narrow, a measurement sees its thermal σ² and the static variance of its lengths added together. By kind, and split at any gap of over 0.2 Å, these are:

| Pair | Contacts in the primitive cell | Mean length (Å) | Static variance (Å²) | Thermal σ² at 20 K (Å²) | At 300 K | Range of lengths (Å) | Range of σ² at 300 K |
| --- | --- | --- | --- | --- | --- | --- | --- |
| K–F | 15 | 2.609 | 0.0060 | 0.0071 | 0.0207 | 2.506 to 2.802 | 0.0114 to 0.0412 |
| Rb–F from 2.63 Å | 6 | 2.677 | 0.0014 | 0.0058 | 0.0165 | 2.629 to 2.736 | 0.0125 to 0.0258 |
| Rb–F from 3.48 Å | 1 | 3.476 | 0.0000 | 0.0253 | 0.2659 | 3.476 to 3.476 | 0.2659 to 0.2659 |
| Cs–F from 2.80 Å | 9 | 2.927 | 0.0075 | 0.0075 | 0.0296 | 2.797 to 3.075 | 0.0170 to 0.0678 |
| Cs–F from 3.74 Å | 1 | 3.741 | 0.0000 | 0.0219 | 0.2230 | 3.741 to 3.741 | 0.2230 to 0.2230 |
| Tl–F from 2.25 Å | 8 | 2.350 | 0.0028 | 0.0039 | 0.0083 | 2.251 to 2.428 | 0.0050 to 0.0113 |
| Tl–F from 3.01 Å | 1 | 3.013 | 0.0000 | 0.0208 | 0.2045 | 3.013 to 3.013 | 0.2045 to 0.2045 |
| K–Cl from 3.02 Å | 15 | 3.183 | 0.0122 | 0.0077 | 0.0345 | 3.025 to 3.397 | 0.0161 to 0.1047 |
| K–Cl from 3.87 Å | 1 | 3.868 | 0.0000 | 0.0147 | 0.1365 | 3.868 to 3.868 | 0.1365 to 0.1365 |
| Rb–Cl from 3.15 Å | 31 | 3.324 | 0.0130 | 0.0068 | 0.0364 | 3.152 to 3.553 | 0.0163 to 0.0850 |
| Rb–Cl from 3.87 Å | 1 | 3.867 | 0.0000 | 0.0143 | 0.1309 | 3.867 to 3.867 | 0.1309 to 0.1309 |
| Rb–Cl from 4.16 Å | 2 | 4.179 | 0.0002 | 0.0193 | 0.2131 | 4.164 to 4.194 | 0.2055 to 0.2207 |
| Cs–Cl from 3.36 Å | 22 | 3.471 | 0.0084 | 0.0059 | 0.0318 | 3.356 to 3.723 | 0.0188 to 0.0819 |
| Cs–Cl from 3.93 Å | 4 | 3.971 | 0.0016 | 0.0100 | 0.0882 | 3.934 to 4.033 | 0.0646 to 0.1240 |
| Au–Cl | 12 | 2.277 | 0.0000 | 0.0017 | 0.0026 | 2.262 to 2.286 | 0.0024 to 0.0027 |
| Tl–Cl | 1 | 2.825 | 0.0000 | 0.0039 | 0.0127 | 2.825 to 2.825 | 0.0127 to 0.0127 |

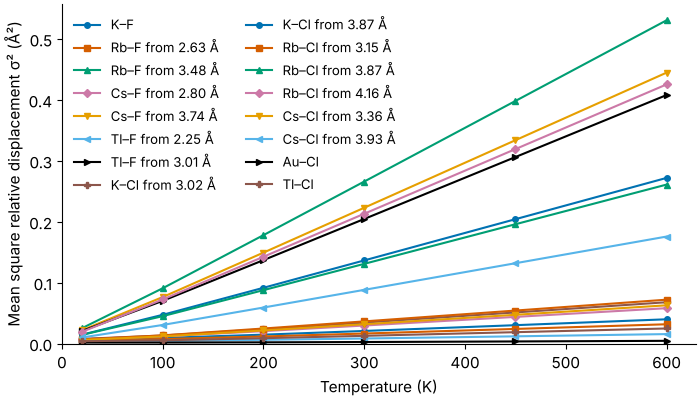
The mean σ² of each kind of near contact in ordering F1-176. A stiff bond has a small value that rises slowly.

#### Pair distribution

Every pair within 13.5 Å adds a Gaussian of variance σ² at its distance. With ρᵢⱼ(r) the pairs of two elements per Å and per atom, each counted from both of its atoms, ρ the atoms per Å³ and w an element's weight, G(r) = Σ wᵢ·wⱼ·ρᵢⱼ(r)/(⟨w⟩²·r) − 4πr·ρ. Here ρ = 1/29.071. For X-rays w is taken as the atomic number, and for neutrons it is the natural element's scattering length in pymatgen's table. At 300 K, in 1/Å²:

| r (Å) | X-rays | neutrons |
| --- | --- | --- |
| 1.20 | −0.52 | −0.52 |
| 1.30 | −0.56 | −0.56 |
| 1.40 | −0.61 | −0.61 |
| 1.50 | −0.65 | −0.65 |
| 1.60 | −0.69 | −0.69 |
| 1.70 | −0.73 | −0.73 |
| 1.80 | −0.78 | −0.78 |
| 1.90 | −0.82 | −0.82 |
| 2.00 | −0.86 | −0.86 |
| 2.10 | −0.89 | −0.88 |
| 2.20 | −0.24 | −0.08 |
| 2.30 | 0.84 | 1.24 |
| 2.40 | −0.65 | −0.45 |
| 2.50 | −0.86 | −0.64 |
| 2.60 | −0.91 | −0.65 |
| 2.70 | −0.89 | −0.66 |
| 2.80 | −0.81 | −0.66 |
| 2.90 | −0.65 | −0.58 |
| 3.00 | −0.42 | −0.32 |
| 3.10 | −0.14 | 0.12 |
| 3.20 | 0.15 | 0.54 |
| 3.30 | 0.42 | 0.78 |
| 3.40 | 0.60 | 0.80 |
| 3.50 | 0.67 | 0.70 |
| 3.60 | 0.68 | 0.58 |
| 3.70 | 0.71 | 0.55 |
| 3.80 | 0.80 | 0.58 |
| 3.90 | 0.92 | 0.63 |
| 4.00 | 1.00 | 0.65 |
| 4.10 | 0.95 | 0.58 |
| 4.20 | 0.74 | 0.42 |
| 4.30 | 0.44 | 0.20 |
| 4.40 | 0.16 | 0.02 |
| 4.50 | −0.01 | 0.15 |
| 4.60 | −0.16 | −0.01 |
| 4.70 | −0.31 | −0.41 |
| 4.80 | −0.39 | −0.52 |
| 4.90 | −0.42 | −0.55 |
| 5.00 | −0.43 | −0.54 |
| 5.10 | −0.44 | −0.52 |
| 5.20 | −0.46 | −0.47 |
| 5.30 | −0.47 | −0.40 |
| 5.40 | −0.46 | −0.31 |
| 5.50 | −0.43 | −0.22 |
| 5.60 | −0.41 | −0.15 |
| 5.70 | −0.41 | −0.12 |
| 5.80 | −0.41 | −0.10 |
| 5.90 | −0.38 | −0.07 |
| 6.00 | −0.30 | −0.02 |
| 6.10 | −0.19 | 0.05 |
| 6.20 | −0.06 | 0.12 |
| 6.30 | 0.07 | 0.20 |
| 6.40 | 0.21 | 0.26 |
| 6.50 | 0.33 | 0.29 |
| 6.60 | 0.39 | 0.27 |
| 6.70 | 0.38 | 0.22 |
| 6.80 | 0.31 | 0.15 |
| 6.90 | 0.23 | 0.09 |
| 7.00 | 0.16 | 0.04 |
| 7.10 | 0.12 | 0.02 |
| 7.20 | 0.10 | 0.03 |
| 7.30 | 0.11 | 0.05 |
| 7.40 | 0.11 | 0.06 |
| 7.50 | 0.10 | 0.08 |
| 7.60 | 0.09 | 0.09 |
| 7.70 | 0.08 | 0.11 |
| 7.80 | 0.07 | 0.13 |
| 7.90 | 0.06 | 0.13 |
| 8.00 | 0.04 | 0.11 |

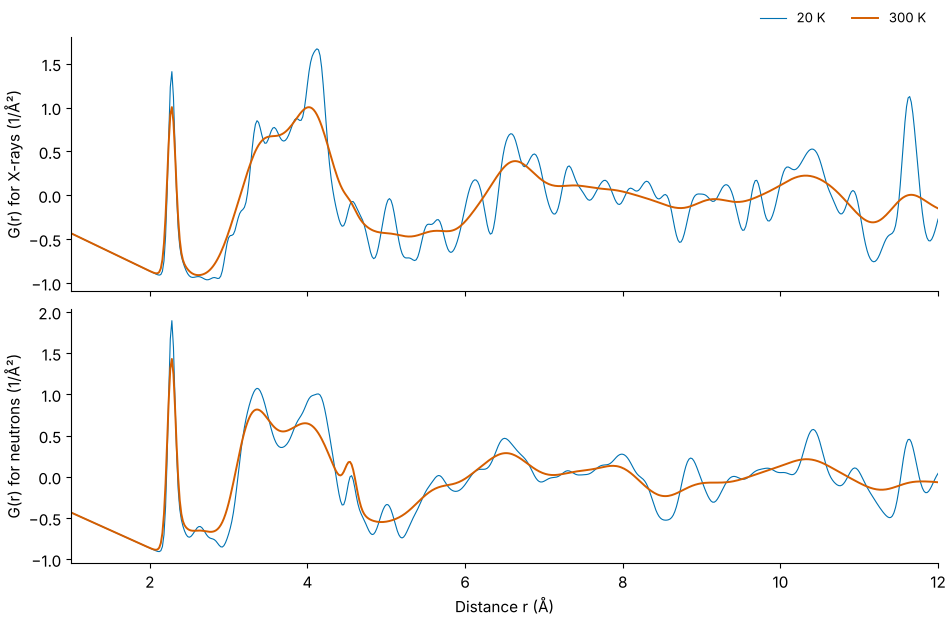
The reduced pair distribution function of ordering F1-176 at 20 and 300 K, weighted for X-rays and for neutrons. The peaks' widths come from harmonic vibration alone, with no instrument's blur.

#### Kinetic energies and isotopes

An atom's kinetic energy K is half of its share of every mode's energy, and its mean force constant is its mass times its mean square angular frequency. K exceeds the classical 3kT/2 by an amount that, when hot, goes as the force constant over the mass, so among one element's sites the stiffest draws the heavy isotopes most. Modes too soft to count elsewhere are given their classical energy here. For a nominal isotope one unit heavier than the element's mean mass m, whether or not it has one, ln β = (K/kT − 3/2)/(m + 1), to first order in the mass. For the first site below at 300 K that is (41.540/25.852 − 1.5)/(19.00 + 1) = 5.34×10⁻³. Between two phases at equilibrium the difference of their 1000 ln β is the vibrational part of the fractionation, per thousand. In the heaviest elements the nucleus's size matters more.

| Element | Atoms | Nearest neighbour (Å) | K at 20 K (meV) | K at 300 K | K at 600 K | Force constant (N/m) | 1000 ln β at 300 K | At 600 K |
| --- | --- | --- | --- | --- | --- | --- | --- | --- |
| F | 1 | 2.403 | 17.095 | 41.540 | 78.957 | 42 | 5.34 | 1.35 |
| F | 1 | 2.251 | 19.521 | 42.669 | 79.552 | 61 | 7.53 | 1.93 |
| F | 1 | 2.311 | 20.508 | 42.697 | 79.554 | 61 | 7.58 | 1.93 |
| F | 1 | 2.358 | 19.448 | 42.312 | 79.355 | 55 | 6.84 | 1.74 |
| F | 1 | 2.609 | 16.307 | 41.246 | 78.805 | 38 | 4.77 | 1.21 |
| F | 1 | 2.353 | 19.040 | 42.233 | 79.315 | 53 | 6.68 | 1.70 |
| F | 1 | 2.380 | 17.852 | 41.715 | 79.045 | 45 | 5.68 | 1.44 |
| F | 1 | 2.618 | 15.229 | 40.992 | 78.676 | 34 | 4.28 | 1.08 |
| F | 1 | 2.317 | 18.196 | 42.047 | 79.223 | 51 | 6.32 | 1.61 |
| Cl | 1 | 3.167 | 11.532 | 39.997 | 78.169 | 35 | 1.29 | 0.33 |
| Cl | 1 | 2.283 | 15.090 | 41.545 | 78.975 | 80 | 2.94 | 0.75 |
| Cl | 1 | 3.160 | 9.916 | 39.724 | 78.032 | 27 | 1.00 | 0.25 |
| Cl | 1 | 2.279 | 15.348 | 41.620 | 79.014 | 83 | 3.02 | 0.77 |
| Cl | 1 | 2.269 | 16.477 | 41.975 | 79.199 | 93 | 3.39 | 0.87 |
| Cl | 1 | 2.271 | 15.546 | 41.702 | 79.057 | 85 | 3.10 | 0.80 |
| Cl | 1 | 2.279 | 16.549 | 41.844 | 79.127 | 89 | 3.25 | 0.83 |
| Cl | 1 | 3.094 | 11.377 | 39.979 | 78.160 | 34 | 1.27 | 0.32 |
| Cl | 1 | 2.275 | 16.992 | 41.944 | 79.178 | 92 | 3.36 | 0.86 |
| Cl | 1 | 2.280 | 15.022 | 41.519 | 78.960 | 80 | 2.91 | 0.75 |
| Cl | 1 | 3.081 | 9.688 | 39.638 | 77.988 | 24 | 0.91 | 0.23 |
| Cl | 1 | 2.284 | 15.509 | 41.598 | 79.001 | 82 | 2.99 | 0.77 |
| Cl | 1 | 2.825 | 10.953 | 39.920 | 78.130 | 32 | 1.21 | 0.30 |
| Cl | 1 | 2.276 | 14.532 | 41.467 | 78.936 | 78 | 2.85 | 0.73 |
| Cl | 1 | 2.262 | 16.473 | 41.984 | 79.204 | 94 | 3.40 | 0.87 |
| Cl | 1 | 2.286 | 16.397 | 41.801 | 79.105 | 88 | 3.21 | 0.82 |
| Cl | 1 | 3.025 | 11.069 | 39.958 | 78.150 | 33 | 1.25 | 0.32 |
| Cl | 1 | 2.274 | 16.281 | 41.845 | 79.129 | 89 | 3.26 | 0.83 |
| K | 1 | 2.527 | 11.882 | 40.167 | 78.257 | 44 | 1.34 | 0.34 |
| K | 1 | 2.609 | 11.982 | 40.166 | 78.255 | 43 | 1.34 | 0.34 |
| K | 1 | 2.570 | 11.924 | 40.164 | 78.255 | 43 | 1.34 | 0.34 |
| K | 1 | 2.506 | 11.407 | 40.085 | 78.215 | 41 | 1.26 | 0.32 |
| K | 1 | 2.523 | 13.377 | 40.527 | 78.440 | 55 | 1.69 | 0.43 |
| Rb | 1 | 3.152 | 7.057 | 39.261 | 77.799 | 33 | 0.22 | 0.05 |
| Rb | 1 | 2.694 | 7.676 | 39.377 | 77.857 | 41 | 0.27 | 0.07 |
| Rb | 1 | 2.668 | 7.698 | 39.387 | 77.862 | 42 | 0.27 | 0.07 |
| Rb | 1 | 3.216 | 6.522 | 39.185 | 77.760 | 28 | 0.18 | 0.05 |
| Rb | 1 | 2.629 | 7.624 | 39.392 | 77.865 | 42 | 0.27 | 0.07 |
| Rb | 1 | 2.703 | 6.461 | 39.202 | 77.769 | 29 | 0.19 | 0.05 |
| Cs | 1 | 2.957 | 5.842 | 39.102 | 77.718 | 34 | 0.09 | 0.02 |
| Cs | 1 | 2.797 | 5.735 | 39.095 | 77.715 | 34 | 0.09 | 0.02 |
| Cs | 1 | 2.890 | 5.866 | 39.110 | 77.723 | 35 | 0.10 | 0.02 |
| Cs | 1 | 2.837 | 5.726 | 39.102 | 77.718 | 34 | 0.09 | 0.02 |
| Cs | 1 | 2.841 | 5.990 | 39.127 | 77.731 | 37 | 0.10 | 0.03 |
| Au | 1 | 2.283 | 7.148 | 39.670 | 78.013 | 144 | 0.17 | 0.04 |
| Au | 1 | 2.275 | 6.721 | 39.656 | 78.007 | 142 | 0.17 | 0.04 |
| Au | 1 | 2.271 | 6.963 | 39.682 | 78.020 | 146 | 0.18 | 0.05 |
| Au | 1 | 2.276 | 6.762 | 39.652 | 78.004 | 141 | 0.17 | 0.04 |
| Au | 1 | 2.262 | 7.263 | 39.733 | 78.047 | 155 | 0.19 | 0.05 |
| Au | 1 | 2.274 | 7.255 | 39.695 | 78.026 | 148 | 0.18 | 0.05 |
| Tl | 1 | 2.251 | 4.806 | 39.086 | 77.713 | 51 | 0.06 | 0.01 |
| Tl | 1 | 2.311 | 5.592 | 39.191 | 77.765 | 68 | 0.08 | 0.02 |
| Tl | 1 | 2.358 | 5.489 | 39.162 | 77.750 | 63 | 0.07 | 0.02 |
| Tl | 1 | 2.317 | 5.270 | 39.150 | 77.745 | 61 | 0.07 | 0.02 |
| Tl | 1 | 2.428 | 5.151 | 39.063 | 77.699 | 47 | 0.05 | 0.01 |

### Ordering F1-1

The phonons are the learned potential's, from a supercell of 1620 atoms and a mesh of 6×6×6 wave vectors. Distances are those of its static structure, with no thermal expansion.

#### Near contacts

Each row is a set of contacts that symmetry makes equal, in the first shell of its two elements. Two elements are listed if their shortest distance is within 1.25 times the larger of their nearest-neighbour distances. A shell ends at the widest gap in their distances that begins within 1.35 times the shortest. σ² is in Å². The last column is the share of the two atoms' separate motion at 300 K that their moving together removes.

| Pair | Length (Å) | In the primitive cell | σ² at 20 K | σ² at 100 K | σ² at 200 K | σ² at 300 K | σ² at 450 K | σ² at 600 K | Correlation |
| --- | --- | --- | --- | --- | --- | --- | --- | --- | --- |
| K–F | 2.492 | 1 | 0.0055 | 0.0061 | 0.0084 | 0.0114 | 0.0162 | 0.0212 | 81% |
| K–F | 2.499 | 1 | 0.0053 | 0.0060 | 0.0084 | 0.0114 | 0.0163 | 0.0213 | 83% |
| K–F | 2.517 | 1 | 0.0059 | 0.0066 | 0.0093 | 0.0127 | 0.0182 | 0.0238 | 81% |
| K–F | 2.544 | 1 | 0.0056 | 0.0064 | 0.0091 | 0.0124 | 0.0178 | 0.0233 | 72% |
| K–F | 2.547 | 1 | 0.0056 | 0.0068 | 0.0100 | 0.0138 | 0.0199 | 0.0261 | 78% |
| K–F | 2.559 | 1 | 0.0062 | 0.0072 | 0.0106 | 0.0146 | 0.0211 | 0.0277 | 74% |
| K–F | 2.567 | 1 | 0.0070 | 0.0085 | 0.0130 | 0.0182 | 0.0264 | 0.0348 | 85% |
| K–F | 2.575 | 1 | 0.0065 | 0.0079 | 0.0118 | 0.0164 | 0.0237 | 0.0313 | 70% |
| K–F | 2.579 | 1 | 0.0069 | 0.0081 | 0.0122 | 0.0170 | 0.0247 | 0.0325 | 75% |
| K–F | 2.603 | 1 | 0.0070 | 0.0084 | 0.0128 | 0.0179 | 0.0260 | 0.0342 | 72% |
| K–F | 2.612 | 1 | 0.0066 | 0.0082 | 0.0124 | 0.0174 | 0.0253 | 0.0333 | 72% |
| K–F | 2.618 | 1 | 0.0065 | 0.0081 | 0.0123 | 0.0172 | 0.0249 | 0.0328 | 64% |
| K–F | 2.653 | 1 | 0.0076 | 0.0098 | 0.0154 | 0.0218 | 0.0319 | 0.0421 | 66% |
| K–F | 2.793 | 1 | 0.0103 | 0.0160 | 0.0276 | 0.0401 | 0.0593 | 0.0787 | 44% |
| Rb–F | 2.630 | 1 | 0.0048 | 0.0057 | 0.0084 | 0.0115 | 0.0166 | 0.0218 | 78% |
| Rb–F | 2.631 | 1 | 0.0049 | 0.0059 | 0.0086 | 0.0119 | 0.0172 | 0.0226 | 76% |
| Rb–F | 2.669 | 1 | 0.0056 | 0.0069 | 0.0106 | 0.0148 | 0.0215 | 0.0284 | 79% |
| Rb–F | 2.702 | 1 | 0.0061 | 0.0079 | 0.0124 | 0.0175 | 0.0256 | 0.0338 | 75% |
| Rb–F | 2.709 | 1 | 0.0062 | 0.0078 | 0.0121 | 0.0171 | 0.0250 | 0.0330 | 73% |
| Rb–F | 2.752 | 1 | 0.0071 | 0.0101 | 0.0168 | 0.0241 | 0.0354 | 0.0469 | 74% |
| Rb–F | 2.758 | 1 | 0.0066 | 0.0091 | 0.0147 | 0.0211 | 0.0309 | 0.0409 | 72% |
| Rb–F | 2.821 | 1 | 0.0081 | 0.0122 | 0.0209 | 0.0302 | 0.0446 | 0.0592 | 62% |
| Rb–F | 2.822 | 1 | 0.0088 | 0.0140 | 0.0244 | 0.0355 | 0.0525 | 0.0697 | 67% |
| Rb–F | 2.822 | 1 | 0.0076 | 0.0119 | 0.0203 | 0.0294 | 0.0433 | 0.0574 | 56% |
| Cs–F | 2.796 | 1 | 0.0057 | 0.0074 | 0.0117 | 0.0166 | 0.0242 | 0.0320 | 78% |
| Cs–F | 2.883 | 1 | 0.0067 | 0.0092 | 0.0152 | 0.0218 | 0.0320 | 0.0424 | 73% |
| Cs–F | 2.901 | 1 | 0.0063 | 0.0089 | 0.0146 | 0.0210 | 0.0308 | 0.0407 | 67% |
| Cs–F | 2.926 | 1 | 0.0074 | 0.0108 | 0.0183 | 0.0264 | 0.0389 | 0.0516 | 69% |
| Cs–F | 3.000 | 1 | 0.0083 | 0.0130 | 0.0226 | 0.0329 | 0.0487 | 0.0646 | 63% |
| Cs–F | 3.021 | 1 | 0.0085 | 0.0141 | 0.0249 | 0.0363 | 0.0538 | 0.0714 | 55% |
| Cs–F | 3.524 | 1 | 0.0173 | 0.0549 | 0.1063 | 0.1585 | 0.2371 | 0.3159 | −20% |
| Tl–F | 2.255 | 1 | 0.0030 | 0.0032 | 0.0040 | 0.0051 | 0.0071 | 0.0091 | 92% |
| Tl–F | 2.313 | 1 | 0.0035 | 0.0039 | 0.0051 | 0.0068 | 0.0096 | 0.0125 | 89% |
| Tl–F | 2.328 | 1 | 0.0036 | 0.0039 | 0.0052 | 0.0069 | 0.0098 | 0.0128 | 88% |
| Tl–F | 2.357 | 1 | 0.0039 | 0.0044 | 0.0060 | 0.0081 | 0.0115 | 0.0150 | 87% |
| Tl–F | 2.364 | 1 | 0.0041 | 0.0047 | 0.0066 | 0.0090 | 0.0129 | 0.0170 | 88% |
| Tl–F | 2.378 | 1 | 0.0041 | 0.0046 | 0.0064 | 0.0087 | 0.0125 | 0.0163 | 85% |
| Tl–F | 2.407 | 1 | 0.0046 | 0.0054 | 0.0078 | 0.0108 | 0.0156 | 0.0205 | 84% |
| Tl–F | 2.426 | 1 | 0.0044 | 0.0053 | 0.0077 | 0.0107 | 0.0154 | 0.0203 | 82% |
| K–Cl | 3.041 | 1 | 0.0056 | 0.0074 | 0.0118 | 0.0169 | 0.0247 | 0.0327 | 68% |
| K–Cl | 3.071 | 1 | 0.0061 | 0.0083 | 0.0136 | 0.0195 | 0.0287 | 0.0380 | 70% |
| K–Cl | 3.077 | 1 | 0.0066 | 0.0089 | 0.0149 | 0.0215 | 0.0316 | 0.0418 | 72% |
| K–Cl | 3.082 | 1 | 0.0063 | 0.0089 | 0.0148 | 0.0213 | 0.0314 | 0.0416 | 80% |
| K–Cl | 3.106 | 1 | 0.0062 | 0.0087 | 0.0145 | 0.0208 | 0.0307 | 0.0406 | 65% |
| K–Cl | 3.124 | 1 | 0.0061 | 0.0092 | 0.0156 | 0.0225 | 0.0331 | 0.0439 | 64% |
| K–Cl | 3.153 | 1 | 0.0067 | 0.0097 | 0.0165 | 0.0239 | 0.0352 | 0.0467 | 66% |
| K–Cl | 3.160 | 1 | 0.0071 | 0.0107 | 0.0184 | 0.0267 | 0.0394 | 0.0523 | 56% |
| K–Cl | 3.189 | 1 | 0.0072 | 0.0115 | 0.0199 | 0.0290 | 0.0429 | 0.0569 | 64% |
| K–Cl | 3.200 | 1 | 0.0073 | 0.0115 | 0.0200 | 0.0292 | 0.0431 | 0.0572 | 61% |
| K–Cl | 3.261 | 1 | 0.0096 | 0.0184 | 0.0337 | 0.0496 | 0.0739 | 0.0982 | 41% |
| K–Cl | 3.335 | 1 | 0.0093 | 0.0170 | 0.0310 | 0.0455 | 0.0677 | 0.0900 | 32% |
| K–Cl | 3.368 | 1 | 0.0104 | 0.0214 | 0.0396 | 0.0585 | 0.0872 | 0.1160 | 39% |
| K–Cl | 3.386 | 1 | 0.0134 | 0.0315 | 0.0599 | 0.0890 | 0.1328 | 0.1768 | 22% |
| K–Cl | 3.390 | 1 | 0.0097 | 0.0200 | 0.0370 | 0.0547 | 0.0814 | 0.1083 | 32% |
| K–Cl | 3.414 | 1 | 0.0108 | 0.0238 | 0.0446 | 0.0659 | 0.0983 | 0.1308 | 29% |
| Rb–Cl | 3.161 | 1 | 0.0042 | 0.0066 | 0.0112 | 0.0161 | 0.0238 | 0.0315 | 67% |
| Rb–Cl | 3.161 | 1 | 0.0049 | 0.0071 | 0.0120 | 0.0173 | 0.0255 | 0.0338 | 70% |
| Rb–Cl | 3.167 | 1 | 0.0051 | 0.0074 | 0.0125 | 0.0181 | 0.0267 | 0.0353 | 68% |
| Rb–Cl | 3.168 | 1 | 0.0049 | 0.0071 | 0.0121 | 0.0175 | 0.0258 | 0.0342 | 69% |
| Rb–Cl | 3.175 | 1 | 0.0052 | 0.0078 | 0.0133 | 0.0193 | 0.0285 | 0.0377 | 76% |
| Rb–Cl | 3.178 | 1 | 0.0053 | 0.0079 | 0.0136 | 0.0197 | 0.0292 | 0.0387 | 71% |
| Rb–Cl | 3.192 | 1 | 0.0047 | 0.0074 | 0.0127 | 0.0185 | 0.0273 | 0.0362 | 67% |
| Rb–Cl | 3.232 | 1 | 0.0055 | 0.0084 | 0.0146 | 0.0213 | 0.0315 | 0.0417 | 70% |
| Rb–Cl | 3.235 | 1 | 0.0053 | 0.0082 | 0.0142 | 0.0206 | 0.0305 | 0.0404 | 67% |
| Rb–Cl | 3.241 | 1 | 0.0057 | 0.0092 | 0.0161 | 0.0234 | 0.0347 | 0.0461 | 63% |
| Rb–Cl | 3.246 | 1 | 0.0056 | 0.0087 | 0.0151 | 0.0220 | 0.0325 | 0.0431 | 64% |
| Rb–Cl | 3.251 | 1 | 0.0056 | 0.0089 | 0.0156 | 0.0227 | 0.0337 | 0.0447 | 66% |
| Rb–Cl | 3.263 | 1 | 0.0058 | 0.0094 | 0.0165 | 0.0241 | 0.0358 | 0.0475 | 69% |
| Rb–Cl | 3.286 | 1 | 0.0057 | 0.0102 | 0.0183 | 0.0268 | 0.0398 | 0.0529 | 61% |
| Rb–Cl | 3.307 | 1 | 0.0063 | 0.0106 | 0.0189 | 0.0276 | 0.0410 | 0.0545 | 69% |
| Rb–Cl | 3.320 | 1 | 0.0064 | 0.0109 | 0.0195 | 0.0286 | 0.0425 | 0.0564 | 58% |
| Rb–Cl | 3.329 | 1 | 0.0061 | 0.0120 | 0.0218 | 0.0321 | 0.0477 | 0.0634 | 62% |
| Rb–Cl | 3.337 | 1 | 0.0068 | 0.0128 | 0.0233 | 0.0342 | 0.0509 | 0.0677 | 61% |
| Rb–Cl | 3.338 | 1 | 0.0064 | 0.0112 | 0.0202 | 0.0296 | 0.0440 | 0.0585 | 61% |
| Rb–Cl | 3.429 | 1 | 0.0073 | 0.0152 | 0.0281 | 0.0415 | 0.0617 | 0.0821 | 48% |
| Rb–Cl | 3.438 | 1 | 0.0080 | 0.0168 | 0.0314 | 0.0464 | 0.0692 | 0.0920 | 50% |
| Rb–Cl | 3.464 | 1 | 0.0086 | 0.0185 | 0.0347 | 0.0513 | 0.0766 | 0.1019 | 34% |
| Rb–Cl | 3.510 | 1 | 0.0091 | 0.0208 | 0.0393 | 0.0582 | 0.0869 | 0.1157 | 42% |
| Rb–Cl | 3.577 | 1 | 0.0104 | 0.0267 | 0.0511 | 0.0759 | 0.1135 | 0.1511 | 23% |
| Rb–Cl | 3.597 | 1 | 0.0094 | 0.0287 | 0.0553 | 0.0823 | 0.1230 | 0.1638 | 20% |
| Rb–Cl | 3.611 | 1 | 0.0141 | 0.0438 | 0.0853 | 0.1273 | 0.1906 | 0.2539 | 21% |
| Rb–Cl | 3.619 | 1 | 0.0121 | 0.0338 | 0.0653 | 0.0973 | 0.1455 | 0.1938 | 19% |
| Rb–Cl | 3.625 | 1 | 0.0113 | 0.0360 | 0.0698 | 0.1041 | 0.1557 | 0.2074 | 9% |
| Rb–Cl | 3.788 | 1 | 0.0096 | 0.0249 | 0.0476 | 0.0708 | 0.1057 | 0.1407 | 15% |
| Cs–Cl | 3.372 | 1 | 0.0046 | 0.0080 | 0.0142 | 0.0208 | 0.0308 | 0.0409 | 70% |
| Cs–Cl | 3.376 | 1 | 0.0053 | 0.0084 | 0.0148 | 0.0217 | 0.0321 | 0.0427 | 68% |
| Cs–Cl | 3.378 | 1 | 0.0052 | 0.0083 | 0.0146 | 0.0213 | 0.0316 | 0.0419 | 67% |
| Cs–Cl | 3.387 | 1 | 0.0053 | 0.0086 | 0.0152 | 0.0222 | 0.0330 | 0.0438 | 67% |
| Cs–Cl | 3.409 | 1 | 0.0059 | 0.0099 | 0.0178 | 0.0262 | 0.0388 | 0.0516 | 68% |
| Cs–Cl | 3.434 | 1 | 0.0057 | 0.0101 | 0.0183 | 0.0268 | 0.0398 | 0.0529 | 59% |
| Cs–Cl | 3.446 | 1 | 0.0059 | 0.0105 | 0.0190 | 0.0278 | 0.0414 | 0.0550 | 70% |
| Cs–Cl | 3.452 | 1 | 0.0060 | 0.0106 | 0.0192 | 0.0282 | 0.0418 | 0.0556 | 71% |
| Cs–Cl | 3.453 | 1 | 0.0059 | 0.0107 | 0.0194 | 0.0285 | 0.0424 | 0.0564 | 55% |
| Cs–Cl | 3.458 | 1 | 0.0056 | 0.0104 | 0.0188 | 0.0276 | 0.0410 | 0.0544 | 57% |
| Cs–Cl | 3.462 | 1 | 0.0056 | 0.0100 | 0.0179 | 0.0262 | 0.0390 | 0.0518 | 65% |
| Cs–Cl | 3.467 | 1 | 0.0060 | 0.0111 | 0.0201 | 0.0296 | 0.0439 | 0.0584 | 57% |
| Cs–Cl | 3.468 | 1 | 0.0063 | 0.0125 | 0.0229 | 0.0338 | 0.0503 | 0.0669 | 59% |
| Cs–Cl | 3.469 | 1 | 0.0059 | 0.0111 | 0.0202 | 0.0297 | 0.0442 | 0.0587 | 65% |
| Cs–Cl | 3.488 | 1 | 0.0064 | 0.0125 | 0.0230 | 0.0339 | 0.0504 | 0.0671 | 50% |
| Cs–Cl | 3.496 | 1 | 0.0055 | 0.0098 | 0.0176 | 0.0259 | 0.0384 | 0.0510 | 57% |
| Cs–Cl | 3.519 | 1 | 0.0064 | 0.0122 | 0.0223 | 0.0329 | 0.0490 | 0.0651 | 52% |
| Cs–Cl | 3.524 | 1 | 0.0053 | 0.0128 | 0.0239 | 0.0353 | 0.0525 | 0.0698 | 50% |
| Cs–Cl | 3.537 | 1 | 0.0069 | 0.0146 | 0.0271 | 0.0401 | 0.0598 | 0.0795 | 65% |
| Cs–Cl | 3.540 | 1 | 0.0064 | 0.0141 | 0.0263 | 0.0388 | 0.0578 | 0.0769 | 58% |
| Cs–Cl | 3.547 | 1 | 0.0072 | 0.0147 | 0.0274 | 0.0405 | 0.0604 | 0.0803 | 48% |
| Cs–Cl | 3.553 | 1 | 0.0067 | 0.0133 | 0.0246 | 0.0363 | 0.0541 | 0.0719 | 52% |
| Cs–Cl | 3.571 | 1 | 0.0072 | 0.0159 | 0.0298 | 0.0440 | 0.0657 | 0.0874 | 54% |
| Cs–Cl | 3.579 | 1 | 0.0075 | 0.0163 | 0.0306 | 0.0453 | 0.0675 | 0.0899 | 55% |
| Cs–Cl | 3.590 | 1 | 0.0071 | 0.0148 | 0.0276 | 0.0408 | 0.0608 | 0.0809 | 49% |
| Cs–Cl | 3.636 | 1 | 0.0071 | 0.0209 | 0.0402 | 0.0597 | 0.0891 | 0.1187 | 39% |
| Cs–Cl | 3.804 | 1 | 0.0075 | 0.0189 | 0.0358 | 0.0531 | 0.0793 | 0.1056 | 23% |
| Cs–Cl | 3.841 | 1 | 0.0100 | 0.0324 | 0.0630 | 0.0940 | 0.1406 | 0.1873 | 13% |
| Au–Cl | 2.261 | 1 | 0.0016 | 0.0016 | 0.0019 | 0.0024 | 0.0032 | 0.0041 | 96% |
| Au–Cl | 2.268 | 1 | 0.0016 | 0.0017 | 0.0020 | 0.0024 | 0.0033 | 0.0043 | 96% |
| Au–Cl | 2.271 | 1 | 0.0016 | 0.0017 | 0.0020 | 0.0025 | 0.0034 | 0.0044 | 97% |
| Au–Cl | 2.273 | 1 | 0.0017 | 0.0017 | 0.0020 | 0.0025 | 0.0034 | 0.0044 | 98% |
| Au–Cl | 2.275 | 1 | 0.0017 | 0.0017 | 0.0020 | 0.0026 | 0.0035 | 0.0045 | 98% |
| Au–Cl | 2.277 | 1 | 0.0017 | 0.0017 | 0.0020 | 0.0026 | 0.0035 | 0.0045 | 98% |
| Au–Cl | 2.277 | 1 | 0.0017 | 0.0017 | 0.0021 | 0.0026 | 0.0035 | 0.0045 | 98% |
| Au–Cl | 2.280 | 1 | 0.0017 | 0.0017 | 0.0021 | 0.0026 | 0.0036 | 0.0046 | 98% |
| Au–Cl | 2.281 | 1 | 0.0017 | 0.0017 | 0.0021 | 0.0026 | 0.0036 | 0.0046 | 98% |
| Au–Cl | 2.282 | 1 | 0.0017 | 0.0018 | 0.0021 | 0.0027 | 0.0036 | 0.0047 | 96% |
| Au–Cl | 2.284 | 1 | 0.0017 | 0.0018 | 0.0021 | 0.0027 | 0.0036 | 0.0047 | 96% |
| Au–Cl | 2.284 | 1 | 0.0017 | 0.0017 | 0.0021 | 0.0027 | 0.0036 | 0.0047 | 97% |
| Tl–Cl | 2.816 | 1 | 0.0038 | 0.0052 | 0.0086 | 0.0123 | 0.0181 | 0.0240 | 89% |

Where a shell is narrow, a measurement sees its thermal σ² and the static variance of its lengths added together. By kind, and split at any gap of over 0.2 Å, these are:

| Pair | Contacts in the primitive cell | Mean length (Å) | Static variance (Å²) | Thermal σ² at 20 K (Å²) | At 300 K | Range of lengths (Å) | Range of σ² at 300 K |
| --- | --- | --- | --- | --- | --- | --- | --- |
| K–F | 14 | 2.583 | 0.0053 | 0.0066 | 0.0173 | 2.492 to 2.793 | 0.0114 to 0.0401 |
| Rb–F | 10 | 2.732 | 0.0051 | 0.0066 | 0.0213 | 2.630 to 2.822 | 0.0115 to 0.0355 |
| Cs–F from 2.80 Å | 6 | 2.921 | 0.0056 | 0.0072 | 0.0258 | 2.796 to 3.021 | 0.0166 to 0.0363 |
| Cs–F from 3.52 Å | 1 | 3.524 | 0.0000 | 0.0173 | 0.1585 | 3.524 to 3.524 | 0.1585 to 0.1585 |
| Tl–F | 8 | 2.354 | 0.0026 | 0.0039 | 0.0083 | 2.255 to 2.426 | 0.0051 to 0.0108 |
| K–Cl | 16 | 3.210 | 0.0159 | 0.0080 | 0.0372 | 3.041 to 3.414 | 0.0169 to 0.0890 |
| Rb–Cl | 29 | 3.353 | 0.0300 | 0.0071 | 0.0412 | 3.161 to 3.788 | 0.0161 to 0.1273 |
| Cs–Cl | 28 | 3.509 | 0.0121 | 0.0063 | 0.0354 | 3.372 to 3.841 | 0.0208 to 0.0940 |
| Au–Cl | 12 | 2.276 | 0.0000 | 0.0017 | 0.0026 | 2.261 to 2.284 | 0.0024 to 0.0027 |
| Tl–Cl | 1 | 2.816 | 0.0000 | 0.0038 | 0.0123 | 2.816 to 2.816 | 0.0123 to 0.0123 |

#### Pair distribution

Every pair within 13.5 Å adds a Gaussian of variance σ² at its distance. With ρᵢⱼ(r) the pairs of two elements per Å and per atom, each counted from both of its atoms, ρ the atoms per Å³ and w an element's weight, G(r) = Σ wᵢ·wⱼ·ρᵢⱼ(r)/(⟨w⟩²·r) − 4πr·ρ. Here ρ = 1/29.107. For X-rays w is taken as the atomic number, and for neutrons it is the natural element's scattering length in pymatgen's table. At 300 K, in 1/Å²:

| r (Å) | X-rays | neutrons |
| --- | --- | --- |
| 1.20 | −0.52 | −0.52 |
| 1.30 | −0.56 | −0.56 |
| 1.40 | −0.60 | −0.60 |
| 1.50 | −0.65 | −0.65 |
| 1.60 | −0.69 | −0.69 |
| 1.70 | −0.73 | −0.73 |
| 1.80 | −0.78 | −0.78 |
| 1.90 | −0.82 | −0.82 |
| 2.00 | −0.86 | −0.86 |
| 2.10 | −0.89 | −0.88 |
| 2.20 | −0.24 | −0.08 |
| 2.30 | 0.83 | 1.23 |
| 2.40 | −0.65 | −0.43 |
| 2.50 | −0.85 | −0.62 |
| 2.60 | −0.91 | −0.63 |
| 2.70 | −0.89 | −0.64 |
| 2.80 | −0.81 | −0.65 |
| 2.90 | −0.64 | −0.59 |
| 3.00 | −0.38 | −0.33 |
| 3.10 | −0.10 | 0.08 |
| 3.20 | 0.15 | 0.46 |
| 3.30 | 0.34 | 0.66 |
| 3.40 | 0.51 | 0.72 |
| 3.50 | 0.64 | 0.70 |
| 3.60 | 0.74 | 0.67 |
| 3.70 | 0.83 | 0.68 |
| 3.80 | 0.90 | 0.70 |
| 3.90 | 0.93 | 0.69 |
| 4.00 | 0.91 | 0.63 |
| 4.10 | 0.81 | 0.51 |
| 4.20 | 0.61 | 0.33 |
| 4.30 | 0.36 | 0.13 |
| 4.40 | 0.14 | 0.00 |
| 4.50 | 0.01 | 0.17 |
| 4.60 | −0.13 | 0.05 |
| 4.70 | −0.29 | −0.36 |
| 4.80 | −0.37 | −0.48 |
| 4.90 | −0.41 | −0.53 |
| 5.00 | −0.42 | −0.55 |
| 5.10 | −0.43 | −0.53 |
| 5.20 | −0.44 | −0.50 |
| 5.30 | −0.45 | −0.43 |
| 5.40 | −0.44 | −0.33 |
| 5.50 | −0.43 | −0.22 |
| 5.60 | −0.42 | −0.12 |
| 5.70 | −0.43 | −0.06 |
| 5.80 | −0.43 | −0.03 |
| 5.90 | −0.41 | −0.01 |
| 6.00 | −0.36 | 0.02 |
| 6.10 | −0.25 | 0.07 |
| 6.20 | −0.11 | 0.12 |
| 6.30 | 0.05 | 0.16 |
| 6.40 | 0.20 | 0.18 |
| 6.50 | 0.33 | 0.19 |
| 6.60 | 0.41 | 0.19 |
| 6.70 | 0.41 | 0.17 |
| 6.80 | 0.37 | 0.13 |
| 6.90 | 0.30 | 0.10 |
| 7.00 | 0.24 | 0.08 |
| 7.10 | 0.19 | 0.06 |
| 7.20 | 0.14 | 0.05 |
| 7.30 | 0.10 | 0.04 |
| 7.40 | 0.08 | 0.04 |
| 7.50 | 0.07 | 0.06 |
| 7.60 | 0.09 | 0.09 |
| 7.70 | 0.13 | 0.14 |
| 7.80 | 0.16 | 0.17 |
| 7.90 | 0.16 | 0.17 |
| 8.00 | 0.13 | 0.12 |

#### Kinetic energies and isotopes

An atom's kinetic energy K is half of its share of every mode's energy, and its mean force constant is its mass times its mean square angular frequency. K exceeds the classical 3kT/2 by an amount that, when hot, goes as the force constant over the mass, so among one element's sites the stiffest draws the heavy isotopes most. Modes too soft to count elsewhere are given their classical energy here. For a nominal isotope one unit heavier than the element's mean mass m, whether or not it has one, ln β = (K/kT − 3/2)/(m + 1), to first order in the mass. For the first site below at 300 K that is (41.516/25.852 − 1.5)/(19.00 + 1) = 5.30×10⁻³. Between two phases at equilibrium the difference of their 1000 ln β is the vibrational part of the fractionation, per thousand. In the heaviest elements the nucleus's size matters more.

| Element | Atoms | Nearest neighbour (Å) | K at 20 K (meV) | K at 300 K | K at 600 K | Force constant (N/m) | 1000 ln β at 300 K | At 600 K |
| --- | --- | --- | --- | --- | --- | --- | --- | --- |
| F | 1 | 2.407 | 17.062 | 41.516 | 78.944 | 42 | 5.30 | 1.34 |
| F | 1 | 2.255 | 19.117 | 42.548 | 79.490 | 59 | 7.29 | 1.87 |
| F | 1 | 2.313 | 20.273 | 42.670 | 79.542 | 60 | 7.53 | 1.92 |
| F | 1 | 2.357 | 19.337 | 42.289 | 79.343 | 54 | 6.79 | 1.73 |
| F | 1 | 2.492 | 17.217 | 41.542 | 78.957 | 42 | 5.35 | 1.35 |
| F | 1 | 2.364 | 18.748 | 42.110 | 79.251 | 51 | 6.45 | 1.64 |
| F | 1 | 2.378 | 18.001 | 41.777 | 79.078 | 46 | 5.80 | 1.47 |
| F | 1 | 2.575 | 16.576 | 41.347 | 78.858 | 39 | 4.97 | 1.26 |
| F | 1 | 2.328 | 18.085 | 41.953 | 79.173 | 49 | 6.14 | 1.56 |
| Cl | 1 | 3.160 | 11.208 | 39.937 | 78.139 | 33 | 1.23 | 0.31 |
| Cl | 1 | 2.282 | 15.024 | 41.533 | 78.969 | 80 | 2.92 | 0.75 |
| Cl | 1 | 3.162 | 10.398 | 39.771 | 78.055 | 28 | 1.05 | 0.26 |
| Cl | 1 | 2.281 | 14.898 | 41.540 | 78.973 | 80 | 2.93 | 0.75 |
| Cl | 1 | 2.268 | 16.402 | 41.985 | 79.205 | 94 | 3.40 | 0.87 |
| Cl | 1 | 2.273 | 15.409 | 41.663 | 79.037 | 84 | 3.06 | 0.79 |
| Cl | 1 | 2.277 | 16.256 | 41.802 | 79.106 | 88 | 3.21 | 0.82 |
| Cl | 1 | 3.061 | 11.266 | 39.948 | 78.144 | 33 | 1.24 | 0.31 |
| Cl | 1 | 2.277 | 16.627 | 41.855 | 79.132 | 89 | 3.26 | 0.84 |
| Cl | 1 | 2.280 | 14.806 | 41.497 | 78.950 | 79 | 2.89 | 0.74 |
| Cl | 1 | 3.077 | 10.055 | 39.708 | 78.023 | 26 | 0.99 | 0.25 |
| Cl | 1 | 2.284 | 15.862 | 41.674 | 79.039 | 84 | 3.07 | 0.79 |
| Cl | 1 | 2.816 | 11.041 | 39.947 | 78.144 | 33 | 1.24 | 0.31 |
| Cl | 1 | 2.275 | 14.939 | 41.548 | 78.977 | 81 | 2.94 | 0.75 |
| Cl | 1 | 2.261 | 16.193 | 41.937 | 79.181 | 92 | 3.35 | 0.86 |
| Cl | 1 | 2.284 | 16.318 | 41.811 | 79.111 | 88 | 3.22 | 0.82 |
| Cl | 1 | 3.041 | 11.093 | 39.970 | 78.156 | 34 | 1.27 | 0.32 |
| Cl | 1 | 2.271 | 16.366 | 41.875 | 79.145 | 90 | 3.29 | 0.84 |
| K | 1 | 2.517 | 12.096 | 40.235 | 78.291 | 46 | 1.41 | 0.35 |
| K | 1 | 2.567 | 12.332 | 40.260 | 78.303 | 46 | 1.43 | 0.36 |
| K | 1 | 2.579 | 11.576 | 40.101 | 78.223 | 41 | 1.28 | 0.32 |
| K | 1 | 2.492 | 11.190 | 40.115 | 78.232 | 42 | 1.29 | 0.33 |
| K | 1 | 2.544 | 13.287 | 40.482 | 78.417 | 54 | 1.64 | 0.42 |
| Rb | 1 | 3.161 | 6.860 | 39.243 | 77.789 | 32 | 0.21 | 0.05 |
| Rb | 1 | 2.709 | 7.647 | 39.359 | 77.848 | 40 | 0.26 | 0.07 |
| Rb | 1 | 2.631 | 7.745 | 39.400 | 77.869 | 42 | 0.28 | 0.07 |
| Rb | 1 | 2.669 | 7.144 | 39.294 | 77.815 | 35 | 0.23 | 0.06 |
| Rb | 1 | 2.630 | 7.799 | 39.398 | 77.868 | 42 | 0.28 | 0.07 |
| Rb | 1 | 2.702 | 7.488 | 39.338 | 77.837 | 38 | 0.25 | 0.06 |
| Cs | 1 | 2.926 | 5.653 | 39.075 | 77.705 | 31 | 0.09 | 0.02 |
| Cs | 1 | 2.796 | 5.792 | 39.103 | 77.719 | 34 | 0.09 | 0.02 |
| Cs | 1 | 2.901 | 5.796 | 39.096 | 77.715 | 34 | 0.09 | 0.02 |
| Cs | 1 | 3.376 | 5.533 | 39.065 | 77.700 | 30 | 0.08 | 0.02 |
| Cs | 1 | 2.883 | 5.526 | 39.074 | 77.705 | 31 | 0.09 | 0.02 |
| Au | 1 | 2.282 | 7.197 | 39.678 | 78.017 | 145 | 0.18 | 0.05 |
| Au | 1 | 2.277 | 6.731 | 39.650 | 78.004 | 141 | 0.17 | 0.04 |
| Au | 1 | 2.273 | 6.970 | 39.680 | 78.019 | 146 | 0.18 | 0.05 |
| Au | 1 | 2.275 | 6.817 | 39.658 | 78.008 | 142 | 0.17 | 0.04 |
| Au | 1 | 2.261 | 7.331 | 39.743 | 78.053 | 157 | 0.19 | 0.05 |
| Au | 1 | 2.271 | 7.264 | 39.702 | 78.030 | 150 | 0.18 | 0.05 |
| Tl | 1 | 2.255 | 4.768 | 39.076 | 77.708 | 50 | 0.06 | 0.01 |
| Tl | 1 | 2.313 | 5.614 | 39.186 | 77.763 | 67 | 0.08 | 0.02 |
| Tl | 1 | 2.357 | 5.436 | 39.150 | 77.744 | 61 | 0.07 | 0.02 |
| Tl | 1 | 2.328 | 5.476 | 39.166 | 77.753 | 64 | 0.07 | 0.02 |
| Tl | 1 | 2.426 | 5.147 | 39.067 | 77.701 | 47 | 0.05 | 0.01 |

### Limits

As a test, six supercells were drawn from the harmonic phonons' own distribution of displacements, with zero-point motion. This is the rms force that the harmonic constants miss in them, as a share of the whole, at the first of 100, 300 and 600 K where it passes 40%. The test's supercell is smaller than the phonons', and has harmonic constants of its own. A large share need not shift an element's mean frequency much.

| T (K) | All atoms of ordering F1-176 | Rb | Cs | Cl | Au | F | Tl | K |
| --- | --- | --- | --- | --- | --- | --- | --- | --- |
| 300 | 63% | 47% | 53% | 55% | 33% | 76% | 83% | 54% |

| T (K) | All atoms of ordering F1-1 | F | Cl | K | Rb | Cs | Au | Tl |
| --- | --- | --- | --- | --- | --- | --- | --- | --- |
| 300 | 45% | 50% | 44% | 54% | 54% | 49% | 31% | 43% |

The motion is harmonic, so the peaks are symmetric. These values have no error bar of their own. In ordering F1-176 63% of the rms force at 300 K isn't harmonic, so its values at that temperature and above are rough. In ordering F1-1 45% of the rms force at 300 K isn't harmonic, so its values at that temperature and above are rough. No separate long-range electric term is added to the phonons, so the splitting of longitudinal from transverse optical modes is missing at Γ and rough near it. The Cs–Cl shell has no clear end, as the next distance after 4.033 Å is 4.369 Å.

## Optical properties of Cs5K5Rb6Tl5Au6Cl18F9 in polymorph F1

Values are for ordering F1-176 (P1) alone. It stands for 93% of this polymorph's weight at 300 K, which includes any orderings that have no DFT of their own.

#### Set-up

The cell has 54 atoms, and these vectors in Å, which fix the axes x, y and z and all fractional coordinates: a₁ = (11.5273, -0.0533, 0.1562); a₂ = (0.0188, 12.5632, -0.0003); a₃ = (4.4267, 5.6505, 10.7793). The ground state is that of r²SCAN+rVV10 in VASP, at 600 eV on a 2×2×2 mesh, with 522 valence electrons.

```
       N       E                     dE             d eps       ncg     rms          rms(c)
DAV:   1    -0.105810364451E+04   -0.10581E+04   -0.42162E+01  8584   0.559E+01    0.576E+01
DAV:   2    -0.105566503448E+04    0.24386E+01   -0.91401E+00  8600   0.211E+01    0.365E+01
DAV:   3    -0.105534462487E+04    0.32041E+00   -0.86211E+00  8904   0.191E+01    0.881E+00
DAV:   4    -0.105501492466E+04    0.32970E+00   -0.23911E+00  8616   0.127E+01    0.725E+00
DAV:   5    -0.105502913152E+04   -0.14207E-01   -0.68290E-01  9144   0.267E+00    0.273E+00
DAV:   6    -0.105502870001E+04    0.43151E-03   -0.10492E-01  9624   0.244E+00    0.221E+00
DAV:   7    -0.105502373351E+04    0.49665E-02   -0.32164E-02  9160   0.640E-01    0.159E+00
DAV:   8    -0.105501656873E+04    0.71648E-02   -0.12360E-02  9632   0.653E-01    0.696E-01
DAV:   9    -0.105501487341E+04    0.16953E-02   -0.94890E-03  9632   0.462E-01    0.141E-01
DAV:  10    -0.105501488268E+04   -0.92694E-05   -0.32100E-03  9848   0.253E-01    0.140E-01
DAV:  11    -0.105501490841E+04   -0.25737E-04   -0.60612E-04  9656   0.111E-01    0.102E-01
DAV:  12    -0.105501484729E+04    0.61127E-04   -0.23718E-04  7432   0.907E-02    0.150E-01
DAV:  13    -0.105501486251E+04   -0.15225E-04   -0.22082E-04  7856   0.525E-02    0.294E-02
DAV:  14    -0.105501486520E+04   -0.26856E-05   -0.28157E-05  3984   0.337E-02
   1 F= -.10550149E+04 E0= -.10550149E+04  d E =-.212604E-37
```

Its density was then held while many empty bands were found on other meshes. ε₂ is the sum of the squared dipoles of all the vertical transitions at each energy, integrated by tetrahedra, and ε₁ follows from it by the Kramers–Kronig relation. This treats electrons and holes as independent, so it has no excitons, no local fields and no transitions that need a phonon. These are the optical run's main settings.

```
ENCUT = 600
NBANDS = 685
ISMEAR = -5
SIGMA = 0.03
METAGGA = R2SCAN
LUSE_VDW = True
BPARAM = 11.95
CPARAM = 0.0093
ICHARG = 11
LOPTICS = True
OMEGAMAX = 120
NEDOS = 12001
CSHIFT = 1e-06
```

#### Convergence

On the 2×2×2 mesh VASP's real part begins with the static tensor:

```
  frequency dependent      REAL DIELECTRIC FUNCTION (independent particle, no local field effects) density-density
     E(ev)        X           Y           Z          XY          YZ          ZX
    0.000000    3.193091    3.168299    3.174321    0.051400    0.005168    0.025488
```

On the 3×2×3 mesh VASP's real part begins with the static tensor:

```
  frequency dependent      REAL DIELECTRIC FUNCTION (independent particle, no local field effects) density-density
     E(ev)        X           Y           Z          XY          YZ          ZX
    0.000000    3.206105    3.177784    3.186134    0.052039    0.005496    0.027389
```

| Mesh | Distinct points | Bands | Complete to (eV) | Least direct gap (eV) | ε₁(0) along x | Along y | Along z | Mean |
| --- | --- | --- | --- | --- | --- | --- | --- | --- |
| 2×2×2 | 8 | 688 | 22.95 | 3.373 | 3.193 | 3.168 | 3.174 | 3.179 |
| 3×2×3 | 10 | 688 | 22.96 | 3.401 | 3.206 | 3.178 | 3.186 | 3.190 |

A run is complete up to its top band's lowest level, measured from the valence top. VASP rounds the number of bands up to suit its processors, so two meshes can have unlike numbers. The finer mesh is the one used from here on. As a check, the static limit was also summed directly from the dipoles at the mesh's points, as ε = 1 + (8π e²/V) Σ w r²/ΔE, where r² is the squared dipole as a mean over x, y and z, with e² = 14.400 eV Å, V = 1552.41 Å³ and w each point's weight with its spins. That gives 3.177, against 3.190 from VASP. Up to 20 eV, where both runs are complete, this sum is 3.039 on the coarser mesh and 3.038 on the finer. The table shows how this sum and the oscillator strengths build up with the transitions' energy.

| Up to (eV) | ε₁(0) so far | Electrons' worth of strength |
| --- | --- | --- |
| 4 | 1.055 | 0.83 |
| 5 | 1.232 | 4.97 |
| 6 | 1.489 | 13.76 |
| 7 | 1.795 | 28.42 |
| 8 | 2.021 | 42.51 |
| 9 | 2.167 | 54.40 |
| 10 | 2.294 | 67.27 |
| 11 | 2.412 | 81.93 |
| 12 | 2.515 | 97.22 |
| 14 | 2.692 | 130.88 |
| 16 | 2.849 | 170.41 |
| 18 | 2.956 | 205.07 |
| 20 | 3.038 | 238.62 |
| 22 | 3.095 | 266.57 |
| 24 | 3.137 | 291.33 |
| 26 | 3.155 | 303.99 |
| 28 | 3.164 | 311.16 |
| 30 | 3.170 | 316.92 |
| all | 3.177 | 329.35 |

A complete set of bands would give about the cell's 522 electrons, so 193 are missing, all in transitions above 22.96 eV. One electron's strength at the energy ΔE adds (4π e² ħ²/mV)/ΔE² = 0.89 eV²/ΔE² to the static permittivity. So the permittivity here is too low, by at most 193 × 0.89/22.96² = 0.32, and by less as far as those transitions lie higher.

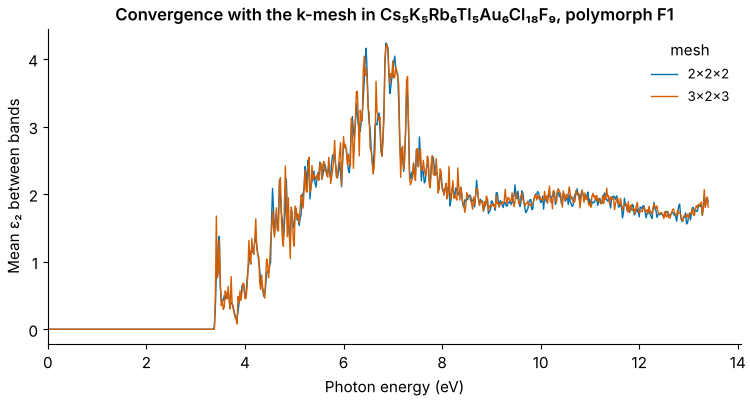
The mean ε₂ of transitions between bands on each k-mesh, as calculated, with no shift and no further smoothing.

#### The gap

The band edges were sought on the finer mesh and in a further run at the held density, at Γ and at the band edges' own points. These are VASP's levels in eV round the gap, where the edges and the least direct gap lie.

```
 k-point     2 :       0.0000    0.0000    0.5000
  band No.  band energies     occupation
    260       0.2384      2.00000
    261       0.3460      2.00000
    262       3.8374      0.00000
    263       4.0016      0.00000
 k-point     3 :       0.5000    0.5000    0.5000
  band No.  band energies     occupation
    260       0.2643      2.00000
    261       0.2854      2.00000
    262       3.6956      0.00000
    263       3.8628      0.00000
 k-point     1 :       0.3333    0.0000    0.0000
  band No.  band energies     occupation
    260       0.2231      2.00000
    261       0.3219      2.00000
    262       3.7233      0.00000
    263       3.9167      0.00000
```

So r²SCAN+rVV10 has the valence top at (0, 0, 0.5) and the conduction bottom at (0.5, 0.5, 0.5), and its gap is 3.6956 − 0.3460 = 3.350 eV. The least direct gap is 3.401 eV, at (0.333, 0, 0).

A semilocal functional tends to make gaps too narrow, so the levels were calculated again in the hybrid HSE06. A gap needs fewer k-points than a spectrum does. It was run at 500 eV on a 2×1×2 mesh, with the band edges' own points added at no weight where the mesh lacks them. r²SCAN was run first with the same settings and no rVV10, to give the starting orbitals and a gap to compare with.

```
 k-point     3 :       0.0000    0.0000    0.5000
  band No.  band energies     occupation
    260       0.2548      2.00000
    261       0.3601      2.00000
    262       3.8837      0.00000
    263       4.0510      0.00000
 k-point     5 :       0.5000    0.5000    0.5000
  band No.  band energies     occupation
    260       0.2795      2.00000
    261       0.3013      2.00000
    262       3.7447      0.00000
    263       3.9125      0.00000
 k-point     2 :       0.5000    0.0000    0.0000
  band No.  band energies     occupation
    260       0.2359      2.00000
    261       0.3441      2.00000
    262       3.7504      0.00000
    263       3.9269      0.00000
```

Its gap is 3.7447 − 0.3601 = 3.385 eV, and its least direct gap among these few points 3.406 eV. The hybrid then took these settings and cycles.

```
ENCUT = 500
NBANDS = 288
GGA = PE
LHFCALC = True
HFSCREEN = 0.20787
PRECFOCK = Fast
```

```
       N       E                     dE             d eps       ncg     rms          rms(c)
DAV:   1    -0.238086576493E+03   -0.23809E+03   -0.77527E+00  4080   0.153E+01    0.285E+01
DAV:   2    -0.238198496231E+03   -0.11192E+00   -0.81450E-01  5136   0.327E+00    0.257E+01
DAV:   3    -0.238195922466E+03    0.25738E-02   -0.78054E-02  5296   0.113E+00    0.211E+01
DAV:   4    -0.238190914777E+03    0.50077E-02   -0.19936E-02  3760   0.529E-01    0.161E+01
DAV:   5    -0.238189508613E+03    0.14062E-02   -0.88470E-03  2512   0.332E-01    0.123E+01
DAV:   6    -0.238189230663E+03    0.27795E-03   -0.58962E-03  2704   0.303E-01    0.930E+00
DAV:   7    -0.238189245299E+03   -0.14636E-04   -0.27267E-03  2320   0.250E-01
   1 F= -.23818925E+03 E0= -.23818925E+03  d E =-.331755E-64
```

These are its levels at every point that was run.

```
 k-point     1 :       0.0000    0.0000    0.0000
  band No.  band energies     occupation
    260      -0.1596      2.00000
    261      -0.0579      2.00000
    262       4.0960      0.00000
    263       4.3556      0.00000
 k-point     2 :       0.5000    0.0000    0.0000
  band No.  band energies     occupation
    260      -0.1610      2.00000
    261      -0.0386      2.00000
    262       3.9839      0.00000
    263       4.2014      0.00000
 k-point     3 :       0.0000    0.0000    0.5000
  band No.  band energies     occupation
    260      -0.1536      2.00000
    261      -0.0180      2.00000
    262       4.1151      0.00000
    263       4.3350      0.00000
 k-point     4 :       0.5000    0.0000    0.5000
  band No.  band energies     occupation
    260      -0.1010      2.00000
    261      -0.0586      2.00000
    262       4.0039      0.00000
    263       4.1880      0.00000
 k-point     5 :       0.5000    0.5000    0.5000
  band No.  band energies     occupation
    260      -0.1197      2.00000
    261      -0.0858      2.00000
    262       3.9828      0.00000
    263       4.1855      0.00000
```

The valence top lies at (0, 0, 0.5) and the conduction bottom at (0.5, 0.5, 0.5), so the gap is 3.9828 − (-0.0180) = 4.001 eV. Among these points the least direct gap is 4.022 eV, at (0.5, 0, 0). At the same settings the hybrid thus changes the gap by +0.616 eV. Those settings, with no rVV10, a lower cutoff and fewer points, take the gap from r²SCAN+rVV10's 3.350 to 3.385 eV, which no error bar here covers. Against the gap of the spectrum's own bands, HSE06's lies 4.0008 − 3.3496 = 0.6512 eV higher. Moving all their empty levels up by that puts their least direct gap at 3.401 + 0.651 = 4.05 eV.

For an error bar both were run again on a 1×1×1 mesh. First r²SCAN, then HSE06:

```
 k-point     2 :       0.0000    0.0000    0.5000
  band No.  band energies     occupation
    260       0.2538      2.00000
    261       0.3590      2.00000
    262       3.8827      0.00000
    263       4.0506      0.00000
 k-point     3 :       0.5000    0.5000    0.5000
  band No.  band energies     occupation
    260       0.2781      2.00000
    261       0.3008      2.00000
    262       3.7432      0.00000
    263       3.9127      0.00000
```

```
 k-point     2 :       0.0000    0.0000    0.5000
  band No.  band energies     occupation
    260      -0.1546      2.00000
    261      -0.0190      2.00000
    262       4.1139      0.00000
    263       4.3344      0.00000
 k-point     3 :       0.5000    0.5000    0.5000
  band No.  band energies     occupation
    260      -0.1200      2.00000
    261      -0.0845      2.00000
    262       3.9785      0.00000
    263       4.1813      0.00000
```

Here the gaps are 3.7432 − 0.3590 = 3.384 eV and 3.9785 − (-0.0190) = 3.998 eV, so the hybrid's change is +0.613 eV. HSE06's gaps on the two meshes differ by |4.0008 − 3.9975| = 0.0033 eV.

Heavy atoms' orbitals make up part of the band edges, so r²SCAN was also run with spinors and spin–orbit coupling, self-consistently on a 1×1×1 mesh with the band edges' own points added. These are the edges without the coupling, and then with it, where each level holds one electron.

```
 k-point     2 :       0.0000    0.0000    0.5000
  band No.  band energies     occupation
    260       0.0604      2.00000
    261       0.1656      2.00000
    262       3.6892      0.00000
    263       3.8570      0.00000
 k-point     3 :       0.5000    0.5000    0.5000
  band No.  band energies     occupation
    260       0.0845      2.00000
    261       0.1074      2.00000
    262       3.5497      0.00000
    263       3.7190      0.00000
```

```
 k-point     2 :       0.0000    0.0000    0.5000
  band No.  band energies     occupation
    519       0.1801      1.00000
    520       0.1801      1.00000
    521       0.2442      1.00000
    522       0.2442      1.00000
    523       3.5756      0.00000
    524       3.5756      0.00000
    525       3.7897      0.00000
    526       3.7897      0.00000
 k-point     3 :       0.5000    0.5000    0.5000
  band No.  band energies     occupation
    519       0.1662      1.00000
    520       0.1662      1.00000
    521       0.2257      1.00000
    522       0.2257      1.00000
    523       3.4577      0.00000
    524       3.4577      0.00000
    525       3.6598      0.00000
    526       3.6598      0.00000
```

The gap goes from 3.5497 − 0.1656 = 3.384 eV to 3.4577 − 0.2442 = 3.213 eV, a change of -0.171 eV. Added to HSE06's gap, that gives 3.83 eV. The spectrum below leaves the coupling out.

#### Which transitions are allowed

A transition's oscillator strength along an axis is f = ΔE |r|² / (ħ²/2m), with r the dipole between its two states, read from VASP's file WAVEDER. It is added up over degenerate levels, for one spin. ħ²/2m is 3.810 eV Å². Here and below, physical constants are CODATA's. V1 is the highest filled band and C1 the lowest empty one. Here a transition counts as allowed if f reaches 0.05 along some axis, as forbidden if it stays under 0.001, and as weak in between. These are the lowest at the points of the further run, among those from at most the 11 highest filled bands to at most the 7 lowest empty ones, with r²SCAN+rVV10's own energies.

At (0.333, 0, 0):

| ΔE (eV) | From | To | r² along x, y, z (Å²) | f along x | f along y | f along z | Kind |
| --- | --- | --- | --- | --- | --- | --- | --- |
| 3.401 | V1 (Au d 32%, Tl s 29%, F p 16% and Cl p 15%) | C1 (Tl p 30%, Au d 25% and Cl p 17%) | 0.3778, 0.0001, 0.0360 | 0.3373 | 0.0001 | 0.0322 | allowed |
| 3.500 | V2 (Tl s 30%, Cl p 23%, Au d 23% and F p 16%) | C1 (Tl p 30%, Au d 25% and Cl p 17%) | 0.0857, 0.0111, 0.0509 | 0.0788 | 0.0102 | 0.0468 | allowed |
| 3.526 | V3 (Au d 50%, Cl p 16% and Tl s 12%) | C1 (Tl p 30%, Au d 25% and Cl p 17%) | 0.0185, 0.0054, 0.0104 | 0.0171 | 0.0050 | 0.0096 | weak |
| 3.595 | V1 (Au d 32%, Tl s 29%, F p 16% and Cl p 15%) | C2 (Au d 27%, Tl p 21%, Cl p 20% and Au s 10%) | 0.0278, 0.1000, 0.0864 | 0.0263 | 0.0944 | 0.0815 | allowed |
| 3.635 | V4 (Tl s 31%, F p 25%, Cl p 24% and Au d 14%) | C1 (Tl p 30%, Au d 25% and Cl p 17%) | 0.0163, 0.0014, 0.0063 | 0.0156 | 0.0013 | 0.0060 | weak |
| 3.694 | V2 (Tl s 30%, Cl p 23%, Au d 23% and F p 16%) | C2 (Au d 27%, Tl p 21%, Cl p 20% and Au s 10%) | 0.0308, 0.0008, 0.0130 | 0.0299 | 0.0008 | 0.0126 | weak |
| 3.715 | V5 (Cl p 31%, Tl s 27%, F p 23% and Au d 13%) | C1 (Tl p 30%, Au d 25% and Cl p 17%) | 0.0250, 0.0069, 0.0138 | 0.0243 | 0.0067 | 0.0135 | weak |
| 3.720 | V3 (Au d 50%, Cl p 16% and Tl s 12%) | C2 (Au d 27%, Tl p 21%, Cl p 20% and Au s 10%) | 0.0547, 0.0332, 0.0016 | 0.0534 | 0.0325 | 0.0016 | allowed |
| 3.828 | V4 (Tl s 31%, F p 25%, Cl p 24% and Au d 14%) | C2 (Au d 27%, Tl p 21%, Cl p 20% and Au s 10%) | 0.0081, 0.0069, 0.0035 | 0.0081 | 0.0069 | 0.0035 | weak |
| 3.856 | V6 (Au d 50% and Cl p 37%) | C1 (Tl p 30%, Au d 25% and Cl p 17%) | 0.0980, 0.0264, 0.0209 | 0.0992 | 0.0268 | 0.0211 | allowed |
| 3.904 | V7 (Au d 53% and Cl p 40%) | C1 (Tl p 30%, Au d 25% and Cl p 17%) | 0.0090, 0.0071, 0.0418 | 0.0092 | 0.0072 | 0.0428 | weak |
| 3.908 | V5 (Cl p 31%, Tl s 27%, F p 23% and Au d 13%) | C2 (Au d 27%, Tl p 21%, Cl p 20% and Au s 10%) | 0.0317, 0.0100, 0.0031 | 0.0325 | 0.0103 | 0.0032 | weak |

At (0, 0, 0.5):

| ΔE (eV) | From | To | r² along x, y, z (Å²) | f along x | f along y | f along z | Kind |
| --- | --- | --- | --- | --- | --- | --- | --- |
| 3.491 | V1 (Tl s 34%, Au d 25%, F p 20% and Cl p 14%) | C1 (Tl p 32%, Au d 23% and Cl p 19%) | 0.3211, 0.0112, 0.0449 | 0.2943 | 0.0102 | 0.0411 | allowed |
| 3.599 | V2 (Au d 32%, Tl s 24%, Cl p 21% and F p 14%) | C1 (Tl p 32%, Au d 23% and Cl p 19%) | 0.0811, 0.0253, 0.0638 | 0.0766 | 0.0239 | 0.0602 | allowed |
| 3.656 | V1 (Tl s 34%, Au d 25%, F p 20% and Cl p 14%) | C2 (Au d 26%, Cl p 23%, Tl p 21% and Au s 11%) | 0.0276, 0.0439, 0.0066 | 0.0265 | 0.0421 | 0.0063 | weak |
| 3.659 | V3 (Au d 55% and Cl p 17%) | C1 (Tl p 32%, Au d 23% and Cl p 19%) | 0.0015, 0.0003, 0.0002 | 0.0015 | 0.0003 | 0.0002 | weak |
| 3.763 | V2 (Au d 32%, Tl s 24%, Cl p 21% and F p 14%) | C2 (Au d 26%, Cl p 23%, Tl p 21% and Au s 11%) | 0.0054, 0.0497, 0.0242 | 0.0053 | 0.0491 | 0.0239 | weak |
| 3.824 | V3 (Au d 55% and Cl p 17%) | C2 (Au d 26%, Cl p 23%, Tl p 21% and Au s 11%) | 0.0564, 0.0408, 0.0003 | 0.0566 | 0.0409 | 0.0003 | allowed |
| 3.827 | V4 (Tl s 33%, Cl p 28%, F p 23% and Au d 11%) | C1 (Tl p 32%, Au d 23% and Cl p 19%) | 0.0150, 0.0080, 0.0000 | 0.0151 | 0.0080 | 0.0000 | weak |
| 3.849 | V5 (Cl p 29%, Tl s 28%, F p 24% and Au d 12%) | C1 (Tl p 32%, Au d 23% and Cl p 19%) | 0.0073, 0.0082, 0.0063 | 0.0073 | 0.0083 | 0.0064 | weak |
| 3.938 | V1 (Tl s 34%, Au d 25%, F p 20% and Cl p 14%) | C3 (Au d 27%, Cl p 22%, Au s 18% and Tl p 11%) | 0.0003, 0.0313, 0.0727 | 0.0003 | 0.0324 | 0.0752 | allowed |
| 3.977 | V6 (Au d 53% and Cl p 38%) | C1 (Tl p 32%, Au d 23% and Cl p 19%) | 0.0001, 0.0008, 0.0578 | 0.0001 | 0.0008 | 0.0603 | allowed |
| 3.991 | V4 (Tl s 33%, Cl p 28%, F p 23% and Au d 11%) | C2 (Au d 26%, Cl p 23%, Tl p 21% and Au s 11%) | 0.0001, 0.0005, 0.0025 | 0.0001 | 0.0005 | 0.0026 | weak |
| 4.000 | V1 (Tl s 34%, Au d 25%, F p 20% and Cl p 14%) | C4 (Au d 25%, Cl p 22%, Au s 17% and Tl p 14%) | 0.0078, 0.0889, 0.1166 | 0.0081 | 0.0934 | 0.1225 | allowed |

At (0.5, 0.5, 0.5):

| ΔE (eV) | From | To | r² along x, y, z (Å²) | f along x | f along y | f along z | Kind |
| --- | --- | --- | --- | --- | --- | --- | --- |
| 3.410 | V1 (Au d 36%, Tl s 27%, F p 16% and Cl p 11%) | C1 (Tl p 29%, Au d 27% and Cl p 17%) | 0.4247, 0.0000, 0.0607 | 0.3801 | 0.0000 | 0.0543 | allowed |
| 3.431 | V2 (Tl s 28%, Cl p 27%, Au d 23% and F p 14%) | C1 (Tl p 29%, Au d 27% and Cl p 17%) | 0.0074, 0.0075, 0.0017 | 0.0066 | 0.0068 | 0.0015 | weak |
| 3.513 | V3 (Au d 49%, Cl p 18% and Tl s 14%) | C1 (Tl p 29%, Au d 27% and Cl p 17%) | 0.0807, 0.0034, 0.0039 | 0.0744 | 0.0031 | 0.0036 | allowed |
| 3.577 | V1 (Au d 36%, Tl s 27%, F p 16% and Cl p 11%) | C2 (Au d 27%, Tl p 22% and Cl p 20%) | 0.0188, 0.0806, 0.1156 | 0.0177 | 0.0757 | 0.1085 | allowed |
| 3.597 | V4 (Tl s 31%, F p 26%, Cl p 22% and Au d 14%) | C1 (Tl p 29%, Au d 27% and Cl p 17%) | 0.0923, 0.0008, 0.0110 | 0.0871 | 0.0008 | 0.0104 | allowed |
| 3.599 | V2 (Tl s 28%, Cl p 27%, Au d 23% and F p 14%) | C2 (Au d 27%, Tl p 22% and Cl p 20%) | 0.0053, 0.0016, 0.0000 | 0.0050 | 0.0015 | 0.0000 | weak |
| 3.655 | V5 (Cl p 30%, Tl s 28%, F p 22% and Au d 15%) | C1 (Tl p 29%, Au d 27% and Cl p 17%) | 0.0147, 0.0013, 0.0243 | 0.0141 | 0.0012 | 0.0233 | weak |
| 3.680 | V3 (Au d 49%, Cl p 18% and Tl s 14%) | C2 (Au d 27%, Tl p 22% and Cl p 20%) | 0.0542, 0.0221, 0.0000 | 0.0524 | 0.0213 | 0.0000 | allowed |
| 3.764 | V4 (Tl s 31%, F p 26%, Cl p 22% and Au d 14%) | C2 (Au d 27%, Tl p 22% and Cl p 20%) | 0.0027, 0.0180, 0.0021 | 0.0026 | 0.0178 | 0.0020 | weak |
| 3.822 | V5 (Cl p 30%, Tl s 28%, F p 22% and Au d 15%) | C2 (Au d 27%, Tl p 22% and Cl p 20%) | 0.0107, 0.0055, 0.0010 | 0.0107 | 0.0055 | 0.0010 | weak |
| 3.825 | V6 (Au d 47% and Cl p 42%) | C1 (Tl p 29%, Au d 27% and Cl p 17%) | 0.0000, 0.0137, 0.0246 | 0.0000 | 0.0137 | 0.0247 | weak |
| 3.866 | V7 (Au d 49% and Cl p 38%) | C1 (Tl p 29%, Au d 27% and Cl p 17%) | 0.0178, 0.0047, 0.0371 | 0.0180 | 0.0048 | 0.0377 | weak |

At Γ:

| ΔE (eV) | From | To | r² along x, y, z (Å²) | f along x | f along y | f along z | Kind |
| --- | --- | --- | --- | --- | --- | --- | --- |
| 3.497 | V1 (Au d 32%, Tl s 29%, F p 19% and Cl p 12%) | C1 (Tl p 30%, Au d 25% and Cl p 19%) | 0.3359, 0.0180, 0.0910 | 0.3083 | 0.0165 | 0.0835 | allowed |
| 3.587 | V2 (Au d 32%, Cl p 26% and Tl s 24%) | C1 (Tl p 30%, Au d 25% and Cl p 19%) | 0.0090, 0.0164, 0.0082 | 0.0085 | 0.0154 | 0.0077 | weak |
| 3.641 | V3 (Au d 49%, Cl p 17% and Tl s 14%) | C1 (Tl p 30%, Au d 25% and Cl p 19%) | 0.0204, 0.0003, 0.0026 | 0.0195 | 0.0003 | 0.0025 | weak |
| 3.711 | V1 (Au d 32%, Tl s 29%, F p 19% and Cl p 12%) | C2 (Au d 25%, Cl p 22%, Tl p 21% and Au s 11%) | 0.0514, 0.0346, 0.0443 | 0.0501 | 0.0337 | 0.0432 | allowed |
| 3.737 | V4 (Tl s 35%, F p 27% and Cl p 24%) | C1 (Tl p 30%, Au d 25% and Cl p 19%) | 0.0075, 0.0001, 0.0014 | 0.0074 | 0.0001 | 0.0013 | weak |
| 3.775 | V5 (Cl p 30%, F p 24%, Tl s 23% and Au d 16%) | C1 (Tl p 30%, Au d 25% and Cl p 19%) | 0.0000, 0.0352, 0.0006 | 0.0000 | 0.0348 | 0.0006 | weak |
| 3.800 | V2 (Au d 32%, Cl p 26% and Tl s 24%) | C2 (Au d 25%, Cl p 22%, Tl p 21% and Au s 11%) | 0.0000, 0.0162, 0.0121 | 0.0000 | 0.0162 | 0.0121 | weak |
| 3.854 | V3 (Au d 49%, Cl p 17% and Tl s 14%) | C2 (Au d 25%, Cl p 22%, Tl p 21% and Au s 11%) | 0.0591, 0.0455, 0.0000 | 0.0597 | 0.0461 | 0.0000 | allowed |
| 3.926 | V1 (Au d 32%, Tl s 29%, F p 19% and Cl p 12%) | C3 (Au d 23%, Cl p 20%, Au s 18% and Tl p 15%) | 0.0288, 0.0067, 0.0002 | 0.0296 | 0.0069 | 0.0002 | weak |
| 3.940 | V6 (Au d 49% and Cl p 39%) | C1 (Tl p 30%, Au d 25% and Cl p 19%) | 0.0040, 0.0081, 0.0452 | 0.0042 | 0.0083 | 0.0468 | weak |
| 3.951 | V4 (Tl s 35%, F p 27% and Cl p 24%) | C2 (Au d 25%, Cl p 22%, Tl p 21% and Au s 11%) | 0.0034, 0.0099, 0.0043 | 0.0036 | 0.0103 | 0.0044 | weak |
| 3.989 | V5 (Cl p 30%, F p 24%, Tl s 23% and Au d 16%) | C2 (Au d 25%, Cl p 22%, Tl p 21% and Au s 11%) | 0.0221, 0.0525, 0.0034 | 0.0231 | 0.0550 | 0.0036 | allowed |

The lowest transition, at (0.333, 0, 0), goes from Au d 32%, Tl s 29%, F p 16% and Cl p 15% to Tl p 30%, Au d 25% and Cl p 17%. It is allowed, with f = 0.337 along x.

#### The spectrum

These are rows of VASP's imaginary part, every 0.1 eV and then every 0.5, on the 3×2×3 mesh, from just under the gap, before any shift.

```
  frequency dependent IMAGINARY DIELECTRIC FUNCTION (independent particle, no local field effects) density-density
     E(ev)      X         Y         Z        XY        YZ        ZX
    3.200000    0.000000    0.000000    0.000000    0.000000    0.000000    0.000000
    3.300000    0.000000    0.000000    0.000000    0.000000    0.000000    0.000000
    3.400000    0.000000    0.000000    0.000000    0.000000    0.000000    0.000000
    3.500000    1.292165    0.084015    0.303518   -0.051456   -0.046494    0.555050
    3.600000    0.305788    0.880154    0.617699    0.191810   -0.705239   -0.134607
    3.700000    0.386414    0.186022    0.343011    0.061608   -0.107079    0.207037
    3.800000    0.307565    0.171725    0.047153    0.170183    0.047598    0.086910
    3.900000    0.578196    0.328433    1.015737   -0.182339   -0.104428    0.272462
    4.000000    0.597633    0.428165    0.221981   -0.082366   -0.144589    0.074622
    4.100000    1.046804    1.016633    0.648695   -0.460879   -0.472524    0.286750
    4.200000    1.234134    1.014764    1.345419   -0.117958   -0.608635    0.093082
    4.300000    0.793657    0.734470    0.634962    0.091093   -0.186310    0.024706
    4.400000    0.416023    0.536023    0.416832    0.037742   -0.010700    0.045930
    4.500000    0.885669    0.713787    0.977965   -0.074712   -0.357458   -0.078160
    4.600000    1.619785    1.244103    1.036815   -0.057273   -0.262702    0.081309
    4.700000    2.566614    1.877726    1.851619   -0.046476   -0.494194    0.428657
    4.800000    1.602987    2.779621    1.210117    0.668678   -0.499768    0.161365
    4.900000    1.280329    1.978261    0.852445    0.213379    0.026436    0.074323
    5.000000    1.254911    1.283656    0.876041    0.319089   -0.172184   -0.157975
    5.100000    1.143821    2.255465    1.223779    0.081485    0.108330   -0.163889
    5.200000    1.884778    2.775395    1.602689    0.146984   -0.145510   -0.152302
    5.300000    2.393219    3.450429    1.972609   -0.207271   -0.049820   -0.064123
    5.400000    2.457782    2.657915    2.021491   -0.163177    0.048659   -0.040834
    5.500000    2.216404    2.311667    2.162972   -0.026798    0.398830   -0.234806
    5.600000    1.963090    2.749756    2.580156   -0.326932    0.609979   -0.199175
    5.700000    2.158184    2.334974    2.947630   -0.032594    0.534127   -0.565167
    5.800000    2.395518    2.405107    2.539274    0.241686    0.196451    0.298481
    5.900000    2.488683    2.328152    2.734406    0.223073    0.426528    0.213881
    6.000000    3.437923    2.748064    2.593420    0.745579    0.515560    0.280619
    6.100000    2.421093    2.271092    2.925435    0.519823    0.472645    0.613330
    6.200000    2.139229    2.578296    2.052602    0.183412    0.085784    0.167464
    6.300000    3.156773    3.102516    3.190619    0.121687    0.081458    0.684420
    6.400000    3.631494    2.989796    4.651684   -0.217244    0.673391   -1.004557
    6.500000    3.213573    2.881577    3.326737    0.387317    0.262087   -0.604667
    6.600000    2.156470    2.019244    2.694585    0.004646    0.127760   -0.207706
    6.700000    3.483643    2.548774    3.399646    0.418498    0.190521   -0.564496
    6.800000    2.610478    2.683666    3.293235    0.575280    0.599653    0.338700
    6.900000    3.322510    6.294096    3.206590    0.243498    0.124365   -0.110162
    7.000000    4.710760    3.139668    3.991306    1.077318    0.486166    0.105890
    7.100000    2.299597    3.196507    5.396767    0.276154    0.864407   -0.054805
    7.200000    3.067730    1.518852    3.286078    0.090974   -0.058492    0.451945
    7.300000    3.250267    2.016495    5.933471    0.339520    0.732409    0.207337
    7.400000    2.036028    1.776932    3.058752   -0.022612    0.347334    0.292447
    7.500000    2.959650    1.925628    3.013960    0.326152    0.102808   -0.505469
    7.600000    2.124625    1.747705    3.087063    0.004438    0.062192   -0.530428
    7.700000    2.495019    1.866787    3.229610    0.087753    0.132093   -0.619310
    7.800000    2.908317    2.204579    3.016878    0.428584    0.387517   -0.046716
    7.900000    2.221671    2.336843    2.368753    0.002310    0.124182    0.299465
    8.000000    2.144043    1.885905    1.953382   -0.049684    0.171824    0.322995
    8.100000    1.902007    1.646709    2.303697    0.041600    0.014426    0.231848
    8.200000    2.134443    1.711885    2.316444   -0.113371    0.198403   -0.031940
    8.300000    1.910516    1.604007    2.268910    0.061730    0.228092   -0.123074
    8.400000    2.001454    1.861779    2.206391    0.180801    0.169472    0.013269
    8.500000    2.004968    2.047420    2.158864    0.056452   -0.189280   -0.042821
    8.600000    1.930387    1.954850    1.701367   -0.045097    0.041405   -0.016682
    8.700000    1.848699    2.478520    2.149322   -0.085690   -0.125663   -0.059226
    8.800000    1.819058    2.197094    1.903321   -0.114345   -0.105231   -0.077821
    8.900000    1.587429    2.106107    2.223126    0.047372   -0.008288   -0.100645
    9.000000    1.625861    2.115551    1.785115   -0.023275   -0.063681   -0.139960
    9.100000    1.984021    2.119589    2.093143    0.144073   -0.130727   -0.194826
    9.200000    1.848287    1.816757    1.949617   -0.063561    0.017569    0.010825
    9.300000    1.915459    1.911737    1.864875   -0.000676    0.078244   -0.079313
    9.400000    1.795199    1.822860    2.135034   -0.084531    0.057614   -0.111779
    9.500000    2.088872    2.189508    2.021844    0.097009    0.045368    0.036508
    9.600000    1.786780    1.996809    2.039014    0.052786    0.129465   -0.075777
    9.700000    1.927804    1.906190    1.816089    0.015317    0.109377    0.003960
    9.800000    1.840430    1.778778    1.871047    0.010748    0.074068    0.108492
    9.900000    1.980428    1.930899    2.059997    0.001443    0.025093   -0.034770
   10.000000    1.829635    1.792992    1.915067   -0.077232   -0.131733   -0.129547
   10.100000    1.830305    1.923884    1.978862   -0.094035   -0.031491    0.054660
   10.200000    1.667495    1.845881    1.862200   -0.053301   -0.133405    0.074365
   10.300000    1.921572    2.063210    1.988546   -0.062660   -0.095186    0.038304
   10.400000    1.990776    2.054623    1.959237   -0.052544   -0.111849    0.122312
   10.500000    1.817833    1.832834    1.964131   -0.044907   -0.086076    0.139436
   10.600000    1.793740    2.151795    2.114469    0.025353   -0.040479    0.098976
   10.700000    1.749370    1.972084    1.837914    0.029830    0.101291    0.091332
   10.800000    1.729030    1.668586    1.857440    0.019749    0.039875    0.087229
   10.900000    2.052575    2.048639    2.175346    0.114879   -0.038174    0.138972
   11.000000    1.801794    1.813137    1.930280    0.034334    0.015111    0.090434
   11.100000    2.011084    1.961968    2.004891    0.009112    0.014152    0.120980
   11.200000    1.937500    1.746982    1.982713   -0.030777   -0.050338   -0.019088
   11.300000    2.061774    1.866067    2.097826    0.003678    0.024250    0.115482
   11.400000    1.812103    1.685100    1.828282    0.035930   -0.039731    0.011381
   11.500000    1.781436    1.720157    1.778834    0.105941   -0.103203   -0.007221
   11.600000    1.852202    1.677975    1.893230    0.101204    0.024492    0.040547
   11.700000    1.919768    1.765810    1.827428    0.114935    0.012214    0.015277
   11.800000    1.675434    1.741275    1.619532    0.060009    0.018989    0.053058
   11.900000    1.731325    1.826712    1.689332    0.017128    0.058199    0.146179
   12.000000    1.950215    1.665960    1.695662    0.156455    0.003433   -0.019363
   12.100000    2.104452    1.757899    1.783021    0.095392    0.058604    0.041193
   12.200000    1.780031    1.792486    1.824477    0.057797   -0.018493    0.023376
   12.300000    1.968133    1.818782    1.827290    0.216201    0.056631    0.011490
   12.400000    1.753975    1.766961    1.564512   -0.002043   -0.000075    0.073407
   12.500000    1.681076    1.512032    1.542231    0.098964    0.015923    0.014394
   12.600000    1.696255    1.612847    1.592207   -0.016651    0.059912    0.033362
   12.700000    1.905376    1.862771    1.658391   -0.033483   -0.070585   -0.045490
   12.800000    1.787723    1.685269    1.529350    0.070083   -0.002229   -0.027338
   12.900000    1.665747    1.765105    1.509686   -0.034692    0.093068   -0.075881
   13.000000    1.694356    1.591833    1.566275   -0.013816   -0.062442   -0.027198
   13.100000    1.643602    1.778515    1.584513   -0.034689   -0.094350    0.040977
   13.200000    1.895153    1.883812    1.743773   -0.062613    0.063873    0.030672
   13.300000    1.704118    1.772771    1.840033   -0.018325    0.031058    0.093282
   13.400000    1.737680    1.903874    1.695401   -0.071968   -0.059000    0.051804
   13.500000    1.964800    2.185299    2.031170   -0.027006    0.060959   -0.165234
   14.000000    1.621197    1.746499    1.641226    0.059799   -0.036685   -0.081485
   14.500000    1.734924    1.809068    1.808055   -0.171484   -0.045434   -0.030466
   15.000000    1.974723    1.819167    1.998484    0.065835   -0.181100   -0.024592
   15.500000    1.834403    1.628054    1.568920   -0.152789   -0.090061    0.018187
   16.000000    1.907513    1.668126    1.682083    0.016461   -0.028081    0.007533
   16.500000    1.568813    1.698031    1.572097    0.061343   -0.071481    0.040032
   17.000000    1.538723    1.347880    1.490081    0.037960   -0.000622    0.051192
   17.500000    1.268294    1.462085    1.264737   -0.040341    0.035181    0.016550
   18.000000    1.333908    1.358171    1.371697   -0.066568    0.037627   -0.067884
   18.500000    1.262564    1.253772    1.276371   -0.030289   -0.087480    0.024107
   19.000000    1.328832    1.207593    1.207528   -0.073916   -0.020619   -0.026099
   19.500000    1.211438    1.203308    1.353725    0.060233   -0.040716   -0.063955
   20.000000    1.079782    1.104579    1.160969    0.034522   -0.023878    0.006005
   20.500000    0.980986    0.951790    0.968030    0.014572    0.018567    0.052785
   21.000000    0.821860    0.846406    0.785851   -0.029848    0.010006    0.011162
   21.500000    0.733750    0.872442    0.814570    0.023457   -0.000514   -0.008342
   22.000000    0.882608    0.911688    0.949266    0.033821   -0.004063   -0.062467
   22.500000    1.010391    1.010001    0.895918   -0.016767    0.011871   -0.044284
```

Every transition under 30 eV was moved up by the 0.651 eV that brings the gap to HSE06's, with its dipole kept, and ε₁ was found again. That takes the mean static permittivity from 3.19 to 3.03, with principal values from 2.98 to 3.09.

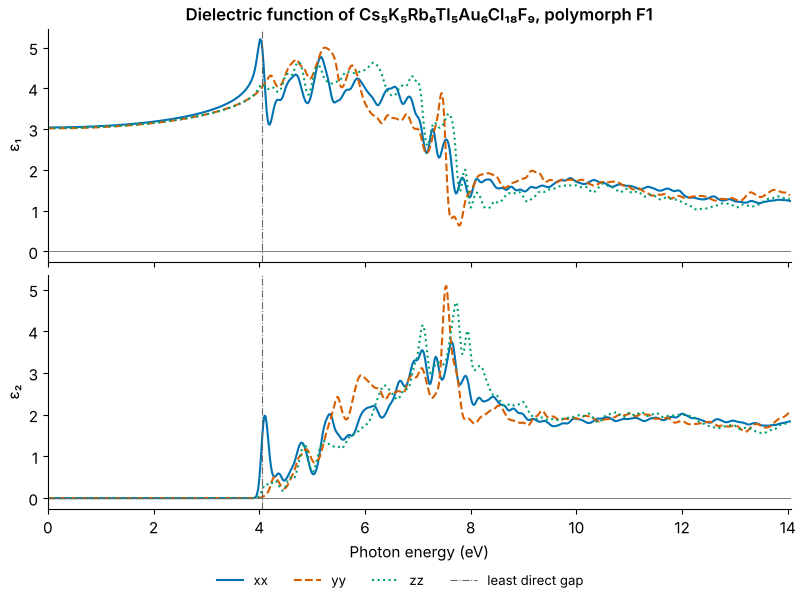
The real (top) and imaginary (bottom) diagonal parts of the dielectric tensor from independent transitions in r²SCAN+rVV10, moved up by 0.65 eV to HSE06's gap, smoothed by 0.05 eV.

The table gives the tensor that results, in the axes above, each value as a mean over 0.02 eV. The complex index is n + ik = √ε, the absorption coefficient is α = 4πk/λ, and the reflectance face on is |(√ε − 1)/(√ε + 1)|². In the table n, k and α are those of the mean of the tensor's diagonal, and R is the mean over its three principal polarisations.

| Energy (eV) | ε₁ xx | ε₁ yy | ε₁ zz | ε₁ xy | ε₁ xz | ε₁ yz | ε₂ xx | ε₂ yy | ε₂ zz | ε₂ xy | ε₂ xz | ε₂ yz | n | k | α (1/µm) | R (%) |
| --- | --- | --- | --- | --- | --- | --- | --- | --- | --- | --- | --- | --- | --- | --- | --- | --- |
| 0.0 | 3.04 | 3.02 | 3.03 | 0.05 | 0.02 | 0.01 | 0.00 | 0.00 | 0.00 | 0.00 | 0.00 | 0.00 | 1.740 | 0.000 | 0.00 | 7.3 |
| 0.5 | 3.05 | 3.03 | 3.04 | 0.05 | 0.02 | 0.01 | 0.00 | 0.00 | 0.00 | 0.00 | 0.00 | 0.00 | 1.742 | 0.000 | 0.00 | 7.3 |
| 1.0 | 3.07 | 3.05 | 3.06 | 0.05 | 0.02 | 0.01 | 0.00 | 0.00 | 0.00 | 0.00 | 0.00 | 0.00 | 1.749 | 0.000 | 0.00 | 7.4 |
| 1.5 | 3.12 | 3.09 | 3.10 | 0.05 | 0.03 | 0.00 | 0.00 | 0.00 | 0.00 | 0.00 | 0.00 | 0.00 | 1.761 | 0.000 | 0.00 | 7.6 |
| 2.0 | 3.18 | 3.15 | 3.15 | 0.05 | 0.03 | 0.00 | 0.00 | 0.00 | 0.00 | 0.00 | 0.00 | 0.00 | 1.778 | 0.000 | 0.00 | 7.8 |
| 2.5 | 3.28 | 3.24 | 3.24 | 0.05 | 0.04 | 0.00 | 0.00 | 0.00 | 0.00 | 0.00 | 0.00 | 0.00 | 1.803 | 0.000 | 0.00 | 8.2 |
| 3.0 | 3.43 | 3.36 | 3.36 | 0.06 | 0.05 | -0.01 | 0.00 | 0.00 | 0.00 | 0.00 | 0.00 | 0.00 | 1.840 | 0.000 | 0.00 | 8.7 |
| 3.1 | 3.47 | 3.39 | 3.39 | 0.06 | 0.06 | -0.02 | 0.00 | 0.00 | 0.00 | 0.00 | 0.00 | 0.00 | 1.849 | 0.000 | 0.00 | 8.9 |
| 3.2 | 3.52 | 3.43 | 3.42 | 0.06 | 0.06 | -0.02 | 0.00 | 0.00 | 0.00 | 0.00 | 0.00 | 0.00 | 1.859 | 0.000 | 0.00 | 9.0 |
| 3.3 | 3.57 | 3.47 | 3.46 | 0.06 | 0.07 | -0.02 | 0.00 | 0.00 | 0.00 | 0.00 | 0.00 | 0.00 | 1.871 | 0.000 | 0.00 | 9.2 |
| 3.4 | 3.63 | 3.51 | 3.50 | 0.07 | 0.08 | -0.03 | 0.00 | 0.00 | 0.00 | 0.00 | 0.00 | 0.00 | 1.883 | 0.000 | 0.00 | 9.4 |
| 3.5 | 3.70 | 3.56 | 3.55 | 0.07 | 0.09 | -0.03 | 0.00 | 0.00 | 0.00 | 0.00 | 0.00 | 0.00 | 1.898 | 0.000 | 0.00 | 9.6 |
| 3.6 | 3.79 | 3.61 | 3.60 | 0.07 | 0.10 | -0.04 | 0.00 | 0.00 | 0.00 | 0.00 | 0.00 | 0.00 | 1.915 | 0.000 | 0.00 | 9.8 |
| 3.7 | 3.90 | 3.67 | 3.66 | 0.07 | 0.12 | -0.05 | 0.00 | 0.00 | 0.00 | 0.00 | 0.00 | 0.00 | 1.935 | 0.000 | 0.00 | 10.1 |
| 3.8 | 4.05 | 3.74 | 3.73 | 0.07 | 0.16 | -0.06 | 0.00 | 0.00 | 0.00 | 0.00 | 0.00 | 0.00 | 1.960 | 0.000 | 0.00 | 10.5 |
| 3.9 | 4.31 | 3.83 | 3.83 | 0.08 | 0.22 | -0.08 | 0.00 | 0.00 | 0.00 | 0.00 | 0.00 | 0.00 | 1.998 | 0.000 | 0.00 | 11.1 |
| 4.0 | 5.05 | 3.94 | 4.01 | 0.08 | 0.43 | -0.12 | 0.00 | 0.00 | 0.00 | 0.00 | 0.00 | 0.00 | 2.081 | 0.000 | 0.00 | 12.2 |
| 4.1 | 3.84 | 4.11 | 4.09 | 0.06 | 0.19 | -0.19 | 2.04 | 0.04 | 0.31 | -0.10 | 0.72 | -0.05 | 2.013 | 0.197 | 8.19 | 12.4 |
| 4.2 | 3.00 | 4.33 | 4.00 | 0.19 | -0.35 | -0.28 | 0.82 | 0.12 | 0.19 | 0.07 | 0.20 | -0.01 | 1.946 | 0.096 | 4.10 | 10.5 |
| 4.3 | 3.73 | 4.04 | 4.00 | 0.13 | 0.05 | 0.07 | 0.52 | 0.60 | 0.48 | 0.29 | -0.02 | -0.39 | 1.985 | 0.134 | 5.82 | 11.2 |
| 4.4 | 3.43 | 3.98 | 3.88 | -0.23 | -0.13 | 0.00 | 0.53 | 0.30 | 0.21 | 0.24 | 0.19 | 0.01 | 1.942 | 0.090 | 3.99 | 10.4 |
| 4.5 | 4.22 | 4.41 | 4.49 | -0.39 | 0.11 | -0.26 | 0.41 | 0.21 | 0.15 | -0.14 | 0.18 | -0.07 | 2.091 | 0.061 | 2.80 | 12.5 |
| 4.6 | 4.35 | 4.70 | 4.19 | -0.13 | -0.07 | -0.28 | 0.71 | 0.57 | 0.56 | -0.05 | 0.20 | -0.22 | 2.105 | 0.146 | 6.80 | 12.8 |
| 4.7 | 4.58 | 5.00 | 4.74 | -0.32 | 0.09 | -0.41 | 0.88 | 0.68 | 0.54 | -0.28 | 0.18 | -0.35 | 2.190 | 0.160 | 7.62 | 14.1 |
| 4.8 | 4.00 | 4.42 | 4.62 | 0.46 | -0.36 | -0.05 | 1.63 | 0.96 | 1.20 | -0.33 | 0.42 | -0.70 | 2.106 | 0.300 | 14.61 | 14.0 |
| 4.9 | 3.54 | 4.29 | 3.54 | 0.21 | -0.25 | 0.62 | 1.07 | 1.19 | 1.22 | -0.04 | 0.04 | -0.41 | 1.969 | 0.295 | 14.64 | 11.7 |
| 5.0 | 3.88 | 4.19 | 4.13 | 0.28 | -0.18 | 0.27 | 0.52 | 1.09 | 0.53 | -0.24 | -0.04 | -0.10 | 2.024 | 0.177 | 8.97 | 11.8 |
| 5.1 | 4.56 | 4.58 | 4.53 | 0.26 | -0.17 | 0.02 | 0.79 | 1.10 | 1.14 | 0.01 | -0.05 | -0.22 | 2.147 | 0.235 | 12.16 | 13.8 |
| 5.2 | 4.88 | 5.07 | 4.30 | 0.30 | 0.04 | 0.17 | 1.82 | 1.33 | 1.65 | 0.32 | -0.35 | -0.65 | 2.210 | 0.362 | 19.08 | 15.4 |
| 5.3 | 4.21 | 4.73 | 4.15 | 0.32 | -0.03 | 0.33 | 1.91 | 1.77 | 1.29 | -0.07 | 0.46 | -0.37 | 2.124 | 0.390 | 20.93 | 14.5 |
| 5.4 | 3.22 | 4.36 | 3.99 | 0.47 | -0.20 | 0.40 | 1.51 | 1.92 | 1.08 | 0.06 | 0.10 | -0.19 | 1.999 | 0.376 | 20.60 | 12.5 |
| 5.5 | 3.59 | 3.69 | 4.05 | -0.18 | -0.25 | 0.70 | 1.53 | 2.14 | 1.35 | 0.47 | 0.14 | -0.14 | 1.989 | 0.421 | 23.48 | 12.9 |
| 5.6 | 3.96 | 4.10 | 4.44 | 0.07 | -0.46 | 0.26 | 1.50 | 2.31 | 1.51 | 0.19 | -0.27 | -0.61 | 2.085 | 0.425 | 24.11 | 14.2 |
| 5.7 | 3.89 | 4.38 | 4.34 | -0.18 | -0.06 | 0.69 | 1.70 | 1.90 | 1.56 | 0.65 | -0.41 | -0.41 | 2.091 | 0.411 | 23.73 | 14.4 |
| 5.8 | 4.20 | 4.42 | 4.37 | -0.31 | 0.05 | 0.54 | 1.49 | 2.63 | 1.74 | 0.24 | -0.04 | 0.02 | 2.130 | 0.458 | 26.93 | 14.9 |
| 5.9 | 4.21 | 4.00 | 4.40 | -0.20 | 0.05 | 0.79 | 1.83 | 2.80 | 1.49 | -0.02 | -0.06 | -0.09 | 2.107 | 0.484 | 28.97 | 14.9 |
| 6.0 | 4.06 | 3.83 | 4.46 | -0.18 | -0.06 | 0.69 | 2.07 | 2.99 | 1.65 | -0.28 | -0.03 | 0.06 | 2.098 | 0.532 | 32.38 | 15.2 |
| 6.1 | 3.85 | 3.44 | 4.55 | 0.00 | -0.18 | 0.86 | 2.06 | 2.87 | 1.78 | 0.17 | -0.03 | 0.23 | 2.059 | 0.544 | 33.60 | 14.8 |
| 6.2 | 3.59 | 3.25 | 4.56 | 0.03 | 0.00 | 0.38 | 2.34 | 2.55 | 2.17 | -0.29 | -0.36 | 0.73 | 2.034 | 0.578 | 36.33 | 14.7 |
| 6.3 | 3.62 | 3.04 | 4.46 | 0.46 | 0.02 | 0.25 | 1.81 | 2.78 | 2.37 | -0.24 | -0.26 | 0.46 | 2.010 | 0.578 | 36.89 | 14.6 |
| 6.4 | 3.92 | 3.37 | 3.94 | 0.48 | 0.39 | 0.20 | 1.90 | 2.14 | 2.56 | 0.34 | 0.00 | 0.15 | 2.011 | 0.548 | 35.52 | 14.0 |
| 6.5 | 3.80 | 3.05 | 3.70 | 0.27 | 0.23 | 0.43 | 2.09 | 2.55 | 2.42 | 0.22 | 0.13 | 0.18 | 1.968 | 0.598 | 39.42 | 14.2 |
| 6.6 | 3.95 | 3.06 | 3.65 | 0.40 | 0.10 | 0.34 | 2.50 | 2.72 | 2.22 | 0.01 | 0.10 | 0.26 | 1.986 | 0.625 | 41.83 | 14.7 |
| 6.7 | 3.47 | 3.06 | 4.04 | 0.12 | 0.16 | 0.11 | 2.90 | 2.63 | 2.53 | 0.34 | 0.24 | 0.52 | 1.994 | 0.674 | 45.75 | 15.3 |
| 6.8 | 4.04 | 3.75 | 4.09 | -0.04 | -0.07 | 0.12 | 2.73 | 2.88 | 2.56 | 0.21 | 0.35 | 0.39 | 2.094 | 0.650 | 44.82 | 16.2 |
| 6.9 | 3.93 | 3.07 | 4.84 | 0.01 | 0.04 | 0.31 | 3.47 | 3.11 | 3.22 | 0.41 | 0.69 | 0.30 | 2.129 | 0.768 | 53.69 | 18.0 |
| 7.0 | 3.21 | 3.17 | 4.40 | -0.25 | -1.10 | 0.40 | 3.43 | 2.89 | 3.24 | 0.28 | 0.82 | 0.53 | 2.049 | 0.777 | 55.14 | 17.9 |
| 7.1 | 2.56 | 2.35 | 3.56 | 0.32 | -0.90 | -0.27 | 3.75 | 3.12 | 4.54 | -0.09 | -0.78 | 0.57 | 1.945 | 0.977 | 70.33 | 19.0 |
| 7.2 | 2.17 | 2.42 | 2.42 | 0.02 | 0.09 | -0.20 | 2.51 | 2.54 | 2.95 | 0.04 | -0.38 | 0.17 | 1.715 | 0.778 | 56.74 | 14.0 |
| 7.3 | 3.82 | 3.15 | 3.44 | 0.67 | -0.46 | -0.15 | 3.69 | 2.43 | 3.22 | 0.64 | -0.87 | -0.06 | 2.017 | 0.772 | 57.13 | 16.4 |
| 7.4 | 1.86 | 3.22 | 2.90 | -0.01 | 0.66 | 0.27 | 3.10 | 2.51 | 3.28 | 0.24 | -0.52 | 0.23 | 1.822 | 0.813 | 61.00 | 16.2 |
| 7.5 | 2.83 | 4.32 | 3.04 | -0.21 | 0.02 | -0.04 | 2.87 | 6.11 | 3.25 | 0.22 | 0.25 | 0.24 | 2.086 | 0.978 | 74.31 | 19.8 |
| 7.6 | 2.82 | 0.33 | 3.62 | 0.44 | 0.42 | 0.17 | 3.61 | 3.50 | 3.99 | 0.80 | 0.30 | 0.60 | 1.815 | 1.019 | 78.49 | 20.4 |
| 7.7 | 1.03 | 0.86 | 3.53 | -0.67 | -0.07 | 0.09 | 3.50 | 3.40 | 4.49 | 0.56 | -0.04 | 0.27 | 1.734 | 1.095 | 85.42 | 21.3 |
| 7.8 | 1.89 | 0.09 | 0.72 | -0.53 | 0.53 | -0.56 | 2.40 | 2.38 | 3.03 | 0.23 | -0.34 | 0.21 | 1.351 | 0.963 | 76.14 | 18.6 |
| 7.9 | 2.07 | 1.43 | 2.90 | 0.01 | -0.07 | 0.16 | 2.84 | 1.91 | 3.27 | 0.32 | 0.03 | 0.42 | 1.667 | 0.802 | 64.22 | 13.9 |
| 8.0 | 1.27 | 1.45 | 0.37 | -0.45 | -0.14 | -0.32 | 2.14 | 1.89 | 2.55 | -0.15 | 0.10 | 0.23 | 1.314 | 0.834 | 67.65 | 14.1 |
| 8.1 | 1.90 | 1.78 | 1.44 | -0.19 | -0.12 | -0.19 | 2.07 | 1.67 | 3.02 | 0.02 | -0.21 | 0.22 | 1.506 | 0.749 | 61.47 | 12.0 |
| 8.2 | 1.56 | 1.86 | 1.45 | -0.32 | -0.01 | -0.15 | 2.23 | 2.08 | 3.49 | -0.02 | -0.21 | 0.29 | 1.531 | 0.850 | 70.61 | 14.2 |
| 8.3 | 1.62 | 1.85 | 1.15 | -0.12 | 0.22 | -0.10 | 2.35 | 2.14 | 2.50 | 0.22 | -0.12 | 0.11 | 1.472 | 0.791 | 66.58 | 12.9 |
| 8.4 | 1.87 | 1.77 | 1.00 | -0.14 | 0.24 | -0.13 | 2.27 | 2.12 | 1.97 | 0.00 | -0.10 | 0.04 | 1.444 | 0.734 | 62.49 | 11.7 |
| 8.5 | 1.72 | 1.96 | 1.04 | -0.33 | 0.13 | -0.25 | 2.17 | 2.24 | 2.44 | 0.12 | 0.05 | 0.36 | 1.474 | 0.774 | 66.66 | 12.8 |
| 8.6 | 1.84 | 1.70 | 1.33 | -0.22 | 0.32 | -0.28 | 2.14 | 2.16 | 2.33 | -0.10 | 0.21 | 0.10 | 1.477 | 0.748 | 65.16 | 12.0 |
| 8.7 | 1.47 | 1.61 | 1.60 | -0.12 | -0.05 | -0.20 | 2.00 | 1.96 | 2.12 | 0.05 | 0.11 | 0.07 | 1.434 | 0.706 | 62.28 | 10.8 |
| 8.8 | 1.55 | 1.60 | 1.30 | -0.16 | -0.19 | -0.07 | 2.48 | 2.06 | 2.18 | -0.10 | 0.07 | 0.22 | 1.445 | 0.775 | 69.16 | 12.2 |
| 8.9 | 1.47 | 1.69 | 1.37 | 0.00 | -0.02 | -0.22 | 1.91 | 1.84 | 2.12 | 0.00 | 0.00 | 0.14 | 1.412 | 0.693 | 62.54 | 10.5 |
| 9.0 | 1.35 | 1.77 | 1.20 | -0.18 | -0.09 | -0.33 | 1.90 | 1.78 | 2.36 | 0.13 | -0.08 | 0.01 | 1.399 | 0.720 | 65.68 | 11.1 |
| 9.1 | 1.57 | 1.88 | 1.13 | -0.23 | -0.10 | -0.35 | 1.79 | 1.54 | 2.06 | -0.12 | -0.04 | 0.05 | 1.394 | 0.644 | 59.38 | 9.8 |
| 9.2 | 1.53 | 1.88 | 1.38 | -0.23 | 0.01 | -0.11 | 1.93 | 1.93 | 2.06 | 0.03 | -0.17 | -0.11 | 1.438 | 0.685 | 63.90 | 10.5 |
| 9.3 | 1.60 | 1.96 | 1.56 | -0.11 | 0.00 | -0.13 | 1.79 | 2.00 | 1.93 | -0.16 | 0.01 | 0.00 | 1.461 | 0.654 | 61.61 | 9.9 |
| 9.4 | 1.60 | 1.51 | 1.44 | -0.08 | -0.01 | -0.06 | 1.88 | 1.86 | 1.92 | 0.02 | -0.19 | 0.00 | 1.403 | 0.673 | 64.10 | 9.9 |
| 9.5 | 1.58 | 1.77 | 1.62 | -0.03 | 0.02 | -0.10 | 1.79 | 1.81 | 1.83 | -0.07 | -0.02 | 0.06 | 1.433 | 0.631 | 60.75 | 9.3 |
| 9.6 | 1.72 | 1.64 | 1.51 | -0.09 | 0.01 | -0.14 | 1.78 | 1.82 | 1.75 | 0.05 | -0.04 | 0.02 | 1.421 | 0.628 | 61.14 | 9.2 |
| 9.7 | 1.78 | 1.72 | 1.58 | -0.02 | 0.02 | -0.11 | 1.78 | 1.75 | 1.98 | -0.03 | -0.06 | -0.09 | 1.447 | 0.635 | 62.43 | 9.5 |
| 9.8 | 1.71 | 1.67 | 1.68 | -0.09 | 0.10 | -0.02 | 1.77 | 1.91 | 1.87 | -0.03 | -0.01 | 0.01 | 1.447 | 0.639 | 63.48 | 9.5 |
| 9.9 | 1.88 | 1.83 | 1.60 | 0.01 | -0.02 | -0.02 | 1.82 | 1.91 | 1.90 | 0.08 | -0.04 | -0.08 | 1.474 | 0.636 | 63.82 | 9.7 |
| 10.0 | 1.69 | 1.76 | 1.62 | -0.07 | 0.04 | -0.05 | 1.89 | 1.95 | 1.99 | -0.02 | -0.07 | -0.02 | 1.460 | 0.666 | 67.47 | 10.1 |
| 10.1 | 1.58 | 1.79 | 1.48 | 0.01 | 0.12 | -0.10 | 1.87 | 1.83 | 1.94 | 0.05 | -0.01 | -0.03 | 1.431 | 0.657 | 67.24 | 9.8 |
| 10.2 | 1.62 | 1.60 | 1.60 | -0.15 | 0.10 | -0.05 | 1.77 | 1.90 | 2.01 | 0.04 | -0.07 | 0.05 | 1.430 | 0.663 | 68.52 | 9.9 |
| 10.3 | 1.72 | 1.59 | 1.34 | -0.13 | 0.14 | -0.13 | 1.80 | 1.94 | 1.97 | 0.00 | -0.02 | 0.02 | 1.414 | 0.673 | 70.27 | 10.1 |
| 10.4 | 1.71 | 1.65 | 1.50 | -0.15 | 0.05 | -0.10 | 1.95 | 1.82 | 1.85 | -0.01 | 0.07 | 0.02 | 1.431 | 0.654 | 68.95 | 9.7 |
| 10.5 | 1.74 | 1.73 | 1.73 | -0.03 | -0.05 | -0.14 | 1.88 | 1.91 | 1.86 | -0.10 | -0.03 | 0.03 | 1.465 | 0.641 | 68.26 | 9.7 |
| 10.6 | 1.67 | 1.66 | 1.60 | -0.06 | 0.07 | -0.16 | 1.91 | 1.92 | 2.05 | -0.04 | -0.04 | 0.04 | 1.449 | 0.677 | 72.69 | 10.3 |
| 10.7 | 1.59 | 1.72 | 1.62 | -0.07 | 0.16 | -0.10 | 1.82 | 1.92 | 1.99 | -0.08 | -0.06 | -0.01 | 1.443 | 0.662 | 71.83 | 10.0 |
| 10.8 | 1.71 | 1.82 | 1.43 | -0.01 | 0.16 | -0.13 | 1.83 | 1.94 | 2.03 | 0.00 | 0.10 | -0.04 | 1.449 | 0.667 | 72.98 | 10.1 |
| 10.9 | 1.68 | 1.63 | 1.61 | -0.07 | 0.14 | -0.06 | 1.91 | 1.94 | 1.86 | -0.06 | 0.17 | -0.03 | 1.441 | 0.660 | 72.96 | 9.9 |
| 11.0 | 1.67 | 1.69 | 1.49 | 0.00 | 0.09 | -0.06 | 1.91 | 2.10 | 2.19 | -0.06 | 0.14 | -0.11 | 1.455 | 0.710 | 79.13 | 10.9 |
| 11.1 | 1.69 | 1.58 | 1.46 | -0.06 | -0.02 | 0.01 | 1.94 | 1.87 | 1.94 | -0.08 | 0.07 | -0.02 | 1.423 | 0.672 | 75.64 | 10.0 |
| 11.2 | 1.50 | 1.60 | 1.53 | 0.05 | 0.02 | -0.02 | 1.89 | 1.95 | 2.05 | -0.09 | 0.04 | -0.02 | 1.422 | 0.691 | 78.44 | 10.3 |
| 11.3 | 1.53 | 1.45 | 1.29 | -0.02 | -0.01 | 0.02 | 1.87 | 1.96 | 1.94 | -0.11 | 0.11 | -0.02 | 1.381 | 0.696 | 79.74 | 10.2 |
| 11.4 | 1.54 | 1.33 | 1.40 | 0.00 | 0.06 | -0.06 | 1.94 | 2.06 | 2.01 | -0.05 | 0.11 | -0.02 | 1.392 | 0.719 | 83.12 | 10.8 |
| 11.5 | 1.51 | 1.38 | 1.34 | 0.02 | -0.03 | -0.03 | 2.01 | 1.95 | 2.12 | -0.06 | 0.10 | 0.02 | 1.393 | 0.728 | 84.83 | 10.9 |
| 11.6 | 1.48 | 1.33 | 1.24 | 0.01 | -0.02 | -0.04 | 1.91 | 1.90 | 2.00 | -0.02 | 0.10 | -0.01 | 1.362 | 0.711 | 83.64 | 10.5 |
| 11.7 | 1.57 | 1.47 | 1.38 | 0.03 | -0.07 | 0.00 | 1.92 | 2.03 | 2.00 | -0.02 | 0.12 | 0.08 | 1.405 | 0.706 | 83.78 | 10.6 |
| 11.8 | 1.50 | 1.24 | 1.31 | 0.06 | -0.07 | -0.09 | 2.01 | 1.84 | 1.98 | -0.11 | 0.10 | 0.05 | 1.362 | 0.713 | 85.30 | 10.5 |
| 11.9 | 1.47 | 1.43 | 1.30 | 0.08 | 0.03 | -0.07 | 1.91 | 1.84 | 2.01 | 0.03 | 0.03 | -0.06 | 1.374 | 0.699 | 84.28 | 10.3 |
| 12.0 | 1.40 | 1.36 | 1.17 | 0.02 | -0.05 | -0.06 | 2.14 | 1.93 | 2.03 | 0.05 | -0.07 | 0.00 | 1.365 | 0.744 | 90.49 | 11.2 |
| 12.1 | 1.35 | 1.30 | 1.12 | 0.05 | -0.04 | -0.06 | 2.01 | 1.76 | 2.03 | -0.03 | 0.04 | -0.03 | 1.335 | 0.724 | 88.74 | 10.7 |
| 12.2 | 1.36 | 1.35 | 1.10 | -0.01 | 0.04 | 0.01 | 1.93 | 1.82 | 2.02 | -0.01 | 0.00 | -0.09 | 1.337 | 0.720 | 89.05 | 10.6 |
| 12.3 | 1.25 | 1.33 | 0.98 | 0.03 | -0.04 | 0.00 | 1.85 | 1.76 | 1.81 | 0.07 | 0.09 | 0.00 | 1.293 | 0.699 | 87.16 | 10.1 |
| 12.4 | 1.26 | 1.33 | 1.05 | -0.01 | -0.04 | -0.02 | 1.82 | 1.79 | 1.80 | 0.13 | 0.06 | 0.01 | 1.301 | 0.694 | 87.16 | 9.9 |
| 12.5 | 1.29 | 1.30 | 1.05 | 0.03 | -0.04 | 0.02 | 1.83 | 1.83 | 1.75 | 0.06 | 0.01 | 0.00 | 1.301 | 0.693 | 87.83 | 9.9 |
| 12.6 | 1.41 | 1.26 | 1.13 | 0.07 | -0.09 | -0.04 | 1.89 | 1.88 | 1.78 | 0.13 | 0.00 | 0.01 | 1.324 | 0.698 | 89.16 | 10.1 |
| 12.7 | 1.22 | 1.34 | 1.19 | -0.05 | -0.02 | -0.05 | 1.86 | 1.70 | 1.68 | 0.12 | -0.05 | 0.00 | 1.303 | 0.671 | 86.31 | 9.4 |
| 12.8 | 1.25 | 1.27 | 1.19 | -0.05 | -0.03 | -0.05 | 1.79 | 1.75 | 1.72 | 0.14 | -0.01 | -0.07 | 1.301 | 0.674 | 87.46 | 9.5 |
| 12.9 | 1.30 | 1.29 | 1.17 | -0.03 | 0.01 | 0.04 | 1.83 | 1.65 | 1.69 | 0.11 | -0.02 | -0.04 | 1.301 | 0.662 | 86.61 | 9.2 |
| 13.0 | 1.23 | 1.26 | 1.08 | -0.15 | 0.03 | -0.09 | 1.84 | 1.77 | 1.81 | 0.12 | 0.02 | 0.13 | 1.294 | 0.697 | 91.89 | 10.1 |
| 13.1 | 1.23 | 1.22 | 1.13 | -0.10 | -0.02 | -0.05 | 1.83 | 1.68 | 1.67 | 0.07 | 0.05 | 0.09 | 1.284 | 0.672 | 89.25 | 9.4 |
| 13.2 | 1.17 | 1.32 | 1.19 | -0.13 | -0.01 | -0.06 | 1.79 | 1.51 | 1.70 | 0.05 | 0.02 | 0.06 | 1.284 | 0.649 | 86.85 | 9.0 |
| 13.3 | 1.29 | 1.49 | 1.16 | -0.11 | -0.05 | -0.09 | 1.75 | 1.70 | 1.67 | 0.04 | 0.02 | 0.02 | 1.316 | 0.649 | 87.45 | 9.1 |
| 13.4 | 1.20 | 1.36 | 1.16 | -0.09 | -0.03 | -0.06 | 1.74 | 1.77 | 1.57 | 0.01 | 0.03 | 0.03 | 1.293 | 0.656 | 89.05 | 9.1 |
| 13.5 | 1.16 | 1.21 | 1.20 | -0.13 | -0.02 | -0.05 | 1.68 | 1.75 | 1.57 | 0.00 | 0.03 | -0.05 | 1.272 | 0.654 | 89.53 | 9.0 |
| 13.6 | 1.16 | 1.40 | 1.34 | -0.13 | 0.01 | -0.10 | 1.73 | 1.70 | 1.58 | 0.03 | -0.02 | -0.05 | 1.307 | 0.639 | 88.02 | 8.8 |
| 13.7 | 1.27 | 1.53 | 1.27 | -0.13 | 0.02 | -0.06 | 1.75 | 1.75 | 1.66 | -0.12 | 0.01 | -0.07 | 1.332 | 0.645 | 89.63 | 9.0 |
| 13.8 | 1.30 | 1.50 | 1.41 | -0.10 | -0.04 | 0.02 | 1.80 | 1.90 | 1.71 | -0.06 | 0.08 | 0.02 | 1.359 | 0.663 | 92.72 | 9.5 |
| 13.9 | 1.26 | 1.38 | 1.27 | -0.09 | -0.01 | -0.10 | 1.86 | 2.01 | 1.74 | -0.18 | 0.03 | 0.03 | 1.338 | 0.699 | 98.43 | 10.1 |
| 14.0 | 1.24 | 1.42 | 1.23 | -0.06 | -0.11 | -0.08 | 1.80 | 1.95 | 1.75 | -0.03 | 0.05 | -0.02 | 1.331 | 0.688 | 97.66 | 9.9 |
| 14.5 | 1.10 | 0.99 | 1.10 | 0.04 | -0.12 | 0.03 | 1.83 | 2.03 | 1.85 | -0.12 | 0.04 | -0.12 | 1.273 | 0.746 | 109.64 | 11.1 |
| 15.0 | 0.97 | 0.84 | 1.00 | -0.01 | 0.01 | -0.05 | 1.85 | 1.90 | 1.82 | -0.03 | -0.06 | -0.01 | 1.229 | 0.757 | 115.02 | 11.3 |
| 15.5 | 0.83 | 0.68 | 0.80 | 0.03 | 0.06 | 0.01 | 2.07 | 1.97 | 2.09 | -0.05 | 0.06 | -0.09 | 1.215 | 0.840 | 131.97 | 13.4 |
| 16.0 | 0.53 | 0.59 | 0.49 | 0.00 | 0.02 | 0.06 | 1.90 | 1.74 | 1.64 | 0.01 | -0.02 | 0.01 | 1.090 | 0.806 | 130.78 | 13.1 |
| 16.5 | 0.48 | 0.56 | 0.44 | -0.03 | 0.04 | 0.03 | 1.70 | 1.54 | 1.54 | -0.05 | 0.04 | -0.03 | 1.039 | 0.767 | 128.31 | 12.5 |
| 17.0 | 0.37 | 0.51 | 0.47 | -0.03 | 0.02 | -0.04 | 1.61 | 1.50 | 1.51 | 0.00 | -0.02 | 0.03 | 1.012 | 0.759 | 130.71 | 12.5 |
| 17.5 | 0.41 | 0.34 | 0.48 | -0.01 | -0.01 | 0.01 | 1.46 | 1.45 | 1.39 | 0.00 | 0.02 | -0.02 | 0.975 | 0.736 | 130.52 | 12.2 |
| 18.0 | 0.44 | 0.45 | 0.37 | -0.02 | -0.01 | 0.02 | 1.29 | 1.34 | 1.40 | -0.02 | -0.02 | 0.02 | 0.956 | 0.703 | 128.34 | 11.5 |
| 18.5 | 0.41 | 0.45 | 0.41 | -0.06 | -0.01 | -0.03 | 1.38 | 1.31 | 1.27 | -0.07 | -0.02 | 0.01 | 0.952 | 0.693 | 130.02 | 11.3 |
| 19.0 | 0.44 | 0.46 | 0.40 | -0.02 | 0.03 | -0.06 | 1.29 | 1.31 | 1.25 | -0.01 | 0.03 | 0.00 | 0.945 | 0.678 | 130.60 | 10.9 |
| 19.5 | 0.31 | 0.35 | 0.38 | -0.04 | -0.01 | 0.02 | 1.28 | 1.35 | 1.23 | -0.10 | 0.02 | -0.07 | 0.916 | 0.701 | 138.62 | 12.0 |
| 20.0 | 0.21 | 0.29 | 0.41 | 0.05 | 0.07 | -0.02 | 1.17 | 1.16 | 1.27 | -0.03 | 0.04 | -0.01 | 0.877 | 0.683 | 138.44 | 12.2 |
| 20.5 | 0.14 | 0.14 | 0.11 | -0.03 | -0.01 | 0.02 | 1.12 | 1.13 | 1.20 | 0.00 | 0.00 | 0.00 | 0.802 | 0.717 | 148.94 | 14.7 |
| 21.0 | 0.16 | 0.17 | 0.09 | -0.01 | -0.02 | -0.01 | 1.01 | 1.03 | 1.02 | 0.00 | 0.02 | 0.00 | 0.765 | 0.665 | 141.63 | 14.0 |
| 21.5 | 0.18 | 0.25 | 0.18 | -0.01 | -0.03 | -0.01 | 0.87 | 0.95 | 0.94 | 0.01 | 0.02 | 0.03 | 0.758 | 0.607 | 132.22 | 12.4 |
| 22.0 | 0.22 | 0.25 | 0.19 | -0.03 | 0.01 | -0.01 | 0.82 | 0.92 | 0.92 | 0.01 | 0.00 | 0.01 | 0.754 | 0.590 | 131.59 | 11.9 |
| 22.5 | 0.23 | 0.24 | 0.18 | -0.04 | -0.02 | -0.01 | 0.87 | 0.97 | 0.89 | 0.04 | 0.00 | -0.01 | 0.759 | 0.601 | 137.13 | 12.2 |
| 23.0 | 0.21 | 0.12 | 0.12 | -0.04 | 0.02 | -0.03 | 0.90 | 0.91 | 0.84 | -0.03 | 0.02 | 0.01 | 0.724 | 0.610 | 142.09 | 13.5 |
| 23.5 | 0.06 | 0.09 | 0.04 | -0.04 | 0.02 | -0.03 | 0.88 | 0.81 | 0.77 | -0.02 | -0.04 | -0.02 | 0.665 | 0.614 | 146.34 | 15.6 |

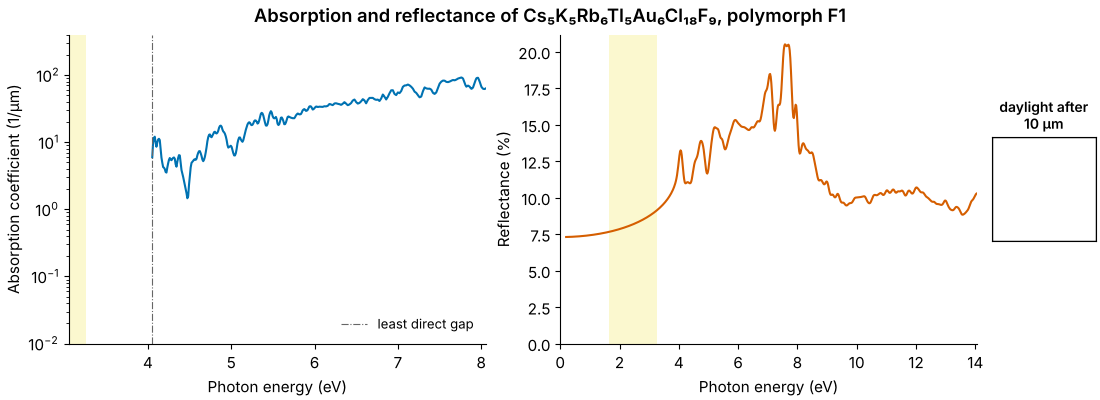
The absorption coefficient of the mean permittivity (left), and the reflectance face on as a mean over polarisations, smoothed by 0.05 eV (middle), moved up by 0.65 eV to HSE06's gap. Yellow marks the visible range. The square is the colour of daylight after 10 µm of the crystal, with no loss to reflection.

Daylight that has passed 10 µm of the crystal has the CIELAB coordinates L* 100, a* 0, b* 0, which is colourless. With no shift it has L* 100, a* 0, b* 0, which is colourless. Daylight and the eye are the CIE's standards, D65 and the observer of 1931. Excitons, which are left out, absorb below the gap, and so could colour it.

These are the most prominent peaks of the mean ε₂ between bands below 14 eV, after smoothing by 0.1 eV. The shares are those of the transitions within 0.25 eV of each, by the shells on which they start and end.

| Energy (eV) | ε₂ | Largest shares |
| --- | --- | --- |
| 4.16 | 0.57 | Au d → Tl p 8% |
| 4.84 | 1.06 | Au d → Au d 10%, Au d → Tl p 9% and Au d → Cl p 8% |
| 7.06 | 3.32 | Cl p → Tl p 9% |
| 7.60 | 3.72 | many pairs of shells |

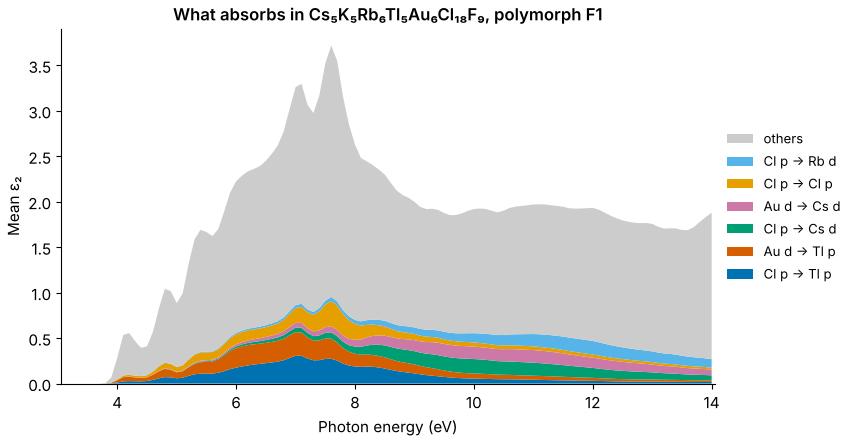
The mean ε₂, moved up by 0.65 eV to HSE06's gap, smoothed by 0.1 eV and split by the shells on which its transitions start and end. The shares are those at the coarser mesh's points, by the states' weights in the atoms' spheres.

#### Energy loss and films

A fast electron loses energy in proportion to −Im(1/ε), which peaks at a plasmon, where ε₁ passes through zero. A peak at which ε₁ stays far from zero comes from transitions between bands, and the main plasmon can lie above the range shown. Local fields, which are left out, move such peaks, and transitions above 30 eV count here only by their static part. The curve is highest near the end of its range, and isn't reliable there, since local fields can damp such a rise strongly and the calculated bands are running out.

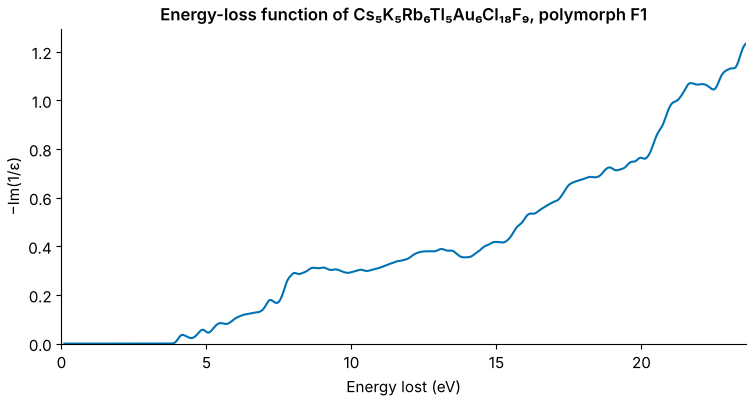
The loss function of the mean permittivity, as fast electrons would see it at small angles, moved up by 0.65 eV to HSE06's gap, smoothed by 0.1 eV.

A free-standing film of thickness d passes the share |(1 − r²) e^(iδ) / (1 − r² e^(2iδ))|² of the light, with r = (√ε − 1)/(√ε + 1) and δ = 2π √ε d/λ. The table gives it in %, for the mean permittivity.

| Wavelength (nm) | 50 nm | 200 nm | 1000 nm |
| --- | --- | --- | --- |
| 193 | 12.6 | 0.0 | 0.0 |
| 248 | 54.7 | 12.9 | 0.0 |
| 355 | 68.3 | 92.4 | 75.4 |
| 405 | 70.6 | 89.4 | 95.1 |
| 486 | 75.1 | 71.9 | 72.7 |
| 589 | 80.2 | 87.6 | 99.0 |
| 656 | 82.9 | 97.7 | 74.8 |
| 1064 | 92.1 | 78.8 | 81.8 |
| 1550 | 96.0 | 74.9 | 85.1 |
| 2500 | 98.4 | 83.2 | 76.6 |

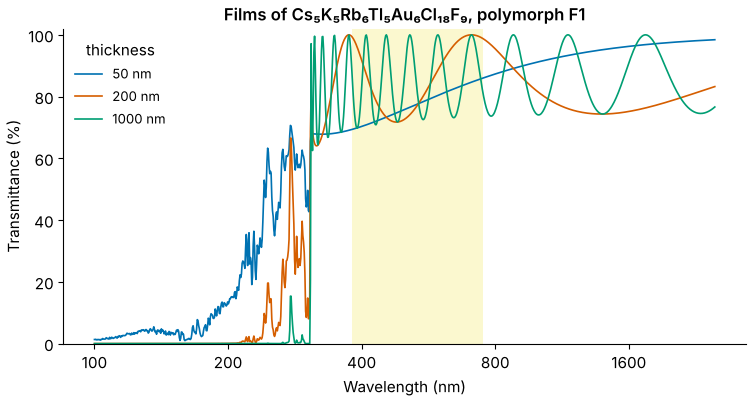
The transmittance of free-standing films of fine grains, with their interference fringes, moved up by 0.65 eV to HSE06's gap. Yellow marks the visible range.

#### Refractive index

Under the gap the principal indices are the roots of the tensor's eigenvalues, and the birefringence is the greatest less the least. The lattice's part, which lowers the index in the infrared, is left out.

| Wavelength (nm) | Least | Middle | Greatest | Mean | Birefringence |
| --- | --- | --- | --- | --- | --- |
| 355 | 1.861 | 1.893 | 1.936 | 1.896 | 0.075 |
| 405 | 1.822 | 1.842 | 1.872 | 1.845 | 0.051 |
| 486 | 1.788 | 1.803 | 1.828 | 1.806 | 0.040 |
| 589 | 1.766 | 1.780 | 1.802 | 1.783 | 0.036 |
| 656 | 1.758 | 1.771 | 1.792 | 1.774 | 0.034 |
| 1064 | 1.738 | 1.750 | 1.769 | 1.752 | 0.032 |
| 1550 | 1.731 | 1.743 | 1.763 | 1.746 | 0.031 |
| 2500 | 1.728 | 1.740 | 1.759 | 1.742 | 0.031 |
| 5000 | 1.727 | 1.739 | 1.757 | 1.741 | 0.031 |

The Abbe number is (n₅₈₉ − 1)/(n₄₈₆ − n₆₅₆) = 0.7827/0.03271 = 24. Infrared phonons and excitons, which are missing, would both lower it.

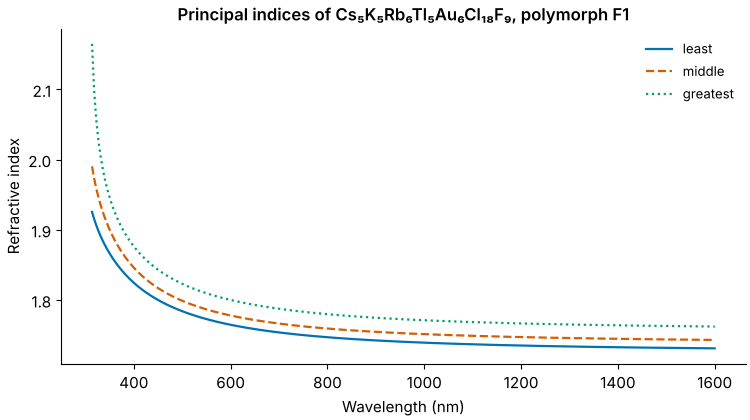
The three principal refractive indices where the crystal doesn't absorb by direct transitions, moved up by 0.65 eV to HSE06's gap. The lattice's part is left out.

Up to 3.04 eV the mean permittivity fits Sellmeier's form n² = 2.0026 + 1.0265 λ²/(λ² − 0.04394), with λ in µm, and misses by 3.0e-04 as a root mean square. From it come the group index, n − λ dn/dλ, and the dispersion of the group velocity, λ³/(2πc²) d²n/dλ². The lattice's part, which turns the dispersion negative in the infrared, is left out.

| Wavelength (nm) | Index | Group index | Dispersion (fs²/mm) |
| --- | --- | --- | --- |
| 486 | 1.807 | 1.966 | 525 |
| 589 | 1.783 | 1.878 | 352 |
| 656 | 1.774 | 1.847 | 291 |
| 1064 | 1.752 | 1.777 | 146 |
| 1550 | 1.746 | 1.757 | 94 |
| 2500 | 1.743 | 1.747 | 56 |

#### Excitons

The gap is indirect, so this is the exciton between the two band edges, and not the one that light makes directly. The band structure's run gave the edges' curvatures along x, y and z, as inverse masses in units of the free electron's: 0.042, 0.189, 0.168 for holes and 0.525, 0.084, 0.126 for electrons. Their means are 0.133 and 0.245, so the reduced mass is μ = 1/(0.133 + 0.245) = 2.646. With the electronic permittivity ε = 3.03, the hydrogen model binds an exciton by 13.606 eV × μ/ε² = 3924 meV, at a radius of 0.529 Å × ε/μ = 0.6 Å. That radius is under 8 Å, the least at which the model is trusted here, so the number only says that the exciton is tightly bound.

#### Error bars

Each value was found again from the coarser mesh's spectrum, and with the gap raised by its own error bar. Its error bar is the root of the sum of the two changes' squares. That covers the sampling of the Brillouin zone alone, and not along a₂, where both meshes have the same count. The last column has each value with r²SCAN+rVV10's own gap, and so shows how much it hangs on the functional. Neither covers excitons, local fields or the lattice's motion.

|  | Finer mesh | Coarser mesh | Gap raised by its error bar | ± | With no shift |
| --- | --- | --- | --- | --- | --- |
| Mean electronic permittivity after the shift | 3.029 | 3.019 | 3.028 | 0.010 | 3.190 |
| Least principal permittivity | 2.979 | 2.971 | 2.979 | 0.008 | 3.135 |
| Greatest principal permittivity | 3.086 | 3.075 | 3.085 | 0.011 | 3.255 |
| Mean index at 589 nm | 1.7827 | 1.7798 | 1.7824 | 0.0029 | 1.8453 |
| Birefringence at 589 nm without local fields | 0.0356 | 0.0347 | 0.0356 | 0.0010 | 0.0443 |
| Abbe number | 23.9 | 23.9 | 24.0 | 0.0 | 16.9 |
| Energy at which absorption first reaches 1 per µm (eV) | 4.053 | 4.053 | 4.056 | 0.003 | 3.401 |
| Absorption 0.5 eV above the least direct gap (1/µm) | 5.47 | 4.88 | 5.68 | 0.62 | 5.27 |
| Absorption 1 eV above the least direct gap (1/µm) | 6.71 | 6.56 | 6.46 | 0.29 | 5.02 |
| Reflectance at 589 nm (%) | 7.91 | 7.87 | 7.91 | 0.04 | 8.83 |

The error bar of HSE06's gaps is the 0.0033 eV between its two meshes, and covers the mesh alone.

#### Limits

The least gap is 0.05 eV under the least direct one, and absorption between the two, which needs a phonon, is left out.

HSE06's own direct gap is as low as 4.02 eV at its few points, so the single shift's 4.05 eV is too high.

The shift rests on HSE06. Another hybrid can give another gap, which the error bars don't cover.

The exciton's radius is too small for the hydrogen model, so its binding is only a rough size.

Local fields differ between the axes, so they can change the birefringence by far more than its error bar here. A self-consistent response to a field includes them, and this spectrum doesn't.



Further known sources of error: the limited number of empty bands.

## Carrier masses and polarons

The bands are VASP's, in r²SCAN, with a Hubbard U where the polymorph has one.

### Carrier masses and polarons of Cs5K5Rb6Tl5Au6Cl18F9 (F1)

The values are means over the orderings F1-1 (7%) and F1-176 (93%), by the shares that they stand for at 300 K. Each is treated as a perfect crystal, so the scattering by disorder among them is left out.

### Ordering F1-1

#### The bands

The cell, in Å, is the one relaxed in r²SCAN+rVV10, with 54 atoms. Tensors below are in its Cartesian frame, directions in square brackets are the nearest short multiples of its vectors, within 8°, and k-points are fractions of its reciprocal vectors.

```
   11.6109    -0.0471     0.0548
    0.0200    12.4688    -0.0141
    4.3998     5.6495    10.7712
```

The density was found in r²SCAN without spin–orbit coupling, in VASP, with plane waves to 500 eV on a 3×3×3 mesh. rVV10, which serves the forces, is left out.

VASP printed these iterations, with the energy, its change and the residuals:

```
       N       E                     dE             d eps       ncg     rms          rms(c)
DAV:   1    -0.107552404018E+04   -0.10755E+04   -0.37517E+01 14850   0.508E+01    0.423E+01
DAV:   2    -0.107337032854E+04    0.21537E+01   -0.83430E+00 15150   0.188E+01    0.272E+01
DAV:   3    -0.107294365111E+04    0.42668E+00   -0.61672E+00 15480   0.156E+01    0.666E+00
DAV:   4    -0.107277055536E+04    0.17310E+00   -0.15808E+00 14895   0.969E+00    0.574E+00
DAV:   5    -0.107274869406E+04    0.21861E-01   -0.40733E-01 14925   0.213E+00    0.203E+00
DAV:   6    -0.107274665444E+04    0.20396E-02   -0.79892E-02 15600   0.205E+00    0.134E+00
DAV:   7    -0.107273838400E+04    0.82704E-02   -0.26748E-02 14730   0.528E-01    0.975E-01
DAV:   8    -0.107272865400E+04    0.97300E-02   -0.13409E-02 15345   0.767E-01    0.327E-01
DAV:   9    -0.107272688970E+04    0.17643E-02   -0.11317E-02 16005   0.446E-01    0.206E-01
DAV:  10    -0.107272686463E+04    0.25069E-04   -0.30337E-03 14895   0.193E-01    0.131E-01
DAV:  11    -0.107272681896E+04    0.45668E-04   -0.53967E-04  9960   0.914E-02    0.112E-01
DAV:  12    -0.107272680473E+04    0.14233E-04   -0.15350E-04  6735   0.812E-02    0.404E-02
DAV:  13    -0.107272680633E+04   -0.15983E-05   -0.11691E-04  6300   0.683E-02    0.332E-02
DAV:  14    -0.107272680860E+04   -0.22718E-05   -0.94249E-05  5670   0.710E-02
   1 F= -.10727268E+04 E0= -.10727268E+04  d E =-.480726E-95
```

Transport needs the bands' slopes within a few kT of each edge, which a uniform mesh smooths over where a valley is narrow. So the levels were found on a 4×4×4 mesh. No band bends sharply enough near an edge to need a finer spacing there. The mesh has 36 distinct k-points. 30 valence and 8 conduction bands come within 1.2 eV of the edges, and BoltzTraP2 fitted each by a Fourier series that reaches 82 Å in real space.

These are the levels in eV that VASP returned at those k-points, beginning with the nearest to either edge. V1 is the highest valence level and C1 the lowest conduction level.

| k | V3 | V2 | V1 | C1 | C2 | C3 |
| --- | --- | --- | --- | --- | --- | --- |
| (0, 0, 0.5) | 0.1518 | 0.1811 | 0.3778 | 3.8925 | 4.0257 | 4.3163 |
| (0.5, 0.5, 0.5) | 0.1391 | 0.2126 | 0.3262 | 3.7741 | 3.9157 | 4.3628 |
| (0.5, 0.25, 0.25) | 0.1395 | 0.2036 | 0.3353 | 3.7777 | 3.9198 | 4.3106 |
| (0.5, 0.5, 0.25) | 0.1611 | 0.2112 | 0.3200 | 3.7807 | 3.9344 | 4.3578 |
| (0, 0.25, −0.25) | 0.1487 | 0.1832 | 0.3697 | 3.8845 | 4.0251 | 4.3250 |
| (0.5, 0, 0) | 0.1412 | 0.1951 | 0.3437 | 3.7838 | 3.9196 | 4.2654 |
| (0, 0, 0.25) | 0.1395 | 0.1796 | 0.3674 | 3.8795 | 4.0323 | 4.2832 |
| (0.5, 0.25, 0) | 0.1581 | 0.2106 | 0.3266 | 3.7849 | 3.9382 | 4.2973 |
| (0.5, 0.5, 0) | 0.1830 | 0.2069 | 0.3124 | 3.7870 | 3.9537 | 4.3405 |
| (0.25, 0, 0.5) | 0.1768 | 0.1875 | 0.3635 | 3.8397 | 3.9863 | 4.2962 |
| (0.5, 0.25, 0.5) | 0.1646 | 0.2255 | 0.3276 | 3.7893 | 3.9231 | 4.3271 |
| (0, 0.5, 0) | 0.1496 | 0.1856 | 0.3604 | 3.8770 | 4.0234 | 4.3409 |
| (0.25, 0, −0.25) | 0.1435 | 0.1921 | 0.3582 | 3.8317 | 3.9783 | 4.2802 |
| (0, 0.25, 0.5) | 0.1426 | 0.1858 | 0.3578 | 3.8671 | 4.0254 | 4.3395 |
| (0, 0.25, 0) | 0.1306 | 0.1880 | 0.3574 | 3.8722 | 4.0323 | 4.2999 |
| (0.5, 0, 0.25) | 0.1612 | 0.2237 | 0.3350 | 3.7945 | 3.9253 | 4.2709 |
| (0.5, 0.25, −0.25) | 0.1806 | 0.2238 | 0.3208 | 3.7965 | 3.9425 | 4.3135 |
| (0.25, 0.25, −0.25) | 0.1647 | 0.1915 | 0.3551 | 3.8305 | 3.9985 | 4.3141 |
| (0, 0, 0) | 0.1326 | 0.1727 | 0.3543 | 3.8669 | 4.0392 | 4.2669 |
| (0.25, 0.25, 0) | 0.1375 | 0.1936 | 0.3524 | 3.8174 | 3.9913 | 4.2960 |
| (0.25, 0, 0.25) | 0.1622 | 0.1995 | 0.3511 | 3.8271 | 3.9917 | 4.2718 |
| (0.25, 0.5, 0.5) | 0.1426 | 0.1943 | 0.3324 | 3.8014 | 3.9775 | 4.3621 |
| (0.25, −0.25, 0.25) | 0.1745 | 0.1864 | 0.3503 | 3.8278 | 3.9942 | 4.3132 |
| (0.25, −0.25, 0.5) | 0.1492 | 0.1970 | 0.3482 | 3.8205 | 3.9732 | 4.3374 |
| (0.25, 0.25, 0.5) | 0.1765 | 0.1881 | 0.3479 | 3.8194 | 3.9889 | 4.3256 |
| (0, 0.5, 0.25) | 0.1390 | 0.1914 | 0.3473 | 3.8603 | 4.0244 | 4.3485 |
| (0.25, 0, 0) | 0.1444 | 0.1849 | 0.3465 | 3.8186 | 3.9845 | 4.2679 |
| (0.5, 0, 0.5) | 0.1807 | 0.2354 | 0.3301 | 3.8058 | 3.9312 | 4.2880 |
| (0.25, 0.25, 0.25) | 0.1504 | 0.1925 | 0.3440 | 3.8063 | 3.9825 | 4.3028 |
| (0, 0.25, 0.25) | 0.1311 | 0.1808 | 0.3449 | 3.8548 | 4.0334 | 4.3114 |
| (0.25, 0.5, 0.25) | 0.1465 | 0.1994 | 0.3413 | 3.8077 | 3.9838 | 4.3484 |
| (0.25, 0.5, 0) | 0.1660 | 0.1877 | 0.3413 | 3.8189 | 4.0060 | 4.3365 |
| (0.25, −0.25, −0.25) | 0.1361 | 0.1878 | 0.3345 | 3.8114 | 3.9829 | 4.3218 |
| (0.25, 0.5, −0.25) | 0.1682 | 0.1871 | 0.3302 | 3.8118 | 4.0004 | 4.3555 |
| (0, 0.5, 0.5) | 0.1284 | 0.1868 | 0.3358 | 3.8443 | 4.0251 | 4.3689 |
| (0.25, −0.25, 0) | 0.1587 | 0.1961 | 0.3327 | 3.8196 | 4.0030 | 4.2963 |

BoltzTraP2 returned 0.3778 eV for the valence band's top and 3.7740 eV for the conduction band's bottom. Their difference is a gap of 3.396 eV, against 3.362 eV in the run that relaxed the cell, which had rVV10 and other settings. A semilocal gap is too narrow, and a hybrid functional widens it by mixing in exact exchange. In separate runs in our DFT code, the dielectric-dependent hybrid of r²SCAN made this state's gap 2.141 eV wider than r²SCAN did, so for transport the two sides were moved that much further apart. That matters only for carriers that heat excites across it, and leaves the masses as they are.

A series can swing between its points, so 40 further k-points beside the edges were calculated and kept out of the fit:

| k | V1 calculated | V1 fitted | C1 calculated | C1 fitted |
| --- | --- | --- | --- | --- |
| (−0.007, 0.011, 0.268) | 0.3678 | 0.3679 | 3.8800 | 3.8799 |
| (0.039, −0.028, 0.263) | 0.3698 | 0.3698 | 3.8803 | 3.8804 |
| (0.024, 0.071, 0.202) | 0.3583 | 0.3582 | 3.8678 | 3.8678 |
| (0.102, −0.057, 0.162) | 0.3606 | 0.3603 | 3.8637 | 3.8642 |
| (−0.007, 0.011, −0.482) | 0.3778 | 0.3778 | 3.8924 | 3.8924 |
| (0.039, −0.028, −0.487) | 0.3770 | 0.3770 | 3.8899 | 3.8901 |
| (0.024, 0.071, 0.452) | 0.3743 | 0.3744 | 3.8865 | 3.8861 |
| (0.102, −0.057, 0.412) | 0.3750 | 0.3754 | 3.8779 | 3.8789 |
| (−0.007, 0.261, −0.232) | 0.3690 | 0.3690 | 3.8837 | 3.8839 |
| (0.039, 0.222, −0.237) | 0.3708 | 0.3711 | 3.8851 | 3.8841 |
| (0.024, 0.321, −0.298) | 0.3620 | 0.3621 | 3.8753 | 3.8744 |
| (0.102, 0.193, −0.338) | 0.3701 | 0.3709 | 3.8755 | 3.8739 |
| (−0.007, −0.489, 0.018) | 0.3604 | 0.3604 | 3.8769 | 3.8769 |
| (0.039, 0.472, 0.013) | 0.3600 | 0.3600 | 3.8743 | 3.8744 |
| (0.024, −0.429, −0.048) | 0.3571 | 0.3570 | 3.8731 | 3.8725 |
| (0.102, 0.443, −0.088) | 0.3571 | 0.3573 | 3.8633 | 3.8628 |
| (0.243, 0.011, −0.482) | 0.3646 | 0.3647 | 3.8418 | 3.8418 |
| (0.289, −0.028, −0.487) | 0.3581 | 0.3574 | 3.8297 | 3.8295 |
| (0.274, 0.071, 0.452) | 0.3568 | 0.3559 | 3.8290 | 3.8291 |
| (0.352, −0.057, 0.412) | 0.3448 | 0.3433 | 3.8162 | 3.8157 |
| (0.493, 0.011, 0.018) | 0.3436 | 0.3436 | 3.7838 | 3.7838 |
| (−0.461, −0.028, 0.013) | 0.3440 | 0.3439 | 3.7847 | 3.7848 |
| (−0.476, 0.071, −0.048) | 0.3391 | 0.3388 | 3.7859 | 3.7858 |
| (−0.398, −0.057, −0.088) | 0.3429 | 0.3426 | 3.7883 | 3.7888 |
| (0.493, 0.261, 0.018) | 0.3272 | 0.3270 | 3.7839 | 3.7839 |
| (−0.461, 0.222, 0.013) | 0.3270 | 0.3273 | 3.7855 | 3.7851 |
| (−0.476, 0.321, −0.048) | 0.3164 | 0.3176 | 3.7888 | 3.7884 |
| (−0.398, 0.193, −0.088) | 0.3234 | 0.3253 | 3.7964 | 3.7956 |
| (0.493, 0.261, 0.268) | 0.3348 | 0.3348 | 3.7773 | 3.7774 |
| (−0.461, 0.222, 0.263) | 0.3364 | 0.3363 | 3.7812 | 3.7808 |
| (−0.476, 0.321, 0.202) | 0.3286 | 0.3283 | 3.7776 | 3.7772 |
| (−0.398, 0.193, 0.162) | 0.3356 | 0.3351 | 3.7872 | 3.7864 |
| (0.493, −0.489, 0.268) | 0.3206 | 0.3206 | 3.7805 | 3.7805 |
| (−0.461, 0.472, 0.263) | 0.3206 | 0.3204 | 3.7799 | 3.7799 |
| (−0.476, −0.429, 0.202) | 0.3162 | 0.3161 | 3.7871 | 3.7871 |
| (−0.398, 0.443, 0.162) | 0.3173 | 0.3177 | 3.7876 | 3.7874 |
| (0.493, −0.489, −0.482) | 0.3262 | 0.3262 | 3.7742 | 3.7741 |
| (−0.461, 0.472, −0.487) | 0.3265 | 0.3266 | 3.7751 | 3.7749 |
| (−0.476, −0.429, 0.452) | 0.3251 | 0.3249 | 3.7773 | 3.7771 |
| (−0.398, 0.443, 0.412) | 0.3270 | 0.3266 | 3.7797 | 3.7791 |

Over all the bands, weighted by how near each level is to its edge, the root mean square miss is 0.6 meV. The series doesn't overshoot the calculated edges.

#### Valleys and band edges

A valley is a minimum of a band's distance from the gap. Minima with a barrier of under 15 meV between them count as one valley, which is placed at a point of symmetry if it holds one, and its depth is that of its lowest point. These lie within 0.3 eV of their edge. Copies are those that symmetry makes, less any that are joined in that way, and more copies or bands hold more carriers at the same energy.

| Carriers | k | Depth (eV) | Copies | Bands |
| --- | --- | --- | --- | --- |
| holes | (0, 0, 0.5) | 0.000 | 1 | 1 |
| holes | (0.5, 0, 0.5) | 0.142 | 1 | 1 |
| holes | (0.5, 0.5, 0) | 0.194 | 1 | 1 |
| electrons | (0.5, 0.5, 0.5) | 0.000 | 1 | 1 |
| electrons | (0.5, 0.5, 0.5) | 0.142 | 1 | 1 |

The highest valence band is 0.07 eV wide among the calculated points, and the lowest conduction band 0.12 eV.

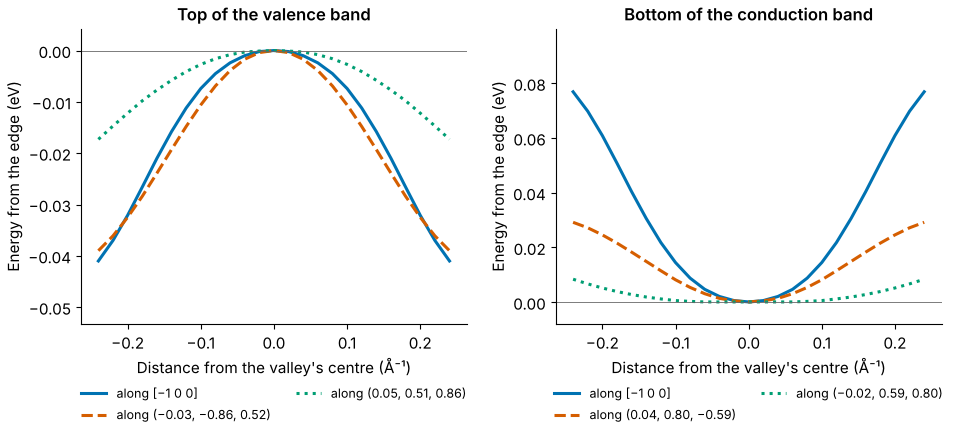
The interpolated bands of ordering F1-1 of Cs5K5Rb6Tl5Au6Cl18F9 (F1) near each edge, in r²SCAN, along the three principal axes of that side's conductivity. Thick lines are the band at the edge, and thin ones any of the next three that come into view. The two panels have their own scales.

The band at the holes' edge, in eV from that edge, through k = (0, 0, 0.5):

| Distance (Å⁻¹) | Along [−1 0 0] | Along (−0.03, −0.86, 0.52) | Along (0.05, 0.51, 0.86) |
| --- | --- | --- | --- |
| −0.24 | −0.0410 | −0.0390 | −0.0173 |
| −0.22 | −0.0370 | −0.0361 | −0.0147 |
| −0.20 | −0.0321 | −0.0325 | −0.0122 |
| −0.18 | −0.0266 | −0.0284 | −0.0098 |
| −0.16 | −0.0210 | −0.0239 | −0.0077 |
| −0.14 | −0.0158 | −0.0193 | −0.0058 |
| −0.12 | −0.0112 | −0.0148 | −0.0041 |
| −0.10 | −0.0074 | −0.0106 | −0.0027 |
| −0.08 | −0.0045 | −0.0069 | −0.0016 |
| −0.06 | −0.0024 | −0.0039 | −0.0008 |
| −0.04 | −0.0010 | −0.0017 | −0.0003 |
| −0.02 | −0.0002 | −0.0004 | −0.0001 |
| 0.00 | 0.0000 | 0.0000 | 0.0000 |
| 0.02 | −0.0002 | −0.0004 | −0.0001 |
| 0.04 | −0.0010 | −0.0017 | −0.0003 |
| 0.06 | −0.0024 | −0.0039 | −0.0008 |
| 0.08 | −0.0045 | −0.0069 | −0.0016 |
| 0.10 | −0.0074 | −0.0106 | −0.0027 |
| 0.12 | −0.0112 | −0.0148 | −0.0041 |
| 0.14 | −0.0158 | −0.0193 | −0.0058 |
| 0.16 | −0.0210 | −0.0239 | −0.0077 |
| 0.18 | −0.0266 | −0.0284 | −0.0098 |
| 0.20 | −0.0321 | −0.0325 | −0.0122 |
| 0.22 | −0.0370 | −0.0361 | −0.0147 |
| 0.24 | −0.0410 | −0.0390 | −0.0173 |

Its rise is its mean move away from the gap at ±0.04 Å⁻¹, and a parabola has m/mₑ = 3.81 eV Å² × k² over that rise. These masses are the fitted series' at this one point, and the next section's average over all the warm carriers. A rise that is smaller than the fit's miss of 0.6 meV gives only a rough one.

| Along | Rise (meV) | Mass (mₑ) |
| --- | --- | --- |
| [−1 0 0] | 1.00 | 6.1 |
| (−0.03, −0.86, 0.52) | 1.70 | 3.6 |
| (0.05, 0.51, 0.86) | 0.30 | 20 |

The band at the electrons' edge, in eV from that edge, through k = (0.5, 0.5, 0.5):

| Distance (Å⁻¹) | Along [−1 0 0] | Along (0.04, 0.80, −0.59) | Along (−0.02, 0.59, 0.80) |
| --- | --- | --- | --- |
| −0.24 | 0.0769 | 0.0292 | 0.0084 |
| −0.22 | 0.0698 | 0.0272 | 0.0067 |
| −0.20 | 0.0609 | 0.0246 | 0.0052 |
| −0.18 | 0.0508 | 0.0216 | 0.0039 |
| −0.16 | 0.0404 | 0.0183 | 0.0028 |
| −0.14 | 0.0306 | 0.0149 | 0.0019 |
| −0.12 | 0.0218 | 0.0115 | 0.0012 |
| −0.10 | 0.0145 | 0.0082 | 0.0006 |
| −0.08 | 0.0088 | 0.0054 | 0.0003 |
| −0.06 | 0.0047 | 0.0031 | 0.0001 |
| −0.04 | 0.0021 | 0.0014 | 0.0001 |
| −0.02 | 0.0006 | 0.0005 | 0.0001 |
| 0.00 | 0.0001 | 0.0001 | 0.0001 |
| 0.02 | 0.0006 | 0.0005 | 0.0001 |
| 0.04 | 0.0021 | 0.0014 | 0.0001 |
| 0.06 | 0.0047 | 0.0031 | 0.0001 |
| 0.08 | 0.0088 | 0.0054 | 0.0003 |
| 0.10 | 0.0145 | 0.0082 | 0.0006 |
| 0.12 | 0.0218 | 0.0115 | 0.0012 |
| 0.14 | 0.0306 | 0.0149 | 0.0019 |
| 0.16 | 0.0404 | 0.0183 | 0.0028 |
| 0.18 | 0.0508 | 0.0216 | 0.0039 |
| 0.20 | 0.0609 | 0.0246 | 0.0052 |
| 0.22 | 0.0698 | 0.0272 | 0.0067 |
| 0.24 | 0.0769 | 0.0292 | 0.0084 |

Its rises and masses are found in the same way.

| Along | Rise (meV) | Mass (mₑ) |
| --- | --- | --- |
| [−1 0 0] | 2.00 | 3.0 |
| (0.04, 0.80, −0.59) | 1.30 | 4.7 |
| (−0.02, 0.59, 0.80) | 0.00 | flat |

#### Effective masses

The mass that counts for conduction averages over every valley and band that the carriers occupy. With one time τ between collisions, σ = ne²τ/m, so the calculated σ/τ and n give the tensor 1/m without any knowledge of τ.

For holes at 300 K, BoltzTraP2 returned these densities and conductivities, with σ/τ in 10¹⁶ S/(m s):

| Fermi level into the band (eV) | Holes per cm³ | xx | xy | xz | yy | yz | zz |
| --- | --- | --- | --- | --- | --- | --- | --- |
| −0.270 | 1.18×10¹⁶ | 0.0030 | −0.0001 | −0.0001 | 0.0016 | −0.0006 | 0.0010 |
| −0.250 | 2.56×10¹⁶ | 0.0064 | −0.0002 | −0.0002 | 0.0034 | −0.0012 | 0.0021 |
| −0.230 | 5.56×10¹⁶ | 0.0139 | −0.0004 | −0.0004 | 0.0073 | −0.0026 | 0.0045 |
| −0.210 | 1.20×10¹⁷ | 0.0302 | −0.0009 | −0.0009 | 0.0159 | −0.0057 | 0.0097 |
| −0.190 | 2.61×10¹⁷ | 0.0654 | −0.0019 | −0.0019 | 0.0345 | −0.0124 | 0.0211 |
| −0.170 | 5.66×10¹⁷ | 0.1416 | −0.0040 | −0.0041 | 0.0746 | −0.0269 | 0.0458 |
| −0.150 | 1.23×10¹⁸ | 0.3067 | −0.0087 | −0.0088 | 0.1616 | −0.0583 | 0.0990 |
| −0.130 | 2.65×10¹⁸ | 0.6630 | −0.0186 | −0.0191 | 0.3492 | −0.1259 | 0.2140 |
| −0.110 | 5.73×10¹⁸ | 1.4294 | −0.0397 | −0.0415 | 0.7523 | −0.2711 | 0.4608 |
| −0.090 | 1.23×10¹⁹ | 3.0620 | −0.0832 | −0.0906 | 1.6089 | −0.5790 | 0.9845 |
| −0.070 | 2.64×10¹⁹ | 6.4722 | −0.1674 | −0.1984 | 3.3893 | −1.2166 | 2.0694 |
| −0.050 | 5.54×10¹⁹ | 13.3066 | −0.3083 | −0.4372 | 6.9202 | −2.4708 | 4.2057 |

Between those rows, the 1.0×10¹⁷ holes per cm³ of a net doping of 10¹⁷ have this σ/τ, in the same unit:

```
    0.025043    -0.000709    -0.000717
   -0.000709     0.013198    -0.004760
   -0.000717    -0.004760     0.008092
```

Dividing by ne²/mₑ = 0.2818, also in that unit, gives 1/m in 1/mₑ:

```
    0.08887    -0.00252    -0.00254
   -0.00252     0.04684    -0.01689
   -0.00254    -0.01689     0.02871
```

Its principal masses are 11 along [1 0 0], 18 along (0.03, 0.86, −0.52) and over 30 along (0.05, 0.51, 0.86). The conductivity mass of grains side by side is their harmonic mean, 18.2 mₑ. The Fermi level lies 0.215 eV from the edge, inside the gap, where one parabolic band of free electrons would hold 6.18×10¹⁵ per cm³. The density-of-states mass is therefore (1.00×10¹⁷/6.18×10¹⁵)^(2/3) = 6.40 mₑ.

With four different tenths of the k-points left out of the fit, though never the two at the edges, the conductivity mass is 18.54, 18.84, 19.29 and 18.38. Its largest change, 1.0 mₑ, is taken as the error from the sampling.

For electrons at 300 K, BoltzTraP2 returned these densities and conductivities, with σ/τ in 10¹⁶ S/(m s):

| Fermi level into the band (eV) | Electrons per cm³ | xx | xy | xz | yy | yz | zz |
| --- | --- | --- | --- | --- | --- | --- | --- |
| −0.260 | 1.43×10¹⁶ | 0.0152 | −0.0003 | 0.0005 | 0.0014 | −0.0006 | 0.0011 |
| −0.240 | 3.09×10¹⁶ | 0.0329 | −0.0007 | 0.0011 | 0.0031 | −0.0014 | 0.0023 |
| −0.220 | 6.70×10¹⁶ | 0.0713 | −0.0015 | 0.0025 | 0.0068 | −0.0030 | 0.0050 |
| −0.200 | 1.45×10¹⁷ | 0.1545 | −0.0032 | 0.0053 | 0.0146 | −0.0064 | 0.0109 |
| −0.180 | 3.14×10¹⁷ | 0.3348 | −0.0069 | 0.0115 | 0.0317 | −0.0139 | 0.0236 |
| −0.160 | 6.81×10¹⁷ | 0.7253 | −0.0150 | 0.0250 | 0.0686 | −0.0301 | 0.0511 |
| −0.140 | 1.48×10¹⁸ | 1.5701 | −0.0324 | 0.0540 | 0.1485 | −0.0650 | 0.1105 |
| −0.120 | 3.19×10¹⁸ | 3.3933 | −0.0700 | 0.1167 | 0.3206 | −0.1403 | 0.2385 |
| −0.100 | 6.88×10¹⁸ | 7.3091 | −0.1504 | 0.2511 | 0.6887 | −0.3013 | 0.5124 |
| −0.080 | 1.47×10¹⁹ | 15.6301 | −0.3197 | 0.5352 | 1.4644 | −0.6401 | 1.0894 |
| −0.060 | 3.12×10¹⁹ | 32.9220 | −0.6655 | 1.1202 | 3.0481 | −1.3301 | 2.2673 |
| −0.040 | 6.43×10¹⁹ | 67.2611 | −1.3285 | 2.2593 | 6.0822 | −2.6458 | 4.5239 |

Between those rows, the 1.0×10¹⁷ electrons per cm³ of a net doping of 10¹⁷ have this σ/τ, in the same unit:

```
    0.106478    -0.002201     0.003667
   -0.002201     0.010082    -0.004414
    0.003667    -0.004414     0.007501
```

Dividing by ne²/mₑ = 0.2818, also in that unit, gives 1/m in 1/mₑ:

```
    0.37786    -0.00781     0.01301
   -0.00781     0.03578    -0.01566
    0.01301    -0.01566     0.02662
```

Its principal masses are 2.6 along [1 0 0], 21 along (0.04, 0.80, −0.59) and over 30 along (−0.02, 0.59, 0.80). The conductivity mass of grains side by side is their harmonic mean, 6.81 mₑ. The Fermi level lies 0.210 eV from the edge, inside the gap, where one parabolic band of free electrons would hold 7.55×10¹⁵ per cm³. The density-of-states mass is therefore (1.00×10¹⁷/7.55×10¹⁵)^(2/3) = 5.60 mₑ.

With four different tenths of the k-points left out of the fit, though never the two at the edges, the conductivity mass is 6.798, 6.627, 6.777 and 6.774. Its largest change, 0.19 mₑ, is taken as the error from the sampling. BoltzTraP2's four fits and sums, for both carriers, took 12 s on 4 CPUs (AMD EPYC).

Hotter carriers reach further from the edge, where a band is no longer a parabola and other valleys begin:

| Carriers | T (K) | Lightest | Middle | Heaviest | Conductivity mass | Density-of-states mass |
| --- | --- | --- | --- | --- | --- | --- |
| holes | 300 | 11.2 | 17.6 | over 30 | 18.2 | 6.40 |
| holes | 600 | 21.0 | over 30 | over 30 | over 30 | 4.83 |
| holes | 900 | over 30 | over 30 | over 30 | over 30 | 4.05 |
| electrons | 300 | 2.64 | 21.3 | over 30 | 6.81 | 5.60 |
| electrons | 600 | 3.86 | over 30 | over 30 | 10.2 | 4.16 |
| electrons | 900 | 5.14 | over 30 | over 30 | 13.7 | 3.42 |

#### The undoped crystal

A band holds carriers as N = 2(m kT/2πħ²)^(3/2) levels at its edge would, with m the density-of-states mass above. Heat then excites nᵢ = √(N_c N_v) exp(−E_g/2kT) of each kind. The gap is 3.396 + 2.141 = 5.537 eV, with the correction from the dielectric-dependent hybrid of r²SCAN, and is kept at its value for atoms at rest. Hybrids differ in how much exact exchange they mix in, and so in the gap. In the calculation of this polymorph's optics, HSE06 widens it by 4.001 − 3.350 = 0.651 eV. That would multiply nᵢ at 300 K by exp((2.141 − 0.651) eV/2kT), which is about 3.3×10¹², and shows how uncertain nᵢ is.

| T (K) | N_c (per cm³) | N_v (per cm³) | E_g/2kT | nᵢ (per cm³) | Fermi level above the valence top (eV) |
| --- | --- | --- | --- | --- | --- |
| 300 | 3.32×10²⁰ | 4.06×10²⁰ | 107.09 | 1.14×10⁻²⁶ | 2.771 |
| 600 | 6.03×10²⁰ | 7.53×10²⁰ | 53.55 | 0.00375 | 2.774 |
| 900 | 8.23×10²⁰ | 1.06×10²¹ | 35.70 | 2.94×10⁵ | 2.779 |

### Ordering F1-176

#### The bands

The cell, in Å, is the one relaxed in r²SCAN+rVV10, with 54 atoms. Tensors below are in its Cartesian frame, directions in square brackets are the nearest short multiples of its vectors, within 8°, and k-points are fractions of its reciprocal vectors.

```
   11.5273    -0.0533     0.1562
    0.0188    12.5632    -0.0003
    4.4267     5.6505    10.7793
```

The density was found in r²SCAN without spin–orbit coupling, in VASP, with plane waves to 500 eV on a 3×3×3 mesh. rVV10, which serves the forces, is left out.

VASP printed these iterations, with the energy, its change and the residuals:

```
       N       E                     dE             d eps       ncg     rms          rms(c)
DAV:   1    -0.107453186886E+04   -0.10745E+04   -0.29489E+01 15015   0.436E+01    0.375E+01
DAV:   2    -0.107319359328E+04    0.13383E+01   -0.60415E+00 15030   0.156E+01    0.253E+01
DAV:   3    -0.107279430667E+04    0.39929E+00   -0.42917E+00 15720   0.125E+01    0.515E+00
DAV:   4    -0.107267269125E+04    0.12162E+00   -0.10255E+00 14910   0.754E+00    0.455E+00
DAV:   5    -0.107264627640E+04    0.26415E-01   -0.28551E-01 15930   0.190E+00    0.211E+00
DAV:   6    -0.107264626910E+04    0.73023E-05   -0.49537E-02 15675   0.152E+00    0.753E-01
DAV:   7    -0.107263933172E+04    0.69374E-02   -0.20063E-02 14760   0.432E-01    0.851E-01
DAV:   8    -0.107263160622E+04    0.77255E-02   -0.11411E-02 15195   0.717E-01    0.485E-01
DAV:   9    -0.107263114346E+04    0.46276E-03   -0.71036E-03 15810   0.249E-01    0.430E-01
DAV:  10    -0.107263091372E+04    0.22974E-03   -0.11871E-03 12900   0.134E-01    0.235E-01
DAV:  11    -0.107263053002E+04    0.38370E-03   -0.87496E-04 10935   0.192E-01    0.130E-01
DAV:  12    -0.107263055112E+04   -0.21101E-04   -0.10611E-03 10830   0.913E-02    0.998E-02
DAV:  13    -0.107263056249E+04   -0.11371E-04   -0.83239E-05  6300   0.582E-02    0.790E-02
DAV:  14    -0.107263056965E+04   -0.71549E-05   -0.46703E-05  5745   0.500E-02
   1 F= -.10726306E+04 E0= -.10726306E+04  d E =-.130927-104
```

Transport needs the bands' slopes within a few kT of each edge, which a uniform mesh smooths over where a valley is narrow. So the levels were found on a 4×4×4 mesh. No band bends sharply enough near an edge to need a finer spacing there. The mesh has 36 distinct k-points. 32 valence and 7 conduction bands come within 1.2 eV of the edges, and BoltzTraP2 fitted each by a Fourier series that reaches 82 Å in real space.

These are the levels in eV that VASP returned at those k-points, beginning with the nearest to either edge. V1 is the highest valence level and C1 the lowest conduction level.

| k | V3 | V2 | V1 | C1 | C2 | C3 |
| --- | --- | --- | --- | --- | --- | --- |
| (0.5, 0.5, 0.5) | 0.2002 | 0.2793 | 0.3007 | 3.7443 | 3.9124 | 4.4194 |
| (0.5, 0.25, 0.25) | 0.2071 | 0.2540 | 0.3277 | 3.7462 | 3.9216 | 4.3563 |
| (0, 0, 0.5) | 0.1962 | 0.2547 | 0.3597 | 3.8834 | 4.0507 | 4.3373 |
| (0, 0.25, −0.25) | 0.2023 | 0.2471 | 0.3568 | 3.8789 | 4.0552 | 4.3360 |
| (0.5, 0, 0) | 0.2179 | 0.2358 | 0.3435 | 3.7501 | 3.9267 | 4.3045 |
| (0.5, 0.5, 0.25) | 0.2094 | 0.2667 | 0.3071 | 3.7519 | 3.9309 | 4.3943 |
| (0.25, 0.25, −0.25) | 0.2032 | 0.2500 | 0.3544 | 3.8135 | 4.0038 | 4.3373 |
| (0.25, 0, 0.5) | 0.2080 | 0.2597 | 0.3541 | 3.8143 | 3.9878 | 4.3382 |
| (0, 0.5, 0) | 0.2067 | 0.2436 | 0.3532 | 3.8751 | 4.0590 | 4.3412 |
| (0.5, 0.25, 0) | 0.2146 | 0.2556 | 0.3237 | 3.7541 | 3.9393 | 4.3286 |
| (0.5, 0.25, 0.5) | 0.2084 | 0.2903 | 0.3095 | 3.7549 | 3.9152 | 4.3829 |
| (0.25, 0.25, 0) | 0.2059 | 0.2370 | 0.3495 | 3.8015 | 4.0059 | 4.3225 |
| (0.5, 0, 0.25) | 0.2110 | 0.2747 | 0.3313 | 3.7578 | 3.9224 | 4.3147 |
| (0.25, 0, −0.25) | 0.1993 | 0.2508 | 0.3485 | 3.8104 | 3.9900 | 4.3201 |
| (0.5, 0.5, 0) | 0.2199 | 0.2641 | 0.3043 | 3.7588 | 3.9498 | 4.3570 |
| (0, 0, 0.25) | 0.1903 | 0.2479 | 0.3469 | 3.8702 | 4.0629 | 4.3077 |
| (0.5, 0.25, −0.25) | 0.2175 | 0.2802 | 0.3133 | 3.7630 | 3.9333 | 4.3482 |
| (0, 0.25, 0) | 0.1935 | 0.2462 | 0.3415 | 3.8663 | 4.0685 | 4.3182 |
| (0.25, 0.25, 0.5) | 0.2028 | 0.2594 | 0.3410 | 3.7978 | 3.9928 | 4.3725 |
| (0.5, 0, 0.5) | 0.2188 | 0.2925 | 0.3223 | 3.7662 | 3.9182 | 4.3392 |
| (0, 0.25, 0.5) | 0.1936 | 0.2562 | 0.3389 | 3.8604 | 4.0487 | 4.3695 |
| (0.25, 0, 0.25) | 0.2067 | 0.2578 | 0.3379 | 3.8001 | 4.0007 | 4.3064 |
| (0.25, 0.5, 0) | 0.2115 | 0.2421 | 0.3373 | 3.8035 | 4.0177 | 4.3437 |
| (0.25, −0.25, 0.25) | 0.2146 | 0.2536 | 0.3365 | 3.8045 | 4.0007 | 4.3386 |
| (0, 0.5, 0.25) | 0.1982 | 0.2535 | 0.3332 | 3.8563 | 4.0530 | 4.3764 |
| (0.25, 0, 0) | 0.2085 | 0.2406 | 0.3317 | 3.7960 | 4.0035 | 4.3057 |
| (0.25, 0.25, 0.25) | 0.2024 | 0.2549 | 0.3312 | 3.7854 | 3.9955 | 4.3485 |
| (0, 0, 0) | 0.1882 | 0.2412 | 0.3287 | 3.8575 | 4.0741 | 4.3000 |
| (0.25, −0.25, 0.5) | 0.2054 | 0.2648 | 0.3269 | 3.7982 | 3.9807 | 4.3866 |
| (0.25, 0.5, 0.25) | 0.2070 | 0.2597 | 0.3262 | 3.7898 | 3.9946 | 4.3851 |
| (0.25, 0.5, 0.5) | 0.2021 | 0.2635 | 0.3088 | 3.7827 | 3.9863 | 4.4094 |
| (0, 0.25, 0.25) | 0.1882 | 0.2494 | 0.3217 | 3.8477 | 4.0625 | 4.3508 |
| (0.25, 0.5, −0.25) | 0.2021 | 0.2586 | 0.3169 | 3.7953 | 4.0099 | 4.3777 |
| (0.25, −0.25, −0.25) | 0.2053 | 0.2504 | 0.3107 | 3.7912 | 3.9984 | 4.3642 |
| (0, 0.5, 0.5) | 0.1905 | 0.2544 | 0.3150 | 3.8396 | 4.0473 | 4.3835 |
| (0.25, −0.25, 0) | 0.2058 | 0.2645 | 0.3087 | 3.7977 | 4.0183 | 4.3209 |

BoltzTraP2 returned 0.3626 eV for the valence band's top and 3.7441 eV for the conduction band's bottom. Their difference is a gap of 3.382 eV, against 3.349 eV in the run that relaxed the cell, which had rVV10 and other settings. A semilocal gap is too narrow, and a hybrid functional widens it by mixing in exact exchange. In separate runs in our DFT code, the dielectric-dependent hybrid of r²SCAN made this state's gap 2.170 eV wider than r²SCAN did, so for transport the two sides were moved that much further apart. That matters only for carriers that heat excites across it, and leaves the masses as they are.

A series can swing between its points, so 40 further k-points beside the edges were calculated and kept out of the fit:

| k | V1 calculated | V1 fitted | C1 calculated | C1 fitted |
| --- | --- | --- | --- | --- |
| (−0.007, 0.011, −0.482) | 0.3596 | 0.3597 | 3.8833 | 3.8833 |
| (0.039, −0.028, −0.487) | 0.3588 | 0.3589 | 3.8803 | 3.8805 |
| (0.024, 0.071, 0.452) | 0.3560 | 0.3565 | 3.8772 | 3.8769 |
| (0.102, −0.057, 0.412) | 0.3582 | 0.3589 | 3.8644 | 3.8657 |
| (−0.007, 0.261, −0.232) | 0.3564 | 0.3564 | 3.8783 | 3.8784 |
| (0.039, 0.222, −0.237) | 0.3588 | 0.3592 | 3.8795 | 3.8784 |
| (0.024, 0.321, −0.298) | 0.3499 | 0.3499 | 3.8707 | 3.8697 |
| (0.102, 0.193, −0.338) | 0.3593 | 0.3608 | 3.8668 | 3.8654 |
| (−0.007, −0.489, 0.018) | 0.3531 | 0.3532 | 3.8751 | 3.8750 |
| (0.039, 0.472, 0.013) | 0.3528 | 0.3529 | 3.8719 | 3.8721 |
| (0.024, −0.429, −0.048) | 0.3480 | 0.3478 | 3.8702 | 3.8696 |
| (0.102, 0.443, −0.088) | 0.3514 | 0.3520 | 3.8589 | 3.8583 |
| (0.243, 0.011, −0.482) | 0.3552 | 0.3556 | 3.8175 | 3.8175 |
| (0.289, −0.028, −0.487) | 0.3494 | 0.3480 | 3.8011 | 3.8007 |
| (0.274, 0.071, 0.452) | 0.3498 | 0.3489 | 3.8012 | 3.8013 |
| (0.352, −0.057, 0.412) | 0.3367 | 0.3336 | 3.7815 | 3.7809 |
| (0.243, 0.261, −0.232) | 0.3547 | 0.3548 | 3.8158 | 3.8158 |
| (0.289, 0.222, −0.237) | 0.3531 | 0.3518 | 3.8010 | 3.8011 |
| (0.274, 0.321, −0.298) | 0.3423 | 0.3399 | 3.7988 | 3.7990 |
| (0.352, 0.193, −0.338) | 0.3436 | 0.3389 | 3.7830 | 3.7831 |
| (0.493, 0.011, 0.018) | 0.3434 | 0.3434 | 3.7501 | 3.7501 |
| (−0.461, −0.028, 0.013) | 0.3438 | 0.3437 | 3.7516 | 3.7516 |
| (−0.476, 0.071, −0.048) | 0.3378 | 0.3373 | 3.7520 | 3.7520 |
| (−0.398, −0.057, −0.088) | 0.3394 | 0.3394 | 3.7568 | 3.7569 |
| (0.493, 0.261, 0.018) | 0.3247 | 0.3245 | 3.7536 | 3.7536 |
| (−0.461, 0.222, 0.013) | 0.3210 | 0.3220 | 3.7538 | 3.7536 |
| (−0.476, 0.321, −0.048) | 0.3069 | 0.3105 | 3.7584 | 3.7582 |
| (−0.398, 0.193, −0.088) | 0.3050 | 0.3134 | 3.7637 | 3.7633 |
| (0.493, 0.261, 0.268) | 0.3263 | 0.3260 | 3.7459 | 3.7459 |
| (−0.461, 0.222, 0.263) | 0.3279 | 0.3278 | 3.7491 | 3.7488 |
| (−0.476, 0.321, 0.202) | 0.3198 | 0.3196 | 3.7480 | 3.7477 |
| (−0.398, 0.193, 0.162) | 0.3262 | 0.3254 | 3.7568 | 3.7563 |
| (0.493, −0.489, 0.268) | 0.3067 | 0.3067 | 3.7516 | 3.7515 |
| (−0.461, 0.472, 0.263) | 0.3064 | 0.3064 | 3.7516 | 3.7515 |
| (−0.476, −0.429, 0.202) | 0.3063 | 0.3065 | 3.7582 | 3.7581 |
| (−0.398, 0.443, 0.162) | 0.3006 | 0.3057 | 3.7613 | 3.7611 |
| (0.493, −0.489, −0.482) | 0.3010 | 0.3008 | 3.7444 | 3.7443 |
| (−0.461, 0.472, −0.487) | 0.3001 | 0.3012 | 3.7455 | 3.7453 |
| (−0.476, −0.429, 0.452) | 0.3017 | 0.3015 | 3.7472 | 3.7469 |
| (−0.398, 0.443, 0.412) | 0.3052 | 0.3037 | 3.7522 | 3.7514 |

Over all the bands, weighted by how near each level is to its edge, the root mean square miss is 1.5 meV. The series overshoots the calculated edges by 3 meV at most.

#### Valleys and band edges

A valley is a minimum of a band's distance from the gap. Minima with a barrier of under 15 meV between them count as one valley, which is placed at a point of symmetry if it holds one, and its depth is that of its lowest point. These lie within 0.3 eV of their edge. Copies are those that symmetry makes, less any that are joined in that way, and more copies or bands hold more carriers at the same energy.

| Carriers | k | Depth (eV) | Copies | Bands |
| --- | --- | --- | --- | --- |
| holes | (0, 0, 0.5) | 0.000 | 1 | 1 |
| holes | (0.5, 0, 0.5) | 0.070 | 1 | 1 |
| holes | (0.5, 0.5, 0) | 0.143 | 1 | 1 |
| holes | (0.5, 0.5, 0.5) | 0.247 | 1 | 1 |
| electrons | (0.5, 0.5, 0.5) | 0.000 | 1 | 1 |
| electrons | (0.5, 0.5, 0.5) | 0.168 | 1 | 1 |

The highest valence band is 0.06 eV wide among the calculated points, and the lowest conduction band 0.14 eV.

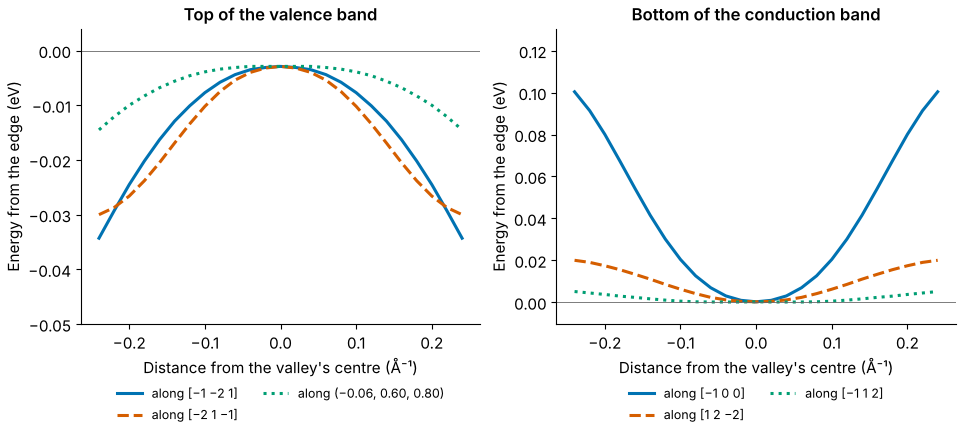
The interpolated bands of ordering F1-176 of Cs5K5Rb6Tl5Au6Cl18F9 (F1) near each edge, in r²SCAN, along the three principal axes of that side's conductivity. Thick lines are the band at the edge, and thin ones any of the next three that come into view. The two panels have their own scales.

The band at the holes' edge, in eV from that edge, through k = (0, 0, 0.5):

| Distance (Å⁻¹) | Along [−1 −2 1] | Along [−2 1 −1] | Along (−0.06, 0.60, 0.80) |
| --- | --- | --- | --- |
| −0.24 | −0.0343 | −0.0300 | −0.0145 |
| −0.22 | −0.0293 | −0.0287 | −0.0121 |
| −0.20 | −0.0245 | −0.0266 | −0.0100 |
| −0.18 | −0.0202 | −0.0238 | −0.0083 |
| −0.16 | −0.0163 | −0.0205 | −0.0068 |
| −0.14 | −0.0129 | −0.0169 | −0.0056 |
| −0.12 | −0.0101 | −0.0134 | −0.0046 |
| −0.10 | −0.0077 | −0.0102 | −0.0039 |
| −0.08 | −0.0058 | −0.0075 | −0.0034 |
| −0.06 | −0.0044 | −0.0054 | −0.0031 |
| −0.04 | −0.0035 | −0.0040 | −0.0029 |
| −0.02 | −0.0031 | −0.0032 | −0.0029 |
| 0.00 | −0.0029 | −0.0029 | −0.0029 |
| 0.02 | −0.0031 | −0.0032 | −0.0029 |
| 0.04 | −0.0035 | −0.0040 | −0.0029 |
| 0.06 | −0.0044 | −0.0054 | −0.0031 |
| 0.08 | −0.0058 | −0.0075 | −0.0034 |
| 0.10 | −0.0077 | −0.0102 | −0.0039 |
| 0.12 | −0.0101 | −0.0134 | −0.0046 |
| 0.14 | −0.0129 | −0.0169 | −0.0056 |
| 0.16 | −0.0163 | −0.0205 | −0.0068 |
| 0.18 | −0.0202 | −0.0238 | −0.0083 |
| 0.20 | −0.0245 | −0.0266 | −0.0100 |
| 0.22 | −0.0293 | −0.0287 | −0.0121 |
| 0.24 | −0.0343 | −0.0300 | −0.0145 |

Its rise is its mean move away from the gap at ±0.04 Å⁻¹, and a parabola has m/mₑ = 3.81 eV Å² × k² over that rise. These masses are the fitted series' at this one point, and the next section's average over all the warm carriers. A rise that is smaller than the fit's miss of 1.5 meV gives only a rough one.

| Along | Rise (meV) | Mass (mₑ) |
| --- | --- | --- |
| [−1 −2 1] | 0.60 | 10 |
| [−2 1 −1] | 1.10 | 5.5 |
| (−0.06, 0.60, 0.80) | 0.00 | flat |

The band at the electrons' edge, in eV from that edge, through k = (0.5, 0.5, 0.5):

| Distance (Å⁻¹) | Along [−1 0 0] | Along [1 2 −2] | Along [−1 1 2] |
| --- | --- | --- | --- |
| −0.24 | 0.1004 | 0.0200 | 0.0051 |
| −0.22 | 0.0914 | 0.0190 | 0.0044 |
| −0.20 | 0.0801 | 0.0174 | 0.0037 |
| −0.18 | 0.0673 | 0.0155 | 0.0029 |
| −0.16 | 0.0542 | 0.0133 | 0.0023 |
| −0.14 | 0.0415 | 0.0110 | 0.0016 |
| −0.12 | 0.0301 | 0.0085 | 0.0010 |
| −0.10 | 0.0204 | 0.0062 | 0.0005 |
| −0.08 | 0.0126 | 0.0041 | 0.0002 |
| −0.06 | 0.0069 | 0.0023 | 0.0001 |
| −0.04 | 0.0030 | 0.0011 | 0.0001 |
| −0.02 | 0.0009 | 0.0004 | 0.0001 |
| 0.00 | 0.0002 | 0.0002 | 0.0002 |
| 0.02 | 0.0009 | 0.0004 | 0.0001 |
| 0.04 | 0.0030 | 0.0011 | 0.0001 |
| 0.06 | 0.0069 | 0.0023 | 0.0001 |
| 0.08 | 0.0126 | 0.0041 | 0.0002 |
| 0.10 | 0.0204 | 0.0062 | 0.0005 |
| 0.12 | 0.0301 | 0.0085 | 0.0010 |
| 0.14 | 0.0415 | 0.0110 | 0.0016 |
| 0.16 | 0.0542 | 0.0133 | 0.0023 |
| 0.18 | 0.0673 | 0.0155 | 0.0029 |
| 0.20 | 0.0801 | 0.0174 | 0.0037 |
| 0.22 | 0.0914 | 0.0190 | 0.0044 |
| 0.24 | 0.1004 | 0.0200 | 0.0051 |

Its rises and masses are found in the same way. A rise that is smaller than the fit's miss gives only a rough mass.

| Along | Rise (meV) | Mass (mₑ) |
| --- | --- | --- |
| [−1 0 0] | 2.80 | 2.2 |
| [1 2 −2] | 0.90 | 6.8 |
| [−1 1 2] | −0.10 | flat |

#### Effective masses

The mass that counts for conduction averages over every valley and band that the carriers occupy. With one time τ between collisions, σ = ne²τ/m, so the calculated σ/τ and n give the tensor 1/m without any knowledge of τ.

For holes at 300 K, BoltzTraP2 returned these densities and conductivities, with σ/τ in 10¹⁶ S/(m s):

| Fermi level into the band (eV) | Holes per cm³ | xx | xy | xz | yy | yz | zz |
| --- | --- | --- | --- | --- | --- | --- | --- |
| −0.270 | 1.38×10¹⁶ | 0.0034 | 0.0003 | −0.0001 | 0.0030 | −0.0012 | 0.0023 |
| −0.250 | 3.00×10¹⁶ | 0.0074 | 0.0006 | −0.0001 | 0.0066 | −0.0026 | 0.0050 |
| −0.230 | 6.50×10¹⁶ | 0.0159 | 0.0013 | −0.0003 | 0.0143 | −0.0057 | 0.0108 |
| −0.210 | 1.41×10¹⁷ | 0.0345 | 0.0029 | −0.0006 | 0.0310 | −0.0124 | 0.0233 |
| −0.190 | 3.05×10¹⁷ | 0.0748 | 0.0063 | −0.0013 | 0.0671 | −0.0268 | 0.0506 |
| −0.170 | 6.62×10¹⁷ | 0.1622 | 0.0136 | −0.0029 | 0.1454 | −0.0581 | 0.1096 |
| −0.150 | 1.43×10¹⁸ | 0.3511 | 0.0296 | −0.0063 | 0.3149 | −0.1258 | 0.2372 |
| −0.130 | 3.10×10¹⁸ | 0.7590 | 0.0641 | −0.0138 | 0.6807 | −0.2717 | 0.5127 |
| −0.110 | 6.70×10¹⁸ | 1.6358 | 0.1390 | −0.0301 | 1.4669 | −0.5849 | 1.1045 |
| −0.090 | 1.44×10¹⁹ | 3.5026 | 0.3016 | −0.0661 | 3.1401 | −1.2487 | 2.3623 |
| −0.070 | 3.08×10¹⁹ | 7.3966 | 0.6547 | −0.1466 | 6.6276 | −2.6206 | 4.9766 |
| −0.050 | 6.46×10¹⁹ | 15.1810 | 1.4180 | −0.3298 | 13.5868 | −5.3086 | 10.1630 |

Between those rows, the 1.0×10¹⁷ holes per cm³ of a net doping of 10¹⁷ have this σ/τ, in the same unit:

```
    0.024509     0.002059    -0.000441
    0.002059     0.021983    -0.008785
   -0.000441    -0.008785     0.016565
```

Dividing by ne²/mₑ = 0.2818, also in that unit, gives 1/m in 1/mₑ:

```
    0.08698     0.00731    -0.00157
    0.00731     0.07801    -0.03117
   -0.00157    -0.03117     0.05878
```

Its principal masses are 9.6 along [1 2 −1], 12 along [2 −1 1] and 28 along (−0.06, 0.60, 0.80). The conductivity mass of grains side by side is their harmonic mean, 13.4 mₑ. The Fermi level lies 0.219 eV from the edge, inside the gap, where one parabolic band of free electrons would hold 5.28×10¹⁵ per cm³. The density-of-states mass is therefore (1.00×10¹⁷/5.28×10¹⁵)^(2/3) = 7.10 mₑ.

With four different tenths of the k-points left out of the fit, though never the two at the edges, the conductivity mass is 13.51, 14.28, 13.94 and 13.61. Its largest change, 0.87 mₑ, is taken as the error from the sampling.

For electrons at 300 K, BoltzTraP2 returned these densities and conductivities, with σ/τ in 10¹⁶ S/(m s):

| Fermi level into the band (eV) | Electrons per cm³ | xx | xy | xz | yy | yz | zz |
| --- | --- | --- | --- | --- | --- | --- | --- |
| −0.260 | 1.31×10¹⁶ | 0.0206 | −0.0003 | 0.0007 | 0.0006 | −0.0005 | 0.0009 |
| −0.240 | 2.85×10¹⁶ | 0.0447 | −0.0006 | 0.0015 | 0.0014 | −0.0011 | 0.0019 |
| −0.220 | 6.17×10¹⁶ | 0.0968 | −0.0014 | 0.0032 | 0.0030 | −0.0023 | 0.0041 |
| −0.200 | 1.34×10¹⁷ | 0.2099 | −0.0031 | 0.0070 | 0.0065 | −0.0050 | 0.0090 |
| −0.180 | 2.90×10¹⁷ | 0.4548 | −0.0066 | 0.0152 | 0.0140 | −0.0109 | 0.0194 |
| −0.160 | 6.28×10¹⁷ | 0.9852 | −0.0143 | 0.0329 | 0.0303 | −0.0235 | 0.0421 |
| −0.140 | 1.36×10¹⁸ | 2.1327 | −0.0310 | 0.0712 | 0.0655 | −0.0509 | 0.0911 |
| −0.120 | 2.94×10¹⁸ | 4.6094 | −0.0669 | 0.1537 | 0.1414 | −0.1098 | 0.1965 |
| −0.100 | 6.33×10¹⁸ | 9.9286 | −0.1437 | 0.3306 | 0.3036 | −0.2356 | 0.4219 |
| −0.080 | 1.36×10¹⁹ | 21.2330 | −0.3056 | 0.7045 | 0.6452 | −0.5000 | 0.8960 |
| −0.060 | 2.87×10¹⁹ | 44.7310 | −0.6366 | 1.4733 | 1.3418 | −1.0364 | 1.8604 |
| −0.040 | 5.90×10¹⁹ | 91.4334 | −1.2724 | 2.9679 | 2.6735 | −2.0513 | 3.6947 |

Between those rows, the 1.0×10¹⁷ electrons per cm³ of a net doping of 10¹⁷ have this σ/τ, in the same unit:

```
    0.156929    -0.002282     0.005241
   -0.002282     0.004824    -0.003749
    0.005241    -0.003749     0.006709
```

Dividing by ne²/mₑ = 0.2818, also in that unit, gives 1/m in 1/mₑ:

```
    0.55689    -0.00810     0.01860
   -0.00810     0.01712    -0.01331
    0.01860    -0.01331     0.02381
```

Its principal masses are 1.8 along [1 0 0], 30 along [−1 −2 2] and over 30 along [−1 1 2]. The conductivity mass of grains side by side is their harmonic mean, 5.02 mₑ. The Fermi level lies 0.208 eV from the edge, inside the gap, where one parabolic band of free electrons would hold 8.19×10¹⁵ per cm³. The density-of-states mass is therefore (1.00×10¹⁷/8.19×10¹⁵)^(2/3) = 5.30 mₑ.

With four different tenths of the k-points left out of the fit, though never the two at the edges, the conductivity mass is 5.001, 4.905, 4.977 and 4.995. Its largest change, 0.11 mₑ, is taken as the error from the sampling. BoltzTraP2's four fits and sums, for both carriers, took 9 s on 4 CPUs (AMD EPYC).

Hotter carriers reach further from the edge, where a band is no longer a parabola and other valleys begin:

| Carriers | T (K) | Lightest | Middle | Heaviest | Conductivity mass | Density-of-states mass |
| --- | --- | --- | --- | --- | --- | --- |
| holes | 300 | 9.63 | 11.9 | 28.1 | 13.4 | 7.10 |
| holes | 600 | 20.6 | 25.4 | over 30 | 28.0 | 5.71 |
| holes | 900 | over 30 | over 30 | over 30 | over 30 | 4.95 |
| electrons | 300 | 1.79 | 29.9 | over 30 | 5.02 | 5.30 |
| electrons | 600 | 2.47 | over 30 | over 30 | 6.98 | 3.87 |
| electrons | 900 | 3.22 | over 30 | over 30 | 9.12 | 3.16 |

#### Polarons

A carrier in a polar crystal polarises the ions round it, and drags that cloud along. The coupling comes from the gap between the electronic permittivity ε∞ and the static one ε₀, which were calculated with the infrared response:

```
    2.901     0.024     0.031
    0.024     2.885    -0.007
    0.031    -0.007     2.866
```

```
    8.370     0.512    -0.299
    0.512     7.153     0.206
   -0.299     0.206     6.407
```

For long waves along x, y and z the longitudinal modes are the zeros of ε(ω), and each contributes a part of 1/ε∞ − 1/ε₀, here divided by three for the mean over the directions. The strongest are:

| Wave along | Energy (meV) | Frequency (THz) | Part of 1/ε∞ − 1/ε₀ |
| --- | --- | --- | --- |
| z | 32.4 | 7.83 | 0.0141 |
| x | 24.4 | 5.91 | 0.0058 |
| y | 34.5 | 8.35 | 0.0051 |
| y | 24.2 | 5.85 | 0.0051 |
| x | 22.0 | 5.33 | 0.0048 |
| z | 24.2 | 5.86 | 0.0044 |
| z | 44.0 | 10.63 | 0.0037 |
| z | 34.3 | 8.28 | 0.0035 |
| y | 28.1 | 6.79 | 0.0034 |
| x | 31.2 | 7.55 | 0.0033 |
| y | 2.6 | 0.63 | 0.0032 |
| y | 2.0 | 0.47 | 0.0030 |
| x | 16.2 | 3.91 | 0.0027 |
| x | 28.7 | 6.93 | 0.0027 |
| z | 19.8 | 4.79 | 0.0027 |
| y | 43.9 | 10.61 | 0.0026 |
| x | 10.9 | 2.63 | 0.0023 |
| x | 21.6 | 5.23 | 0.0022 |
| y | 25.8 | 6.23 | 0.0022 |
| y | 29.2 | 7.06 | 0.0021 |
| y | 31.1 | 7.53 | 0.0021 |
| x | 37.3 | 9.02 | 0.0020 |
| y | 22.0 | 5.33 | 0.0020 |
| z | 2.4 | 0.58 | 0.0019 |
| z | 33.7 | 8.15 | 0.0019 |
| x | 11.9 | 2.87 | 0.0019 |
| x | 4.2 | 1.01 | 0.0019 |
| x | 38.0 | 9.18 | 0.0016 |
| y | 21.7 | 5.25 | 0.0016 |
| x | 3.8 | 0.93 | 0.0016 |

All of them add up to 0.2083. They are replaced by the one phonon that a slow carrier would absorb as often, which is 13.8 meV at 300 K.

For holes, with their conductivity mass at 300 K, Fröhlich's coupling is α = (1/ε∞ − 1/ε₀) √(m Ry/ħω) = 0.2083 × √(13.4 × 13.606/0.0138) = 23.94. Feynman's model ties the carrier by a spring to a second particle that stands for the cloud, and chooses its two frequencies v and w, in units of ω, to make the energy least. At 0 K they are 79.33 and 1.03, which binds the polaron by 879 meV. At 300 K the free energy is least for 86.39 and 2.92. The length √(ħ/mω) is 6.4 Å, so the radius is 6.4 × √(3v/(2(v² − w²))) = 0.85 Å. That is under 5 Å, no more than a few bonds, so the continuum fails: its binding isn't to be believed, and its mass and mobility aren't given. Such a carrier is likely to trap itself on one site and move by hopping.

For electrons, with their conductivity mass at 300 K, Fröhlich's coupling is α = (1/ε∞ − 1/ε₀) √(m Ry/ħω) = 0.2083 × √(5.02 × 13.606/0.0138) = 14.65. Feynman's model ties the carrier by a spring to a second particle that stands for the cloud, and chooses its two frequencies v and w, in units of ω, to make the energy least. At 0 K they are 28.61 and 1.08, which binds the polaron by 354 meV. At 300 K the free energy is least for 37.20 and 5.05. The length √(ħ/mω) is 10.5 Å, so the radius is 10.5 × √(3v/(2(v² − w²))) = 2.1 Å. That is under 5 Å, no more than a few bonds, so the continuum fails: its binding isn't to be believed, and its mass and mobility aren't given. Such a carrier is likely to trap itself on one site and move by hopping.

| Carriers | T (K) | Phonon (meV) | α | v | w | Radius (Å) |
| --- | --- | --- | --- | --- | --- | --- |
| holes | 300 | 13.8 | 23.94 | 86.39 | 2.92 | 0.85 |
| holes | 600 | 13.7 | 24.02 | 94.19 | 8.30 | 0.82 |
| holes | 900 | 13.6 | 24.11 | 103.95 | 15.87 | 0.79 |
| electrons | 300 | 13.8 | 14.65 | 37.20 | 5.05 | 2.1 |
| electrons | 600 | 13.7 | 14.69 | 48.51 | 14.14 | 1.9 |
| electrons | 900 | 13.6 | 14.75 | 61.79 | 24.65 | 1.8 |

The model takes one round, parabolic band, with its mass at 300 K in every row, and one phonon, and leaves out the short-range pull of the lattice, which can trap a carrier even where the radius is large.

#### The undoped crystal, and its dopants

A band holds carriers as N = 2(m kT/2πħ²)^(3/2) levels at its edge would, with m the density-of-states mass above. Heat then excites nᵢ = √(N_c N_v) exp(−E_g/2kT) of each kind. The gap is 3.382 + 2.170 = 5.552 eV, with the correction from the dielectric-dependent hybrid of r²SCAN, and is kept at its value for atoms at rest. Hybrids differ in how much exact exchange they mix in, and so in the gap. In the calculation of this polymorph's optics, HSE06 widens it by 4.001 − 3.350 = 0.651 eV. That would multiply nᵢ at 300 K by exp((2.170 − 0.651) eV/2kT), which is about 5.7×10¹², and shows how uncertain nᵢ is.

| T (K) | N_c (per cm³) | N_v (per cm³) | E_g/2kT | nᵢ (per cm³) | Fermi level above the valence top (eV) |
| --- | --- | --- | --- | --- | --- |
| 300 | 3.06×10²⁰ | 4.75×10²⁰ | 107.37 | 8.93×10⁻²⁷ | 2.781 |
| 600 | 5.40×10²⁰ | 9.69×10²⁰ | 53.69 | 0.00350 | 2.791 |
| 900 | 7.34×10²⁰ | 1.44×10²¹ | 35.79 | 2.94×10⁵ | 2.802 |

A singly charged acceptor that kept the band's shape would hold one of its holes as a hydrogen atom does. With the mean static permittivity of 7.310, it is bound by 13.606 eV × 13.4/7.310² = 3410 meV, at a radius of 0.529 Å × 7.310/13.4 = 0.29 Å. That is under 5 Å, too small for this picture, so the real level depends on the dopant and is likely to be deep.

A singly charged donor that kept the band's shape would hold one of its electrons as a hydrogen atom does. With the mean static permittivity of 7.310, it is bound by 13.606 eV × 5.02/7.310² = 1280 meV, at a radius of 0.529 Å × 7.310/5.02 = 0.77 Å. That is under 5 Å, too small for this picture, so the real level depends on the dopant and is likely to be deep.

### The polymorph's means

Each ordering counts by the share that it stands for at 300 K, among those that have the value.

| Ordering | Share | Holes' mass | Electrons' mass |
| --- | --- | --- | --- |
| F1-1 | 0.066 | 18.2 | 6.81 |
| F1-176 | 0.930 | 13.4 | 5.02 |
| Mean | 0.996 | 13.7 | 5.14 |

#### Limits

A mass's error bar is its largest change when a tenth of the k-points is left out of the fit. That covers the sampling alone, and not the functional or the model. Spin–orbit coupling is left out of F1-1 and F1-176, though heavy elements make up much of a band edge in the run that relaxed the cell, so that side's mass is uncertain. No Boltzmann mobility of F1-1 is given for holes. The holes' conductivity mass is over 3 electron masses, so they would go only about an atomic spacing between collisions, and band transport doesn't describe them. No Boltzmann mobility of F1-1 is given for electrons. The electrons' conductivity mass is over 3 electron masses, so they would go only about an atomic spacing between collisions, and band transport doesn't describe them. Whether the crystal can be doped is a question for its defects.

## The gap against temperature of Cs5K5Rb6Tl5Au6Cl18F9 in polymorph F1

Structure: F1-176 (P1), 54 atoms, which stands for 93% of the polymorph's weight at 300 K; these results are for that ordering alone

Atoms move even at 0 K, and that moves the band edges. The shift is found here by freezing the motion. In a supercell every phonon is given its root mean square amplitude at a temperature, with a random sign, and DFT gives the levels of that one arrangement. Each pattern of signs is calculated forward and reversed, which cancels every term that is odd in the displacements, and several patterns show how much is left of the cross terms between modes. The same signs serve at every temperature. Freezing the atoms is sound between levels that lie far more than a phonon's energy apart, and is rough for closer ones.

The levels are from VASP with r²SCAN+rVV10 at a cutoff of 500 eV. The density is summed at the one wave vector (¼, ¼, ¼) of the supercell, which can split degenerate levels a little, and the wave vectors of the band edges are added with no weight. The weighted point alone sets the Fermi level, so the occupations that VASP prints at the others mean nothing, and the edges are found by counting bands. Only differences from the same supercell at rest are used. A single edge's shift is measured from the cell's mean electrostatic potential, and only the gap's is free of that reference.

### The supercells and their phonons

A displaced supercell samples only the phonons whose waves fit it, so it should be wide in every direction. Among the multiples of the cell of its size, the roundest was taken. There is no smaller one to check it against.

| Supercell | Atoms | Rows, in the cell's vectors | Lengths (Å) | Volume (Å³) |
| --- | --- | --- | --- | --- |
| Main | 54 | 1 0 0; 0 1 0; 0 0 1 | 11.53, 12.56, 12.95 | 1552 |

The phonons come from PET-MAD, a potential learned from r²SCAN, which is the one meant here unless another is named, by displacements of 0.02 Å at DFT's lattice. Its atoms were first relaxed, and moved by at most 0.061 Å. The modes are then laid on DFT's own positions. The main supercell has 159 modes besides the translations, all real. Their frequencies in THz are:

```
0.43 0.47 0.54 0.58 0.63 0.71 0.76 0.77 0.83 0.85 0.86 0.87 0.91 0.92 0.97 0.99
1.01 1.02 1.04 1.07 1.09 1.14 1.15 1.17 1.18 1.22 1.25 1.26 1.30 1.33 1.36 1.38
1.40 1.43 1.48 1.50 1.52 1.54 1.57 1.59 1.62 1.65 1.70 1.72 1.75 1.76 1.79 1.81
1.83 1.92 1.97 2.00 2.01 2.06 2.09 2.12 2.17 2.21 2.23 2.24 2.29 2.33 2.38 2.40
2.46 2.50 2.54 2.57 2.58 2.62 2.72 2.73 2.77 2.82 2.84 2.85 2.95 2.96 2.98 3.05
3.11 3.14 3.21 3.25 3.32 3.34 3.37 3.42 3.48 3.51 3.54 3.56 3.61 3.64 3.70 3.77
3.82 3.83 3.85 3.91 4.00 4.03 4.06 4.10 4.17 4.22 4.25 4.29 4.30 4.32 4.34 4.43
4.48 4.50 4.55 4.58 4.61 4.62 4.72 4.76 4.85 4.87 4.94 4.99 5.19 5.23 5.30 5.35
5.61 5.72 5.78 5.80 6.16 6.24 6.33 6.66 6.82 6.92 7.06 7.40 7.50 8.09 8.21 8.50
9.01 9.13 9.16 9.25 9.43 9.60 9.68 9.77 9.85 10.03 10.04 10.29 10.31 10.59 10.68
```

A mode of angular frequency ω has the mean square amplitude σ² = (ħ/2ω) coth(ħω/2kT), in coordinates weighted by the square root of the mass. Summed over the modes, that gives each element's root mean square displacement along one axis, in pm:

| T (K) | Rb | Cs | Cl | Au | F | Tl | K |
| --- | --- | --- | --- | --- | --- | --- | --- |
| 0 | 5.6 | 5.0 | 6.9 | 4.6 | 7.7 | 4.5 | 6.3 |
| 75 | 8.6 | 8.3 | 10.2 | 9.0 | 9.7 | 8.6 | 8.2 |
| 150 | 11.8 | 11.5 | 13.8 | 12.6 | 12.5 | 12.0 | 10.8 |
| 300 | 16.6 | 16.1 | 19.2 | 17.8 | 17.1 | 16.9 | 15.0 |
| 600 | 23.4 | 22.8 | 27.1 | 25.1 | 23.9 | 23.9 | 21.1 |

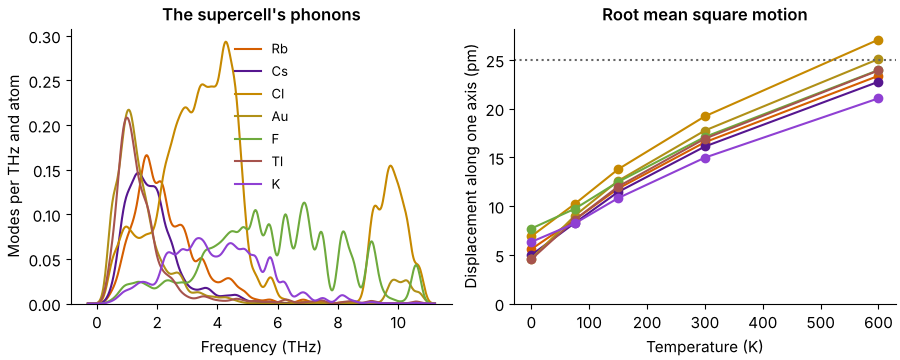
The phonons from which the supercell of 54 atoms is displaced, divided among the elements by their shares of each mode's kinetic energy (left), and each element's harmonic motion (right). Temperatures at which any element passes the dotted line aren't used.

Harmonic motion is taken as a guide only up to 25 pm, and the supercells are displaced as at 0, 150 and 300 K.

### The main supercell, of 54 atoms

At rest its 522 electrons fill 261 bands. VASP's settings, its cycles and its levels round the gap were:

```
ENCUT = 500
EDIFF = 1.62e-05
NBANDS = 310
ISMEAR = 0
SIGMA = 0.02
METAGGA = R2SCAN
LUSE_VDW = True
BPARAM = 11.95
CPARAM = 0.0093
ISYM = -1
```

```
       N       E                     dE             d eps       ncg     rms          rms(c)
DAV:   1    -0.105507996562E+04   -0.10551E+04   -0.12599E+01  2820   0.147E+01    0.709E+00
DAV:   2    -0.105501697553E+04    0.62990E-01   -0.15974E+00  3195   0.766E+00    0.126E+01
DAV:   3    -0.105501966276E+04   -0.26872E-02   -0.23186E-01  3525   0.170E+00    0.997E+00
DAV:   4    -0.105499618889E+04    0.23474E-01   -0.37504E-02  3645   0.106E+00    0.657E+00
DAV:   5    -0.105496652520E+04    0.29664E-01   -0.15784E-01  3330   0.272E+00    0.195E+00
DAV:   6    -0.105497225473E+04   -0.57295E-02   -0.79693E-02  3105   0.776E-01    0.295E+00
DAV:   7    -0.105497081863E+04    0.14361E-02   -0.11871E-02  3735   0.424E-01    0.351E+00
DAV:   8    -0.105497018733E+04    0.63130E-03   -0.88239E-03  3240   0.343E-01    0.140E+00
DAV:   9    -0.105496952222E+04    0.66511E-03   -0.23309E-03  3420   0.302E-01    0.119E+00
DAV:  10    -0.105496943872E+04    0.83499E-04   -0.92076E-04  3600   0.930E-02    0.983E-01
DAV:  11    -0.105496943970E+04   -0.98078E-06   -0.10827E-04  2310   0.421E-02    0.927E-01
DAV:  12    -0.105496936350E+04    0.76204E-04   -0.36211E-05  1635   0.412E-02    0.801E-01
DAV:  13    -0.105496918209E+04    0.18140E-03   -0.59246E-04  3480   0.111E-01    0.579E-01
DAV:  14    -0.105496917190E+04    0.10189E-04   -0.13282E-04  2595   0.590E-02
   1 F= -.10549692E+04 E0= -.10549692E+04  d E =-.232358-146
```

```
 k-point     2 :       0.0000    0.0000   -0.5000
  band No.  band energies     occupation
    256      -0.1388      2.00000
    257      -0.0100      2.00000
    258       0.0120      2.00000
    259       0.1789      2.00000
    260       0.2393      2.00000
    261       0.3466      2.00000
    262       3.8375      0.00000
    263       4.0014      0.00000
    264       4.2839      0.00000
    265       4.3466      0.00000
    266       4.4719      0.00000
    267       4.8058      0.00000
 k-point     3 :      -0.5000   -0.5000   -0.5000
  band No.  band energies     occupation
    256      -0.1281      2.00000
    257       0.0416      2.00000
    258       0.0998      2.00000
    259       0.1833      2.00000
    260       0.2649      2.00000
    261       0.2858      2.00000
    262       3.6958      0.00000
    263       3.8627      0.00000
    264       4.3643      0.00000
    265       4.5208      0.00000
    266       4.5399      0.00000
    267       4.7638      0.00000
```

In the supercell's zone the valence edge lies at (0, 0, −0.5), and the conduction edge at (−0.5, −0.5, −0.5). The gap at rest is 3.6958 − 0.3466 = 3.3492 eV, the energy is −1054.9692 eV, and the root mean square force 0.007 eV/Å.

Vibrations mix levels that are closer than a phonon's energy, which here reaches 44 meV. So each edge is followed as the mean of a group of levels, cut off at the widest spacing that starts within 44 meV of the edge and ends beyond 35 meV. That is one level for the valence edge, at 0.3466 eV, and one level for the conduction edge, at 3.6958 eV. Their separation at rest is 3.3492 eV, and its change is taken as the gap's shift.

#### Main supercell at 0 K

Pattern 1, forward: 28 cycles, energy −1054.3669 eV, root mean square force 0.240 eV/Å.

```
 k-point     2 :       0.0000    0.0000   -0.5000
  band No.  band energies     occupation
    256      -0.0702      2.00000
    257      -0.0087      2.00000
    258       0.0900      2.00000
    259       0.1766      2.00000
    260       0.1934      2.00000
    261       0.3703      2.00000
    262       3.8890      0.00000
    263       4.0134      0.00000
    264       4.1123      0.00000
    265       4.3286      0.00000
    266       4.4284      0.00000
    267       4.7994      0.00000
 k-point     3 :      -0.5000   -0.5000   -0.5000
  band No.  band energies     occupation
    256      -0.0473      2.00000
    257       0.0610      2.00000
    258       0.1133      2.00000
    259       0.1464      2.00000
    260       0.2561      2.00000
    261       0.3056      2.00000
    262       3.6993      0.00000
    263       3.9344      0.00000
    264       4.1778      0.00000
    265       4.4869      0.00000
    266       4.5269      0.00000
    267       4.7543      0.00000
```

Pattern 1, reversed: 14 cycles, energy −1054.3691 eV, root mean square force 0.240 eV/Å.

```
 k-point     2 :       0.0000    0.0000   -0.5000
  band No.  band energies     occupation
    256      -0.1148      2.00000
    257      -0.0603      2.00000
    258       0.0609      2.00000
    259       0.1990      2.00000
    260       0.2920      2.00000
    261       0.3944      2.00000
    262       3.7209      0.00000
    263       3.8799      0.00000
    264       4.3444      0.00000
    265       4.3893      0.00000
    266       4.5136      0.00000
    267       4.7379      0.00000
 k-point     3 :      -0.5000   -0.5000   -0.5000
  band No.  band energies     occupation
    256      -0.1107      2.00000
    257      -0.0054      2.00000
    258       0.1407      2.00000
    259       0.2107      2.00000
    260       0.3038      2.00000
    261       0.3567      2.00000
    262       3.6364      0.00000
    263       3.7055      0.00000
    264       4.4513      0.00000
    265       4.5065      0.00000
    266       4.5572      0.00000
    267       4.7472      0.00000
```

Pattern 2, forward: 17 cycles, energy −1054.3587 eV, root mean square force 0.238 eV/Å.

```
 k-point     2 :       0.0000    0.0000   -0.5000
  band No.  band energies     occupation
    256      -0.0440      2.00000
    257      -0.0332      2.00000
    258       0.0411      2.00000
    259       0.1686      2.00000
    260       0.3004      2.00000
    261       0.4409      2.00000
    262       3.8310      0.00000
    263       3.9274      0.00000
    264       4.2577      0.00000
    265       4.3510      0.00000
    266       4.3956      0.00000
    267       4.6687      0.00000
 k-point     3 :      -0.5000   -0.5000   -0.5000
  band No.  band energies     occupation
    256      -0.0398      2.00000
    257       0.0359      2.00000
    258       0.1041      2.00000
    259       0.1575      2.00000
    260       0.3209      2.00000
    261       0.4188      2.00000
    262       3.7088      0.00000
    263       3.7964      0.00000
    264       4.3321      0.00000
    265       4.4572      0.00000
    266       4.5412      0.00000
    267       4.6648      0.00000
```

Pattern 2, reversed: 14 cycles, energy −1054.3750 eV, root mean square force 0.249 eV/Å.

```
 k-point     2 :       0.0000    0.0000   -0.5000
  band No.  band energies     occupation
    256      -0.1682      2.00000
    257       0.0079      2.00000
    258       0.0453      2.00000
    259       0.1832      2.00000
    260       0.2930      2.00000
    261       0.3264      2.00000
    262       3.7049      0.00000
    263       4.0607      0.00000
    264       4.2157      0.00000
    265       4.2919      0.00000
    266       4.5577      0.00000
    267       4.7958      0.00000
 k-point     3 :      -0.5000   -0.5000   -0.5000
  band No.  band energies     occupation
    256      -0.1689      2.00000
    257       0.0627      2.00000
    258       0.1181      2.00000
    259       0.2129      2.00000
    260       0.2366      2.00000
    261       0.3047      2.00000
    262       3.5561      0.00000
    263       3.9728      0.00000
    264       4.2997      0.00000
    265       4.4187      0.00000
    266       4.5884      0.00000
    267       4.7631      0.00000
```

Pattern 3, forward: 14 cycles, energy −1054.3672 eV, root mean square force 0.228 eV/Å.

```
 k-point     2 :       0.0000    0.0000   -0.5000
  band No.  band energies     occupation
    256      -0.0246      2.00000
    257       0.0115      2.00000
    258       0.0706      2.00000
    259       0.1886      2.00000
    260       0.2374      2.00000
    261       0.4001      2.00000
    262       3.6480      0.00000
    263       3.9579      0.00000
    264       4.2885      0.00000
    265       4.4118      0.00000
    266       4.5766      0.00000
    267       4.7490      0.00000
 k-point     3 :      -0.5000   -0.5000   -0.5000
  band No.  band energies     occupation
    256      -0.0251      2.00000
    257       0.0467      2.00000
    258       0.1449      2.00000
    259       0.2260      2.00000
    260       0.2491      2.00000
    261       0.3402      2.00000
    262       3.5661      0.00000
    263       3.7872      0.00000
    264       4.3691      0.00000
    265       4.5325      0.00000
    266       4.6514      0.00000
    267       4.7187      0.00000
```

Pattern 3, reversed: 14 cycles, energy −1054.3916 eV, root mean square force 0.217 eV/Å.

```
 k-point     2 :       0.0000    0.0000   -0.5000
  band No.  band energies     occupation
    256      -0.1422      2.00000
    257      -0.0776      2.00000
    258       0.0269      2.00000
    259       0.1807      2.00000
    260       0.2190      2.00000
    261       0.4176      2.00000
    262       3.8603      0.00000
    263       4.0450      0.00000
    264       4.0741      0.00000
    265       4.2964      0.00000
    266       4.4262      0.00000
    267       4.7846      0.00000
 k-point     3 :      -0.5000   -0.5000   -0.5000
  band No.  band energies     occupation
    256      -0.1317      2.00000
    257      -0.0256      2.00000
    258       0.0630      2.00000
    259       0.1657      2.00000
    260       0.2747      2.00000
    261       0.3844      2.00000
    262       3.6989      0.00000
    263       3.9612      0.00000
    264       4.1203      0.00000
    265       4.3893      0.00000
    266       4.5847      0.00000
    267       4.7763      0.00000
```

| Pattern | Separation, forward (eV) | Reversed (eV) | Their mean (eV) | Less that at rest (meV) | Valence edge's shift (meV) | Conduction edge's shift (meV) |
| --- | --- | --- | --- | --- | --- | --- |
| 1 | 3.3290 | 3.2420 | 3.2855 | −63.7 | +35.7 | −28.0 |
| 2 | 3.2679 | 3.2297 | 3.2488 | −100.4 | +37.1 | −63.4 |
| 3 | 3.1660 | 3.2813 | 3.2237 | −125.6 | +62.3 | −63.3 |

The mean shift of the gap is −96.6 meV, with a standard error of 18.0 meV over the 3 patterns.

#### Main supercell at 150 K

Pattern 1, forward: 14 cycles, energy −1053.7293 eV, root mean square force 0.283 eV/Å.

```
 k-point     2 :       0.0000    0.0000   -0.5000
  band No.  band energies     occupation
    256      -0.0182      2.00000
    257       0.0171      2.00000
    258       0.1242      2.00000
    259       0.1853      2.00000
    260       0.2230      2.00000
    261       0.4259      2.00000
    262       3.8904      0.00000
    263       3.9885      0.00000
    264       4.0704      0.00000
    265       4.3026      0.00000
    266       4.4101      0.00000
    267       4.7420      0.00000
 k-point     3 :      -0.5000   -0.5000   -0.5000
  band No.  band energies     occupation
    256       0.0041      2.00000
    257       0.0742      2.00000
    258       0.1327      2.00000
    259       0.1594      2.00000
    260       0.2708      2.00000
    261       0.3554      2.00000
    262       3.7305      0.00000
    263       3.9060      0.00000
    264       4.1186      0.00000
    265       4.4372      0.00000
    266       4.5181      0.00000
    267       4.7274      0.00000
```

Pattern 1, reversed: 13 cycles, energy −1053.7751 eV, root mean square force 0.275 eV/Å.

```
 k-point     2 :       0.0000    0.0000   -0.5000
  band No.  band energies     occupation
    256      -0.1285      2.00000
    257      -0.0291      2.00000
    258       0.1179      2.00000
    259       0.1886      2.00000
    260       0.2970      2.00000
    261       0.3920      2.00000
    262       3.6497      0.00000
    263       3.8260      0.00000
    264       4.3241      0.00000
    265       4.3990      0.00000
    266       4.5299      0.00000
    267       4.6937      0.00000
 k-point     3 :      -0.5000   -0.5000   -0.5000
  band No.  band energies     occupation
    256      -0.1162      2.00000
    257       0.0045      2.00000
    258       0.1848      2.00000
    259       0.2205      2.00000
    260       0.3038      2.00000
    261       0.3598      2.00000
    262       3.5757      0.00000
    263       3.6559      0.00000
    264       4.4453      0.00000
    265       4.4636      0.00000
    266       4.5927      0.00000
    267       4.7149      0.00000
```

Pattern 2, forward: 14 cycles, energy −1053.7325 eV, root mean square force 0.276 eV/Å.

```
 k-point     2 :       0.0000    0.0000   -0.5000
  band No.  band energies     occupation
    256      -0.0113      2.00000
    257      -0.0019      2.00000
    258       0.0876      2.00000
    259       0.2054      2.00000
    260       0.3074      2.00000
    261       0.4737      2.00000
    262       3.6627      0.00000
    263       3.9399      0.00000
    264       4.2233      0.00000
    265       4.3203      0.00000
    266       4.3716      0.00000
    267       4.6007      0.00000
 k-point     3 :      -0.5000   -0.5000   -0.5000
  band No.  band energies     occupation
    256      -0.0271      2.00000
    257       0.0537      2.00000
    258       0.1650      2.00000
    259       0.1977      2.00000
    260       0.3084      2.00000
    261       0.4496      2.00000
    262       3.6017      0.00000
    263       3.8032      0.00000
    264       4.3016      0.00000
    265       4.4232      0.00000
    266       4.4942      0.00000
    267       4.6678      0.00000
```

Pattern 2, reversed: 14 cycles, energy −1053.7587 eV, root mean square force 0.289 eV/Å.

```
 k-point     2 :       0.0000    0.0000   -0.5000
  band No.  band energies     occupation
    256      -0.1334      2.00000
    257       0.0184      2.00000
    258       0.0980      2.00000
    259       0.2303      2.00000
    260       0.3804      2.00000
    261       0.4045      2.00000
    262       3.6189      0.00000
    263       4.0535      0.00000
    264       4.1788      0.00000
    265       4.2918      0.00000
    266       4.5462      0.00000
    267       4.7788      0.00000
 k-point     3 :      -0.5000   -0.5000   -0.5000
  band No.  band energies     occupation
    256      -0.1450      2.00000
    257       0.0779      2.00000
    258       0.1231      2.00000
    259       0.2469      2.00000
    260       0.3423      2.00000
    261       0.4105      2.00000
    262       3.4653      0.00000
    263       4.0400      0.00000
    264       4.2598      0.00000
    265       4.3598      0.00000
    266       4.5708      0.00000
    267       4.7303      0.00000
```

Pattern 3, forward: 13 cycles, energy −1053.7578 eV, root mean square force 0.255 eV/Å.

```
 k-point     2 :       0.0000    0.0000   -0.5000
  band No.  band energies     occupation
    256       0.0335      2.00000
    257       0.0434      2.00000
    258       0.0962      2.00000
    259       0.1994      2.00000
    260       0.2324      2.00000
    261       0.4341      2.00000
    262       3.5384      0.00000
    263       3.9783      0.00000
    264       4.2070      0.00000
    265       4.3943      0.00000
    266       4.5206      0.00000
    267       4.6667      0.00000
 k-point     3 :      -0.5000   -0.5000   -0.5000
  band No.  band energies     occupation
    256       0.0432      2.00000
    257       0.0585      2.00000
    258       0.1479      2.00000
    259       0.2288      2.00000
    260       0.2607      2.00000
    261       0.3843      2.00000
    262       3.4636      0.00000
    263       3.8196      0.00000
    264       4.2735      0.00000
    265       4.4951      0.00000
    266       4.6605      0.00000
    267       4.6710      0.00000
```

Pattern 3, reversed: 14 cycles, energy −1053.8114 eV, root mean square force 0.260 eV/Å.

```
 k-point     2 :       0.0000    0.0000   -0.5000
  band No.  band energies     occupation
    256      -0.0732      2.00000
    257      -0.0173      2.00000
    258       0.1164      2.00000
    259       0.1904      2.00000
    260       0.2351      2.00000
    261       0.4060      2.00000
    262       3.8158      0.00000
    263       4.0086      0.00000
    264       4.0685      0.00000
    265       4.2572      0.00000
    266       4.4224      0.00000
    267       4.7185      0.00000
 k-point     3 :      -0.5000   -0.5000   -0.5000
  band No.  band energies     occupation
    256      -0.0244      2.00000
    257       0.0113      2.00000
    258       0.1046      2.00000
    259       0.1742      2.00000
    260       0.2933      2.00000
    261       0.3780      2.00000
    262       3.6717      0.00000
    263       3.9708      0.00000
    264       4.0958      0.00000
    265       4.2867      0.00000
    266       4.5985      0.00000
    267       4.7655      0.00000
```

| Pattern | Separation, forward (eV) | Reversed (eV) | Their mean (eV) | Less that at rest (meV) | Valence edge's shift (meV) | Conduction edge's shift (meV) |
| --- | --- | --- | --- | --- | --- | --- |
| 1 | 3.3046 | 3.1837 | 3.2442 | −105.0 | +62.4 | −42.7 |
| 2 | 3.1280 | 3.0608 | 3.0944 | −254.8 | +92.5 | −162.3 |
| 3 | 3.0295 | 3.2657 | 3.1476 | −201.6 | +73.5 | −128.2 |

The mean shift of the gap is −187.2 meV, with a standard error of 43.8 meV over the 3 patterns.

#### Main supercell at 300 K

Pattern 1, forward: 13 cycles, energy −1052.6264 eV, root mean square force 0.378 eV/Å.

```
 k-point     2 :       0.0000    0.0000   -0.5000
  band No.  band energies     occupation
    256       0.0366      2.00000
    257       0.0691      2.00000
    258       0.1541      2.00000
    259       0.2209      2.00000
    260       0.2614      2.00000
    261       0.4551      2.00000
    262       3.8241      0.00000
    263       3.9806      0.00000
    264       4.0348      0.00000
    265       4.2570      0.00000
    266       4.3822      0.00000
    267       4.6786      0.00000
 k-point     3 :      -0.5000   -0.5000   -0.5000
  band No.  band energies     occupation
    256       0.0611      2.00000
    257       0.1096      2.00000
    258       0.1580      2.00000
    259       0.1819      2.00000
    260       0.2920      2.00000
    261       0.3899      2.00000
    262       3.7166      0.00000
    263       3.8767      0.00000
    264       4.0588      0.00000
    265       4.3803      0.00000
    266       4.4935      0.00000
    267       4.6847      0.00000
```

Pattern 1, reversed: 14 cycles, energy −1052.7666 eV, root mean square force 0.354 eV/Å.

```
 k-point     2 :       0.0000    0.0000   -0.5000
  band No.  band energies     occupation
    256      -0.1262      2.00000
    257       0.0050      2.00000
    258       0.1739      2.00000
    259       0.2075      2.00000
    260       0.3188      2.00000
    261       0.4214      2.00000
    262       3.5735      0.00000
    263       3.7439      0.00000
    264       4.2986      0.00000
    265       4.3631      0.00000
    266       4.5455      0.00000
    267       4.6542      0.00000
 k-point     3 :      -0.5000   -0.5000   -0.5000
  band No.  band energies     occupation
    256      -0.1082      2.00000
    257       0.0261      2.00000
    258       0.2020      2.00000
    259       0.2667      2.00000
    260       0.3359      2.00000
    261       0.3908      2.00000
    262       3.5191      0.00000
    263       3.5761      0.00000
    264       4.4038      0.00000
    265       4.4213      0.00000
    266       4.5932      0.00000
    267       4.6906      0.00000
```

Pattern 2, forward: 15 cycles, energy −1052.6131 eV, root mean square force 0.378 eV/Å.

```
 k-point     2 :       0.0000    0.0000   -0.5000
  band No.  band energies     occupation
    256       0.0234      2.00000
    257       0.0476      2.00000
    258       0.1551      2.00000
    259       0.2773      2.00000
    260       0.3657      2.00000
    261       0.5242      2.00000
    262       3.5524      0.00000
    263       3.9111      0.00000
    264       4.1601      0.00000
    265       4.2808      0.00000
    266       4.3356      0.00000
    267       4.5326      0.00000
 k-point     3 :      -0.5000   -0.5000   -0.5000
  band No.  band energies     occupation
    256       0.0167      2.00000
    257       0.0655      2.00000
    258       0.2409      2.00000
    259       0.2981      2.00000
    260       0.3305      2.00000
    261       0.5057      2.00000
    262       3.5206      0.00000
    263       3.7855      0.00000
    264       4.2510      0.00000
    265       4.3662      0.00000
    266       4.4376      0.00000
    267       4.6429      0.00000
```

Pattern 2, reversed: 15 cycles, energy −1052.6839 eV, root mean square force 0.387 eV/Å.

```
 k-point     2 :       0.0000    0.0000   -0.5000
  band No.  band energies     occupation
    256      -0.0682      2.00000
    257       0.0363      2.00000
    258       0.1426      2.00000
    259       0.2651      2.00000
    260       0.4953      2.00000
    261       0.5157      2.00000
    262       3.5304      0.00000
    263       3.9636      0.00000
    264       4.1027      0.00000
    265       4.2884      0.00000
    266       4.5157      0.00000
    267       4.7456      0.00000
 k-point     3 :      -0.5000   -0.5000   -0.5000
  band No.  band energies     occupation
    256      -0.0825      2.00000
    257       0.0705      2.00000
    258       0.1538      2.00000
    259       0.2691      2.00000
    260       0.4826      2.00000
    261       0.5210      2.00000
    262       3.3766      0.00000
    263       4.0264      0.00000
    264       4.1625      0.00000
    265       4.3196      0.00000
    266       4.5354      0.00000
    267       4.6816      0.00000
```

Pattern 3, forward: 15 cycles, energy −1052.6981 eV, root mean square force 0.338 eV/Å.

```
 k-point     2 :       0.0000    0.0000   -0.5000
  band No.  band energies     occupation
    256       0.0697      2.00000
    257       0.0738      2.00000
    258       0.1323      2.00000
    259       0.2214      2.00000
    260       0.2500      2.00000
    261       0.5030      2.00000
    262       3.4148      0.00000
    263       3.9194      0.00000
    264       4.1500      0.00000
    265       4.3411      0.00000
    266       4.4862      0.00000
    267       4.6215      0.00000
 k-point     3 :      -0.5000   -0.5000   -0.5000
  band No.  band energies     occupation
    256       0.0676      2.00000
    257       0.0847      2.00000
    258       0.1561      2.00000
    259       0.2604      2.00000
    260       0.2721      2.00000
    261       0.4675      2.00000
    262       3.3529      0.00000
    263       3.8071      0.00000
    264       4.1782      0.00000
    265       4.4439      0.00000
    266       4.5777      0.00000
    267       4.6390      0.00000
```

Pattern 3, reversed: 14 cycles, energy −1052.8552 eV, root mean square force 0.334 eV/Å.

```
 k-point     2 :       0.0000    0.0000   -0.5000
  band No.  band energies     occupation
    256      -0.0449      2.00000
    257       0.0435      2.00000
    258       0.2010      2.00000
    259       0.2423      2.00000
    260       0.2689      2.00000
    261       0.4292      2.00000
    262       3.7507      0.00000
    263       3.9204      0.00000
    264       4.0322      0.00000
    265       4.2283      0.00000
    266       4.3948      0.00000
    267       4.6734      0.00000
 k-point     3 :      -0.5000   -0.5000   -0.5000
  band No.  band energies     occupation
    256      -0.0142      2.00000
    257       0.1224      2.00000
    258       0.1484      2.00000
    259       0.2181      2.00000
    260       0.2951      2.00000
    261       0.4335      2.00000
    262       3.6322      0.00000
    263       3.9011      0.00000
    264       4.0868      0.00000
    265       4.1878      0.00000
    266       4.5612      0.00000
    267       4.7103      0.00000
```

| Pattern | Separation, forward (eV) | Reversed (eV) | Their mean (eV) | Less that at rest (meV) | Valence edge's shift (meV) | Conduction edge's shift (meV) |
| --- | --- | --- | --- | --- | --- | --- |
| 1 | 3.2615 | 3.0977 | 3.1796 | −169.6 | +91.7 | −78.0 |
| 2 | 2.9964 | 2.8609 | 2.9287 | −420.5 | +173.3 | −247.2 |
| 3 | 2.8499 | 3.2030 | 3.0265 | −322.8 | +119.5 | −203.3 |

The mean shift of the gap is −304.3 meV, with a standard error of 73.0 meV over the 3 patterns.

### Wider groups of levels

Displacements also make the edge's levels repel those a little further out. That narrows the gap in the real crystal too, but a supercell holds only a few of those levels, and one that happens to lie close can push far too hard. In a flat band the outermost level is also just that of the site which the displacements favour most. The mean of a wider group, cut off at the widest spacing between 0.15 and 0.35 eV from the edge, has none of these effects among its own levels, real or not, though it keeps those with deeper ones, and may take in other bands that move differently. Its difference from the edge's own shift is counted as an error. In the main supercell the wide groups have 3 and 2 of the valence and conduction levels, whose means lie 3.5243 eV apart at rest.

| Supercell | T (K) | Pattern | Separation, forward (eV) | Reversed (eV) | Their mean less that at rest (meV) |
| --- | --- | --- | --- | --- | --- |
| Main | 0 | 1 | 3.5701 | 3.3758 | −51.4 |
| Main | 0 | 2 | 3.4493 | 3.4969 | −51.2 |
| Main | 0 | 3 | 3.4013 | 3.5576 | −44.9 |
| Main | 150 | 1 | 3.5402 | 3.3233 | −92.6 |
| Main | 150 | 2 | 3.3736 | 3.4143 | −130.4 |
| Main | 150 | 3 | 3.3530 | 3.5441 | −75.8 |
| Main | 300 | 1 | 3.4842 | 3.2317 | −166.4 |
| Main | 300 | 2 | 3.2640 | 3.2761 | −254.3 |
| Main | 300 | 3 | 3.2552 | 3.4532 | −170.1 |

### The amplitudes against DFT's forces

The displaced supercells also test the amplitudes. DFT's forces F do the work W = −F·u against the displacements u, which for harmonic motion is twice the energy E above rest. So 2E − W/2 is the quadratic part of DFT's energy, which should equal the potential's harmonic energy, and W/2 − E is the quartic part.

| T (K) | Pattern | Potential's harmonic energy (eV) | E, mean of the pair (eV) | W, mean of the pair (eV) | Quadratic part (eV) | Quartic part (eV) |
| --- | --- | --- | --- | --- | --- | --- |
| 0 | 1 | 0.609 | 0.601 | 1.213 | 0.596 | 0.005 |
| 0 | 2 | 0.609 | 0.602 | 1.221 | 0.594 | 0.008 |
| 0 | 3 | 0.609 | 0.590 | 1.189 | 0.585 | 0.005 |
| 150 | 1 | 1.194 | 1.217 | 2.514 | 1.177 | 0.040 |
| 150 | 2 | 1.194 | 1.224 | 2.571 | 1.161 | 0.062 |
| 150 | 3 | 1.194 | 1.185 | 2.429 | 1.155 | 0.030 |
| 300 | 1 | 2.144 | 2.273 | 4.873 | 2.109 | 0.164 |
| 300 | 2 | 2.144 | 2.321 | 5.145 | 2.069 | 0.252 |
| 300 | 3 | 2.144 | 2.193 | 4.625 | 2.072 | 0.120 |

The mean work over twice the potential's mean harmonic energy is r = 0.992 at 0 K, r = 1.049 at 150 K and r = 1.138 at 300 K. A ratio above 1, from either part, means that DFT's own amplitudes would be smaller. Their squares, and with them the shift, go as 1/√r at 0 K and nearer to 1/r when warm.

### Polar waves longer than the supercell

A periodic supercell holds no wave longer than itself, and so misses the long-range field of those longitudinal optical phonons, which binds a free electron and a free hole. That part is added by Fröhlich's model, to lowest order, over a sphere of wave vectors with the volume of the supercell's zone. Its radius is q = (6π²/1552)^(1/3) = 0.3366 Å⁻¹. A phonon of energy ħω and strength s moves an edge of mass m into the gap by s (e²k/π) [(n + 1) arctan(q/k) + (n/2) ln|(q − k)/(q + k)|], where k = √(2mω/ħ), n is its Bose occupation and e² = 14.400 eV Å. The second term, for absorption, works against the first, so this part need not grow on warming. Its singularity at q = k is rounded off over a tenth of k.

The phonons and strengths are the poles of the inverse of the direction-averaged permittivity, from this structure's Born charges, modes at Γ and electronic permittivity, ε∞ = 2.884. Those three are taken from the calculation of the permittivity and Born charges, by perturbation theory and finite displacements. The strengths add up to 0.2095, which is 1/ε∞ less the inverse of the static permittivity. The bands' curvatures are second differences of VASP's r²SCAN levels in the relaxed structure, at each edge and 0.05 Å⁻¹ to either side of it:

| Inverse mass (1/mₑ) | Along x | Along y | Along z |
| --- | --- | --- | --- |
| Holes | 0.042 | 0.189 | 0.168 |
| Electrons | 0.525 | 0.084 | 0.126 |

The masses are the inverses of these, and are capped at 50 electron masses. An inverse mass under 0.1 means that the level moves by under 1 meV over that step, or the wrong way, so it shows little more than that the band is flat there. The formula is averaged over 400 directions d, along each of which the inverse mass is the sum of d²/m over x, y and z.

| Phonon (meV) | Strength s | Hole at 0 K (meV) | Electron at 0 K (meV) | Hole at 150 K (meV) | Electron at 150 K (meV) | Hole at 300 K (meV) | Electron at 300 K (meV) |
| --- | --- | --- | --- | --- | --- | --- | --- |
| 1.92 | 0.0028 | 1.1 | 0.9 | 7.2 | 5.9 | 13.7 | 11.3 |
| 2.03 | 0.0025 | 1.1 | 0.8 | 6.3 | 5.2 | 12.0 | 9.9 |
| 2.39 | 0.0029 | 1.3 | 1.0 | 6.6 | 5.5 | 12.5 | 10.4 |
| 2.52 | 0.0004 | 0.2 | 0.1 | 0.9 | 0.7 | 1.6 | 1.4 |
| 2.56 | 0.0043 | 2.0 | 1.6 | 9.3 | 7.8 | 17.5 | 14.6 |
| 2.89 | 0.0016 | 0.8 | 0.6 | 3.3 | 2.8 | 6.2 | 5.2 |
| 3.11 | 0.0004 | 0.2 | 0.2 | 0.8 | 0.7 | 1.4 | 1.2 |
| 3.17 | 0.0007 | 0.3 | 0.3 | 1.3 | 1.1 | 2.4 | 2.1 |
| 3.40 | 0.0002 | 0.1 | 0.1 | 0.4 | 0.4 | 0.8 | 0.7 |
| 3.43 | 0.0008 | 0.4 | 0.3 | 1.5 | 1.2 | 2.6 | 2.3 |
| 3.62 | 0.0004 | 0.2 | 0.2 | 0.8 | 0.7 | 1.5 | 1.3 |
| 3.64 | 0.0001 | 0.1 | 0.0 | 0.2 | 0.2 | 0.4 | 0.3 |
| 3.79 | 0.0035 | 1.9 | 1.5 | 6.2 | 5.3 | 11.2 | 9.6 |
| 3.95 | 0.0002 | 0.1 | 0.1 | 0.4 | 0.4 | 0.7 | 0.6 |
| 4.03 | 0.0005 | 0.3 | 0.2 | 0.9 | 0.7 | 1.5 | 1.3 |
| 4.09 | 0.0026 | 1.4 | 1.2 | 4.4 | 3.7 | 7.8 | 6.7 |
| 4.19 | 0.0016 | 0.9 | 0.7 | 2.7 | 2.3 | 4.8 | 4.1 |
| 4.34 | 0.0007 | 0.4 | 0.3 | 1.1 | 0.9 | 1.9 | 1.7 |
| 4.36 | 0.0006 | 0.3 | 0.3 | 0.9 | 0.8 | 1.7 | 1.4 |
| 4.45 | 0.0006 | 0.4 | 0.3 | 1.0 | 0.9 | 1.8 | 1.6 |
| 4.61 | 0.0001 | 0.1 | 0.1 | 0.2 | 0.2 | 0.4 | 0.4 |
| 4.72 | 0.0014 | 0.8 | 0.7 | 2.2 | 1.9 | 3.8 | 3.3 |
| 4.86 | 0.0002 | 0.1 | 0.1 | 0.3 | 0.2 | 0.5 | 0.4 |
| 4.96 | 0.0011 | 0.6 | 0.5 | 1.6 | 1.4 | 2.9 | 2.5 |
| 5.06 | 0.0004 | 0.3 | 0.2 | 0.6 | 0.6 | 1.1 | 1.0 |
| 5.16 | 0.0006 | 0.4 | 0.3 | 1.0 | 0.8 | 1.7 | 1.5 |
| 5.19 | 0.0002 | 0.1 | 0.1 | 0.3 | 0.2 | 0.5 | 0.4 |
| 5.38 | 0.0012 | 0.7 | 0.6 | 1.8 | 1.5 | 3.1 | 2.7 |
| 5.41 | 0.0001 | 0.1 | 0.1 | 0.2 | 0.2 | 0.3 | 0.3 |
| 5.59 | 0.0004 | 0.3 | 0.2 | 0.6 | 0.5 | 1.1 | 0.9 |
| 5.75 | 0.0002 | 0.1 | 0.1 | 0.3 | 0.3 | 0.5 | 0.5 |
| 5.91 | 0.0001 | 0.1 | 0.1 | 0.2 | 0.1 | 0.3 | 0.2 |
| 6.06 | 0.0005 | 0.3 | 0.2 | 0.6 | 0.6 | 1.1 | 0.9 |
| 6.12 | 0.0011 | 0.7 | 0.6 | 1.5 | 1.3 | 2.5 | 2.2 |
| 6.28 | 0.0006 | 0.4 | 0.3 | 0.8 | 0.7 | 1.3 | 1.2 |
| 6.34 | 0.0009 | 0.6 | 0.5 | 1.2 | 1.0 | 2.0 | 1.7 |
| 6.42 | 0.0002 | 0.2 | 0.1 | 0.3 | 0.3 | 0.5 | 0.5 |
| 6.57 | 0.0002 | 0.1 | 0.1 | 0.2 | 0.2 | 0.4 | 0.3 |
| 6.61 | 0.0011 | 0.7 | 0.6 | 1.5 | 1.3 | 2.4 | 2.1 |
| 6.83 | 0.0007 | 0.5 | 0.4 | 0.9 | 0.8 | 1.5 | 1.3 |
| 6.92 | 0.0004 | 0.3 | 0.2 | 0.5 | 0.4 | 0.8 | 0.7 |
| 7.09 | 0.0008 | 0.6 | 0.5 | 1.1 | 1.0 | 1.8 | 1.6 |
| 7.14 | 0.0002 | 0.1 | 0.1 | 0.2 | 0.2 | 0.3 | 0.3 |
| 7.24 | 0.0002 | 0.1 | 0.1 | 0.3 | 0.2 | 0.4 | 0.4 |
| 7.35 | 0.0008 | 0.6 | 0.5 | 1.1 | 0.9 | 1.7 | 1.6 |
| 7.46 | 0.0005 | 0.4 | 0.3 | 0.7 | 0.6 | 1.1 | 1.0 |
| 7.50 | 0.0005 | 0.3 | 0.3 | 0.6 | 0.5 | 1.0 | 0.9 |
| 7.90 | 0.0006 | 0.4 | 0.3 | 0.7 | 0.6 | 1.1 | 1.0 |
| 8.06 | 0.0004 | 0.3 | 0.2 | 0.5 | 0.4 | 0.8 | 0.7 |
| 8.10 | 0.0003 | 0.2 | 0.2 | 0.3 | 0.3 | 0.5 | 0.5 |
| 8.23 | 0.0002 | 0.1 | 0.1 | 0.2 | 0.2 | 0.4 | 0.3 |
| 8.41 | 0.0001 | 0.1 | 0.1 | 0.2 | 0.2 | 0.3 | 0.2 |
| 8.49 | 0.0003 | 0.2 | 0.2 | 0.4 | 0.3 | 0.6 | 0.5 |
| 8.72 | 0.0004 | 0.3 | 0.2 | 0.5 | 0.4 | 0.7 | 0.7 |
| 8.83 | 0.0002 | 0.1 | 0.1 | 0.2 | 0.2 | 0.3 | 0.3 |
| 9.02 | 0.0004 | 0.3 | 0.3 | 0.5 | 0.4 | 0.8 | 0.7 |
| 9.14 | 0.0008 | 0.6 | 0.5 | 1.0 | 0.9 | 1.5 | 1.3 |
| 9.25 | 0.0006 | 0.5 | 0.4 | 0.7 | 0.6 | 1.1 | 1.0 |
| 9.36 | 0.0002 | 0.1 | 0.1 | 0.2 | 0.2 | 0.3 | 0.3 |
| 9.58 | 0.0002 | 0.2 | 0.1 | 0.3 | 0.2 | 0.4 | 0.4 |
| 9.74 | 0.0004 | 0.3 | 0.2 | 0.4 | 0.4 | 0.6 | 0.6 |
| 9.95 | 0.0002 | 0.1 | 0.1 | 0.2 | 0.2 | 0.3 | 0.3 |
| 10.06 | 0.0007 | 0.5 | 0.5 | 0.8 | 0.7 | 1.2 | 1.1 |
| 10.28 | 0.0005 | 0.4 | 0.3 | 0.6 | 0.5 | 0.9 | 0.8 |
| 10.42 | 0.0010 | 0.8 | 0.7 | 1.2 | 1.1 | 1.7 | 1.6 |
| 10.58 | 0.0001 | 0.1 | 0.1 | 0.1 | 0.1 | 0.2 | 0.2 |
| 10.68 | 0.0028 | 2.2 | 1.8 | 3.1 | 2.8 | 4.5 | 4.2 |
| 10.87 | 0.0017 | 1.4 | 1.2 | 2.0 | 1.7 | 2.8 | 2.6 |
| 11.09 | 0.0008 | 0.7 | 0.6 | 0.9 | 0.8 | 1.3 | 1.2 |
| 11.22 | 0.0007 | 0.6 | 0.5 | 0.8 | 0.7 | 1.1 | 1.1 |
| 11.39 | 0.0020 | 1.7 | 1.4 | 2.3 | 2.0 | 3.2 | 3.0 |
| 11.57 | 0.0008 | 0.7 | 0.5 | 0.9 | 0.8 | 1.2 | 1.2 |
| 11.67 | 0.0003 | 0.2 | 0.2 | 0.3 | 0.3 | 0.4 | 0.4 |
| 11.76 | 0.0021 | 1.7 | 1.4 | 2.3 | 2.0 | 3.2 | 3.0 |
| 12.10 | 0.0004 | 0.3 | 0.3 | 0.4 | 0.4 | 0.6 | 0.6 |
| 12.23 | 0.0002 | 0.2 | 0.1 | 0.2 | 0.2 | 0.3 | 0.3 |
| 12.37 | 0.0011 | 0.9 | 0.8 | 1.2 | 1.1 | 1.6 | 1.6 |
| 12.62 | 0.0008 | 0.6 | 0.5 | 0.8 | 0.7 | 1.1 | 1.1 |
| 12.82 | 0.0001 | 0.1 | 0.1 | 0.1 | 0.1 | 0.2 | 0.2 |
| 12.98 | 0.0007 | 0.6 | 0.5 | 0.8 | 0.7 | 1.0 | 1.0 |
| 13.22 | 0.0004 | 0.3 | 0.2 | 0.4 | 0.3 | 0.5 | 0.5 |
| 13.51 | 0.0002 | 0.1 | 0.1 | 0.2 | 0.2 | 0.2 | 0.2 |
| 13.65 | 0.0009 | 0.8 | 0.7 | 1.0 | 0.9 | 1.3 | 1.3 |
| 13.75 | 0.0023 | 1.9 | 1.6 | 2.4 | 2.1 | 3.1 | 3.0 |
| 14.00 | 0.0006 | 0.5 | 0.4 | 0.6 | 0.5 | 0.8 | 0.8 |
| 14.10 | 0.0001 | 0.1 | 0.1 | 0.1 | 0.1 | 0.1 | 0.1 |
| 14.65 | 0.0023 | 2.0 | 1.7 | 2.4 | 2.2 | 3.1 | 3.0 |
| 14.75 | 0.0001 | 0.1 | 0.1 | 0.1 | 0.1 | 0.2 | 0.2 |
| 15.04 | 0.0002 | 0.2 | 0.1 | 0.2 | 0.2 | 0.3 | 0.3 |
| 15.18 | 0.0018 | 1.6 | 1.4 | 1.9 | 1.7 | 2.4 | 2.4 |
| 15.40 | 0.0016 | 1.5 | 1.2 | 1.7 | 1.5 | 2.1 | 2.1 |
| 15.70 | 0.0001 | 0.1 | 0.1 | 0.1 | 0.1 | 0.1 | 0.1 |
| 15.75 | 0.0004 | 0.3 | 0.3 | 0.4 | 0.4 | 0.5 | 0.5 |
| 15.93 | 0.0025 | 2.3 | 1.9 | 2.6 | 2.4 | 3.2 | 3.2 |
| 16.13 | 0.0015 | 1.3 | 1.1 | 1.5 | 1.4 | 1.8 | 1.8 |
| 16.35 | 0.0005 | 0.5 | 0.4 | 0.5 | 0.5 | 0.6 | 0.6 |
| 16.51 | 0.0013 | 1.2 | 1.0 | 1.4 | 1.2 | 1.7 | 1.6 |
| 16.79 | 0.0003 | 0.3 | 0.3 | 0.3 | 0.3 | 0.4 | 0.4 |
| 16.97 | 0.0009 | 0.8 | 0.7 | 0.9 | 0.8 | 1.1 | 1.1 |
| 17.24 | 0.0019 | 1.8 | 1.5 | 2.0 | 1.8 | 2.3 | 2.3 |
| 17.38 | 0.0004 | 0.4 | 0.3 | 0.4 | 0.4 | 0.5 | 0.5 |
| 17.46 | 0.0005 | 0.4 | 0.4 | 0.5 | 0.4 | 0.6 | 0.6 |
| 17.75 | 0.0003 | 0.3 | 0.2 | 0.3 | 0.3 | 0.4 | 0.4 |
| 17.84 | 0.0009 | 0.8 | 0.7 | 0.9 | 0.8 | 1.1 | 1.1 |
| 17.93 | 0.0017 | 1.6 | 1.3 | 1.7 | 1.6 | 2.0 | 2.0 |
| 18.16 | 0.0001 | 0.1 | 0.1 | 0.1 | 0.1 | 0.1 | 0.1 |
| 18.46 | 0.0006 | 0.5 | 0.5 | 0.6 | 0.5 | 0.7 | 0.7 |
| 18.68 | 0.0012 | 1.1 | 0.9 | 1.2 | 1.1 | 1.4 | 1.4 |
| 18.85 | 0.0026 | 2.5 | 2.1 | 2.7 | 2.4 | 3.1 | 3.1 |
| 19.11 | 0.0010 | 1.0 | 0.8 | 1.0 | 0.9 | 1.2 | 1.2 |
| 19.27 | 0.0019 | 1.8 | 1.6 | 2.0 | 1.8 | 2.2 | 2.3 |
| 19.50 | 0.0006 | 0.6 | 0.5 | 0.6 | 0.5 | 0.7 | 0.7 |
| 19.61 | 0.0026 | 2.5 | 2.1 | 2.7 | 2.4 | 3.0 | 3.0 |
| 19.78 | 0.0013 | 1.3 | 1.1 | 1.3 | 1.2 | 1.5 | 1.5 |
| 20.06 | 0.0015 | 1.4 | 1.2 | 1.5 | 1.4 | 1.7 | 1.7 |
| 20.26 | 0.0002 | 0.2 | 0.1 | 0.2 | 0.2 | 0.2 | 0.2 |
| 20.62 | 0.0024 | 2.3 | 2.0 | 2.4 | 2.2 | 2.7 | 2.7 |
| 21.09 | 0.0028 | 2.8 | 2.4 | 2.9 | 2.6 | 3.1 | 3.2 |
| 21.55 | 0.0050 | 4.9 | 4.1 | 5.0 | 4.6 | 5.4 | 5.6 |
| 21.75 | 0.0006 | 0.6 | 0.5 | 0.6 | 0.5 | 0.6 | 0.6 |
| 22.00 | 0.0042 | 4.1 | 3.5 | 4.2 | 3.9 | 4.5 | 4.6 |
| 23.10 | 0.0003 | 0.3 | 0.3 | 0.3 | 0.3 | 0.3 | 0.3 |
| 23.89 | 0.0036 | 3.6 | 3.1 | 3.7 | 3.3 | 3.8 | 3.9 |
| 24.28 | 0.0136 | 13.7 | 11.8 | 13.9 | 12.6 | 14.3 | 14.7 |
| 25.16 | 0.0010 | 1.0 | 0.9 | 1.0 | 0.9 | 1.0 | 1.0 |
| 25.59 | 0.0022 | 2.3 | 2.0 | 2.3 | 2.1 | 2.3 | 2.4 |
| 25.88 | 0.0023 | 2.4 | 2.0 | 2.4 | 2.1 | 2.4 | 2.4 |
| 27.54 | 0.0005 | 0.5 | 0.4 | 0.5 | 0.5 | 0.5 | 0.5 |
| 27.73 | 0.0019 | 2.0 | 1.7 | 1.9 | 1.8 | 1.9 | 2.0 |
| 28.50 | 0.0022 | 2.3 | 2.0 | 2.3 | 2.0 | 2.2 | 2.3 |
| 29.22 | 0.0035 | 3.7 | 3.2 | 3.7 | 3.3 | 3.6 | 3.6 |
| 30.54 | 0.0049 | 5.3 | 4.6 | 5.2 | 4.7 | 5.0 | 5.1 |
| 31.43 | 0.0182 | 19.6 | 17.0 | 19.4 | 17.4 | 18.6 | 18.6 |
| 33.27 | 0.0015 | 1.6 | 1.4 | 1.6 | 1.4 | 1.5 | 1.5 |
| 33.70 | 0.0033 | 3.7 | 3.2 | 3.6 | 3.2 | 3.4 | 3.4 |
| 34.34 | 0.0096 | 10.5 | 9.2 | 10.4 | 9.3 | 9.8 | 9.7 |
| 37.14 | 0.0052 | 5.8 | 5.1 | 5.7 | 5.1 | 5.4 | 5.2 |
| 37.63 | 0.0009 | 1.0 | 0.9 | 1.0 | 0.9 | 0.9 | 0.9 |
| 37.73 | 0.0018 | 2.1 | 1.8 | 2.0 | 1.8 | 1.9 | 1.8 |
| 37.92 | 0.0013 | 1.5 | 1.3 | 1.5 | 1.3 | 1.4 | 1.3 |
| 38.48 | 0.0006 | 0.7 | 0.6 | 0.6 | 0.6 | 0.6 | 0.6 |
| 39.18 | 0.0002 | 0.2 | 0.2 | 0.2 | 0.2 | 0.2 | 0.2 |
| 40.34 | 0.0012 | 1.3 | 1.2 | 1.3 | 1.2 | 1.2 | 1.2 |
| 40.58 | 0.0012 | 1.4 | 1.2 | 1.4 | 1.2 | 1.3 | 1.2 |
| 40.89 | 0.0001 | 0.1 | 0.1 | 0.1 | 0.1 | 0.1 | 0.1 |
| 41.05 | 0.0016 | 1.8 | 1.6 | 1.8 | 1.6 | 1.6 | 1.6 |
| 41.65 | 0.0001 | 0.2 | 0.1 | 0.2 | 0.1 | 0.1 | 0.1 |
| 41.82 | 0.0031 | 3.6 | 3.1 | 3.5 | 3.1 | 3.3 | 3.1 |
| 43.33 | 0.0004 | 0.5 | 0.4 | 0.5 | 0.4 | 0.5 | 0.4 |
| 43.81 | 0.0067 | 7.8 | 6.9 | 7.7 | 6.9 | 7.1 | 6.8 |
| Sum | 0.2095 | 189.6 | 161.8 | 255.1 | 225.4 | 334.1 | 311.1 |

Both edges move into the gap, so its shift is minus their sum. A band isn't parabolic over the whole sphere, so the sum is repeated with every mass halved and doubled, and the larger change is its error bar.

| T (K) | Shift of the gap (meV) | With the masses halved | Doubled | Error bar |
| --- | --- | --- | --- | --- |
| 0 | −351.4 | −281.3 | −422.2 | 70.7 |
| 150 | −480.6 | −399.5 | −534.7 | 81.0 |
| 300 | −645.1 | −568.1 | −643.1 | 77.1 |

Fröhlich's coupling constant, the sum of s e²k/2ħω averaged over directions, is 19.45 for holes and 15.06 for electrons with these masses. The carriers' calculation uses its own bands' thermally averaged masses and one effective phonon, so its constants differ.

### Thermal expansion

The supercells keep the static lattice. In the calculation of compression and biaxial strain, VASP's relaxations under pressure changed this polymorph's gap by dE/d ln V = 0.32 eV. The calculation of thermal expansion and heat capacity works to first order in the phonons' Grüneisen tensors, in the structure search's learned potential, which isn't PET-MAD. It gave the volume's expansion coefficient, in 10⁻⁶/K, as 106.8 at 100 K, 119.6 at 200 K and 122.7 at 300 K. That is joined by straight lines from zero at 0 K and integrated. This leaves out the expansion by zero-point motion, and takes the cell to swell in the shape in which it shrinks under pressure.

| T (K) | ΔV/V | Shift of the gap (meV) |
| --- | --- | --- |
| 150 | 0.01084 | 0.32 eV × 0.01084 = +3.5 |
| 300 | 0.02877 | 0.32 eV × 0.02877 = +9.3 |

### Error bars and the sum

The sampling error is the standard error over the patterns. The error from the choice of levels is the difference from the wide groups' mean shifts, of −49.1 meV at 0 K, −99.6 meV at 150 K and −196.9 meV at 300 K. The error from the amplitudes is the shift times |1/√r − 1| at 0 K, and times |1/r − 1| above.

| T (K) | Sampling (meV) | Choice of levels (meV) | Supercell's size, by the wider groups (meV) | Amplitudes (meV) | In quadrature (meV) | DFT's restoring work over the harmonic one |
| --- | --- | --- | --- | --- | --- | --- |
| 0 | 18.0 | 47.4 | not tested | 0.4 | 50.7 | 0.99 |
| 150 | 43.8 | 87.6 | not tested | 8.7 | 98.3 | 1.05 |
| 300 | 73.0 | 107.4 | not tested | 37.0 | 135.0 | 1.14 |

The parts add up as follows, and their bars in quadrature.

| T (K) | In the supercell (meV) | By longer polar waves (meV) | By expansion (meV) | In all (meV) |
| --- | --- | --- | --- | --- |
| 0 | −97 ± 51 | −351 ± 71 | 0 | −448 ± 87 |
| 150 | −187 ± 98 | −481 ± 81 | +3 | −665 ± 127 |
| 300 | −304 ± 135 | −645 ± 77 | +9 | −940 ± 155 |

Between 150 and 300 K the slope is (−940 − (−665))/150 = −1.833 meV/K. The patterns' own slopes in the supercell are −0.430, −1.105 and −0.808 meV/K, with a standard error of 0.195. The errors from the levels, the size and the amplitudes change between those temperatures by 0.132, 0.000 and 0.189 meV/K, and all four in quadrature give ±0.302 meV/K.

If one phonon of energy E did it all, the supercell's shift would be A coth(E/2kT). A least-squares fit to the three temperatures gives A = −101.5 meV and E = 17.5 meV, and misses by at most 15.1 meV. Fitted one at a time, the patterns give 20.9, 13.0 and 21.7 meV, a standard error of 2.8. Fitted in the same way, the wider groups of levels give 13.0. The supercell's mean phonon has 15.3 meV.

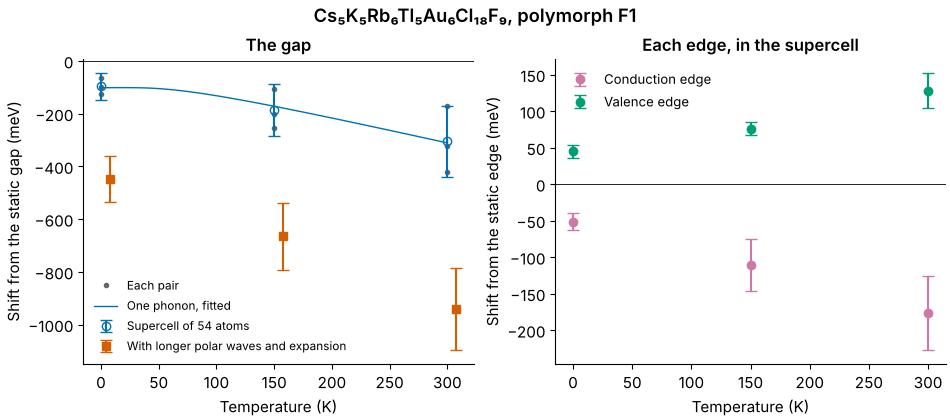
The gap's shift from its value with the atoms at rest, with its error bars (left), and each edge's shift in the main supercell, with its standard error (right). Points of one temperature are set a little apart.

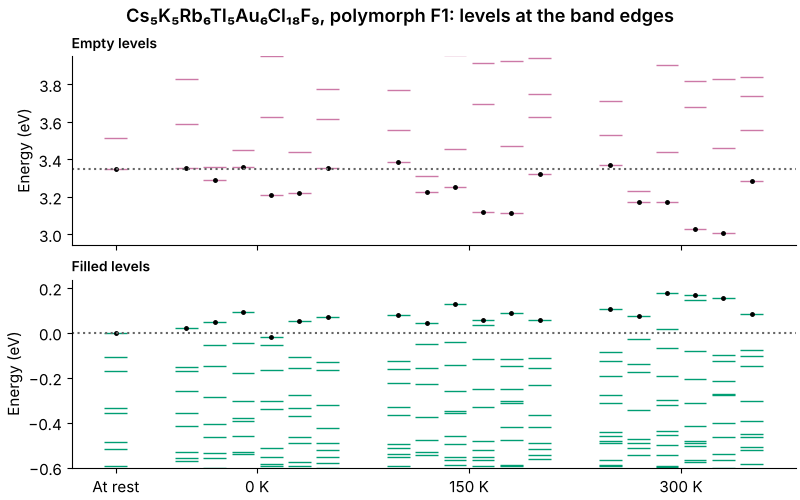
The levels at each band edge's wave vector in the main supercell, at rest and in each displaced arrangement that is used, measured from the highest filled level at rest. Black dots are the means that stand for the edges, and the dotted lines are those at rest.

### Limits

No bar covers the functional's error in the coupling, or the error of the expansion's part. Self-trapping and spin–orbit coupling are left out. Each edge is followed at one wave vector, and another may pass it.

Fröhlich's coupling constant is 19.4 for holes and 15.1 for electrons, from the masses at the very edges and summed over all polar phonons (thermally averaged masses and one effective phonon, as used for mobility, give other values). The longer polar waves are taken only to lowest order, which no bar covers.

The longer polar waves' part is for a free electron and a free hole, and would be smaller for a bound pair. Its bar is from halving and doubling the masses.

The expansion by zero-point motion is left out.

Harmonic motion would pass 25 pm at 600 K, so no harmonic displacements were made above 300 K.

### Wall time and hardware

Phonons by finite displacements in PET-MAD, supercells of 54 atoms: 72 s of wall time on 16 virtual x86-64 CPUs (AMD EPYC), loading included
